# Simulated properties of Cs8Sr2Mn2HgPb3Br24, polymorph F2 (part 1 of 4)

The nominal charges in Cs8Sr2Mn2HgPb3Br24 are Cs +1, Sr +2, Mn +2, Hg +2, Pb +2 and Br -1. A structure search gave the polymorphs and their orderings their names. “The learned potential” is the interatomic potential of that search. PET-MAD and PET-OMat are open learned potentials, and are named wherever they're used. Our DFT code, like VASP, is a plane-wave DFT code. These logs supplement a report on the compound, whose other calculations supply the inputs that aren't derived here.

F2-1, one ordering of polymorph F2, as relaxed in r²SCAN+rVV10 with no U, in fractional coordinates:
P-1; a 7.994, b 13.966, c 13.980, α 69.8, β 90.0, γ 90.0
Cs 2i 0.997 0.863 0.361
Cs 2i 0.999 0.640 0.137
Cs 2i 0.501 0.616 0.614
Cs 2i 0.500 0.110 0.109
Sr 1e 0.500 0.500 0.000
Sr 1f 0.500 0.000 0.500
Mn 2i 0.500 0.753 0.247
Hg 1a 0.000 0.000 0.000
Pb 2i 0.000 0.754 0.754
Pb 1g 0.000 0.500 0.500
Br 2i 0.736 0.130 0.868
Br 2i 0.001 0.886 0.888
Br 2i 0.740 0.867 0.133
Br 2i 0.830 0.915 0.587
Br 2i 0.000 0.630 0.626
Br 2i 0.671 0.668 0.837
Br 2i 0.498 0.632 0.133
Br 2i 0.261 0.632 0.367
Br 2i 0.169 0.585 0.914
Br 2i 0.733 0.629 0.369
Br 2i 0.671 0.162 0.331
Br 2i 0.501 0.136 0.630
Cs has 10 Br at 3.70–4.07 Å; Sr has 6 Br at 2.97–3.05 Å; Mn has 6 Br at 2.64–2.71 Å; Hg has 6 Br at 2.59–2.97 Å; Pb has 6 Br at 2.89–3.04 Å.
By those neighbours, the Cs polyhedra share corners, edges and faces with one another and form a three-dimensional network; no two Sr share an anion; no two Mn share an anion; no two Hg share an anion; the Pb polyhedra share corners with one another and form isolated groups. All the bonds between cations and anions together form a three-dimensional network.

F2-6, an ordering of polymorph F2, as relaxed in r²SCAN+rVV10 with no U, in fractional coordinates:
P1; a 7.905, b 14.043, c 14.120, α 69.2, β 89.9, γ 89.7
Cs 0.006 0.626 0.143
Cs 0.995 0.872 0.356
Cs 0.490 0.386 0.362
Cs 0.492 0.618 0.612
Cs 0.991 0.131 0.618
Cs 0.013 0.369 0.884
Cs 0.507 0.880 0.888
Cs 0.509 0.118 0.134
Sr 0.496 0.007 0.498
Sr 0.999 0.750 0.750
Mn 0.500 0.250 0.750
Mn 0.000 0.249 0.251
Hg 0.500 0.750 0.249
Pb 0.505 0.493 0.002
Pb 0.006 0.016 0.994
Pb 0.994 0.484 0.506
Br 0.321 0.121 0.897
Br 0.011 0.133 0.135
Br 0.242 0.860 0.134
Br 0.189 0.392 0.115
Br 0.990 0.365 0.367
Br 0.283 0.162 0.343
Br 0.734 0.885 0.117
Br 0.498 0.875 0.369
Br 0.757 0.638 0.363
Br 0.810 0.107 0.387
Br 0.488 0.124 0.643
Br 0.670 0.840 0.660
Br 0.265 0.616 0.382
Br 0.985 0.609 0.635
Br 0.215 0.341 0.659
Br 0.168 0.907 0.578
Br 0.012 0.891 0.865
Br 0.328 0.658 0.841
Br 0.679 0.379 0.601
Br 0.514 0.377 0.856
Br 0.785 0.160 0.841
Br 0.828 0.591 0.923
Br 0.503 0.625 0.127
Br 0.719 0.338 0.158
Cs has 9 or 10 Br at 3.60–4.35 Å (uncounted ones from 4.34); Sr has 6 Br at 2.96–3.03 Å; Mn has 6 Br at 2.64–2.71 Å; Hg has 6 Br at 2.72–2.86 Å; Pb has 6 Br at 2.94–3.05 Å.
By those neighbours, the Cs polyhedra share corners, edges and faces with one another and form a three-dimensional network; the Sr polyhedra share corners with one another and form chains; no two Mn share an anion; no two Hg share an anion; no two Pb share an anion. All the bonds between cations and anions together form a three-dimensional network.

F2-60, an ordering of polymorph F2, as relaxed in r²SCAN+rVV10 with no U, in fractional coordinates:
P1; a 7.894, b 14.040, c 14.124, α 69.4, β 90.0, γ 89.7
Cs 0.993 0.869 0.361
Cs 0.991 0.631 0.109
Cs 0.515 0.618 0.636
Cs 0.483 0.379 0.365
Cs 0.008 0.366 0.891
Cs 0.008 0.134 0.639
Cs 0.492 0.128 0.104
Cs 0.510 0.877 0.893
Sr 0.491 0.734 0.255
Sr 0.500 0.999 0.500
Mn 0.499 0.501 0.999
Mn 0.997 0.501 0.499
Hg 0.999 0.000 0.999
Pb 0.505 0.267 0.743
Pb 0.007 0.746 0.749
Pb 0.992 0.255 0.251
Br 0.740 0.111 0.886
Br 0.006 0.877 0.878
Br 0.771 0.860 0.133
Br 0.833 0.912 0.590
Br 0.014 0.632 0.602
Br 0.697 0.641 0.867
Br 0.263 0.893 0.112
Br 0.486 0.618 0.115
Br 0.177 0.625 0.349
Br 0.223 0.590 0.901
Br 0.512 0.384 0.884
Br 0.301 0.361 0.132
Br 0.713 0.588 0.408
Br 0.981 0.368 0.397
Br 0.822 0.374 0.651
Br 0.774 0.409 0.097
Br 0.994 0.123 0.123
Br 0.668 0.156 0.327
Br 0.284 0.411 0.590
Br 0.514 0.143 0.613
Br 0.232 0.138 0.867
Br 0.170 0.090 0.410
Br 0.487 0.857 0.388
Br 0.333 0.842 0.673
Cs has 9 or 10 Br at 3.59–4.37 Å (uncounted ones from 4.38); Sr has 6 Br at 2.96–3.01 Å; Mn has 6 Br at 2.64–2.73 Å; Hg has 6 Br at 2.72–2.85 Å; Pb has 6 Br at 2.93–3.04 Å.
By those neighbours, the Cs polyhedra share corners, edges and faces with one another and form a three-dimensional network; the Sr polyhedra share corners with one another and form isolated groups; no two Mn share an anion; no two Hg share an anion; no two Pb share an anion. All the bonds between cations and anions together form a three-dimensional network.

A calculation below may use another cell or other axes, or relax the structure again.

## Magnetism of Cs8Sr2Mn2HgPb3Br24, polymorph F2

The report has this polymorph's magnetic study, which fixed its Hubbard U as follows.

Our DFT code, linear response in r²SCAN+U, polymorph F2, in a first state, with U in = Mn 4.0 eV, cell repeated 1×1×1
Crystal: 40 atoms, lattice volume = 1464.928 Å³
Mn (atom 0 and its equivalents): n₀ = 5.2004, χ₀ = -0.0560 eV⁻¹, χ = -0.0481 eV⁻¹, U = 2.908 eV

Our DFT code, linear response in r²SCAN+U, polymorph F2, in the lowest state of that study, with U in = Mn 2.91 eV, cell repeated 1×1×1
Crystal: 40 atoms, lattice volume = 1464.928 Å³
Mn (atom 0 and its equivalents): n₀ = 5.2238, χ₀ = -0.0660 eV⁻¹, χ = -0.0549 eV⁻¹, U = 3.070 eV

U by element, polymorph F2. The U used comes from the state before the last search, as the mean over that element's sites, and the last column is how far it moves when recalculated in that search's lowest state
element  U used (eV)  from             change (eV)
Mn       2.91         linear response  0.16

## The Hubbard U of Cs8Sr2Mn2HgPb3Br24, polymorph F2

Semilocal functionals spread the electrons of a partly filled d or f shell too far, because each electron partly repels itself. DFT+U adds a penalty on fractional occupations of that shell, and its strength U has to come from somewhere. Here it is calculated in two ways, in VASP 6.6.1 with r²SCAN.

The structure is state F2-1 of polymorph F2. These are its lattice vectors in Å, and its atoms with their fractional coordinates:

```
   7.9939   -0.0070   -0.0019
   0.0132   13.9657    0.0128
   0.0152    4.8107   13.1263
1 Mn 0.4996 0.7532 0.2467
2 Mn 0.5004 0.2468 0.7533
3 Br 0.7363 0.1299 0.8683
4 Br 0.0013 0.8858 0.8878
5 Br 0.7398 0.8674 0.1334
6 Br 0.8298 0.9147 0.5867
7 Br 0.0001 0.6302 0.6259
8 Br 0.6711 0.6677 0.8374
9 Br 0.2637 0.8701 0.1317
10 Br 0.4978 0.6323 0.1335
11 Br 0.2609 0.6319 0.3667
12 Br 0.1694 0.5852 0.9142
13 Br 0.5022 0.3677 0.8665
14 Br 0.3289 0.3323 0.1626
15 Br 0.7325 0.6287 0.3691
16 Br 0.9999 0.3698 0.3741
17 Br 0.7391 0.3681 0.6333
18 Br 0.8306 0.4148 0.0858
19 Br 0.9987 0.1142 0.1122
20 Br 0.6711 0.1616 0.3312
21 Br 0.2675 0.3713 0.6309
22 Br 0.5010 0.1363 0.6296
23 Br 0.2602 0.1326 0.8666
24 Br 0.1702 0.0853 0.4133
25 Br 0.4990 0.8637 0.3704
26 Br 0.3289 0.8384 0.6688
27 Sr 0.5000 0.5000 0.0000
28 Sr 0.5000 0.0000 0.5000
29 Cs 0.9972 0.8630 0.3612
30 Cs 0.9991 0.6396 0.1365
31 Cs 0.5010 0.6163 0.6141
32 Cs 0.4990 0.3837 0.3859
33 Cs 0.0009 0.3604 0.8635
34 Cs 0.0028 0.1370 0.6388
35 Cs 0.4995 0.1098 0.1085
36 Cs 0.5005 0.8902 0.8915
37 Hg 0.0000 0.0000 0.0000
38 Pb 0.0002 0.7540 0.7542
39 Pb 0.0000 0.5000 0.5000
40 Pb 0.9998 0.2460 0.2458
```

### The U that matches a hybrid functional

A hybrid functional removes part of the same self-interaction error as a U does, with no parameter for each element. So one way to fix U is to ask at which value r²SCAN+U leaves the same moment on the open shell as HSE06 does. That moment measures how far the shell's electrons are shared with its neighbours. All these runs have the cell of 40 atoms, a 2×1×1 k-mesh and a cutoff of 500 eV, so that they can be compared directly. The U has Dudarev's form, in which it stands for U − J. Every run starts from the orbitals at U = 4 eV, directly or through its neighbours in U, and is restarted if it doesn't settle, sometimes from free atoms. The inputs shown are excerpts, and the cycles shown are the last start's last. HSE06 has PRECFOCK = Fast. In the tables of moments, ion 1 is Mn, ion 2 is Mn.

#### r²SCAN+U at U = 0 eV

```
DAV:  12    -0.888755295393E+03    0.75460E-04   -0.16170E-04  2295   0.756E-02    0.280E-01
DAV:  13    -0.888755260719E+03    0.34673E-04   -0.11828E-04  1830   0.542E-02
   1 F= -.88875526E+03 E0= -.88875526E+03  d E =-.126427E-45  mag=    10.0000

 magnetization (x)
# of ion       s       p       d       f       tot
    1        0.022   0.019   4.317   0.000   4.359
    2        0.022   0.019   4.317   0.000   4.359
```

| Spin | Highest filled level (eV) | Lowest empty level (eV) |
| --- | --- | --- |
| 1 | 0.7934 | 2.3428 |
| 2 | 0.1329 | 2.3675 |

The gap is 2.3428 − (0.7934) = 1.5494 eV.

#### r²SCAN+U at U = 2 eV

```
DAV:  22    -0.887607034968E+03    0.29598E-03   -0.69523E-04  2925   0.296E-01    0.145E-01
DAV:  23    -0.887607028514E+03    0.64541E-05   -0.14087E-04  1980   0.487E-02
   1 F= -.88760703E+03 E0= -.88760703E+03  d E =-.480188E-72  mag=    10.0000

 magnetization (x)
# of ion       s       p       d       f       tot
    1        0.023   0.020   4.394   0.000   4.437
    2        0.023   0.020   4.394   0.000   4.437
```

| Spin | Highest filled level (eV) | Lowest empty level (eV) |
| --- | --- | --- |
| 1 | 0.6540 | 2.3344 |
| 2 | 0.1496 | 2.3758 |

The gap is 2.3344 − (0.6540) = 1.6804 eV.

#### r²SCAN+U at U = 4 eV

```
ENCUT = 500
LASPH = True
LMAXMIX = 6
EDIFF = 3.9999999999999996e-05
ISMEAR = 0
SIGMA = 0.03
ISPIN = 2
LDAU = True
LDAUTYPE = 2
LDAUL = 2 -1 -1 -1 -1 -1
LDAUU = 4 0 0 0 0 0
LDAUJ = 0 0 0 0 0 0
METAGGA = R2SCAN
ISTART = 0
ICHARG = 2
```

```
DAV:  17    -0.886577459991E+03   -0.14461E-04   -0.43916E-04  2760   0.127E-01    0.643E-02
DAV:  18    -0.886577470769E+03   -0.10778E-04   -0.10513E-04  1875   0.574E-02
   1 F= -.88657747E+03 E0= -.88657747E+03  d E =-.659737-132  mag=     9.9999

 magnetization (x)
# of ion       s       p       d       f       tot
    1        0.023   0.020   4.455   0.000   4.499
    2        0.023   0.020   4.455   0.000   4.499
```

| Spin | Highest filled level (eV) | Lowest empty level (eV) |
| --- | --- | --- |
| 1 | 0.5649 | 2.3351 |
| 2 | 0.1614 | 2.3876 |

The gap is 2.3351 − (0.5649) = 1.7702 eV.

#### r²SCAN+U at U = 6 eV

```
DAV:  14    -0.885642559377E+03    0.54181E-04   -0.37706E-04  2520   0.110E-01    0.383E-02
DAV:  15    -0.885642558347E+03    0.10302E-05   -0.30273E-05  1365   0.416E-02
   1 F= -.88564256E+03 E0= -.88564256E+03  d E =-.836173E-16  mag=    10.0000

 magnetization (x)
# of ion       s       p       d       f       tot
    1        0.024   0.020   4.503   0.000   4.547
    2        0.024   0.020   4.503   0.000   4.547
```

| Spin | Highest filled level (eV) | Lowest empty level (eV) |
| --- | --- | --- |
| 1 | 0.5055 | 2.3337 |
| 2 | 0.1755 | 2.3931 |

The gap is 2.3337 − (0.5055) = 1.8282 eV.

#### r²SCAN+U at U = 8 eV

```
DAV:  21    -0.884784733271E+03    0.32035E-04   -0.49245E-04  2940   0.123E-01    0.357E-01
DAV:  22    -0.884784724661E+03    0.86095E-05   -0.23386E-05  1620   0.227E-02
   1 F= -.88478472E+03 E0= -.88478472E+03  d E =-.822659E-49  mag=     9.9970

 magnetization (x)
# of ion       s       p       d       f       tot
    1        0.024   0.021   4.544   0.000   4.588
    2        0.024   0.021   4.544   0.000   4.588
```

| Spin | Highest filled level (eV) | Lowest empty level (eV) |
| --- | --- | --- |
| 1 | 0.4587 | 2.3277 |
| 2 | 0.1832 | 2.3917 |

The gap is 2.3277 − (0.4587) = 1.8690 eV.

#### r²SCAN+U at U = 10 eV

```
DAV:  14    -0.883990328093E+03    0.13142E-04   -0.67230E-04  2835   0.161E-01    0.870E-02
DAV:  15    -0.883990318656E+03    0.94366E-05   -0.25619E-05  1290   0.393E-02
   1 F= -.88399032E+03 E0= -.88399032E+03  d E =-.992702E-38  mag=    10.0000

 magnetization (x)
# of ion       s       p       d       f       tot
    1        0.024   0.021   4.575   0.000   4.619
    2        0.024   0.021   4.575   0.000   4.619
```

| Spin | Highest filled level (eV) | Lowest empty level (eV) |
| --- | --- | --- |
| 1 | 0.4337 | 2.3353 |
| 2 | 0.1946 | 2.4024 |

The gap is 2.3353 − (0.4337) = 1.9016 eV.

#### HSE06

```
ENCUT = 500
LASPH = True
LMAXMIX = 6
EDIFF = 0.00015999999999999999
ISMEAR = 0
SIGMA = 0.03
ISPIN = 2
GGA = PE
LHFCALC = True
HFSCREEN = 0.20787
ISTART = 1
ICHARG = 0
```

```
DAV:   4    -0.195037574692E+03    0.37867E-04   -0.46427E-05  1284   0.608E-02    0.166E-01
DAV:   5    -0.195037554607E+03    0.20085E-04   -0.47691E-05  1224   0.573E-02
   1 F= -.19503755E+03 E0= -.19503755E+03  d E =-.115384E-27  mag=    10.0000

 magnetization (x)
# of ion       s       p       d       f       tot
    1        0.017   0.018   4.384   0.000   4.418
    2        0.017   0.018   4.384   0.000   4.418
```

| Spin | Highest filled level (eV) | Lowest empty level (eV) |
| --- | --- | --- |
| 1 | 0.3653 | 2.5446 |
| 2 | -0.1433 | 2.5964 |

The gap is 2.5446 − (0.3653) = 2.1793 eV.

#### Matching

HSE06's gap is 2.1793 eV, and the scan's gaps run from 1.5494 to 1.9016 eV. No two neighbouring runs with a gap and HSE06's spin state lie on either side of it, so the gap fixes no U.

Mn's mean moment is 4.3840 μB in HSE06, and 4.3170 and 4.3940 at U = 0 and 2 eV. So U = 0 + 2 × (4.3840 − 4.3170) / (4.3940 − 4.3170) = 1.74 eV. Atom by atom the same working gives 1.74, 1.74, and those that match have a standard deviation of 0.00 eV. The moment changes by 0.0385 μB per eV there, so its last printed digit is worth 0.03 eV. In quadrature these give ± 0.03 eV, which is numerical only.

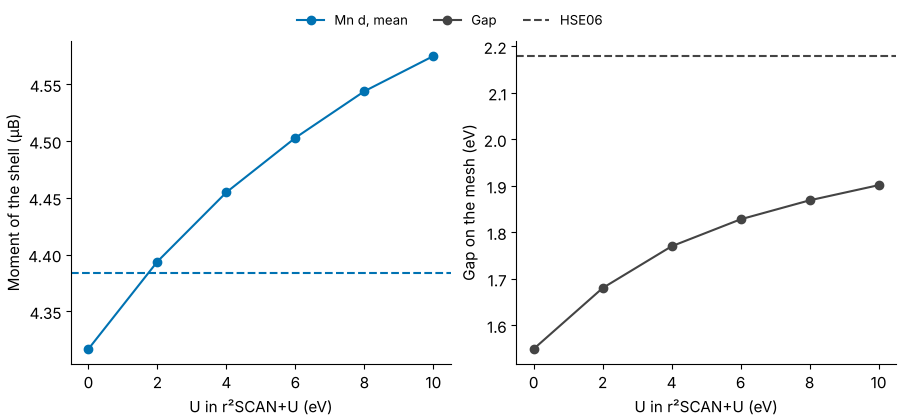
The open shell's moment (left) and the gap (right) in r²SCAN+U against U. The dashed lines are HSE06's values on the same cell and k-mesh.

### Linear response

The exact energy is straight between whole numbers of electrons, and a semilocal functional's is curved. DFT+U assumes that the same should hold for one shell. Linear response measures that curvature. The levels of one atom's shell are lowered by a small amount α, and the shell's electrons N are counted. With the density held the answer is χ₀ = dN/dα, which comes from the orbitals mixing anew, and in a metal also from their refilling. Once the density is self-consistent it is χ, which the electrons' repulsion has made smaller. Then U = 1/χ − 1/χ₀. In VASP the shift is LDAUTYPE = 3, whose LDAUU and LDAUJ lower the two spins' levels. It can't be joined with a U, so the state that answers is plain r²SCAN's. A meta-GGA's potential depends on the kinetic-energy density too, so that is held along with the density. The occupation matrices are held with them, which is why the bare count is read from the table of charges. Only the shifted atom's own answer is inverted, and not the matrix over all sites.

#### Mn (atom 1), in a cell of 40 atoms

The cell is the primitive one, which puts the shifted atom's nearest image 7.99 Å away, and the k-mesh is 2×2×2. The shifted atom is made a species of its own, so these outputs number the ions anew, with it as ion 1. Of the other Mn, ion 40 lies 7.89 Å from it.

The main lines of the ground state's input and its cycles, both from its last start if it needed several, the shell's occupation matrix for each spin, and the charges and moments:

```
ENCUT = 500
LASPH = True
LMAXMIX = 6
EDIFF = 8e-07
ISMEAR = 0
SIGMA = 0.03
ISPIN = 2
METAGGA = R2SCAN
LDAU = True
LDAUTYPE = 3
LDAUL = 2 -1 -1 -1 -1 -1 2
LDAUU = 0 0 0 0 0 0 0
LDAUJ = 0 0 0 0 0 0 0
ISTART = 0
ICHARG = 2
```

```
       N       E                     dE             d eps       ncg     rms          rms(c)
DAV:   1     0.478663982719E+04    0.47866E+04   -0.13890E+05  7710   0.150E+03
DAV:   2     0.107392928230E+03   -0.46792E+04   -0.44901E+04 11415   0.617E+02
DAV:   3    -0.889955861564E+03   -0.99735E+03   -0.96878E+03 13815   0.325E+02
DAV:   4    -0.983494619164E+03   -0.93539E+02   -0.92296E+02 13200   0.961E+01
DAV:   5    -0.991019371574E+03   -0.75248E+01   -0.74601E+01 13155   0.322E+01
DAV:   6    -0.991662006727E+03   -0.64264E+00   -0.63777E+00 11385   0.908E+00    0.400E+01
DAV:   7    -0.891535663152E+03    0.10013E+03   -0.66925E+01 12495   0.516E+01    0.210E+01
DAV:   8    -0.890393100549E+03    0.11426E+01   -0.60580E+00 13965   0.110E+01    0.172E+01
DAV:   9    -0.888407513820E+03    0.19856E+01   -0.81108E+00 12615   0.100E+01    0.973E+00
DAV:  10    -0.888865179574E+03   -0.45767E+00   -0.39565E+00 12840   0.520E+00    0.624E+00
DAV:  11    -0.888891718883E+03   -0.26539E-01   -0.32205E-01 12765   0.216E+00    0.464E+00
DAV:  12    -0.888782376035E+03    0.10934E+00   -0.53931E-01 12540   0.269E+00    0.130E+00
DAV:  13    -0.888788527985E+03   -0.61520E-02   -0.81782E-02 11985   0.805E-01    0.572E-01
DAV:  14    -0.888789020090E+03   -0.49211E-03   -0.61005E-03 13920   0.373E-01    0.343E-01
DAV:  15    -0.888790500635E+03   -0.14805E-02   -0.48953E-03 12555   0.314E-01    0.183E-01
DAV:  16    -0.888791129090E+03   -0.62845E-03   -0.23978E-03 12525   0.191E-01    0.131E-01
DAV:  17    -0.888791362081E+03   -0.23299E-03   -0.53122E-04 12255   0.102E-01    0.620E-02
DAV:  18    -0.888791381609E+03   -0.19528E-04   -0.14375E-04 12930   0.621E-02    0.348E-02
DAV:  19    -0.888791369943E+03    0.11666E-04   -0.38681E-05 11715   0.213E-02    0.187E-02
DAV:  20    -0.888791349993E+03    0.19950E-04   -0.21780E-05 12300   0.228E-02    0.176E-02
DAV:  21    -0.888791375400E+03   -0.25407E-04   -0.19127E-05 11415   0.204E-02    0.874E-03
DAV:  22    -0.888791388062E+03   -0.12662E-04   -0.37033E-06  9195   0.729E-03    0.672E-03
DAV:  23    -0.888791388384E+03   -0.32192E-06   -0.73088E-07  5895   0.644E-03
   1 F= -.88879139E+03 E0= -.88879139E+03  d E =-.835334E-41  mag=     9.9999
```

```
spin component  1
  0.9018  0.0000  0.0000 -0.0032 -0.0000
  0.0000  0.9087  0.0001  0.0001 -0.0066
  0.0000  0.0001  0.8995  0.0000  0.0002
 -0.0032  0.0001  0.0000  0.9042 -0.0001
 -0.0000 -0.0066  0.0002 -0.0001  0.9040
spin component  2
  0.0339  0.0005 -0.0003 -0.0267  0.0004
  0.0005  0.0506  0.0003 -0.0003 -0.0253
 -0.0003  0.0003  0.0149  0.0004 -0.0001
 -0.0267 -0.0003  0.0004  0.0524 -0.0008
  0.0004 -0.0253 -0.0001 -0.0008  0.0328
```

```
 total charge
# of ion       s       p       d       f       tot
    1        2.085   6.022   4.681   0.004  12.793
   40        2.085   6.022   4.681   0.004  12.793

 magnetization (x)
# of ion       s       p       d       f       tot
    1        0.023   0.019   4.317   0.000   4.359
   40        0.023   0.019   4.317   0.000   4.359
```

The two traces add to 4.5182 + 0.1846 = 4.7028 d electrons. The table of charges is a slightly different projection, and has 4.681. A run with the density held has this input, and a self-consistent one ICHARG = 1 in place of 11:

```
ENCUT = 500
LASPH = True
LMAXMIX = 6
EDIFF = 8e-07
ISMEAR = 0
SIGMA = 0.03
ISPIN = 2
METAGGA = R2SCAN
LDAU = True
LDAUTYPE = 3
LDAUL = 2 -1 -1 -1 -1 -1 2
LDAUU = 0.4 0.0 0.0 0.0 0.0 0.0 0.0
LDAUJ = 0.4 0.0 0.0 0.0 0.0 0.0 0.0
ISTART = 1
ICHARG = 11
```

With the density held, and LDAUU = 0 and LDAUJ = 0, which should give back the ground state:

```
DAV:   5    -0.888791384353E+03   -0.24669E-07   -0.24800E-07  4830   0.454E-03
DAV:   6    -0.888791384372E+03   -0.19452E-07   -0.19383E-07  4725   0.387E-03
   1 F= -.88879138E+03 E0= -.88879138E+03  d E =-.384951E-36  mag=     9.9999

 total charge
# of ion       s       p       d       f       tot
    1        2.085   6.022   4.681   0.004  12.793
   40        2.085   6.022   4.681   0.004  12.793

 magnetization (x)
# of ion       s       p       d       f       tot
    1        0.023   0.019   4.317   0.000   4.359
   40        0.023   0.019   4.317   0.000   4.359
```

With the density held, and LDAUU = 0.4 and LDAUJ = 0.4:

```
DAV:   5    -0.890680461658E+03   -0.71654E-07   -0.71623E-07  5685   0.526E-03
DAV:   6    -0.890680461694E+03   -0.35561E-07   -0.35298E-07  5490   0.395E-03
   1 F= -.89068046E+03 E0= -.89068046E+03  d E =-.899457E-45  mag=     9.9999

 total charge
# of ion       s       p       d       f       tot
    1        2.085   6.022   4.721   0.004  12.833
   40        2.085   6.022   4.681   0.004  12.793

 magnetization (x)
# of ion       s       p       d       f       tot
    1        0.023   0.019   4.315   0.000   4.356
   40        0.023   0.019   4.317   0.000   4.359
```

With the density held, and LDAUU = -0.4 and LDAUJ = -0.4:

```
DAV:   5    -0.886918063169E+03   -0.73036E-07   -0.72869E-07  5670   0.534E-03
DAV:   6    -0.886918063205E+03   -0.35940E-07   -0.36218E-07  5415   0.404E-03
   1 F= -.88691806E+03 E0= -.88691806E+03  d E =-.108906E-25  mag=     9.9999

 total charge
# of ion       s       p       d       f       tot
    1        2.085   6.022   4.642   0.004  12.754
   40        2.085   6.022   4.681   0.004  12.793

 magnetization (x)
# of ion       s       p       d       f       tot
    1        0.023   0.019   4.314   0.000   4.356
   40        0.023   0.019   4.317   0.000   4.359
```

Self-consistent, with LDAUU = 0.4 and LDAUJ = 0.4:

```
DAV:  12    -0.890676325293E+03   -0.13213E-05   -0.14675E-07  4980   0.400E-03    0.461E-04
DAV:  13    -0.890676324957E+03    0.33589E-06   -0.12564E-07  4635   0.411E-03
   1 F= -.89067632E+03 E0= -.89067632E+03  d E =-.208425E-37  mag=    10.0000

spin component  1
  0.9038  0.0000 -0.0000 -0.0034 -0.0000
  0.0000  0.9105  0.0001  0.0001 -0.0066
 -0.0000  0.0001  0.9012  0.0000  0.0002
 -0.0034  0.0001  0.0000  0.9063 -0.0001
 -0.0000 -0.0066  0.0002 -0.0001  0.9058
spin component  2
  0.0359  0.0005 -0.0003 -0.0283  0.0004
  0.0005  0.0535  0.0004 -0.0003 -0.0268
 -0.0003  0.0004  0.0158  0.0004 -0.0001
 -0.0283 -0.0003  0.0004  0.0556 -0.0009
  0.0004 -0.0268 -0.0001 -0.0009  0.0347
```

The traces are 4.5276 + 0.1955 = 4.7231.

Self-consistent, with LDAUU = -0.4 and LDAUJ = -0.4:

```
DAV:  11    -0.886914479686E+03    0.12061E-05   -0.22998E-07  5625   0.486E-03    0.427E-04
DAV:  12    -0.886914479070E+03    0.61602E-06   -0.20763E-07  4935   0.366E-03
   1 F= -.88691448E+03 E0= -.88691448E+03  d E =-.303027E-28  mag=    10.0000

spin component  1
  0.8998  0.0000  0.0000 -0.0030 -0.0000
  0.0000  0.9069  0.0001  0.0001 -0.0066
  0.0000  0.0001  0.8976  0.0000  0.0002
 -0.0030  0.0001  0.0000  0.9020 -0.0000
 -0.0000 -0.0066  0.0002 -0.0000  0.9022
spin component  2
  0.0320  0.0005 -0.0003 -0.0252  0.0004
  0.0005  0.0478  0.0003 -0.0003 -0.0240
 -0.0003  0.0003  0.0140  0.0004 -0.0001
 -0.0252 -0.0003  0.0004  0.0495 -0.0008
  0.0004 -0.0240 -0.0001 -0.0008  0.0310
```

The traces are 4.5085 + 0.1743 = 4.6828.

With the density held, and LDAUU = 0.2 and LDAUJ = 0.2:

```
DAV:   5    -0.889733919388E+03   -0.52947E-07   -0.52873E-07  5640   0.490E-03
DAV:   6    -0.889733919420E+03   -0.31348E-07   -0.31593E-07  5100   0.383E-03
   1 F= -.88973392E+03 E0= -.88973392E+03  d E =-.104310E-40  mag=     9.9999

 total charge
# of ion       s       p       d       f       tot
    1        2.085   6.022   4.701   0.004  12.813
   40        2.085   6.022   4.681   0.004  12.793

 magnetization (x)
# of ion       s       p       d       f       tot
    1        0.023   0.019   4.316   0.000   4.358
   40        0.023   0.019   4.317   0.000   4.359
```

With the density held, and LDAUU = -0.2 and LDAUJ = -0.2:

```
DAV:   5    -0.887852781602E+03   -0.58328E-07   -0.58409E-07  5670   0.513E-03
DAV:   6    -0.887852781636E+03   -0.34761E-07   -0.34664E-07  5100   0.409E-03
   1 F= -.88785278E+03 E0= -.88785278E+03  d E =-.287910E-31  mag=     9.9999

 total charge
# of ion       s       p       d       f       tot
    1        2.085   6.022   4.662   0.004  12.774
   40        2.085   6.022   4.681   0.004  12.793

 magnetization (x)
# of ion       s       p       d       f       tot
    1        0.023   0.019   4.316   0.000   4.358
   40        0.023   0.019   4.317   0.000   4.359
```

Self-consistent, with LDAUU = 0.2 and LDAUJ = 0.2:

```
DAV:  11    -0.889732841853E+03   -0.15693E-05   -0.21054E-07  4890   0.345E-03    0.242E-04
DAV:  12    -0.889732842445E+03   -0.59218E-06   -0.93019E-08  4725   0.293E-03
   1 F= -.88973284E+03 E0= -.88973284E+03  d E =-.132328E-35  mag=    10.0000

spin component  1
  0.9028  0.0000 -0.0000 -0.0033 -0.0000
  0.0000  0.9096  0.0001  0.0001 -0.0066
 -0.0000  0.0001  0.9004  0.0000  0.0002
 -0.0033  0.0001  0.0000  0.9053 -0.0001
 -0.0000 -0.0066  0.0002 -0.0001  0.9049
spin component  2
  0.0349  0.0005 -0.0003 -0.0275  0.0004
  0.0005  0.0520  0.0003 -0.0003 -0.0261
 -0.0003  0.0003  0.0153  0.0004 -0.0001
 -0.0275 -0.0003  0.0004  0.0540 -0.0009
  0.0004 -0.0261 -0.0001 -0.0009  0.0337
```

The traces are 4.5230 + 0.1899 = 4.7129.

Self-consistent, with LDAUU = -0.2 and LDAUJ = -0.2:

```
DAV:  10    -0.887851933608E+03    0.37291E-05   -0.33644E-07  5175   0.563E-03    0.502E-04
DAV:  11    -0.887851932856E+03    0.75217E-06   -0.25563E-07  4890   0.356E-03
   1 F= -.88785193E+03 E0= -.88785193E+03  d E =-.124249E-30  mag=    10.0000

spin component  1
  0.9009  0.0000  0.0000 -0.0031 -0.0000
  0.0000  0.9078  0.0001  0.0001 -0.0066
  0.0000  0.0001  0.8985  0.0000  0.0002
 -0.0031  0.0001  0.0000  0.9032 -0.0000
 -0.0000 -0.0066  0.0002 -0.0000  0.9031
spin component  2
  0.0329  0.0005 -0.0003 -0.0259  0.0004
  0.0005  0.0491  0.0003 -0.0003 -0.0246
 -0.0003  0.0003  0.0144  0.0004 -0.0001
 -0.0259 -0.0003  0.0004  0.0509 -0.0008
  0.0004 -0.0246 -0.0001 -0.0008  0.0319
```

The traces are 4.5135 + 0.1792 = 4.6927.

With the density held, and LDAUU = 0.4 and LDAUJ = -0.4:

```
DAV:   5    -0.890532450711E+03   -0.74724E-07   -0.74923E-07  5685   0.525E-03
DAV:   6    -0.890532450748E+03   -0.36845E-07   -0.36594E-07  5445   0.401E-03
   1 F= -.89053245E+03 E0= -.89053245E+03  d E =-.138265E-45  mag=     9.9999

 total charge
# of ion       s       p       d       f       tot
    1        2.085   6.022   4.682   0.004  12.794
   40        2.085   6.022   4.681   0.004  12.793

 magnetization (x)
# of ion       s       p       d       f       tot
    1        0.023   0.019   4.354   0.000   4.396
   40        0.023   0.019   4.317   0.000   4.359
```

With the density held, and LDAUU = -0.4 and LDAUJ = 0.4:

```
DAV:   5    -0.887066074116E+03   -0.69667E-07   -0.69568E-07  5670   0.536E-03
DAV:   6    -0.887066074151E+03   -0.34990E-07   -0.34922E-07  5460   0.398E-03
   1 F= -.88706607E+03 E0= -.88706607E+03  d E =-.427999E-25  mag=     9.9999

 total charge
# of ion       s       p       d       f       tot
    1        2.085   6.022   4.682   0.004  12.793
   40        2.085   6.022   4.681   0.004  12.793

 magnetization (x)
# of ion       s       p       d       f       tot
    1        0.023   0.019   4.275   0.000   4.317
   40        0.023   0.019   4.317   0.000   4.359
```

Self-consistent, with LDAUU = 0.4 and LDAUJ = -0.4:

```
DAV:   9    -0.890533081992E+03   -0.30206E-07   -0.12002E-06  6375   0.822E-03    0.113E-03
DAV:  10    -0.890533081218E+03    0.77323E-06   -0.39901E-07  5370   0.493E-03
   1 F= -.89053308E+03 E0= -.89053308E+03  d E =-.961309E-44  mag=    10.0000

spin component  1
  0.9058  0.0000 -0.0000 -0.0038  0.0000
  0.0000  0.9124  0.0001  0.0000 -0.0067
 -0.0000  0.0001  0.9030  0.0000  0.0001
 -0.0038  0.0000  0.0000  0.9086 -0.0001
  0.0000 -0.0067  0.0001 -0.0001  0.9076
spin component  2
  0.0302  0.0005 -0.0003 -0.0238  0.0003
  0.0005  0.0452  0.0003 -0.0003 -0.0227
 -0.0003  0.0003  0.0133  0.0004 -0.0001
 -0.0238 -0.0003  0.0004  0.0467 -0.0007
  0.0003 -0.0227 -0.0001 -0.0007  0.0293
```

The traces are 4.5374 + 0.1647 = 4.7021.

Self-consistent, with LDAUU = -0.4 and LDAUJ = 0.4:

```
DAV:  10    -0.887066518078E+03   -0.82633E-06   -0.37871E-07  5025   0.563E-03    0.759E-04
DAV:  11    -0.887066518692E+03   -0.61329E-06   -0.35611E-07  4890   0.404E-03
   1 F= -.88706652E+03 E0= -.88706652E+03  d E =-.186874E-21  mag=    10.0000

spin component  1
  0.8973 -0.0000  0.0000 -0.0023 -0.0000
 -0.0000  0.9045  0.0001  0.0001 -0.0064
  0.0000  0.0001  0.8956 -0.0000  0.0002
 -0.0023  0.0001 -0.0000  0.8991 -0.0000
 -0.0000 -0.0064  0.0002 -0.0000  0.8999
spin component  2
  0.0383  0.0006 -0.0004 -0.0302  0.0004
  0.0006  0.0568  0.0004 -0.0004 -0.0285
 -0.0004  0.0004  0.0168  0.0005 -0.0001
 -0.0302 -0.0004  0.0005  0.0593 -0.0009
  0.0004 -0.0285 -0.0001 -0.0009  0.0369
```

The traces are 4.4964 + 0.2081 = 4.7045.

For shifts of ±0.4 eV, χ₀ = (4.721 − 4.642) / 0.8 = 0.09875 and χ = (4.7231 − 4.6828) / 0.8 = 0.05037 electrons per eV. So U = 1/χ − 1/χ₀ = 19.85 − 10.13 = 9.72 eV, which the rounding of the printed numbers leaves uncertain by 0.08.

The energy falls by Nα + χα²/2, so the last cycles' energies give the same quantities by another road: χ₀ = (2 × (-888.7913844) − (-890.6804617) − (-886.9180632)) / 0.4² = 0.09848, and χ = (2 × (-888.7913884) − (-890.6763250) − (-886.9144791)) / 0.4² = 0.05017. From these U = 9.78 eV.

For shifts of ±0.2 eV, χ₀ = (4.701 − 4.662) / 0.4 = 0.09750 and χ = (4.7129 − 4.6927) / 0.4 = 0.05050 electrons per eV. So U = 1/χ − 1/χ₀ = 19.80 − 10.26 = 9.55 eV, which the rounding of the printed numbers leaves uncertain by 0.17.

The energy falls by Nα + χα²/2, so the last cycles' energies give the same quantities by another road: χ₀ = (2 × (-888.7913844) − (-889.7339194) − (-887.8527816)) / 0.2² = 0.09831, and χ = (2 × (-888.7913884) − (-889.7328424) − (-887.8519329)) / 0.2² = 0.04996. From these U = 9.84 eV.

For Hund's J the two spins are counted apart. With the density held they are half the sum and half the difference of the charge and the moment.

| Run | Lowering of ↑ (eV) | Of ↓ (eV) | ↑ electrons | ↓ electrons |
| --- | --- | --- | --- | --- |
| bare | 0.4 | 0.4 | 4.5180 | 0.2030 |
| bare | -0.4 | -0.4 | 4.4780 | 0.1640 |
| bare | 0.4 | -0.4 | 4.5180 | 0.1640 |
| bare | -0.4 | 0.4 | 4.4785 | 0.2035 |
| screened | 0.4 | 0.4 | 4.5276 | 0.1955 |
| screened | -0.4 | -0.4 | 4.5085 | 0.1743 |
| screened | 0.4 | -0.4 | 4.5374 | 0.1647 |
| screened | -0.4 | 0.4 | 4.4964 | 0.2081 |

Half the sum of the two kinds of shift's slopes is the answer to ↑ alone, and half their difference that to ↓ alone. With a row for each spin that answers and a column for each that is shifted, χ₀ = [[0.0497, 0.0003], [-0.0003, 0.0491]] and χ = [[0.0376, -0.0137], [-0.0139, 0.0404]]. Then f = χ⁻¹ − χ₀⁻¹ = [[10.31, 10.45], [10.33, 7.93]] eV, and J = (f↑↓ + f↓↑ − f↑↑ − f↓↓) / 4 = 0.63 eV. With no numerical error f↑↓ and f↓↑ would be equal. That formula weighs the two spins equally. Under opposite shifts they really change by a = 0.0512 and b = -0.0542 per eV, and with those weights J = −((f↑↑ − f↓↑)a + (f↑↓ − f↓↓)b) / (2(a − b)) = 0.65 eV. The latter is the one quoted, and moving the printed numbers at random by their rounding moves it by 0.055 eV.

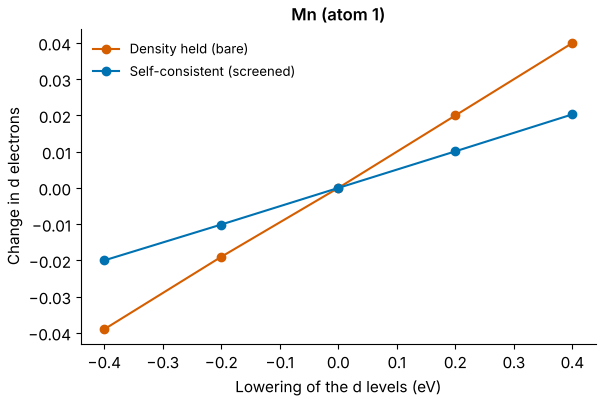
The electrons that one atom's shell gains as its levels are lowered, in the cell of 40 atoms. U is the inverse slope of the screened line less that of the bare one.

#### Results of the linear response

Mn (atom 1) has U = 9.72 eV in the cell of 40 atoms, from the counts. Its errors are 0.08 eV from the printed digits, 0.05 eV from the difference between counts and energies, 0.07 eV from halving the shift (by the energies), or 0.12 eV in quadrature. Its J is 0.65 ± 0.06 eV, with 0.05 from the printed digits, 0.02 from the weighting of the spins.

### The U that is adopted

All of this crystal's polymorphs share one U for each element, so that their results can be compared. It was fixed on polymorph F2, and is rounded to 0.1 eV. Mn takes the U that matches HSE06's moment, since a d shell's sharing of electrons with its neighbours sets bond lengths and magnetic couplings.

| Element | U (eV) | Fixed by |
| --- | --- | --- |
| Mn | 1.7 | HSE06's moment |

```
```

### Limits

The open shells' moments start parallel. That need not be the lowest spin order, so gaps in another order or on another k-mesh will differ. There is no spin–orbit coupling, and the atoms are held where r²SCAN+rVV10 put them. The runs leave out rVV10. A U belongs to the projectors on which it acts, here those of VASP's Mn_sv_GW, and doesn't carry over to another code or another PAW file. Only the atoms named were shifted. Any other kind of site may answer differently, which the errors leave out. A matched U is a fit to HSE06, and the linear response's is a curvature of r²SCAN's energy, so the two need not agree, and neither's error covers their difference. The response is from one cell only, whose size is untested, for Mn (atom 1).

## Charges and bonding of Cs8Sr2Mn2HgPb3Br24 in polymorph F2

Values are weighted means over 3 orderings of this polymorph, ordering F2-1 (P-1) (65%), ordering F2-6 (P1) (18%) and ordering F2-60 (P1) (15%), which together stand for 97% of its weight at 300 K. Each one's share includes the orderings that it stands for, which have no DFT of their own. Their spin orders differ, so the means and the spread mix the effect of that with the effect of the atoms' order.

Bader's analysis divides space at the surfaces across which the electron density has no gradient, so that each nucleus has a basin. The basins were found in the density of all electrons, rebuilt from the projector-augmented waves, with the weights of Yu and Trinkle in critic2. The smooth valence density was then added up in them, since a grid can't resolve the cusps at the nuclei.

### Ordering F2-1 (P-1)

The cell has 40 atoms, and these vectors in Å, which fix the axes x, y and z and all fractional coordinates: a₁ = (7.9939, -0.0070, -0.0019); a₂ = (0.0132, 13.9657, 0.0128); a₃ = (0.0152, 4.8107, 13.1263). The density is that of r²SCAN+rVV10 in VASP at 600 eV, on a 2×2×2 mesh of k-points, and is tabulated on a grid of 144×240×240 points. A Hubbard U − J of 1.7 eV on the d shell of Mn is added, as calculated in VASP for this composition, chosen within the range tried to match HSE06's moment, and the structure is kept as it was relaxed, without a U and with the relaxation's own spins. The spins are in the lowest collinear order that was found for a cell of 40 atoms, with opposed sublattices.

```
       N       E                     dE             d eps       ncg     rms          rms(c)
DAV:   1     0.523886159452E+04    0.52389E+04   -0.15132E+05  7680   0.172E+03
DAV:   2     0.263108328516E+03   -0.49758E+04   -0.47838E+04 11715   0.675E+02
DAV:   3    -0.847658578825E+03   -0.11108E+04   -0.10676E+04 13695   0.340E+02
DAV:   4    -0.967300802413E+03   -0.11964E+03   -0.11797E+03 13770   0.110E+02
DAV:   5    -0.976184841771E+03   -0.88840E+01   -0.88007E+01 13035   0.328E+01
DAV:   6    -0.977058480651E+03   -0.87364E+00   -0.86739E+00 12330   0.108E+01    0.378E+01
DAV:   7    -0.878174797002E+03    0.98884E+02   -0.89133E+01 12450   0.543E+01    0.213E+01
DAV:   8    -0.877406629066E+03    0.76817E+00   -0.64794E+00 14295   0.152E+01    0.174E+01
DAV:   9    -0.875613798462E+03    0.17928E+01   -0.76117E+00 12825   0.136E+01    0.986E+00
DAV:  10    -0.876026152579E+03   -0.41235E+00   -0.41269E+00 12735   0.560E+00    0.583E+00
DAV:  11    -0.876074337478E+03   -0.48185E-01   -0.36947E-01 13215   0.292E+00    0.427E+00
DAV:  12    -0.875975064341E+03    0.99273E-01   -0.49222E-01 12960   0.316E+00    0.133E+00
DAV:  13    -0.875978055223E+03   -0.29909E-02   -0.75038E-02 12315   0.880E-01    0.570E-01
DAV:  14    -0.875979151439E+03   -0.10962E-02   -0.67855E-03 14040   0.393E-01    0.264E-01
DAV:  15    -0.875979415098E+03   -0.26366E-03   -0.46022E-03 11940   0.308E-01    0.203E-01
DAV:  16    -0.875979777832E+03   -0.36273E-03   -0.22495E-03 12720   0.182E-01    0.151E-01
DAV:  17    -0.875979862407E+03   -0.84574E-04   -0.46705E-04 12195   0.123E-01    0.894E-02
DAV:  18    -0.875979797367E+03    0.65039E-04   -0.18092E-04 11235   0.662E-02    0.271E-02
DAV:  19    -0.875979796145E+03    0.12223E-05   -0.30058E-05  7560   0.405E-02
   1 F= -.87597980E+03 E0= -.87597980E+03  d E =-.242398-132  mag=    -0.0000
```

This is critic2's table, with the atoms in order of atomic number. Volumes are in bohr³, each of 0.14818 Å³. The last column has the valence electrons in each basin, and the columns cp, ncp and mult, which label the sites, aren't used. Nor are Pop and Lap, the sums of the whole density and its Laplacian, which the cusps spoil.

```
* Integrated atomic properties
# Integrable properties 1 to 4
# Id   cp   ncp   Name  Z   mult     Volume            Pop             Lap          electrons
  1    1    1      Mn   25  --   8.17238057E+01  2.52130735E+01 -7.32246496E+00  1.36387853E+01
  2    2    1      Mn   25  --   8.17240210E+01  2.52130622E+01 -7.32220527E+00  1.36388002E+01
  3    3    2      Br   35  --   2.51349280E+02  3.49026910E+01  8.84285773E+00  7.69756834E+00
  4    4    3      Br   35  --   2.69004494E+02  3.49786996E+01  1.17170983E+03  7.53635552E+00
  5    5    4      Br   35  --   2.51341254E+02  3.49609967E+01  1.26294971E+01  7.69874170E+00
  6    6    5      Br   35  --   2.89956808E+02  3.43233756E+01 -3.19171368E+01  7.74034159E+00
  7    7    6      Br   35  --   2.83672795E+02  3.58218526E+01 -5.69338893E+01  7.66560089E+00
  8    8    7      Br   35  --   2.89934329E+02  3.51849163E+01 -3.98981374E-01  7.74037403E+00
  9    9    2      Br   35  --   2.51349575E+02  3.49026851E+01  8.84380025E+00  7.69757798E+00
  10   10   8      Br   35  --   2.86951794E+02  3.56265893E+01 -2.13337813E+01  7.77966730E+00
  11   11   9      Br   35  --   2.58487139E+02  3.46127271E+01  1.74686983E+01  7.72001187E+00
  12   12   10     Br   35  --   2.90147554E+02  3.42806008E+01 -2.87621784E+01  7.73999165E+00
  13   13   8      Br   35  --   2.86951225E+02  3.56265952E+01 -2.13325388E+01  7.77965289E+00
  14   14   7      Br   35  --   2.89934250E+02  3.51849169E+01 -3.98988164E-01  7.74037293E+00
  15   15   11     Br   35  --   2.58700338E+02  3.43475895E+01  1.78063103E+00  7.72109051E+00
  16   16   6      Br   35  --   2.83672741E+02  3.58218534E+01 -5.69564205E+01  7.66560004E+00
  17   17   9      Br   35  --   2.58486934E+02  3.46127322E+01  1.74642708E+01  7.72000279E+00
  18   18   10     Br   35  --   2.90147500E+02  3.42806009E+01 -2.87690925E+01  7.73999104E+00
  19   19   3      Br   35  --   2.69004535E+02  3.49786999E+01  1.17163370E+03  7.53635540E+00
  20   20   12     Br   35  --   2.89788217E+02  3.44429688E+01 -6.98161044E-01  7.74032552E+00
  21   21   11     Br   35  --   2.58700048E+02  3.43475947E+01  1.78224832E+00  7.72108120E+00
  22   22   13     Br   35  --   2.86753851E+02  3.69931262E+01 -1.06989126E+01  7.77985209E+00
  23   23   4      Br   35  --   2.51341092E+02  3.49610013E+01  1.26255625E+01  7.69873165E+00
  24   24   5      Br   35  --   2.89956859E+02  3.43233752E+01 -3.19085471E+01  7.74034130E+00
  25   25   13     Br   35  --   2.86754294E+02  3.69931206E+01 -1.07016045E+01  7.77986582E+00
  26   26   12     Br   35  --   2.89788278E+02  3.44429683E+01 -6.98199318E-01  7.74032628E+00
  27   27   14     Sr   38  --   1.29432212E+02  1.05305597E+02  2.72152152E+01  8.42940229E+00
  28   28   15     Sr   38  --   1.29447079E+02  1.05305584E+02  2.49602490E+01  8.42938353E+00
  29   29   16     Cs   55  --   2.77018556E+02  5.25229762E+01  1.35752531E+02  8.13532111E+00
  30   30   17     Cs   55  --   2.77207243E+02  5.25574111E+01 -5.16210241E+02  8.13535610E+00
  31   31   18     Cs   55  --   2.78192921E+02  5.30378802E+01 -1.66140844E+01  8.13388522E+00
  32   32   18     Cs   55  --   2.78192872E+02  5.30378803E+01 -1.66147330E+01  8.13388414E+00
  33   33   17     Cs   55  --   2.77206505E+02  5.25574148E+01 -5.16186479E+02  8.13534103E+00
  34   34   16     Cs   55  --   2.77017737E+02  5.25229802E+01  1.35744248E+02  8.13530522E+00
  35   35   19     Cs   55  --   2.75546444E+02  5.33720045E+01  2.32579666E+01  8.13620585E+00
  36   36   19     Cs   55  --   2.75546491E+02  5.33720045E+01  2.32568497E+01  8.13620686E+00
  37   37   20     Hg   80  --   1.46199223E+02  2.72762362E+03 -1.84845337E+03  1.92560488E+01
  38   38   21     Pb   82  --   1.63595929E+02  3.41623461E+02  3.70945514E+02  1.47963992E+01
  39   39   22     Pb   82  --   1.62007290E+02  3.19876050E+03 -3.06627051E+02  1.48134571E+01
  40   40   21     Pb   82  --   1.63595912E+02  3.41623462E+02  3.70945393E+02  1.47963991E+01
------------------------------------------------------------------------------------------------
  Sum                            9.88582942E+03  8.13460118E+03 -9.16512022E-08  3.58000001E+02
```

critic2 took 25.7 s, reading the grids included, with 16 threads (Intel(R) Xeon(R) Processor).

The basins hold 358.000 of the cell's 358 valence electrons, and fill 1464.93 of its 1464.93 Å³. An atom's charge is the valence count that the calculation gives it, less the electrons N in its basin. Its radius is that of a sphere of the basin's volume.

The moments are sums of VASP's spin density in soft-edged spheres round the atoms, as large as can be without overlapping (radii Mn 1.20 Å). They miss the spin between the spheres, so they can lie below VASP's projected moments.

| Site | Atoms | Fractional position | Valence | N | Charge (e) | Volume (Å³) | Radius (Å) | Moment in a sphere (μB) |
| --- | --- | --- | --- | --- | --- | --- | --- | --- |
| Cs1 | 2 | 0.997 0.863 0.361 | 9 | 8.135 | +0.865 | 41.05 | 2.14 | 0.00, 0.00 |
| Cs2 | 2 | 0.999 0.640 0.137 | 9 | 8.135 | +0.865 | 41.08 | 2.14 | 0.00, 0.00 |
| Cs3 | 2 | 0.501 0.616 0.614 | 9 | 8.134 | +0.866 | 41.22 | 2.14 | 0.00, 0.00 |
| Cs4 | 2 | 0.500 0.110 0.109 | 9 | 8.136 | +0.864 | 40.83 | 2.14 | 0.00, 0.00 |
| Sr1 | 1 | 0.500 0.500 0.000 | 10 | 8.429 | +1.571 | 19.18 | 1.66 | 0.00 |
| Sr2 | 1 | 0.500 0.000 0.500 | 10 | 8.429 | +1.571 | 19.18 | 1.66 | 0.00 |
| Mn | 2 | 0.500 0.753 0.247 | 15 | 13.639 | +1.361 | 12.11 | 1.42 | +4.53, -4.53 |
| Hg | 1 | 0.000 0.000 0.000 | 20 | 19.256 | +0.744 | 21.66 | 1.73 | 0.00 |
| Pb1 | 2 | 0.000 0.754 0.754 | 16 | 14.796 | +1.204 | 24.24 | 1.80 | 0.00, 0.00 |
| Pb2 | 1 | 0.000 0.500 0.500 | 16 | 14.813 | +1.187 | 24.01 | 1.79 | 0.00 |
| Br1 | 2 | 0.736 0.130 0.868 | 7 | 7.698 | -0.698 | 37.25 | 2.07 | -0.01, +0.01 |
| Br2 | 2 | 0.001 0.886 0.888 | 7 | 7.536 | -0.536 | 39.86 | 2.12 | 0.00, 0.00 |
| Br3 | 2 | 0.740 0.867 0.133 | 7 | 7.699 | -0.699 | 37.24 | 2.07 | +0.01, -0.01 |
| Br4 | 2 | 0.830 0.915 0.587 | 7 | 7.740 | -0.740 | 42.97 | 2.17 | 0.00, 0.00 |
| Br5 | 2 | 0.000 0.630 0.626 | 7 | 7.666 | -0.666 | 42.04 | 2.16 | 0.00, 0.00 |
| Br6 | 2 | 0.671 0.668 0.837 | 7 | 7.740 | -0.740 | 42.96 | 2.17 | 0.00, 0.00 |
| Br7 | 2 | 0.498 0.632 0.133 | 7 | 7.780 | -0.780 | 42.52 | 2.17 | +0.02, -0.02 |
| Br8 | 2 | 0.261 0.632 0.367 | 7 | 7.720 | -0.720 | 38.30 | 2.09 | +0.01, -0.01 |
| Br9 | 2 | 0.169 0.585 0.914 | 7 | 7.740 | -0.740 | 43.00 | 2.17 | 0.00, 0.00 |
| Br10 | 2 | 0.733 0.629 0.369 | 7 | 7.721 | -0.721 | 38.34 | 2.09 | +0.01, -0.01 |
| Br11 | 2 | 0.671 0.162 0.331 | 7 | 7.740 | -0.740 | 42.94 | 2.17 | 0.00, 0.00 |
| Br12 | 2 | 0.501 0.136 0.630 | 7 | 7.780 | -0.780 | 42.49 | 2.16 | -0.02, +0.02 |

For an error bar the charges were found again in r²SCAN+U with lighter settings: 500 eV, a 2×1×1 mesh, a grid of 120×192×192 points and no rVV10.

```
* Integrated atomic properties
# Integrable properties 1 to 4
# Id   cp   ncp   Name  Z   mult     Volume            Pop             Lap          electrons
  1    1    1      Mn   25  --   8.15599806E+01  2.31573292E+01 -4.91779285E+00  1.36321650E+01
  2    2    1      Mn   25  --   8.15599806E+01  2.31573292E+01 -4.91779285E+00  1.36321650E+01
  3    3    2      Br   35  --   2.51577547E+02  3.45767342E+01  7.33855717E-01  7.70288034E+00
  4    4    3      Br   35  --   2.68730957E+02  3.42778918E+01 -1.95198019E+03  7.53517452E+00
  5    5    4      Br   35  --   2.51573920E+02  3.41765335E+01  4.67586550E+01  7.70405143E+00
  6    6    5      Br   35  --   2.90008067E+02  3.41319958E+01 -5.03529031E+01  7.74218965E+00
  7    7    6      Br   35  --   2.83400572E+02  4.72843554E+01  5.57476440E+02  7.66463826E+00
  8    8    7      Br   35  --   2.90021372E+02  3.45153009E+01  6.43471040E+00  7.74258252E+00
  9    9    2      Br   35  --   2.51577547E+02  3.45767342E+01  7.33855516E-01  7.70288034E+00
  10   10   8      Br   35  --   2.86773503E+02  3.43885838E+01 -7.14837816E+01  7.78191879E+00
  11   11   9      Br   35  --   2.58690435E+02  3.41534751E+01  5.98830954E+01  7.72473408E+00
  12   12   10     Br   35  --   2.90198672E+02  3.42113864E+01 -3.56356948E+01  7.74181941E+00
  13   13   8      Br   35  --   2.86773503E+02  3.43885838E+01 -7.14837816E+01  7.78191879E+00
  14   14   7      Br   35  --   2.90021372E+02  3.45153009E+01  6.43471040E+00  7.74258252E+00
  15   15   11     Br   35  --   2.58899633E+02  3.54815493E+01 -1.20965583E+01  7.72575816E+00
  16   16   6      Br   35  --   2.83400572E+02  4.72843554E+01  5.57476282E+02  7.66463826E+00
  17   17   9      Br   35  --   2.58690435E+02  3.41534751E+01  5.98830960E+01  7.72473408E+00
  18   18   10     Br   35  --   2.90198672E+02  3.42113864E+01 -3.56356779E+01  7.74181941E+00
  19   19   3      Br   35  --   2.68730957E+02  3.42778918E+01 -1.95198023E+03  7.53517452E+00
  20   20   12     Br   35  --   2.89879639E+02  3.42258593E+01  2.02078784E+00  7.74255663E+00
  21   21   11     Br   35  --   2.58899633E+02  3.54815493E+01 -1.20965587E+01  7.72575816E+00
  22   22   13     Br   35  --   2.86578223E+02  4.34380061E+01 -5.27068931E+01  7.78213110E+00
  23   23   4      Br   35  --   2.51573920E+02  3.41765335E+01  4.67586553E+01  7.70405143E+00
  24   24   5      Br   35  --   2.90008067E+02  3.41319958E+01 -5.03528981E+01  7.74218965E+00
  25   25   13     Br   35  --   2.86578223E+02  4.34380061E+01 -5.27068931E+01  7.78213110E+00
  26   26   12     Br   35  --   2.89879639E+02  3.42258593E+01  2.02078784E+00  7.74255663E+00
  27   27   14     Sr   38  --   1.29510160E+02  1.67006322E+02  6.69866778E+01  8.42742130E+00
  28   28   15     Sr   38  --   1.29522694E+02  1.67006305E+02  6.41673258E+01  8.42739670E+00
  29   29   16     Cs   55  --   2.77074103E+02  5.19700971E+01 -2.99361064E+02  8.13246633E+00
  30   30   17     Cs   55  --   2.77268259E+02  5.66445995E+01 -1.10085022E+03  8.13252620E+00
  31   31   18     Cs   55  --   2.78178897E+02  5.35679350E+01  1.66763759E+01  8.13075180E+00
  32   32   18     Cs   55  --   2.78178897E+02  5.35679350E+01  1.66763767E+01  8.13075180E+00
  33   33   17     Cs   55  --   2.77268259E+02  5.66445995E+01 -1.10085028E+03  8.13252620E+00
  34   34   16     Cs   55  --   2.77074103E+02  5.19700971E+01 -2.99361087E+02  8.13246633E+00
  35   35   19     Cs   55  --   2.75525901E+02  7.22862599E+01  3.99990403E+01  8.13314628E+00
  36   36   19     Cs   55  --   2.75525901E+02  7.22862599E+01  3.99990364E+01  8.13314628E+00
  37   37   20     Hg   80  --   1.46174324E+02  5.05134431E+03  5.80067289E+03  1.92542648E+01
  38   38   21     Pb   82  --   1.63423829E+02  8.20166453E+01 -5.10572005E+01  1.47892564E+01
  39   39   22     Pb   82  --   1.61895227E+02  5.93339896E+03 -1.30907950E+02  1.48094208E+01
  40   40   21     Pb   82  --   1.63423829E+02  8.20166453E+01 -5.10572005E+01  1.47892564E+01
------------------------------------------------------------------------------------------------
  Sum                            9.88582942E+03  1.28677650E+04 -4.10287129E-08  3.57999997E+02
```

critic2 took 6.0 s, reading the grids included, with 16 threads (AMD EPYC).

Then they were found with those settings in the hybrid HSE06, with no U.

```
       N       E                     dE             d eps       ncg     rms          rms(c)
DAV:   1    -0.195189494947E+03   -0.19519E+03   -0.11796E+01  2490   0.252E+01    0.316E+01
DAV:   2    -0.195150362481E+03    0.39132E-01   -0.47896E-01  2895   0.431E+00    0.298E+01
DAV:   3    -0.195079398129E+03    0.70964E-01   -0.10798E-01  2565   0.214E+00    0.236E+01
DAV:   4    -0.195055329929E+03    0.24068E-01   -0.43193E-02  2640   0.132E+00    0.185E+01
DAV:   5    -0.195047255385E+03    0.80745E-02   -0.13360E-02  1755   0.737E-01    0.144E+01
DAV:   6    -0.195044509471E+03    0.27459E-02   -0.58321E-03  1575   0.493E-01    0.111E+01
DAV:   7    -0.195043598815E+03    0.91066E-03   -0.27615E-03  1425   0.350E-01    0.861E+00
DAV:   8    -0.195043300714E+03    0.29810E-03   -0.11679E-03  1140   0.274E-01    0.666E+00
DAV:   9    -0.195043201446E+03    0.99268E-04   -0.56040E-04   960   0.220E-01    0.505E+00
DAV:  10    -0.195043184214E+03    0.17232E-04   -0.43388E-04   960   0.203E-01    0.384E+00
DAV:  11    -0.195043207655E+03   -0.23441E-04   -0.38234E-04   960   0.192E-01    0.291E+00
DAV:  12    -0.195043241928E+03   -0.34273E-04   -0.30921E-04   960   0.189E-01    0.222E+00
DAV:  13    -0.195043274980E+03   -0.33052E-04   -0.26586E-04   960   0.178E-01    0.169E+00
DAV:  14    -0.195043304656E+03   -0.29677E-04   -0.21592E-04   960   0.166E-01
   1 F= -.19504330E+03 E0= -.19504330E+03  d E =-.417809E-74  mag=    -0.0000
```

```
* Integrated atomic properties
# Integrable properties 1 to 4
# Id   cp   ncp   Name  Z   mult     Volume            Pop             Lap          electrons
  1    1    1      Mn   25  --   8.22487635E+01  2.31700281E+01 -4.36503414E+00  1.36446069E+01
  2    2    1      Mn   25  --   8.22488717E+01  2.31700274E+01 -4.36483745E+00  1.36446084E+01
  3    3    2      Br   35  --   2.51716338E+02  3.45794161E+01 -1.04556808E+00  7.70492696E+00
  4    4    3      Br   35  --   2.69251121E+02  3.42847427E+01 -1.87638049E+03  7.54211313E+00
  5    5    4      Br   35  --   2.51717376E+02  3.41791525E+01  4.36500534E+01  7.70604575E+00
  6    6    5      Br   35  --   2.90502303E+02  3.41373725E+01 -5.43406618E+01  7.74804630E+00
  7    7    6      Br   35  --   2.84274231E+02  4.72949352E+01 -1.93055664E+02  7.67487727E+00
  8    8    7      Br   35  --   2.90522516E+02  3.45207233E+01  6.24214958E+00  7.74844660E+00
  9    9    2      Br   35  --   2.51716468E+02  3.45794183E+01 -1.03694057E+00  7.70492893E+00
  10   10   8      Br   35  --   2.86821827E+02  3.43882616E+01 -6.43429638E+01  7.78137523E+00
  11   11   9      Br   35  --   2.59021309E+02  3.41573788E+01  5.20989103E+01  7.72773237E+00
  12   12   10     Br   35  --   2.90694267E+02  3.42168222E+01 -3.84676762E+01  7.74770396E+00
  13   13   8      Br   35  --   2.86821797E+02  3.43882611E+01 -6.43451947E+01  7.78137500E+00
  14   14   7      Br   35  --   2.90522450E+02  3.45207247E+01  6.24214312E+00  7.74844756E+00
  15   15   11     Br   35  --   2.59234966E+02  3.54854234E+01 -1.35024895E+01  7.72869792E+00
  16   16   6      Br   35  --   2.84273964E+02  4.72949367E+01 -1.93235510E+02  7.67487640E+00
  17   17   9      Br   35  --   2.59020991E+02  3.41573805E+01  5.20549580E+01  7.72773191E+00
  18   18   10     Br   35  --   2.90694424E+02  3.42168229E+01 -3.84598986E+01  7.74770469E+00
  19   19   3      Br   35  --   2.69251288E+02  3.42847432E+01 -1.87626059E+03  7.54211316E+00
  20   20   12     Br   35  --   2.90379280E+02  3.42312638E+01  1.86106005E+00  7.74842471E+00
  21   21   11     Br   35  --   2.59235258E+02  3.54854240E+01 -1.35106218E+01  7.72869863E+00
  22   22   13     Br   35  --   2.86628792E+02  4.34376635E+01 -4.55117499E+01  7.78159316E+00
  23   23   4      Br   35  --   2.51717092E+02  3.41791544E+01  4.36310036E+01  7.70604546E+00
  24   24   5      Br   35  --   2.90501781E+02  3.41373736E+01 -5.42804442E+01  7.74804745E+00
  25   25   13     Br   35  --   2.86628904E+02  4.34376647E+01 -4.55082933E+01  7.78159332E+00
  26   26   12     Br   35  --   2.90379065E+02  3.42312637E+01  1.86110652E+00  7.74842301E+00
  27   27   14     Sr   38  --   1.29477047E+02  1.67007123E+02  5.39600593E+01  8.42854673E+00
  28   28   15     Sr   38  --   1.29490178E+02  1.67007096E+02  5.07052066E+01  8.42852776E+00
  29   29   16     Cs   55  --   2.76762563E+02  5.19687913E+01 -2.56723940E+02  8.13136499E+00
  30   30   17     Cs   55  --   2.76957549E+02  5.66434089E+01 -1.09088088E+03  8.13140239E+00
  31   31   18     Cs   55  --   2.77856642E+02  5.35667014E+01  1.38082706E+01  8.12954576E+00
  32   32   18     Cs   55  --   2.77857063E+02  5.35666955E+01  1.38068557E+01  8.12954547E+00
  33   33   17     Cs   55  --   2.76958310E+02  5.66434083E+01 -1.09080372E+03  8.13140400E+00
  34   34   16     Cs   55  --   2.76763316E+02  5.19687865E+01 -2.56356425E+02  8.13136600E+00
  35   35   19     Cs   55  --   2.75222764E+02  7.22850267E+01  4.33888021E+01  8.13215672E+00
  36   36   19     Cs   55  --   2.75223160E+02  7.22850250E+01  4.33919648E+01  8.13215803E+00
  37   37   20     Hg   80  --   1.45082437E+02  5.05128076E+03  5.67881477E+03  1.92246724E+01
  38   38   21     Pb   82  --   1.61204062E+02  8.19870094E+01 -4.47622554E+01  1.47605483E+01
  39   39   22     Pb   82  --   1.59744670E+02  5.93334315E+03  1.26079044E+03  1.47790267E+01
  40   40   21     Pb   82  --   1.61204215E+02  8.19870161E+01 -4.47659000E+01  1.47605479E+01
------------------------------------------------------------------------------------------------
  Sum                            9.88582942E+03  1.28677064E+04 -4.03043501E-08  3.57999997E+02
```

The error bar is the root of the sum of the squares of the two changes in each element's mean. It covers the settings and the choice between these two functionals, and not the choice of how to divide space.

| Element | First run (e) | Lighter settings (e) | HSE06 (e) | ± |
| --- | --- | --- | --- | --- |
| Cs | +0.865 | +0.868 | +0.869 | 0.003 |
| Sr | +1.571 | +1.573 | +1.572 | 0.002 |
| Mn | +1.361 | +1.368 | +1.355 | 0.014 |
| Hg | +0.744 | +0.746 | +0.775 | 0.030 |
| Pb | +1.198 | +1.204 | +1.233 | 0.030 |
| Br | -0.713 | -0.716 | -0.720 | 0.005 |

Hirshfeld's rule divides space otherwise. It shares the density at each point among the atoms in proportion to their free, neutral densities, and usually gives smaller charges. Here it was applied to the smooth valence density of the first run.

```
* Integrated atomic properties
# Integrable properties 1 to 4
# Id   cp   ncp   Name  Z   mult     Volume            Pop             Lap          electrons
  1    1    1      Mn   25  --   1.59132620E+02  2.63345995E+01  1.71056359E+00  1.47271949E+01
  2    2    1      Mn   25  --   1.59132620E+02  2.63345864E+01  1.71055941E+00  1.47272058E+01
  3    3    2      Br   35  --   2.00197387E+02  3.44040432E+01 -7.91901041E-01  7.21174932E+00
  4    4    3      Br   35  --   2.11598059E+02  3.45786263E+01 -1.06885551E-01  7.14615070E+00
  5    5    4      Br   35  --   2.00107488E+02  3.44609773E+01 -8.16794737E-01  7.21159690E+00
  6    6    5      Br   35  --   2.13863523E+02  3.37793710E+01 -1.13745948E+00  7.20805341E+00
  7    7    6      Br   35  --   2.14912780E+02  3.53248885E+01 -8.84566409E-01  7.17768617E+00
  8    8    7      Br   35  --   2.13755076E+02  3.46406786E+01 -1.13887710E+00  7.20785325E+00
  9    9    2      Br   35  --   2.00197387E+02  3.44040357E+01 -7.91902816E-01  7.21175457E+00
  10   10   8      Br   35  --   2.09122901E+02  3.50159955E+01 -1.23520446E+00  7.18397245E+00
  11   11   9      Br   35  --   2.00935699E+02  3.40697245E+01 -9.77160379E-01  7.18948858E+00
  12   12   10     Br   35  --   2.13924148E+02  3.37370192E+01 -1.13083201E+00  7.20809964E+00
  13   13   8      Br   35  --   2.09122901E+02  3.50160037E+01 -1.23520304E+00  7.18396539E+00
  14   14   7      Br   35  --   2.13755076E+02  3.46406796E+01 -1.13887680E+00  7.20785294E+00
  15   15   11     Br   35  --   2.00992909E+02  3.38038167E+01 -9.85976868E-01  7.18980670E+00
  16   16   6      Br   35  --   2.14912780E+02  3.53248897E+01 -8.84566271E-01  7.17768604E+00
  17   17   9      Br   35  --   2.00935699E+02  3.40697302E+01 -9.77159573E-01  7.18948326E+00
  18   18   10     Br   35  --   2.13924148E+02  3.37370196E+01 -1.13083164E+00  7.20809954E+00
  19   19   3      Br   35  --   2.11598059E+02  3.45786263E+01 -1.06885728E-01  7.14615051E+00
  20   20   12     Br   35  --   2.13739495E+02  3.38987429E+01 -1.14274794E+00  7.20781367E+00
  21   21   11     Br   35  --   2.00992909E+02  3.38038229E+01 -9.85975760E-01  7.18980166E+00
  22   22   13     Br   35  --   2.09040061E+02  3.63824491E+01 -1.23916460E+00  7.18406576E+00
  23   23   4      Br   35  --   2.00107488E+02  3.44609823E+01 -8.16793952E-01  7.21158995E+00
  24   24   5      Br   35  --   2.13863523E+02  3.37793701E+01 -1.13745976E+00  7.20805273E+00
  25   25   13     Br   35  --   2.09040061E+02  3.63824424E+01 -1.23916515E+00  7.18407336E+00
  26   26   12     Br   35  --   2.13739495E+02  3.38987421E+01 -1.14274804E+00  7.20781390E+00
  27   27   14     Sr   38  --   3.07671940E+02  1.06623090E+02  2.68660798E+00  9.71469910E+00
  28   28   15     Sr   38  --   3.07367551E+02  1.06622904E+02  2.68663189E+00  9.71451115E+00
  29   29   16     Cs   55  --   3.78863481E+02  5.31760762E+01  1.82606306E+00  8.77326076E+00
  30   30   17     Cs   55  --   3.79234703E+02  5.32104064E+01  1.84594561E+00  8.77320013E+00
  31   31   18     Cs   55  --   3.80790670E+02  5.36861656E+01  1.75994787E+00  8.76697028E+00
  32   32   18     Cs   55  --   3.80790670E+02  5.36861660E+01  1.75994835E+00  8.76696927E+00
  33   33   17     Cs   55  --   3.79234703E+02  5.32104156E+01  1.84595338E+00  8.77318702E+00
  34   34   16     Cs   55  --   3.78863481E+02  5.31760861E+01  1.82607145E+00  8.77324724E+00
  35   35   19     Cs   55  --   3.77098046E+02  5.40309424E+01  1.91375047E+00  8.78002812E+00
  36   36   19     Cs   55  --   3.77098046E+02  5.40309421E+01  1.91375003E+00  8.78002904E+00
  37   37   20     Hg   80  --   1.72813800E+02  2.72793872E+03 -2.81752853E+00  1.95615924E+01
  38   38   21     Pb   82  --   2.51348001E+02  3.42408463E+02  1.30548297E+00  1.55706961E+01
  39   39   22     Pb   82  --   2.40662038E+02  3.19953048E+03 -1.04092877E-01  1.55738538E+01
  40   40   21     Pb   82  --   2.51348001E+02  3.42408464E+02  1.30548313E+00  1.55706959E+01
------------------------------------------------------------------------------------------------
  Sum                            9.88582942E+03  8.13460118E+03 -1.32266260E-06  3.58000001E+02
```

critic2 took 66.1 s, reading the grids included, with 16 threads (Intel(R) Xeon(R) Processor).

| Element | Valence | Mean N | Hirshfeld charge (e) | Bader charge (e) |
| --- | --- | --- | --- | --- |
| Cs | 9 | 8.773 | +0.227 | +0.865 |
| Sr | 10 | 9.715 | +0.285 | +1.571 |
| Mn | 15 | 14.727 | +0.273 | +1.361 |
| Hg | 20 | 19.562 | +0.438 | +0.744 |
| Pb | 16 | 15.572 | +0.428 | +1.198 |
| Br | 7 | 7.194 | -0.194 | -0.713 |

The nominal charges are oxidation states that were assumed with the composition, and not calculated, so they need not be this structure's. Against them the mean Bader charges are Cs +0.86 for +1 (86%), Sr +1.57 for +2 (79%), Mn +1.36 for +2 (68%), Hg +0.74 for +2 (37%), Pb +1.20 for +2 (60%) and Br -0.71 for -1 (71%).

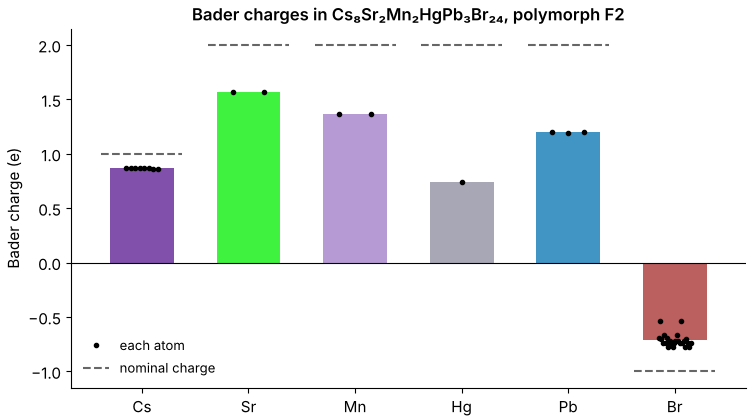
Ordering F2-1 (P-1). The Bader charge of each atom (dots) and each element's mean (bars), with the assumed nominal charges (dashed).

Neighbours are pairs with no third atom in the sphere that they span, and within 1.2 times either atom's nearest distance, with each distance scaled by the two covalent radii. A contact with under a fifth of the density of the densest one between the same elements is left out, as is one whose line dips twice. Along each pair's straight line the density of all electrons was interpolated, and its least value found. That lies close to the bond critical point of an unbent bond. It is low where closed shells touch, and higher where electrons are shared. Its place divides the distance into two radii.

| Pair | Distance (Å) | In the cell | Least density (e/Å³) | First radius (Å) | Second radius (Å) |
| --- | --- | --- | --- | --- | --- |
| Hg–Br2 | 2.594 | 2 | 0.447 | 1.27 | 1.32 |
| Hg–Br1 | 2.970 | 2 | 0.207 | 1.46 | 1.51 |
| Hg–Br3 | 2.974 | 2 | 0.205 | 1.46 | 1.52 |
| Mn–Br3 | 2.644 | 2 | 0.281 | 1.16 | 1.48 |
| Mn–Br1 | 2.646 | 2 | 0.280 | 1.16 | 1.48 |
| Mn–Br7 | 2.684 | 2 | 0.258 | 1.18 | 1.50 |
| Mn–Br12 | 2.686 | 2 | 0.257 | 1.18 | 1.50 |
| Mn–Br8 | 2.713 | 2 | 0.242 | 1.19 | 1.52 |
| Mn–Br10 | 2.714 | 2 | 0.242 | 1.19 | 1.52 |
| Pb1–Br5 | 2.890 | 2 | 0.262 | 1.42 | 1.47 |
| Pb2–Br5 | 2.934 | 2 | 0.241 | 1.44 | 1.50 |
| Pb1–Br11 | 2.958 | 2 | 0.234 | 1.45 | 1.51 |
| Pb1–Br6 | 2.958 | 2 | 0.234 | 1.45 | 1.51 |
| Pb1–Br9 | 2.959 | 2 | 0.234 | 1.45 | 1.51 |
| Pb1–Br4 | 2.959 | 2 | 0.233 | 1.45 | 1.51 |
| Pb2–Br8 | 2.974 | 2 | 0.223 | 1.46 | 1.52 |
| Pb2–Br10 | 2.982 | 2 | 0.220 | 1.46 | 1.52 |
| Pb1–Br2 | 3.041 | 2 | 0.190 | 1.52 | 1.52 |
| Sr2–Br4 | 2.974 | 2 | 0.178 | 1.40 | 1.58 |
| Sr1–Br6 | 2.975 | 2 | 0.177 | 1.40 | 1.58 |
| Sr1–Br9 | 2.976 | 2 | 0.177 | 1.40 | 1.58 |
| Sr2–Br11 | 2.976 | 2 | 0.177 | 1.40 | 1.58 |
| Sr1–Br7 | 3.045 | 2 | 0.149 | 1.43 | 1.61 |
| Sr2–Br12 | 3.047 | 2 | 0.148 | 1.43 | 1.61 |
| Cs1–Br4 | 3.695 | 2 | 0.060 | 1.85 | 1.85 |
| Cs3–Br6 | 3.695 | 2 | 0.060 | 1.85 | 1.85 |
| Cs4–Br11 | 3.695 | 2 | 0.060 | 1.85 | 1.85 |
| Cs4–Br6 | 3.702 | 2 | 0.059 | 1.85 | 1.85 |
| Cs2–Br9 | 3.703 | 2 | 0.059 | 1.85 | 1.85 |
| Cs2–Br9 | 3.704 | 2 | 0.059 | 1.85 | 1.85 |
| Cs3–Br11 | 3.706 | 2 | 0.059 | 1.85 | 1.85 |
| Cs1–Br4 | 3.717 | 2 | 0.058 | 1.86 | 1.86 |
| Cs4–Br1 | 3.757 | 2 | 0.054 | 1.88 | 1.88 |
| Cs1–Br3 | 3.774 | 2 | 0.052 | 1.89 | 1.89 |
| Cs4–Br1 | 3.779 | 2 | 0.052 | 1.89 | 1.89 |
| Cs2–Br3 | 3.784 | 2 | 0.051 | 1.89 | 1.89 |
| Cs4–Br3 | 3.801 | 2 | 0.050 | 1.90 | 1.90 |
| Cs4–Br3 | 3.803 | 2 | 0.050 | 1.90 | 1.90 |
| Cs2–Br8 | 3.810 | 2 | 0.049 | 1.91 | 1.91 |
| Cs1–Br1 | 3.823 | 2 | 0.048 | 1.91 | 1.91 |
| Cs1–Br8 | 3.832 | 2 | 0.047 | 1.92 | 1.92 |
| Cs2–Br1 | 3.833 | 2 | 0.047 | 1.92 | 1.92 |
| Cs3–Br10 | 3.834 | 2 | 0.047 | 1.92 | 1.92 |
| Cs3–Br10 | 3.844 | 2 | 0.046 | 1.92 | 1.92 |
| Cs2–Br10 | 3.845 | 2 | 0.046 | 1.92 | 1.92 |
| Cs1–Br10 | 3.865 | 2 | 0.044 | 1.93 | 1.93 |
| Cs3–Br8 | 3.883 | 2 | 0.043 | 1.94 | 1.94 |
| Cs3–Br8 | 3.897 | 2 | 0.042 | 1.95 | 1.95 |
| Cs3–Br12 | 3.928 | 2 | 0.039 | 1.92 | 2.00 |
| Cs2–Br2 | 3.957 | 2 | 0.036 | 1.94 | 2.02 |
| Cs1–Br12 | 3.984 | 2 | 0.035 | 1.95 | 2.03 |
| Cs2–Br7 | 3.989 | 2 | 0.035 | 1.95 | 2.03 |
| Cs4–Br2 | 3.991 | 2 | 0.034 | 1.96 | 2.04 |
| Cs1–Br5 | 3.996 | 2 | 0.034 | 1.96 | 2.04 |
| Cs1–Br2 | 4.000 | 2 | 0.034 | 1.96 | 2.04 |
| Cs3–Br5 | 4.000 | 2 | 0.034 | 1.96 | 2.04 |
| Cs4–Br7 | 4.002 | 2 | 0.034 | 1.96 | 2.04 |
| Cs4–Br2 | 4.005 | 2 | 0.033 | 1.96 | 2.04 |
| Cs3–Br7 | 4.007 | 2 | 0.034 | 1.96 | 2.04 |
| Cs2–Br7 | 4.009 | 2 | 0.034 | 1.96 | 2.04 |
| Cs1–Br12 | 4.014 | 2 | 0.033 | 1.97 | 2.05 |
| Cs3–Br5 | 4.015 | 2 | 0.033 | 1.97 | 2.05 |
| Cs4–Br12 | 4.066 | 2 | 0.030 | 1.99 | 2.07 |
| Cs2–Br5 | 4.074 | 2 | 0.030 | 2.00 | 2.08 |

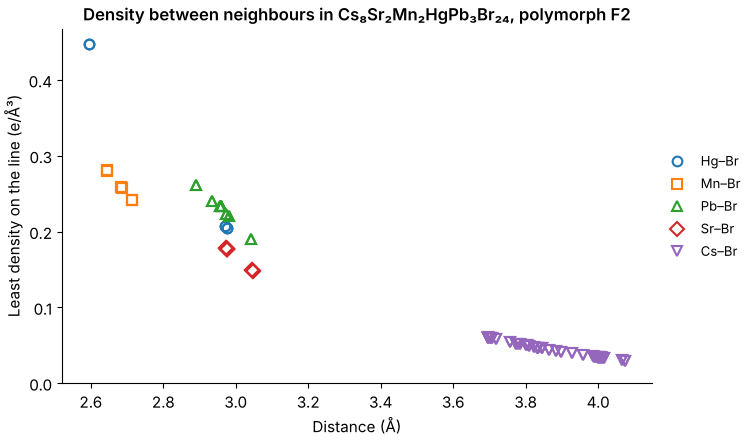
Ordering F2-1 (P-1). The least electron density on the straight line between each pair of neighbours, against their distance.

This is the density in e/Å³ along the densest contact of each pair of elements, against the share of the way from the first atom to the second.

| Share | Hg–Br, 2.59 Å | Mn–Br, 2.64 Å | Pb–Br, 2.89 Å | Sr–Br, 2.97 Å | Cs–Br, 3.70 Å |
| --- | --- | --- | --- | --- | --- |
| 0.15 | 27.4 | 14.5 | 20.8 | 7.51 | 6.71 |
| 0.20 | 11.9 | 6.23 | 8.55 | 3.27 | 2.02 |
| 0.25 | 5.44 | 2.42 | 3.37 | 1.86 | 1.04 |
| 0.30 | 2.45 | 0.986 | 1.42 | 0.966 | 0.547 |
| 0.35 | 1.2 | 0.474 | 0.688 | 0.482 | 0.27 |
| 0.40 | 0.686 | 0.309 | 0.395 | 0.26 | 0.133 |
| 0.45 | 0.488 | 0.282 | 0.282 | 0.183 | 0.0744 |
| 0.50 | 0.447 | 0.324 | 0.264 | 0.189 | 0.0603 |
| 0.55 | 0.501 | 0.421 | 0.313 | 0.254 | 0.0771 |
| 0.60 | 0.639 | 0.586 | 0.427 | 0.379 | 0.128 |
| 0.65 | 0.866 | 0.835 | 0.632 | 0.588 | 0.235 |
| 0.70 | 1.21 | 1.19 | 0.949 | 0.907 | 0.436 |
| 0.75 | 1.86 | 1.81 | 1.44 | 1.39 | 0.795 |
| 0.80 | 4.28 | 3.95 | 2.75 | 2.5 | 1.39 |
| 0.85 | 17.6 | 16.1 | 10.4 | 9.04 | 3.27 |

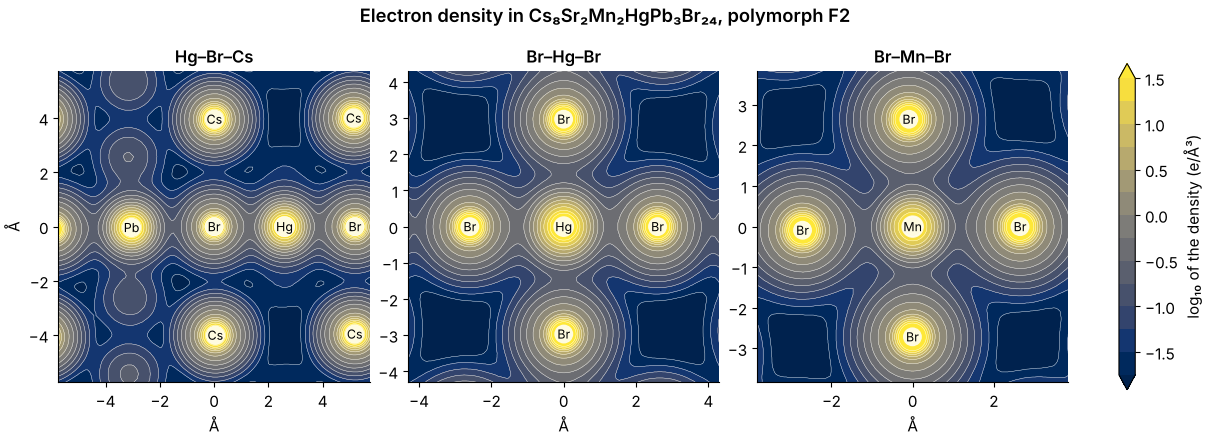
Ordering F2-1 (P-1). The density of all electrons in planes through Hg–Br–Cs, Br–Hg–Br and Br–Mn–Br, with contours a quarter of a decade apart. Atoms within 0.35 Å of a plane are labelled.

The electron localisation function, ELF, is near 1 where electrons pair, 0.5 in a uniform gas, and near 0 between closed shells. It was found from the smooth valence orbitals, as the mean of the two spins', on a grid of 48×84×84 points, so it is only qualitative near a nucleus, and means nothing inside the cores. These are its values along the same lines.

| Share | Hg–Br | Mn–Br | Pb–Br | Sr–Br | Cs–Br |
| --- | --- | --- | --- | --- | --- |
| 0.25 | 0.54 | 0.58 | 0.22 | 0.88 | 0.90 |
| 0.30 | 0.45 | 0.30 | 0.36 | 0.82 | 0.87 |
| 0.35 | 0.33 | 0.13 | 0.39 | 0.55 | 0.74 |
| 0.40 | 0.24 | 0.12 | 0.28 | 0.20 | 0.37 |
| 0.45 | 0.22 | 0.28 | 0.20 | 0.09 | 0.07 |
| 0.50 | 0.33 | 0.51 | 0.27 | 0.17 | 0.04 |
| 0.55 | 0.54 | 0.70 | 0.47 | 0.51 | 0.15 |
| 0.60 | 0.72 | 0.81 | 0.69 | 0.77 | 0.53 |
| 0.65 | 0.80 | 0.85 | 0.81 | 0.85 | 0.78 |
| 0.70 | 0.82 | 0.86 | 0.85 | 0.87 | 0.86 |
| 0.75 | 0.80 | 0.83 | 0.85 | 0.87 | 0.89 |

| Pair | Mean ELF where the density is least |
| --- | --- |
| Hg–Br | 0.20 |
| Mn–Br | 0.23 |
| Pb–Br | 0.21 |
| Sr–Br | 0.09 |
| Cs–Br | 0.03 |

Its maxima above 0.6 that lie over 0.45 Å from every nucleus mark bonding pairs, lone pairs, or the closed outer shell of an anion or a cation. One this close to a heavy atom can lie inside its core. In a void with almost no density the function is unreliable. Those over 0.5 Å beyond the nearest atom's covalent radius aren't listed. This is the highest beside each site.

| Nearest site | ELF | Fractional position | Distance (Å) | Next nearest | Its distance (Å) |
| --- | --- | --- | --- | --- | --- |
| Cs4 | 0.91 | 0.438 0.833 0.905 | 0.90 | Br6 | 3.35 |
| Cs1 | 0.91 | 0.062 0.845 0.417 | 0.90 | Br4 | 3.41 |
| Cs2 | 0.91 | 0.938 0.417 0.845 | 0.90 | Br9 | 3.39 |
| Cs3 | 0.91 | 0.542 0.679 0.595 | 0.88 | Br11 | 3.24 |
| Br2 | 0.90 | 0.104 0.881 0.881 | 0.83 | Hg | 2.85 |
| Br3 | 0.90 | 0.208 0.119 0.821 | 0.83 | Mn | 2.89 |
| Br1 | 0.90 | 0.792 0.119 0.821 | 0.85 | Mn | 2.89 |
| Br9 | 0.89 | 0.104 0.536 0.917 | 0.86 | Cs2 | 2.91 |
| Br5 | 0.89 | 0.000 0.321 0.429 | 0.83 | Pb2 | 2.99 |
| Br11 | 0.89 | 0.625 0.179 0.274 | 0.84 | Cs4 | 2.97 |
| Br6 | 0.89 | 0.375 0.274 0.179 | 0.85 | Cs4 | 2.96 |
| Br4 | 0.89 | 0.896 0.929 0.536 | 0.85 | Cs1 | 3.00 |
| Br10 | 0.89 | 0.312 0.429 0.619 | 0.84 | Pb2 | 2.98 |
| Br8 | 0.89 | 0.208 0.619 0.321 | 0.83 | Mn | 2.94 |
| Br12 | 0.89 | 0.396 0.869 0.381 | 0.85 | Sr2 | 2.98 |
| Br7 | 0.89 | 0.396 0.619 0.131 | 0.84 | Sr1 | 2.98 |
| Sr1 | 0.89 | 0.479 0.500 0.952 | 0.69 | Br7 | 2.53 |
| Sr2 | 0.89 | 0.479 0.048 0.500 | 0.69 | Br12 | 2.53 |
| Mn | 0.72 | 0.458 0.774 0.226 | 0.47 | Br1 | 2.18 |

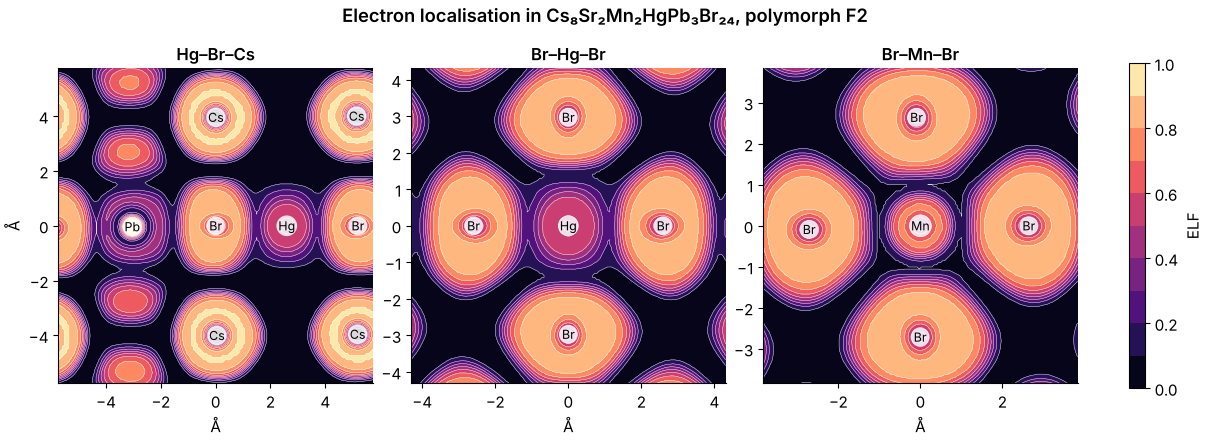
Ordering F2-1 (P-1). The electron localisation function of the valence electrons in planes through Hg–Br–Cs, Br–Hg–Br and Br–Mn–Br. Atoms within 0.35 Å of a plane are labelled, and values inside their cores mean nothing. Any specks or ragged edges where the density is low are numerical noise.

VASP averages an electron's electrostatic energy in the smooth density over a small sphere round each nucleus. Between atoms of one element, a lower energy tends to bind the core electrons more tightly. It isn't a core level, which also feels exchange and correlation, and the true shape of the atom's own shells inside its sphere. So calculated core levels can split by more or less. These are VASP's values in eV, with the atoms in order of atomic number.

```
 average (electrostatic) potential at core
       1 -97.9053       2 -97.9048       3 -68.4962       4 -69.1563       5 -68.5023
       6 -68.3268       7 -68.8383       8 -68.3310       9 -68.4961      10 -68.4030
      11 -68.6412      12 -68.3277      13 -68.4031      14 -68.3310      15 -68.6456
      16 -68.8383      17 -68.6413      18 -68.3277      19 -69.1563      20 -68.3304
      21 -68.6457      22 -68.4057      23 -68.5024      24 -68.3268      25 -68.4056
      26 -68.3304      27 -64.0575      28 -64.0604      29 -76.6129      30 -76.6136
      31 -76.6533      32 -76.6533      33 -76.6137      34 -76.6130      35 -76.5688
      36 -76.5688      37 -99.6455      38 -60.1313      39 -60.3780      40 -60.1313
```

| Site | Energy at the core (eV) | Below the element's mean (eV) | Madelung potential of the Bader charges (V) | Of the nominal charges (V) |
| --- | --- | --- | --- | --- |
| Cs1 | -76.613 | 0.00 | -5.79 | -6.97 |
| Cs2 | -76.614 | 0.00 | -5.79 | -6.96 |
| Cs3 | -76.653 | +0.04 | -5.77 | -7.12 |
| Cs4 | -76.569 | -0.04 | -5.82 | -6.81 |
| Sr1 | -64.058 | 0.00 | -11.37 | -15.07 |
| Sr2 | -64.060 | 0.00 | -11.37 | -15.07 |
| Mn | -97.905 | 0.00 | -11.74 | -16.70 |
| Hg | -99.645 | 0.00 | -7.31 | -15.05 |
| Pb1 | -60.131 | -0.08 | -9.61 | -15.24 |
| Pb2 | -60.378 | +0.16 | -8.97 | -14.40 |
| Br1 | -68.496 | -0.04 | +5.42 | +8.81 |
| Br2 | -69.156 | +0.62 | +4.15 | +8.91 |
| Br3 | -68.502 | -0.03 | +5.44 | +8.83 |
| Br4 | -68.327 | -0.21 | +5.66 | +7.48 |
| Br5 | -68.838 | +0.30 | +5.26 | +8.14 |
| Br6 | -68.331 | -0.20 | +5.67 | +7.49 |
| Br7 | -68.403 | -0.13 | +6.33 | +8.03 |
| Br8 | -68.641 | +0.11 | +5.91 | +8.45 |
| Br9 | -68.328 | -0.21 | +5.66 | +7.48 |
| Br10 | -68.646 | +0.11 | +5.93 | +8.46 |
| Br11 | -68.330 | -0.20 | +5.67 | +7.48 |
| Br12 | -68.406 | -0.13 | +6.33 | +8.03 |

The Madelung potentials are Ewald sums over point charges at the other nuclei. A higher one binds electrons more tightly, but it leaves out the atom's own charge and the shapes of its neighbours, so it need not follow small shifts. Their energy, E = ½ Σ qV, is -3.05 eV per atom with the Bader charges and -6.22 with the nominal ones.

### Ordering F2-6 (P1)

The cell has 40 atoms, and these vectors in Å, which fix the axes x, y and z and all fractional coordinates: a₁ = (7.9050, -0.0016, 0.0042); a₂ = (0.0652, 14.0430, -0.0044); a₃ = (0.0152, 5.0295, 13.1939). The density is that of r²SCAN+rVV10 in VASP at 600 eV, on a 2×2×2 mesh of k-points, and is tabulated on a grid of 144×240×240 points. A Hubbard U − J of 1.7 eV on the d shell of Mn is added, as calculated in VASP for this composition, chosen within the range tried to match HSE06's moment, and the structure is kept as it was relaxed, without a U and with the relaxation's own spins. The spins are parallel, as in the relaxation, which need not be the lowest order.

```
       N       E                     dE             d eps       ncg     rms          rms(c)
DAV:   1     0.526823420892E+04    0.52682E+04   -0.15172E+05  7695   0.173E+03
DAV:   2     0.278533823396E+03   -0.49897E+04   -0.47902E+04 11565   0.677E+02
DAV:   3    -0.844281896788E+03   -0.11228E+04   -0.10812E+04 13725   0.342E+02
DAV:   4    -0.967309031099E+03   -0.12303E+03   -0.12130E+03 13695   0.110E+02
DAV:   5    -0.976614964789E+03   -0.93059E+01   -0.92029E+01 13155   0.340E+01
DAV:   6    -0.977516472149E+03   -0.90151E+00   -0.89413E+00 12285   0.109E+01    0.396E+01
DAV:   7    -0.877807326809E+03    0.99709E+02   -0.75751E+01 12450   0.568E+01    0.217E+01
DAV:   8    -0.877263297281E+03    0.54403E+00   -0.66065E+00 14115   0.151E+01    0.178E+01
DAV:   9    -0.875490460479E+03    0.17728E+01   -0.82631E+00 12405   0.188E+01    0.101E+01
DAV:  10    -0.875881694766E+03   -0.39123E+00   -0.40175E+00 13035   0.598E+00    0.634E+00
DAV:  11    -0.875955034774E+03   -0.73340E-01   -0.37844E-01 13140   0.428E+00    0.421E+00
DAV:  12    -0.875863801685E+03    0.91233E-01   -0.37155E-01 12975   0.436E+00    0.145E+00
DAV:  13    -0.875858299249E+03    0.55024E-02   -0.93125E-02 12840   0.825E-01    0.621E-01
DAV:  14    -0.875857544812E+03    0.75444E-03   -0.97881E-03 13740   0.854E-01    0.282E-01
DAV:  15    -0.875856068361E+03    0.14765E-02   -0.43344E-03 12420   0.471E-01    0.200E-01
DAV:  16    -0.875854921472E+03    0.11469E-02   -0.35212E-03 12990   0.384E-01    0.167E-01
DAV:  17    -0.875854476460E+03    0.44501E-03   -0.29165E-03 12240   0.290E-01    0.846E-02
DAV:  18    -0.875854478307E+03   -0.18469E-05   -0.77206E-04 12090   0.123E-01    0.795E-02
DAV:  19    -0.875854434465E+03    0.43842E-04   -0.24462E-04 10875   0.779E-02    0.435E-02
DAV:  20    -0.875854421381E+03    0.13084E-04   -0.19409E-04 11160   0.667E-02    0.496E-02
DAV:  21    -0.875854419573E+03    0.18076E-05   -0.74583E-05  9315   0.251E-02
   1 F= -.87585442E+03 E0= -.87585442E+03  d E =-.154164-118  mag=    10.0002
```

This is critic2's table, with the atoms in order of atomic number. Volumes are in bohr³, each of 0.14818 Å³. The last column has the valence electrons in each basin, and the columns cp, ncp and mult, which label the sites, aren't used. Nor are Pop and Lap, the sums of the whole density and its Laplacian, which the cusps spoil.

```
* Integrated atomic properties
# Integrable properties 1 to 4
# Id   cp   ncp   Name  Z   mult     Volume            Pop             Lap          electrons
  1    1    1      Mn   25  --   8.15138191E+01  2.90346300E+01 -1.06582972E+01  1.36363875E+01
  2    2    2      Mn   25  --   8.17520624E+01  2.57625249E+01 -6.44284100E+00  1.36357746E+01
  3    3    3      Br   35  --   2.62045020E+02  3.54022079E+01  5.05382439E-01  7.70400151E+00
  4    4    4      Br   35  --   2.70720593E+02  3.45121168E+01  2.11550764E+00  7.72501559E+00
  5    5    5      Br   35  --   2.56300733E+02  3.47603658E+01 -1.00043270E-01  7.59850052E+00
  6    6    6      Br   35  --   2.68932091E+02  3.49682565E+01  8.70224264E-01  7.72042814E+00
  7    7    7      Br   35  --   2.69539983E+02  3.47128833E+01  7.57396450E-01  7.72428362E+00
  8    8    8      Br   35  --   2.71347578E+02  3.49567056E+01 -7.17128034E-02  7.77032272E+00
  9    9    9      Br   35  --   2.64083032E+02  3.45593086E+01  1.72757934E-01  7.63545499E+00
  10   10   10     Br   35  --   2.80774072E+02  3.49831457E+01  1.37861265E+01  7.69973961E+00
  11   11   11     Br   35  --   2.56493630E+02  3.73783694E+01 -1.14593834E+00  7.59926508E+00
  12   12   12     Br   35  --   2.78003722E+02  3.45692565E+01  5.98961025E-01  7.77523067E+00
  13   13   13     Br   35  --   2.92520367E+02  3.51007331E+01  3.83459510E+00  7.78189487E+00
  14   14   14     Br   35  --   2.97666610E+02  3.43976079E+01  7.62843540E-02  7.80630031E+00
  15   15   15     Br   35  --   2.63858267E+02  3.52700176E+01  1.39343940E+00  7.63702856E+00
  16   16   16     Br   35  --   2.98500245E+02  3.53684690E+01 -2.98715308E-01  7.74505633E+00
  17   17   17     Br   35  --   2.67130710E+02  4.95447031E+01 -1.86262375E-01  7.70313376E+00
  18   18   18     Br   35  --   2.92655828E+02  3.47525787E+01  3.49980402E-01  7.80470913E+00
  19   19   19     Br   35  --   2.98061602E+02  3.48388332E+01 -1.00138970E+00  7.74519244E+00
  20   20   20     Br   35  --   2.90174314E+02  3.62276249E+01  4.40358909E-01  7.73846375E+00
  21   21   21     Br   35  --   2.61727627E+02  3.59388076E+01  6.79979257E-01  7.70201975E+00
  22   22   22     Br   35  --   2.84500561E+02  3.45647616E+01  6.76787097E+00  7.72509500E+00
  23   23   23     Br   35  --   2.67373730E+02  3.60783388E+01 -7.49621872E-02  7.70351492E+00
  24   24   24     Br   35  --   2.83930107E+02  3.45653749E+01 -2.11662851E-01  7.73434004E+00
  25   25   25     Br   35  --   2.71213833E+02  3.43858162E+01 -1.19934224E+01  7.64097600E+00
  26   26   26     Br   35  --   2.64013553E+02  3.51961157E+01 -1.32209432E-02  7.71369397E+00
  27   27   27     Sr   38  --   1.29747083E+02  3.49822119E+01 -3.58279030E-01  8.42891412E+00
  28   28   28     Sr   38  --   1.27062027E+02  4.24470851E+01 -1.30668336E+00  8.43554793E+00
  29   29   29     Cs   55  --   2.78007052E+02  5.25464533E+01  1.36884699E+00  8.13476843E+00
  30   30   30     Cs   55  --   2.78531054E+02  5.23545109E+01  3.90111771E-02  8.13396148E+00
  31   31   31     Cs   55  --   2.76824862E+02  5.24263139E+01 -2.30916072E+00  8.13695003E+00
  32   32   32     Cs   55  --   2.77906762E+02  5.31650388E+01  4.60120893E+00  8.13447623E+00
  33   33   33     Cs   55  --   2.74806903E+02  5.23530176E+01  1.80418676E+00  8.13865418E+00
  34   34   34     Cs   55  --   2.75823411E+02  5.27744448E+01  1.60819599E+00  8.13727165E+00
  35   35   35     Cs   55  --   2.77135073E+02  5.28343243E+01  5.35482740E+00  8.13493465E+00
  36   36   36     Cs   55  --   2.77919897E+02  5.25514795E+01 -3.21056131E+00  8.13607836E+00
  37   37   37     Hg   80  --   1.40157381E+02  1.02814738E+02 -9.21503400E+00  1.92271482E+01
  38   38   38     Pb   82  --   1.68245792E+02  7.57455102E+01  1.02877730E-01  1.47988837E+01
  39   39   39     Pb   82  --   1.64095098E+02  7.79854298E+01  6.12806981E-01  1.48082522E+01
  40   40   40     Pb   82  --   1.64010169E+02  7.82872473E+01  7.57360213E-01  1.48083370E+01
------------------------------------------------------------------------------------------------
  Sum                            9.88510625E+03  1.74509736E+03 -2.18340013E-10  3.58000002E+02
```

critic2 took 21.8 s, reading the grids included, with 16 threads (Intel(R) Xeon(R) Processor).

The basins hold 358.000 of the cell's 358 valence electrons, and fill 1464.82 of its 1464.82 Å³. An atom's charge is the valence count that the calculation gives it, less the electrons N in its basin. Its radius is that of a sphere of the basin's volume.

The moments are sums of VASP's spin density in soft-edged spheres round the atoms, as large as can be without overlapping (radii Mn 1.20 Å). They miss the spin between the spheres, so they can lie below VASP's projected moments.

| Site | Atoms | Fractional position | Valence | N | Charge (e) | Volume (Å³) | Radius (Å) | Moment in a sphere (μB) |
| --- | --- | --- | --- | --- | --- | --- | --- | --- |
| Cs1 | 1 | 0.006 0.626 0.143 | 9 | 8.135 | +0.865 | 41.20 | 2.14 | 0.00 |
| Cs2 | 1 | 0.995 0.872 0.356 | 9 | 8.134 | +0.866 | 41.27 | 2.14 | 0.00 |
| Cs3 | 1 | 0.490 0.386 0.362 | 9 | 8.137 | +0.863 | 41.02 | 2.14 | 0.00 |
| Cs4 | 1 | 0.492 0.618 0.612 | 9 | 8.134 | +0.866 | 41.18 | 2.14 | 0.00 |
| Cs5 | 1 | 0.991 0.131 0.618 | 9 | 8.139 | +0.861 | 40.72 | 2.13 | 0.00 |
| Cs6 | 1 | 0.013 0.369 0.884 | 9 | 8.137 | +0.863 | 40.87 | 2.14 | 0.00 |
| Cs7 | 1 | 0.507 0.880 0.888 | 9 | 8.135 | +0.865 | 41.07 | 2.14 | 0.00 |
| Cs8 | 1 | 0.509 0.118 0.134 | 9 | 8.136 | +0.864 | 41.18 | 2.14 | 0.00 |
| Sr1 | 1 | 0.496 0.007 0.498 | 10 | 8.429 | +1.571 | 19.23 | 1.66 | +0.01 |
| Sr2 | 1 | 0.999 0.750 0.750 | 10 | 8.435 | +1.565 | 18.83 | 1.65 | 0.00 |
| Mn1 | 1 | 0.500 0.250 0.750 | 15 | 13.636 | +1.364 | 12.08 | 1.42 | +4.53 |
| Mn2 | 1 | 0.000 0.249 0.251 | 15 | 13.636 | +1.364 | 12.11 | 1.42 | +4.54 |
| Hg | 1 | 0.500 0.750 0.249 | 20 | 19.227 | +0.773 | 20.77 | 1.71 | 0.00 |
| Pb1 | 1 | 0.505 0.493 0.002 | 16 | 14.799 | +1.201 | 24.93 | 1.81 | +0.01 |
| Pb2 | 1 | 0.006 0.016 0.994 | 16 | 14.808 | +1.192 | 24.32 | 1.80 | +0.01 |
| Pb3 | 1 | 0.994 0.484 0.506 | 16 | 14.808 | +1.192 | 24.30 | 1.80 | +0.01 |
| Br1 | 1 | 0.321 0.121 0.897 | 7 | 7.704 | -0.704 | 38.83 | 2.10 | +0.02 |
| Br2 | 1 | 0.011 0.133 0.135 | 7 | 7.725 | -0.725 | 40.12 | 2.12 | +0.02 |
| Br3 | 1 | 0.242 0.860 0.134 | 7 | 7.598 | -0.598 | 37.98 | 2.09 | 0.00 |
| Br4 | 1 | 0.189 0.392 0.115 | 7 | 7.720 | -0.720 | 39.85 | 2.12 | +0.02 |
| Br5 | 1 | 0.990 0.365 0.367 | 7 | 7.724 | -0.724 | 39.94 | 2.12 | +0.02 |
| Br6 | 1 | 0.283 0.162 0.343 | 7 | 7.770 | -0.770 | 40.21 | 2.13 | +0.02 |
| Br7 | 1 | 0.734 0.885 0.117 | 7 | 7.636 | -0.636 | 39.13 | 2.11 | 0.00 |
| Br8 | 1 | 0.498 0.875 0.369 | 7 | 7.700 | -0.700 | 41.61 | 2.15 | 0.00 |
| Br9 | 1 | 0.757 0.638 0.363 | 7 | 7.599 | -0.599 | 38.01 | 2.09 | 0.00 |
| Br10 | 1 | 0.810 0.107 0.387 | 7 | 7.775 | -0.775 | 41.20 | 2.14 | +0.02 |
| Br11 | 1 | 0.488 0.124 0.643 | 7 | 7.782 | -0.782 | 43.35 | 2.18 | +0.02 |
| Br12 | 1 | 0.670 0.840 0.660 | 7 | 7.806 | -0.806 | 44.11 | 2.19 | 0.00 |
| Br13 | 1 | 0.265 0.616 0.382 | 7 | 7.637 | -0.637 | 39.10 | 2.11 | 0.00 |
| Br14 | 1 | 0.985 0.609 0.635 | 7 | 7.745 | -0.745 | 44.23 | 2.19 | 0.00 |
| Br15 | 1 | 0.215 0.341 0.659 | 7 | 7.703 | -0.703 | 39.58 | 2.11 | +0.02 |
| Br16 | 1 | 0.168 0.907 0.578 | 7 | 7.805 | -0.805 | 43.37 | 2.18 | 0.00 |
| Br17 | 1 | 0.012 0.891 0.865 | 7 | 7.745 | -0.745 | 44.17 | 2.19 | 0.00 |
| Br18 | 1 | 0.328 0.658 0.841 | 7 | 7.739 | -0.739 | 43.00 | 2.17 | 0.00 |
| Br19 | 1 | 0.679 0.379 0.601 | 7 | 7.702 | -0.702 | 38.78 | 2.10 | +0.02 |
| Br20 | 1 | 0.514 0.377 0.856 | 7 | 7.725 | -0.725 | 42.16 | 2.16 | +0.01 |
| Br21 | 1 | 0.785 0.160 0.841 | 7 | 7.704 | -0.704 | 39.62 | 2.11 | +0.02 |
| Br22 | 1 | 0.828 0.591 0.923 | 7 | 7.734 | -0.734 | 42.07 | 2.16 | 0.00 |
| Br23 | 1 | 0.503 0.625 0.127 | 7 | 7.641 | -0.641 | 40.19 | 2.12 | 0.00 |
| Br24 | 1 | 0.719 0.338 0.158 | 7 | 7.714 | -0.714 | 39.12 | 2.11 | +0.02 |

For an error bar the charges were found again in r²SCAN+U with lighter settings: 500 eV, a 2×1×1 mesh, a grid of 120×200×200 points and no rVV10.

```
* Integrated atomic properties
# Integrable properties 1 to 4
# Id   cp   ncp   Name  Z   mult     Volume            Pop             Lap          electrons
  1    1    1      Mn   25  --   8.13045978E+01  3.39063696E+01 -1.58908030E+01  1.36291798E+01
  2    2    2      Mn   25  --   8.15794224E+01  2.82089965E+01 -9.39243052E+00  1.36285749E+01
  3    3    3      Br   35  --   2.62117046E+02  3.41383517E+01 -4.87548612E-01  7.70789794E+00
  4    4    4      Br   35  --   2.70783255E+02  3.44695010E+01 -1.24758037E+00  7.72858678E+00
  5    5    5      Br   35  --   2.56332200E+02  3.99004658E+01 -1.31282874E+00  7.60124700E+00
  6    6    6      Br   35  --   2.68955942E+02  3.42403912E+01 -9.15661825E-01  7.72370535E+00
  7    7    7      Br   35  --   2.69594242E+02  3.45664336E+01  2.48938684E+00  7.72765497E+00
  8    8    8      Br   35  --   2.71310727E+02  3.45394612E+01 -2.69827238E-01  7.77242649E+00
  9    9    9      Br   35  --   2.64156151E+02  3.59345569E+01  5.31141880E-01  7.63895255E+00
  10   10   10     Br   35  --   2.80772242E+02  3.92350391E+01 -2.20633832E+01  7.70132346E+00
  11   11   11     Br   35  --   2.56531069E+02  3.41490670E+01 -5.16941198E-01  7.60215089E+00
  12   12   12     Br   35  --   2.77956856E+02  3.43341886E+01 -3.82878044E-01  7.77706126E+00
  13   13   13     Br   35  --   2.92515350E+02  3.42212490E+01  6.24025990E+00  7.78378090E+00
  14   14   14     Br   35  --   2.97576364E+02  3.55899298E+01  1.67944988E+00  7.80723926E+00
  15   15   15     Br   35  --   2.63937381E+02  3.42495156E+01 -2.07770885E-02  7.64064967E+00
  16   16   16     Br   35  --   2.98539855E+02  3.61380745E+01  9.34010093E+00  7.74755631E+00
  17   17   17     Br   35  --   2.67206019E+02  3.62401943E+01 -3.14259104E-01  7.70728159E+00
  18   18   18     Br   35  --   2.92561131E+02  3.45932231E+01  1.46391914E+00  7.80561870E+00
  19   19   19     Br   35  --   2.98094655E+02  3.44514507E+01  7.98266388E+00  7.74755917E+00
  20   20   20     Br   35  --   2.90150869E+02  3.43515589E+01 -5.53613039E-01  7.74032938E+00
  21   21   21     Br   35  --   2.61797743E+02  3.46274205E+01  4.76378407E-02  7.70571761E+00
  22   22   22     Br   35  --   2.84590951E+02  3.43022619E+01  8.18304288E+00  7.72892129E+00
  23   23   23     Br   35  --   2.67444026E+02  3.61068814E+01 -1.00678973E-01  7.70761857E+00
  24   24   24     Br   35  --   2.83924531E+02  3.42360135E+01  1.28937374E+00  7.73643925E+00
  25   25   25     Br   35  --   2.71287745E+02  3.42415738E+01  1.50328620E+01  7.64431869E+00
  26   26   26     Br   35  --   2.64024390E+02  3.41828710E+01 -1.57198543E-01  7.71663632E+00
  27   27   27     Sr   38  --   1.29783861E+02  3.48203277E+01 -4.36775192E+00  8.42692507E+00
  28   28   28     Sr   38  --   1.27086348E+02  4.79787092E+01 -3.16216120E+00  8.43356178E+00
  29   29   29     Cs   55  --   2.78087624E+02  5.23819745E+01 -3.41464446E-01  8.13209746E+00
  30   30   30     Cs   55  --   2.78560698E+02  5.16239019E+01  3.95896229E-01  8.13052234E+00
  31   31   31     Cs   55  --   2.76911400E+02  5.22225138E+01  8.35611417E+00  8.13395864E+00
  32   32   32     Cs   55  --   2.77935954E+02  5.24625208E+01  7.24106150E+00  8.13118688E+00
  33   33   33     Cs   55  --   2.74820687E+02  5.26470651E+01 -1.20985919E+00  8.13508434E+00
  34   34   34     Cs   55  --   2.75889241E+02  5.22119025E+01  1.12428615E+00  8.13445329E+00
  35   35   35     Cs   55  --   2.77165069E+02  5.37967674E+01  7.05962274E+00  8.13165533E+00
  36   36   36     Cs   55  --   2.78012875E+02  5.23705464E+01 -4.15464231E+00  8.13314227E+00
  37   37   37     Hg   80  --   1.40116722E+02  1.25125827E+02 -6.57279228E+00  1.92239748E+01
  38   38   38     Pb   82  --   1.68020025E+02  7.42743014E+01  1.15833766E+00  1.47917300E+01
  39   39   39     Pb   82  --   1.63879674E+02  8.35365445E+01 -2.86654581E+00  1.48016305E+01
  40   40   40     Pb   82  --   1.63791315E+02  8.58248058E+01 -3.31353071E+00  1.48016481E+01
------------------------------------------------------------------------------------------------
  Sum                            9.88510625E+03  1.77643275E+03 -2.49123389E-10  3.57999999E+02
```

critic2 took 24.4 s, reading the grids included, with 16 threads (Intel(R) Xeon(R) Processor).

Then they were found with those settings in the hybrid HSE06, with no U.

```
       N       E                     dE             d eps       ncg     rms          rms(c)
DAV:   1    -0.195105515513E+03   -0.19511E+03   -0.11711E+01  2220   0.232E+01    0.328E+01
DAV:   2    -0.195064664742E+03    0.40851E-01   -0.46067E-01  2880   0.352E+00    0.299E+01
DAV:   3    -0.194994504965E+03    0.70160E-01   -0.10261E-01  2400   0.196E+00    0.238E+01
DAV:   4    -0.194970725158E+03    0.23780E-01   -0.42340E-02  2490   0.122E+00    0.186E+01
DAV:   5    -0.194962823314E+03    0.79018E-02   -0.13169E-02  2040   0.676E-01    0.144E+01
DAV:   6    -0.194960100571E+03    0.27227E-02   -0.47259E-03  1890   0.424E-01    0.111E+01
DAV:   7    -0.194959157228E+03    0.94334E-03   -0.19621E-03  1680   0.267E-01    0.853E+00
DAV:   8    -0.194958833571E+03    0.32366E-03   -0.82490E-04  1440   0.195E-01    0.652E+00
DAV:   9    -0.194958730217E+03    0.10335E-03   -0.43575E-04  1200   0.152E-01    0.495E+00
DAV:  10    -0.194958706752E+03    0.23465E-04   -0.29044E-04  1200   0.140E-01    0.374E+00
DAV:  11    -0.194958717346E+03   -0.10595E-04   -0.24363E-04  1200   0.117E-01    0.283E+00
DAV:  12    -0.194958738055E+03   -0.20708E-04   -0.18370E-04  1200   0.119E-01    0.215E+00
DAV:  13    -0.194958758087E+03   -0.20033E-04   -0.14723E-04  1200   0.107E-01    0.164E+00
DAV:  14    -0.194958775790E+03   -0.17703E-04   -0.10367E-04  1200   0.966E-02
   1 F= -.19495878E+03 E0= -.19495878E+03  d E =-.166431E-25  mag=    10.0000
```

```
* Integrated atomic properties
# Integrable properties 1 to 4
# Id   cp   ncp   Name  Z   mult     Volume            Pop             Lap          electrons
  1    1    1      Mn   25  --   8.19909558E+01  3.39197181E+01 -1.62325160E+01  1.36417785E+01
  2    2    2      Mn   25  --   8.22639665E+01  2.82215652E+01 -9.76176195E+00  1.36409658E+01
  3    3    3      Br   35  --   2.62434087E+02  3.41426456E+01 -4.76804951E-01  7.71113789E+00
  4    4    4      Br   35  --   2.71164095E+02  3.44735674E+01  3.29575206E-01  7.73202322E+00
  5    5    5      Br   35  --   2.56823923E+02  3.99091049E+01 -1.32932361E+00  7.60913254E+00
  6    6    6      Br   35  --   2.69329314E+02  3.42446590E+01 -9.30674602E-01  7.72699616E+00
  7    7    7      Br   35  --   2.69970402E+02  3.45704161E+01  4.11443925E+00  7.73103336E+00
  8    8    8      Br   35  --   2.71307228E+02  3.45380959E+01 -2.50190963E-01  7.77110738E+00
  9    9    9      Br   35  --   2.64735153E+02  3.59434943E+01  5.14833276E-01  7.64712258E+00
  10   10   10     Br   35  --   2.81035568E+02  3.92393986E+01 -2.32232738E+01  7.70576686E+00
  11   11   11     Br   35  --   2.57020700E+02  3.41576390E+01 -4.01786720E-01  7.60998527E+00
  12   12   12     Br   35  --   2.77969399E+02  3.43330847E+01 -3.48160760E-01  7.77654453E+00
  13   13   13     Br   35  --   2.92610117E+02  3.42209923E+01  6.09091127E+00  7.78381085E+00
  14   14   14     Br   35  --   2.97729085E+02  3.55897571E+01  1.58986493E+00  7.80847536E+00
  15   15   15     Br   35  --   2.64515473E+02  3.42584187E+01 -8.11739622E-02  7.64878468E+00
  16   16   16     Br   35  --   2.99078211E+02  3.61435322E+01  9.80696704E+00  7.75301392E+00
  17   17   17     Br   35  --   2.67613597E+02  3.62450382E+01 -2.92324066E-01  7.71126599E+00
  18   18   18     Br   35  --   2.92722031E+02  3.45928485E+01  1.30701123E+00  7.80672752E+00
  19   19   19     Br   35  --   2.98636128E+02  3.44568228E+01  8.46523761E+00  7.75309526E+00
  20   20   20     Br   35  --   2.90651411E+02  3.43570708E+01 -5.11579427E-01  7.74588325E+00
  21   21   21     Br   35  --   2.62119840E+02  3.46318137E+01  1.16644376E-01  7.70913611E+00
  22   22   22     Br   35  --   2.85021597E+02  3.43074160E+01  8.33873724E+00  7.73278228E+00
  23   23   23     Br   35  --   2.67852723E+02  3.61117524E+01 -7.90580446E-02  7.71159345E+00
  24   24   24     Br   35  --   2.84359653E+02  3.42411445E+01  1.17206263E+00  7.74096339E+00
  25   25   25     Br   35  --   2.71846297E+02  3.42508696E+01  1.31085679E+01  7.65250940E+00
  26   26   26     Br   35  --   2.64349654E+02  3.41865586E+01 -1.32183588E-01  7.71954713E+00
  27   27   27     Sr   38  --   1.29769307E+02  3.48202035E+01 -4.26674854E+00  8.42784905E+00
  28   28   28     Sr   38  --   1.27065924E+02  4.79794409E+01 -3.96870391E+00  8.43503496E+00
  29   29   29     Cs   55  --   2.77764330E+02  5.23808708E+01 -3.39198033E-01  8.13023963E+00
  30   30   30     Cs   55  --   2.78319650E+02  5.16224397E+01  3.36854331E-01  8.13042722E+00
  31   31   31     Cs   55  --   2.76619150E+02  5.22211715E+01  8.52631685E+00  8.13272768E+00
  32   32   32     Cs   55  --   2.77636347E+02  5.24611869E+01  7.28384839E+00  8.13086737E+00
  33   33   33     Cs   55  --   2.74550081E+02  5.26455163E+01 -1.19362228E+00  8.13545994E+00
  34   34   34     Cs   55  --   2.75536573E+02  5.22107975E+01  1.31612844E+00  8.13306981E+00
  35   35   35     Cs   55  --   2.76856105E+02  5.37954598E+01  6.91313791E+00  8.13133740E+00
  36   36   36     Cs   55  --   2.77731928E+02  5.23692419E+01 -4.34626523E+00  8.13197784E+00
  37   37   37     Hg   80  --   1.39268427E+02  1.25100279E+02 -3.16154396E+00  1.91991107E+01
  38   38   38     Pb   82  --   1.65678044E+02  7.42424917E+01  1.31403514E+00  1.47603938E+01
  39   39   39     Pb   82  --   1.61623866E+02  8.35038704E+01 -4.33718859E+00  1.47701549E+01
  40   40   40     Pb   82  --   1.61535913E+02  8.57920066E+01 -4.98109008E+00  1.47701658E+01
------------------------------------------------------------------------------------------------
  Sum                            9.88510625E+03  1.77643240E+03 -2.60725663E-10  3.57999999E+02
```

The error bar is the root of the sum of the squares of the two changes in each element's mean. It covers the settings and the choice between these two functionals, and not the choice of how to divide space.

| Element | First run (e) | Lighter settings (e) | HSE06 (e) | ± |
| --- | --- | --- | --- | --- |
| Cs | +0.864 | +0.867 | +0.868 | 0.003 |
| Sr | +1.568 | +1.570 | +1.569 | 0.002 |
| Mn | +1.364 | +1.371 | +1.359 | 0.014 |
| Hg | +0.773 | +0.776 | +0.801 | 0.025 |
| Pb | +1.195 | +1.202 | +1.233 | 0.032 |
| Br | -0.714 | -0.717 | -0.721 | 0.005 |

Hirshfeld's rule divides space otherwise. It shares the density at each point among the atoms in proportion to their free, neutral densities, and usually gives smaller charges. Here it was applied to the smooth valence density of the first run.

```
* Integrated atomic properties
# Integrable properties 1 to 4
# Id   cp   ncp   Name  Z   mult     Volume            Pop             Lap          electrons
  1    1    1      Mn   25  --   1.62718693E+02  3.01608906E+01  1.72986074E+00  1.47291318E+01
  2    2    2      Mn   25  --   1.61849614E+02  2.68861653E+01  1.71464332E+00  1.47261479E+01
  3    3    3      Br   35  --   2.03856226E+02  3.48691507E+01 -1.05106915E+00  7.18369713E+00
  4    4    4      Br   35  --   2.06634529E+02  3.39666908E+01 -1.09220773E+00  7.19187537E+00
  5    5    5      Br   35  --   2.05827951E+02  3.43436805E+01 -8.13179033E-01  7.19128546E+00
  6    6    6      Br   35  --   2.07006566E+02  3.44358299E+01 -1.06297996E+00  7.19992277E+00
  7    7    7      Br   35  --   2.06052824E+02  3.41677241E+01 -1.09153383E+00  7.19145453E+00
  8    8    8      Br   35  --   2.02567942E+02  3.43528481E+01 -1.21978686E+00  7.18226237E+00
  9    9    9      Br   35  --   2.08682636E+02  3.41237329E+01 -8.69467393E-01  7.20901140E+00
  10   10   10     Br   35  --   2.11942856E+02  3.44806101E+01 -1.03306648E+00  7.20884261E+00
  11   11   11     Br   35  --   2.05892938E+02  3.69610642E+01 -8.23220518E-01  7.19144465E+00
  12   12   12     Br   35  --   2.05009110E+02  3.39626527E+01 -1.23181312E+00  7.18376973E+00
  13   13   13     Br   35  --   2.11258298E+02  3.44910220E+01 -1.23888892E+00  7.18670837E+00
  14   14   14     Br   35  --   2.11118698E+02  3.37759448E+01 -1.33902792E+00  7.19998388E+00
  15   15   15     Br   35  --   2.08453236E+02  3.48333865E+01 -8.75367123E-01  7.20957370E+00
  16   16   16     Br   35  --   2.16499630E+02  3.48026647E+01 -1.20971585E+00  7.19129447E+00
  17   17   17     Br   35  --   2.05672824E+02  4.90099107E+01 -1.11489588E+00  7.18065358E+00
  18   18   18     Br   35  --   2.09597242E+02  3.41344744E+01 -1.33782645E+00  7.20209018E+00
  19   19   19     Br   35  --   2.16174466E+02  3.42727532E+01 -1.20834930E+00  7.19117744E+00
  20   20   20     Br   35  --   2.13467666E+02  3.56763513E+01 -1.17818361E+00  7.19893860E+00
  21   21   21     Br   35  --   2.03735112E+02  3.54066827E+01 -1.05049926E+00  7.18264326E+00
  22   22   22     Br   35  --   2.14027723E+02  3.40293847E+01 -1.06810501E+00  7.20102831E+00
  23   23   23     Br   35  --   2.05861097E+02  3.55438724E+01 -1.06052960E+00  7.18131811E+00
  24   24   24     Br   35  --   2.11326423E+02  3.40192749E+01 -1.16057187E+00  7.20016054E+00
  25   25   25     Br   35  --   2.12792508E+02  3.39530979E+01 -8.70550775E-01  7.21682585E+00
  26   26   26     Br   35  --   2.04496843E+02  3.46623649E+01 -1.05651782E+00  7.19246238E+00
  27   27   27     Sr   38  --   2.99798704E+02  3.62886019E+01  2.71154068E+00  9.70336122E+00
  28   28   28     Sr   38  --   3.00706115E+02  4.37631265E+01  2.73771931E+00  9.71848914E+00
  29   29   29     Cs   55  --   3.82071813E+02  5.32130226E+01  1.67813214E+00  8.78583741E+00
  30   30   30     Cs   55  --   3.79669869E+02  5.30044361E+01  1.62358081E+00  8.76887196E+00
  31   31   31     Cs   55  --   3.77318144E+02  5.30850172E+01  1.65174876E+00  8.78037831E+00
  32   32   32     Cs   55  --   3.83011973E+02  5.38131628E+01  1.61489397E+00  8.76755459E+00
  33   33   33     Cs   55  --   3.74688899E+02  5.29918408E+01  1.58654826E+00  8.76263262E+00
  34   34   34     Cs   55  --   3.80890188E+02  5.34348041E+01  1.65592935E+00  8.78223523E+00
  35   35   35     Cs   55  --   3.81833792E+02  5.34837248E+01  1.61456371E+00  8.76918772E+00
  36   36   36     Cs   55  --   3.79524013E+02  5.32078849E+01  1.64037820E+00  8.77741958E+00
  37   37   37     Hg   80  --   1.68313191E+02  1.03162769E+02  1.60659436E-02  1.95654319E+01
  38   38   38     Pb   82  --   2.53663631E+02  7.65132616E+01  1.36297632E+00  1.55570925E+01
  39   39   39     Pb   82  --   2.45600216E+02  7.87557943E+01  1.35090815E+00  1.55688260E+01
  40   40   40     Pb   82  --   2.45492053E+02  7.90576879E+01  1.36786379E+00  1.55689790E+01
------------------------------------------------------------------------------------------------
  Sum                            9.88510625E+03  1.74509736E+03 -1.56312874E-09  3.58000002E+02
```

critic2 took 50.9 s, reading the grids included, with 16 threads (Intel(R) Xeon(R) Processor).

| Element | Valence | Mean N | Hirshfeld charge (e) | Bader charge (e) |
| --- | --- | --- | --- | --- |
| Cs | 9 | 8.774 | +0.226 | +0.864 |
| Sr | 10 | 9.711 | +0.289 | +1.568 |
| Mn | 15 | 14.728 | +0.272 | +1.364 |
| Hg | 20 | 19.565 | +0.435 | +0.773 |
| Pb | 16 | 15.565 | +0.435 | +1.195 |
| Br | 7 | 7.195 | -0.195 | -0.714 |

The nominal charges are oxidation states that were assumed with the composition, and not calculated, so they need not be this structure's. Against them the mean Bader charges are Cs +0.86 for +1 (86%), Sr +1.57 for +2 (78%), Mn +1.36 for +2 (68%), Hg +0.77 for +2 (39%), Pb +1.19 for +2 (60%) and Br -0.71 for -1 (71%).

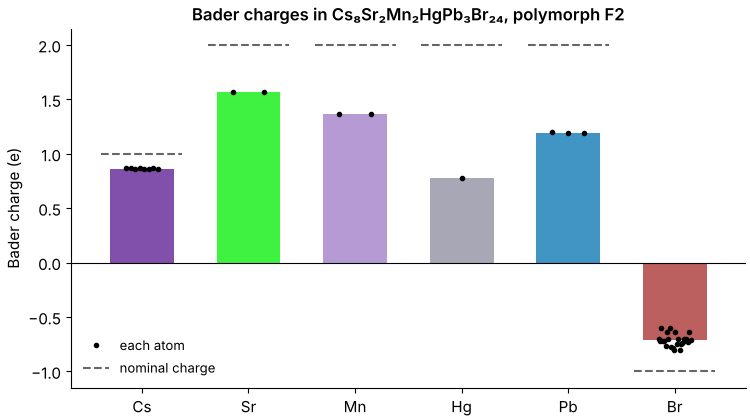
Ordering F2-6 (P1). The Bader charge of each atom (dots) and each element's mean (bars), with the assumed nominal charges (dashed).

Neighbours are pairs with no third atom in the sphere that they span, and within 1.2 times either atom's nearest distance, with each distance scaled by the two covalent radii. A contact with under a fifth of the density of the densest one between the same elements is left out, as is one whose line dips twice. Along each pair's straight line the density of all electrons was interpolated, and its least value found. That lies close to the bond critical point of an unbent bond. It is low where closed shells touch, and higher where electrons are shared. Its place divides the distance into two radii.

| Pair | Distance (Å) | In the cell | Least density (e/Å³) | First radius (Å) | Second radius (Å) |
| --- | --- | --- | --- | --- | --- |
| Hg–Br9 | 2.716 | 1 | 0.348 | 1.33 | 1.39 |
| Hg–Br3 | 2.717 | 1 | 0.348 | 1.33 | 1.39 |
| Hg–Br7 | 2.829 | 1 | 0.277 | 1.39 | 1.44 |
| Hg–Br13 | 2.830 | 1 | 0.276 | 1.39 | 1.44 |
| Hg–Br8 | 2.840 | 1 | 0.272 | 1.39 | 1.45 |
| Hg–Br23 | 2.864 | 1 | 0.260 | 1.40 | 1.46 |
| Mn1–Br19 | 2.640 | 1 | 0.281 | 1.16 | 1.48 |
| Mn1–Br1 | 2.641 | 1 | 0.281 | 1.16 | 1.48 |
| Mn2–Br24 | 2.650 | 1 | 0.277 | 1.17 | 1.48 |
| Mn2–Br6 | 2.653 | 1 | 0.274 | 1.17 | 1.49 |
| Mn1–Br15 | 2.678 | 1 | 0.260 | 1.18 | 1.50 |
| Mn1–Br21 | 2.679 | 1 | 0.259 | 1.18 | 1.50 |
| Mn2–Br4 | 2.687 | 1 | 0.258 | 1.18 | 1.50 |
| Mn2–Br10 | 2.694 | 1 | 0.253 | 1.19 | 1.51 |
| Mn2–Br5 | 2.694 | 1 | 0.252 | 1.19 | 1.51 |
| Mn2–Br2 | 2.695 | 1 | 0.251 | 1.19 | 1.51 |
| Mn1–Br20 | 2.707 | 1 | 0.248 | 1.19 | 1.52 |
| Mn1–Br11 | 2.711 | 1 | 0.244 | 1.19 | 1.52 |
| Pb1–Br22 | 2.939 | 1 | 0.242 | 1.44 | 1.50 |
| Pb3–Br14 | 2.940 | 1 | 0.239 | 1.44 | 1.50 |
| Pb2–Br17 | 2.942 | 1 | 0.239 | 1.44 | 1.50 |
| Pb3–Br15 | 2.943 | 1 | 0.238 | 1.44 | 1.50 |
| Pb2–Br21 | 2.944 | 1 | 0.237 | 1.44 | 1.50 |
| Pb1–Br18 | 2.951 | 1 | 0.236 | 1.45 | 1.51 |
| Pb2–Br7 | 2.958 | 1 | 0.231 | 1.45 | 1.51 |
| Pb3–Br13 | 2.965 | 1 | 0.228 | 1.45 | 1.51 |
| Pb3–Br19 | 2.970 | 1 | 0.226 | 1.46 | 1.51 |
| Pb2–Br1 | 2.975 | 1 | 0.224 | 1.46 | 1.52 |
| Pb3–Br5 | 2.989 | 1 | 0.217 | 1.46 | 1.52 |
| Pb1–Br23 | 2.991 | 1 | 0.217 | 1.47 | 1.53 |
| Pb2–Br2 | 2.995 | 1 | 0.214 | 1.47 | 1.53 |
| Pb1–Br24 | 3.007 | 1 | 0.210 | 1.47 | 1.53 |
| Pb2–Br3 | 3.010 | 1 | 0.206 | 1.47 | 1.54 |
| Pb3–Br9 | 3.015 | 1 | 0.204 | 1.48 | 1.54 |
| Pb1–Br4 | 3.032 | 1 | 0.201 | 1.49 | 1.55 |
| Pb1–Br20 | 3.047 | 1 | 0.195 | 1.49 | 1.55 |
| Sr2–Br16 | 2.961 | 1 | 0.183 | 1.39 | 1.57 |
| Sr1–Br12 | 2.965 | 1 | 0.181 | 1.39 | 1.57 |
| Sr2–Br12 | 2.968 | 1 | 0.180 | 1.39 | 1.57 |
| Sr1–Br16 | 2.975 | 1 | 0.178 | 1.40 | 1.58 |
| Sr2–Br22 | 2.977 | 1 | 0.176 | 1.40 | 1.58 |
| Sr2–Br14 | 2.983 | 1 | 0.171 | 1.40 | 1.58 |
| Sr2–Br18 | 2.984 | 1 | 0.173 | 1.40 | 1.58 |
| Sr2–Br17 | 2.984 | 1 | 0.170 | 1.40 | 1.58 |
| Sr1–Br6 | 2.991 | 1 | 0.169 | 1.41 | 1.59 |
| Sr1–Br10 | 3.007 | 1 | 0.164 | 1.41 | 1.59 |
| Sr1–Br11 | 3.031 | 1 | 0.154 | 1.42 | 1.61 |
| Sr1–Br8 | 3.032 | 1 | 0.154 | 1.43 | 1.61 |
| Cs1–Br22 | 3.600 | 1 | 0.071 | 1.80 | 1.80 |
| Cs2–Br16 | 3.609 | 1 | 0.070 | 1.80 | 1.80 |
| Cs8–Br24 | 3.628 | 1 | 0.069 | 1.81 | 1.81 |
| Cs3–Br6 | 3.639 | 1 | 0.067 | 1.82 | 1.82 |
| Cs8–Br1 | 3.647 | 1 | 0.066 | 1.82 | 1.82 |
| Cs6–Br22 | 3.654 | 1 | 0.065 | 1.83 | 1.83 |
| Cs3–Br19 | 3.659 | 1 | 0.065 | 1.83 | 1.83 |
| Cs5–Br16 | 3.662 | 1 | 0.064 | 1.83 | 1.83 |
| Cs5–Br15 | 3.666 | 1 | 0.064 | 1.83 | 1.83 |
| Cs6–Br4 | 3.667 | 1 | 0.064 | 1.83 | 1.83 |
| Cs3–Br24 | 3.669 | 1 | 0.064 | 1.83 | 1.83 |
| Cs6–Br21 | 3.679 | 1 | 0.062 | 1.84 | 1.84 |
| Cs5–Br10 | 3.685 | 1 | 0.062 | 1.84 | 1.84 |
| Cs7–Br12 | 3.691 | 1 | 0.061 | 1.85 | 1.85 |
| Cs5–Br21 | 3.692 | 1 | 0.060 | 1.85 | 1.85 |
| Cs8–Br6 | 3.693 | 1 | 0.061 | 1.85 | 1.85 |
| Cs4–Br18 | 3.700 | 1 | 0.059 | 1.85 | 1.85 |
| Cs6–Br15 | 3.704 | 1 | 0.059 | 1.85 | 1.85 |
| Cs4–Br12 | 3.705 | 1 | 0.059 | 1.85 | 1.85 |
| Cs7–Br18 | 3.705 | 1 | 0.059 | 1.85 | 1.85 |
| Cs7–Br7 | 3.711 | 1 | 0.059 | 1.86 | 1.86 |
| Cs4–Br19 | 3.716 | 1 | 0.058 | 1.86 | 1.86 |
| Cs7–Br1 | 3.718 | 1 | 0.058 | 1.86 | 1.86 |
| Cs4–Br13 | 3.721 | 1 | 0.058 | 1.86 | 1.86 |
| Cs1–Br4 | 3.726 | 1 | 0.057 | 1.86 | 1.86 |
| Cs1–Br9 | 3.731 | 1 | 0.057 | 1.87 | 1.87 |
| Cs2–Br3 | 3.749 | 1 | 0.055 | 1.87 | 1.87 |
| Cs1–Br3 | 3.755 | 1 | 0.054 | 1.88 | 1.88 |
| Cs2–Br10 | 3.764 | 1 | 0.053 | 1.88 | 1.88 |
| Cs2–Br9 | 3.767 | 1 | 0.053 | 1.88 | 1.88 |
| Cs3–Br13 | 3.779 | 1 | 0.052 | 1.89 | 1.89 |
| Cs3–Br23 | 3.794 | 1 | 0.051 | 1.90 | 1.90 |
| Cs8–Br7 | 3.796 | 1 | 0.050 | 1.90 | 1.90 |
| Cs8–Br8 | 3.823 | 1 | 0.048 | 1.87 | 1.95 |
| Cs5–Br5 | 3.878 | 1 | 0.043 | 1.90 | 1.98 |
| Cs2–Br2 | 3.880 | 1 | 0.043 | 1.90 | 1.98 |
| Cs4–Br20 | 3.882 | 1 | 0.043 | 1.90 | 1.98 |
| Cs5–Br17 | 3.896 | 1 | 0.042 | 1.91 | 1.99 |
| Cs1–Br5 | 3.897 | 1 | 0.042 | 1.91 | 1.99 |
| Cs6–Br2 | 3.898 | 1 | 0.042 | 1.91 | 1.99 |
| Cs4–Br14 | 3.907 | 1 | 0.041 | 1.91 | 1.99 |
| Cs1–Br13 | 3.911 | 1 | 0.041 | 1.96 | 1.96 |
| Cs7–Br11 | 3.912 | 1 | 0.040 | 1.92 | 2.00 |
| Cs6–Br14 | 3.914 | 1 | 0.040 | 1.92 | 2.00 |
| Cs2–Br7 | 3.916 | 1 | 0.040 | 1.96 | 1.96 |
| Cs7–Br17 | 3.924 | 1 | 0.039 | 1.92 | 2.00 |
| Cs1–Br23 | 3.934 | 1 | 0.039 | 1.93 | 2.01 |
| Cs2–Br8 | 3.936 | 1 | 0.039 | 1.93 | 2.01 |
| Cs5–Br11 | 3.947 | 1 | 0.038 | 1.93 | 2.01 |
| Cs8–Br2 | 3.948 | 1 | 0.038 | 1.93 | 2.01 |
| Cs7–Br23 | 3.950 | 1 | 0.037 | 1.94 | 2.01 |
| Cs3–Br5 | 3.957 | 1 | 0.037 | 1.94 | 2.02 |
| Cs6–Br20 | 3.958 | 1 | 0.037 | 1.94 | 2.02 |
| Cs3–Br5 | 3.966 | 1 | 0.036 | 1.94 | 2.02 |
| Cs7–Br3 | 3.968 | 1 | 0.036 | 1.94 | 2.02 |
| Cs8–Br2 | 3.969 | 1 | 0.036 | 1.94 | 2.02 |
| Cs2–Br8 | 3.980 | 1 | 0.035 | 1.95 | 2.03 |
| Cs6–Br20 | 3.982 | 1 | 0.036 | 1.95 | 2.03 |
| Cs1–Br23 | 3.984 | 1 | 0.035 | 1.95 | 2.03 |
| Cs5–Br11 | 3.985 | 1 | 0.036 | 1.95 | 2.03 |
| Cs4–Br8 | 3.995 | 1 | 0.035 | 1.96 | 2.04 |
| Cs7–Br17 | 4.005 | 1 | 0.034 | 1.96 | 2.04 |
| Cs4–Br9 | 4.010 | 1 | 0.033 | 1.96 | 2.05 |
| Cs4–Br14 | 4.020 | 1 | 0.033 | 1.97 | 2.05 |
| Cs2–Br13 | 4.075 | 1 | 0.030 | 2.00 | 2.08 |
| Cs1–Br7 | 4.120 | 1 | 0.027 | 2.02 | 2.10 |
| Cs3–Br9 | 4.136 | 1 | 0.027 | 2.03 | 2.11 |
| Cs5–Br19 | 4.194 | 1 | 0.024 | 2.06 | 2.14 |
| Cs6–Br1 | 4.196 | 1 | 0.024 | 2.06 | 2.14 |
| Cs8–Br3 | 4.197 | 1 | 0.024 | 2.06 | 2.14 |
| Cs3–Br4 | 4.205 | 1 | 0.024 | 2.06 | 2.14 |
| Cs8–Br10 | 4.254 | 1 | 0.022 | 2.08 | 2.17 |
| Cs8–Br20 | 4.298 | 1 | 0.020 | 2.11 | 2.19 |
| Cs4–Br15 | 4.312 | 1 | 0.019 | 2.11 | 2.20 |
| Cs3–Br11 | 4.342 | 1 | 0.019 | 2.13 | 2.21 |
| Cs7–Br21 | 4.348 | 1 | 0.018 | 2.13 | 2.22 |

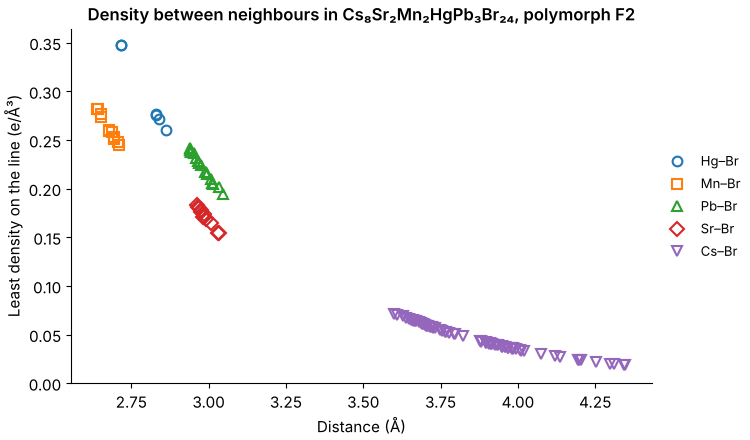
Ordering F2-6 (P1). The least electron density on the straight line between each pair of neighbours, against their distance.

This is the density in e/Å³ along the densest contact of each pair of elements, against the share of the way from the first atom to the second.

| Share | Hg–Br, 2.72 Å | Mn–Br, 2.64 Å | Pb–Br, 2.94 Å | Sr–Br, 2.96 Å | Cs–Br, 3.60 Å |
| --- | --- | --- | --- | --- | --- |
| 0.15 | 23.6 | 14.6 | 19.9 | 7.64 | 7.61 |
| 0.20 | 10.3 | 6.29 | 8.04 | 3.3 | 2.2 |
| 0.25 | 4.56 | 2.44 | 3.13 | 1.89 | 1.13 |
| 0.30 | 2.02 | 0.995 | 1.32 | 0.984 | 0.607 |
| 0.35 | 0.975 | 0.477 | 0.638 | 0.493 | 0.308 |
| 0.40 | 0.545 | 0.31 | 0.364 | 0.266 | 0.155 |
| 0.45 | 0.38 | 0.283 | 0.26 | 0.188 | 0.0885 |
| 0.50 | 0.349 | 0.326 | 0.244 | 0.195 | 0.0715 |
| 0.55 | 0.4 | 0.424 | 0.293 | 0.261 | 0.0899 |
| 0.60 | 0.529 | 0.592 | 0.406 | 0.389 | 0.147 |
| 0.65 | 0.752 | 0.846 | 0.609 | 0.602 | 0.264 |
| 0.70 | 1.09 | 1.21 | 0.923 | 0.925 | 0.482 |
| 0.75 | 1.65 | 1.83 | 1.41 | 1.41 | 0.86 |
| 0.80 | 3.5 | 3.99 | 2.6 | 2.55 | 1.49 |
| 0.85 | 14.2 | 16.2 | 9.59 | 9.24 | 3.65 |

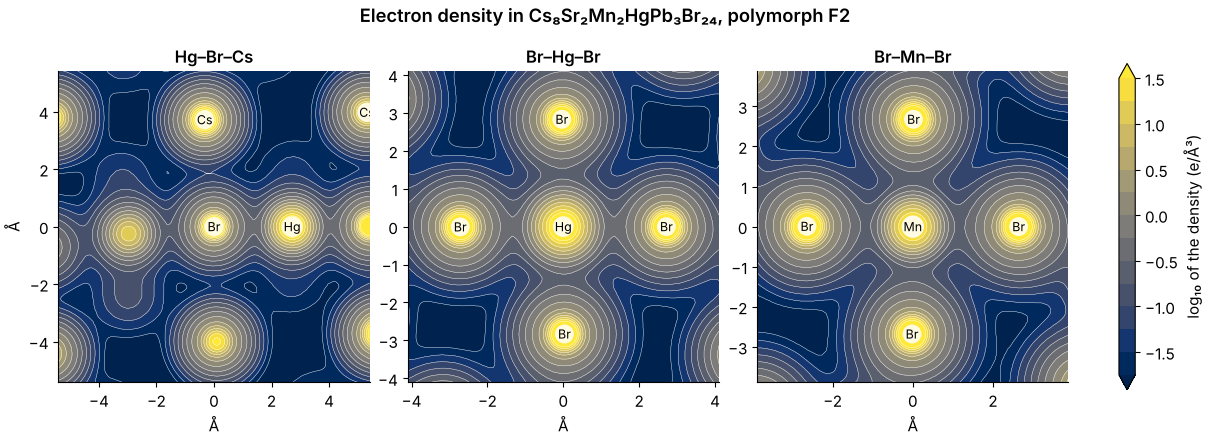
Ordering F2-6 (P1). The density of all electrons in planes through Hg–Br–Cs, Br–Hg–Br and Br–Mn–Br, with contours a quarter of a decade apart. Atoms within 0.35 Å of a plane are labelled.

The electron localisation function, ELF, is near 1 where electrons pair, 0.5 in a uniform gas, and near 0 between closed shells. It was found from the smooth valence orbitals, as the mean of the two spins', on a grid of 48×84×90 points, so it is only qualitative near a nucleus, and means nothing inside the cores. These are its values along the same lines.

| Share | Hg–Br | Mn–Br | Pb–Br | Sr–Br | Cs–Br |
| --- | --- | --- | --- | --- | --- |
| 0.25 | 0.54 | 0.58 | 0.24 | 0.88 | 0.90 |
| 0.30 | 0.45 | 0.30 | 0.38 | 0.82 | 0.87 |
| 0.35 | 0.33 | 0.13 | 0.40 | 0.56 | 0.76 |
| 0.40 | 0.22 | 0.12 | 0.28 | 0.20 | 0.41 |
| 0.45 | 0.19 | 0.28 | 0.19 | 0.09 | 0.09 |
| 0.50 | 0.27 | 0.51 | 0.25 | 0.18 | 0.05 |
| 0.55 | 0.48 | 0.70 | 0.47 | 0.52 | 0.16 |
| 0.60 | 0.70 | 0.82 | 0.70 | 0.77 | 0.55 |
| 0.65 | 0.81 | 0.86 | 0.82 | 0.85 | 0.79 |
| 0.70 | 0.84 | 0.87 | 0.86 | 0.88 | 0.87 |
| 0.75 | 0.83 | 0.84 | 0.86 | 0.87 | 0.89 |

| Pair | Mean ELF where the density is least |
| --- | --- |
| Hg–Br | 0.21 |
| Mn–Br | 0.23 |
| Pb–Br | 0.21 |
| Sr–Br | 0.09 |
| Cs–Br | 0.03 |

Its maxima above 0.6 that lie over 0.45 Å from every nucleus mark bonding pairs, lone pairs, or the closed outer shell of an anion or a cation. One this close to a heavy atom can lie inside its core. In a void with almost no density the function is unreliable. Those over 0.5 Å beyond the nearest atom's covalent radius aren't listed. This is the highest beside each site.

| Nearest site | ELF | Fractional position | Distance (Å) | Next nearest | Its distance (Å) |
| --- | --- | --- | --- | --- | --- |
| Cs8 | 0.91 | 0.562 0.119 0.189 | 0.89 | Br24 | 3.20 |
| Cs3 | 0.91 | 0.417 0.393 0.311 | 0.90 | Br6 | 3.28 |
| Cs1 | 0.91 | 0.938 0.571 0.156 | 0.90 | Br22 | 3.31 |
| Cs6 | 0.91 | 0.938 0.357 0.933 | 0.89 | Br22 | 3.35 |
| Cs5 | 0.91 | 0.062 0.143 0.567 | 0.89 | Br16 | 3.36 |
| Cs4 | 0.91 | 0.562 0.607 0.667 | 0.92 | Br18 | 3.35 |
| Cs2 | 0.91 | 0.083 0.917 0.344 | 0.91 | Br16 | 3.32 |
| Cs7 | 0.91 | 0.438 0.893 0.833 | 0.92 | Br12 | 3.34 |
| Br3 | 0.90 | 0.188 0.810 0.133 | 0.84 | Hg | 2.92 |
| Br9 | 0.90 | 0.812 0.690 0.367 | 0.87 | Cs2 | 2.89 |
| Br19 | 0.90 | 0.625 0.393 0.544 | 0.86 | Cs3 | 2.82 |
| Br15 | 0.90 | 0.167 0.345 0.711 | 0.86 | Cs6 | 2.85 |
| Br1 | 0.90 | 0.354 0.119 0.956 | 0.86 | Cs8 | 2.80 |
| Br21 | 0.90 | 0.833 0.155 0.789 | 0.86 | Cs5 | 2.84 |
| Br24 | 0.90 | 0.667 0.286 0.156 | 0.85 | Cs8 | 2.78 |
| Br4 | 0.90 | 0.125 0.440 0.089 | 0.81 | Mn2 | 3.01 |
| Br13 | 0.90 | 0.312 0.619 0.433 | 0.83 | Cs4 | 2.89 |
| Br23 | 0.90 | 0.521 0.679 0.078 | 0.83 | Hg | 2.94 |
| Br7 | 0.90 | 0.688 0.881 0.067 | 0.82 | Cs7 | 2.90 |
| Br22 | 0.90 | 0.875 0.583 0.978 | 0.83 | Cs1 | 2.81 |
| Br20 | 0.90 | 0.542 0.429 0.811 | 0.81 | Mn1 | 2.95 |
| Br18 | 0.89 | 0.396 0.702 0.844 | 0.84 | Cs7 | 2.92 |
| Br10 | 0.89 | 0.875 0.060 0.389 | 0.83 | Mn2 | 2.86 |
| Br6 | 0.89 | 0.333 0.214 0.344 | 0.84 | Cs3 | 2.80 |
| Br2 | 0.89 | 0.104 0.107 0.156 | 0.83 | Mn2 | 2.89 |
| Br5 | 0.89 | 0.896 0.393 0.344 | 0.85 | Mn2 | 2.89 |
| Br8 | 0.89 | 0.500 0.821 0.422 | 0.85 | Hg | 2.95 |
| Br11 | 0.89 | 0.458 0.071 0.689 | 0.83 | Mn1 | 2.95 |
| Br16 | 0.89 | 0.125 0.917 0.522 | 0.82 | Cs2 | 2.83 |
| Br12 | 0.89 | 0.604 0.833 0.711 | 0.86 | Cs7 | 2.91 |
| Br17 | 0.89 | 0.000 0.940 0.811 | 0.83 | Cs5 | 3.07 |
| Br14 | 0.89 | 0.979 0.560 0.689 | 0.83 | Cs6 | 3.09 |
| Sr1 | 0.89 | 0.458 0.000 0.544 | 0.69 | Br11 | 2.59 |
| Sr2 | 0.89 | 0.979 0.762 0.700 | 0.68 | Br16 | 2.62 |
| Mn1 | 0.72 | 0.500 0.226 0.733 | 0.47 | Br11 | 2.24 |
| Mn2 | 0.72 | 0.958 0.226 0.267 | 0.46 | Br10 | 2.25 |

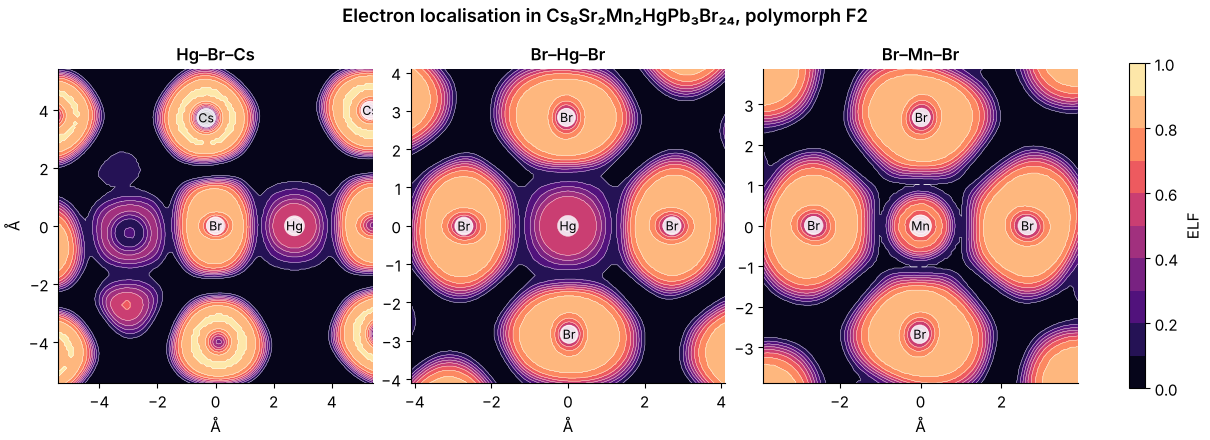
Ordering F2-6 (P1). The electron localisation function of the valence electrons in planes through Hg–Br–Cs, Br–Hg–Br and Br–Mn–Br. Atoms within 0.35 Å of a plane are labelled, and values inside their cores mean nothing. Any specks or ragged edges where the density is low are numerical noise.

VASP averages an electron's electrostatic energy in the smooth density over a small sphere round each nucleus. Between atoms of one element, a lower energy tends to bind the core electrons more tightly. It isn't a core level, which also feels exchange and correlation, and the true shape of the atom's own shells inside its sphere. So calculated core levels can split by more or less. These are VASP's values in eV, with the atoms in order of atomic number.

```
 average (electrostatic) potential at core
       1 -97.9031       2 -97.7937       3 -68.6157       4 -68.5488       5 -68.8031
       6 -68.3774       7 -68.5449       8 -68.3941       9 -68.7006      10 -68.4794
      11 -68.8052      12 -68.3828      13 -68.4287      14 -68.2935      15 -68.7042
      16 -68.5775      17 -68.6535      18 -68.2778      19 -68.5763      20 -68.4125
      21 -68.6154      22 -68.4478      23 -68.6469      24 -68.4347      25 -68.5722
      26 -68.4264      27 -64.1532      28 -64.0174      29 -76.6068      30 -76.6195
      31 -76.5980      32 -76.6085      33 -76.5840      34 -76.5752      35 -76.6028
      36 -76.6077      37 -99.4713      38 -60.1846      39 -60.3255      40 -60.3235
```

| Site | Energy at the core (eV) | Below the element's mean (eV) | Madelung potential of the Bader charges (V) | Of the nominal charges (V) |
| --- | --- | --- | --- | --- |
| Cs1 | -76.607 | +0.01 | -5.89 | -7.01 |
| Cs2 | -76.620 | +0.02 | -5.85 | -7.00 |
| Cs3 | -76.598 | 0.00 | -5.73 | -6.86 |
| Cs4 | -76.609 | +0.01 | -5.85 | -7.14 |
| Cs5 | -76.584 | -0.02 | -5.69 | -7.03 |
| Cs6 | -76.575 | -0.03 | -5.76 | -6.97 |
| Cs7 | -76.603 | 0.00 | -5.87 | -7.17 |
| Cs8 | -76.608 | +0.01 | -5.72 | -6.83 |
| Sr1 | -64.153 | +0.07 | -11.25 | -14.77 |
| Sr2 | -64.017 | -0.07 | -11.38 | -15.08 |
| Mn1 | -97.903 | +0.05 | -11.86 | -17.14 |
| Mn2 | -97.794 | -0.05 | -12.06 | -17.17 |
| Hg | -99.471 | 0.00 | -7.85 | -15.74 |
| Pb1 | -60.185 | -0.09 | -9.45 | -14.74 |
| Pb2 | -60.325 | +0.05 | -9.08 | -14.50 |
| Pb3 | -60.324 | +0.05 | -9.08 | -14.50 |
| Br1 | -68.616 | +0.09 | +5.73 | +8.32 |
| Br2 | -68.549 | +0.02 | +5.84 | +8.36 |
| Br3 | -68.803 | +0.27 | +4.41 | +8.46 |
| Br4 | -68.377 | -0.15 | +5.56 | +8.04 |
| Br5 | -68.545 | +0.01 | +5.83 | +8.33 |
| Br6 | -68.394 | -0.14 | +6.30 | +8.09 |
| Br7 | -68.701 | +0.17 | +4.74 | +8.48 |
| Br8 | -68.479 | -0.05 | +5.19 | +8.05 |
| Br9 | -68.805 | +0.28 | +4.42 | +8.47 |
| Br10 | -68.383 | -0.15 | +6.29 | +7.97 |
| Br11 | -68.429 | -0.10 | +6.37 | +7.95 |
| Br12 | -68.293 | -0.24 | +6.52 | +7.63 |
| Br13 | -68.704 | +0.17 | +4.77 | +8.51 |
| Br14 | -68.578 | +0.05 | +6.01 | +7.98 |
| Br15 | -68.653 | +0.12 | +5.76 | +8.35 |
| Br16 | -68.278 | -0.25 | +6.54 | +7.67 |
| Br17 | -68.576 | +0.05 | +6.01 | +7.95 |
| Br18 | -68.412 | -0.12 | +5.71 | +7.64 |
| Br19 | -68.615 | +0.09 | +5.71 | +8.29 |
| Br20 | -68.448 | -0.08 | +5.63 | +8.00 |
| Br21 | -68.647 | +0.12 | +5.75 | +8.34 |
| Br22 | -68.435 | -0.10 | +5.70 | +7.72 |
| Br23 | -68.572 | +0.04 | +4.49 | +8.09 |
| Br24 | -68.426 | -0.10 | +5.57 | +8.11 |

The Madelung potentials are Ewald sums over point charges at the other nuclei. A higher one binds electrons more tightly, but it leaves out the atom's own charge and the shapes of its neighbours, so it need not follow small shifts. Their energy, E = ½ Σ qV, is -3.05 eV per atom with the Bader charges and -6.23 with the nominal ones.

### Ordering F2-60 (P1)

The cell has 40 atoms, and these vectors in Å, which fix the axes x, y and z and all fractional coordinates: a₁ = (7.8941, -0.0027, 0.0063); a₂ = (-0.0578, 14.0403, 0.0039); a₃ = (-0.0017, -4.9793, 13.2172). The density is that of r²SCAN+rVV10 in VASP at 600 eV, on a 2×2×2 mesh of k-points, and is tabulated on a grid of 144×240×240 points. A Hubbard U − J of 1.7 eV on the d shell of Mn is added, as calculated in VASP for this composition, chosen within the range tried to match HSE06's moment, and the structure is kept as it was relaxed, without a U and with the relaxation's own spins. The spins are parallel, as in the relaxation, which need not be the lowest order.

```
       N       E                     dE             d eps       ncg     rms          rms(c)
DAV:   1     0.523602050055E+04    0.52360E+04   -0.15186E+05  7680   0.172E+03
DAV:   2     0.245971803059E+03   -0.49900E+04   -0.48055E+04 11790   0.673E+02
DAV:   3    -0.851099316994E+03   -0.10971E+04   -0.10598E+04 13725   0.338E+02
DAV:   4    -0.967968964798E+03   -0.11687E+03   -0.11525E+03 13725   0.108E+02
DAV:   5    -0.976715636521E+03   -0.87467E+01   -0.86571E+01 13200   0.329E+01
DAV:   6    -0.977551668568E+03   -0.83603E+00   -0.82945E+00 11985   0.104E+01    0.394E+01
DAV:   7    -0.877690007863E+03    0.99862E+02   -0.77479E+01 12510   0.574E+01    0.215E+01
DAV:   8    -0.877173373204E+03    0.51663E+00   -0.64953E+00 14085   0.150E+01    0.177E+01
DAV:   9    -0.875420290108E+03    0.17531E+01   -0.83781E+00 12735   0.183E+01    0.101E+01
DAV:  10    -0.875832542890E+03   -0.41225E+00   -0.38648E+00 12945   0.593E+00    0.661E+00
DAV:  11    -0.875923093145E+03   -0.90550E-01   -0.32764E-01 13440   0.374E+00    0.451E+00
DAV:  12    -0.875827111377E+03    0.95982E-01   -0.39104E-01 12780   0.435E+00    0.147E+00
DAV:  13    -0.875824693920E+03    0.24175E-02   -0.98515E-02 12450   0.846E-01    0.582E-01
DAV:  14    -0.875824872979E+03   -0.17906E-03   -0.98580E-03 13680   0.855E-01    0.279E-01
DAV:  15    -0.875824949485E+03   -0.76506E-04   -0.30578E-03 12285   0.399E-01    0.207E-01
DAV:  16    -0.875824894625E+03    0.54860E-04   -0.25779E-03 12990   0.305E-01    0.163E-01
DAV:  17    -0.875824719650E+03    0.17498E-03   -0.15239E-03 12090   0.221E-01    0.697E-02
DAV:  18    -0.875824731689E+03   -0.12039E-04   -0.43545E-04 12435   0.980E-02    0.516E-02
DAV:  19    -0.875824683969E+03    0.47720E-04   -0.40642E-05  7650   0.342E-02    0.328E-02
DAV:  20    -0.875824637117E+03    0.46852E-04   -0.18706E-04 11370   0.776E-02    0.397E-02
DAV:  21    -0.875824650397E+03   -0.13281E-04   -0.89054E-05  9630   0.295E-02    0.157E-02
DAV:  22    -0.875824667464E+03   -0.17067E-04   -0.45421E-06  5730   0.214E-02    0.113E-02
DAV:  23    -0.875824678660E+03   -0.11196E-04   -0.66715E-06  5685   0.289E-02
   1 F= -.87582468E+03 E0= -.87582468E+03  d E =-.587671-132  mag=     9.9999
```

This is critic2's table, with the atoms in order of atomic number. Volumes are in bohr³, each of 0.14818 Å³. The last column has the valence electrons in each basin, and the columns cp, ncp and mult, which label the sites, aren't used. Nor are Pop and Lap, the sums of the whole density and its Laplacian, which the cusps spoil.

```
* Integrated atomic properties
# Integrable properties 1 to 4
# Id   cp   ncp   Name  Z   mult     Volume            Pop             Lap          electrons
  1    1    1      Mn   25  --   8.15006488E+01  2.48934604E+01 -7.59707279E+00  1.36392761E+01
  2    2    2      Mn   25  --   8.18693127E+01  2.32534324E+01 -6.62641050E-01  1.36334498E+01
  3    3    3      Br   35  --   2.57314294E+02  3.41443532E+01 -5.81301660E-01  7.59786199E+00
  4    4    4      Br   35  --   2.72623744E+02  3.51474612E+01  2.24730135E+00  7.63824687E+00
  5    5    5      Br   35  --   2.74322899E+02  3.50005916E+01  6.04599692E-01  7.70142280E+00
  6    6    6      Br   35  --   2.89791883E+02  3.50619142E+01  9.93768255E-02  7.73683789E+00
  7    7    7      Br   35  --   2.85704490E+02  3.49910016E+01  3.59113989E+00  7.72307188E+00
  8    8    8      Br   35  --   2.69572774E+02  3.60623203E+01  1.60852278E-01  7.72266059E+00
  9    9    9      Br   35  --   2.65173120E+02  3.94374104E+01 -1.05159697E+00  7.65678196E+00
  10   10   10     Br   35  --   2.75281964E+02  3.52579835E+01  2.63468935E+00  7.78106009E+00
  11   11   11     Br   35  --   2.71222990E+02  3.54309983E+01  4.33735093E-01  7.76577776E+00
  12   12   12     Br   35  --   2.62000323E+02  3.52208722E+01 -6.39049255E-01  7.71275841E+00
  13   13   13     Br   35  --   2.66536922E+02  3.60233138E+01  7.90691087E+00  7.72363918E+00
  14   14   14     Br   35  --   2.68932323E+02  3.43261754E+01  3.85465277E-01  7.72366942E+00
  15   15   15     Br   35  --   2.76997912E+02  3.57951870E+01 -3.83899340E-01  7.77130434E+00
  16   16   16     Br   35  --   2.84155443E+02  3.46003099E+01  2.78362832E+00  7.72294506E+00
  17   17   17     Br   35  --   2.62464296E+02  3.51388318E+01  5.43644848E-01  7.70269505E+00
  18   18   18     Br   35  --   2.62085706E+02  3.44361270E+01  3.11324545E-01  7.71442522E+00
  19   19   19     Br   35  --   2.71919024E+02  3.43803653E+01  6.94621112E+00  7.64026085E+00
  20   20   20     Br   35  --   2.82982644E+02  3.44779816E+01 -7.68286095E-01  7.73198389E+00
  21   21   21     Br   35  --   2.68784396E+02  3.45131920E+01  1.38368813E-01  7.70267853E+00
  22   22   22     Br   35  --   2.99076173E+02  3.51231930E+01  2.77140839E+00  7.74554349E+00
  23   23   23     Br   35  --   2.64517787E+02  3.51988361E+01  5.57126367E-01  7.63833111E+00
  24   24   24     Br   35  --   2.89787493E+02  3.43139472E+01  7.90334923E-01  7.73690141E+00
  25   25   25     Br   35  --   3.08190295E+02  3.56751947E+01 -8.27818747E-01  7.81126937E+00
  26   26   26     Br   35  --   2.83727012E+02  3.55830163E+01  4.23661330E-02  7.73200928E+00
  27   27   27     Sr   38  --   1.27470984E+02  3.56167330E+01  7.31665433E-01  8.43916365E+00
  28   28   28     Sr   38  --   1.27007150E+02  4.70842075E+01 -3.83263443E+00  8.43659144E+00
  29   29   29     Cs   55  --   2.77328722E+02  5.26511195E+01  1.20357993E+00  8.13615290E+00
  30   30   30     Cs   55  --   2.77051473E+02  5.25469382E+01 -1.03511180E+00  8.13751764E+00
  31   31   31     Cs   55  --   2.75012895E+02  5.24892711E+01 -1.38849557E+00  8.13762460E+00
  32   32   32     Cs   55  --   2.75087081E+02  5.24159744E+01 -1.07273747E-01  8.13841049E+00
  33   33   33     Cs   55  --   2.77243806E+02  5.55714500E+01 -2.76934865E+00  8.13658516E+00
  34   34   34     Cs   55  --   2.76500474E+02  5.26753852E+01  1.24541184E+00  8.13581587E+00
  35   35   35     Cs   55  --   2.78288688E+02  5.38918667E+01  5.76116911E+00  8.13512910E+00
  36   36   36     Cs   55  --   2.78210313E+02  5.23575453E+01 -2.05854765E+00  8.13519773E+00
  37   37   37     Hg   80  --   1.40283612E+02  8.59497064E+01 -6.50825426E+00  1.92187184E+01
  38   38   38     Pb   82  --   1.64622854E+02  7.87640580E+01 -1.34349569E+00  1.48086460E+01
  39   39   39     Pb   82  --   1.68283987E+02  8.23434712E+01 -2.22593057E+00  1.47983402E+01
  40   40   40     Pb   82  --   1.68067043E+02  8.63851406E+01 -8.10955212E+00  1.47992449E+01
------------------------------------------------------------------------------------------------
  Sum                            9.88699495E+03  1.73423034E+03 -4.76893192E-10  3.58000000E+02
```

critic2 took 24.8 s, reading the grids included, with 16 threads (AMD EPYC).

The basins hold 358.000 of the cell's 358 valence electrons, and fill 1465.10 of its 1465.10 Å³. An atom's charge is the valence count that the calculation gives it, less the electrons N in its basin. Its radius is that of a sphere of the basin's volume.

The moments are sums of VASP's spin density in soft-edged spheres round the atoms, as large as can be without overlapping (radii Mn 1.20 Å). They miss the spin between the spheres, so they can lie below VASP's projected moments.

| Site | Atoms | Fractional position | Valence | N | Charge (e) | Volume (Å³) | Radius (Å) | Moment in a sphere (μB) |
| --- | --- | --- | --- | --- | --- | --- | --- | --- |
| Cs1 | 1 | 0.007 0.869 0.639 | 9 | 8.136 | +0.864 | 41.10 | 2.14 | 0.00 |
| Cs2 | 1 | 0.009 0.631 0.891 | 9 | 8.137 | +0.863 | 41.05 | 2.14 | 0.00 |
| Cs3 | 1 | 0.485 0.618 0.364 | 9 | 8.138 | +0.862 | 40.75 | 2.13 | 0.00 |
| Cs4 | 1 | 0.517 0.379 0.635 | 9 | 8.138 | +0.862 | 40.76 | 2.13 | 0.00 |
| Cs5 | 1 | 0.992 0.366 0.109 | 9 | 8.137 | +0.863 | 41.08 | 2.14 | 0.00 |
| Cs6 | 1 | 0.992 0.134 0.361 | 9 | 8.136 | +0.864 | 40.97 | 2.14 | 0.00 |
| Cs7 | 1 | 0.508 0.128 0.896 | 9 | 8.135 | +0.865 | 41.24 | 2.14 | 0.00 |
| Cs8 | 1 | 0.490 0.877 0.107 | 9 | 8.135 | +0.865 | 41.23 | 2.14 | 0.00 |
| Sr1 | 1 | 0.509 0.734 0.745 | 10 | 8.439 | +1.561 | 18.89 | 1.65 | +0.01 |
| Sr2 | 1 | 0.500 0.999 0.500 | 10 | 8.437 | +1.563 | 18.82 | 1.65 | 0.00 |
| Mn1 | 1 | 0.501 0.501 0.001 | 15 | 13.639 | +1.361 | 12.08 | 1.42 | +4.53 |
| Mn2 | 1 | 0.003 0.501 0.501 | 15 | 13.633 | +1.367 | 12.13 | 1.43 | +4.54 |
| Hg | 1 | 0.001 0.000 0.001 | 20 | 19.219 | +0.781 | 20.79 | 1.71 | 0.00 |
| Pb1 | 1 | 0.495 0.267 0.257 | 16 | 14.809 | +1.191 | 24.39 | 1.80 | +0.01 |
| Pb2 | 1 | 0.993 0.746 0.251 | 16 | 14.798 | +1.202 | 24.94 | 1.81 | +0.01 |
| Pb3 | 1 | 0.008 0.255 0.749 | 16 | 14.799 | +1.201 | 24.90 | 1.81 | +0.01 |
| Br1 | 1 | 0.260 0.111 0.114 | 7 | 7.598 | -0.598 | 38.13 | 2.09 | 0.00 |
| Br2 | 1 | 0.994 0.877 0.122 | 7 | 7.638 | -0.638 | 40.40 | 2.13 | 0.00 |
| Br3 | 1 | 0.229 0.860 0.867 | 7 | 7.701 | -0.701 | 40.65 | 2.13 | 0.00 |
| Br4 | 1 | 0.167 0.912 0.410 | 7 | 7.737 | -0.737 | 42.94 | 2.17 | 0.00 |
| Br5 | 1 | 0.986 0.632 0.398 | 7 | 7.723 | -0.723 | 42.34 | 2.16 | +0.01 |
| Br6 | 1 | 0.303 0.641 0.133 | 7 | 7.723 | -0.723 | 39.95 | 2.12 | +0.02 |
| Br7 | 1 | 0.737 0.893 0.888 | 7 | 7.657 | -0.657 | 39.29 | 2.11 | 0.00 |
| Br8 | 1 | 0.514 0.618 0.885 | 7 | 7.781 | -0.781 | 40.79 | 2.14 | +0.02 |
| Br9 | 1 | 0.824 0.625 0.651 | 7 | 7.766 | -0.766 | 40.19 | 2.12 | +0.02 |
| Br10 | 1 | 0.777 0.590 0.099 | 7 | 7.713 | -0.713 | 38.82 | 2.10 | +0.02 |
| Br11 | 1 | 0.488 0.384 0.116 | 7 | 7.724 | -0.724 | 39.50 | 2.11 | +0.02 |
| Br12 | 1 | 0.699 0.361 0.868 | 7 | 7.724 | -0.724 | 39.85 | 2.12 | +0.02 |
| Br13 | 1 | 0.287 0.588 0.592 | 7 | 7.771 | -0.771 | 41.05 | 2.14 | +0.02 |
| Br14 | 1 | 0.019 0.368 0.603 | 7 | 7.723 | -0.723 | 42.11 | 2.16 | +0.01 |
| Br15 | 1 | 0.178 0.374 0.349 | 7 | 7.703 | -0.703 | 38.89 | 2.10 | +0.02 |
| Br16 | 1 | 0.227 0.409 0.903 | 7 | 7.714 | -0.714 | 38.84 | 2.10 | +0.02 |
| Br17 | 1 | 0.006 0.123 0.877 | 7 | 7.640 | -0.640 | 40.29 | 2.13 | 0.00 |
| Br18 | 1 | 0.332 0.156 0.673 | 7 | 7.732 | -0.732 | 41.93 | 2.16 | 0.00 |
| Br19 | 1 | 0.716 0.411 0.410 | 7 | 7.703 | -0.703 | 39.83 | 2.12 | +0.01 |
| Br20 | 1 | 0.486 0.143 0.387 | 7 | 7.745 | -0.745 | 44.32 | 2.20 | 0.00 |
| Br21 | 1 | 0.768 0.138 0.133 | 7 | 7.638 | -0.638 | 39.20 | 2.11 | 0.00 |
| Br22 | 1 | 0.830 0.090 0.590 | 7 | 7.737 | -0.737 | 42.94 | 2.17 | 0.00 |
| Br23 | 1 | 0.513 0.857 0.612 | 7 | 7.811 | -0.811 | 45.67 | 2.22 | 0.00 |
| Br24 | 1 | 0.667 0.842 0.327 | 7 | 7.732 | -0.732 | 42.04 | 2.16 | 0.00 |

For an error bar the charges were found again in r²SCAN+U with lighter settings: 500 eV, a 2×1×1 mesh, a grid of 120×200×200 points and no rVV10.

```
* Integrated atomic properties
# Integrable properties 1 to 4
# Id   cp   ncp   Name  Z   mult     Volume            Pop             Lap          electrons
  1    1    1      Mn   25  --   8.13287878E+01  2.66760864E+01 -1.07984405E+01  1.36320958E+01
  2    2    2      Mn   25  --   8.16955542E+01  2.34129391E+01  2.51431418E+00  1.36264967E+01
  3    3    3      Br   35  --   2.57331871E+02  3.67359843E+01  3.31613796E-01  7.60051100E+00
  4    4    4      Br   35  --   2.72670360E+02  3.43235237E+01 -1.46588137E+00  7.64136909E+00
  5    5    5      Br   35  --   2.74310829E+02  3.41873538E+01  4.87318084E-01  7.70308558E+00
  6    6    6      Br   35  --   2.89778484E+02  3.46834675E+01 -3.18219943E-01  7.73870049E+00
  7    7    7      Br   35  --   2.85753956E+02  3.41907012E+01 -9.93532847E+00  7.72642953E+00
  8    8    8      Br   35  --   2.69609507E+02  3.41736487E+01  2.73429291E-01  7.72599889E+00
  9    9    9      Br   35  --   2.65134112E+02  3.40676212E+01 -7.78235184E-01  7.65819131E+00
  10   10   10     Br   35  --   2.75294606E+02  3.43068548E+01  9.30048786E+00  7.78341174E+00
  11   11   11     Br   35  --   2.71168234E+02  4.21526383E+01  2.65396702E+00  7.76687412E+00
  12   12   12     Br   35  --   2.62025055E+02  3.57210209E+01 -5.02566234E-01  7.71589257E+00
  13   13   13     Br   35  --   2.66611596E+02  3.42957128E+01  3.67311664E+00  7.72742033E+00
  14   14   14     Br   35  --   2.68971731E+02  3.44286170E+01  1.94816026E+00  7.72708389E+00
  15   15   15     Br   35  --   2.76946916E+02  3.41662764E+01 -3.34568412E-01  7.77302694E+00
  16   16   16     Br   35  --   2.84210234E+02  3.44339122E+01 -1.89451895E+01  7.72638877E+00
  17   17   17     Br   35  --   2.62524524E+02  3.46306511E+01  4.49808043E-01  7.70603943E+00
  18   18   18     Br   35  --   2.62111917E+02  3.44127478E+01 -1.20281241E-01  7.71764365E+00
  19   19   19     Br   35  --   2.71968191E+02  3.40929744E+01 -2.76968360E+01  7.64341587E+00
  20   20   20     Br   35  --   2.82973787E+02  3.47594463E+01 -1.57099720E+00  7.73403314E+00
  21   21   21     Br   35  --   2.68858734E+02  4.15598690E+01 -1.92998077E+00  7.70684699E+00
  22   22   22     Br   35  --   2.99132084E+02  3.42065509E+01  1.06604242E+01  7.74844727E+00
  23   23   23     Br   35  --   2.64596583E+02  3.42847068E+01  2.40453562E-02  7.64220776E+00
  24   24   24     Br   35  --   2.89773718E+02  3.54618501E+01  1.30185162E+00  7.73874901E+00
  25   25   25     Br   35  --   3.08135313E+02  3.42597455E+01 -1.18260726E+01  7.81205993E+00
  26   26   26     Br   35  --   2.83726548E+02  3.53545526E+01  7.84049556E-01  7.73419737E+00
  27   27   27     Sr   38  --   1.27515264E+02  4.75902293E+01  1.90063671E+00  8.43728891E+00
  28   28   28     Sr   38  --   1.27030187E+02  5.60206380E+01 -2.89781947E+00  8.43480233E+00
  29   29   29     Cs   55  --   2.77322118E+02  5.35705336E+01  9.92348789E+00  8.13209886E+00
  30   30   30     Cs   55  --   2.77098039E+02  5.93502111E+01 -3.24782147E+00  8.13392447E+00
  31   31   31     Cs   55  --   2.75035236E+02  5.26510486E+01  1.86073249E+00  8.13419211E+00
  32   32   32     Cs   55  --   2.75109326E+02  5.70228567E+01  1.74854088E+00  8.13491746E+00
  33   33   33     Cs   55  --   2.77364312E+02  5.31562268E+01 -2.39604727E+00  8.13432782E+00
  34   34   34     Cs   55  --   2.76569385E+02  5.36673032E+01 -3.92160576E+00  8.13332219E+00
  35   35   35     Cs   55  --   2.78375647E+02  5.24301996E+01  3.72872569E+00  8.13251955E+00
  36   36   36     Cs   55  --   2.78285322E+02  5.21369370E+01 -3.97283733E+00  8.13253967E+00
  37   37   37     Hg   80  --   1.40239036E+02  9.58160489E+01 -1.51769666E+00  1.92153831E+01
  38   38   38     Pb   82  --   1.64429819E+02  7.46825518E+01 -1.25506469E+00  1.48025397E+01
  39   39   39     Pb   82  --   1.68101494E+02  8.53753397E+01  1.12454110E+01  1.47923988E+01
  40   40   40     Pb   82  --   1.67876536E+02  1.14126887E+02  4.06213694E+01  1.47931275E+01
------------------------------------------------------------------------------------------------
  Sum                            9.88699495E+03  1.80257646E+03 -2.00273576E-10  3.58000000E+02
```

critic2 took 12.0 s, reading the grids included, with 16 threads (AMD EPYC).

Then they were found with those settings in the hybrid HSE06, with no U.

```
       N       E                     dE             d eps       ncg     rms          rms(c)
DAV:   1    -0.195101494405E+03   -0.19510E+03   -0.11772E+01  2310   0.231E+01    0.331E+01
DAV:   2    -0.195057389491E+03    0.44105E-01   -0.43159E-01  2820   0.336E+00    0.299E+01
DAV:   3    -0.194986921548E+03    0.70468E-01   -0.10332E-01  2490   0.199E+00    0.238E+01
DAV:   4    -0.194963079788E+03    0.23842E-01   -0.42008E-02  2490   0.122E+00    0.186E+01
DAV:   5    -0.194955146443E+03    0.79333E-02   -0.13106E-02  2040   0.678E-01    0.144E+01
DAV:   6    -0.194952409913E+03    0.27365E-02   -0.47333E-03  1830   0.429E-01    0.111E+01
DAV:   7    -0.194951460678E+03    0.94924E-03   -0.19740E-03  1620   0.263E-01    0.849E+00
DAV:   8    -0.194951137131E+03    0.32355E-03   -0.87360E-04  1440   0.204E-01    0.649E+00
DAV:   9    -0.194951032477E+03    0.10465E-03   -0.45203E-04  1200   0.161E-01    0.493E+00
DAV:  10    -0.194951010363E+03    0.22114E-04   -0.32441E-04  1200   0.149E-01    0.373E+00
DAV:  11    -0.194951023141E+03   -0.12778E-04   -0.26851E-04  1200   0.127E-01    0.282E+00
DAV:  12    -0.194951046294E+03   -0.23154E-04   -0.20547E-04  1200   0.127E-01    0.214E+00
DAV:  13    -0.194951068075E+03   -0.21781E-04   -0.16132E-04  1200   0.115E-01    0.163E+00
DAV:  14    -0.194951087422E+03   -0.19346E-04   -0.11810E-04  1200   0.104E-01
   1 F= -.19495109E+03 E0= -.19495109E+03  d E =-.199734E-35  mag=    10.0000
```

```
* Integrated atomic properties
# Integrable properties 1 to 4
# Id   cp   ncp   Name  Z   mult     Volume            Pop             Lap          electrons
  1    1    1      Mn   25  --   8.20274926E+01  2.66892488E+01 -1.10819929E+01  1.36449138E+01
  2    2    2      Mn   25  --   8.23760565E+01  2.34252595E+01  2.40528019E+00  1.36389205E+01
  3    3    3      Br   35  --   2.57823633E+02  3.67450612E+01  4.00790725E-01  7.60826825E+00
  4    4    4      Br   35  --   2.73243495E+02  3.43325949E+01 -5.56327952E-01  7.64987603E+00
  5    5    5      Br   35  --   2.74565509E+02  3.41912398E+01  3.86337177E-01  7.70724641E+00
  6    6    6      Br   35  --   2.90290807E+02  3.46891243E+01 -2.50484500E-01  7.74454172E+00
  7    7    7      Br   35  --   2.86236075E+02  3.41953967E+01 -9.68706793E+00  7.73136303E+00
  8    8    8      Br   35  --   2.70008455E+02  3.41777846E+01  2.50964164E-01  7.72964333E+00
  9    9    9      Br   35  --   2.65356527E+02  3.40718141E+01 -7.24339081E-01  7.66238745E+00
  10   10   10     Br   35  --   2.75327787E+02  3.43058901E+01  9.83307859E+00  7.78254231E+00
  11   11   11     Br   35  --   2.71182761E+02  4.21513792E+01  2.40091964E+00  7.76643962E+00
  12   12   12     Br   35  --   2.62343515E+02  3.57245780E+01 -5.26027089E-01  7.71884062E+00
  13   13   13     Br   35  --   2.66945642E+02  3.42999006E+01  4.22555488E+00  7.73007587E+00
  14   14   14     Br   35  --   2.69368101E+02  3.44327377E+01  1.84816053E+00  7.73071832E+00
  15   15   15     Br   35  --   2.76983759E+02  3.41649840E+01 -3.32958114E-01  7.77260641E+00
  16   16   16     Br   35  --   2.84683277E+02  3.44386466E+01 -1.57828905E+01  7.73116403E+00
  17   17   17     Br   35  --   2.62848962E+02  3.46351329E+01  3.66718135E-01  7.70931357E+00
  18   18   18     Br   35  --   2.62430093E+02  3.44161566E+01 -4.03200572E-02  7.72052230E+00
  19   19   19     Br   35  --   2.72537069E+02  3.41019871E+01 -2.39505639E+01  7.65192168E+00
  20   20   20     Br   35  --   2.83418363E+02  3.47644464E+01 -1.41387452E+00  7.73911171E+00
  21   21   21     Br   35  --   2.69283118E+02  4.15647825E+01 -1.75364121E+00  7.71096040E+00
  22   22   22     Br   35  --   2.99646784E+02  3.42123568E+01  1.11049952E+01  7.75311897E+00
  23   23   23     Br   35  --   2.65170176E+02  3.42940745E+01  3.05289783E-03  7.65008227E+00
  24   24   24     Br   35  --   2.90284669E+02  3.54674980E+01  1.25787380E+00  7.74463012E+00
  25   25   25     Br   35  --   3.08408943E+02  3.42598752E+01 -1.05554229E+01  7.81380886E+00
  26   26   26     Br   35  --   2.84172182E+02  3.53595359E+01  7.55972264E-01  7.73917139E+00
  27   27   27     Sr   38  --   1.27505064E+02  4.75901525E+01  7.42874909E-01  8.43798756E+00
  28   28   28     Sr   38  --   1.27002138E+02  5.60215418E+01 -3.71703897E+00  8.43609807E+00
  29   29   29     Cs   55  --   2.77061480E+02  5.35689674E+01  9.77458516E+00  8.13266897E+00
  30   30   30     Cs   55  --   2.76857447E+02  5.93487653E+01 -2.75145860E+00  8.13356460E+00
  31   31   31     Cs   55  --   2.74724121E+02  5.26496646E+01  1.79031489E+00  8.13382793E+00
  32   32   32     Cs   55  --   2.74807806E+02  5.70215002E+01  1.66546049E+00  8.13452529E+00
  33   33   33     Cs   55  --   2.77031305E+02  5.31551640E+01 -2.25063645E+00  8.13206525E+00
  34   34   34     Cs   55  --   2.76187504E+02  5.36662607E+01 -3.64982974E+00  8.13159108E+00
  35   35   35     Cs   55  --   2.78068891E+02  5.24289947E+01  3.71593356E+00  8.13102996E+00
  36   36   36     Cs   55  --   2.77978548E+02  5.21357565E+01 -4.01075891E+00  8.13105120E+00
  37   37   37     Hg   80  --   1.39384750E+02  9.57906093E+01  2.28911776E-01  1.91903559E+01
  38   38   38     Pb   82  --   1.62151683E+02  7.46509284E+01 -1.97287118E+00  1.47708334E+01
  39   39   39     Pb   82  --   1.65741080E+02  8.53424015E+01  9.37650987E+00  1.47607341E+01
  40   40   40     Pb   82  --   1.65529882E+02  1.14093550E+02  3.24742158E+01  1.47614774E+01
------------------------------------------------------------------------------------------------
  Sum                            9.88699495E+03  1.80257574E+03 -3.68224562E-10  3.58000000E+02
```

The error bar is the root of the sum of the squares of the two changes in each element's mean. It covers the settings and the choice between these two functionals, and not the choice of how to divide space.

| Element | First run (e) | Lighter settings (e) | HSE06 (e) | ± |
| --- | --- | --- | --- | --- |
| Cs | +0.863 | +0.867 | +0.867 | 0.003 |
| Sr | +1.562 | +1.564 | +1.563 | 0.002 |
| Mn | +1.364 | +1.371 | +1.358 | 0.014 |
| Hg | +0.781 | +0.785 | +0.810 | 0.025 |
| Pb | +1.198 | +1.204 | +1.236 | 0.032 |
| Br | -0.714 | -0.717 | -0.721 | 0.005 |

Hirshfeld's rule divides space otherwise. It shares the density at each point among the atoms in proportion to their free, neutral densities, and usually gives smaller charges. Here it was applied to the smooth valence density of the first run.

```
* Integrated atomic properties
# Integrable properties 1 to 4
# Id   cp   ncp   Name  Z   mult     Volume            Pop             Lap          electrons
  1    1    1      Mn   25  --   1.60744069E+02  2.60183553E+01  1.71579636E+00  1.47305546E+01
  2    2    2      Mn   25  --   1.63489098E+02  2.43771882E+01  1.73745311E+00  1.47240197E+01
  3    3    3      Br   35  --   2.06362322E+02  3.37279701E+01 -8.15182322E-01  7.19099585E+00
  4    4    4      Br   35  --   2.13481285E+02  3.47161005E+01 -8.68286804E-01  7.21552782E+00
  5    5    5      Br   35  --   2.08181508E+02  3.44917812E+01 -1.04717222E+00  7.20496665E+00
  6    6    6      Br   35  --   2.13362746E+02  3.45129876E+01 -1.16579681E+00  7.19967071E+00
  7    7    7      Br   35  --   2.14365986E+02  3.44562515E+01 -1.07372953E+00  7.19956293E+00
  8    8    8      Br   35  --   2.07006276E+02  3.55262538E+01 -1.07571945E+00  7.19872419E+00
  9    9    9      Br   35  --   2.05117088E+02  3.89490945E+01 -1.00544430E+00  7.18102925E+00
  10   10   10     Br   35  --   2.03458605E+02  3.46409527E+01 -1.26140443E+00  7.17976836E+00
  11   11   11     Br   35  --   2.02729720E+02  3.48251902E+01 -1.22757926E+00  7.17606300E+00
  12   12   12     Br   35  --   2.03358397E+02  3.46867174E+01 -1.05750602E+00  7.19136091E+00
  13   13   13     Br   35  --   2.04726347E+02  3.54791763E+01 -1.09602504E+00  7.19195926E+00
  14   14   14     Br   35  --   2.06620501E+02  3.37902685E+01 -1.07249403E+00  7.19981269E+00
  15   15   15     Br   35  --   2.04488475E+02  3.51862838E+01 -1.23384733E+00  7.17823719E+00
  16   16   16     Br   35  --   2.13740257E+02  3.40663180E+01 -1.07170394E+00  7.20015769E+00
  17   17   17     Br   35  --   2.04336052E+02  3.46073049E+01 -1.05278633E+00  7.18383670E+00
  18   18   18     Br   35  --   2.03315516E+02  3.39004161E+01 -1.05872691E+00  7.19147892E+00
  19   19   19     Br   35  --   2.13034196E+02  3.39479569E+01 -8.69873955E-01  7.21653215E+00
  20   20   20     Br   35  --   2.10854893E+02  3.39320367E+01 -1.15963236E+00  7.19810831E+00
  21   21   21     Br   35  --   2.06448458E+02  3.39793809E+01 -1.05967864E+00  7.18099377E+00
  22   22   22     Br   35  --   2.16842029E+02  3.45577585E+01 -1.20696769E+00  7.19212432E+00
  23   23   23     Br   35  --   2.08907575E+02  3.47632555E+01 -8.76277379E-01  7.21189840E+00
  24   24   24     Br   35  --   2.13302247E+02  3.37643132E+01 -1.16509989E+00  7.19904482E+00
  25   25   25     Br   35  --   2.15280111E+02  3.50387491E+01 -1.38050454E+00  7.19030902E+00
  26   26   26     Br   35  --   2.11117087E+02  3.50374244E+01 -1.16186853E+00  7.19845862E+00
  27   27   27     Sr   38  --   2.90106221E+02  3.69292921E+01  2.74010803E+00  9.71869611E+00
  28   28   28     Sr   38  --   3.02159191E+02  4.84033470E+01  2.74702240E+00  9.72255063E+00
  29   29   29     Cs   55  --   3.80588256E+02  5.32856497E+01  1.56537059E+00  8.75605778E+00
  30   30   30     Cs   55  --   3.75920355E+02  5.31939403E+01  1.61093954E+00  8.76961372E+00
  31   31   31     Cs   55  --   3.78324324E+02  5.31419499E+01  1.62352022E+00  8.77501672E+00
  32   32   32     Cs   55  --   3.77460779E+02  5.30633519E+01  1.60357939E+00  8.77073512E+00
  33   33   33     Cs   55  --   3.79993938E+02  5.62388448E+01  1.67599318E+00  8.78842183E+00
  34   34   34     Cs   55  --   3.83446488E+02  5.33341546E+01  1.64189168E+00  8.77914443E+00
  35   35   35     Cs   55  --   3.81080215E+02  5.45501913E+01  1.65117588E+00  8.77811057E+00
  36   36   36     Cs   55  --   3.81279005E+02  5.30127150E+01  1.64245100E+00  8.77522489E+00
  37   37   37     Hg   80  --   1.68791603E+02  8.63014911E+01  4.45909312E-02  1.95607897E+01
  38   38   38     Pb   82  --   2.46317687E+02  7.95326229E+01  1.34816797E+00  1.55674735E+01
  39   39   39     Pb   82  --   2.53804542E+02  8.31110065E+01  1.36201841E+00  1.55562024E+01
  40   40   40     Pb   82  --   2.53051505E+02  8.71522947E+01  1.35322901E+00  1.55567673E+01
------------------------------------------------------------------------------------------------
  Sum                            9.88699495E+03  1.73423034E+03 -2.93927105E-11  3.58000000E+02
```

critic2 took 45.8 s, reading the grids included, with 16 threads (AMD EPYC).

| Element | Valence | Mean N | Hirshfeld charge (e) | Bader charge (e) |
| --- | --- | --- | --- | --- |
| Cs | 9 | 8.774 | +0.226 | +0.863 |
| Sr | 10 | 9.721 | +0.279 | +1.562 |
| Mn | 15 | 14.727 | +0.273 | +1.364 |
| Hg | 20 | 19.561 | +0.439 | +0.781 |
| Pb | 16 | 15.560 | +0.440 | +1.198 |
| Br | 7 | 7.195 | -0.195 | -0.714 |

The nominal charges are oxidation states that were assumed with the composition, and not calculated, so they need not be this structure's. Against them the mean Bader charges are Cs +0.86 for +1 (86%), Sr +1.56 for +2 (78%), Mn +1.36 for +2 (68%), Hg +0.78 for +2 (39%), Pb +1.20 for +2 (60%) and Br -0.71 for -1 (71%).

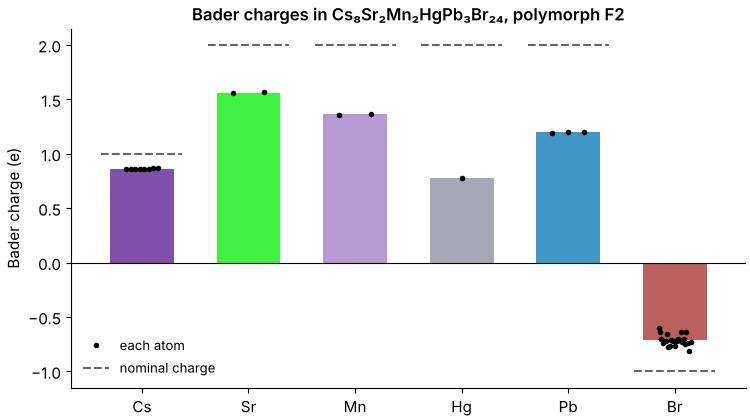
Ordering F2-60 (P1). The Bader charge of each atom (dots) and each element's mean (bars), with the assumed nominal charges (dashed).

Neighbours are pairs with no third atom in the sphere that they span, and within 1.2 times either atom's nearest distance, with each distance scaled by the two covalent radii. A contact with under a fifth of the density of the densest one between the same elements is left out, as is one whose line dips twice. Along each pair's straight line the density of all electrons was interpolated, and its least value found. That lies close to the bond critical point of an unbent bond. It is low where closed shells touch, and higher where electrons are shared. Its place divides the distance into two radii.

| Pair | Distance (Å) | In the cell | Least density (e/Å³) | First radius (Å) | Second radius (Å) |
| --- | --- | --- | --- | --- | --- |
| Hg–Br1 | 2.715 | 1 | 0.349 | 1.33 | 1.38 |
| Hg–Br7 | 2.729 | 1 | 0.338 | 1.34 | 1.39 |
| Hg–Br3 | 2.839 | 1 | 0.271 | 1.39 | 1.45 |
| Hg–Br2 | 2.841 | 1 | 0.272 | 1.39 | 1.45 |
| Hg–Br21 | 2.842 | 1 | 0.270 | 1.39 | 1.45 |
| Hg–Br17 | 2.846 | 1 | 0.269 | 1.39 | 1.45 |
| Mn2–Br9 | 2.637 | 1 | 0.282 | 1.16 | 1.48 |
| Mn1–Br10 | 2.645 | 1 | 0.279 | 1.16 | 1.48 |
| Mn1–Br16 | 2.646 | 1 | 0.279 | 1.16 | 1.48 |
| Mn2–Br15 | 2.649 | 1 | 0.277 | 1.17 | 1.48 |
| Mn2–Br13 | 2.656 | 1 | 0.271 | 1.17 | 1.49 |
| Mn1–Br6 | 2.682 | 1 | 0.261 | 1.18 | 1.50 |
| Mn2–Br19 | 2.689 | 1 | 0.254 | 1.18 | 1.51 |
| Mn1–Br8 | 2.692 | 1 | 0.251 | 1.18 | 1.51 |
| Mn1–Br11 | 2.694 | 1 | 0.252 | 1.19 | 1.51 |
| Mn1–Br12 | 2.694 | 1 | 0.254 | 1.19 | 1.51 |
| Mn2–Br5 | 2.723 | 1 | 0.239 | 1.20 | 1.52 |
| Mn2–Br14 | 2.731 | 1 | 0.236 | 1.20 | 1.53 |
| Pb3–Br18 | 2.934 | 1 | 0.244 | 1.44 | 1.50 |
| Pb2–Br24 | 2.935 | 1 | 0.244 | 1.44 | 1.50 |
| Pb1–Br20 | 2.940 | 1 | 0.239 | 1.44 | 1.50 |
| Pb3–Br22 | 2.946 | 1 | 0.238 | 1.44 | 1.50 |
| Pb2–Br4 | 2.947 | 1 | 0.238 | 1.44 | 1.50 |
| Pb1–Br19 | 2.949 | 1 | 0.235 | 1.45 | 1.50 |
| Pb1–Br21 | 2.967 | 1 | 0.228 | 1.45 | 1.51 |
| Pb1–Br15 | 2.973 | 1 | 0.225 | 1.46 | 1.52 |
| Pb1–Br11 | 2.990 | 1 | 0.216 | 1.47 | 1.52 |
| Pb2–Br10 | 2.998 | 1 | 0.213 | 1.47 | 1.53 |
| Pb3–Br16 | 3.004 | 1 | 0.211 | 1.47 | 1.53 |
| Pb2–Br2 | 3.009 | 1 | 0.210 | 1.47 | 1.53 |
| Pb3–Br17 | 3.011 | 1 | 0.209 | 1.48 | 1.54 |
| Pb3–Br14 | 3.022 | 1 | 0.205 | 1.48 | 1.54 |
| Pb1–Br1 | 3.027 | 1 | 0.200 | 1.48 | 1.54 |
| Pb2–Br5 | 3.030 | 1 | 0.202 | 1.48 | 1.55 |
| Pb3–Br12 | 3.041 | 1 | 0.198 | 1.49 | 1.55 |
| Pb2–Br6 | 3.042 | 1 | 0.197 | 1.49 | 1.55 |
| Sr1–Br23 | 2.956 | 1 | 0.183 | 1.39 | 1.57 |
| Sr1–Br13 | 2.966 | 1 | 0.178 | 1.39 | 1.57 |
| Sr2–Br23 | 2.967 | 1 | 0.178 | 1.39 | 1.57 |
| Sr2–Br24 | 2.969 | 1 | 0.179 | 1.40 | 1.57 |
| Sr2–Br18 | 2.971 | 1 | 0.178 | 1.40 | 1.57 |
| Sr1–Br9 | 2.978 | 1 | 0.174 | 1.40 | 1.58 |
| Sr1–Br8 | 2.979 | 1 | 0.172 | 1.40 | 1.58 |
| Sr2–Br4 | 2.979 | 1 | 0.176 | 1.40 | 1.58 |
| Sr2–Br22 | 2.979 | 1 | 0.175 | 1.40 | 1.58 |
| Sr1–Br3 | 2.982 | 1 | 0.172 | 1.40 | 1.58 |
| Sr2–Br20 | 2.983 | 1 | 0.171 | 1.40 | 1.58 |
| Sr1–Br7 | 3.010 | 1 | 0.159 | 1.41 | 1.60 |
| Cs8–Br24 | 3.586 | 1 | 0.073 | 1.79 | 1.79 |
| Cs7–Br18 | 3.588 | 1 | 0.073 | 1.79 | 1.79 |
| Cs2–Br16 | 3.618 | 1 | 0.070 | 1.81 | 1.81 |
| Cs5–Br10 | 3.624 | 1 | 0.069 | 1.81 | 1.81 |
| Cs4–Br18 | 3.656 | 1 | 0.065 | 1.83 | 1.83 |
| Cs5–Br15 | 3.657 | 1 | 0.065 | 1.83 | 1.83 |
| Cs3–Br24 | 3.659 | 1 | 0.064 | 1.83 | 1.83 |
| Cs2–Br10 | 3.664 | 1 | 0.064 | 1.83 | 1.83 |
| Cs5–Br16 | 3.675 | 1 | 0.063 | 1.84 | 1.84 |
| Cs2–Br9 | 3.676 | 1 | 0.063 | 1.84 | 1.84 |
| Cs3–Br19 | 3.679 | 1 | 0.062 | 1.84 | 1.84 |
| Cs4–Br12 | 3.682 | 1 | 0.062 | 1.84 | 1.84 |
| Cs4–Br13 | 3.686 | 1 | 0.062 | 1.84 | 1.84 |
| Cs3–Br6 | 3.691 | 1 | 0.061 | 1.85 | 1.85 |
| Cs6–Br4 | 3.695 | 1 | 0.060 | 1.85 | 1.85 |
| Cs6–Br21 | 3.699 | 1 | 0.060 | 1.85 | 1.85 |
| Cs1–Br22 | 3.701 | 1 | 0.059 | 1.85 | 1.85 |
| Cs1–Br4 | 3.710 | 1 | 0.059 | 1.85 | 1.85 |
| Cs4–Br19 | 3.710 | 1 | 0.058 | 1.85 | 1.85 |
| Cs1–Br3 | 3.711 | 1 | 0.059 | 1.86 | 1.86 |
| Cs6–Br22 | 3.716 | 1 | 0.058 | 1.86 | 1.86 |
| Cs3–Br13 | 3.723 | 1 | 0.057 | 1.86 | 1.86 |
| Cs7–Br1 | 3.725 | 1 | 0.057 | 1.86 | 1.86 |
| Cs6–Br15 | 3.730 | 1 | 0.057 | 1.86 | 1.86 |
| Cs8–Br7 | 3.732 | 1 | 0.057 | 1.87 | 1.87 |
| Cs8–Br1 | 3.737 | 1 | 0.056 | 1.87 | 1.87 |
| Cs7–Br12 | 3.742 | 1 | 0.055 | 1.87 | 1.87 |
| Cs7–Br7 | 3.743 | 1 | 0.055 | 1.87 | 1.87 |
| Cs8–Br6 | 3.751 | 1 | 0.054 | 1.88 | 1.88 |
| Cs1–Br9 | 3.763 | 1 | 0.053 | 1.88 | 1.88 |
| Cs2–Br3 | 3.772 | 1 | 0.053 | 1.89 | 1.89 |
| Cs5–Br21 | 3.772 | 1 | 0.053 | 1.89 | 1.89 |
| Cs5–Br17 | 3.816 | 1 | 0.049 | 1.87 | 1.95 |
| Cs6–Br14 | 3.820 | 1 | 0.048 | 1.87 | 1.95 |
| Cs1–Br5 | 3.826 | 1 | 0.047 | 1.87 | 1.95 |
| Cs2–Br2 | 3.828 | 1 | 0.048 | 1.88 | 1.95 |
| Cs7–Br11 | 3.834 | 1 | 0.047 | 1.92 | 1.92 |
| Cs3–Br11 | 3.867 | 1 | 0.044 | 1.89 | 1.97 |
| Cs7–Br21 | 3.882 | 1 | 0.043 | 1.94 | 1.94 |
| Cs8–Br8 | 3.883 | 1 | 0.043 | 1.90 | 1.98 |
| Cs4–Br20 | 3.885 | 1 | 0.043 | 1.90 | 1.98 |
| Cs8–Br3 | 3.908 | 1 | 0.041 | 1.95 | 1.95 |
| Cs6–Br20 | 3.909 | 1 | 0.040 | 1.92 | 1.99 |
| Cs3–Br23 | 3.911 | 1 | 0.041 | 1.92 | 1.99 |
| Cs2–Br8 | 3.912 | 1 | 0.040 | 1.92 | 2.00 |
| Cs1–Br23 | 3.915 | 1 | 0.040 | 1.92 | 2.00 |
| Cs4–Br8 | 3.924 | 1 | 0.040 | 1.92 | 2.00 |
| Cs5–Br11 | 3.925 | 1 | 0.039 | 1.92 | 2.00 |
| Cs8–Br2 | 3.927 | 1 | 0.040 | 1.92 | 2.00 |
| Cs7–Br17 | 3.938 | 1 | 0.039 | 1.93 | 2.01 |
| Cs4–Br14 | 3.950 | 1 | 0.037 | 1.94 | 2.01 |
| Cs1–Br17 | 3.951 | 1 | 0.037 | 1.94 | 2.02 |
| Cs3–Br5 | 3.964 | 1 | 0.037 | 1.94 | 2.02 |
| Cs7–Br17 | 3.972 | 1 | 0.036 | 1.95 | 2.03 |
| Cs8–Br2 | 3.979 | 1 | 0.035 | 1.95 | 2.03 |
| Cs3–Br5 | 3.980 | 1 | 0.035 | 1.95 | 2.03 |
| Cs5–Br11 | 3.982 | 1 | 0.036 | 1.95 | 2.03 |
| Cs4–Br14 | 3.988 | 1 | 0.035 | 1.95 | 2.03 |
| Cs6–Br2 | 3.988 | 1 | 0.035 | 1.95 | 2.03 |
| Cs2–Br8 | 3.989 | 1 | 0.035 | 1.95 | 2.03 |
| Cs6–Br1 | 3.991 | 1 | 0.035 | 1.96 | 2.04 |
| Cs1–Br23 | 4.010 | 1 | 0.034 | 1.96 | 2.05 |
| Cs6–Br20 | 4.014 | 1 | 0.034 | 1.97 | 2.05 |
| Cs1–Br7 | 4.028 | 1 | 0.033 | 1.97 | 2.05 |
| Cs2–Br6 | 4.092 | 1 | 0.029 | 2.01 | 2.09 |
| Cs5–Br12 | 4.095 | 1 | 0.029 | 2.01 | 2.09 |
| Cs3–Br15 | 4.118 | 1 | 0.028 | 2.02 | 2.10 |
| Cs4–Br9 | 4.157 | 1 | 0.026 | 2.04 | 2.12 |
| Cs8–Br21 | 4.170 | 1 | 0.025 | 2.04 | 2.13 |
| Cs5–Br1 | 4.195 | 1 | 0.024 | 2.06 | 2.14 |
| Cs7–Br3 | 4.245 | 1 | 0.022 | 2.08 | 2.16 |
| Cs2–Br7 | 4.279 | 1 | 0.021 | 2.10 | 2.18 |
| Cs6–Br19 | 4.301 | 1 | 0.020 | 2.11 | 2.19 |
| Cs3–Br10 | 4.306 | 1 | 0.020 | 2.11 | 2.20 |
| Cs4–Br16 | 4.312 | 1 | 0.019 | 2.11 | 2.20 |
| Cs1–Br13 | 4.369 | 1 | 0.018 | 2.14 | 2.23 |
| Cs2–Br12 | 4.412 | 1 | 0.017 | 2.16 | 2.25 |
| Cs2–Br14 | 4.422 | 1 | 0.016 | 2.17 | 2.26 |
| Cs5–Br5 | 4.456 | 1 | 0.015 | 2.18 | 2.27 |

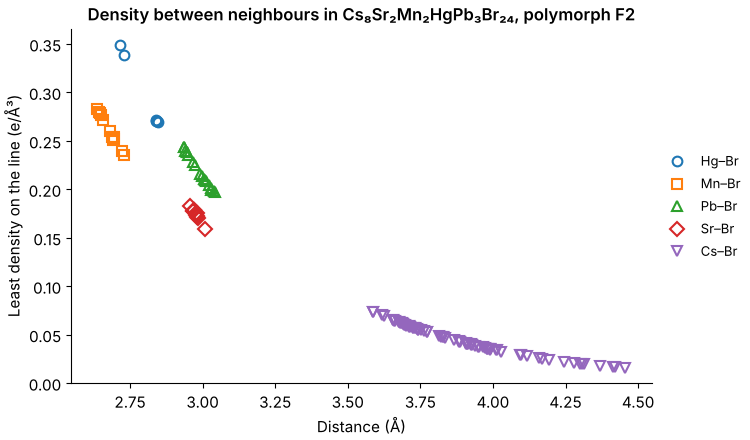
Ordering F2-60 (P1). The least electron density on the straight line between each pair of neighbours, against their distance.

This is the density in e/Å³ along the densest contact of each pair of elements, against the share of the way from the first atom to the second.

| Share | Hg–Br, 2.72 Å | Mn–Br, 2.64 Å | Pb–Br, 2.93 Å | Sr–Br, 2.96 Å | Cs–Br, 3.59 Å |
| --- | --- | --- | --- | --- | --- |
| 0.15 | 23.6 | 14.6 | 20 | 7.7 | 7.76 |
| 0.20 | 10.4 | 6.31 | 8.08 | 3.31 | 2.23 |
| 0.25 | 4.57 | 2.45 | 3.15 | 1.9 | 1.14 |
| 0.30 | 2.02 | 0.998 | 1.33 | 0.99 | 0.617 |
| 0.35 | 0.979 | 0.477 | 0.641 | 0.496 | 0.314 |
| 0.40 | 0.548 | 0.31 | 0.367 | 0.268 | 0.159 |
| 0.45 | 0.382 | 0.284 | 0.262 | 0.189 | 0.0909 |
| 0.50 | 0.35 | 0.328 | 0.247 | 0.195 | 0.0734 |
| 0.55 | 0.401 | 0.429 | 0.295 | 0.261 | 0.0921 |
| 0.60 | 0.53 | 0.599 | 0.409 | 0.389 | 0.15 |
| 0.65 | 0.753 | 0.857 | 0.611 | 0.602 | 0.269 |
| 0.70 | 1.09 | 1.22 | 0.928 | 0.927 | 0.489 |
| 0.75 | 1.66 | 1.85 | 1.41 | 1.41 | 0.87 |
| 0.80 | 3.5 | 4.02 | 2.61 | 2.57 | 1.5 |
| 0.85 | 14.2 | 16.3 | 9.66 | 9.32 | 3.71 |

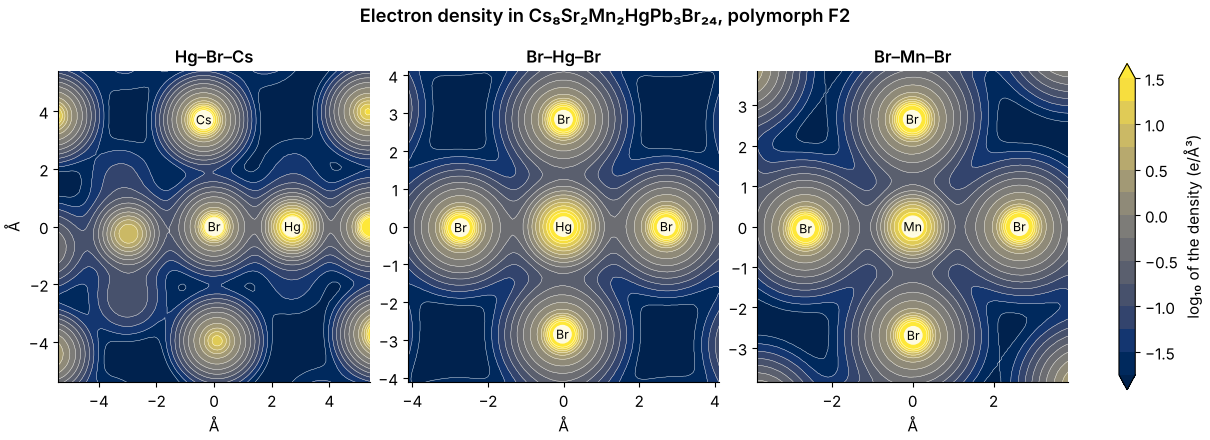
Ordering F2-60 (P1). The density of all electrons in planes through Hg–Br–Cs, Br–Hg–Br and Br–Mn–Br, with contours a quarter of a decade apart. Atoms within 0.35 Å of a plane are labelled.

The electron localisation function, ELF, is near 1 where electrons pair, 0.5 in a uniform gas, and near 0 between closed shells. It was found from the smooth valence orbitals, as the mean of the two spins', on a grid of 48×84×90 points, so it is only qualitative near a nucleus, and means nothing inside the cores. These are its values along the same lines.

| Share | Hg–Br | Mn–Br | Pb–Br | Sr–Br | Cs–Br |
| --- | --- | --- | --- | --- | --- |
| 0.25 | 0.54 | 0.58 | 0.23 | 0.88 | 0.90 |
| 0.30 | 0.45 | 0.30 | 0.38 | 0.82 | 0.87 |
| 0.35 | 0.33 | 0.13 | 0.40 | 0.56 | 0.76 |
| 0.40 | 0.22 | 0.12 | 0.27 | 0.20 | 0.41 |
| 0.45 | 0.19 | 0.28 | 0.19 | 0.08 | 0.09 |
| 0.50 | 0.27 | 0.52 | 0.26 | 0.17 | 0.05 |
| 0.55 | 0.48 | 0.71 | 0.47 | 0.50 | 0.16 |
| 0.60 | 0.70 | 0.83 | 0.70 | 0.77 | 0.54 |
| 0.65 | 0.81 | 0.87 | 0.82 | 0.85 | 0.79 |
| 0.70 | 0.84 | 0.87 | 0.86 | 0.88 | 0.87 |
| 0.75 | 0.82 | 0.85 | 0.86 | 0.87 | 0.89 |

| Pair | Mean ELF where the density is least |
| --- | --- |
| Hg–Br | 0.21 |
| Mn–Br | 0.23 |
| Pb–Br | 0.21 |
| Sr–Br | 0.09 |
| Cs–Br | 0.03 |

Its maxima above 0.6 that lie over 0.45 Å from every nucleus mark bonding pairs, lone pairs, or the closed outer shell of an anion or a cation. One this close to a heavy atom can lie inside its core. In a void with almost no density the function is unreliable. Those over 0.5 Å beyond the nearest atom's covalent radius aren't listed. This is the highest beside each site.

| Nearest site | ELF | Fractional position | Distance (Å) | Next nearest | Its distance (Å) |
| --- | --- | --- | --- | --- | --- |
| Cs7 | 0.91 | 0.438 0.179 0.900 | 0.89 | Br18 | 3.21 |
| Cs2 | 0.91 | 0.938 0.679 0.889 | 0.89 | Br9 | 3.30 |
| Cs5 | 0.91 | 0.938 0.369 0.056 | 0.88 | Br10 | 3.21 |
| Cs1 | 0.91 | 0.958 0.857 0.578 | 0.90 | Br4 | 3.19 |
| Cs4 | 0.91 | 0.458 0.369 0.578 | 0.90 | Br13 | 3.30 |
| Cs6 | 0.91 | 0.042 0.155 0.422 | 0.89 | Br14 | 3.19 |
| Cs8 | 0.91 | 0.562 0.821 0.089 | 0.93 | Br8 | 3.29 |
| Cs3 | 0.91 | 0.542 0.631 0.422 | 0.89 | Br19 | 3.34 |
| Br1 | 0.90 | 0.312 0.060 0.111 | 0.82 | Hg | 2.87 |
| Br15 | 0.90 | 0.125 0.381 0.300 | 0.84 | Cs5 | 2.83 |
| Br19 | 0.90 | 0.646 0.417 0.456 | 0.83 | Cs4 | 2.95 |
| Br7 | 0.90 | 0.667 0.940 0.900 | 0.84 | Cs7 | 2.94 |
| Br10 | 0.90 | 0.854 0.548 0.078 | 0.83 | Cs5 | 2.94 |
| Br16 | 0.90 | 0.146 0.452 0.922 | 0.86 | Cs2 | 2.90 |
| Br17 | 0.90 | 0.000 0.071 0.822 | 0.85 | Hg | 3.02 |
| Br2 | 0.90 | 0.979 0.929 0.178 | 0.87 | Hg | 3.01 |
| Br9 | 0.90 | 0.875 0.619 0.700 | 0.84 | Cs2 | 2.85 |
| Br5 | 0.90 | 0.979 0.690 0.444 | 0.85 | Cs1 | 3.00 |
| Br12 | 0.90 | 0.646 0.310 0.867 | 0.83 | Mn1 | 2.93 |
| Br14 | 0.90 | 0.021 0.310 0.556 | 0.86 | Cs6 | 2.98 |
| Br6 | 0.90 | 0.354 0.690 0.133 | 0.80 | Mn1 | 2.90 |
| Br21 | 0.90 | 0.833 0.190 0.144 | 0.87 | Cs5 | 2.96 |
| Br18 | 0.90 | 0.375 0.167 0.733 | 0.87 | Cs7 | 2.75 |
| Br24 | 0.90 | 0.625 0.833 0.267 | 0.88 | Cs8 | 2.75 |
| Br22 | 0.89 | 0.896 0.095 0.544 | 0.84 | Cs6 | 2.93 |
| Br4 | 0.89 | 0.104 0.905 0.456 | 0.85 | Cs1 | 2.91 |
| Br13 | 0.89 | 0.354 0.583 0.544 | 0.84 | Cs3 | 2.93 |
| Br11 | 0.89 | 0.396 0.357 0.100 | 0.81 | Mn1 | 2.95 |
| Br3 | 0.89 | 0.167 0.810 0.867 | 0.86 | Cs2 | 2.93 |
| Br20 | 0.89 | 0.479 0.190 0.444 | 0.85 | Cs4 | 3.05 |
| Sr1 | 0.89 | 0.542 0.702 0.700 | 0.69 | Br9 | 2.47 |
| Br8 | 0.89 | 0.625 0.619 0.878 | 0.89 | Mn1 | 2.96 |
| Sr2 | 0.89 | 0.438 0.000 0.533 | 0.68 | Br18 | 2.52 |
| Br23 | 0.89 | 0.500 0.810 0.556 | 0.85 | Sr2 | 3.03 |
| Mn1 | 0.72 | 0.458 0.488 0.978 | 0.46 | Br16 | 2.21 |
| Mn2 | 0.72 | 0.042 0.524 0.522 | 0.47 | Br13 | 2.22 |

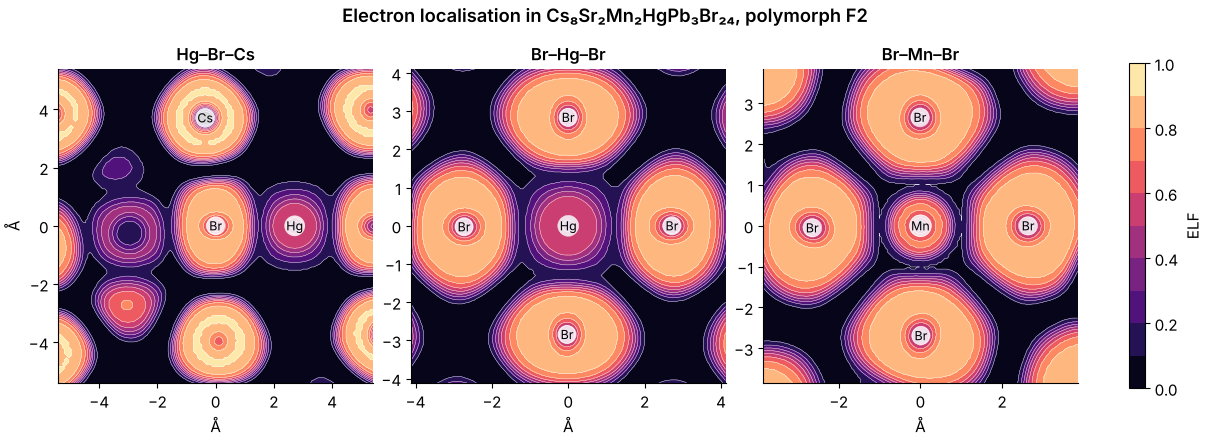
Ordering F2-60 (P1). The electron localisation function of the valence electrons in planes through Hg–Br–Cs, Br–Hg–Br and Br–Mn–Br. Atoms within 0.35 Å of a plane are labelled, and values inside their cores mean nothing. Any specks or ragged edges where the density is low are numerical noise.

VASP averages an electron's electrostatic energy in the smooth density over a small sphere round each nucleus. Between atoms of one element, a lower energy tends to bind the core electrons more tightly. It isn't a core level, which also feels exchange and correlation, and the true shape of the atom's own shells inside its sphere. So calculated core levels can split by more or less. These are VASP's values in eV, with the atoms in order of atomic number.

```
 average (electrostatic) potential at core
       1 -97.7962       2 -97.8863       3 -68.8097       4 -68.5777       5 -68.5916
       6 -68.4354       7 -68.4419       8 -68.4074       9 -68.7407      10 -68.5237
      11 -68.5205      12 -68.4512      13 -68.5506      14 -68.4053      15 -68.5120
      16 -68.4413      17 -68.5971      18 -68.4533      19 -68.5731      20 -68.4705
      21 -68.6212      22 -68.5937      23 -68.6782      24 -68.4408      25 -68.4703
      26 -68.4710      27 -64.2498      28 -64.0481      29 -76.6132      30 -76.5911
      31 -76.5679      32 -76.5806      33 -76.5830      34 -76.6000      35 -76.6106
      36 -76.6218      37 -99.4692      38 -60.3242      39 -60.2051      40 -60.2052
```

| Site | Energy at the core (eV) | Below the element's mean (eV) | Madelung potential of the Bader charges (V) | Of the nominal charges (V) |
| --- | --- | --- | --- | --- |
| Cs1 | -76.613 | +0.02 | -5.80 | -7.16 |
| Cs2 | -76.591 | 0.00 | -5.72 | -6.89 |
| Cs3 | -76.568 | -0.03 | -5.76 | -7.00 |
| Cs4 | -76.581 | -0.02 | -5.73 | -7.02 |
| Cs5 | -76.583 | -0.01 | -5.77 | -6.85 |
| Cs6 | -76.600 | 0.00 | -5.87 | -7.14 |
| Cs7 | -76.611 | +0.01 | -5.86 | -7.01 |
| Cs8 | -76.622 | +0.03 | -5.84 | -7.01 |
| Sr1 | -64.250 | +0.10 | -10.93 | -14.54 |
| Sr2 | -64.048 | -0.10 | -11.32 | -15.07 |
| Mn1 | -97.796 | -0.05 | -11.97 | -17.12 |
| Mn2 | -97.886 | +0.05 | -11.96 | -17.16 |
| Hg | -99.469 | 0.00 | -7.94 | -15.75 |
| Pb1 | -60.324 | +0.08 | -9.07 | -14.48 |
| Pb2 | -60.205 | -0.04 | -9.43 | -14.75 |
| Pb3 | -60.205 | -0.04 | -9.41 | -14.73 |
| Br1 | -68.810 | +0.28 | +4.43 | +8.48 |
| Br2 | -68.578 | +0.05 | +4.47 | +8.09 |
| Br3 | -68.592 | +0.06 | +5.48 | +8.37 |
| Br4 | -68.435 | -0.10 | +5.73 | +7.67 |
| Br5 | -68.442 | -0.09 | +5.58 | +7.94 |
| Br6 | -68.407 | -0.13 | +5.63 | +8.09 |
| Br7 | -68.741 | +0.21 | +5.12 | +8.39 |
| Br8 | -68.524 | -0.01 | +6.58 | +8.33 |
| Br9 | -68.520 | -0.01 | +6.46 | +8.23 |
| Br10 | -68.451 | -0.08 | +5.59 | +8.16 |
| Br11 | -68.551 | +0.02 | +5.85 | +8.37 |
| Br12 | -68.405 | -0.13 | +5.65 | +8.09 |
| Br13 | -68.512 | -0.02 | +6.49 | +8.26 |
| Br14 | -68.441 | -0.09 | +5.57 | +7.93 |
| Br15 | -68.597 | +0.06 | +5.68 | +8.28 |
| Br16 | -68.453 | -0.08 | +5.62 | +8.17 |
| Br17 | -68.573 | +0.04 | +4.49 | +8.10 |
| Br18 | -68.471 | -0.06 | +5.74 | +7.75 |
| Br19 | -68.621 | +0.09 | +5.69 | +8.26 |
| Br20 | -68.594 | +0.06 | +6.04 | +8.00 |
| Br21 | -68.678 | +0.15 | +4.76 | +8.46 |
| Br22 | -68.441 | -0.09 | +5.73 | +7.67 |
| Br23 | -68.470 | -0.06 | +6.82 | +7.96 |
| Br24 | -68.471 | -0.06 | +5.73 | +7.76 |

The Madelung potentials are Ewald sums over point charges at the other nuclei. A higher one binds electrons more tightly, but it leaves out the atom's own charge and the shapes of its neighbours, so it need not follow small shifts. Their energy, E = ½ Σ qV, is -3.05 eV per atom with the Bader charges and -6.23 with the nominal ones.

### Means over the orderings

The weights are scaled to add to one: 0.665, 0.185 and 0.150. The spread is the weighted standard deviation.

| Element | Bader charge (e) | Spread between orderings (e) | Volume (Å³) |
| --- | --- | --- | --- |
| Cs | +0.864 | 0.001 | 41.05 |
| Sr | +1.569 | 0.003 | 19.10 |
| Mn | +1.362 | 0.001 | 12.11 |
| Hg | +0.755 | 0.016 | 21.37 |
| Pb | +1.197 | 0.001 | 24.32 |
| Br | -0.714 | 0.000 | 40.83 |

| Pair | Distance (Å) | Least density (e/Å³) | Orderings that have it |
| --- | --- | --- | --- |
| Hg–Br | 2.831 | 0.290 | F2-1 (P-1), F2-6 (P1) and F2-60 (P1) |
| Mn–Br | 2.680 | 0.261 | F2-1 (P-1), F2-6 (P1) and F2-60 (P1) |
| Pb–Br | 2.968 | 0.227 | F2-1 (P-1), F2-6 (P1) and F2-60 (P1) |
| Sr–Br | 2.994 | 0.169 | F2-1 (P-1), F2-6 (P1) and F2-60 (P1) |
| Cs–Br | 3.876 | 0.045 | F2-1 (P-1), F2-6 (P1) and F2-60 (P1) |

## Elastic constants of Cs8Sr2Mn2HgPb3Br24, polymorph F2

The elastic tensor says how hard the crystal is to deform in each way, and so whether it is mechanically stable, how stiff a polycrystal or a film of it would be, and how fast sound travels in it. It is found here by straining the cell a little, relaxing the atoms and reading the stress.

This polymorph has several orderings, and the values are for one of them: F2-1, 40 atoms in P-1, standing for 65% of the weight at 300 K.

### The set-up

The calculations are in VASP, with the projector augmented-wave method, plane waves up to 600 eV and r²SCAN+rVV10 with a Hubbard U of 1.7 eV on Mn's d shell (fitted to HSE06's moment). The cell has 40 atoms, and its k-mesh is 3×2×2, centred on Γ. There is no spin–orbit coupling. Every distorted cell keeps that mesh and the same Fourier grids, of which the finer is 160×288×288, so that the errors of the grids cancel between cells. VASP calculates one fixed geometry at a time, which is called a point, and a quasi-Newton optimiser outside it moves the atoms between points, with a first guess at the curvatures that it corrects as it goes. The U comes from a separate calculation on this compound, and is held fixed as the cell is strained. No error bar here covers its uncertainty. The spins are in the lowest collinear order that fits this cell. A larger cell may hold a lower one. The cell's moment is 0.00 μB, and the moments within the atoms' spheres are -4.55, 4.55 μB on Mn.

The U and these settings move the minimum a little, so the cell was relaxed again, from where an earlier relaxation had ended, and then the atoms alone. The points' volumes were 1464.93, 1494.42, 1466.16, 1466.28, 1466.28, 1466.28, 1466.28, 1466.28, 1466.28 and 1466.28 Å³. The second is a deliberate change, which tests the stress against the energy. A soft crystal's stress depends strongly on where its atoms sit, so the limit on forces is 3 meV/Å, or 6 after eight points. VASP's input for the last of these points was:

```
ENCUT = 600
PREC = Normal
LASPH = True
GGA_COMPAT = False
LMAXMIX = 6
LREAL = False
ISIF = 2
ALGO = Normal
EDIFF = 2e-06
NELM = 100
NELMIN = 14
NBANDS = 215
ISMEAR = 0
SIGMA = 0.03
NGXF = 160
NGYF = 288
NGZF = 288
NGX = 50
NGY = 90
NGZ = 90
AMIX = 0.2
AMIX_MAG = 0.6
BMIX_MAG = 0.3
AMIN = 0.03
ISPIN = 2
MAGMOM = -4.351 4.351 0.0 0.0 0.0 0.0 0.0 0.0 0.0 0.0 0.0 0.0 0.0 0.0 0.0 0.0 0.0 0.0 0.0 0.0 0.0 0.0 0.0 0.0 0.0 0.0 0.0 0.0 0.0 0.0 0.0 0.0 0.0 0.0 0.0 0.0 0.0 0.0 0.0 0.0
LDAU = True
LDAUTYPE = 2
LDAUL = 2 -1 -1 -1 -1 -1
LDAUU = 1.7 0.0 0.0 0.0 0.0 0.0
LDAUJ = 0 0 0 0 0 0
METAGGA = R2SCAN
LUSE_VDW = True
IVDW_NL = 2
BPARAM = 11.95
CPARAM = 0.0093
```

At the first point the electrons settled in these cycles, whose columns are the step, the energy in eV, its change, the change of the band energy, the number of evaluations, and the residuals of the orbitals and of the density:

```
DAV:   1     0.524328393900E+04    0.52433E+04   -0.15132E+05  7680   0.172E+03
DAV:   2     0.255302571880E+03   -0.49880E+04   -0.47960E+04 11760   0.676E+02
DAV:   3    -0.847557333340E+03   -0.11029E+04   -0.10602E+04 13575   0.339E+02
DAV:   4    -0.968054639280E+03   -0.12050E+03   -0.11881E+03 13800   0.111E+02
DAV:   5    -0.976934036280E+03   -0.88794E+01   -0.87827E+01 13065   0.326E+01
DAV:   6    -0.977868035551E+03   -0.93400E+00   -0.92578E+00 12630   0.110E+01    0.368E+01
DAV:   7    -0.877525467499E+03    0.10034E+03   -0.91532E+01 12585   0.565E+01    0.228E+01
DAV:   8    -0.877352017164E+03    0.17345E+00   -0.66894E+00 14205   0.154E+01    0.182E+01
DAV:   9    -0.875679082555E+03    0.16729E+01   -0.73383E+00 13185   0.130E+01    0.104E+01
DAV:  10    -0.875932719377E+03   -0.25364E+00   -0.38787E+00 12585   0.552E+00    0.662E+00
DAV:  11    -0.876063749940E+03   -0.13103E+00   -0.37554E-01 13590   0.322E+00    0.384E+00
DAV:  12    -0.875998492442E+03    0.65257E-01   -0.28252E-01 13335   0.202E+00    0.142E+00
DAV:  13    -0.876001931801E+03   -0.34394E-02   -0.76272E-02 12375   0.741E-01    0.558E-01
DAV:  14    -0.876000549692E+03    0.13821E-02   -0.14979E-02 13200   0.944E-01    0.255E-01
DAV:  15    -0.876001442691E+03   -0.89300E-03   -0.27892E-03 11880   0.293E-01    0.126E-01
DAV:  16    -0.876001697405E+03   -0.25471E-03   -0.91973E-04 13080   0.262E-01    0.113E-01
DAV:  17    -0.876001625473E+03    0.71931E-04   -0.30243E-04 11985   0.784E-02    0.446E-02
DAV:  18    -0.876001608354E+03    0.17119E-04   -0.22651E-04 12795   0.141E-01    0.267E-02
DAV:  19    -0.876001652976E+03   -0.44622E-04   -0.39198E-05 11475   0.382E-02    0.196E-02
DAV:  20    -0.876001675307E+03   -0.22331E-04   -0.20952E-05 10230   0.504E-02    0.101E-02
DAV:  21    -0.876001672518E+03    0.27893E-05   -0.32805E-06  6345   0.160E-02    0.515E-03
DAV:  22    -0.876001673085E+03   -0.56708E-06   -0.60329E-06  7395   0.191E-02
```

For each point the next listing has VASP's last cycle, its energy in eV and its stress, and then the largest force. The stress is in kbar, in the order xx, yy, zz, xy, yz, zx, and is positive in compression. Below, stresses are multiplied by −0.1, to be in GPa and positive in tension, and are put in the order xx, yy, zz, yz, xz, xy.

```
point 1
DAV:  22    -0.876001673085E+03   -0.56708E-06   -0.60329E-06  7395   0.191E-02
   1 F= -.87600167E+03 E0= -.87600167E+03  d E =-.876770E-16  mag=     0.0000
  in kB      -0.34693     0.38845    -0.07797     0.06660     0.40918    -0.04779
  largest force 109.4 meV/Å
point 2
DAV:  12    -0.875967598236E+03    0.56702E-07   -0.17643E-05 11040   0.300E-02
   1 F= -.87596760E+03 E0= -.87596760E+03  d E =-.209906E-15  mag=     0.0000
  in kB      -4.61595    -3.88779    -4.33827     0.06180     0.38815    -0.04612
  largest force 98.0 meV/Å
point 3
DAV:  13    -0.876009180860E+03   -0.58138E-06   -0.83446E-06  8430   0.440E-02
   1 F= -.87600918E+03 E0= -.87600918E+03  d E =-.125469E-11  mag=     0.0000
  in kB      -0.50147    -0.43020    -0.47516     0.00017     0.05204    -0.00035
  largest force 15.5 meV/Å
point 4
DAV:   8    -0.876009361286E+03   -0.82087E-07   -0.22235E-06  6060   0.942E-03
   1 F= -.87600936E+03 E0= -.87600936E+03  d E =-.117491E-10  mag=    -0.0000
  in kB      -0.53153    -0.53944    -0.54131    -0.00206    -0.01211     0.00140
  largest force 3.9 meV/Å
point 5
DAV:   5    -0.876009361572E+03   -0.85318E-07   -0.41259E-07  4320   0.689E-03
   1 F= -.87600936E+03 E0= -.87600936E+03  d E =-.314437-141  mag=    -0.0000
  in kB      -0.51244    -0.51001    -0.52217    -0.00282    -0.00596     0.00038
  largest force 3.3 meV/Å
point 6
DAV:   7    -0.876009338362E+03   -0.86988E-06   -0.29773E-06  6780   0.101E-02
   1 F= -.87600934E+03 E0= -.87600934E+03  d E =-.348825-139  mag=     0.0000
  in kB      -0.50272    -0.53279    -0.51036    -0.01363    -0.01325    -0.00556
  largest force 3.1 meV/Å
point 7
DAV:   6    -0.876009382284E+03   -0.55142E-06   -0.68890E-06  7770   0.103E-02
   1 F= -.87600938E+03 E0= -.87600938E+03  d E =-.116805-137  mag=    -0.0000
  in kB      -0.50106    -0.52167    -0.51809    -0.01378    -0.01486    -0.00402
  largest force 3.7 meV/Å
point 8
DAV:   8    -0.876009059218E+03   -0.18550E-06   -0.66879E-06  7545   0.121E-02
   1 F= -.87600906E+03 E0= -.87600906E+03  d E =-.888995-136  mag=     0.0000
  in kB      -0.50740    -0.47416    -0.54935    -0.02764    -0.01152    -0.00775
  largest force 10.6 meV/Å
point 9
DAV:  14    -0.876009416436E+03    0.28941E-06   -0.32877E-07  4290   0.486E-03
   1 F= -.87600942E+03 E0= -.87600942E+03  d E =-.369167-134  mag=    -0.0000
  in kB      -0.50887    -0.51967    -0.52556    -0.02113    -0.00946    -0.00980
  largest force 1.8 meV/Å
point 10
DAV:  14    -0.876009416724E+03   -0.64392E-08   -0.91485E-09  4170   0.122E-03
   1 F= -.87600942E+03 E0= -.87600942E+03  d E =-.113295-132  mag=     0.0000
  in kB      -0.50543    -0.51621    -0.52229    -0.02082    -0.00951    -0.00954
  largest force 1.6 meV/Å
```

The last point's cell, and its atoms' positions in Å and forces in eV/Å, follow. The atoms are in the order 2 Mn, 24 Br, 2 Sr, 8 Cs, 1 Hg and 3 Pb.

```
  volume of cell :     1466.28
      direct lattice vectors                 reciprocal lattice vectors
     7.986081643  0.002535598 -0.001692629     0.125217859 -0.000048926 -0.000044790
     0.005474820 13.994177660  0.019482125    -0.000028299  0.071495082 -0.026420000
     0.006590750  4.850831184 13.126812539     0.000016188 -0.000106116  0.076219161

 POSITION                                       TOTAL-FORCE (eV/Angst)
 -----------------------------------------------------------------------------------
      3.99458     11.74133      3.25041         0.000329     -0.001284     -0.000981
      4.00357      7.10622      9.89419        -0.000329      0.001284      0.000981
      5.91042      6.04054     11.41619        -0.000009      0.000016     -0.000030
      0.01359     16.70482     11.65750        -0.000318     -0.000398      0.000232
      5.91935     12.79427      1.74458        -0.000288      0.000295     -0.000104
      6.64145     15.65055      7.70868        -0.000057      0.000072     -0.000033
      0.00857     11.83334      8.24451        -0.000310      0.000025      0.000604
      5.36746     13.40846     11.00489         0.000081      0.000522      0.000382
      2.08773     12.80700      1.72841         0.000009     -0.000016      0.000030
      3.98614      9.48781      1.76423        -0.000044     -0.000114     -0.000147
      2.09600     10.62728      4.83913         0.000050      0.000285      0.000259
      1.36295     12.63333     12.01728        -0.000055      0.000365      0.000431
      4.01201      9.35973     11.38038         0.000044      0.000114      0.000147
      2.63069      5.43909      2.13971        -0.000081     -0.000522     -0.000382
      5.86923     10.61341      4.85978         0.000357      0.000353     -0.000122
      7.98958      7.01421      4.90009         0.000310     -0.000025     -0.000604
      5.90214      8.22027      8.30548        -0.000050     -0.000285     -0.000259
      6.63520      6.21421      1.12732         0.000055     -0.000365     -0.000431
      7.98456      2.14272      1.48710         0.000318      0.000398     -0.000232
      5.36050      3.88148      4.35869        -0.000048     -0.000167      0.000004
      2.12892      8.23414      8.28482        -0.000357     -0.000353      0.000122
      4.00992      4.94016      8.28405        -0.000115     -0.000621     -0.000070
      2.07880      6.05327     11.40002         0.000288     -0.000295      0.000104
      1.35669      3.19699      5.43592         0.000057     -0.000072      0.000033
      3.98823     13.90739      4.86055         0.000115      0.000621      0.000070
      2.63765     14.96607      8.78591         0.000048      0.000167     -0.000004
      3.99578      6.99836      0.00889        -0.000000      0.000000     -0.000000
      3.99634      2.42668      6.56256        -0.000000      0.000000      0.000000
      7.97504     13.84019      4.75199         0.000428      0.000571     -0.000482
      7.97695      9.60860      1.79759         0.000020     -0.000108     -0.000835
      3.99844     11.59221      8.08418        -0.000033      0.000585      0.000153
      3.99971      7.25534      5.06042         0.000033     -0.000585     -0.000153
      0.02120      9.23894     11.34701        -0.000020      0.000108      0.000835
      0.02311      5.00736      8.39261        -0.000428     -0.000571      0.000482
      3.99200      2.06833      1.43961         0.000157      0.000153      0.000085
      4.00615     16.77921     11.70499        -0.000157     -0.000153     -0.000085
      0.00000      0.00000      0.00000        -0.000000      0.000000      0.000000
      0.00912     14.20564      9.90897         0.000135      0.000558      0.001144
      0.00603      9.42250      6.57315        -0.000000      0.000000      0.000000
      7.98903      4.64190      3.23563        -0.000135     -0.000558     -0.001144
 -----------------------------------------------------------------------------------
    total drift:                                0.000000     -0.000000     -0.000000
```

This is the unstrained structure of polymorph F2. Reduced by its symmetry, with the conventional cell in Å and degrees and one atom of each site, it is:

```
P-1; a 7.986, b 13.994, c 13.994, α 69.6, β 90.0, γ 90.0
Cs 2i 0.998 0.864 0.361
Cs 2i 0.998 0.639 0.136
Cs 2i 0.500 0.615 0.615
Cs 2i 0.500 0.110 0.110
Sr 1e 0.500 0.500 0.000
Sr 1f 0.500 0.000 0.500
Mn 2i 0.499 0.753 0.247
Hg 1a 0.000 0.000 0.000
Pb 2i 0.000 0.754 0.754
Pb 1g 0.000 0.500 0.500
Br 2i 0.739 0.130 0.870
Br 2i 0.000 0.886 0.887
Br 2i 0.741 0.868 0.132
Br 2i 0.831 0.915 0.586
Br 2i 0.000 0.628 0.627
Br 2i 0.671 0.668 0.837
Br 2i 0.499 0.632 0.134
Br 2i 0.262 0.632 0.368
Br 2i 0.170 0.586 0.915
Br 2i 0.734 0.630 0.369
Br 2i 0.671 0.162 0.332
Br 2i 0.502 0.134 0.631
Cs has 10 Br at 3.69–4.04 Å; Sr has 6 Br at 2.97–3.05 Å; Mn has 6 Br at 2.66–2.72 Å; Hg has 6 Br at 2.61–2.95 Å; Pb has 6 Br at 2.90–3.05 Å.
```

Tensors and directions refer to the frame that has x along a and y along b. In it the conventional cell's vectors, in Å, are:

```
a = 7.9861 0.0025 -0.0017
b = 0.0055 13.9942 0.0195
c = 0.0066 4.8508 13.1268
```

### The strained cells

Hooke's law in Voigt's notation is σ = C ε, where the indices 1 to 6 stand for xx, yy, zz, yz, xz and xy, and a shear is the engineering strain, twice the tensor's entry. The symmetry of this cell leaves 21 independent constants. Each strain gives six stresses, and 6 strains fix them all. Each is taken with both signs, and half the difference of the two stresses is used, which cancels the stress at rest and the term of second order. In each run the first point has the atoms carried along by the strain, and the later ones relax them at a fixed cell. The last geometry is calculated again, from its own orbitals, since the stress settles later than the energy. The forces' change between such repeats is their noise, and can take them a little over the limit.

Strain 1 is ε₁ = 1%.

```
point 1
DAV:  21    -0.875991643348E+03    0.16306E-05   -0.37367E-06  6525   0.209E-02
   1 F= -.87599164E+03 E0= -.87599164E+03  d E =-.179060E-17  mag=     0.0000
  in kB      -4.66369    -2.06581    -2.33019    -0.03376     0.34072     0.00544
  largest force 56.9 meV/Å
point 2
DAV:  10    -0.875995852467E+03   -0.11699E-05   -0.11523E-06  5730   0.808E-03
   1 F= -.87599585E+03 E0= -.87599585E+03  d E =-.223239E-13  mag=    -0.0000
  in kB      -3.69452    -2.06387    -2.20908    -0.01891     0.19660    -0.02876
  largest force 6.6 meV/Å
point 3
DAV:   8    -0.875995884509E+03   -0.61314E-07   -0.83910E-07  5760   0.114E-02
   1 F= -.87599588E+03 E0= -.87599588E+03  d E =-.806535E-13  mag=    -0.0000
  in kB      -3.70624    -2.04272    -2.19142    -0.02469     0.19095    -0.02728
  largest force 4.3 meV/Å
point 4
DAV:   5    -0.875995896457E+03    0.56346E-06   -0.97687E-06  9150   0.126E-02
   1 F= -.87599590E+03 E0= -.87599590E+03  d E =-.199104E-12  mag=    -0.0000
  in kB      -3.72855    -2.04709    -2.19564    -0.02511     0.19380    -0.02460
  largest force 7.5 meV/Å
point 5
DAV:  14    -0.875995893023E+03    0.41327E-07   -0.10315E-07  4215   0.326E-03
   1 F= -.87599589E+03 E0= -.87599589E+03  d E =-.205455E-11  mag=     0.0000
  in kB      -3.72950    -2.03990    -2.18486    -0.02759     0.19718    -0.02280
  largest force 2.7 meV/Å
point 6
DAV:  14    -0.875995893043E+03   -0.56025E-09   -0.86666E-09  4140   0.108E-03
   1 F= -.87599589E+03 E0= -.87599589E+03  d E =-.353179-142  mag=    -0.0000
  in kB      -3.72959    -2.03990    -2.18498    -0.02773     0.19725    -0.02257
  largest force 2.3 meV/Å
```

The last point's cell, positions and forces are:

```
  volume of cell :     1480.94
      direct lattice vectors                 reciprocal lattice vectors
     8.065942400  0.002535600 -0.001692600     0.123978080 -0.000048925 -0.000044791
     0.005529500 13.994177700  0.019482100    -0.000028019  0.071495081 -0.026420000
     0.006656700  4.850831200 13.126812500     0.000016028 -0.000106115  0.076219161

 POSITION                                       TOTAL-FORCE (eV/Angst)
 -----------------------------------------------------------------------------------
      4.03379     11.73916      3.25437        -0.001057     -0.001997     -0.000165
      4.04434      7.10838      9.89023         0.001057      0.001997      0.000165
      5.96157      6.04475     11.41161         0.000535      0.000040      0.000054
      0.01271     16.71459     11.66429         0.000066     -0.000019     -0.000353
      5.96957     12.79134      1.74825        -0.000812     -0.000038     -0.000109
      6.69178     15.65064      7.71626        -0.000168     -0.000183     -0.000269
      0.00786     11.83347      8.25018         0.000054      0.000024      0.000013
      5.43912     13.41216     11.01375         0.000195      0.000369     -0.000143
      2.11656     12.80280      1.73299        -0.000535     -0.000040     -0.000054
      4.02732      9.48212      1.77518        -0.000313      0.000282      0.000243
      2.12006     10.62379      4.84863        -0.000360      0.000341     -0.000276
      1.39256     12.64319     12.01734         0.000090     -0.000103     -0.000021
      4.05081      9.36543     11.36942         0.000313     -0.000282     -0.000243
      2.63901      5.43539      2.13086        -0.000195     -0.000369      0.000143
      5.92764     10.61102      4.86708        -0.000667     -0.000288      0.000487
      8.07027      7.01408      4.89442        -0.000054     -0.000024     -0.000013
      5.95807      8.22375      8.29598         0.000360     -0.000341      0.000276
      6.68557      6.20435      1.12726        -0.000090      0.000103      0.000021
      8.06542      2.13295      1.48031        -0.000066      0.000019      0.000353
      5.43279      3.87429      4.36007         0.000320      0.000000     -0.000276
      2.15049      8.23652      8.27752         0.000667      0.000288     -0.000487
      4.04866      4.94539      8.27806         0.000326     -0.000075      0.000294
      2.10856      6.05621     11.39635         0.000812      0.000038      0.000109
      1.38634      3.19691      5.42834         0.000168      0.000183      0.000269
      4.02947     13.90215      4.86654        -0.000326      0.000075     -0.000294
      2.64534     14.97326      8.78453        -0.000320     -0.000000      0.000276
      4.03574      6.99836      0.00889        -0.000000     -0.000000      0.000000
      4.03630      2.42668      6.56256        -0.000000     -0.000000      0.000000
      8.05282     13.83901      4.75192         0.000085      0.000096     -0.000055
      8.05328      9.60856      1.80061         0.000135     -0.000034     -0.000243
      4.03869     11.59448      8.08686        -0.000051     -0.000436     -0.000464
      4.03943      7.25306      5.05774         0.000051      0.000436      0.000464
      0.02484      9.23898     11.34399        -0.000135      0.000034      0.000243
      0.02530      5.00853      8.39268        -0.000085     -0.000096      0.000055
      4.03299      2.06474      1.43721         0.000025     -0.000057     -0.000069
      4.04514     16.78280     11.70739        -0.000025      0.000057      0.000069
      0.00000      0.00000      0.00000        -0.000000     -0.000000      0.000000
      8.07497     14.20731      9.90709         0.000144     -0.000010      0.000606
      0.00609      9.42250      6.57315        -0.000000     -0.000000      0.000000
      0.00316      4.64023      3.23751        -0.000144      0.000010     -0.000606
 -----------------------------------------------------------------------------------
    total drift:                                0.000000     -0.000000     -0.000000
```

Strain 1 reversed is ε₁ = −1%.

```
point 1
DAV:  22    -0.875987855244E+03    0.92171E-06   -0.69782E-06  8010   0.252E-02
   1 F= -.87598786E+03 E0= -.87598786E+03  d E =-.133440E-16  mag=    -0.0000
  in kB       3.97995     1.10618     1.38868    -0.00481    -0.40106    -0.02899
  largest force 64.1 meV/Å
point 2
DAV:  10    -0.875992178745E+03    0.18204E-05   -0.12663E-06  5760   0.762E-03
   1 F= -.87599218E+03 E0= -.87599218E+03  d E =-.216781E-12  mag=    -0.0000
  in kB       2.93266     1.12699     1.29414    -0.03444    -0.24255    -0.00273
  largest force 5.9 meV/Å
point 3
DAV:   8    -0.875992216074E+03    0.78914E-06   -0.79737E-07  5355   0.112E-02
   1 F= -.87599222E+03 E0= -.87599222E+03  d E =-.303811E-11  mag=    -0.0000
  in kB       2.92484     1.11796     1.29778    -0.03590    -0.25276    -0.00548
  largest force 3.6 meV/Å
point 4
DAV:   5    -0.875992229025E+03    0.18220E-06   -0.54420E-06  7950   0.110E-02
   1 F= -.87599223E+03 E0= -.87599223E+03  d E =-.746464E-11  mag=     0.0000
  in kB       2.95966     1.12096     1.31294    -0.03607    -0.25960    -0.00611
  largest force 3.9 meV/Å
point 5
DAV:  14    -0.875992235789E+03   -0.67012E-08   -0.14327E-07  4290   0.381E-03
   1 F= -.87599224E+03 E0= -.87599224E+03  d E =-.301280-141  mag=     0.0000
  in kB       2.97152     1.10443     1.29697    -0.03916    -0.26233    -0.00849
  largest force 2.2 meV/Å
point 6
DAV:  14    -0.875992235839E+03   -0.13097E-08   -0.16690E-08  4230   0.134E-03
   1 F= -.87599224E+03 E0= -.87599224E+03  d E =-.542494-138  mag=    -0.0000
  in kB       2.97219     1.10486     1.29734    -0.03941    -0.26246    -0.00868
  largest force 1.9 meV/Å
```

The last point's cell, positions and forces are:

```
  volume of cell :     1451.62
      direct lattice vectors                 reciprocal lattice vectors
     7.906220800  0.002535600 -0.001692600     0.126482687 -0.000048926 -0.000044790
     0.005420100 13.994177700  0.019482100    -0.000028585  0.071495081 -0.026420000
     0.006524900  4.850831200 13.126812500     0.000016351 -0.000106115  0.076219161

 POSITION                                       TOTAL-FORCE (eV/Angst)
 -----------------------------------------------------------------------------------
      3.95533     11.74413      3.24663        -0.000724     -0.001734     -0.000401
      3.96284      7.10342      9.89798         0.000724      0.001734      0.000401
      5.85797      6.03806     11.42166         0.001056     -0.000320      0.000692
      0.01232     16.69501     11.65037        -0.000082      0.000671      0.000186
      5.86813     12.79716      1.73982         0.000968      0.000095     -0.000499
      6.59052     15.64661      7.70034         0.000341      0.000217      0.000328
      7.91368     11.83040      8.24498        -0.000024      0.000126     -0.000032
      5.29542     13.40700     10.99859        -0.000619     -0.000247      0.000218
      2.06020     12.80948      1.72294        -0.001056      0.000320     -0.000692
      3.94574      9.49131      1.75715         0.000399     -0.000243     -0.000176
      2.07274     10.63458      4.83330        -0.000408      0.000254     -0.000547
      1.33371     12.62691     12.01925        -0.000506      0.000384      0.000236
      3.97242      9.35623     11.38746        -0.000399      0.000243      0.000176
      2.62274      5.44055      2.14601         0.000619      0.000247     -0.000218
      5.81304     10.62039      4.85357         0.000489      0.000377     -0.000755
      0.00448      7.01714      4.89962         0.000024     -0.000126      0.000032
      5.84542      8.21297      8.31130         0.000408     -0.000254      0.000547
      6.58445      6.22064      1.12535         0.000506     -0.000384     -0.000236
      7.90585      2.15253      1.49423         0.000082     -0.000671     -0.000186
      5.28984      3.89068      4.36005        -0.000487     -0.000399      0.000425
      2.10513      8.22715      8.29104        -0.000489     -0.000377      0.000755
      3.97065      4.93150      8.29343        -0.000493     -0.000343     -0.000149
      2.05003      6.05038     11.40478        -0.000968     -0.000095      0.000499
      1.32765      3.20093      5.44426        -0.000341     -0.000217     -0.000328
      3.94751     13.91604      4.85117         0.000493      0.000343      0.000149
      2.62833     14.95686      8.78456         0.000487      0.000399     -0.000425
      3.95582      6.99836      0.00889        -0.000000     -0.000000     -0.000000
      3.95637      2.42668      6.56256         0.000000     -0.000000     -0.000000
      7.89806     13.84452      4.74988         0.000389     -0.000293      0.000527
      7.89835      9.60903      1.79403         0.000214     -0.000651      0.000570
      3.95924     11.58875      8.08201        -0.000312      0.001404      0.001088
      3.95893      7.25880      5.06259         0.000312     -0.001404     -0.001088
      0.01982      9.23852     11.35057        -0.000214      0.000651     -0.000570
      0.02010      5.00303      8.39472        -0.000389      0.000293     -0.000527
      3.95332      2.07254      1.44278        -0.000015     -0.000217     -0.000121
      3.96484     16.77500     11.70182         0.000015      0.000217      0.000121
      0.00000      0.00000      0.00000         0.000000     -0.000000     -0.000000
      7.91469     14.20835      9.90813         0.001161      0.000504      0.000509
      0.00597      9.42250      6.57315        -0.000000     -0.000000     -0.000000
      0.00347      4.63919      3.23647        -0.001161     -0.000504     -0.000509
 -----------------------------------------------------------------------------------
    total drift:                               -0.000000     -0.000000     -0.000000
```

Strain 2 is ε₂ = 1%.

```
point 1
DAV:  21    -0.875990613298E+03   -0.56771E-06   -0.53767E-06  7170   0.269E-02
   1 F= -.87599061E+03 E0= -.87599061E+03  d E =-.105676E-17  mag=     0.0000
  in kB      -2.06119    -4.84326    -2.53279    -0.01648    -0.56033    -0.01706
  largest force 42.1 meV/Å
point 2
DAV:  10    -0.875992468822E+03    0.26499E-06   -0.45975E-06  6975   0.968E-03
   1 F= -.87599247E+03 E0= -.87599247E+03  d E =-.477059E-16  mag=    -0.0000
  in kB      -2.04195    -4.37675    -2.57271    -0.03529    -0.73430    -0.02967
  largest force 3.8 meV/Å
point 3
DAV:   8    -0.875992643899E+03    0.47647E-06   -0.25243E-06  5940   0.850E-03
   1 F= -.87599264E+03 E0= -.87599264E+03  d E =-.178761E-15  mag=     0.0000
  in kB      -2.03501    -4.36340    -2.56655    -0.03161    -0.74087    -0.01641
  largest force 4.9 meV/Å
point 4
DAV:   6    -0.875992622259E+03   -0.11476E-06   -0.10125E-05  8685   0.151E-02
   1 F= -.87599262E+03 E0= -.87599262E+03  d E =-.391849E-15  mag=    -0.0000
  in kB      -2.03421    -4.39532    -2.56658    -0.03439    -0.73375    -0.01651
  largest force 2.6 meV/Å
point 5
DAV:  14    -0.875992641972E+03   -0.11700E-07   -0.19702E-07  4230   0.503E-03
   1 F= -.87599264E+03 E0= -.87599264E+03  d E =-.233473E-14  mag=     0.0000
  in kB      -2.02096    -4.40497    -2.55726    -0.03276    -0.73051    -0.01361
  largest force 5.5 meV/Å
point 6
DAV:  14    -0.875992662359E+03   -0.50044E-07   -0.11967E-07  4260   0.393E-03
   1 F= -.87599266E+03 E0= -.87599266E+03  d E =-.254461E-13  mag=    -0.0000
  in kB      -2.02351    -4.39641    -2.56017    -0.03524    -0.73444    -0.01500
  largest force 2.6 meV/Å
point 7
DAV:  14    -0.875992688677E+03   -0.12384E-07   -0.14207E-07  4260   0.414E-03
   1 F= -.87599269E+03 E0= -.87599269E+03  d E =-.426683E-12  mag=    -0.0000
  in kB      -2.03171    -4.37414    -2.57606    -0.03999    -0.74124    -0.01754
  largest force 2.4 meV/Å
point 8
DAV:  14    -0.875992688717E+03    0.47075E-08   -0.14136E-08  4230   0.131E-03
   1 F= -.87599269E+03 E0= -.87599269E+03  d E =-.115927E-10  mag=    -0.0000
  in kB      -2.03122    -4.37321    -2.57613    -0.03992    -0.74142    -0.01755
  largest force 1.4 meV/Å
```

The last point's cell, positions and forces are:

```
  volume of cell :     1480.94
      direct lattice vectors                 reciprocal lattice vectors
     7.986081600  0.002561000 -0.001692600     0.125217860 -0.000048441 -0.000044791
     0.005474800 14.134119500  0.019482100    -0.000028300  0.070787209 -0.026420000
     0.006590800  4.899339500 13.126812500     0.000016188 -0.000105065  0.076219161

 POSITION                                       TOTAL-FORCE (eV/Angst)
 -----------------------------------------------------------------------------------
      3.99453     11.85595      3.25051        -0.000782     -0.000367     -0.000670
      4.00361      7.18007      9.89409         0.000782      0.000367      0.000670
      5.91032      6.10430     11.41532        -0.000730     -0.000695     -0.000538
      0.02455     16.89325     11.64149         0.000579     -0.001278     -0.000064
      5.91903     12.90863      1.73860        -0.000702     -0.000062      0.000003
      6.64248     15.82021      7.72383        -0.000254      0.000129     -0.000160
      7.97061     11.95346      8.24184        -0.000192     -0.000243      0.000126
      5.36579     13.56002     11.02053         0.000118      0.000391     -0.000280
      2.08782     12.93172      1.72928         0.000730      0.000695      0.000538
      3.97183      9.58547      1.75977        -0.000452     -0.000693      0.000131
      2.09483     10.74540      4.84528        -0.000267     -0.000263      0.000482
      1.36142     12.74506     12.00423         0.000530     -0.000319      0.000024
      4.02632      9.45055     11.38483         0.000452      0.000693     -0.000131
      2.63236      5.47600      2.12407        -0.000118     -0.000391      0.000280
      5.87000     10.71568      4.85524         0.000110     -0.000937     -0.000156
      0.02753      7.08256      4.90276         0.000192      0.000243     -0.000126
      5.90332      8.29062      8.29933         0.000267      0.000263     -0.000482
      6.63673      6.29096      1.14038        -0.000530      0.000319     -0.000024
      7.97359      2.14277      1.50311        -0.000579      0.001278      0.000064
      5.36102      3.93261      4.36997         0.000464     -0.000261     -0.000283
      2.12814      8.32034      8.28936        -0.000110      0.000937      0.000156
      3.99605      4.99454      8.27924        -0.000620     -0.000610      0.000486
      2.07912      6.12739     11.40601         0.000702      0.000062     -0.000003
      1.35567      3.21581      5.42077         0.000254     -0.000129      0.000160
      4.00210     14.04148      4.86537         0.000620      0.000610     -0.000486
      2.63713     15.10341      8.77463        -0.000464      0.000261      0.000283
      3.99578      7.06834      0.00889        -0.000000      0.000000      0.000000
      3.99634      2.45095      6.56256        -0.000000      0.000000     -0.000000
      7.97663     13.97244      4.76271        -0.000007     -0.000046     -0.000348
      7.97490      9.71445      1.78004        -0.000582      0.000087      0.000592
      3.99535     11.70647      8.09568        -0.000435     -0.000284     -0.000338
      4.00280      7.32955      5.04892         0.000435      0.000284      0.000338
      0.02324      9.32157     11.36456         0.000582     -0.000087     -0.000592
      0.02152      5.06358      8.38189         0.000007      0.000046      0.000348
      3.98859      2.07632      1.45478         0.000050     -0.000493      0.000112
      4.00956     16.95970     11.68982        -0.000050      0.000493     -0.000112
      0.00000      0.00000      0.00000        -0.000000      0.000000      0.000000
      7.99451     14.34470      9.90661        -0.000265      0.000439     -0.001210
      0.00603      9.51673      6.57315        -0.000000      0.000000     -0.000000
      0.00363      4.69132      3.23799         0.000265     -0.000439      0.001210
 -----------------------------------------------------------------------------------
    total drift:                               -0.000000     -0.000000     -0.000000
```

Strain 2 reversed is ε₂ = −1%.

```
point 1
DAV:  21    -0.875987220118E+03    0.30098E-06   -0.10010E-05  8550   0.278E-02
   1 F= -.87598722E+03 E0= -.87598722E+03  d E =-.882518E-15  mag=    -0.0000
  in kB       1.07653     4.09887     1.59558    -0.02563     0.65710    -0.00072
  largest force 48.0 meV/Å
point 2
DAV:   9    -0.875989242684E+03   -0.11278E-07   -0.17623E-05  9840   0.111E-02
   1 F= -.87598924E+03 E0= -.87598924E+03  d E =-.269610E-12  mag=     0.0000
  in kB       1.12300     3.59603     1.74163     0.00483     0.80931     0.00967
  largest force 7.4 meV/Å
point 3
DAV:   7    -0.875989457811E+03   -0.88572E-06   -0.17585E-05  9105   0.153E-02
   1 F= -.87598946E+03 E0= -.87598946E+03  d E =-.514003-143  mag=    -0.0000
  in kB       1.12503     3.63162     1.68296    -0.02139     0.80811    -0.00474
  largest force 4.6 meV/Å
point 4
DAV:   7    -0.875989636266E+03   -0.18955E-05   -0.70935E-06  8010   0.100E-02
   1 F= -.87598964E+03 E0= -.87598964E+03  d E =-.370987-139  mag=     0.0000
  in kB       1.12260     3.61788     1.71299    -0.02640     0.80947    -0.00649
  largest force 2.7 meV/Å
point 5
DAV:  14    -0.875989824979E+03   -0.14974E-07   -0.15277E-07  4335   0.471E-03
   1 F= -.87598982E+03 E0= -.87598982E+03  d E =-.309542-133  mag=    -0.0000
  in kB       1.12175     3.54495     1.76961    -0.03742     0.82265    -0.01632
  largest force 4.1 meV/Å
point 6
DAV:  14    -0.875989862954E+03   -0.24789E-07   -0.23659E-07  4230   0.523E-03
   1 F= -.87598986E+03 E0= -.87598986E+03  d E =-.137047-129  mag=    -0.0000
  in kB       1.13247     3.51655     1.78947    -0.03570     0.82739    -0.01634
  largest force 3.3 meV/Å
point 7
DAV:  14    -0.875989851648E+03   -0.63446E-07   -0.11438E-07  4260   0.377E-03
   1 F= -.87598985E+03 E0= -.87598985E+03  d E =-.292637-127  mag=    -0.0000
  in kB       1.13367     3.52157     1.78387    -0.03468     0.82572    -0.01347
  largest force 0.9 meV/Å
point 8
DAV:  14    -0.875989851631E+03   -0.14174E-07   -0.10241E-08  4260   0.113E-03
   1 F= -.87598985E+03 E0= -.87598985E+03  d E =-.418884-126  mag=    -0.0000
  in kB       1.13127     3.51961     1.78105    -0.03458     0.82551    -0.01343
  largest force 0.9 meV/Å
```

The last point's cell, positions and forces are:

```
  volume of cell :     1451.62
      direct lattice vectors                 reciprocal lattice vectors
     7.986081600  0.002510200 -0.001692600     0.125217860 -0.000049420 -0.000044791
     0.005474800 13.854235900  0.019482100    -0.000028299  0.072217254 -0.026420000
     0.006590800  4.802322900 13.126812500     0.000016188 -0.000107187  0.076219161

 POSITION                                       TOTAL-FORCE (eV/Angst)
 -----------------------------------------------------------------------------------
      3.99516     11.62556      3.25099        -0.000220      0.000323      0.000223
      4.00299      7.03351      9.89361         0.000220     -0.000323     -0.000223
      5.90996      5.98832     11.42352         0.000118      0.000032      0.000074
      7.97253     16.52098     11.67209        -0.000513      0.000328     -0.000430
      5.91935     12.68533      1.75500         0.000112      0.000654      0.000356
      6.63947     15.46896      7.68797         0.000209      0.000024     -0.000331
      0.05162     11.71012      8.25457         0.000431      0.000040     -0.000398
      5.37093     13.25379     10.98884        -0.000036      0.000112     -0.000455
      2.08819     12.67074      1.72108        -0.000118     -0.000032     -0.000074
      4.01565      9.38587      1.77439         0.000559      0.000586      0.000378
      2.09755     10.50492      4.83087         0.000034      0.000119     -0.000020
      1.36502     12.53179     12.03785         0.000017      0.000471     -0.000254
      3.98250      9.27320     11.37021        -0.000559     -0.000586     -0.000378
      2.62722      5.40528      2.15576         0.000036     -0.000112      0.000455
      5.86956     10.52390      4.87254        -0.000098      0.000816      0.000473
      7.94652      6.94895      4.89003        -0.000431     -0.000040      0.000398
      5.90060      8.15415      8.31373        -0.000034     -0.000119      0.000020
      6.63313      6.12728      1.10675        -0.000017     -0.000471      0.000254
      0.02562      2.13808      1.47251         0.000513     -0.000328      0.000430
      5.35992      3.82467      4.34376        -0.000120     -0.000456      0.000262
      2.12859      8.13517      8.27206         0.000098     -0.000816     -0.000473
      4.03837      4.88242      8.29272         0.000612     -0.000283     -0.000154
      2.07880      5.97374     11.38960        -0.000112     -0.000654     -0.000356
      1.35868      3.19011      5.45663        -0.000209     -0.000024      0.000331
      3.95977     13.77665      4.85188        -0.000612      0.000283      0.000154
      2.63823     14.83440      8.80084         0.000120      0.000456     -0.000262
      3.99578      6.92837      0.00889        -0.000000      0.000000     -0.000000
      3.99634      2.40242      6.56256        -0.000000      0.000000      0.000000
      7.98093     13.71225      4.73679         0.000348      0.000473     -0.000124
      7.97314      9.50144      1.81640        -0.000279      0.000207      0.000533
      4.00023     11.48110      8.07241        -0.000033      0.000583     -0.000741
      3.99791      7.17797      5.07219         0.000033     -0.000583      0.000741
      0.02500      9.15763     11.32820         0.000279     -0.000207     -0.000533
      0.01722      4.94682      8.40781        -0.000348     -0.000473      0.000124
      3.99327      2.06139      1.42206        -0.000247     -0.000124      0.000011
      4.00488     16.59768     11.72254         0.000247      0.000124     -0.000011
      0.00000      0.00000      0.00000        -0.000000      0.000000     -0.000000
      0.01087     14.06837      9.91017         0.000088     -0.000162     -0.000271
      0.00603      9.32828      6.57315        -0.000000      0.000000      0.000000
      7.98728      4.59070      3.23443        -0.000088      0.000162      0.000271
 -----------------------------------------------------------------------------------
    total drift:                                0.000000      0.000000      0.000000
```

Strain 3 is ε₃ = 1%.

```
point 1
DAV:  23    -0.875992879142E+03   -0.35591E-06   -0.21339E-06  5760   0.128E-02
   1 F= -.87599288E+03 E0= -.87599288E+03  d E =-.146539E-26  mag=    -0.0000
  in kB      -2.27317    -2.48354    -4.36722    -0.01509    -0.06420    -0.02250
  largest force 40.1 meV/Å
point 2
DAV:  10    -0.875995974424E+03   -0.81854E-06   -0.41865E-06  6975   0.959E-03
   1 F= -.87599597E+03 E0= -.87599597E+03  d E =-.906265E-20  mag=    -0.0000
  in kB      -2.20215    -2.60977    -3.66646    -0.01380    -0.25064    -0.01912
  largest force 5.9 meV/Å
point 3
DAV:   8    -0.875996188280E+03    0.62113E-06   -0.23423E-06  5820   0.780E-03
   1 F= -.87599619E+03 E0= -.87599619E+03  d E =-.228563E-16  mag=    -0.0000
  in kB      -2.17044    -2.56519    -3.65771    -0.02586    -0.26991     0.00002
  largest force 5.0 meV/Å
point 4
DAV:   7    -0.875996202436E+03   -0.12249E-05   -0.13611E-06  5760   0.675E-03
   1 F= -.87599620E+03 E0= -.87599620E+03  d E =-.191730E-14  mag=    -0.0000
  in kB      -2.18217    -2.59655    -3.68539    -0.04155    -0.24674    -0.01735
  largest force 2.2 meV/Å
point 5
DAV:  14    -0.875996224431E+03   -0.23778E-07   -0.18370E-07  4275   0.490E-03
   1 F= -.87599622E+03 E0= -.87599622E+03  d E =-.518788E-12  mag=    -0.0000
  in kB      -2.18448    -2.61897    -3.68123    -0.05137    -0.24075    -0.02304
  largest force 4.1 meV/Å
point 6
DAV:  14    -0.875996262787E+03   -0.64683E-08   -0.80847E-08  4260   0.309E-03
   1 F= -.87599626E+03 E0= -.87599626E+03  d E =-.332787E-11  mag=     0.0000
  in kB      -2.18033    -2.61016    -3.67690    -0.04205    -0.24496    -0.01033
  largest force 1.8 meV/Å
point 7
DAV:  14    -0.875996284345E+03   -0.30595E-07   -0.12536E-07  4275   0.413E-03
   1 F= -.87599628E+03 E0= -.87599628E+03  d E =-.911166E-11  mag=    -0.0000
  in kB      -2.17678    -2.60410    -3.66876    -0.03742    -0.24898    -0.00620
  largest force 1.2 meV/Å
point 8
DAV:  14    -0.875996284250E+03    0.57225E-07   -0.13852E-08  4320   0.180E-03
   1 F= -.87599628E+03 E0= -.87599628E+03  d E =-.218794-142  mag=     0.0000
  in kB      -2.17823    -2.60586    -3.67005    -0.03738    -0.24897    -0.00629
  largest force 1.7 meV/Å
```

The last point's cell, positions and forces are:

```
  volume of cell :     1480.94
      direct lattice vectors                 reciprocal lattice vectors
     7.986081600  0.002535600 -0.001709500     0.125217860 -0.000048925 -0.000044347
     0.005474800 13.994177700  0.019676900    -0.000028299  0.071495081 -0.026158416
     0.006590800  4.850831200 13.258080600     0.000016188 -0.000106115  0.075464516

 POSITION                                       TOTAL-FORCE (eV/Angst)
 -----------------------------------------------------------------------------------
      3.99422     11.74067      3.28805        -0.000577     -0.000226      0.001572
      4.00393      7.10687      9.98800         0.000577      0.000226     -0.001572
      5.91002      6.04631     11.52354        -0.000009      0.000544      0.000240
      7.98532     16.70272     11.79837        -0.000524      0.000094      0.000050
      5.91781     12.80101      1.77718         0.000098      0.000199      0.000135
      6.63934     15.62664      7.78270         0.000016     -0.000103     -0.000561
      0.03246     11.82825      8.33740         0.000280     -0.000319     -0.000244
      5.37074     13.39597     11.11751         0.000111     -0.000307     -0.000103
      2.08812     12.80123      1.75251         0.000009     -0.000544     -0.000240
      4.00177      9.47925      1.79784         0.000097     -0.000187      0.000163
      2.09273     10.61965      4.88330         0.000407     -0.000087      0.000084
      1.36508     12.66255     12.14375         0.000118     -0.000361      0.000278
      3.99638      9.36830     11.47821        -0.000097      0.000187     -0.000163
      2.62740      5.45157      2.15853        -0.000111      0.000307      0.000103
      5.87132     10.62194      4.91613        -0.000087      0.000502      0.000313
      7.96569      7.01930      4.93865        -0.000280      0.000319      0.000244
      5.90541      8.22790      8.39275        -0.000407      0.000087     -0.000084
      6.63307      6.18499      1.13230        -0.000118      0.000361     -0.000278
      0.01283      2.14482      1.47768         0.000524     -0.000094     -0.000050
      5.36310      3.85533      4.39643         0.000094      0.000068     -0.000215
      2.12682      8.22560      8.35991         0.000087     -0.000502     -0.000313
      4.02551      4.93810      8.36868         0.000762     -0.000132      0.000206
      2.08033      6.04653     11.49887        -0.000098     -0.000199     -0.000135
      1.35881      3.22090      5.49335        -0.000016      0.000103      0.000561
      3.97264     13.90945      4.90736        -0.000762      0.000132     -0.000206
      2.63505     14.99221      8.87962        -0.000094     -0.000068      0.000215
      3.99578      6.99836      0.00898        -0.000000      0.000000     -0.000000
      3.99634      2.42668      6.62819        -0.000000      0.000000     -0.000000
      7.97359     13.85224      4.78556         0.000043     -0.000192     -0.000242
      7.97559      9.59951      1.83055        -0.000222     -0.000043     -0.000434
      4.00278     11.60355      8.16168         0.000310     -0.000449     -0.000840
      3.99536      7.24400      5.11437        -0.000310      0.000449      0.000840
      0.02256      9.24804     11.44549         0.000222      0.000043      0.000434
      0.02456      4.99531      8.49049        -0.000043      0.000192      0.000242
      3.99741      2.07462      1.43437         0.000218     -0.000111     -0.000759
      4.00074     16.77292     11.84168        -0.000218      0.000111      0.000759
      0.00000      0.00000      0.00000        -0.000000      0.000000     -0.000000
      0.00974     14.20445     10.00554         0.000206      0.000014      0.000983
      0.00603      9.42250      6.63888        -0.000000      0.000000     -0.000000
      7.98840      4.64310      3.27050        -0.000206     -0.000014     -0.000983
 -----------------------------------------------------------------------------------
    total drift:                                0.000000      0.000000      0.000000
```

Strain 3 reversed is ε₃ = −1%.

```
point 1
DAV:  22    -0.875989724670E+03   -0.13191E-05   -0.56858E-06  7305   0.185E-02
   1 F= -.87598972E+03 E0= -.87598972E+03  d E =-.237030E-12  mag=    -0.0000
  in kB       1.37844     1.61251     3.56193    -0.02822     0.04593     0.00602
  largest force 42.6 meV/Å
point 2
DAV:  10    -0.875992479837E+03    0.10419E-05   -0.16532E-06  5775   0.721E-03
   1 F= -.87599248E+03 E0= -.87599248E+03  d E =-.786748-140  mag=     0.0000
  in kB       1.26886     1.76674     2.73277     0.01402     0.21325    -0.02872
  largest force 13.0 meV/Å
point 3
DAV:   8    -0.875992671272E+03   -0.18418E-06   -0.12101E-05  9465   0.133E-02
   1 F= -.87599267E+03 E0= -.87599267E+03  d E =-.196930-135  mag=     0.0000
  in kB       1.29344     1.65684     2.74432    -0.07302     0.26695    -0.02801
  largest force 10.8 meV/Å
point 4
DAV:   8    -0.875993126265E+03    0.50840E-06   -0.13179E-06  5760   0.779E-03
   1 F= -.87599313E+03 E0= -.87599313E+03  d E =-.897348-134  mag=    -0.0000
  in kB       1.30381     1.68067     2.82871    -0.03415     0.21725    -0.02096
  largest force 5.0 meV/Å
point 5
DAV:  14    -0.875993169948E+03   -0.19718E-07   -0.19534E-07  4260   0.553E-03
   1 F= -.87599317E+03 E0= -.87599317E+03  d E =-.489771-132  mag=     0.0000
  in kB       1.29588     1.72652     2.79738    -0.02562     0.20229    -0.02067
  largest force 3.5 meV/Å
point 6
DAV:  14    -0.875993191460E+03   -0.20736E-07   -0.11106E-07  4230   0.405E-03
   1 F= -.87599319E+03 E0= -.87599319E+03  d E =-.171732-130  mag=    -0.0000
  in kB       1.30210     1.71603     2.79874    -0.03108     0.20961    -0.02190
  largest force 1.4 meV/Å
point 7
DAV:  14    -0.875993228781E+03   -0.21602E-07   -0.10218E-07  4290   0.397E-03
   1 F= -.87599323E+03 E0= -.87599323E+03  d E =-.206378-129  mag=    -0.0000
  in kB       1.30952     1.71793     2.78710    -0.03159     0.20397    -0.01881
  largest force 1.0 meV/Å
point 8
DAV:  14    -0.875993228751E+03    0.12551E-07   -0.83109E-09  4275   0.111E-03
   1 F= -.87599323E+03 E0= -.87599323E+03  d E =-.220855-128  mag=    -0.0000
  in kB       1.30847     1.71689     2.78578    -0.03168     0.20400    -0.01876
  largest force 1.2 meV/Å
```

The last point's cell, positions and forces are:

```
  volume of cell :     1451.62
      direct lattice vectors                 reciprocal lattice vectors
     7.986081600  0.002535600 -0.001675700     0.125217860 -0.000048925 -0.000045243
     0.005474800 13.994177700  0.019287300    -0.000028299  0.071495081 -0.026686869
     0.006590800  4.850831200 12.995544400     0.000016188 -0.000106116  0.076989052

 POSITION                                       TOTAL-FORCE (eV/Angst)
 -----------------------------------------------------------------------------------
      3.99520     11.74171      3.21461         0.000800      0.000831     -0.000144
      4.00295      7.10584      9.79855        -0.000800     -0.000831      0.000144
      5.91020      6.03252     11.30515        -0.000163     -0.000171      0.000044
      0.03266     16.71019     11.51660         0.000655      0.000776     -0.000022
      5.92025     12.78325      1.71012        -0.000043     -0.000573     -0.000121
      6.64233     15.67355      7.63643         0.000394     -0.000016      0.000624
      7.95956     11.83452      8.16072        -0.000567     -0.000296      0.000179
      5.36335     13.42956     10.89842        -0.000429      0.000047      0.000537
      2.08794     12.81502      1.70801         0.000163      0.000171     -0.000044
      3.96455      9.49361      1.73532        -0.000708      0.000363     -0.000123
      2.09924     10.64329      4.80173        -0.000080     -0.000305      0.000071
      1.36166     12.60509     11.89162        -0.000371      0.000128     -0.000429
      4.03359      9.35393     11.27783         0.000708     -0.000363      0.000123
      2.63480      5.41799      2.11473         0.000429     -0.000047     -0.000537
      5.86749     10.60447      4.80383         0.000136     -0.000388     -0.000396
      0.03859      7.01303      4.85243         0.000567      0.000296     -0.000179
      5.89890      8.20425      8.21142         0.000080      0.000305     -0.000071
      6.63649      6.24245      1.12154         0.000371     -0.000128      0.000429
      7.96549      2.13736      1.49655        -0.000655     -0.000776      0.000022
      5.36068      3.91119      4.32481        -0.000047     -0.000112      0.000508
      2.13066      8.24308      8.20933        -0.000136      0.000388      0.000396
      3.98644      4.93995      8.20003        -0.000489      0.000402      0.000219
      2.07789      6.06429     11.30303         0.000043      0.000573      0.000121
      1.35582      3.17400      5.37673        -0.000394      0.000016     -0.000624
      4.01171     13.90759      4.81313         0.000489     -0.000402     -0.000219
      2.63746     14.93636      8.68835         0.000047      0.000112     -0.000508
      3.99578      6.99836      0.00881        -0.000000      0.000000     -0.000000
      3.99634      2.42668      6.49693        -0.000000      0.000000      0.000000
      7.97534     13.83093      4.71760        -0.000083     -0.000155     -0.000034
      7.97962      9.61816      1.76547         0.000200      0.000254     -0.000421
      3.99736     11.58210      8.01122        -0.000216     -0.000682      0.000276
      4.00078      7.26544      5.00194         0.000216      0.000682     -0.000276
      0.01853      9.22939     11.24769        -0.000200     -0.000254      0.000421
      0.02281      5.01661      8.29556         0.000083      0.000155      0.000034
      3.99157      2.06082      1.44528         0.000223     -0.000013     -0.000139
      4.00658     16.78672     11.56788        -0.000223      0.000013      0.000139
      0.00000      0.00000      0.00000        -0.000000      0.000000     -0.000000
      7.99385     14.20860      9.81216        -0.000001     -0.000089     -0.000385
      0.00603      9.42250      6.50742        -0.000000      0.000000     -0.000000
      0.00430      4.63894      3.20100         0.000001      0.000089      0.000385
 -----------------------------------------------------------------------------------
    total drift:                               -0.000000     -0.000000     -0.000000
```

Strain 4 is ε₄ = 1.5%.

```
point 1
DAV:  23    -0.875991504998E+03    0.12148E-05   -0.15494E-06  5715   0.120E-02
   1 F= -.87599150E+03 E0= -.87599150E+03  d E =-.120859E-15  mag=     0.0000
  in kB       0.09731    -1.30849    -0.49290    -0.03062    -2.57600     0.00000
  largest force 47.5 meV/Å
point 2
DAV:  11    -0.875994931348E+03    0.10140E-05   -0.27288E-06  6090   0.124E-02
   1 F= -.87599493E+03 E0= -.87599493E+03  d E =-.740024E-15  mag=    -0.0000
  in kB      -0.14883    -1.57591    -0.81867    -0.02826    -2.02690    -0.04264
  largest force 7.7 meV/Å
point 3
DAV:   7    -0.875995009032E+03    0.14519E-05   -0.10433E-05  8700   0.122E-02
   1 F= -.87599501E+03 E0= -.87599501E+03  d E =-.544834E-14  mag=    -0.0000
  in kB      -0.15359    -1.59535    -0.84229    -0.02387    -2.02221    -0.02917
  largest force 3.3 meV/Å
point 4
DAV:   6    -0.875995091409E+03   -0.19010E-05   -0.98630E-06  8325   0.130E-02
   1 F= -.87599509E+03 E0= -.87599509E+03  d E =-.249420E-13  mag=    -0.0000
  in kB      -0.11706    -1.58155    -0.80664    -0.03086    -2.05397    -0.02579
  largest force 3.6 meV/Å
point 5
DAV:  14    -0.875995003713E+03    0.10761E-07   -0.55566E-07  4500   0.615E-03
   1 F= -.87599500E+03 E0= -.87599500E+03  d E =-.666024E-12  mag=    -0.0000
  in kB      -0.10175    -1.60416    -0.77387    -0.05525    -2.09416    -0.03028
  largest force 7.5 meV/Å
point 6
DAV:  14    -0.875995102800E+03   -0.11204E-06   -0.32326E-07  4290   0.665E-03
   1 F= -.87599510E+03 E0= -.87599510E+03  d E =-.146223-142  mag=    -0.0000
  in kB      -0.12433    -1.60810    -0.79507    -0.04159    -2.06428    -0.02723
  largest force 3.6 meV/Å
point 7
DAV:  14    -0.875995004545E+03   -0.19333E-06   -0.61284E-07  4605   0.902E-03
   1 F= -.87599500E+03 E0= -.87599500E+03  d E =-.200931-138  mag=     0.0000
  in kB      -0.14844    -1.59838    -0.82032    -0.02309    -2.01786    -0.02297
  largest force 4.0 meV/Å
point 8
DAV:  14    -0.875995108124E+03   -0.14494E-07   -0.23938E-07  4290   0.519E-03
   1 F= -.87599511E+03 E0= -.87599511E+03  d E =-.807262-135  mag=    -0.0000
  in kB      -0.13269    -1.60777    -0.79928    -0.03581    -2.04584    -0.02628
  largest force 1.9 meV/Å
point 9
DAV:  14    -0.875995101866E+03   -0.17208E-07   -0.24453E-07  4290   0.514E-03
   1 F= -.87599510E+03 E0= -.87599510E+03  d E =-.166729-132  mag=    -0.0000
  in kB      -0.12337    -1.60265    -0.79667    -0.03756    -2.06589    -0.02501
  largest force 2.1 meV/Å
point 10
DAV:  14    -0.875995101957E+03    0.69922E-08   -0.15880E-08  4200   0.142E-03
   1 F= -.87599510E+03 E0= -.87599510E+03  d E =-.437807-131  mag=    -0.0000
  in kB      -0.12148    -1.60057    -0.79455    -0.03760    -2.06631    -0.02493
  largest force 1.7 meV/Å
```

The last point's cell, positions and forces are:

```
  volume of cell :     1466.20
      direct lattice vectors                 reciprocal lattice vectors
     7.986081600  0.002522900 -0.001673600     0.125217860 -0.000048592 -0.000044426
     0.005474800 13.994323800  0.124438400    -0.000028299  0.071697264 -0.026957729
     0.006590800  4.949282300 13.163193700     0.000016188 -0.000677797  0.076224245

 POSITION                                       TOTAL-FORCE (eV/Angst)
 -----------------------------------------------------------------------------------
      3.99544     11.76911      3.33378        -0.000941     -0.000018     -0.000074
      4.00270      7.17702      9.95218         0.000941      0.000018      0.000074
      5.91075      6.12401     11.47411         0.000028     -0.000635      0.001042
      7.99020     16.78465     11.78399        -0.000663      0.000937      0.001051
      5.92178     12.81845      1.83491        -0.000012      0.000761     -0.000852
      6.64681     15.69911      7.80186         0.000141      0.000938     -0.000556
      0.02318     11.88591      8.33661        -0.000035     -0.000076     -0.000018
      5.36121     13.48477     11.08392         0.000281      0.000782     -0.000551
      2.08740     12.82211      1.81185        -0.000028      0.000635     -0.001042
      3.99734      9.50194      1.83381         0.000337      0.000321     -0.000838
      2.10027     10.66279      4.91296         0.000011      0.000394     -0.000513
      1.35725     12.72378     12.13031        -0.000031      0.000339      0.001647
      4.00081      9.44419     11.45215        -0.000337     -0.000321      0.000838
      2.63694      5.46136      2.20204        -0.000281     -0.000782      0.000551
      5.86625     10.66037      4.94103         0.000041      0.000579     -0.000208
      7.97497      7.06022      4.94935         0.000035      0.000076      0.000018
      5.89787      8.28334      8.37300        -0.000011     -0.000394      0.000513
      6.64090      6.22234      1.15565         0.000031     -0.000339     -0.001647
      0.00794      2.16148      1.50197         0.000663     -0.000937     -0.001051
      5.35465      3.92269      4.37770        -0.000318     -0.000255     -0.001274
      2.13189      8.28576      8.34493        -0.000041     -0.000579      0.000208
      4.01954      4.98931      8.33833         0.000004     -0.000532      0.000679
      2.07637      6.12768     11.45105         0.000012     -0.000761      0.000852
      1.35134      3.24702      5.48410        -0.000141     -0.000938      0.000556
      3.97861     13.95682      4.94763        -0.000004      0.000532     -0.000679
      2.64350     15.02344      8.90825         0.000318      0.000255      0.001274
      3.99578      6.99842      0.06138         0.000000     -0.000000      0.000000
      3.99634      2.47590      6.58076         0.000000     -0.000000      0.000000
      7.97957     13.88665      4.84593        -0.000401      0.000492     -0.000570
      7.97725      9.61670      1.87397         0.000423      0.000084     -0.001046
      4.00120     11.65363      8.16402        -0.000091      0.000737      0.000969
      3.99695      7.29249      5.12194         0.000091     -0.000737     -0.000969
      0.02089      9.32943     11.41199        -0.000423     -0.000084      0.001046
      0.01858      5.05948      8.44003         0.000401     -0.000492      0.000570
      3.99464      2.09180      1.45395         0.000039     -0.000298     -0.000261
      4.00351     16.85433     11.83201        -0.000039      0.000298      0.000261
      0.00000      0.00000      0.00000         0.000000     -0.000000      0.000000
      0.00930     14.27650     10.01263        -0.000011      0.000175      0.000824
      0.00603      9.47180      6.64382         0.000000     -0.000000      0.000000
      7.98884      4.66963      3.27333         0.000011     -0.000175     -0.000824
 -----------------------------------------------------------------------------------
    total drift:                                0.000000     -0.000000     -0.000000
```

Strain 4 reversed is ε₄ = −1.5%.

```
point 1
DAV:  21    -0.875991643439E+03   -0.41290E-06   -0.43103E-06  6510   0.174E-02
   1 F= -.87599164E+03 E0= -.87599164E+03  d E =-.113035E-21  mag=    -0.0000
  in kB      -1.06742     0.46651    -0.38288    -0.01186     2.61233    -0.01770
  largest force 44.9 meV/Å
point 2
DAV:  10    -0.875995308556E+03    0.42206E-06   -0.12972E-06  5745   0.982E-03
   1 F= -.87599531E+03 E0= -.87599531E+03  d E =-.337333E-16  mag=    -0.0000
  in kB      -0.83227     0.73376    -0.12593    -0.04294     2.03873    -0.02216
  largest force 6.6 meV/Å
point 3
DAV:   8    -0.875995400542E+03    0.61712E-06   -0.11209E-06  5715   0.776E-03
   1 F= -.87599540E+03 E0= -.87599540E+03  d E =-.166364E-14  mag=    -0.0000
  in kB      -0.80684     0.71538    -0.08487    -0.02436     2.05031     0.00250
  largest force 5.0 meV/Å
point 4
DAV:   6    -0.875995423346E+03    0.15691E-05   -0.99846E-06  9195   0.169E-02
   1 F= -.87599542E+03 E0= -.87599542E+03  d E =-.222521E-13  mag=     0.0000
  in kB      -0.81932     0.72652    -0.11921    -0.03367     2.06208    -0.00758
  largest force 2.8 meV/Å
point 5
DAV:  14    -0.875995324226E+03   -0.69311E-07   -0.46358E-07  4470   0.841E-03
   1 F= -.87599532E+03 E0= -.87599532E+03  d E =-.177893-141  mag=     0.0000
  in kB      -0.82564     0.77404    -0.17176    -0.04075     2.07771    -0.02269
  largest force 9.4 meV/Å
point 6
DAV:  14    -0.875995438505E+03   -0.12124E-06   -0.33982E-07  4320   0.650E-03
   1 F= -.87599544E+03 E0= -.87599544E+03  d E =-.147594-135  mag=    -0.0000
  in kB      -0.81444     0.75557    -0.12888    -0.03198     2.06404    -0.00984
  largest force 2.7 meV/Å
point 7
DAV:  14    -0.875995454753E+03   -0.71377E-08   -0.28889E-07  4290   0.530E-03
   1 F= -.87599545E+03 E0= -.87599545E+03  d E =-.287694-133  mag=    -0.0000
  in kB      -0.80912     0.75348    -0.13263    -0.03077     2.04170    -0.00768
  largest force 2.3 meV/Å
point 8
DAV:  14    -0.875995454861E+03   -0.72760E-09   -0.18251E-08  4200   0.151E-03
   1 F= -.87599545E+03 E0= -.87599545E+03  d E =-.850652-132  mag=     0.0000
  in kB      -0.80793     0.75485    -0.13155    -0.03075     2.04148    -0.00771
  largest force 2.2 meV/Å
```

The last point's cell, positions and forces are:

```
  volume of cell :     1466.20
      direct lattice vectors                 reciprocal lattice vectors
     7.986081600  0.002548300 -0.001711600     0.125217860 -0.000049264 -0.000045160
     0.005474800 13.994031600 -0.085474200    -0.000028299  0.071300942 -0.025885243
     0.006590800  4.752380100 13.090431300     0.000016188  0.000465554  0.076222653

 POSITION                                       TOTAL-FORCE (eV/Angst)
 -----------------------------------------------------------------------------------
      3.99399     11.71126      3.16669         0.000032      0.000378     -0.000120
      4.00416      7.03770      9.83656        -0.000032     -0.000378      0.000120
      5.91100      5.96321     11.35953        -0.000630     -0.001499      0.000402
      0.02193     16.63139     11.52162         0.000867      0.000055      0.001621
      5.91667     12.76595      1.65275         0.000295      0.000184     -0.000862
      6.63406     15.59918      7.61643        -0.000253      0.000849      0.000024
      7.97476     11.78320      8.15080        -0.000206     -0.000566      0.000971
      5.37348     13.33477     10.92851        -0.000061      0.000647      0.000086
      2.08715     12.78575      1.64371         0.000630      0.001499     -0.000402
      3.97421      9.46773      1.70168        -0.000282      0.000291     -0.001032
      2.09228     10.59331      4.76872         0.000342      0.000618     -0.000273
      1.36995     12.54512     11.90441        -0.000129     -0.000439      0.000841
      4.02393      9.28123     11.30157         0.000282     -0.000291      0.001032
      2.62466      5.41419      2.07473         0.000061     -0.000647     -0.000086
      5.87251     10.56686      4.78006         0.000322      0.000697     -0.000828
      0.02338      6.96576      4.85245         0.000206      0.000566     -0.000971
      5.90587      8.15565      8.23452        -0.000342     -0.000618      0.000273
      6.62820      6.20384      1.09884         0.000129      0.000439     -0.000841
      7.97622      2.11757      1.48162        -0.000867     -0.000055     -0.001621
      5.36918      3.84269      4.34387         0.000145     -0.000184     -0.000667
      2.12564      8.18210      8.22318        -0.000322     -0.000697      0.000828
      3.99983      4.89090      8.23112        -0.000867     -0.000414      0.001184
      2.08148      5.98301     11.35050        -0.000295     -0.000184      0.000862
      1.36409      3.14978      5.38682         0.000253     -0.000849     -0.000024
      3.99832     13.85806      4.77212         0.000867      0.000414     -0.001184
      2.62897     14.90627      8.65938        -0.000145      0.000184      0.000667
      3.99578      6.99829     -0.04359         0.000000      0.000000      0.000000
      3.99634      2.37746      6.54436         0.000000      0.000000      0.000000
      7.97279     13.79349      4.66044         0.000116      0.000378     -0.000286
      7.97559      9.59848      1.72260         0.000000      0.000291     -0.000825
      3.99642     11.53169      8.00303         0.000180      0.000389      0.000864
      4.00173      7.21727      5.00021        -0.000180     -0.000389     -0.000864
      0.02256      9.15048     11.28065        -0.000000     -0.000291      0.000825
      0.02536      4.95547      8.34281        -0.000116     -0.000378      0.000286
      3.99080      2.04294      1.43000        -0.000458     -0.000194     -0.000227
      4.00735     16.70602     11.57325         0.000458      0.000194      0.000227
      0.00000      0.00000      0.00000         0.000000      0.000000      0.000000
      7.99420     14.13679      9.80512        -0.000368      0.001412     -0.001636
      0.00603      9.37321      6.50248         0.000000      0.000000      0.000000
      0.00394      4.61217      3.19812         0.000368     -0.001412      0.001636
 -----------------------------------------------------------------------------------
    total drift:                                0.000000     -0.000000     -0.000000
```

Strain 5 is ε₅ = 1.5%.

```
point 1
DAV:  22    -0.875992682346E+03    0.18972E-05   -0.40813E-06  6810   0.195E-02
   1 F= -.87599268E+03 E0= -.87599268E+03  d E =-.511685E-20  mag=     0.0000
  in kB      -0.40175    -0.48249    -0.46853     0.62695    -0.01652    -2.41420
  largest force 39.9 meV/Å
point 2
DAV:  10    -0.875996259619E+03   -0.67413E-06   -0.50074E-06  7320   0.116E-02
   1 F= -.87599626E+03 E0= -.87599626E+03  d E =-.350607E-16  mag=    -0.0000
  in kB      -0.52966    -0.54600    -0.50503     0.54853     0.01897    -1.69576
  largest force 14.2 meV/Å
point 3
DAV:   8    -0.875996681796E+03    0.83748E-06   -0.13243E-05  9465   0.157E-02
   1 F= -.87599668E+03 E0= -.87599668E+03  d E =-.117911E-13  mag=     0.0000
  in kB      -0.46419    -0.47208    -0.48905     0.47898    -0.05247    -1.78716
  largest force 9.6 meV/Å
point 4
DAV:   7    -0.875996849669E+03   -0.44971E-06   -0.77829E-06  8595   0.122E-02
   1 F= -.87599685E+03 E0= -.87599685E+03  d E =-.140025E-12  mag=    -0.0000
  in kB      -0.48024    -0.48733    -0.49799     0.51683    -0.03744    -1.83130
  largest force 4.4 meV/Å
point 5
DAV:  14    -0.875996835791E+03    0.76179E-08   -0.40824E-07  4395   0.667E-03
   1 F= -.87599684E+03 E0= -.87599684E+03  d E =-.305420E-11  mag=     0.0000
  in kB      -0.49669    -0.51986    -0.49178     0.56661    -0.01722    -1.82458
  largest force 6.3 meV/Å
point 6
DAV:  14    -0.875996926222E+03   -0.73866E-07   -0.14139E-07  4320   0.366E-03
   1 F= -.87599693E+03 E0= -.87599693E+03  d E =-.263787-139  mag=     0.0000
  in kB      -0.48270    -0.49895    -0.48959     0.54245    -0.03025    -1.80562
  largest force 2.0 meV/Å
point 7
DAV:  14    -0.875996934363E+03   -0.22395E-07   -0.10488E-07  4290   0.368E-03
   1 F= -.87599693E+03 E0= -.87599693E+03  d E =-.427190-135  mag=    -0.0000
  in kB      -0.48485    -0.50617    -0.48595     0.54642    -0.02837    -1.79034
  largest force 1.8 meV/Å
point 8
DAV:  14    -0.875996934413E+03   -0.54642E-08   -0.97651E-09  4140   0.115E-03
   1 F= -.87599693E+03 E0= -.87599693E+03  d E =-.139597-131  mag=    -0.0000
  in kB      -0.48561    -0.50705    -0.48653     0.54658    -0.02837    -1.79009
  largest force 1.3 meV/Å
```

The last point's cell, positions and forces are:

```
  volume of cell :     1466.20
      direct lattice vectors                 reciprocal lattice vectors
     7.986068900  0.002535600  0.058203000     0.125225240 -0.000048925 -0.000983980
     0.005620900 13.994177700  0.019523200     0.000169860  0.071495081 -0.026421274
     0.105041900  4.850831200 13.126861900    -0.000555487 -0.000106116  0.076223328

 POSITION                                       TOTAL-FORCE (eV/Angst)
 -----------------------------------------------------------------------------------
      4.02125     11.74233      3.27850        -0.001100      0.000486      0.000393
      4.07548      7.10521      9.92609         0.001100     -0.000486     -0.000393
      5.98825      6.03214     11.45340         0.000385      0.000318      0.000021
      0.11852     16.69558     11.66980        -0.000524     -0.000131     -0.000282
      5.94099     12.80081      1.79043        -0.000261      0.000346      0.000501
      6.68735     15.65858      7.77848         0.000435      0.000431     -0.000335
      0.07712     11.84582      8.22649        -0.000533      0.000362     -0.000279
      5.43510     13.39432     11.01927         0.000275     -0.000098      0.000100
      2.10848     12.81540      1.75119        -0.000385     -0.000318     -0.000021
      4.02048      9.49821      1.77858         0.000459     -0.000253      0.000097
      2.14066     10.61839      4.84667        -0.000125     -0.000257      0.000313
      1.46415     12.62892     12.00962        -0.000015     -0.000023      0.000115
      4.07625      9.34933     11.42600        -0.000459      0.000253     -0.000097
      2.66163      5.45322      2.18532        -0.000275      0.000098     -0.000100
      5.91457     10.60683      4.89924        -0.000183      0.000153     -0.000218
      8.01961      7.00173      4.97810         0.000533     -0.000362      0.000279
      5.95607      8.22915      8.35792         0.000125      0.000257     -0.000313
      6.63258      6.21862      1.19497         0.000015      0.000023     -0.000115
      7.97822      2.15197      1.53479         0.000524      0.000131      0.000282
      5.38380      3.87207      4.37996         0.000183     -0.000123      0.000232
      2.18216      8.24072      8.30535         0.000183     -0.000153      0.000218
      4.07607      4.94861      8.30263         0.000098     -0.000029     -0.000600
      2.15574      6.04674     11.41416         0.000261     -0.000346     -0.000501
      1.40938      3.18896      5.42611        -0.000435     -0.000431      0.000335
      4.02066     13.89894      4.90195        -0.000098      0.000029      0.000600
      2.71293     14.97548      8.82463        -0.000183      0.000123     -0.000232
      3.99584      6.99836      0.03886         0.000000      0.000000      0.000000
      4.04556      2.42668      6.59253         0.000000      0.000000      0.000000
      8.00171     13.84167      4.81001        -0.000034      0.000174      0.000325
      0.02084      9.60470      1.80196         0.000251      0.000104      0.000299
      4.04150     11.59174      8.11323        -0.000035      0.000149      0.000188
      4.05523      7.25581      5.09136         0.000035     -0.000149     -0.000188
      8.07589      9.24284     11.40263        -0.000251     -0.000104     -0.000299
      0.09502      5.00588      8.39458         0.000034     -0.000174     -0.000325
      3.98868      2.07130      1.47122        -0.000059     -0.000062     -0.000163
      4.10805     16.77625     11.73337         0.000059      0.000062      0.000163
      0.00000      0.00000      0.00000         0.000000      0.000000      0.000000
      8.06684     14.20791      9.96733         0.000355     -0.000058      0.000220
      0.05533      9.42250      6.57319         0.000000      0.000000      0.000000
      0.02990      4.63964      3.23726        -0.000355      0.000058     -0.000220
 -----------------------------------------------------------------------------------
    total drift:                               -0.000000      0.000000      0.000000
```

Strain 5 reversed is ε₅ = −1.5%.

```
point 1
DAV:  23    -0.875992907586E+03   -0.38551E-06   -0.16562E-06  5730   0.134E-02
   1 F= -.87599291E+03 E0= -.87599291E+03  d E =-.489867E-19  mag=     0.0000
  in kB      -0.44972    -0.45616    -0.42305    -0.66844    -0.03513     2.39458
  largest force 40.0 meV/Å
point 2
DAV:   9    -0.875997045318E+03   -0.82835E-06   -0.11702E-05  9525   0.131E-02
   1 F= -.87599705E+03 E0= -.87599705E+03  d E =-.244161E-15  mag=     0.0000
  in kB      -0.46217    -0.48084    -0.52947    -0.60336    -0.01117     1.71595
  largest force 8.0 meV/Å
point 3
DAV:   7    -0.875997190368E+03   -0.74841E-06   -0.37614E-06  6840   0.113E-02
   1 F= -.87599719E+03 E0= -.87599719E+03  d E =-.136540E-12  mag=     0.0000
  in kB      -0.45627    -0.49335    -0.49741    -0.54221    -0.00882     1.78762
  largest force 4.8 meV/Å
point 4
DAV:   7    -0.875997319796E+03   -0.97910E-06   -0.34420E-06  6660   0.890E-03
   1 F= -.87599732E+03 E0= -.87599732E+03  d E =-.446735E-11  mag=    -0.0000
  in kB      -0.44916    -0.48353    -0.50375    -0.58593    -0.01656     1.79057
  largest force 3.6 meV/Å
point 5
DAV:  14    -0.875997391961E+03   -0.11743E-07   -0.22674E-07  4170   0.423E-03
   1 F= -.87599739E+03 E0= -.87599739E+03  d E =-.211888-138  mag=     0.0000
  in kB      -0.45839    -0.50197    -0.50999    -0.61481    -0.01501     1.77240
  largest force 3.9 meV/Å
point 6
DAV:  14    -0.875997374612E+03    0.15585E-07   -0.12629E-07  4230   0.409E-03
   1 F= -.87599737E+03 E0= -.87599737E+03  d E =-.185634-136  mag=     0.0000
  in kB      -0.45685    -0.49765    -0.50751    -0.60093    -0.01365     1.77058
  largest force 1.9 meV/Å
point 7
DAV:  14    -0.875997399727E+03   -0.18561E-07   -0.12916E-07  4260   0.382E-03
   1 F= -.87599740E+03 E0= -.87599740E+03  d E =-.126811-135  mag=    -0.0000
  in kB      -0.45409    -0.49673    -0.50242    -0.60487    -0.01395     1.76336
  largest force 1.3 meV/Å
point 8
DAV:  14    -0.875997399792E+03   -0.53406E-08   -0.13896E-08  4110   0.133E-03
   1 F= -.87599740E+03 E0= -.87599740E+03  d E =-.581740-135  mag=     0.0000
  in kB      -0.45446    -0.49714    -0.50269    -0.60534    -0.01398     1.76306
  largest force 1.0 meV/Å
```

The last point's cell, positions and forces are:

```
  volume of cell :     1466.20
      direct lattice vectors                 reciprocal lattice vectors
     7.986094300  0.002535600 -0.061588200     0.125224568 -0.000048925  0.000894394
     0.005328700 13.994177700  0.019441000    -0.000226462  0.071495081 -0.026421698
    -0.091860300  4.850831200 13.126763100     0.000587865 -0.000106115  0.076223570

 POSITION                                       TOTAL-FORCE (eV/Angst)
 -----------------------------------------------------------------------------------
      3.96827     11.74073      3.22073         0.000757     -0.000298      0.000137
      3.93129      7.10682      9.86388        -0.000757      0.000298     -0.000137
      5.83175      6.05308     11.38307         0.000041      0.000233      0.000334
      7.88993     16.71665     11.58188        -0.000734      0.000117     -0.000270
      5.89855     12.79068      1.70011        -0.000253     -0.000235     -0.000091
      6.59537     15.63798      7.63690        -0.000202     -0.000328      0.000037
     -0.05299     11.81703      8.26834         0.000102     -0.000146      0.000498
      5.29882     13.42112     10.98866        -0.000265      0.000262      0.000079
      2.06782     12.79446      1.70155        -0.000041     -0.000233     -0.000334
      3.95905      9.47756      1.74932         0.000125     -0.000435      0.000465
      2.05158     10.63426      4.82972         0.000090      0.000300      0.000146
      1.26112     12.64098     12.02883         0.000189      0.000382      0.000050
      3.94052      9.36998     11.33529        -0.000125      0.000435     -0.000465
      2.60074      5.42643      2.09596         0.000265     -0.000262     -0.000079
      5.82448     10.62652      4.82457         0.000064      0.000380      0.000227
      7.95255      7.03052      4.81627        -0.000102      0.000146     -0.000498
      5.84798      8.21329      8.25490        -0.000090     -0.000300     -0.000146
      6.63845      6.20656      1.05578        -0.000189     -0.000382     -0.000050
      0.00963      2.13090      1.50274         0.000734     -0.000117      0.000270
      5.33768      3.89068      4.33759        -0.000141      0.000213     -0.000191
      2.07508      8.22102      8.26004        -0.000064     -0.000380     -0.000227
      3.94887      4.92933      8.26869         0.000222     -0.000507      0.000572
      2.00102      6.05687     11.38450         0.000253      0.000235      0.000091
      1.30419      3.20956      5.44771         0.000202      0.000328     -0.000037
      3.95069     13.91822      4.81593        -0.000222      0.000507     -0.000572
      2.56188     14.95687      8.74703         0.000141     -0.000213      0.000191
      3.99571      6.99836     -0.02107        -0.000000      0.000000     -0.000000
      3.94712      2.42668      6.53259        -0.000000      0.000000     -0.000000
      7.95143     13.84106      4.69315         0.000107      0.000018     -0.000369
      7.94536      9.60970      1.73348        -0.000269     -0.000047      0.000126
      3.95415     11.59300      8.05481         0.000331     -0.000066      0.000309
      3.94541      7.25455      5.02981        -0.000331      0.000066     -0.000309
     -0.04580      9.23784     11.35113         0.000269      0.000047     -0.000126
     -0.05186      5.00649      8.39147        -0.000107     -0.000018      0.000369
      3.99521      2.06702      1.40960         0.000039     -0.000091      0.000180
      3.90436     16.78053     11.67501        -0.000039      0.000091     -0.000180
      0.00000      0.00000      0.00000        -0.000000      0.000000     -0.000000
     -0.06238     14.20556      9.90978        -0.000775     -0.000179      0.000541
     -0.04327      9.42250      6.57310        -0.000000      0.000000     -0.000000
      7.96194      4.64198      3.17483         0.000775      0.000179     -0.000541
 -----------------------------------------------------------------------------------
    total drift:                               -0.000000     -0.000000     -0.000000
```

Strain 6 is ε₆ = 1.5%.

```
point 1
DAV:  22    -0.875995818910E+03    0.33983E-06   -0.66870E-06  7740   0.168E-02
   1 F= -.87599582E+03 E0= -.87599582E+03  d E =-.547170E-18  mag=    -0.0000
  in kB      -0.47627    -0.45118    -0.46857    -1.94723    -0.02350     0.63775
  largest force 28.9 meV/Å
point 2
DAV:   9    -0.875999190247E+03   -0.73606E-06   -0.10593E-05  9240   0.109E-02
   1 F= -.87599919E+03 E0= -.87599919E+03  d E =-.241221E-13  mag=    -0.0000
  in kB      -0.47210    -0.56004    -0.49941    -1.35077     0.00169     0.54146
  largest force 11.5 meV/Å
point 3
DAV:   7    -0.875999475611E+03    0.24453E-06   -0.56628E-06  7905   0.124E-02
   1 F= -.87599948E+03 E0= -.87599948E+03  d E =-.382178E-12  mag=    -0.0000
  in kB      -0.48136    -0.53074    -0.51293    -1.41828    -0.00547     0.50145
  largest force 4.4 meV/Å
point 4
DAV:   7    -0.875999633362E+03   -0.14272E-05   -0.38683E-06  6585   0.912E-03
   1 F= -.87599963E+03 E0= -.87599963E+03  d E =-.120185E-11  mag=     0.0000
  in kB      -0.47715    -0.53332    -0.51426    -1.42035    -0.01520     0.53759
  largest force 3.6 meV/Å
point 5
DAV:  14    -0.875999711549E+03    0.55152E-08   -0.16100E-07  4200   0.439E-03
   1 F= -.87599971E+03 E0= -.87599971E+03  d E =-.739487E-11  mag=     0.0000
  in kB      -0.47965    -0.54372    -0.51699    -1.39823    -0.02059     0.56173
  largest force 3.7 meV/Å
point 6
DAV:  14    -0.875999704953E+03   -0.20584E-07   -0.13706E-07  4230   0.404E-03
   1 F= -.87599970E+03 E0= -.87599970E+03  d E =-.383854-141  mag=     0.0000
  in kB      -0.47751    -0.53679    -0.51620    -1.39478    -0.01815     0.55106
  largest force 2.2 meV/Å
point 7
DAV:  14    -0.875999705055E+03    0.62209E-08   -0.19022E-08  4140   0.155E-03
   1 F= -.87599971E+03 E0= -.87599971E+03  d E =-.301662-138  mag=    -0.0000
  in kB      -0.47805    -0.53741    -0.51675    -1.39480    -0.01809     0.55084
  largest force 2.0 meV/Å
```

The last point's cell, positions and forces are:

```
  volume of cell :     1466.20
      direct lattice vectors                 reciprocal lattice vectors
     7.986100600  0.062431200 -0.001692600     0.125225271 -0.000988115 -0.000044790
     0.110431100 13.994218800  0.019482100    -0.000564544  0.071499315 -0.026420000
     0.042972000  4.850880600 13.126812500     0.000016985 -0.000106243  0.076219161

 POSITION                                       TOTAL-FORCE (eV/Angst)
 -----------------------------------------------------------------------------------
      4.08123     11.77092      3.25069         0.001014      0.001307      0.001147
      4.05827      7.13661      9.89391        -0.001014     -0.001307     -0.001147
      5.96049      6.06887     11.40704        -0.000081     -0.000770     -0.000598
      0.16758     16.69333     11.67407         0.000386     -0.000303      0.000378
      6.00966     12.83943      1.74673         0.000178      0.000131     -0.000012
      6.76642     15.72448      7.71436         0.000097      0.000380      0.000192
      8.08085     11.91249      8.21949         0.000131      0.000508     -0.000494
      5.47319     13.42506     10.99644         0.000196     -0.000273     -0.000255
      2.17901     12.83866      1.73756         0.000081      0.000770      0.000598
      4.06254      9.52832      1.74840        -0.000288      0.000437     -0.000725
      2.16996     10.63702      4.83565         0.000045     -0.000372     -0.000451
      1.44973     12.61879     12.00865         0.000111     -0.000284     -0.000379
      4.07696      9.37921     11.39621         0.000288     -0.000437      0.000725
      2.66631      5.48247      2.14816        -0.000196      0.000273      0.000255
      5.94304     10.64422      4.85043         0.000166     -0.000296     -0.000334
      0.05866      6.99504      4.92511        -0.000131     -0.000508      0.000494
      5.96954      8.27051      8.30895        -0.000045      0.000372      0.000451
      6.68978      6.28874      1.13595        -0.000111      0.000284      0.000379
      7.97192      2.21420      1.47053        -0.000386      0.000303     -0.000378
      5.40156      3.89342      4.35099        -0.000173     -0.000285     -0.000066
      2.19647      8.26331      8.29417        -0.000166      0.000296      0.000334
      4.06214      4.98099      8.26885        -0.000311      0.000568     -0.000515
      2.12985      6.06810     11.39787        -0.000178     -0.000131      0.000012
      1.37308      3.18305      5.43024        -0.000097     -0.000380     -0.000192
      4.07737     13.92654      4.87575         0.000311     -0.000568      0.000515
      2.73795     15.01411      8.79361         0.000173      0.000285      0.000066
      4.04827      7.02832      0.00889         0.000000     -0.000000     -0.000000
      4.01454      2.45666      6.56256         0.000000     -0.000000     -0.000000
      8.05713     13.90544      4.74699        -0.000130     -0.000260      0.000166
      0.07997      9.60334      1.80192         0.000302      0.000268      0.000027
      4.06303     11.62209      8.08579        -0.000178      0.000015     -0.000203
      4.07647      7.28544      5.05881         0.000178     -0.000015      0.000203
      8.05954      9.30419     11.34269        -0.000302     -0.000268     -0.000027
      0.08238      5.00209      8.39761         0.000130      0.000260     -0.000166
      3.99022      2.09739      1.44004        -0.000326     -0.000025     -0.000370
      4.14928     16.81014     11.70457         0.000326      0.000025      0.000370
      0.00000      0.00000      0.00000         0.000000     -0.000000     -0.000000
      8.09807     14.26860      9.90731        -0.000830     -0.000509      0.000269
      0.07670      9.42255      6.57315         0.000000     -0.000000     -0.000000
      0.04143      4.63893      3.23729         0.000830      0.000509     -0.000269
 -----------------------------------------------------------------------------------
    total drift:                                0.000000      0.000000      0.000000
```

Strain 6 reversed is ε₆ = −1.5%.

```
point 1
DAV:  23    -0.875996401098E+03   -0.55088E-06   -0.16473E-06  5730   0.142E-02
   1 F= -.87599640E+03 E0= -.87599640E+03  d E =-.484077E-14  mag=     0.0000
  in kB      -0.43696    -0.46957    -0.49295     1.90629    -0.00624    -0.65706
  largest force 29.1 meV/Å
point 2
DAV:  10    -0.875999873993E+03   -0.12112E-05   -0.30508E-06  6090   0.102E-02
   1 F= -.87599987E+03 E0= -.87599987E+03  d E =-.665185E-13  mag=     0.0000
  in kB      -0.49961    -0.50056    -0.54081     1.29097    -0.01677    -0.57807
  largest force 14.7 meV/Å
point 3
DAV:   8    -0.876000213610E+03    0.11805E-06   -0.16524E-05  8970   0.117E-02
   1 F= -.87600021E+03 E0= -.87600021E+03  d E =-.394196E-12  mag=    -0.0000
  in kB      -0.48526    -0.50106    -0.48389     1.38383    -0.02114    -0.50597
  largest force 8.2 meV/Å
point 4
DAV:   7    -0.876000461830E+03   -0.12224E-07   -0.11048E-05  8280   0.120E-02
   1 F= -.87600046E+03 E0= -.87600046E+03  d E =-.117044E-11  mag=     0.0000
  in kB      -0.48821    -0.50987    -0.49898     1.37827    -0.01794    -0.56645
  largest force 3.4 meV/Å
point 5
DAV:  14    -0.876000592641E+03    0.22563E-07   -0.31068E-07  4275   0.655E-03
   1 F= -.87600059E+03 E0= -.87600059E+03  d E =-.796274E-11  mag=    -0.0000
  in kB      -0.49120    -0.51939    -0.50187     1.33866    -0.02119    -0.59440
  largest force 3.7 meV/Å
point 6
DAV:  14    -0.876000593381E+03   -0.25248E-07   -0.13265E-07  4245   0.387E-03
   1 F= -.87600059E+03 E0= -.87600059E+03  d E =-.547324-140  mag=    -0.0000
  in kB      -0.49264    -0.52166    -0.49920     1.33980    -0.01828    -0.58249
  largest force 2.4 meV/Å
point 7
DAV:  14    -0.876000615803E+03    0.32182E-07   -0.17139E-07  4320   0.447E-03
   1 F= -.87600062E+03 E0= -.87600062E+03  d E =-.157141-136  mag=    -0.0000
  in kB      -0.49903    -0.52981    -0.50162     1.33073    -0.01751    -0.57628
  largest force 3.8 meV/Å
point 8
DAV:  14    -0.876000628464E+03    0.24447E-07   -0.11613E-07  4290   0.367E-03
   1 F= -.87600063E+03 E0= -.87600063E+03  d E =-.369224-133  mag=    -0.0000
  in kB      -0.49519    -0.52385    -0.50362     1.33592    -0.02011    -0.58691
  largest force 2.0 meV/Å
point 9
DAV:  14    -0.876000639828E+03    0.19034E-07   -0.18065E-07  4320   0.464E-03
   1 F= -.87600064E+03 E0= -.87600064E+03  d E =-.423063-131  mag=     0.0000
  in kB      -0.49811    -0.52516    -0.50843     1.33191    -0.02147    -0.59525
  largest force 2.6 meV/Å
point 10
DAV:  14    -0.876000639950E+03   -0.85420E-08   -0.10429E-08  4260   0.123E-03
   1 F= -.87600064E+03 E0= -.87600064E+03  d E =-.868130-130  mag=     0.0000
  in kB      -0.49600    -0.52281    -0.50650     1.33169    -0.02152    -0.59532
  largest force 1.9 meV/Å
```

The last point's cell, positions and forces are:

```
  volume of cell :     1466.20
      direct lattice vectors                 reciprocal lattice vectors
     7.986062600 -0.057360000 -0.001692600     0.125224537  0.000890258 -0.000044791
    -0.099481500 13.994136600  0.019482100     0.000507942  0.071498891 -0.026420000
    -0.029790400  4.850781800 13.126812500     0.000015393 -0.000106000  0.076219161

 POSITION                                       TOTAL-FORCE (eV/Angst)
 -----------------------------------------------------------------------------------
      3.90861     11.71154      3.24892        -0.001749      0.000481      0.000445
      3.94818      7.07602      9.89568         0.001749     -0.000481     -0.000445
      5.85946      6.01216     11.42604         0.000020      0.000421      0.000356
      7.84630     16.65918     11.63859         0.000095      0.000617     -0.000906
      5.82950     12.74475      1.73872        -0.000154      0.000061     -0.000114
      6.51664     15.57465      7.70175        -0.000177     -0.000578     -0.000166
      7.90114     11.75318      8.27552        -0.000100      0.000289      0.000029
      5.26327     13.39517     11.01737        -0.000660      0.000829     -0.000200
      1.99734     12.77540      1.71856        -0.000020     -0.000421     -0.000356
      3.90688      9.44429      1.78435        -0.000232     -0.000405      0.000678
      2.02267     10.62541      4.84800         0.000084      0.000621      0.000139
      1.27663     12.65118     12.02787         0.000363      0.000800     -0.000295
      3.94991      9.34327     11.36025         0.000232      0.000405     -0.000678
      2.59352      5.39239      2.12723         0.000660     -0.000829      0.000200
      5.79640     10.58321      4.86887         0.000017      0.000278      0.000650
     -0.04435      7.03438      4.86908         0.000100     -0.000289     -0.000029
      5.83412      8.16215      8.29661        -0.000084     -0.000621     -0.000139
      6.58016      6.13638      1.11673        -0.000363     -0.000800      0.000295
      0.01049      2.12838      1.50602        -0.000095     -0.000617      0.000906
      5.31872      3.87624      4.37045         0.000132      0.000025      0.000088
      2.06039      8.20435      8.27574        -0.000017     -0.000278     -0.000650
      3.95164      4.89438      8.30576        -0.000267     -0.000484      0.000889
      2.02729      6.04280     11.40588         0.000154     -0.000061      0.000114
      1.34015      3.21291      5.44285         0.000177      0.000578      0.000166
      3.90515     13.89318      4.83885         0.000267      0.000484     -0.000889
      2.53807     14.91131      8.77415        -0.000132     -0.000025     -0.000088
      3.94329      6.96839      0.00889         0.000000     -0.000000      0.000000
      3.97814      2.39671      6.56256         0.000000     -0.000000      0.000000
     -0.09026     13.83473      4.75576        -0.000546      0.000474     -0.000014
      7.88724      9.54943      1.79490        -0.000008      0.000257      0.000442
      3.93683     11.56147      8.08417         0.000169      0.000148     -0.000097
      3.91996      7.22609      5.06043        -0.000169     -0.000148      0.000097
     -0.03045      9.23813     11.34970         0.000008     -0.000257     -0.000442
      7.94705      4.95282      8.38885         0.000546     -0.000474      0.000014
      3.99663      2.04014      1.44119         0.000627     -0.000017      0.000020
      3.86016     16.74742     11.70341        -0.000627      0.000017     -0.000020
      0.00000      0.00000      0.00000         0.000000      0.000000      0.000000
     -0.09309     14.20564      9.90902        -0.000074     -0.000962      0.000834
     -0.06464      9.42246      6.57315         0.000000      0.000000      0.000000
      7.94988      4.58192      3.23558         0.000074      0.000962     -0.000834
 -----------------------------------------------------------------------------------
    total drift:                               -0.000000      0.000000      0.000000
```

### From the stresses to their changes

With a finite basis, VASP's normal stresses carry an offset, which its energies don't, and which falls as one over the volume. It can be read from any strain that changes the volume, provided that both its cells settled and stayed in the same state. Between the two signs, Simpson's rule gives the work per volume as (σ₊ + 4σ₀ + σ₋)·ε/3, and the excess of that over the rise in energy per volume, divided by the change in relative volume, is the offset.

| strain | work (MPa) | rise in energy (MPa) | change in relative volume | offset (GPa) |
| --- | --- | --- | --- | --- |
| 1 | 0.93 | -0.40 | 0.020 | 0.066 |
| 2 | 0.97 | -0.31 | 0.020 | 0.064 |
| 3 | 0.99 | -0.33 | 0.020 | 0.066 |

Their median, 0.066 GPa, times the unstrained volume over the cell's own, is taken off every normal stress from here on. The values span 0.002 GPa. That leaves the unstrained cell with a stress of -0.016 -0.015 -0.014 0.001 0.001 0.002 GPa.

Strain 1. Less the offset, the relaxed stress is 0.307 0.138 0.153 -0.020 0.002 0.003 GPa, and the opposite strain's -0.364 -0.177 -0.197 0.026 0.001 0.004. Half their difference is 0.336 0.158 0.175 -0.023 0.001 -0.001 GPa. From the first points, with the atoms clamped, it is 0.433 0.159 0.187 -0.037 -0.002 0.001 GPa. The atoms relaxed away from where the strain put them. Taking half the difference between the two signs, the root mean square and the largest shift of each element are, in mÅ: Mn 4.7 and 4.7; Br 13.3 and 19.9; Sr 0.0 and 0.0; Cs 4.1 and 4.8; Hg 0.0 and 0.0; Pb 0.6 and 0.8.

Strain 2. Less the offset, the relaxed stress is 0.138 0.372 0.192 0.074 0.002 0.004 GPa, and the opposite strain's -0.180 -0.419 -0.245 -0.083 0.001 0.003. Half their difference is 0.159 0.395 0.219 0.078 0.000 0.000 GPa. From the first points, with the atoms clamped, it is 0.158 0.448 0.207 0.061 0.001 0.000 GPa. The atoms relaxed away from where the strain put them. Taking half the difference between the two signs, the root mean square and the largest shift of each element are, in mÅ: Mn 2.3 and 2.3; Br 23.2 and 34.1; Sr 0.0 and 0.0; Cs 17.9 and 21.2; Hg 0.0 and 0.0; Pb 4.4 and 5.4.

Strain 3. Less the offset, the relaxed stress is 0.152 0.195 0.301 0.025 0.001 0.004 GPa, and the opposite strain's -0.198 -0.239 -0.345 -0.020 0.002 0.003. Half their difference is 0.175 0.217 0.323 0.023 -0.001 0.000 GPa. From the first points, with the atoms clamped, it is 0.183 0.205 0.397 0.006 0.001 -0.001 GPa. The atoms relaxed away from where the strain put them. Taking half the difference between the two signs, the root mean square and the largest shift of each element are, in mÅ: Mn 4.3 and 4.3; Br 22.6 and 30.6; Sr 0.0 and 0.0; Cs 17.4 and 21.2; Hg 0.0 and 0.0; Pb 2.8 and 3.5.

Strain 4. Less the offset, the relaxed stress is -0.054 0.094 0.013 0.207 0.002 0.004 GPa, and the opposite strain's 0.015 -0.142 -0.053 -0.204 0.001 0.003. Half their difference is -0.034 0.118 0.033 0.205 0.001 0.000 GPa. From the first points, with the atoms clamped, it is -0.058 0.089 0.006 0.259 -0.001 0.001 GPa. The atoms relaxed away from where the strain put them. Taking half the difference between the two signs, the root mean square and the largest shift of each element are, in mÅ: Mn 6.4 and 6.4; Br 18.0 and 26.7; Sr 0.0 and 0.0; Cs 11.6 and 15.9; Hg 0.0 and 0.0; Pb 4.0 and 4.9.

Strain 5. Less the offset, the relaxed stress is -0.018 -0.016 -0.018 0.003 0.179 -0.055 GPa, and the opposite strain's -0.021 -0.017 -0.016 0.001 -0.176 0.061. Half their difference is 0.002 0.000 -0.001 0.001 0.178 -0.058 GPa. From the first points, with the atoms clamped, it is -0.002 0.001 0.002 -0.001 0.240 -0.065 GPa. The atoms relaxed away from where the strain put them. Taking half the difference between the two signs, the root mean square and the largest shift of each element are, in mÅ: Mn 2.5 and 2.5; Br 21.9 and 31.8; Sr 0.0 and 0.0; Cs 15.1 and 17.7; Hg 0.0 and 0.0; Pb 2.3 and 2.8.

Strain 6. Less the offset, the relaxed stress is -0.018 -0.013 -0.015 0.002 -0.055 0.139 GPa, and the opposite strain's -0.017 -0.014 -0.016 0.002 0.060 -0.133. Half their difference is -0.001 0.001 0.001 0.000 -0.057 0.136 GPa. From the first points, with the atoms clamped, it is 0.002 -0.001 -0.001 0.001 -0.065 0.193 GPa. The atoms relaxed away from where the strain put them. Taking half the difference between the two signs, the root mean square and the largest shift of each element are, in mÅ: Mn 2.0 and 2.0; Br 26.3 and 35.3; Sr 0.0 and 0.0; Cs 21.2 and 23.9; Hg 0.0 and 0.0; Pb 3.3 and 4.0.

### Checks

The energies give a second estimate of each strain's stiffness, ε·Cε/|ε|², which owes nothing to the stresses. It can be much noisier, since the number of plane waves changes in steps with the cell, and so is only a check against gross errors. The sag is the work done on a cell, by the trapezoid rule, less its rise in energy, as a mean over the two signs. It is near zero if the response is linear, and large if the atoms or electrons fell into another state.

| strain | stiffness from the stresses (GPa) | from the energies (GPa) | mean sag (meV/atom) | largest shift of an atom (mÅ) | largest stress that the fit misses (GPa) |
| --- | --- | --- | --- | --- | --- |
| 1 | 33.6 | 33.6 | 0.000 | 20.4 | 0.000 |
| 2 | 39.5 | 39.7 | -0.001 | 44.5 | 0.001 |
| 3 | 32.3 | 32.0 | 0.004 | 35.1 | 0.001 |
| 4 | 13.7 | 13.7 | -0.001 | 27.0 | 0.000 |
| 5 | 11.8 | 11.9 | -0.001 | 33.0 | 0.000 |
| 6 | 9.1 | 9.0 | 0.003 | 40.1 | 0.000 |

To test the k-mesh, strain 1's relaxed cells were calculated again on a 4×2×2 mesh, without relaxing further. Less the offset, the stress came out, in GPa, as:

```
strain 1          0.3084 0.1380 0.1527 -0.0200 0.0022 0.0027
strain 1 reversed -0.3611 -0.1764 -0.1954 0.0259 0.0009 0.0040
```

Divided by the strain's smallest component, 1%, the change in half their difference moves a constant by at most 0.10 GPa.

To test the strain's size, strain 6 was repeated at half of it.

For ε₆ = 0.75%, the points were:

```
point 1
DAV:  23    -0.876005905745E+03   -0.66657E-06   -0.17174E-06  5565   0.137E-02
   1 F= -.87600591E+03 E0= -.87600591E+03  d E =-.149825E-18  mag=     0.0000
  in kB      -0.50864    -0.49882    -0.50863    -0.98456    -0.01265     0.31386
  largest force 14.5 meV/Å
point 2
DAV:   7    -0.876006721906E+03   -0.63464E-06   -0.10396E-05  9390   0.151E-02
   1 F= -.87600672E+03 E0= -.87600672E+03  d E =-.239486E-16  mag=     0.0000
  in kB      -0.50732    -0.53698    -0.53077    -0.66598    -0.00150     0.26777
  largest force 4.0 meV/Å
point 3
DAV:   7    -0.876006799884E+03    0.43401E-07   -0.22837E-06  6255   0.901E-03
   1 F= -.87600680E+03 E0= -.87600680E+03  d E =-.120886E-14  mag=    -0.0000
  in kB      -0.49733    -0.52217    -0.51761    -0.70697    -0.00795     0.25175
  largest force 3.9 meV/Å
point 4
DAV:   6    -0.876006808832E+03    0.15687E-07   -0.13790E-05  9585   0.157E-02
   1 F= -.87600681E+03 E0= -.87600681E+03  d E =-.139869E-13  mag=     0.0000
  in kB      -0.49442    -0.52239    -0.51463    -0.73836    -0.01432     0.25493
  largest force 2.4 meV/Å
point 5
DAV:  14    -0.876006831058E+03   -0.92114E-08   -0.12604E-07  4230   0.359E-03
   1 F= -.87600683E+03 E0= -.87600683E+03  d E =-.131290E-11  mag=    -0.0000
  in kB      -0.49720    -0.52473    -0.52263    -0.72778    -0.01246     0.26476
  largest force 2.4 meV/Å
point 6
DAV:  14    -0.876006832962E+03   -0.64319E-08   -0.93046E-08  4230   0.357E-03
   1 F= -.87600683E+03 E0= -.87600683E+03  d E =-.232903-142  mag=     0.0000
  in kB      -0.49815    -0.52836    -0.52538    -0.69821    -0.00965     0.27752
  largest force 4.5 meV/Å
point 7
DAV:  14    -0.876006844307E+03   -0.12937E-07   -0.90539E-08  4170   0.302E-03
   1 F= -.87600684E+03 E0= -.87600684E+03  d E =-.741539-139  mag=     0.0000
  in kB      -0.49578    -0.52539    -0.51996    -0.71298    -0.01128     0.26819
  largest force 2.0 meV/Å
point 8
DAV:  14    -0.876006844381E+03   -0.32524E-08   -0.84162E-09  4125   0.981E-04
   1 F= -.87600684E+03 E0= -.87600684E+03  d E =-.109036-135  mag=    -0.0000
  in kB      -0.49602    -0.52566    -0.52026    -0.71312    -0.01126     0.26805
  largest force 1.1 meV/Å
```

For ε₆ = −0.75%, the points were:

```
point 1
DAV:  23    -0.876006175345E+03   -0.38419E-06   -0.16932E-06  5610   0.150E-02
   1 F= -.87600618E+03 E0= -.87600618E+03  d E =-.183104E-14  mag=    -0.0000
  in kB      -0.48559    -0.50370    -0.51689     0.94294    -0.00308    -0.33323
  largest force 14.5 meV/Å
point 2
DAV:   7    -0.876007108431E+03   -0.26184E-06   -0.56837E-06  7665   0.119E-02
   1 F= -.87600711E+03 E0= -.87600711E+03  d E =-.127444E-11  mag=    -0.0000
  in kB      -0.50616    -0.51452    -0.51963     0.64705    -0.01159    -0.29298
  largest force 4.6 meV/Å
point 3
DAV:   7    -0.876007209920E+03    0.32064E-06   -0.34010E-06  6780   0.938E-03
   1 F= -.87600721E+03 E0= -.87600721E+03  d E =-.110346-140  mag=     0.0000
  in kB      -0.50265    -0.51352    -0.51056     0.65443    -0.01129    -0.27239
  largest force 3.9 meV/Å
point 4
DAV:   5    -0.876007259783E+03    0.17965E-05   -0.17669E-05 10200   0.143E-02
   1 F= -.87600726E+03 E0= -.87600726E+03  d E =-.851765-138  mag=     0.0000
  in kB      -0.49621    -0.51362    -0.50205     0.66086    -0.00894    -0.28676
  largest force 4.5 meV/Å
point 5
DAV:  14    -0.876007212941E+03   -0.31796E-08   -0.10808E-07  4260   0.348E-03
   1 F= -.87600721E+03 E0= -.87600721E+03  d E =-.290578-134  mag=    -0.0000
  in kB      -0.50266    -0.52096    -0.51086     0.67657    -0.01289    -0.30152
  largest force 3.1 meV/Å
point 6
DAV:  14    -0.876007242765E+03    0.51077E-08   -0.11185E-07  4320   0.416E-03
   1 F= -.87600724E+03 E0= -.87600724E+03  d E =-.216869-132  mag=     0.0000
  in kB      -0.50718    -0.51819    -0.51603     0.66162    -0.01272    -0.29227
  largest force 2.9 meV/Å
point 7
DAV:  14    -0.876007242896E+03    0.84838E-08   -0.98861E-09  4320   0.104E-03
   1 F= -.87600724E+03 E0= -.87600724E+03  d E =-.471655-131  mag=    -0.0000
  in kB      -0.50547    -0.51625    -0.51435     0.66103    -0.01272    -0.29257
  largest force 1.8 meV/Å
```

Less the offset, the relaxed stress is -0.017 -0.014 -0.014 0.001 -0.027 0.071 GPa, and the opposite strain's -0.016 -0.015 -0.015 0.001 0.029 -0.066. Half their difference is 0.000 0.000 0.000 0.000 -0.028 0.069 GPa. Doubled, that is -0.001 0.001 0.001 0.000 -0.056 0.137 GPa, against the whole strain's -0.001 0.001 0.001 0.000 -0.057 0.136. The difference has a part of 0.0001 GPa that is common to the three normal stresses, and at most 0.0012 GPa besides. The first is read as noise in the pressure, which any strain would have, and over a normal strain of 1% it is 0.01 GPa in a constant. The second holds noise as well as any curvature, and over the whole strain's smallest component, 1.5%, it is 0.08 GPa.

### The tensor

A least-squares fit of a tensor with the crystal's symmetry to all these stresses has 15 to spare. It leaves at most 0.09 GPa unexplained in a constant, and a standard deviation of 0.04 GPa. With the atoms relaxed it is, in GPa:

```
    33.6     15.8     17.5     -2.3      0.1     -0.1
    15.8     39.5     21.8      7.8      0.0      0.0
    17.5     21.8     32.3      2.2     -0.1      0.0
    -2.3      7.8      2.2     13.7      0.1      0.0
     0.1      0.0     -0.1      0.1     11.8     -3.8
    -0.1      0.0      0.0      0.0     -3.8      9.1
```

With the atoms clamped it is:

```
    43.3     15.8     18.5     -3.8     -0.2      0.1
    15.8     44.8     20.6      6.0      0.1     -0.1
    18.5     20.6     39.7      0.4      0.1     -0.1
    -3.8      6.0      0.4     17.3     -0.1      0.1
    -0.2      0.1      0.1     -0.1     16.0     -4.3
     0.1     -0.1     -0.1      0.1     -4.3     12.8
```

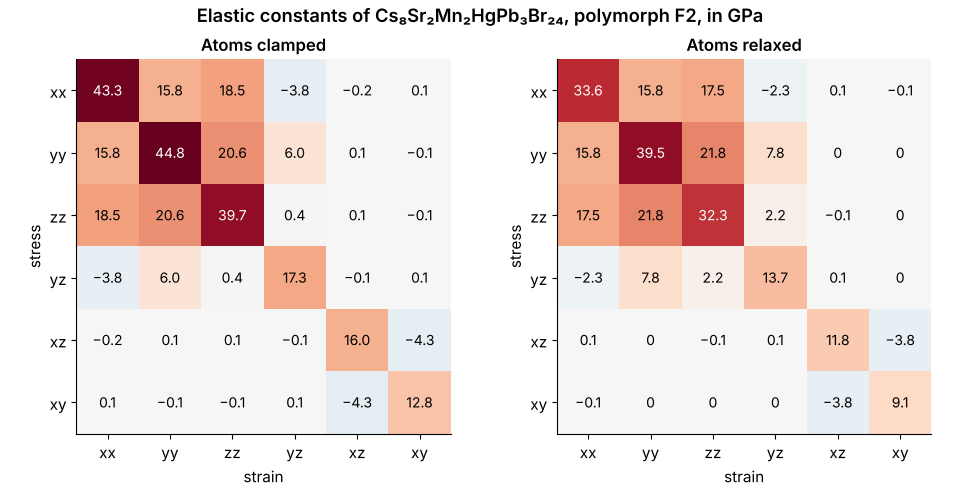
The elastic constants of polymorph F2 in GPa, with the atoms carried along by the strain (left) and after they relax (right). The atoms' own relaxation lowers the six diagonal constants by 12 to 29%.

The error bar of a constant is taken as the root of the summed squares of the fit's scatter, the change with the mesh and the change with the size of the strain, which is √(0.04² + 0.10² + 0.08²) = 0.14 GPa. A constant with an index of 1, 2 or 3 also has the noise in the pressure, which makes √(0.14² + 0.01²) = 0.14 GPa. It covers those alone, as far as the runs here test them. It leaves out the cutoff, the Fourier grids, the limit on forces, the stress left in the unstrained cell, the functional's error and the effect of temperature.

A crystal is mechanically stable if every strain costs energy, which needs all six eigenvalues to be positive in Kelvin's form, where each shear's row and column is multiplied by √2. They are 12.1, 12.8, 14.1, 29.1, 33.2 and 73.4 GPa. It is mechanically stable, since the tensor's least eigenvalue is 12.1 GPa, for a strain in the proportions ε₂ = 1, ε₃ = −0.96, ε₄ = −0.76, ε₅ = −0.05, ε₆ = −0.07. This tests uniform strains only. The atoms relax within each strained cell's own size and symmetry, so an unstable vibration need not show.

### A polycrystal's moduli

The compliance is the tensor's inverse. In 1/TPa it is:

```
   46.02   -11.98   -18.02    17.50    -0.42     0.23
  -11.98    48.77   -24.55   -25.96    -0.11    -0.24
  -18.02   -24.55    57.06     1.77     0.46    -0.01
   17.50   -25.96     1.77    90.55    -0.48    -0.03
   -0.42    -0.11     0.46    -0.48    97.76    41.20
    0.23    -0.24    -0.01    -0.03    41.20   127.40
```

Voigt's bound gives every grain the same strain. With A = C₁₁ + C₂₂ + C₃₃ = 105.5, B = C₁₂ + C₁₃ + C₂₃ = 55.1 and D = C₄₄ + C₅₅ + C₆₆ = 34.6 GPa, the bulk modulus is (A + 2B)/9 = 24.0 GPa and the shear modulus (A − B + 3D)/15 = 10.3 GPa. Reuss's bound gives every grain the same stress. The same sums of the compliance are A′ = 151.85, B′ = -54.56 and D′ = 315.71 per TPa, so the bulk modulus is 1/(A′ + 2B′) = 23.4 GPa and the shear modulus 15/(4A′ − 4B′ + 3D′) = 8.5 GPa.

Hill's means of the two bounds are K = 23.7 GPa and G = 9.4 GPa. Young's modulus is then 9KG/(3K + G) = 24.8 GPa, and Poisson's ratio (3K − 2G)/(6K + 2G) = 0.325. The universal index of anisotropy comes from the ratios of the bounds, as 5 × 10.282/8.461 + 23.959/23.401 − 6 = 1.10, where an isotropic solid has 0.

Pugh's ratio K/G is 2.53. The larger it is, the more easily the crystal shears for its resistance to compression.

### How it depends on direction

Written with four indices, C_ijkl is the entry of Voigt's matrix, and S_ijkl is that of the compliance above, halved for each of its two pairs of indices that is a shear. Along a unit vector n, Young's modulus is 1/(S_ijkl n_i n_j n_k n_l), and the linear compressibility, by which a pressure shortens that direction, is S_ijkk n_i n_j. The shear modulus and Poisson's ratio also depend on a second direction at right angles, so the table has their ranges. The squares of the three sound speeds are the eigenvalues of C_ijkl n_j n_l over the density. The directions are those of the conventional cell.

| direction | Young's modulus (GPa) | linear compressibility (1/TPa) | shear modulus (GPa) | Poisson's ratio | sound speeds (km/s) |
| --- | --- | --- | --- | --- | --- |
| [1 0 0] | 21.7 | 16.01 | 6.4 to 14.5 | 0.12 to 0.53 | 1.18, 1.77, 2.69 |
| [0 1 0] | 20.5 | 12.22 | 7.8 to 11.0 | 0.25 to 0.50 | 1.40, 1.57, 3.00 |
| [0 0 1] | 20.7 | 12.04 | 7.8 to 11.1 | 0.24 to 0.51 | 1.40, 1.58, 3.01 |
| [1 1 0] | 20.2 | 13.14 | 6.6 to 16.3 | 0.12 to 0.62 | 1.20, 1.86, 2.86 |
| [1 −1 0] | 20.1 | 13.17 | 6.6 to 16.3 | 0.12 to 0.62 | 1.19, 1.86, 2.85 |
| [1 0 1] | 20.1 | 12.99 | 6.6 to 16.3 | 0.12 to 0.62 | 1.20, 1.86, 2.86 |
| [1 0 −1] | 20.2 | 13.05 | 6.6 to 16.3 | 0.12 to 0.62 | 1.20, 1.86, 2.86 |
| [0 1 1] | 46.6 | 9.83 | 6.1 to 6.4 | 0.27 | 1.14, 1.18, 3.42 |
| [0 1 −1] | 21.3 | 16.89 | 6.1 to 14.5 | 0.13 to 0.52 | 1.14, 1.77, 2.67 |
| [1 1 1] | 31.8 | 10.48 | 6.5 to 7.9 | 0.25 to 0.42 | 1.23, 1.34, 3.29 |
| [1 1 −1] | 28.6 | 16.73 | 6.1 to 8.6 | 0.17 to 0.35 | 1.15, 1.41, 2.88 |
| [1 −1 1] | 28.2 | 16.70 | 6.1 to 8.7 | 0.17 to 0.36 | 1.15, 1.42, 2.87 |
| [1 −1 −1] | 31.6 | 10.52 | 6.5 to 7.9 | 0.25 to 0.42 | 1.23, 1.34, 3.29 |

Over all directions, given as Cartesian unit vectors, Young's modulus runs from 17.3 GPa along (0.00, 0.95, -0.32) to 46.6 GPa along (0.00, 0.82, 0.57), and the linear compressibility runs from 9.83 per TPa along (0.00, 0.81, 0.58) to 16.89 per TPa along (-0.02, -0.58, 0.81). The shear modulus runs from 6.1 to 16.3 GPa, and Poisson's ratio from 0.12 to 0.62.

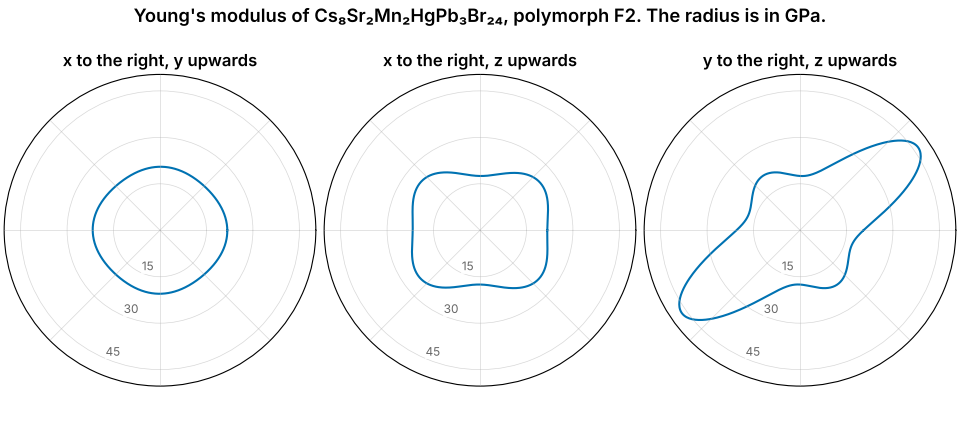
Young's modulus of polymorph F2 along each direction in the three Cartesian planes. An isotropic solid would give three equal circles. Over all directions, in these planes or not, it runs from 17.3 to 46.6 GPa.

### Sound and the Debye temperature

With the standard atomic masses, the cell's 4088.25 u in 1466.28 Å³ make a density ρ of 4.630 g/cm³. In a polycrystal the longitudinal speed is √((K + 4G/3)/ρ) = 2.795 km/s and the transverse √(G/ρ) = 1.423 km/s. With these as v_l and v_t, Debye's mean speed is v = [(2/v_t³ + 1/v_l³)/3]^(−1/3) = 1.594 km/s. Averaging the single crystal's own 1/v³ over directions gives 1.564 km/s instead. With 40 atoms in the cell, Debye's wave number is k_D = (6π² N/V)^(1/3) = 1.1734 per Å, and the Debye temperature is ħ k_D v/k_B = 143 K. It governs the lattice's heat capacity at low temperatures, and ignores the optical branches.

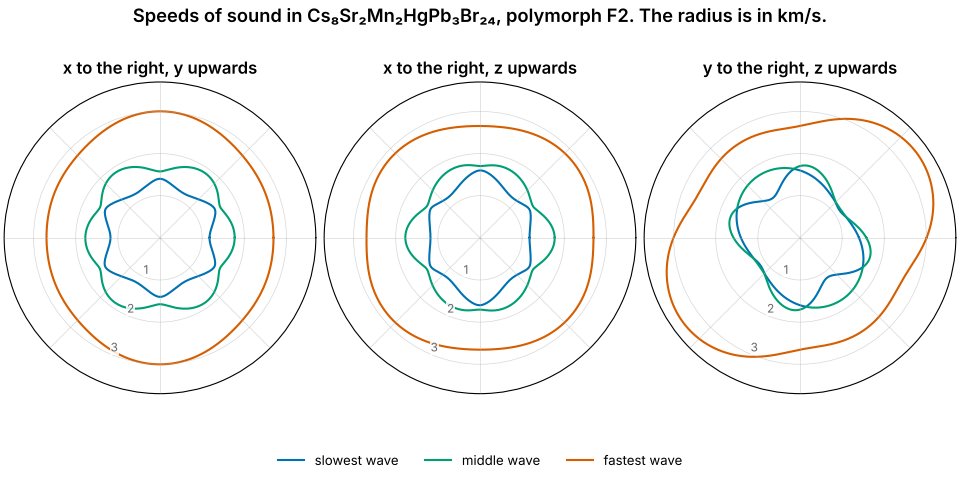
The phase speeds of the three sound waves of polymorph F2 along each direction in the three Cartesian planes. In these planes the slowest falls to 1.14 km/s, and the fastest reaches 3.42 km/s.

For error bars, the working above was repeated on 1,000 tensors. In each, every independent constant was shifted by a Gaussian draw with a standard deviation of 0.14 GPa. The noise in the pressure, 0.01 GPa, was drawn once for all the constants whose indices are both at most 3, and separately for each that has one such index. Half the range that holds the middle 68% of the results gives K = 23.7 ± 0.1 GPa, G = 9.4 ± 0.1 GPa, a Young's modulus of 24.8 ± 0.1 GPa, a Poisson's ratio of 0.325 ± 0.001, a longitudinal speed of 2.795 ± 0.004 km/s, a transverse speed of 1.423 ± 0.004 km/s and a Debye temperature of 142.9 ± 0.4 K. These leave out the uncertainty of Hill's mean itself, which the bounds put within ±0.3 GPa for K and ±0.9 GPa for G.

### Films

A film that is held to a substrate has an equal strain e in its plane and no stress on its faces. Its energy per volume is M e², where M is the plane's biaxial modulus, and its strain along the normal is proportional to e. The tensor gives these for the low-index planes:

| plane | biaxial modulus (GPa) | normal strain over e | energy at a misfit of 2% (meV/atom) |
| --- | --- | --- | --- |
| (1 0 0) | 41.2 | -0.99 | 3.8 |
| (0 1 0) | 28.2 | -1.21 | 2.6 |
| (0 0 1) | 28.3 | -1.20 | 2.6 |
| (1 1 0) | 38.7 | -0.97 | 3.5 |
| (1 0 1) | 38.7 | -0.96 | 3.5 |
| (1 0 −1) | 38.6 | -0.97 | 3.5 |
| (1 −1 0) | 38.9 | -0.96 | 3.6 |
| (0 1 1) | 44.9 | -0.52 | 4.1 |
| (0 1 −1) | 41.4 | -1.01 | 3.8 |
| (1 1 1) | 28.7 | -1.18 | 2.6 |
| (1 1 −1) | 53.5 | -0.63 | 4.9 |
| (1 −1 1) | 53.4 | -0.63 | 4.9 |
| (1 −1 −1) | 28.7 | -1.18 | 2.6 |

### How far to trust it

These are the constants of a perfect crystal at 0 K without vibrations. Warming usually softens a crystal, and pores soften a polycrystal much more. No error bar here covers the functional's own error.

## Compression and biaxial strain of Cs8Sr2Mn2HgPb3Br24, polymorph F2

The elastic constants hold for small strains. These calculations go further, to see how the crystal stiffens under pressure, which of its bonds give way, and what it would cost to hold it to a substrate. They also follow its gap.

This polymorph has several orderings, and the values are for one of them: F2-1, 40 atoms in P-1, standing for 65% of the weight at 300 K.

### The set-up

The settings and the unstrained structure are those of the elastic constants: VASP with plane waves up to 600 eV and r²SCAN+rVV10 with a Hubbard U of 1.7 eV on Mn's d shell (fitted to HSE06's moment), in a cell of 40 atoms with a 3×2×2 k-mesh. There is no spin–orbit coupling. The spins are in the lowest collinear order that fits this cell. A larger cell may hold a lower one. Normal stresses first have the finite basis's offset taken off, which the strained cells put at 0.066 GPa, with tension positive, times the unstrained volume over the cell's own. The unstrained cell keeps a stress of -0.016 -0.015 -0.014 0.001 0.001 0.002 GPa, with tension positive and in the order xx, yy, zz, yz, xz, xy. All pressures, stresses and energies here are counted from the unstrained cell's. A gap is the least over the k-mesh and the two k-points at which an earlier k-mesh had its band edges, so an edge that moved elsewhere, or to another k-point that was equivalent before the strain, would be missed. That earlier run had no U, so the true gap may be smaller even at rest. The k-points are in the calculated cell's reciprocal vectors. A relaxation starts from a guess in the open learned potential PET-OMat, as far as that stays near the start, and DFT takes it to forces under 10 meV/Å, or 20 after eight points. One that doesn't get there may end by repeating its best geometry. For each point the listings have VASP's last cycle, its energy in eV and its stress, and then the largest force. The stress is in kbar, in the order xx, yy, zz, xy, yz, zx, and is positive in compression, so a tenth of the mean of the first three is a pressure in GPa. The unstrained cell's last point was:

```
DAV:  14    -0.876009416724E+03   -0.64392E-08   -0.91485E-09  4170   0.122E-03
   1 F= -.87600942E+03 E0= -.87600942E+03  d E =-.113295-132  mag=     0.0000
  in kB      -0.50543    -0.51621    -0.52229    -0.02082    -0.00951    -0.00954
```

The levels, in eV, are:

```
on the mesh  k = 0.3333 0.0000 0.0000  spin 1  highest filled 0.3728  lowest empty 2.5356
on the mesh  k = 0.0000 0.5000 0.0000  spin 1  highest filled 0.1249  lowest empty 2.2112
at an edge   k = 0.3333 0.0000 0.0000  spin 1  highest filled 0.3728  lowest empty 2.5357
at an edge   k = 0.0000 0.5000 0.0000  spin 1  highest filled 0.1249  lowest empty 2.2113
at an edge   k = 0.3333 0.0000 0.0000  spin 2  highest filled 0.3728  lowest empty 2.5357
at an edge   k = 0.0000 0.5000 0.0000  spin 2  highest filled 0.1249  lowest empty 2.2113
```

The gap is 2.2112 − 0.3728 = 1.8384 eV.

### Under pressure

At each pressure the cell and the atoms relax to the least enthalpy, E + PV. The cell keeps its atoms and whatever symmetry it has, so a transition that needs a larger or less symmetric one would not show. Space groups are those found within 0.01 Å.

At a target of 0.30 GPa the points were:

```
point 1
DAV:  22    -0.875992262357E+03   -0.25138E-07   -0.63714E-06  7755   0.253E-02
   1 F= -.87599226E+03 E0= -.87599226E+03  d E =-.795479E-13  mag=    -0.0000
  in kB       2.43680     2.40390     2.40379    -0.01757    -0.01702    -0.01218
  largest force 7.8 meV/Å
```

The last point's cell, positions and forces are:

```
  volume of cell :     1448.84
      direct lattice vectors                 reciprocal lattice vectors
     7.949440100  0.002499700 -0.001514800     0.125795029 -0.000048636 -0.000047596
     0.005404600 13.947409900  0.031923000    -0.000027632  0.071758772 -0.026590853
     0.006822200  4.846356900 13.078498400     0.000014637 -0.000175160  0.076526277

 POSITION                                       TOTAL-FORCE (eV/Angst)
 -----------------------------------------------------------------------------------
      3.97689     11.70591      3.24645         0.000365      0.001359     -0.003675
      3.98478      7.09036      9.86245        -0.000365     -0.001359      0.003675
      5.88545      6.02744     11.38038         0.003868     -0.002333      0.003383
      0.01386     16.65148     11.62004        -0.000292     -0.006593     -0.004162
      5.89594     12.75550      1.74547         0.003998      0.002929     -0.004017
      6.61960     15.60745      7.68154        -0.000341     -0.000311      0.001412
      0.00822     11.80006      8.22086        -0.000106      0.001034      0.001410
      5.33311     13.37421     10.96280         0.001635      0.000489      0.000981
      2.07622     12.76882      1.72853        -0.003868      0.002333     -0.003383
      3.96758      9.45960      1.75991         0.000124     -0.001919     -0.002047
      2.08790     10.59801      4.82641        -0.004123     -0.001742      0.003468
      1.34837     12.59261     11.98594         0.000363      0.001765     -0.000543
      3.99409      9.33667     11.34900        -0.000124      0.001919      0.002047
      2.62856      5.42206      2.14611        -0.001635     -0.000489     -0.000981
      5.84108     10.58386      4.84706         0.004971     -0.001903      0.003218
      7.95345      6.99621      4.88805         0.000106     -0.001034     -0.001410
      5.87377      8.19826      8.28250         0.004123      0.001742     -0.003468
      6.61330      6.20366      1.12297        -0.000363     -0.001765      0.000543
      7.94781      2.14478      1.48887         0.000292      0.006593      0.004162
      5.32584      3.88158      4.34046         0.001597     -0.000717      0.000356
      2.12059      8.21241      8.26185        -0.004971      0.001903     -0.003218
      3.99181      4.92638      8.25913        -0.000126     -0.002952     -0.000865
      2.06573      6.04077     11.36344        -0.003998     -0.002929      0.004017
      1.34207      3.18881      5.42737         0.000341      0.000311     -0.001412
      3.96985     13.86989      4.84978         0.000126      0.002952      0.000865
      2.63582     14.91468      8.76845        -0.001597      0.000717     -0.000356
      3.97742      6.97495      0.01520        -0.000000     -0.000000     -0.000000
      3.97813      2.42443      6.53849        -0.000000     -0.000000     -0.000000
      7.94080     13.79805      4.74531        -0.000175      0.001770      0.000467
      7.94290      9.57822      1.79902        -0.000314     -0.001295     -0.001519
      3.98045     11.55828      8.06022        -0.000270      0.000586      0.000256
      3.98122      7.23799      5.04868         0.000270     -0.000586     -0.000256
      0.01876      9.21805     11.30989         0.000314      0.001295      0.001519
      0.02087      4.99822      8.36360         0.000175     -0.001770     -0.000467
      3.97361      2.06539      1.43780         0.000107      0.001486      0.000906
      3.98806     16.73088     11.67111        -0.000107     -0.001486     -0.000906
      0.00000      0.00000      0.00000        -0.000000     -0.000000     -0.000000
      0.00929     14.16908      9.88336         0.000040      0.001009      0.001486
      0.00611      9.39688      6.55521        -0.000000     -0.000000     -0.000000
      7.95237      4.62719      3.22555        -0.000040     -0.001009     -0.001486
 -----------------------------------------------------------------------------------
    total drift:                               -0.000000     -0.000000     -0.000000
```

The levels, in eV, are:

```
on the mesh  k = 0.3333 0.0000 0.0000  spin 1  highest filled 0.4880  lowest empty 2.6413
on the mesh  k = 0.0000 0.5000 0.0000  spin 1  highest filled 0.2336  lowest empty 2.3088
at an edge   k = 0.3333 0.0000 0.0000  spin 1  highest filled 0.4880  lowest empty 2.6413
at an edge   k = 0.0000 0.5000 0.0000  spin 1  highest filled 0.2336  lowest empty 2.3087
at an edge   k = 0.3333 0.0000 0.0000  spin 2  highest filled 0.4880  lowest empty 2.6413
at an edge   k = 0.0000 0.5000 0.0000  spin 2  highest filled 0.2336  lowest empty 2.3087
```

The gap is 2.3087 − 0.4880 = 1.8207 eV.

At a target of 1.00 GPa the points were:

```
point 1
DAV:  21    -0.875847564161E+03   -0.32828E-06   -0.13032E-05  9270   0.409E-02
   1 F= -.87584756E+03 E0= -.87584756E+03  d E =-.175754-128  mag=    -0.0000
  in kB       9.25905     9.16568     9.19878    -0.03189    -0.03674     0.00359
  largest force 20.4 meV/Å
point 2
DAV:  11    -0.875840109518E+03   -0.53806E-06   -0.17697E-06  5700   0.118E-02
   1 F= -.87584011E+03 E0= -.87584011E+03  d E =-.401239-115  mag=     0.0000
  in kB       9.47346     9.48613     9.47959    -0.02409     0.01085    -0.01711
  largest force 3.7 meV/Å
```

The last point's cell, positions and forces are:

```
  volume of cell :     1411.35
      direct lattice vectors                 reciprocal lattice vectors
     7.872567946  0.003354967 -0.000783564     0.127023377 -0.000062929 -0.000059368
     0.006883366 13.843602389  0.053715293    -0.000033511  0.072340110 -0.026947362
     0.008454611  4.830959404 12.968685069     0.000007814 -0.000299631  0.077220430

 POSITION                                       TOTAL-FORCE (eV/Angst)
 -----------------------------------------------------------------------------------
      3.94068     11.62815      3.23004         0.000689     -0.001092      0.003345
      3.94723      7.04977      9.79158        -0.000689      0.001092     -0.003345
      5.83611      5.99107     11.29826        -0.002178      0.001443     -0.001619
      0.01880     16.52546     11.52951         0.000329     -0.002789     -0.002363
      5.84871     12.67148      1.73856        -0.002055     -0.001475      0.001736
      6.57177     15.51084      7.62168         0.000309      0.000286      0.000134
      7.87782     11.72639      8.16245         0.000154     -0.000753     -0.000283
      5.26678     13.29045     10.86712        -0.000146      0.000547     -0.000201
      2.05180     12.68684      1.72336         0.002178     -0.001443      0.001619
      3.92888      9.39924      1.74330        -0.000016     -0.000668      0.000471
      2.07069     10.53220      4.79594         0.001395      0.000860     -0.001429
      1.32412     12.49932     11.90627        -0.000644      0.000546      0.000679
      3.95903      9.27868     11.27832         0.000016      0.000668     -0.000471
      2.62112      5.38746      2.15450         0.000146     -0.000547      0.000201
      5.78754     10.51527      4.81254        -0.002196      0.001539     -0.001377
      0.01008      6.95152      4.85917        -0.000154      0.000753      0.000283
      5.81722      8.14572      8.22567        -0.001395     -0.000860      0.001429
      6.56378      6.17859      1.11535         0.000644     -0.000546     -0.000679
      7.86910      2.15245      1.49211        -0.000329      0.002789      0.002363
      5.25848      3.88077      4.30510         0.000062     -0.000430     -0.000780
      2.10037      8.16265      8.20907         0.002196     -0.001539      0.001377
      3.95119      4.89238      8.20230         0.000114      0.000394      0.000011
      2.03920      6.00644     11.28306         0.002055      0.001475     -0.001736
      1.31613      3.16707      5.39993        -0.000309     -0.000286     -0.000134
      3.93672     13.78553      4.81932        -0.000114     -0.000394     -0.000011
      2.62942     14.79715      8.71652        -0.000062      0.000430      0.000780
      3.93973      6.92348      0.02647         0.000000      0.000000      0.000000
      3.94051      2.41716      6.48395         0.000000      0.000000      0.000000
      7.86773     13.70535      4.72584         0.000141     -0.000212     -0.000013
      7.87192      9.51092      1.79524         0.000185      0.000065      0.000452
      3.94302     11.47699      8.00160         0.000088     -0.000502     -0.000303
      3.94488      7.20093      5.02002        -0.000088      0.000502      0.000303
      0.01599      9.16700     11.22638        -0.000185     -0.000065     -0.000452
      0.02018      4.97256      8.29577        -0.000141      0.000212      0.000013
      3.93522      2.06186      1.43642         0.000158      0.000060      0.000143
      3.95268     16.61605     11.58520        -0.000158     -0.000060     -0.000143
      0.00000      0.00000      0.00000         0.000000      0.000000      0.000000
      7.88402     14.08549      9.81867        -0.000187     -0.000245     -0.000078
      0.00767      9.33728      6.51120         0.000000      0.000000      0.000000
      0.00389      4.59243      3.20294         0.000187      0.000245      0.000078
 -----------------------------------------------------------------------------------
    total drift:                                0.000000     -0.000000      0.000000
```

The levels, in eV, are:

```
on the mesh  k = 0.3333 0.0000 0.0000  spin 1  highest filled 0.7512  lowest empty 2.8854
on the mesh  k = 0.0000 0.5000 0.0000  spin 1  highest filled 0.4849  lowest empty 2.5334
at an edge   k = 0.3333 0.0000 0.0000  spin 1  highest filled 0.7512  lowest empty 2.8854
at an edge   k = 0.0000 0.5000 0.0000  spin 1  highest filled 0.4849  lowest empty 2.5334
at an edge   k = 0.3333 0.0000 0.0000  spin 2  highest filled 0.7512  lowest empty 2.8854
at an edge   k = 0.0000 0.5000 0.0000  spin 2  highest filled 0.4849  lowest empty 2.5334
```

The gap is 2.5334 − 0.7512 = 1.7822 eV.

At a target of 2.00 GPa the points were:

```
point 1
DAV:  21    -0.875442532098E+03   -0.10321E-05   -0.16612E-05  9870   0.466E-02
   1 F= -.87544253E+03 E0= -.87544253E+03  d E =-.130762-107  mag=    -0.0000
  in kB      19.17373    19.01906    19.07399    -0.04887    -0.08798     0.01654
  largest force 38.0 meV/Å
point 2
DAV:   9    -0.875426889072E+03   -0.81363E-06   -0.13277E-06  5760   0.138E-02
   1 F= -.87542689E+03 E0= -.87542689E+03  d E =-.277023E-93  mag=    -0.0000
  in kB      19.43307    19.46804    19.44005    -0.03372     0.01919    -0.01879
  largest force 6.1 meV/Å
```

The last point's cell, positions and forces are:

```
  volume of cell :     1367.15
      direct lattice vectors                 reciprocal lattice vectors
     7.780010408  0.005643894  0.000640527     0.128534613 -0.000101408 -0.000082941
     0.010869704 13.714737332  0.076563861    -0.000050753  0.073067047 -0.027360261
     0.012078414  4.807902491 12.839739329    -0.000006109 -0.000435697  0.078046356

 POSITION                                       TOTAL-FORCE (eV/Angst)
 -----------------------------------------------------------------------------------
      3.89806     11.52857      3.21296         0.001325     -0.000121      0.001256
      3.90490      6.99971      9.70398        -0.001325      0.000121     -0.001256
      5.77523      5.94893     11.19771        -0.003656      0.002264     -0.002739
      0.02661     16.37328     11.42512         0.000883     -0.004882     -0.003203
      5.79022     12.56381      1.73578        -0.003538     -0.002629      0.003318
      6.51575     15.38846      7.55136         0.000930      0.000362     -0.000254
      7.78866     11.63312      8.09326         0.000243     -0.000715     -0.000528
      5.19110     13.18353     10.75394        -0.000642      0.000711     -0.000464
      2.02773     12.57935      1.71923         0.003656     -0.002264      0.002739
      3.88667      9.31891      1.72843         0.000283     -0.001014      0.000506
      2.05078     10.44493      4.75824         0.003067      0.001720     -0.002606
      1.29871     12.38502     11.81169        -0.001144     -0.000081      0.000781
      3.91629      9.20937     11.18851        -0.000283      0.001014     -0.000506
      2.61186      5.34476      2.16300         0.000642     -0.000711      0.000464
      5.72334     10.42846      4.77461        -0.004544      0.002879     -0.002885
      0.01430      6.89516      4.82368        -0.000243      0.000715      0.000528
      5.75218      8.08336      8.15870        -0.003067     -0.001720      0.002606
      6.50424      6.14327      1.10525         0.001144      0.000081     -0.000781
      7.77635      2.15501      1.49183        -0.000883      0.004882      0.003203
      5.18148      3.86953      4.26030        -0.000746      0.000682     -0.001206
      2.07962      8.09982      8.14233         0.004544     -0.002879      0.002885
      3.90829      4.85377      8.12810         0.000366      0.000320     -0.000191
      2.01274      5.96447     11.18117         0.003538      0.002629     -0.003318
      1.28721      3.13982      5.36558        -0.000930     -0.000362      0.000254
      3.89466     13.67451      4.78884        -0.000366     -0.000320      0.000191
      2.62148     14.65875      8.65664         0.000746     -0.000682      0.001206
      3.89544      6.86019      0.03860         0.000000      0.000000     -0.000000
      3.89604      2.40677      6.42019         0.000000      0.000000     -0.000000
      7.78065     13.58801      4.69991         0.000851     -0.000997     -0.000365
      7.78751      9.42832      1.79427         0.000302      0.000585      0.000393
      3.89923     11.37628      7.93057         0.000040     -0.000650     -0.000574
      3.90373      7.15200      4.98637        -0.000040      0.000650      0.000574
      0.01544      9.09996     11.12267        -0.000302     -0.000585     -0.000393
      0.02231      4.94027      8.21704        -0.000851      0.000997      0.000365
      3.88821      2.05289      1.43090         0.000103     -0.000322     -0.000565
      3.91475     16.47539     11.48605        -0.000103      0.000322      0.000565
      0.00000      0.00000      0.00000         0.000000      0.000000     -0.000000
      7.79642     13.97490      9.74206        -0.000249     -0.000223     -0.000320
      0.01147      9.26132      6.45815         0.000000      0.000000     -0.000000
      0.00654      4.55338      3.17488         0.000249      0.000223      0.000320
 -----------------------------------------------------------------------------------
    total drift:                                0.000000      0.000000      0.000000
```

The levels, in eV, are:

```
on the mesh  k = 0.3333 0.0000 0.0000  spin 1  highest filled 1.0863  lowest empty 3.2023
on the mesh  k = 0.0000 0.5000 0.0000  spin 1  highest filled 0.8044  lowest empty 2.8280
at an edge   k = 0.3333 0.0000 0.0000  spin 1  highest filled 1.0863  lowest empty 3.2022
at an edge   k = 0.0000 0.5000 0.0000  spin 1  highest filled 0.8047  lowest empty 2.8279
at an edge   k = 0.3333 0.0000 0.0000  spin 2  highest filled 1.0863  lowest empty 3.2022
at an edge   k = 0.0000 0.5000 0.0000  spin 2  highest filled 0.8047  lowest empty 2.8279
```

The gap is 2.8279 − 1.0863 = 1.7416 eV.

Together, the points are:

| pressure (GPa) | volume (Å³/atom) | energy (meV/atom) | a, b, c (Å) | space group | gap (eV) | cell's moment (μB) | largest atom's moment (μB) | Cs–Br (Å) | Hg–Br (Å) | Mn–Br (Å) | Pb–Br (Å) | Sr–Br (Å) |
| --- | --- | --- | --- | --- | --- | --- | --- | --- | --- | --- | --- | --- |
| 0.000 | 36.657 | 0.00 | 7.9861, 13.9942, 13.9944 | P-1 | 1.838 | 0.00 | 4.55 | 3.8714 | 2.8347 | 2.6921 | 2.9621 | 2.9968 |
| 0.294 | 36.221 | 0.43 | 7.9494, 13.9474, 13.9476 | P-1 | 1.821 | 0.00 | 4.54 | 3.8545 | 2.8228 | 2.6826 | 2.9522 | 2.9864 |
| 1.002 | 35.284 | 4.23 | 7.8726, 13.8437, 13.8393 | P-1 | 1.782 | 0.00 | 4.52 | 3.8186 | 2.7960 | 2.6637 | 2.9290 | 2.9623 |
| 2.001 | 34.179 | 14.56 | 7.7800, 13.7150, 13.7104 | P-1 | 1.742 | 0.00 | 4.50 | 3.7758 | 2.7662 | 2.6393 | 2.9011 | 2.9333 |

By 2.00 GPa the crystal's lengths have changed by -2.31% on average, and its mean bond lengths by -2.47% for Cs–Br, -2.42% for Hg–Br, -1.96% for Mn–Br, -2.06% for Pb–Br and -2.12% for Sr–Br. The columns of bonds follow the same pairs of atoms at every pressure, those that at rest are within 1.2 times an atom's nearest distance and under 1 Å longer than the sum of the covalent radii, or else under 1.1 times that sum, counting only a cation's distances to anions.

The Birch–Murnaghan equation of third order is P = (3K/2)(x⁷ − x⁵)[1 + (3/4)(K′ − 4)(x² − 1)], with x = (V₀/V)^(1/3). With V₀ held at 36.657 Å³/atom, a fit to 4 points gives K = 23.71 ± 0.04 GPa and K′ = 5.34 ± 0.06, where the error bars are the standard errors of the fit. It returns the pressures 0.000 0.293 1.002 2.001 GPa, and misses none by more than 0.001. A single crystal under pressure has the same stress everywhere, so K should equal Reuss's bound from the elastic tensor, which is 23.4 GPa.

The parabola through the three points nearest to zero pressure gives the gap a slope of -62.0 ± 1.8 meV/GPa. Against the logarithm of the volume the slope, which is the gap's deformation potential, is +1.48 ± 0.09 eV. The error bar is the largest change as further points join the fit.

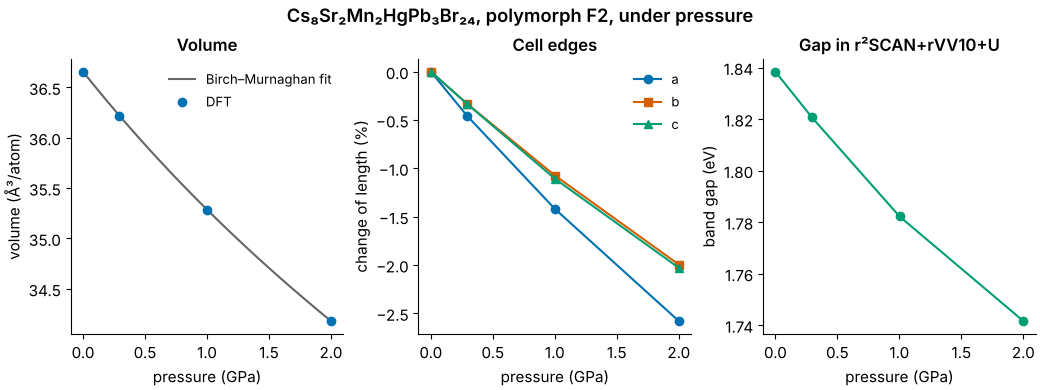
The volume of polymorph F2 against pressure (left), and the change in its cell's edges (middle) and its gap in DFT (right). That is the conventional P-1 cell of these runs, whose a, b and c at rest are 7.99, 13.99 and 13.99 Å. At 2.00 GPa the volume is 6.8% smaller than at rest.

### As a strained film

The (0 0 1) planes are the lattice's most widely spaced, with the normal (0.00, 0.00, 1.00), and are the one orientation tried for a film. That plane is stretched or squeezed equally in all directions, as a substrate would hold it, with a positive misfit for a stretch, while the atoms, the thickness and the tilt of the cell's third axis relax. The cell is bulk crystal, with no surface or interface.

At a misfit of -2.0% the points were:

```
point 1
DAV:  21    -0.875875045350E+03   -0.30296E-06   -0.34362E-06  6510   0.188E-02
   1 F= -.87587505E+03 E0= -.87587505E+03  d E =-.941534E-33  mag=     0.0000
  in kB       3.82122     3.13114    -0.70908     0.21522     0.03362     0.11250
  largest force 75.6 meV/Å
point 2
DAV:  12    -0.875894863804E+03    0.11766E-05   -0.18386E-06  5730   0.131E-02
   1 F= -.87589486E+03 E0= -.87589486E+03  d E =-.105865E-18  mag=     0.0000
  in kB       4.34948     4.10937    -0.72805     0.27284    -0.07359    -0.04572
  largest force 19.1 meV/Å
point 3
DAV:  14    -0.875900703427E+03   -0.10079E-06   -0.21239E-06  5970   0.119E-02
   1 F= -.87590070E+03 E0= -.87590070E+03  d E =-.334813E-13  mag=     0.0000
  in kB       4.79347     4.66944    -0.60867     0.15595    -0.06234    -0.02089
  largest force 13.4 meV/Å
point 4
DAV:  11    -0.875902820881E+03   -0.12474E-05   -0.56256E-06  7485   0.132E-02
   1 F= -.87590282E+03 E0= -.87590282E+03  d E =-.929665-143  mag=     0.0000
  in kB       5.24365     4.97376    -0.40841     0.08366    -0.11541    -0.00484
  largest force 16.3 meV/Å
point 5
DAV:   9    -0.875903761452E+03   -0.83665E-06   -0.10208E-05  8445   0.120E-02
   1 F= -.87590376E+03 E0= -.87590376E+03  d E =-.523214-139  mag=     0.0000
  in kB       5.25906     4.88221    -0.44917     0.06418    -0.04094    -0.03734
  largest force 5.7 meV/Å
```

The last point's cell, positions and forces are:

```
  volume of cell :     1442.99
      direct lattice vectors                 reciprocal lattice vectors
     7.826287751  0.002658739  0.007797972     0.127774705 -0.000051308 -0.000188328
     0.005555199 13.713803872  0.032812258     0.000000974  0.072981103 -0.025860469
     0.021747654  4.768090000 13.456077896    -0.000074049 -0.000177933  0.074379029

 POSITION                                       TOTAL-FORCE (eV/Angst)
 -----------------------------------------------------------------------------------
      3.91661     11.51822      3.35170        -0.000597     -0.001073     -0.004876
      3.93698      6.96633     10.14499         0.000597      0.001073      0.004876
      5.81839      5.89947     11.68330        -0.001562      0.002279     -0.005000
      7.79092     16.28189     12.10812         0.000638     -0.003576     -0.001573
      5.81646     12.62565      1.87290        -0.001197     -0.002390      0.003989
      6.53947     15.27369      7.87893         0.000280     -0.000473      0.001684
      0.13775     11.63562      8.42202         0.000947     -0.001573      0.000245
      5.25422     13.04625     11.23395        -0.001732     -0.001623      0.000045
      2.03520     12.58508      1.81339         0.001562     -0.002279      0.005000
      3.97561      9.31304      1.80432         0.000882      0.000529      0.002598
      2.04679     10.34986      4.90572        -0.000807     -0.002942      0.000379
      1.32981     12.46083     12.35268        -0.000174     -0.000831      0.001056
      3.87798      9.17151     11.69236        -0.000882     -0.000529     -0.002598
      2.59937      5.43830      2.26274         0.001732      0.001623     -0.000045
      5.76449     10.41040      4.98648         0.000178     -0.001762      0.000027
      7.71585      6.84893      5.07467        -0.000947      0.001573     -0.000245
      5.80680      8.13469      8.59097         0.000807      0.002942     -0.000379
      6.52378      6.02372      1.14401         0.000174      0.000831     -0.001056
      0.06267      2.20266      1.38857        -0.000638      0.003576      0.001573
      5.22330      3.68740      4.40569        -0.000026      0.002010     -0.001855
      2.08910      8.07415      8.51020        -0.000178      0.001762     -0.000027
      4.01740      4.86040      8.47212         0.000181     -0.000413     -0.000006
      2.03713      5.85891     11.62379         0.001197      0.002390     -0.003989
      1.31412      3.21086      5.61776        -0.000280      0.000473     -0.001684
      3.83619     13.62416      5.02457        -0.000181      0.000413      0.000006
      2.63029     14.79715      9.09100         0.000026     -0.002010      0.001855
      3.91592      6.85823      0.02031        -0.000000     -0.000000      0.000000
      3.92402      2.38537      6.73194        -0.000000     -0.000000      0.000000
      7.80549     13.60999      4.84784        -0.001200     -0.001445     -0.000856
      0.01228      9.37401      1.90792        -0.000174      0.003508      0.001221
      3.95296     11.42456      8.23114        -0.000533      0.000098      0.000908
      3.90063      7.05999      5.26555         0.000533     -0.000098     -0.000908
      7.84131      9.11055     11.58877         0.000174     -0.003508     -0.001221
      0.04810      4.87456      8.64885         0.001200      0.001445      0.000856
      3.92849      2.09940      1.36939        -0.001404     -0.001026     -0.001741
      3.92510     16.38515     12.12730         0.001404      0.001026      0.001741
      0.00000      0.00000      0.00000        -0.000000     -0.000000     -0.000000
      0.02510     13.94669     10.16133         0.000283     -0.002785     -0.004432
      0.01365      9.24095      6.74445        -0.000000     -0.000000     -0.000000
      7.82849      4.53787      3.33536        -0.000283      0.002785      0.004432
 -----------------------------------------------------------------------------------
    total drift:                                0.000000      0.000000      0.000000
```

The levels, in eV, are:

```
on the mesh  k = 0.3333 0.0000 0.0000  spin 1  highest filled 0.5013  lowest empty 2.6842
on the mesh  k = 0.0000 0.0000 0.5000  spin 1  highest filled 0.2722  lowest empty 2.3591
at an edge   k = 0.3333 0.0000 0.0000  spin 1  highest filled 0.5013  lowest empty 2.6842
at an edge   k = 0.0000 0.5000 0.0000  spin 1  highest filled 0.2483  lowest empty 2.3597
at an edge   k = 0.3333 0.0000 0.0000  spin 2  highest filled 0.5013  lowest empty 2.6842
at an edge   k = 0.0000 0.5000 0.0000  spin 2  highest filled 0.2483  lowest empty 2.3597
```

The gap is 2.3591 − 0.5013 = 1.8578 eV.

At a misfit of +2.0% the points were:

```
point 1
DAV:  21    -0.875892129428E+03    0.49549E-08   -0.32435E-06  6420   0.158E-02
   1 F= -.87589213E+03 E0= -.87589213E+03  d E =-.193492E-22  mag=    -0.0000
  in kB      -4.53511    -5.68455    -0.28808     0.08658     0.00574     0.04561
  largest force 64.2 meV/Å
point 2
DAV:  12    -0.875908172239E+03   -0.53376E-06   -0.19458E-06  6180   0.151E-02
   1 F= -.87590817E+03 E0= -.87590817E+03  d E =-.242563E-17  mag=     0.0000
  in kB      -5.22440    -6.04639    -0.42722    -0.09636    -0.05505    -0.07194
  largest force 17.3 meV/Å
point 3
DAV:  12    -0.875911564142E+03   -0.71401E-06   -0.14946E-06  5730   0.115E-02
   1 F= -.87591156E+03 E0= -.87591156E+03  d E =-.749403E-16  mag=     0.0000
  in kB      -5.59026    -6.27152    -0.60266    -0.04969    -0.02665     0.02938
  largest force 5.7 meV/Å
point 4
DAV:  10    -0.875911832651E+03   -0.57627E-06   -0.13890E-06  5760   0.120E-02
   1 F= -.87591183E+03 E0= -.87591183E+03  d E =-.356452E-15  mag=    -0.0000
  in kB      -5.75702    -6.35672    -0.56867    -0.00286    -0.04688     0.01881
  largest force 4.6 meV/Å
point 5
DAV:   9    -0.875911973689E+03   -0.76968E-06   -0.15650E-06  5730   0.108E-02
   1 F= -.87591197E+03 E0= -.87591197E+03  d E =-.607096E-15  mag=     0.0000
  in kB      -5.67936    -6.25388    -0.51838    -0.00617    -0.02017    -0.00953
  largest force 3.9 meV/Å
```

The last point's cell, positions and forces are:

```
  volume of cell :     1488.96
      direct lattice vectors                 reciprocal lattice vectors
     8.145783393  0.002625313 -0.000800255     0.122762911 -0.000049258 -0.000063806
     0.005712580 14.273849204 -0.028347551    -0.000025197  0.070004922 -0.026825777
     0.008618296  4.903463219 12.796138043     0.000007622  0.000155080  0.078089147

 POSITION                                       TOTAL-FORCE (eV/Angst)
 -----------------------------------------------------------------------------------
      4.07110     11.95305      3.13237         0.001238      0.003349     -0.001468
      4.08902      7.22689      9.63462        -0.001238     -0.003349      0.001468
      6.01143      6.07468     11.08902        -0.001058     -0.000221      0.000337
      0.15031     17.07750     11.24992        -0.002113     -0.001093      0.000346
      6.01971     12.94249      1.59590         0.000677      0.001127      0.001111
      6.74096     16.04238      7.55666         0.000108     -0.000203     -0.000864
      7.93977     12.05742      7.99294         0.001856     -0.000247     -0.000334
      5.50009     13.74989     10.77866        -0.000506     -0.000908     -0.002143
      2.14868     13.10525      1.67797         0.001058      0.000221     -0.000337
      3.90140      9.68314      1.66902         0.002308      0.000396     -0.001663
      2.13795     10.91007      4.76170        -0.000414     -0.001158     -0.002254
      1.42516     12.73006     11.60166        -0.000492      0.000150      0.001320
      4.25871      9.49680     11.09797        -0.002308     -0.000396      0.001663
      2.66002      5.43004      1.98833         0.000506      0.000908      0.002143
      5.97614     10.71830      4.66438        -0.001095      0.001005      0.000906
      0.22034      7.12252      4.77405        -0.001856      0.000247      0.000334
      6.02217      8.26987      8.00529         0.000414      0.001158      0.002254
      6.73495      6.44987      1.16533         0.000492     -0.000150     -0.001320
      8.00980      2.10244      1.51707         0.002113      0.001093     -0.000346
      5.51959      4.02827      4.30739        -0.001045     -0.000488     -0.001039
      2.18398      8.46164      8.10261         0.001095     -0.001005     -0.000906
      3.94311      5.04477      8.03102         0.001335     -0.000459     -0.000370
      2.14040      6.23744     11.17109        -0.000677     -0.001127     -0.001111
      1.41915      3.13756      5.21033        -0.000108      0.000203      0.000864
      4.21700     14.13517      4.73597        -0.001335      0.000459      0.000370
      2.64052     15.15166      8.45960         0.001045      0.000488      0.001039
      4.07575      7.13824     -0.01457         0.000000      0.000000     -0.000000
      4.07720      2.45304      6.39767         0.000000      0.000000     -0.000000
      8.10047     14.05970      4.64695        -0.000229      0.000385     -0.001492
      0.02182      9.83886      1.65069         0.000428     -0.000096      0.001395
      4.08507     11.77669      7.89995         0.000213     -0.000185     -0.000820
      4.07504      7.40324      4.86704        -0.000213      0.000185      0.000820
      8.13830      9.34108     11.11630        -0.000428      0.000096     -0.001395
      0.05965      5.12024      8.12004         0.000229     -0.000385      0.001492
      4.09060      2.04877      1.47209        -0.000359      0.000226     -0.000446
      4.06952     17.13117     11.29490         0.000359     -0.000226      0.000446
      0.00000      0.00000      0.00000         0.000000      0.000000      0.000000
      8.14273     14.44438      9.62784         0.001100      0.000303     -0.000125
      0.00717      9.58866      6.38390         0.000000      0.000000      0.000000
      0.01738      4.73555      3.13915        -0.001100     -0.000303      0.000125
 -----------------------------------------------------------------------------------
    total drift:                                0.000000      0.000000      0.000000
```

The levels, in eV, are:

```
on the mesh  k = 0.3333 0.0000 0.0000  spin 1  highest filled 0.2121  lowest empty 2.4113
on the mesh  k = 0.0000 0.5000 0.0000  spin 1  highest filled -0.0205  lowest empty 2.1034
at an edge   k = 0.3333 0.0000 0.0000  spin 1  highest filled 0.2120  lowest empty 2.4112
at an edge   k = 0.0000 0.5000 0.0000  spin 1  highest filled -0.0205  lowest empty 2.1033
at an edge   k = 0.3333 0.0000 0.0000  spin 2  highest filled 0.2120  lowest empty 2.4112
at an edge   k = 0.0000 0.5000 0.0000  spin 2  highest filled -0.0205  lowest empty 2.1033
```

The gap is 2.1033 − 0.2121 = 1.8912 eV.

The stress that the unstrained cell keeps does work on any strain, which would favour one sign. So the strain energy is the energy less V₀ σ₀:ε, where ε is the whole strain of the relaxed cell. Together, the points are:

| misfit (%) | energy (meV/atom) | strain energy (meV/atom) | from the elastic tensor (meV/atom) | mean tension in the plane (GPa) | strain along the normal (%) | space group | gap (eV) | cell's moment (μB) | largest atom's moment (μB) |
| --- | --- | --- | --- | --- | --- | --- | --- | --- | --- |
| -2.0 | 2.64 | 2.58 | 2.59 | -0.559 | 2.47 | P-1 | 1.858 | 0.00 | 4.54 |
| 0.0 | 0.00 | 0.00 | 0.00 | 0.000 | 0.00 | P-1 | 1.838 | 0.00 | 4.55 |
| 2.0 | 2.44 | 2.50 | 2.59 | 0.547 | -2.40 | P-1 | 1.891 | 0.00 | 4.56 |

The elastic tensor gives this plane a biaxial modulus M of 28.3 GPa, an energy of M e² per volume, and a strain along the normal of -1.20 e. The strain energies depart from that as the response stops being linear.

A strain can split a band edge or change which band it is, so the gap's slope is given for each side, from the unstrained point and the nearest other. For each 1% by which the misfit rises it is -10 meV when squeezed and +26 meV when stretched.

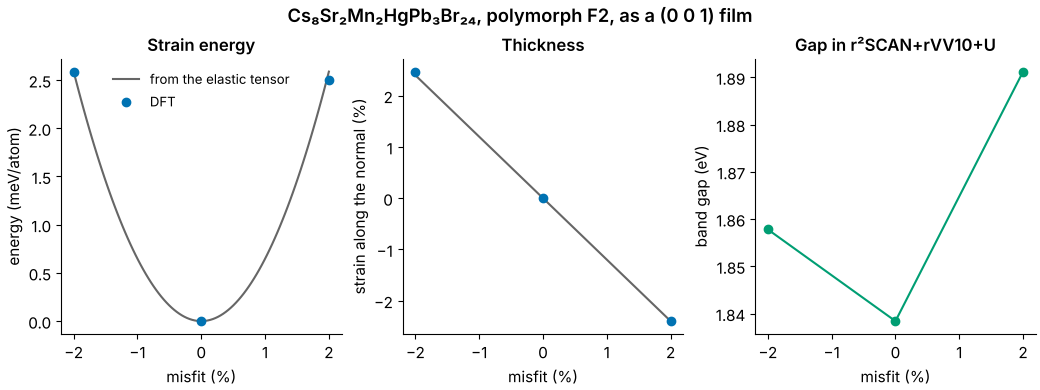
The strain energy of polymorph F2 when its (0 0 1) plane is stretched or squeezed equally in all directions (left), and its strain along the normal (middle) and its gap in DFT (right). The grey lines are what the elastic tensor predicts.

### How far to trust it

The error bars are those of the fits, and leave out the functional's error and the effect of temperature. These runs follow this polymorph alone, in its own cell and symmetry, so they would miss most transitions. These gaps are those of r²SCAN+rVV10+U, which are usually too small, so their changes mean more than their sizes.

## Ideal strength of Cs8Sr2Mn2HgPb3Br24, polymorph F2

The ideal strength is the highest stress that a perfect crystal bears before it gives way. A real one fails at its flaws far sooner, but the ideal strength sets the limit, and shows which bonds go first and whether shear or tension is the easier way to fail.

This polymorph has several orderings, and the values are for one of them: F2-1, 40 atoms in P-1, standing for 65% of the weight at 300 K.

The settings and the unstrained structure are those of the elastic constants: VASP with plane waves up to 600 eV and r²SCAN+rVV10 with a Hubbard U of 1.7 eV on Mn's d shell (fitted to HSE06's moment), in a cell of 40 atoms with a 3×2×2 k-mesh. There is no spin–orbit coupling. The spins are in the lowest collinear order that fits this cell. A larger cell may hold a lower one. A load is applied in steps, each to the last one's relaxed cell. One strain is imposed, and the other five and the atoms relax until those stresses match the unstrained cell's, to forces under 10 meV/Å, or 20 after eight points. A relaxation starts from a guess in the open learned potential PET-OMat, where that stays near the start. That guess could break a bond too soon, so where the stress falls by over 3% straight after its highest, the step is done again without it. So only the first peak is found, which may be a slip or a change of structure rather than a fracture. The first pull is across the most widely spaced planes. The shear slides the most widely spaced planes along their shortest repeat, in one sense only. The cell keeps whatever symmetry the load leaves it, so a weaker way of failing that breaks that symmetry, or needs a larger cell, would be missed. The numbers of k-points and of points in the Fourier grids stay as they were, so along a stretch the k-mesh gets finer and the grids coarser.

For each point the listings have VASP's last cycle, its energy in eV and its stress, and then the largest force. The stress is in kbar, in the order xx, yy, zz, xy, yz, zx, and is positive in compression. In the tables it is multiplied by −0.1 and resolved on the load. It is the true stress, and the strain is the engineering one. Normal stresses first have the finite basis's offset taken off, which is 0.066 GPa, with tension positive, times the unstrained volume over the cell's own. The unstrained cell keeps a stress of -0.016 -0.015 -0.014 0.001 0.001 0.002 GPa, with tension positive and in the order xx, yy, zz, yz, xz, xy. Indices are the conventional cell's, and Cartesian directions refer to the frame that has x along a and y along b. The unstrained cell's last point was:

```
DAV:  14    -0.876009416724E+03   -0.64392E-08   -0.91485E-09  4170   0.122E-03
   1 F= -.87600942E+03 E0= -.87600942E+03  d E =-.113295-132  mag=     0.0000
  in kB      -0.50543    -0.51621    -0.52229    -0.02082    -0.00951    -0.00954
```

Gaps are followed on the k-mesh alone, whose points are in the calculated cell's reciprocal vectors, so the true one may be smaller.

The levels, in eV, are:

```
on the mesh  k = 0.3333 0.0000 0.0000  spin 1  highest filled 0.3728  lowest empty 2.5356
on the mesh  k = 0.0000 0.5000 0.0000  spin 1  highest filled 0.1249  lowest empty 2.2112
```

The gap is 2.2112 − 0.3728 = 1.8384 eV.

### The pull across (0 0 1)

In Cartesian axes the pull is along (0.00, 0.00, 1.00). Each step adds a strain of 4% to the last cell. Step 5, where the stress falls, started without a guess.

Step 1:

```
point 1
DAV:  21    -0.875862947357E+03    0.16692E-05   -0.29579E-06  5955   0.124E-02
   1 F= -.87586295E+03 E0= -.87586295E+03  d E =-.470485E-44  mag=     0.0000
  in kB      -0.19285    -0.36846    -5.21217    -0.03684     0.09627     0.11614
  largest force 75.2 meV/Å
point 2
DAV:  12    -0.875883712716E+03   -0.16592E-05   -0.14072E-06  5775   0.111E-02
   1 F= -.87588371E+03 E0= -.87588371E+03  d E =-.960309E-32  mag=    -0.0000
  in kB      -0.42973    -0.44413    -6.20623    -0.00457    -0.10685    -0.03013
  largest force 21.4 meV/Å
point 3
DAV:  11    -0.875888149233E+03    0.39009E-06   -0.81071E-06  8490   0.132E-02
   1 F= -.87588815E+03 E0= -.87588815E+03  d E =-.576366E-28  mag=     0.0000
  in kB      -0.63797    -0.62383    -6.80090    -0.08556    -0.06618     0.00500
  largest force 10.0 meV/Å
point 4
DAV:  10    -0.875889255463E+03    0.46099E-06   -0.11207E-05  8550   0.118E-02
   1 F= -.87588926E+03 E0= -.87588926E+03  d E =-.294640E-25  mag=     0.0000
  in kB      -0.56273    -0.59508    -6.96189    -0.03242    -0.04070     0.00226
  largest force 4.6 meV/Å
point 5
DAV:  10    -0.875889558534E+03    0.41445E-06   -0.28236E-06  6225   0.980E-03
   1 F= -.87588956E+03 E0= -.87588956E+03  d E =-.206017E-23  mag=     0.0000
  in kB      -0.51281    -0.52532    -7.04098    -0.01876    -0.04059    -0.01285
  largest force 4.3 meV/Å
```

The last point's cell, positions and forces are:

```
  volume of cell :     1480.12
      direct lattice vectors                 reciprocal lattice vectors
     7.880491593  0.004866402  0.010816202     0.126896020 -0.000088123 -0.000239175
     0.009542511 13.765654652 -0.009042570    -0.000010182  0.072627980 -0.025258263
     0.029005428  4.744050463 13.641100960    -0.000100624  0.000048214  0.073291312

 POSITION                                       TOTAL-FORCE (eV/Angst)
 -----------------------------------------------------------------------------------
      3.94881     11.55728      3.38739        -0.003558      0.000997     -0.002234
      3.97023      6.95729     10.25548         0.003558     -0.000997      0.002234
      5.86051      5.86306     11.78508        -0.001168      0.001333     -0.002247
      7.85855     16.29385     12.32698        -0.000631     -0.002498     -0.001081
      5.85470     12.68867      1.91497        -0.000717     -0.000997      0.001826
      6.57646     15.31837      7.99050        -0.000373     -0.000167     -0.000643
      0.14854     11.67340      8.50116         0.001762     -0.001777      0.000757
      5.32336     13.05451     11.38827        -0.000794      0.000013     -0.000481
      2.05853     12.65151      1.85779         0.001168     -0.001333      0.002247
      4.00566      9.35249      1.80688         0.001835     -0.000601      0.001708
      2.06149     10.34812      4.94536        -0.000395     -0.001491     -0.000281
      1.36651     12.48979     12.47576         0.000332      0.000588      0.000853
      3.91338      9.16209     11.83599        -0.001835      0.000601     -0.001708
      2.59568      5.46006      2.25460         0.000794     -0.000013      0.000481
      5.81042     10.40809      5.03041         0.000801      0.000180      0.001198
      7.77050      6.84117      5.14171        -0.001762      0.001777     -0.000757
      5.85755      8.16645      8.69752         0.000395      0.001491      0.000281
      6.55253      6.02478      1.16711        -0.000332     -0.000588     -0.000853
      0.06049      2.22072      1.31589         0.000631      0.002498      0.001081
      5.27935      3.63340      4.45248         0.000246     -0.000218     -0.001169
      2.10862      8.10648      8.61246        -0.000801     -0.000180     -0.001198
      4.05123      4.89606      8.51425         0.001440     -0.000971     -0.000238
      2.06434      5.82590     11.72790         0.000717      0.000997     -0.001826
      1.34258      3.19620      5.65238         0.000373      0.000167      0.000643
      3.86781     13.61851      5.12863        -0.001440      0.000971      0.000238
      2.63969     14.88117      9.19039        -0.000246      0.000218      0.001169
      3.94502      6.88526      0.00089        -0.000000     -0.000000      0.000000
      3.95475      2.37446      6.82596        -0.000000     -0.000000      0.000000
      7.85363     13.63146      4.91166         0.000685      0.000273     -0.000819
      0.02088      9.40411      1.92155        -0.000855      0.000613      0.002180
      3.98783     11.45670      8.33980        -0.000260      0.000138      0.002691
      3.93121      7.05787      5.30308         0.000260     -0.000138     -0.002691
      7.89816      9.11046     11.72132         0.000855     -0.000613     -0.002180
      0.06541      4.88311      8.73122        -0.000685     -0.000273      0.000819
      3.96423      2.11258      1.33136        -0.000302     -0.000101     -0.000382
      3.95481     16.40199     12.31152         0.000302      0.000101      0.000382
      0.00000      0.00000      0.00000        -0.000000     -0.000000      0.000000
      0.03863     13.97197     10.26504        -0.000823     -0.001144     -0.000978
      0.01927      9.25485      6.81603        -0.000000     -0.000000      0.000000
      7.88041      4.54260      3.37784         0.000823      0.001144      0.000978
 -----------------------------------------------------------------------------------
    total drift:                               -0.000000      0.000000     -0.000000
```

The levels, in eV, are:

```
on the mesh  k = 0.3333 0.0000 0.0000  spin 1  highest filled 0.2519  lowest empty 2.4789
on the mesh  k = 0.0000 0.5000 0.0000  spin 1  highest filled 0.0106  lowest empty 2.1788
```

The gap is 2.1788 − 0.2519 = 1.9269 eV.

Step 2:

```
point 1
DAV:  21    -0.875547930221E+03   -0.41562E-06   -0.31626E-06  6435   0.109E-02
   1 F= -.87554793E+03 E0= -.87554793E+03  d E =-.781102E-18  mag=     0.0000
  in kB      -0.13051    -0.42575   -12.30822    -0.05294     0.00830     0.00265
  largest force 51.2 meV/Å
point 2
DAV:  11    -0.875553064687E+03   -0.18313E-05   -0.18197E-06  5940   0.197E-02
   1 F= -.87555306E+03 E0= -.87555306E+03  d E =-.260661E-37  mag=    -0.0000
  in kB      -0.44547    -0.46193   -12.77920    -0.03929    -0.06916    -0.02151
  largest force 10.8 meV/Å
point 3
DAV:   7    -0.875553487691E+03    0.37553E-06   -0.72394E-06  8055   0.179E-02
   1 F= -.87555349E+03 E0= -.87555349E+03  d E =-.378234E-36  mag=     0.0000
  in kB      -0.47060    -0.50703   -12.79205    -0.02025    -0.00359    -0.03456
  largest force 5.3 meV/Å
```

The last point's cell, positions and forces are:

```
  volume of cell :     1492.65
      direct lattice vectors                 reciprocal lattice vectors
     7.775283176 -0.011617503  0.030472113     0.128615073  0.000178033 -0.000543076
    -0.019093035 13.529816232 -0.086368461     0.000203781  0.073758705 -0.023876456
     0.053445341  4.583558481 14.159900158    -0.000275537  0.000449509  0.070477501

 POSITION                                       TOTAL-FORCE (eV/Angst)
 -----------------------------------------------------------------------------------
      3.86819     11.35336      3.51532        -0.000931      0.004172     -0.003222
      3.94145      6.74840     10.58868         0.000931     -0.004172      0.003222
      5.80788      5.59552     12.09627        -0.000900     -0.000766     -0.000674
      7.70974     15.81018     13.03703        -0.002213     -0.003038     -0.000040
      5.76727     12.54698      2.10554         0.000800      0.002921      0.000039
      6.47293     14.96719      8.26966         0.000143      0.000899      0.001159
      0.22454     11.48092      8.75891        -0.000402      0.002010     -0.001507
      5.28621     12.71345     11.81783         0.000299     -0.000634     -0.000763
      2.00176     12.50624      2.00774         0.000900      0.000766      0.000674
      3.96186      9.18858      1.84249        -0.000039      0.001585     -0.002018
      1.98411     10.04177      5.02301         0.000979      0.000470     -0.000970
      1.37823     12.29832     12.88162        -0.000703     -0.000174     -0.001172
      3.84778      8.91317     12.26152         0.000039     -0.001585      0.002018
      2.52342      5.38831      2.28618        -0.000299      0.000634      0.000763
      5.71148     10.12223      5.19393         0.001037     -0.001756     -0.000966
      7.58509      6.62083      5.34509         0.000402     -0.002010      0.001507
      5.82553      8.05999      9.08100        -0.000979     -0.000470      0.000970
      6.43140      5.80343      1.22239         0.000703      0.000174      0.001172
      0.09990      2.29158      1.06697         0.002213      0.003038      0.000040
      5.18876      3.34062      4.54941        -0.000087     -0.001801     -0.000783
      2.09816      7.97952      8.91008        -0.001037      0.001756      0.000966
      4.06650      4.85454      8.65496        -0.000783      0.000032      0.000002
      2.04236      5.55478     11.99846        -0.000800     -0.002921     -0.000039
      1.33671      3.13457      5.83434        -0.000143     -0.000899     -0.001159
      3.74314     13.24722      5.44904         0.000783     -0.000032     -0.000002
      2.62088     14.76114      9.55460         0.000087      0.001801      0.000783
      3.87810      6.75910     -0.02795        -0.000000      0.000000     -0.000000
      3.91436      2.28597      7.09519        -0.000000      0.000000     -0.000000
      7.70661     13.31252      5.13301        -0.000228      0.000772     -0.001191
      0.01227      9.18750      2.03351        -0.000089     -0.000544      0.000661
      3.99393     11.27798      8.67446        -0.000209     -0.000178     -0.001100
      3.81571      6.82377      5.42954         0.000209      0.000178      0.001100
      7.79737      8.91426     12.07049         0.000089      0.000544     -0.000661
      0.10302      4.78923      8.97099         0.000228     -0.000772      0.001191
      3.96425      2.11730      1.20158         0.000839     -0.001281      0.001112
      3.84539     15.98446     12.90242        -0.000839      0.001281     -0.001112
      0.00000      0.00000      0.00000        -0.000000      0.000000     -0.000000
      0.05832     13.72700     10.58423         0.000488     -0.002067      0.000053
      0.01718      9.05669      7.03677        -0.000000      0.000000      0.000000
      7.75131      4.37476      3.51978        -0.000488      0.002067     -0.000053
 -----------------------------------------------------------------------------------
    total drift:                               -0.000000      0.000000      0.000000
```

The levels, in eV, are:

```
on the mesh  k = 0.3333 0.0000 0.0000  spin 1  highest filled 0.1231  lowest empty 2.5062
on the mesh  k = 0.0000 0.5000 0.0000  spin 1  highest filled 0.0200  lowest empty 2.2577
```

The gap is 2.2577 − 0.1231 = 2.1346 eV.

Step 3:

```
point 1
DAV:  23    -0.874985127265E+03   -0.11183E-06   -0.24476E-06  5775   0.161E-02
   1 F= -.87498513E+03 E0= -.87498513E+03  d E =-.409319E-38  mag=     0.0000
  in kB      -0.06572    -0.38514   -19.05916    -0.02620     0.02267    -0.06985
  largest force 28.0 meV/Å
point 2
DAV:  13    -0.874987205913E+03    0.53342E-06   -0.81221E-07  5010   0.106E-02
   1 F= -.87498721E+03 E0= -.87498721E+03  d E =-.211728E-25  mag=    -0.0000
  in kB      -0.47414    -0.51572   -19.22021    -0.07444    -0.02102     0.01940
  largest force 9.9 meV/Å
```

The last point's cell, positions and forces are:

```
  volume of cell :     1508.06
      direct lattice vectors                 reciprocal lattice vectors
     7.686159920 -0.032906566  0.045381555     0.130110742  0.000545435 -0.000749699
    -0.056372237 13.296794533 -0.109500367     0.000456100  0.075019849 -0.022850953
     0.066020671  4.483178467 14.719626357    -0.000397747  0.000556396  0.067768829

 POSITION                                       TOTAL-FORCE (eV/Angst)
 -----------------------------------------------------------------------------------
      3.79438     11.16472      3.68268        -0.004210      0.000099      0.004321
      3.90143      6.58235     10.97282         0.004210     -0.000099     -0.004321
      5.74337      5.40248     12.48180        -0.002086      0.002039      0.000736
      7.55379     15.43806     13.71911         0.001282      0.002609      0.003283
      5.70176     12.37016      2.31770        -0.001475      0.000548      0.000506
      6.35938     14.60958      8.59226         0.000007     -0.001023     -0.000870
      0.26318     11.27161      9.14237         0.001113     -0.000044      0.000630
      5.23868     12.44426     12.31861        -0.000271     -0.000166      0.001076
      1.95244     12.34459      2.17371         0.002086     -0.002039     -0.000736
      3.89270      9.03042      1.91182         0.001301     -0.000193     -0.000855
      1.90321      9.80658      5.16981         0.001884      0.001890     -0.002483
      1.38339     12.13185     13.33489         0.000439      0.002569      0.002033
      3.80310      8.71665     12.74369        -0.001301      0.000193      0.000855
      2.45713      5.30280      2.33689         0.000271      0.000166     -0.001076
      5.61378      9.88897      5.41432         0.007620     -0.003768      0.005049
      7.43263      6.47545      5.51314        -0.001113      0.000044     -0.000630
      5.79260      7.94049      9.48570        -0.001884     -0.001890      0.002483
      6.31242      5.61521      1.32061        -0.000439     -0.002569     -0.002033
      0.14202      2.30901      0.93640        -0.001282     -0.002609     -0.003283
      5.11998      3.15218      4.72754        -0.001030     -0.001499     -0.001118
      2.08203      7.85809      9.24119        -0.007620      0.003768     -0.005049
      4.06149      4.79079      8.91209        -0.000756     -0.000112      0.003122
      1.99405      5.37690     12.33781         0.001475     -0.000548     -0.000506
      1.33643      3.13749      6.06325        -0.000007      0.001023      0.000870
      3.63432     12.95628      5.74342         0.000756      0.000112     -0.003122
      2.57582     14.59489      9.92797         0.001030      0.001499      0.001118
      3.81489      6.63194     -0.03206         0.000000     -0.000000      0.000000
      3.87609      2.22514      7.38250         0.000000     -0.000000      0.000000
      7.57394     13.05942      5.36045         0.000719      0.000221     -0.002248
     -0.01489      9.01724      2.17823         0.000643      0.000533     -0.001254
      3.99897     11.13167      9.07381        -0.000159     -0.000357      0.000247
      3.69684      6.61540      5.58170         0.000159      0.000357     -0.000247
      7.71070      8.72982     12.47728        -0.000643     -0.000533      0.001254
      0.12187      4.68765      9.29506        -0.000719     -0.000221      0.002248
      3.97891      2.10036      1.20159         0.002147     -0.002156     -0.000097
      3.71690     15.64671     13.45392        -0.002147      0.002156      0.000097
      0.00000      0.00000      0.00000         0.000000     -0.000000      0.000000
      0.05320     13.50315     10.96867         0.000227     -0.000098     -0.001072
      0.00482      8.88999      7.30506         0.000000     -0.000000      0.000000
      7.64261      4.24392      3.68684        -0.000227      0.000098      0.001072
 -----------------------------------------------------------------------------------
    total drift:                                0.000000      0.000000     -0.000000
```

The levels, in eV, are:

```
on the mesh  k = 0.0000 0.0000 0.0000  spin 1  highest filled 0.0828  lowest empty 2.4237
on the mesh  k = 0.0000 0.5000 0.0000  spin 1  highest filled 0.0793  lowest empty 2.3245
```

The gap is 2.3245 − 0.0828 = 2.2417 eV.

Step 4:

```
point 1
DAV:  24    -0.874160304077E+03    0.17240E-05   -0.39221E-06  6195   0.126E-02
   1 F= -.87416030E+03 E0= -.87416030E+03  d E =-.252990E-34  mag=     0.0000
  in kB       0.03000    -0.22651   -22.83656     0.22311    -0.15345    -0.20490
  largest force 66.6 meV/Å
point 2
DAV:  17    -0.874181033879E+03    0.93727E-06   -0.14782E-06  5520   0.116E-02
   1 F= -.87418103E+03 E0= -.87418103E+03  d E =-.247175E-14  mag=    -0.0000
  in kB      -0.35953    -0.35844   -24.23393    -0.14794     0.04374     0.06678
  largest force 37.6 meV/Å
point 3
DAV:  13    -0.874185451376E+03    0.53290E-06   -0.13221E-06  5310   0.114E-02
   1 F= -.87418545E+03 E0= -.87418545E+03  d E =-.130688-142  mag=     0.0000
  in kB      -0.53624    -0.50931   -24.63350    -0.05387     0.05095     0.05916
  largest force 20.4 meV/Å
point 4
DAV:  11    -0.874186059836E+03    0.17239E-05   -0.43346E-06  7065   0.133E-02
   1 F= -.87418606E+03 E0= -.87418606E+03  d E =-.299975-123  mag=    -0.0000
  in kB      -0.58192    -0.56403   -24.97800     0.03541     0.00539     0.04195
  largest force 12.3 meV/Å
point 5
DAV:  13    -0.874187143618E+03   -0.10913E-05   -0.12888E-06  5475   0.120E-02
   1 F= -.87418714E+03 E0= -.87418714E+03  d E =-.450842-126  mag=    -0.0000
  in kB      -0.50723    -0.52476   -24.74511     0.00576     0.01202     0.02021
  largest force 16.6 meV/Å
point 6
DAV:  11    -0.874187218570E+03   -0.22182E-06   -0.14924E-06  5790   0.145E-02
   1 F= -.87418722E+03 E0= -.87418722E+03  d E =-.346782-120  mag=     0.0000
  in kB      -0.43046    -0.48076   -24.61481    -0.02632    -0.03924     0.09999
  largest force 18.1 meV/Å
point 7
DAV:   9    -0.874187413696E+03   -0.17523E-05   -0.52777E-06  6840   0.166E-02
   1 F= -.87418741E+03 E0= -.87418741E+03  d E =-.142756-120  mag=     0.0000
  in kB      -0.47308    -0.47105   -24.66784    -0.01734     0.01201     0.06153
  largest force 12.9 meV/Å
point 8
DAV:  24    -0.874187415219E+03    0.11145E-05   -0.29713E-06  6060   0.171E-02
   1 F= -.87418742E+03 E0= -.87418742E+03  d E =-.693245E-15  mag=     0.0000
  in kB      -0.46937    -0.47686   -24.66929    -0.02278     0.00199     0.06583
  largest force 6.4 meV/Å
```

The last point's cell, positions and forces are:

```
  volume of cell :     1530.08
      direct lattice vectors                 reciprocal lattice vectors
     7.617544600 -0.050403300  0.057760300     0.131288454  0.000870943 -0.000896073
    -0.087519100 13.089970300 -0.100029200     0.000671634  0.076230316 -0.022055641
     0.075125100  4.429664700 15.312418400    -0.000490848  0.000494693  0.065165771

 POSITION                                       TOTAL-FORCE (eV/Angst)
 -----------------------------------------------------------------------------------
      3.69098     11.03248      3.87729         0.000803      0.001187      0.006235
      3.91418      6.43675     11.39286        -0.000803     -0.001187     -0.006235
      5.73249      5.22168     12.87162        -0.000691      0.000581     -0.001819
      7.46511     15.14798     14.44154         0.000435     -0.001700     -0.000619
      5.63066     12.21123      2.57522        -0.000893     -0.001122      0.001495
      6.26835     14.29913      8.94295         0.000210     -0.000331      0.000009
      0.28243     11.06968      9.61362         0.000442     -0.000780     -0.001774
      5.21910     12.21622     12.86119         0.000470      0.000072     -0.001191
      1.87266     12.24755      2.39853         0.000691     -0.000581      0.001819
      3.79216      8.93512      1.96265         0.000223     -0.001403     -0.001225
      1.83167      9.63914      5.35658         0.000441     -0.001433      0.001701
      1.41378     11.98178     13.77678        -0.000414      0.000026     -0.001720
      3.81299      8.53411     13.30750        -0.000223      0.001403      0.001225
      2.38605      5.25301      2.40896        -0.000470     -0.000072      0.001191
      5.52435      9.71983      5.72164        -0.000529     -0.000414     -0.000079
      7.32272      6.39955      5.65653        -0.000442      0.000780      0.001774
      5.77348      7.83010      9.91357        -0.000441      0.001433     -0.001701
      6.19137      5.48745      1.49337         0.000414     -0.000026      0.001720
      0.14004      2.32126      0.82861        -0.000435      0.001700      0.000619
      5.06920      3.05588      4.96345         0.000310      0.000007      0.000200
      2.08080      7.74941      9.54850         0.000529      0.000414      0.000079
      4.06997      4.72759      9.22849        -0.000243      0.001249     -0.001617
      1.97449      5.25800     12.69493         0.000893      0.001122     -0.001495
      1.33680      3.17010      6.32720        -0.000210      0.000331     -0.000009
      3.53518     12.74164      6.04166         0.000243     -0.001249      0.001617
      2.53595     14.41335     10.30670        -0.000310     -0.000007     -0.000200
      3.76501      6.51978     -0.02113         0.000000     -0.000000     -0.000000
      3.84633      2.18963      7.68509         0.000000     -0.000000     -0.000000
      7.45249     12.87596      5.61713        -0.001341     -0.000875      0.002419
      7.53817      8.86150      2.43770        -0.000018     -0.000157      0.000455
      3.99640     11.00211      9.50745        -0.000093     -0.000979     -0.000448
      3.60875      6.46712      5.76270         0.000093      0.000979      0.000448
      0.06698      8.60774     12.83245         0.000018      0.000157     -0.000455
      0.15266      4.59327      9.65302         0.001341      0.000875     -0.002419
      3.97369      2.09571      1.34461        -0.000550      0.000795      0.001805
      3.63146     15.37352     13.92553         0.000550     -0.000795     -0.001805
      0.00000      0.00000      0.00000         0.000000      0.000000     -0.000000
      0.04011     13.31195     11.38619        -0.000312     -0.000451     -0.000186
     -0.00620      8.75982      7.60619         0.000000     -0.000000     -0.000000
      7.56504      4.15728      3.88396         0.000312      0.000451      0.000186
 -----------------------------------------------------------------------------------
    total drift:                                0.000000      0.000000     -0.000000
```

The levels, in eV, are:

```
on the mesh  k = 0.0000 0.0000 0.0000  spin 1  highest filled 0.0961  lowest empty 2.4372
on the mesh  k = 0.0000 0.0000 0.5000  spin 1  highest filled 0.0952  lowest empty 2.3472
```

The gap is 2.3472 − 0.0961 = 2.2511 eV.

Step 5:

```
point 1
DAV:  23    -0.873051656769E+03    0.11008E-05   -0.71281E-06  6848   0.176E-02
   1 F= -.87305166E+03 E0= -.87305166E+03  d E =-.980953E-29  mag=     0.0000
  in kB      -5.73412    -5.95203   -35.47132    -0.39701     0.29144    -0.22016
  largest force 201.1 meV/Å
point 2
DAV:  17    -0.873196641484E+03    0.14727E-05   -0.23785E-06  5408   0.208E-02
   1 F= -.87319664E+03 E0= -.87319664E+03  d E =-.682541E-16  mag=    -0.0000
  in kB       0.12879    -0.05251   -28.14475    -0.01744    -0.01332     0.28430
  largest force 91.8 meV/Å
point 3
DAV:  13    -0.873221808913E+03   -0.10639E-06   -0.13639E-05  7168   0.190E-02
   1 F= -.87322181E+03 E0= -.87322181E+03  d E =-.572685E-14  mag=    -0.0000
  in kB      -0.01354     0.03795   -26.85139     0.11397     0.02255    -0.05252
  largest force 38.8 meV/Å
point 4
DAV:  23    -0.873221808206E+03    0.18120E-05   -0.29989E-06  5624   0.166E-02
   1 F= -.87322181E+03 E0= -.87322181E+03  d E =-.396779E-27  mag=    -0.0000
  in kB      -0.01376     0.05527   -26.84808     0.11016     0.02146    -0.05269
  largest force 39.5 meV/Å
point 5
DAV:  11    -0.873242521807E+03    0.47682E-06   -0.68647E-06  6528   0.177E-02
   1 F= -.87324252E+03 E0= -.87324252E+03  d E =-.308648E-27  mag=    -0.0000
  in kB      -0.39355    -0.39148   -25.83715     0.02234     0.06360     0.04577
  largest force 32.8 meV/Å
point 6
DAV:  17    -0.873264277672E+03    0.11029E-05   -0.13555E-06  4992   0.153E-02
   1 F= -.87326428E+03 E0= -.87326428E+03  d E =-.990102E-29  mag=     0.0000
  in kB      -0.50428    -0.46040   -23.99341    -0.21882     0.11094     0.16376
  largest force 38.4 meV/Å
point 7
DAV:  13    -0.873285398977E+03    0.18468E-05   -0.32373E-06  5760   0.305E-02
   1 F= -.87328540E+03 E0= -.87328540E+03  d E =-.765638E-39  mag=     0.0000
  in kB      -0.70238    -0.66598   -21.55635    -0.44429     0.18267     0.06301
  largest force 67.5 meV/Å
point 8
DAV:  14    -0.873289911226E+03    0.13378E-05   -0.20598E-06  5440   0.166E-02
   1 F= -.87328991E+03 E0= -.87328991E+03  d E =-.136190E-18  mag=    -0.0000
  in kB      -1.05734    -1.38878   -20.76620    -0.30040    -0.00656    -0.15277
  largest force 109.6 meV/Å
point 9
DAV:  17    -0.873303668045E+03   -0.12483E-05   -0.12721E-06  4984   0.152E-02
   1 F= -.87330367E+03 E0= -.87330367E+03  d E =-.157081E-49  mag=     0.0000
  in kB      -0.39857    -0.38658   -17.82788    -0.16340     0.11198    -0.25328
  largest force 47.2 meV/Å
point 10
DAV:  26    -0.873303669182E+03    0.10814E-06   -0.16268E-06  5040   0.150E-02
   1 F= -.87330367E+03 E0= -.87330367E+03  d E =-.201283E-33  mag=    -0.0000
  in kB      -0.40785    -0.39919   -17.83714    -0.16500     0.11659    -0.25292
  largest force 49.9 meV/Å
point 11
DAV:  12    -0.873311140893E+03   -0.18885E-05   -0.28160E-06  5496   0.252E-02
   1 F= -.87331114E+03 E0= -.87331114E+03  d E =-.376007E-18  mag=     0.0000
  in kB      -0.43122    -0.38838   -18.18960     0.00781     0.00328     0.03346
  largest force 12.9 meV/Å
```

The last point's cell, positions and forces are:

```
  volume of cell :     1576.78
      direct lattice vectors                 reciprocal lattice vectors
     7.583076452 -0.079580448  0.134861459     0.131926728  0.001430753 -0.002199341
    -0.140091927 13.032956805  0.075057986     0.001203039  0.076869833 -0.022285112
     0.216300607  4.631571864 15.987730713    -0.001118491 -0.000372952  0.062671138

 POSITION                                       TOTAL-FORCE (eV/Angst)
 -----------------------------------------------------------------------------------
      3.31151     11.41786      4.49075        -0.001327      0.002075      0.003069
      4.34778      6.16709     11.70690         0.001327     -0.002075     -0.003069
      6.08248      5.07863     13.25797         0.000664     -0.000579     -0.000456
      0.12900     15.35104     15.27373        -0.007983      0.009202      0.004248
      5.38482     12.12088      3.26345         0.001432      0.001338     -0.002679
      6.22984     14.22990      9.53185        -0.000352     -0.000737     -0.000453
      0.44194     11.05859     10.22326         0.002532     -0.000687     -0.001375
      5.31702     12.08229     13.45731        -0.009482      0.000080     -0.003565
      1.57681     12.50632      2.93968        -0.000664      0.000579      0.000456
      3.67404      9.09174      1.55356        -0.001654     -0.004617     -0.006002
      1.74003      9.63012      5.51289         0.000789      0.001957      0.000284
      1.55135     12.10105     14.29542         0.004253     -0.005541     -0.006760
      3.98524      8.49321     14.64409         0.001654      0.004617      0.006002
      2.34226      5.50266      2.74034         0.009482     -0.000080      0.003565
      5.35672      9.83420      6.67396        -0.001257      0.004324     -0.002260
      7.21735      6.52636      5.97439        -0.002532      0.000687      0.001375
      5.91926      7.95483     10.68476        -0.000789     -0.001957     -0.000284
      6.10794      5.48390      1.90223        -0.004253      0.005541      0.006760
      7.53029      2.23391      0.92392         0.007983     -0.009202     -0.004248
      5.12012      3.01271      5.35566         0.001475     -0.001941      0.001823
      2.30257      7.75075      9.52369         0.001257     -0.004324      0.002260
      4.46496      4.83734      9.44089         0.001587     -0.001354      0.007069
      2.27446      5.46407     12.93420        -0.001432     -0.001338      0.002679
      1.42945      3.35505      6.66580         0.000352      0.000737      0.000453
      3.19433     12.74761      6.75676        -0.001587      0.001354     -0.007069
      2.53916     14.57224     10.84199        -0.001475      0.001941     -0.001823
      3.72149      6.47669      0.10496         0.000000      0.000000      0.000000
      3.89969      2.27600      8.06130         0.000000      0.000000      0.000000
      7.21226     12.97010      6.21175         0.000033     -0.000412     -0.000488
      7.36057      8.89836      2.70630        -0.001499      0.003028     -0.000820
      4.08525     11.04112     10.06358        -0.001802      0.000602      0.009437
      3.57403      6.54383      6.13407         0.001802     -0.000602     -0.009437
      0.29871      8.68659     13.49135         0.001499     -0.003028      0.000820
      0.44703      4.61484      9.98590        -0.000033      0.000412      0.000488
      3.89811      2.24979      1.91729        -0.000550     -0.001249      0.001858
      3.76117     15.33516     14.28036         0.000550      0.001249     -0.001858
      0.00000      0.00000      0.00000         0.000000      0.000000      0.000000
      0.08741     13.28938     11.94945        -0.000543      0.000144      0.001576
      0.03810      8.83226      8.03139         0.000000      0.000000      0.000000
      7.57188      4.29557      4.24820         0.000543     -0.000144     -0.001576
 -----------------------------------------------------------------------------------
    total drift:                                0.000000      0.000000     -0.000000
```

The levels, in eV, are:

```
on the mesh  k = 0.0000 0.0000 0.5000  spin 1  highest filled -0.1463  lowest empty 2.1607
on the mesh  k = 0.0000 0.5000 0.0000  spin 1  highest filled -0.1494  lowest empty 2.1580
```

The gap is 2.1580 − (-0.1463) = 2.3043 eV.

The table follows the longest of each kind of bond that the unstrained crystal has, which are the contacts within 1.2 times an atom's nearest distance and under 1 Å longer than the sum of the covalent radii, or else under 1.1 times that sum, counting only a cation's distances to anions. Together, the steps are:

| strain (%) | stress (GPa) | energy (meV/atom) | volume (Å³/atom) | space group | gap on the mesh (eV) | cell's moment (μB) | largest atom's moment (μB) | longest Cs–Br (Å) | longest Hg–Br (Å) | longest Mn–Br (Å) | longest Pb–Br (Å) | longest Sr–Br (Å) |
| --- | --- | --- | --- | --- | --- | --- | --- | --- | --- | --- | --- | --- |
| 0.00 | -0.014 | 0.00 | 36.657 | P-1 | 1.838 | 0.00 | 4.55 | 4.044 | 2.953 | 2.716 | 3.050 | 3.047 |
| 4.00 | 0.638 | 3.00 | 37.003 | P-1 | 1.927 | 0.00 | 4.55 | 4.428 | 2.996 | 2.736 | 3.095 | 3.058 |
| 8.16 | 1.214 | 11.40 | 37.316 | P-1 | 2.135 | 0.00 | 4.55 | 4.958 | 3.094 | 2.780 | 3.205 | 3.067 |
| 12.48 | 1.858 | 25.56 | 37.701 | P-1 | 2.242 | 0.00 | 4.56 | 5.261 | 3.192 | 2.817 | 3.350 | 3.088 |
| 16.98 | 2.403 | 45.55 | 38.252 | P-1 | 2.251 | 0.00 | 4.55 | 5.437 | 3.338 | 2.913 | 3.547 | 3.126 |
| 21.66 | 1.757 | 67.46 | 39.420 | P-1 | 2.304 | 0.00 | 4.47 | 5.699 | 3.775 | 3.764 | 3.912 | 3.148 |

In the relaxed steps the other five stresses stay within 0.008 GPa of the unstrained cell's. The first step's rise in stress over its strain is 16.3 GPa, where the elastic tensor, calculated separately, gives 17.5 for a very small one. The work of a step is the mean of stress times volume at its two ends, times its logarithmic strain, summed over the components. Up to step 4 that comes to 45.5 meV per atom, against a rise in energy of 45.6.

The highest stress is 2.40 GPa, at step 4, so the peak lies at a strain between 12.5 and 21.7%. The curve doesn't bend steadily downwards before it, so the steps set no upper limit, and the strength is at least that. At step 5 the bond that has stretched most in proportion, which need not be the longest, is Cs–Br, from 3.80 Å at rest to 5.49. By the last relaxed step a new bond has formed, Cs–Br, from 4.86 Å at rest to 3.88, so the structure is rearranging and not only stretching. A contact that was no bond at rest counts as a new one once it comes from beyond 1.25 to within 1.15 times its atom's nearest distance at rest, or from beyond 1.5 to within 1.2, if it is then under 1 Å longer than the sum of the covalent radii.

### The shear on (0 0 −1) along [1 0 0]

In Cartesian axes the plane's normal is (0.00, 0.00, -1.00), and the side that it faces slides along (1.00, 0.00, 0.00). Each step adds a strain of 5.3% to the last cell. Step 5, where the stress falls, started without a guess.

Step 1:

```
point 1
DAV:  21    -0.875864044253E+03   -0.13074E-05   -0.23814E-06  5700   0.194E-02
   1 F= -.87586404E+03 E0= -.87586404E+03  d E =-.589893E-33  mag=    -0.0000
  in kB      -0.52754    -0.53650    -0.53817    -0.14974     0.06620     3.89258
  largest force 66.2 meV/Å
point 2
DAV:  12    -0.875881890706E+03    0.77707E-06   -0.40009E-06  6600   0.113E-02
   1 F= -.87588189E+03 E0= -.87588189E+03  d E =-.203468E-20  mag=    -0.0000
  in kB      -0.47012    -0.66129    -0.47153     0.06102    -0.02269     4.48442
  largest force 17.2 meV/Å
point 3
DAV:  11    -0.875885421077E+03    0.78595E-07   -0.31342E-06  6240   0.978E-03
   1 F= -.87588542E+03 E0= -.87588542E+03  d E =-.271280E-15  mag=    -0.0000
  in kB      -0.54426    -0.55350    -0.56569     0.03980    -0.04932     4.76606
  largest force 9.1 meV/Å
point 4
DAV:  11    -0.875884825729E+03   -0.62989E-06   -0.29046E-06  6300   0.101E-02
   1 F= -.87588483E+03 E0= -.87588483E+03  d E =-.844694E-13  mag=     0.0000
  in kB      -0.52533    -0.53036    -0.60344     0.04497    -0.10839     5.09704
  largest force 8.1 meV/Å
point 5
DAV:   8    -0.875885937506E+03    0.54789E-06   -0.11940E-05  9255   0.137E-02
   1 F= -.87588594E+03 E0= -.87588594E+03  d E =-.811237E-12  mag=    -0.0000
  in kB      -0.50396    -0.51090    -0.54611    -0.03302     0.00227     5.02025
  largest force 3.7 meV/Å
```

The last point's cell, positions and forces are:

```
  volume of cell :     1465.42
      direct lattice vectors                 reciprocal lattice vectors
     7.985052796 -0.085128083 -0.002190040     0.125249961  0.001327905  0.006625937
    -0.147863730 13.966360782 -0.003934601     0.000756134  0.071601221 -0.026258089
    -0.746327269  4.826841672 13.140462424     0.000021101  0.000021661  0.076094065

 POSITION                                       TOTAL-FORCE (eV/Angst)
 -----------------------------------------------------------------------------------
      3.69011     11.67263      3.23386        -0.001895      0.003001      0.000446
      3.40075      7.03544      9.90048         0.001895     -0.003001     -0.000446
      5.24406      6.08298     11.52791        -0.001036      0.001763     -0.001945
      7.02081     16.64814     11.54245        -0.000527     -0.003519     -0.000927
      5.66814     12.69794      1.73119         0.000280     -0.000459      0.002904
      6.08143     15.39753      7.58741         0.000147      0.001393     -0.000024
     -0.49236     11.68223      8.41457         0.000149     -0.001505     -0.001070
      4.67428     13.37084     11.09352        -0.000666      0.000083     -0.000833
      1.84680     12.62509      1.60643         0.001036     -0.001763      0.001945
      3.79730      9.34618      1.87011        -0.000173     -0.001118     -0.000577
      1.69807     10.60823      4.84904         0.001034      0.000995     -0.000856
      0.55897     12.70271     12.13895        -0.001217     -0.000525     -0.000192
      3.29356      9.36190     11.26423         0.000173      0.001118      0.000577
      2.41658      5.33723      2.04082         0.000666     -0.000083      0.000833
      5.47060     10.66394      4.95064        -0.000804     -0.001593      0.001023
      7.58323      7.02584      4.71976        -0.000149      0.001505      0.001070
      5.39279      8.09985      8.28529        -0.001034     -0.000995      0.000856
      6.53189      6.00536      0.99539         0.001217      0.000525      0.000192
      0.07006      2.05994      1.59189         0.000527      0.003519      0.000927
      5.10841      3.87778      4.44691        -0.001267      0.001229      0.000060
      1.62026      8.04413      8.18370         0.000804      0.001593     -0.001023
      3.55265      4.78902      8.41168         0.000325      0.000013      0.000092
      1.42272      6.01014     11.40314        -0.000280      0.000459     -0.002904
      1.00943      3.31054      5.54693        -0.000147     -0.001393      0.000024
      3.53821     13.91906      4.72266        -0.000325     -0.000013     -0.000092
      1.98246     14.83030      8.68742         0.001267     -0.001229     -0.000060
      3.91859      6.94062     -0.00306         0.000000      0.000000     -0.000000
      3.61936      2.37086      6.56914         0.000000      0.000000      0.000000
     -0.31865     13.82255      4.73354        -0.000070     -0.002011     -0.000872
      7.66219      9.49986      1.77287        -0.000540      0.000287     -0.000246
      3.52807     11.51834      8.08299        -0.000592     -0.000654      0.000007
      3.56280      7.18973      5.05134         0.000592      0.000654     -0.000007
     -0.57133      9.20821     11.36146         0.000540     -0.000287      0.000246
      7.40951      4.88552      8.40080         0.000070      0.002011      0.000872
      3.96216      2.02271      1.44514        -0.000137     -0.000952      0.001098
      3.12870     16.68536     11.68920         0.000137      0.000952     -0.001098
      0.00000      0.00000      0.00000         0.000000      0.000000     -0.000000
     -0.65767     14.16120      9.90680         0.000134     -0.000756     -0.000810
     -0.44710      9.39660      6.56826         0.000000      0.000000     -0.000000
      7.74853      4.54688      3.22753        -0.000134      0.000756      0.000810
 -----------------------------------------------------------------------------------
    total drift:                                0.000000     -0.000000     -0.000000
```

The levels, in eV, are:

```
on the mesh  k = 0.3333 0.0000 0.0000  spin 1  highest filled 0.3502  lowest empty 2.5473
on the mesh  k = 0.0000 0.0000 0.5000  spin 1  highest filled 0.1230  lowest empty 2.2322
```

The gap is 2.2322 − 0.3502 = 1.8820 eV.

Step 2:

```
point 1
DAV:  23    -0.875534801057E+03    0.58339E-07   -0.34967E-06  6510   0.148E-02
   1 F= -.87553480E+03 E0= -.87553480E+03  d E =-.466136E-43  mag=     0.0000
  in kB      -0.41952    -0.29689    -0.49660    -0.14117     0.09779     8.38451
  largest force 44.0 meV/Å
point 2
DAV:  15    -0.875541335307E+03   -0.18238E-05   -0.15813E-06  5895   0.930E-03
   1 F= -.87554134E+03 E0= -.87554134E+03  d E =-.337617E-29  mag=     0.0000
  in kB      -0.47392    -0.66003    -0.45217     0.07724    -0.04620     9.03670
  largest force 36.3 meV/Å
point 3
DAV:  11    -0.875543687675E+03    0.23214E-06   -0.15646E-06  5775   0.131E-02
   1 F= -.87554369E+03 E0= -.87554369E+03  d E =-.646605E-28  mag=     0.0000
  in kB      -0.53557    -0.52842    -0.53332    -0.01502     0.00270     8.94992
  largest force 8.6 meV/Å
```

The last point's cell, positions and forces are:

```
  volume of cell :     1463.86
      direct lattice vectors                 reciprocal lattice vectors
     7.996434587 -0.139549927 -0.001850693     0.125098336  0.002264620  0.013312130
    -0.242253189 13.927652208 -0.092800119     0.001244437  0.071649700 -0.025747401
    -1.481602293  4.739289985 13.116855654     0.000026455  0.000507232  0.076057502

 POSITION                                       TOTAL-FORCE (eV/Angst)
 -----------------------------------------------------------------------------------
      3.44279     11.58702      3.15631        -0.002059     -0.005134      0.000435
      2.82979      6.94037      9.86589         0.002059      0.005134     -0.000435
      4.58195      6.15764     11.64641         0.000203      0.000059     -0.001539
      6.12441     16.60343     11.30072        -0.000605      0.002942     -0.001969
      5.48152     12.59294      1.68726         0.005763      0.003425     -0.005299
      5.57391     15.14664      7.43682         0.001076     -0.001114     -0.000769
     -0.90766     11.53125      8.48138        -0.001200      0.000058      0.001915
      4.04243     13.27494     11.10836         0.000994     -0.001964     -0.001079
      1.69063     12.36975      1.37579        -0.000203     -0.000059      0.001539
      3.69799      9.18263      1.95747        -0.000457      0.003299      0.000489
      1.32892     10.53734      4.78718         0.005508      0.002987     -0.003026
     -0.18361     12.71754     12.17799         0.000828      0.000168      0.000520
      2.57459      9.34476     11.06473         0.000457     -0.003299     -0.000489
      2.23015      5.25246      1.91384        -0.000994      0.001964      0.001079
      5.09888     10.72757      5.03209         0.000109     -0.001185      0.000692
      7.18024      6.99614      4.54082         0.001200     -0.000058     -0.001915
      4.94366      7.99006      8.23503        -0.005508     -0.002987      0.003026
      6.45619      5.80985      0.84422        -0.000828     -0.000168     -0.000520
      0.14817      1.92396      1.72148         0.000605     -0.002942      0.001969
      4.89342      3.81466      4.50495         0.002098      0.002373      0.001010
      1.17370      7.79982      7.99011        -0.000109      0.001185     -0.000692
      3.16562      4.63421      8.50095        -0.000781      0.001239      0.000482
      0.79106      5.93445     11.33495        -0.005763     -0.003425      0.005299
      0.69867      3.38075      5.58538        -0.001076      0.001114      0.000769
      3.10696     13.89318      4.52126         0.000781     -0.001239     -0.000482
      1.37916     14.71273      8.51725        -0.002098     -0.002373     -0.001010
      3.87709      6.89405     -0.04733         0.000000      0.000000     -0.000000
      3.25742      2.29987      6.55750         0.000000     -0.000000     -0.000000
     -0.61989     13.76062      4.70457         0.000182     -0.003250      0.000002
      7.42050      9.39445      1.69126         0.000896      0.001525      0.001572
      3.06987     11.44039      8.02687         0.000169     -0.002343     -0.001917
      3.20271      7.08700      4.99533        -0.000169      0.002343      0.001917
     -1.14793      9.13294     11.33094        -0.000896     -0.001525     -0.001572
      6.89247      4.76677      8.31763        -0.000182      0.003250     -0.000002
      3.91011      1.96143      1.46474         0.000620     -0.000030     -0.000476
      2.36247     16.56596     11.55746        -0.000620      0.000030      0.000476
      0.00000      0.00000      0.00000         0.000000      0.000000     -0.000000
     -1.26510     14.06537      9.84064        -0.000182     -0.000170     -0.000084
     -0.86193      9.33347      6.51203         0.000000      0.000000     -0.000000
      7.53768      4.46202      3.18157         0.000182      0.000170      0.000084
 -----------------------------------------------------------------------------------
    total drift:                               -0.000000     -0.000000      0.000000
```

The levels, in eV, are:

```
on the mesh  k = 0.3333 0.0000 0.0000  spin 1  highest filled 0.2952  lowest empty 2.5670
on the mesh  k = 0.0000 0.0000 0.5000  spin 1  highest filled 0.1040  lowest empty 2.2891
```

The gap is 2.2891 − 0.2952 = 1.9939 eV.

Step 3:

```
point 1
DAV:  21    -0.875015332592E+03   -0.19799E-05   -0.40377E-06  6615   0.208E-02
   1 F= -.87501533E+03 E0= -.87501533E+03  d E =-.745996E-20  mag=     0.0000
  in kB      -0.52070    -0.28900    -0.40320    -0.05128     0.04821    11.77139
  largest force 60.7 meV/Å
point 2
DAV:  16    -0.875021184496E+03   -0.12669E-05   -0.10798E-06  5790   0.126E-02
   1 F= -.87502118E+03 E0= -.87502118E+03  d E =-.294499E-46  mag=    -0.0000
  in kB      -0.34872    -0.43327    -0.40388     0.06741    -0.04544    12.53817
  largest force 24.9 meV/Å
point 3
DAV:  14    -0.875022934933E+03    0.13427E-05   -0.14141E-06  5100   0.131E-02
   1 F= -.87502293E+03 E0= -.87502293E+03  d E =-.807111E-44  mag=     0.0000
  in kB      -0.56780    -0.52317    -0.58018    -0.04024    -0.01214    12.34896
  largest force 10.1 meV/Å
point 4
DAV:   8    -0.875023084394E+03    0.14298E-05   -0.14258E-05 10440   0.189E-02
   1 F= -.87502308E+03 E0= -.87502308E+03  d E =-.142063E-42  mag=     0.0000
  in kB      -0.56157    -0.54651    -0.59883    -0.05300    -0.00662    12.25314
  largest force 6.9 meV/Å
```

The last point's cell, positions and forces are:

```
  volume of cell :     1462.65
      direct lattice vectors                 reciprocal lattice vectors
     8.010376550 -0.159787410 -0.000621672     0.124894827  0.002767288  0.019976236
    -0.272682785 13.873974979 -0.217088722     0.001428584  0.071714271 -0.025001541
    -2.196567514  4.608972367 13.094837513     0.000029613  0.001189024  0.075952440

 POSITION                                       TOTAL-FORCE (eV/Angst)
 -----------------------------------------------------------------------------------
      3.29429     11.51728      3.02428        -0.005930      0.000259     -0.000082
      2.24683      6.80588      9.85285         0.005930     -0.000259      0.000082
      3.91911      6.17418     11.74826         0.000304      0.003614     -0.005899
      5.37918     16.54415     11.03178        -0.000674     -0.001931      0.003167
      5.37785     12.49880      1.61164        -0.001722      0.001545      0.000555
      5.10983     14.88972      7.30901        -0.000312      0.001847     -0.000528
     -1.30975     11.38280      8.49273         0.001171     -0.000380     -0.001175
      3.45018     13.13457     11.07060         0.001197     -0.000653     -0.001129
      1.62202     12.14898      1.12887        -0.000304     -0.003614      0.005899
      3.63713      9.05727      1.98809        -0.001120     -0.001143     -0.000424
      0.99760     10.44823      4.73022         0.002538      0.001361     -0.003236
     -0.88414     12.62862     12.17784         0.000618      0.000501     -0.000777
      1.90400      9.26589     10.88903         0.001120      0.001143      0.000424
      2.09095      5.18859      1.80653        -0.001197      0.000653      0.001129
      4.77161     10.75699      5.05802        -0.000405     -0.001729      0.003955
      6.85088      6.94036      4.38440        -0.001171      0.000380      0.001175
      4.54353      7.87493      8.14690        -0.002538     -0.001361      0.003236
      6.42526      5.69454      0.69929        -0.000618     -0.000501      0.000777
      0.16194      1.77901      1.84535         0.000674      0.001931     -0.003167
      4.70307      3.73070      4.56782        -0.001525      0.000604      0.000692
      0.76952      7.56617      7.81911         0.000405      0.001729     -0.003955
      2.77243      4.49473      8.57113         0.001022     -0.001646     -0.001389
      0.16327      5.82436     11.26549         0.001722     -0.001545     -0.000555
      0.43130      3.43344      5.56812         0.000312     -0.001847      0.000528
      2.76869     13.82843      4.30600        -0.001022      0.001646      0.001389
      0.83805     14.59246      8.30931         0.001525     -0.000604     -0.000692
      3.86885      6.85709     -0.10886        -0.000000     -0.000000     -0.000000
      2.90690      2.22459      6.54711        -0.000000     -0.000000     -0.000000
     -0.89225     13.67611      4.69435        -0.000366      0.001163     -0.000563
      7.29353      9.30901      1.61223        -0.000310     -0.000485      0.000037
      2.64424     11.32795      7.95011        -0.000192      0.001937      0.001711
      2.89688      6.99521      4.92702         0.000192     -0.001937     -0.001711
     -1.75241      9.01415     11.26489         0.000310      0.000485     -0.000037
      6.43338      4.64705      8.18278         0.000366     -0.001163      0.000563
      3.84570      1.91664      1.48586        -0.000822     -0.003195     -0.000132
      1.69543     16.40652     11.39127         0.000822      0.003195      0.000132
      0.00000      0.00000      0.00000        -0.000000     -0.000000     -0.000000
     -1.81008     13.92930      9.77018        -0.000856     -0.000194      0.001904
     -1.23463      9.24147      6.43887        -0.000000     -0.000000     -0.000000
      7.35121      4.39386      3.10694         0.000856      0.000194     -0.001904
 -----------------------------------------------------------------------------------
    total drift:                                0.000000      0.000000      0.000000
```

The levels, in eV, are:

```
on the mesh  k = 0.3333 0.0000 0.0000  spin 1  highest filled 0.2551  lowest empty 2.5929
on the mesh  k = 0.0000 0.0000 0.5000  spin 1  highest filled 0.1223  lowest empty 2.3622
```

The gap is 2.3622 − 0.2551 = 2.1071 eV.

Step 4:

```
point 1
DAV:  23    -0.874236028327E+03   -0.14906E-05   -0.20030E-06  5745   0.164E-02
   1 F= -.87423603E+03 E0= -.87423603E+03  d E =-.253492E-45  mag=    -0.0000
  in kB      -0.16075     0.16927     2.36554    -1.80535    -1.25654    20.05434
  largest force 176.5 meV/Å
point 2
DAV:  17    -0.874340569155E+03   -0.43312E-06   -0.99809E-07  5715   0.122E-02
   1 F= -.87434057E+03 E0= -.87434057E+03  d E =-.193765E-43  mag=    -0.0000
  in kB       0.49882    -0.29254     0.13670     0.32298    -0.70336    15.17800
  largest force 196.8 meV/Å
point 3
DAV:  15    -0.874324661686E+03    0.15444E-05   -0.17745E-06  6240   0.172E-02
   1 F= -.87432466E+03 E0= -.87432466E+03  d E =-.681766E-27  mag=     0.0000
  in kB      -1.05120    -1.00938    -1.64529     0.22409     0.12879    14.37976
  largest force 172.5 meV/Å
point 4
DAV:  17    -0.874356759448E+03   -0.27097E-06   -0.13652E-06  5160   0.166E-02
   1 F= -.87435676E+03 E0= -.87435676E+03  d E =-.113075E-39  mag=     0.0000
  in kB      -0.46273    -0.53080    -0.40866    -0.00635    -0.29559    15.50504
  largest force 31.6 meV/Å
point 5
DAV:  13    -0.874366726796E+03   -0.15158E-05   -0.28612E-06  6465   0.126E-02
   1 F= -.87436673E+03 E0= -.87436673E+03  d E =-.933155E-41  mag=     0.0000
  in kB      -0.41070    -0.60494    -0.50673    -0.09527    -0.17665    14.80247
  largest force 12.3 meV/Å
point 6
DAV:  12    -0.874369359705E+03   -0.26661E-06   -0.20132E-06  5760   0.991E-03
   1 F= -.87436936E+03 E0= -.87436936E+03  d E =-.101670E-39  mag=     0.0000
  in kB      -0.52578    -0.56881    -0.54618    -0.06319     0.09087    14.17575
  largest force 15.9 meV/Å
point 7
DAV:  10    -0.874371902140E+03    0.10096E-05   -0.50158E-06  6990   0.150E-02
   1 F= -.87437190E+03 E0= -.87437190E+03  d E =-.222714E-39  mag=     0.0000
  in kB      -0.73129    -0.58265    -0.75446    -0.03720     0.18172    14.06347
  largest force 22.1 meV/Å
point 8
DAV:  13    -0.874376869485E+03    0.68276E-06   -0.13325E-06  5640   0.109E-02
   1 F= -.87437687E+03 E0= -.87437687E+03  d E =-.582043E-39  mag=     0.0000
  in kB      -0.84915    -0.42920    -0.87977     0.03911     0.19150    14.04720
  largest force 26.2 meV/Å
point 9
DAV:  12    -0.874382568629E+03    0.51883E-06   -0.18246E-06  6000   0.130E-02
   1 F= -.87438257E+03 E0= -.87438257E+03  d E =-.729288E-41  mag=    -0.0000
  in kB      -0.91353    -0.35013    -0.87212     0.03839     0.16231    14.08068
  largest force 32.3 meV/Å
point 10
DAV:  12    -0.874387939748E+03   -0.22574E-06   -0.97875E-07  5760   0.152E-02
   1 F= -.87438794E+03 E0= -.87438794E+03  d E =-.112199E-42  mag=    -0.0000
  in kB      -0.53615    -0.31984    -0.47989    -0.26953     0.09068    14.36138
  largest force 39.6 meV/Å
point 11
DAV:  12    -0.874391190517E+03    0.72333E-06   -0.87358E-06  7995   0.147E-02
   1 F= -.87439119E+03 E0= -.87439119E+03  d E =-.304629E-41  mag=     0.0000
  in kB      -0.81665    -0.05999    -0.92917     0.06074     0.34924    13.69999
  largest force 63.2 meV/Å
point 12
DAV:  16    -0.874387680931E+03   -0.21385E-06   -0.12633E-06  5775   0.111E-02
   1 F= -.87438768E+03 E0= -.87438768E+03  d E =-.769749E-48  mag=    -0.0000
  in kB      -0.36620    -0.36047    -0.17523    -0.27816     0.01110    13.51609
  largest force 90.1 meV/Å
point 13
DAV:  14    -0.874399971895E+03    0.13570E-05   -0.31894E-06  6210   0.207E-02
   1 F= -.87439997E+03 E0= -.87439997E+03  d E =-.953085E-39  mag=    -0.0000
  in kB      -0.52839    -0.42442    -0.50878    -0.10080     0.10371    13.84866
  largest force 22.2 meV/Å
point 14
DAV:  10    -0.874405519921E+03   -0.17379E-05   -0.16100E-05 10545   0.190E-02
   1 F= -.87440552E+03 E0= -.87440552E+03  d E =-.415221E-39  mag=     0.0000
  in kB      -0.49998    -0.49273    -0.55355    -0.17060     0.14648    13.75643
  largest force 16.1 meV/Å
point 15
DAV:  25    -0.874405516683E+03    0.47089E-06   -0.15499E-06  5700   0.126E-02
   1 F= -.87440552E+03 E0= -.87440552E+03  d E =-.298205E-20  mag=     0.0000
  in kB      -0.52195    -0.49630    -0.56796    -0.16140     0.15590    13.75535
  largest force 16.6 meV/Å
point 16
DAV:  12    -0.874409070881E+03   -0.14092E-05   -0.11774E-06  5700   0.108E-02
   1 F= -.87440907E+03 E0= -.87440907E+03  d E =-.519686E-46  mag=    -0.0000
  in kB      -0.50109    -0.48874    -0.49968     0.04457     0.01685    13.70984
  largest force 9.3 meV/Å
point 17
DAV:  12    -0.874412341623E+03    0.59317E-06   -0.45523E-06  6630   0.143E-02
   1 F= -.87441234E+03 E0= -.87441234E+03  d E =-.361786E-45  mag=     0.0000
  in kB      -0.49665    -0.46604    -0.55180     0.09572     0.01066    13.52236
  largest force 22.8 meV/Å
point 18
DAV:  16    -0.874408106062E+03    0.71275E-06   -0.19066E-06  5280   0.883E-03
   1 F= -.87440811E+03 E0= -.87440811E+03  d E =-.401389E-43  mag=    -0.0000
  in kB      -0.71860    -0.52537    -0.87847     0.09365     0.06678    13.26357
  largest force 46.6 meV/Å
point 19
DAV:  12    -0.874413803478E+03    0.12048E-05   -0.17503E-06  5820   0.180E-02
   1 F= -.87441380E+03 E0= -.87441380E+03  d E =-.293874E-38  mag=     0.0000
  in kB      -0.53001    -0.56461    -0.54937    -0.01794     0.03049    13.57336
  largest force 9.4 meV/Å
```

The last point's cell, positions and forces are:

```
  volume of cell :     1466.81
      direct lattice vectors                 reciprocal lattice vectors
     7.974047595 -0.050030505  0.001722678     0.125409657  0.001359297  0.026374215
    -0.070374154 13.830260710 -0.378166102     0.000454731  0.071655267 -0.023854529
    -2.819615342  4.405684102 13.180235172    -0.000003344  0.002055749  0.075183301

 POSITION                                       TOTAL-FORCE (eV/Angst)
 -----------------------------------------------------------------------------------
      3.36457     11.59984      2.82744        -0.004654      0.002422     -0.007752
      1.71949      6.58608      9.97635         0.004654     -0.002422      0.007752
      3.38068      6.17210     11.95396        -0.000731     -0.001307     -0.001393
      4.97248     16.48142     10.83871        -0.000080     -0.001369     -0.005427
      5.44623     12.54120      1.49314        -0.003097     -0.000544      0.002808
      4.28507     13.97568      7.30802        -0.002217     -0.003159     -0.000826
     -1.34361     11.20396      8.54837        -0.002773      0.003806      0.001201
      2.93306     12.97324     11.03230         0.005117      0.002385     -0.005915
      1.70338     12.01382      0.84983         0.000731      0.001307      0.001393
      3.67038      9.11381      1.87279        -0.001518     -0.000082      0.001666
      0.71865     10.41011      4.73184         0.001540     -0.002365      0.000636
     -1.45316     12.39316     12.19668        -0.001183      0.000199      0.000626
      1.41367      9.07210     10.93101         0.001518      0.000082     -0.001666
      2.15100      5.21267      1.77149        -0.005117     -0.002385      0.005915
      4.51189     10.79183      5.02687         0.001522      0.001570      0.001753
      6.42767      6.98195      4.25543         0.002773     -0.003806     -0.001201
      4.36540      7.77581      8.07195        -0.001540      0.002365     -0.000636
      6.53722      5.79275      0.60711         0.001183     -0.000199     -0.000626
      0.11157      1.70449      1.96508         0.000080      0.001369      0.005427
      4.93610      3.24560      4.83855         0.000013     -0.000194      0.000300
      0.57217      7.39408      7.77692        -0.001522     -0.001570     -0.001753
      2.56219      4.34796      8.78527         0.001396     -0.002142     -0.002422
     -0.36217      5.64472     11.31065         0.003097      0.000544     -0.002808
      0.79899      4.21024      5.49577         0.002217      0.003159      0.000826
      2.52187     13.83795      4.01852        -0.001396      0.002142      0.002422
      0.14796     14.94031      7.96524        -0.000013      0.000194     -0.000300
      3.95184      6.89012     -0.18822        -0.000000      0.000000      0.000000
      2.57722      2.17783      6.59098        -0.000000      0.000000      0.000000
      6.80669     13.61780      4.70137         0.001315      0.003368      0.001352
      7.32225      9.33067      1.56460         0.000099      0.000597     -0.000145
      2.32662     10.98967      7.97752         0.001759      0.002847     -0.001500
      2.75744      7.19624      4.82627        -0.001759     -0.002847      0.001500
     -2.23819      8.85524     11.23919        -0.000099     -0.000597      0.000145
     -1.72263      4.56812      8.10242        -0.001315     -0.003368     -0.001352
      3.79382      1.98087      1.53068        -0.000756      0.000118      0.001584
      1.29024     16.20504     11.27311         0.000756     -0.000118     -0.001584
      0.00000      0.00000      0.00000        -0.000000      0.000000      0.000000
      5.76335     13.68182      9.73928         0.001425      0.001882      0.001617
     -1.44499      9.11797      6.40103        -0.000000      0.000000      0.000000
     -0.67929      4.50409      3.06451        -0.001425     -0.001882     -0.001617
 -----------------------------------------------------------------------------------
    total drift:                               -0.000000      0.000000      0.000000
```

The levels, in eV, are:

```
on the mesh  k = 0.3333 0.0000 0.0000  spin 1  highest filled 0.2489  lowest empty 2.4764
on the mesh  k = 0.0000 0.5000 0.0000  spin 1  highest filled 0.1369  lowest empty 2.3022
```

The gap is 2.3022 − 0.2489 = 2.0533 eV.

Step 5:

```
point 1
DAV:  23    -0.873562177770E+03   -0.16443E-05   -0.27882E-06  5384   0.163E-02
   1 F= -.87356218E+03 E0= -.87356218E+03  d E =-.399115E-51  mag=     0.0000
  in kB      -0.59736     0.38349     3.19934    -1.71561    -1.05942    21.25770
  largest force 209.5 meV/Å
point 2
DAV:  17    -0.873686121811E+03   -0.10139E-05   -0.22931E-06  5328   0.206E-02
   1 F= -.87368612E+03 E0= -.87368612E+03  d E =-.287271E-26  mag=    -0.0000
  in kB       0.42156     0.09693    -0.23282     0.54648    -0.43233    15.03903
  largest force 230.8 meV/Å
point 3
DAV:  19    -0.873709202224E+03    0.14469E-06   -0.14355E-06  4960   0.132E-02
   1 F= -.87370920E+03 E0= -.87370920E+03  d E =-.240213E-33  mag=    -0.0000
  in kB      -0.19794    -0.43704    -1.64481     0.88597     0.25822    13.55003
  largest force 145.8 meV/Å
point 4
DAV:  11    -0.873750950997E+03   -0.29600E-06   -0.29033E-06  5912   0.131E-02
   1 F= -.87375095E+03 E0= -.87375095E+03  d E =-.526604E-35  mag=    -0.0000
  in kB      -0.05885    -0.33306    -1.16524     0.37721     0.31870    13.15115
  largest force 113.6 meV/Å
point 5
DAV:  14    -0.873807052761E+03    0.11912E-05   -0.34012E-06  5552   0.185E-02
   1 F= -.87380705E+03 E0= -.87380705E+03  d E =-.210404E-27  mag=     0.0000
  in kB       0.01693    -0.72364    -0.65047     0.38038    -0.10201    10.84345
  largest force 120.1 meV/Å
point 6
DAV:  23    -0.873807057779E+03   -0.12073E-05   -0.29598E-06  5632   0.129E-02
   1 F= -.87380706E+03 E0= -.87380706E+03  d E =-.265318E-61  mag=    -0.0000
  in kB       0.04132    -0.69757    -0.62769     0.38303    -0.10129    10.84441
  largest force 120.0 meV/Å
point 7
DAV:  13    -0.873882204697E+03   -0.11802E-05   -0.14154E-06  5528   0.114E-02
   1 F= -.87388220E+03 E0= -.87388220E+03  d E =-.488814E-39  mag=    -0.0000
  in kB      -0.43750    -0.32352    -0.77030     0.49017    -0.01253     8.57984
  largest force 74.8 meV/Å
point 8
DAV:  24    -0.873882206965E+03    0.17736E-05   -0.22447E-06  5416   0.152E-02
   1 F= -.87388221E+03 E0= -.87388221E+03  d E =-.406293E-59  mag=     0.0000
  in kB      -0.44618    -0.32852    -0.77617     0.48759    -0.01297     8.58077
  largest force 73.7 meV/Å
point 9
DAV:  16    -0.873948491742E+03    0.18615E-06   -0.21970E-06  5032   0.178E-02
   1 F= -.87394849E+03 E0= -.87394849E+03  d E =-.246035E-44  mag=     0.0000
  in kB      -0.66436    -0.22004    -0.66654     0.39959    -0.14135     7.21270
  largest force 95.7 meV/Å
point 10
DAV:  12    -0.874019501865E+03   -0.56085E-06   -0.61483E-06  6600   0.161E-02
   1 F= -.87401950E+03 E0= -.87401950E+03  d E =-.644275E-37  mag=    -0.0000
  in kB      -0.79048    -0.11912    -0.57205     0.30881    -0.14458     6.25438
  largest force 129.2 meV/Å
point 11
DAV:  12    -0.874090766387E+03    0.84106E-06   -0.81458E-06  7032   0.179E-02
   1 F= -.87409077E+03 E0= -.87409077E+03  d E =-.325308E-29  mag=     0.0000
  in kB      -0.79158    -0.04829    -0.45761     0.21040    -0.14851     5.71517
  largest force 150.1 meV/Å
point 12
DAV:  26    -0.874090765859E+03   -0.56878E-06   -0.14073E-06  5248   0.165E-02
   1 F= -.87409077E+03 E0= -.87409077E+03  d E =-.110190E-39  mag=    -0.0000
  in kB      -0.78992    -0.04532    -0.45123     0.20911    -0.14915     5.71635
  largest force 147.8 meV/Å
point 13
DAV:  12    -0.874165477975E+03   -0.17074E-05   -0.17594E-05  9472   0.198E-02
   1 F= -.87416548E+03 E0= -.87416548E+03  d E =-.535177E-28  mag=     0.0000
  in kB      -0.60228     0.01433    -0.32274     0.16943    -0.24093     5.47971
  largest force 144.2 meV/Å
point 14
DAV:  13    -0.874222476120E+03   -0.14669E-06   -0.13530E-06  5376   0.107E-02
   1 F= -.87422248E+03 E0= -.87422248E+03  d E =-.658532E-21  mag=     0.0000
  in kB       0.01181    -0.00362    -0.19636     0.00574    -0.27593     5.63779
  largest force 58.7 meV/Å
point 15
DAV:  14    -0.874256155512E+03   -0.11985E-05   -0.77657E-06  7280   0.184E-02
   1 F= -.87425616E+03 E0= -.87425616E+03  d E =-.315669E-20  mag=     0.0000
  in kB       0.72831    -0.40074    -0.25549    -0.18412    -0.14587     6.21978
  largest force 164.6 meV/Å
point 16
DAV:  23    -0.874256159605E+03   -0.12011E-05   -0.47475E-06  6200   0.309E-02
   1 F= -.87425616E+03 E0= -.87425616E+03  d E =-.363568E-31  mag=    -0.0000
  in kB       0.73857    -0.38549    -0.24027    -0.18554    -0.14194     6.21471
  largest force 165.5 meV/Å
point 17
DAV:  12    -0.874282710049E+03    0.26761E-07   -0.37758E-06  5832   0.183E-02
   1 F= -.87428271E+03 E0= -.87428271E+03  d E =-.219690E-23  mag=     0.0000
  in kB      -0.36040    -0.45617    -0.71316    -0.01899    -0.04607     5.84411
  largest force 27.1 meV/Å
point 18
DAV:  10    -0.874285119449E+03   -0.14581E-05   -0.13702E-05  8200   0.198E-02
   1 F= -.87428512E+03 E0= -.87428512E+03  d E =-.285079E-20  mag=     0.0000
  in kB      -0.46909    -0.57397    -0.61397    -0.03480    -0.04362     5.68432
  largest force 9.7 meV/Å
```

The last point's cell, positions and forces are:

```
  volume of cell :     1495.03
      direct lattice vectors                 reciprocal lattice vectors
     7.989997212  0.230968119 -0.000022993     0.125218541 -0.002143273  0.033261560
     0.440204536 14.197872880 -0.742353819    -0.002004424  0.069337858 -0.022135359
    -3.377031401  4.044178026 12.973977161    -0.000114469  0.003967417  0.075810870

 POSITION                                       TOTAL-FORCE (eV/Angst)
 -----------------------------------------------------------------------------------
      3.71618     11.81167      2.45066        -0.003984     -0.003701      0.000218
      1.33699      6.66134      9.78094         0.003984      0.003701     -0.000218
      2.84436      6.31352     11.82519         0.000206     -0.000467      0.001643
      5.16604     16.99701     10.19504        -0.000991      0.006856      0.006829
      5.83969     12.80642      1.25948        -0.000448      0.002338      0.000361
      4.50471     14.64091      7.51999        -0.000128      0.000561     -0.002175
     -1.08915     11.43727      8.01070        -0.000274      0.003641      0.000544
      1.64394     13.37272     10.60231        -0.005129      0.000357      0.000762
      2.20881     12.15950      0.40641        -0.000206      0.000467     -0.001643
      3.82012      9.21624      1.85971        -0.000072      0.006269      0.001625
      0.84602     10.31926      4.61908        -0.002058      0.000555      0.000213
     -1.96861     12.11975     11.67926         0.001693      0.002590     -0.003332
      1.23305      9.25678     10.37189         0.000072     -0.006269     -0.001625
      3.40923      5.10030      1.62929         0.005129     -0.000357     -0.000762
      4.71802     11.22906      4.75191        -0.000294      0.000775     -0.001930
      6.14232      7.03575      4.22090         0.000274     -0.003641     -0.000544
      4.20715      8.15376      7.61252         0.002058     -0.000555     -0.000213
      7.02178      6.35327      0.55234        -0.001693     -0.002590      0.003332
     -0.11287      1.47601      2.03656         0.000991     -0.006856     -0.006829
      4.69217      2.99744      4.85011         0.000794      0.000121      0.000301
      0.33515      7.24396      7.47969         0.000294     -0.000775      0.001930
      2.37868      4.51653      8.44494        -0.001307      0.000114      0.000275
     -0.78652      5.66660     10.97212         0.000448     -0.002338     -0.000361
      0.54846      3.83211      4.71161         0.000128     -0.000561      0.002175
      2.67449     13.95649      3.78666         0.001307     -0.000114     -0.000275
      0.36100     15.47558      7.38149        -0.000794     -0.000121     -0.000301
      4.21510      7.21442     -0.37119         0.000000      0.000000      0.000000
      2.30648      2.13757      6.48698         0.000000      0.000000      0.000000
      7.00714     13.94148      4.54376        -0.002085      0.001636     -0.000490
      7.66041      9.77345      1.43072         0.001784      0.002750     -0.001996
      2.57124     11.48156      7.61461        -0.000081     -0.002385     -0.000141
      2.48193      6.99146      4.61699         0.000081      0.002385      0.000141
     -2.60724      8.69957     10.80088        -0.001784     -0.002750      0.001996
     -1.95397      4.53154      7.68784         0.002085     -0.001636      0.000490
      3.48056      1.59603      1.62513        -0.000591     -0.000165     -0.002658
      1.57261     16.87699     10.60647         0.000591      0.000165      0.002658
      0.00000      0.00000      0.00000         0.000000      0.000000      0.000000
     -1.21147     13.87451      9.47459         0.003905     -0.004578      0.001851
     -1.46841      9.12103      6.11581         0.000000      0.000000      0.000000
      6.26464      4.59851      2.75701        -0.003905      0.004578     -0.001851
 -----------------------------------------------------------------------------------
    total drift:                                0.000000      0.000000      0.000000
```

The levels, in eV, are:

```
on the mesh  k = 0.3333 0.0000 0.5000  spin 1  highest filled 0.2569  lowest empty 2.6040
on the mesh  k = 0.0000 0.0000 0.5000  spin 1  highest filled 0.1823  lowest empty 2.5593
```

The gap is 2.5593 − 0.2569 = 2.3024 eV.

The table follows the longest of each kind of bond that the unstrained crystal has, which are the contacts within 1.2 times an atom's nearest distance and under 1 Å longer than the sum of the covalent radii, or else under 1.1 times that sum, counting only a cation's distances to anions. Together, the steps are:

| strain (%) | stress (GPa) | energy (meV/atom) | volume (Å³/atom) | space group | gap on the mesh (eV) | cell's moment (μB) | largest atom's moment (μB) | longest Cs–Br (Å) | longest Hg–Br (Å) | longest Mn–Br (Å) | longest Pb–Br (Å) | longest Sr–Br (Å) |
| --- | --- | --- | --- | --- | --- | --- | --- | --- | --- | --- | --- | --- |
| 0.00 | -0.001 | 0.00 | 36.657 | P-1 | 1.838 | 0.00 | 4.55 | 4.044 | 2.953 | 2.716 | 3.050 | 3.047 |
| 5.33 | 0.502 | 3.09 | 36.635 | P-1 | 1.882 | 0.00 | 4.54 | 4.262 | 3.020 | 2.777 | 3.065 | 3.051 |
| 10.69 | 0.895 | 11.64 | 36.597 | P-1 | 1.994 | 0.00 | 4.53 | 4.402 | 3.125 | 2.869 | 3.111 | 3.048 |
| 16.06 | 1.225 | 24.66 | 36.566 | P-1 | 2.107 | 0.00 | 4.53 | 4.622 | 3.224 | 3.054 | 3.157 | 3.101 |
| 21.34 | 1.357 | 39.89 | 36.670 | P-1 | 2.053 | 0.00 | 4.53 | 5.079 | 3.327 | 3.470 | 3.191 | 3.146 |
| 26.94 | 0.568 | 43.11 | 37.376 | P-1 | 2.302 | 0.00 | 4.50 | 5.677 | 3.654 | 3.895 | 5.308 | 3.082 |

In the relaxed steps the other five stresses stay within 0.010 GPa of the unstrained cell's. The first step's rise in stress over its strain is 9.4 GPa, where the elastic tensor, calculated separately, gives 10.2 for a very small one. The work of a step is the mean of stress times volume at its two ends, times its logarithmic strain, summed over the components. Up to step 4 that comes to 40.1 meV per atom, against a rise in energy of 39.9.

The highest stress is 1.36 GPa, at step 4, so the peak lies at a strain between 16.1 and 26.9%. If the curve bends downwards, no step rises by more than the one before it, so the peak is at most 2 × 1.225 − 0.895 = 1.56 GPa. The strength is then 1.36 to 1.56 GPa. At step 5 the bond that has stretched most in proportion, which need not be the longest, is Pb–Br, from 2.96 Å at rest to 5.31. By the last relaxed step a new bond has formed, Cs–Br, from 4.95 Å at rest to 3.60, so the structure is rearranging and not only stretching. A contact that was no bond at rest counts as a new one once it comes from beyond 1.25 to within 1.15 times its atom's nearest distance at rest, or from beyond 1.5 to within 1.2, if it is then under 1 Å longer than the sum of the covalent radii.

### All the loads

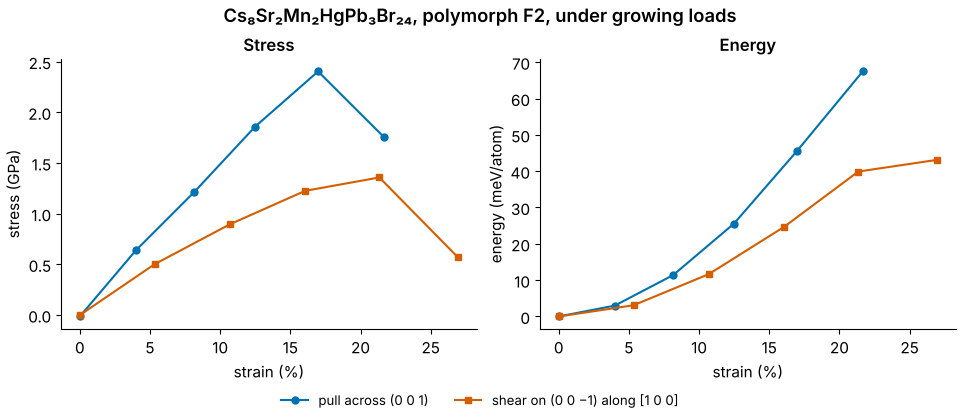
The stress (left) and the energy (right) of polymorph F2 along each load, with the other strains and the atoms relaxed at every step. A curve's peak, which lies near its highest point, is its ideal strength.

These strengths are for a perfect crystal at 0 K, with its symmetry kept, and along these loads alone. The weakest direction may be another, and vibrations and flaws would lower them all. Their ranges come from the steps' size alone, and leave out the k-mesh and the functional's error.

## Vibrations at the zone centre, in DFT: polymorph F2 of Cs8Sr2Mn2HgPb3Br24

Polymorph F2 of Cs8Sr2Mn2HgPb3Br24 has several orderings, and each that is calculated stands for those nearest to it. At 300 K, ordering F2-1 (P-1) stands for 65%, ordering F2-6 (P1) stands for 18% and ordering F2-60 (P1) stands for 15% of the polymorph. Orderings that stand for the other 3% weren't taken further.

### Ordering F2-1 (P-1)

#### The relaxed cell

A calculation with spin can converge on a state that isn't the lowest. With a U, here 2.55 eV on Mn, several fillings of a partly filled shell can each be self-consistent too. So a single point in r²SCAN+rVV10+U came before the relaxation, on a coarse k-mesh and with scf.lower_state_search set to standard. At that setting our DFT code can try other magnetic orders of the same cell and keep a lower one. It doesn't always try any, and no setting proves that a state is the lowest.

That run ended at an energy of -177021.7034 eV, with a net moment of 0.00 μB in its cell. It left the order that it started from, going from parallel moments on 2 Mn to opposed moments (1 Mn up, 1 Mn down). The relaxed cell has a net moment of 0.00 μB, with opposed moments (1 Mn up, 1 Mn down). The table has each atom that was given a starting moment or ended either run with at least 0.3 μB. These moments needn't add up to the cell's.

| Atom | Start (μB) | After the single point (μB) | Relaxed (μB) |
|---|---:|---:|---:|
| Mn1 | 4.35 | -4.55 | -4.57 |
| Mn2 | 4.35 | 4.55 | 4.57 |

Frequencies are curvatures of the energy at its minimum, and a low one moves a lot with a small error in the structure. So the cell and the atoms were relaxed again with the settings that give the forces: r²SCAN+rVV10 with a Hubbard U of 2.55 eV on Mn in our DFT code, with projector-augmented waves up to 500 eV and a mesh of 4×3×3 k-points through Γ. All the runs here are without spin–orbit coupling. Our DFT code's steps follow, between which the energy can also shift slightly as the basis follows the cell. The aim was forces under 0.004 eV/Å and stresses under 0.01 GPa.

| Step | Energy above the lowest (meV/atom) | Largest force component (eV/Å) | Pressure (GPa) |
| --- | --- | --- | --- |
| 1 | 0.382 | 0.1231 | 0.057 |
| 2 | 0.052 | 0.0459 | 0.032 |
| 3 | 0.029 | 0.0178 | 0.004 |
| 4 | 0.014 | 0.0087 | -0.008 |
| 5 | 0.005 | 0.0029 | 0.001 |
| 6 | 0.003 | 0.0031 | 0.003 |
| 7 | 0.000 | 0.0031 | 0.003 |

The volume went from 36.623 to 36.650 Å³ per atom. The total energy at rest is -4425.5435 eV per atom, which compares only with runs of the same build and settings and the same U. The space group is P-1 and the point group -1. The gap on this mesh is 1.87 eV. The primitive cell that it returned, averaged over that symmetry, has these vectors, as rows in Å. They fix the Cartesian axes x, y and z of every tensor below:

```
 7.9856   0.0023  -0.0017
 0.0049  13.9940   0.0189
 0.0064   4.8502  13.1249
```

| Atom | Fractional coordinates in the primitive cell | Moment (μB) |
| --- | --- | --- |
| Mn1 | 0.49934 0.75351 0.24650 | -4.57 |
| Mn2 | 0.50066 0.24649 0.75350 | 4.57 |
| Br1 | 0.74005 0.12949 0.86983 | 0.01 |
| Br2 | 0.00049 0.88592 0.88686 | 0.00 |
| Br3 | 0.74107 0.86900 0.13132 | -0.01 |
| Br4 | 0.83050 0.91509 0.58614 | 0.00 |
| Br5 | -0.00016 0.62851 0.62674 | 0.00 |
| Br6 | 0.67107 0.66759 0.83731 | 0.00 |
| Br7 | 0.25995 0.87051 0.13017 | -0.01 |
| Br8 | 0.49830 0.63187 0.13286 | -0.01 |
| Br9 | 0.26123 0.63163 0.36786 | -0.01 |
| Br10 | 0.16952 0.58551 0.91431 | 0.00 |
| Br11 | 0.50170 0.36813 0.86714 | 0.01 |
| Br12 | 0.32893 0.33241 0.16269 | 0.00 |
| Br13 | 0.73476 0.62993 0.36930 | -0.01 |
| Br14 | 1.00016 0.37149 0.37326 | 0.00 |
| Br15 | 0.73877 0.36837 0.63214 | 0.01 |
| Br16 | 0.83048 0.41449 0.08569 | 0.00 |
| Br17 | 0.99951 0.11408 0.11314 | 0.00 |
| Br18 | 0.67100 0.16222 0.33193 | 0.00 |
| Br19 | 0.26524 0.37007 0.63070 | 0.01 |
| Br20 | 0.50125 0.13410 0.63067 | 0.01 |
| Br21 | 0.25893 0.13100 0.86868 | 0.01 |
| Br22 | 0.16950 0.08491 0.41386 | 0.00 |
| Br23 | 0.49875 0.86590 0.36933 | -0.01 |
| Br24 | 0.32900 0.83778 0.66807 | 0.00 |
| Sr1 | 0.50000 0.50000 0.00000 | 0.00 |
| Sr2 | 0.50000 0.00000 0.50000 | 0.00 |
| Cs1 | 0.99754 0.86388 0.36092 | 0.00 |
| Cs2 | 0.99848 0.63940 0.13574 | 0.00 |
| Cs3 | 0.49963 0.61522 0.61501 | 0.00 |
| Cs4 | 0.50037 0.38478 0.38499 | 0.00 |
| Cs5 | 0.00152 0.36060 0.86426 | 0.00 |
| Cs6 | 0.00246 0.13612 0.63908 | 0.00 |
| Cs7 | 0.49968 0.10994 0.10962 | 0.00 |
| Cs8 | 0.50032 0.89006 0.89038 | 0.00 |
| Hg1 | 0.00000 0.00000 0.00000 | 0.00 |
| Pb1 | -0.00001 0.75380 0.75371 | 0.00 |
| Pb2 | 0.00000 0.50000 0.50000 | 0.00 |
| Pb3 | 1.00001 0.24620 0.24629 | 0.00 |

The spins are collinear and not all parallel, with 0.0 μB in the cell: opposed moments (1 Mn up, 1 Mn down), reached from a parallel start; the lowest order of the magnetic calculations needs a larger cell.

The U is a setting of these runs; the magnetic calculations give 2.91 eV on Mn for this polymorph, calculated by linear response. A U belongs to its program's projectors, so this one is our DFT code's alone.

The tensors are averaged over the crystal's symmetry without its spins, which this order may break slightly.

#### Displaced cells and force constants

Each atom that symmetry doesn't relate to an earlier one was moved by 0.015 Å, in as many directions as its site's symmetry needs, and in both senses unless symmetry turns one into the other. That takes 120 cells, where there would be 240 without symmetry. Our DFT code returned these energies in eV (at zero smearing) and forces along x, y and z in eV/Å, with the shifts in Å:

```
at rest; energy -177021.741021
Mn1 0.00007 0.00155 -0.00287
Mn2 -0.00007 -0.00155 0.00287
Br1 -0.00047 0.00104 -0.00114
Br2 -0.00019 -0.00104 -0.00138
Br3 0.00016 -0.00100 0.00123
Br4 -0.00011 -0.00018 0.00027
Br5 -0.00004 0.00307 0.00310
Br6 0.00060 0.00046 0.00034
Br7 0.00047 -0.00104 0.00114
Br8 0.00001 -0.00140 0.00053
Br9 0.00113 0.00104 -0.00075
Br10 0.00008 0.00100 -0.00032
Br11 -0.00001 0.00140 -0.00053
Br12 -0.00060 -0.00046 -0.00034
Br13 -0.00104 0.00047 -0.00012
Br14 0.00004 -0.00307 -0.00310
Br15 -0.00113 -0.00104 0.00075
Br16 -0.00008 -0.00100 0.00032
Br17 0.00019 0.00104 0.00138
Br18 0.00047 -0.00012 -0.00002
Br19 0.00104 -0.00047 0.00012
Br20 0.00045 -0.00070 -0.00098
Br21 -0.00016 0.00100 -0.00123
Br22 0.00011 0.00018 -0.00027
Br23 -0.00045 0.00070 0.00098
Br24 -0.00047 0.00012 0.00002
Sr1 0.00000 0.00000 0.00000
Sr2 0.00000 0.00000 0.00000
Cs1 0.00036 -0.00099 -0.00129
Cs2 -0.00014 0.00159 0.00111
Cs3 0.00024 -0.00116 -0.00089
Cs4 -0.00024 0.00116 0.00089
Cs5 0.00014 -0.00159 -0.00111
Cs6 -0.00036 0.00099 0.00129
Cs7 0.00029 -0.00079 -0.00049
Cs8 -0.00029 0.00079 0.00049
Hg1 0.00000 0.00000 0.00000
Pb1 0.00004 -0.00155 -0.00071
Pb2 0.00000 0.00000 0.00000
Pb3 -0.00004 0.00155 0.00071

Mn1 moved by 0.01500 0.00000 0.00000; energy -177021.740568
Mn1 -0.06057 0.00119 -0.00241
Mn2 -0.00058 -0.00153 0.00285
Br1 0.00030 0.00019 0.00009
Br2 -0.00183 -0.00108 -0.00139
Br3 0.01182 0.00490 -0.00716
Br4 -0.00002 -0.00017 0.00040
Br5 -0.00056 0.00308 0.00311
Br6 0.00064 0.00047 0.00030
Br7 0.01086 -0.00634 0.00861
Br8 0.00193 -0.00122 0.00066
Br9 0.00706 0.00408 -0.00505
Br10 0.00015 0.00101 -0.00018
Br11 0.00003 0.00139 -0.00053
Br12 -0.00057 -0.00046 -0.00038
Br13 0.00512 -0.00296 0.00469
Br14 -0.00047 -0.00309 -0.00310
Br15 -0.00317 -0.00194 0.00204
Br16 0.00001 -0.00112 0.00037
Br17 -0.00145 0.00107 0.00142
Br18 0.00050 -0.00009 -0.00004
Br19 -0.00090 0.00038 -0.00111
Br20 0.00050 -0.00070 -0.00098
Br21 0.00058 0.00182 -0.00242
Br22 0.00018 0.00004 -0.00023
Br23 0.00146 0.00056 0.00088
Br24 -0.00043 0.00015 0.00000
Sr1 0.00044 0.00003 0.00002
Sr2 0.00044 -0.00001 -0.00001
Cs1 0.00393 -0.00092 -0.00125
Cs2 0.00343 0.00154 0.00106
Cs3 -0.00090 -0.00115 -0.00090
Cs4 -0.00138 0.00116 0.00087
Cs5 0.00022 -0.00160 -0.00110
Cs6 -0.00028 0.00099 0.00130
Cs7 -0.00112 -0.00076 -0.00050
Cs8 -0.00169 0.00078 0.00045
Hg1 0.01235 0.00006 -0.00006
Pb1 -0.00021 -0.00150 -0.00077
Pb2 0.01444 0.00016 -0.00019
Pb3 -0.00027 0.00159 0.00063

Mn1 moved by -0.01500 0.00000 0.00000; energy -177021.740566
Mn1 0.06068 0.00161 -0.00290
Mn2 0.00045 -0.00156 0.00289
Br1 -0.00125 0.00190 -0.00236
Br2 0.00145 -0.00103 -0.00140
Br3 -0.01058 -0.00628 0.00874
Br4 -0.00018 -0.00018 0.00014
Br5 0.00047 0.00306 0.00307
Br6 0.00057 0.00044 0.00038
Br7 -0.01079 0.00486 -0.00719
Br8 -0.00190 -0.00140 0.00051
Br9 -0.00543 -0.00246 0.00420
Br10 0.00000 0.00099 -0.00046
Br11 -0.00006 0.00139 -0.00053
Br12 -0.00064 -0.00046 -0.00031
Br13 -0.00658 0.00346 -0.00429
Br14 0.00056 -0.00304 -0.00309
Br15 0.00090 -0.00013 -0.00054
Br16 -0.00016 -0.00087 0.00027
Br17 0.00183 0.00105 0.00137
Br18 0.00044 -0.00015 0.00001
Br19 0.00298 -0.00133 0.00135
Br20 0.00040 -0.00070 -0.00097
Br21 -0.00090 0.00016 -0.00003
Br22 0.00002 0.00031 -0.00032
Br23 -0.00236 0.00069 0.00095
Br24 -0.00051 0.00009 0.00004
Sr1 -0.00044 0.00000 0.00000
Sr2 -0.00044 -0.00002 -0.00001
Cs1 -0.00321 -0.00102 -0.00131
Cs2 -0.00371 0.00160 0.00112
Cs3 0.00137 -0.00117 -0.00088
Cs4 0.00091 0.00116 0.00090
Cs5 0.00007 -0.00159 -0.00111
Cs6 -0.00043 0.00099 0.00129
Cs7 0.00169 -0.00081 -0.00047
Cs8 0.00111 0.00078 0.00051
Hg1 -0.01235 -0.00007 0.00008
Pb1 0.00028 -0.00160 -0.00065
Pb2 -0.01445 -0.00016 0.00020
Pb3 0.00019 0.00151 0.00078

Mn1 moved by 0.00001 0.01500 0.00002; energy -177021.740576
Mn1 -0.00014 -0.06088 -0.00056
Mn2 -0.00005 0.00101 0.00095
Br1 -0.00010 0.00026 -0.00003
Br2 -0.00016 0.00163 0.00157
Br3 0.00694 0.00482 -0.00373
Br4 -0.00147 -0.00005 -0.00162
Br5 -0.00001 0.00541 0.00464
Br6 0.00210 0.00113 -0.00165
Br7 -0.00619 0.00472 -0.00384
Br8 0.00007 0.01380 0.00851
Br9 0.00535 0.00577 -0.00405
Br10 -0.00147 0.00140 -0.00239
Br11 -0.00001 0.00012 -0.00070
Br12 -0.00189 -0.00274 0.00029
Br13 -0.00509 0.00526 -0.00340
Br14 0.00002 -0.00554 -0.00406
Br15 -0.00283 -0.00248 0.00283
Br16 0.00140 -0.00303 0.00110
Br17 0.00019 -0.00161 0.00076
Br18 -0.00070 -0.00231 0.00059
Br19 0.00276 -0.00192 0.00220
Br20 0.00046 -0.00247 -0.00147
Br21 -0.00057 0.00019 -0.00010
Br22 0.00146 -0.00173 0.00045
Br23 -0.00049 0.01599 0.01027
Br24 0.00074 0.00058 -0.00179
Sr1 -0.00002 0.00628 0.00420
Sr2 0.00002 0.00644 0.00400
Cs1 0.00037 -0.00260 0.00022
Cs2 -0.00017 -0.00020 0.00269
Cs3 0.00032 -0.00340 -0.00067
Cs4 -0.00033 0.00435 -0.00077
Cs5 0.00015 -0.00087 -0.00155
Cs6 -0.00034 0.00198 0.00098
Cs7 0.00021 0.00261 -0.00252
Cs8 -0.00022 -0.00122 0.00055
Hg1 -0.00012 0.00417 -0.00577
Pb1 -0.00073 -0.00608 0.00104
Pb2 -0.00010 0.00502 -0.00657
Pb3 0.00064 0.00623 -0.00062

Mn1 moved by -0.00001 -0.01500 -0.00002; energy -177021.740529
Mn1 0.00028 0.06419 -0.00516
Mn2 -0.00008 -0.00411 0.00479
Br1 -0.00086 0.00184 -0.00225
Br2 -0.00022 -0.00374 -0.00436
Br3 -0.00639 -0.00682 0.00600
Br4 0.00125 -0.00031 0.00216
Br5 -0.00008 0.00074 0.00155
Br6 -0.00090 -0.00021 0.00234
Br7 0.00691 -0.00682 0.00593
Br8 -0.00005 -0.01792 -0.00848
Br9 -0.00328 -0.00371 0.00272
Br10 0.00163 0.00060 0.00175
Br11 -0.00002 0.00268 -0.00036
Br12 0.00069 0.00183 -0.00098
Br13 0.00321 -0.00433 0.00333
Br14 0.00007 -0.00061 -0.00214
Br15 0.00055 0.00040 -0.00132
Br16 -0.00156 0.00104 -0.00045
Br17 0.00019 0.00373 0.00202
Br18 0.00164 0.00206 -0.00062
Br19 -0.00067 0.00096 -0.00196
Br20 0.00044 0.00106 -0.00049
Br21 0.00024 0.00181 -0.00235
Br22 -0.00124 0.00208 -0.00100
Br23 -0.00042 -0.01343 -0.00730
Br24 -0.00168 -0.00034 0.00182
Sr1 0.00002 -0.00632 -0.00422
Sr2 -0.00002 -0.00641 -0.00398
Cs1 0.00035 0.00061 -0.00281
Cs2 -0.00012 0.00340 -0.00047
Cs3 0.00015 0.00107 -0.00112
Cs4 -0.00015 -0.00205 0.00258
Cs5 0.00014 -0.00232 -0.00067
Cs6 -0.00037 0.00001 0.00161
Cs7 0.00037 -0.00416 0.00153
Cs8 -0.00036 0.00281 0.00043
Hg1 0.00012 -0.00419 0.00581
Pb1 0.00081 0.00298 -0.00246
Pb2 0.00010 -0.00500 0.00654
Pb3 -0.00071 -0.00313 0.00203

Mn1 moved by 0.00001 0.00520 0.01407; energy -177021.740519
Mn1 0.00019 -0.01795 -0.06247
Mn2 -0.00007 -0.00247 0.00592
Br1 -0.00085 0.00181 -0.00226
Br2 -0.00019 -0.00255 -0.00364
Br3 -0.00634 -0.00348 0.00829
Br4 -0.00159 -0.00016 -0.00191
Br5 -0.00002 0.00134 0.00113
Br6 0.00178 0.00028 -0.00193
Br7 0.00687 -0.00360 0.00814
Br8 0.00007 0.01120 0.01105
Br9 -0.00322 -0.00058 0.00483
Br10 -0.00127 0.00102 -0.00236
Br11 -0.00002 0.00032 -0.00202
Br12 -0.00182 -0.00199 0.00072
Br13 0.00316 -0.00114 0.00550
Br14 0.00001 -0.00084 -0.00148
Br15 0.00053 0.00039 -0.00129
Br16 0.00129 -0.00274 0.00112
Br17 0.00015 0.00474 0.00284
Br18 -0.00103 -0.00176 0.00131
Br19 -0.00064 0.00096 -0.00193
Br20 0.00044 -0.00133 -0.00211
Br21 0.00023 0.00177 -0.00237
Br22 0.00167 -0.00164 0.00083
Br23 -0.00049 0.01487 0.01356
Br24 0.00083 -0.00008 -0.00237
Sr1 -0.00002 0.00601 0.00461
Sr2 0.00002 0.00620 0.00444
Cs1 0.00042 -0.00014 -0.00353
Cs2 -0.00012 0.00246 -0.00092
Cs3 0.00033 -0.00166 0.00272
Cs4 -0.00033 0.00060 -0.00125
Cs5 0.00013 -0.00155 -0.00007
Cs6 -0.00037 0.00084 0.00212
Cs7 0.00021 -0.00143 -0.00237
Cs8 -0.00021 0.00004 0.00436
Hg1 0.00010 -0.00391 0.00590
Pb1 -0.00064 -0.00121 0.00414
Pb2 0.00009 -0.00429 0.00691
Pb3 0.00072 0.00168 -0.00416

Mn1 moved by -0.00001 -0.00520 -0.01407; energy -177021.740585
Mn1 -0.00006 0.02094 0.05653
Mn2 -0.00006 -0.00063 -0.00018
Br1 -0.00010 0.00028 -0.00002
Br2 -0.00019 0.00043 0.00085
Br3 0.00688 0.00166 -0.00589
Br4 0.00137 -0.00020 0.00245
Br5 -0.00007 0.00481 0.00507
Br6 -0.00057 0.00064 0.00262
Br7 -0.00614 0.00169 -0.00592
Br8 -0.00005 -0.01536 -0.01074
Br9 0.00530 0.00251 -0.00627
Br10 0.00143 0.00097 0.00172
Br11 0.00000 0.00248 0.00096
Br12 0.00061 0.00108 -0.00141
Br13 -0.00505 0.00194 -0.00567
Br14 0.00008 -0.00531 -0.00472
Br15 -0.00280 -0.00247 0.00280
Br16 -0.00145 0.00075 -0.00047
Br17 0.00023 -0.00262 -0.00005
Br18 0.00197 0.00152 -0.00134
Br19 0.00273 -0.00192 0.00217
Br20 0.00046 -0.00008 0.00016
Br21 -0.00056 0.00023 -0.00009
Br22 -0.00145 0.00199 -0.00138
Br23 -0.00041 -0.01203 -0.01070
Br24 -0.00176 0.00032 0.00239
Sr1 0.00002 -0.00604 -0.00464
Sr2 -0.00002 -0.00617 -0.00442
Cs1 0.00030 -0.00185 0.00093
Cs2 -0.00017 0.00073 0.00314
Cs3 0.00015 -0.00068 -0.00447
Cs4 -0.00015 0.00173 0.00304
Cs5 0.00016 -0.00164 -0.00214
Cs6 -0.00035 0.00115 0.00047
Cs7 0.00036 -0.00015 0.00139
Cs8 -0.00037 0.00155 -0.00343
Hg1 -0.00010 0.00388 -0.00585
Pb1 0.00071 -0.00189 -0.00556
Pb2 -0.00009 0.00432 -0.00694
Pb3 -0.00079 0.00143 0.00557

Br1 moved by 0.01500 0.00000 0.00000; energy -177021.740694
Mn1 0.00084 0.00193 -0.00341
Mn2 0.01028 -0.00780 0.01178
Br1 -0.04310 0.01510 -0.02126
Br2 0.00265 -0.00927 -0.00359
Br3 -0.00131 -0.00192 0.00256
Br4 -0.00055 0.00013 -0.00004
Br5 -0.00005 0.00187 0.00232
Br6 0.00003 0.00017 0.00056
Br7 -0.00016 -0.00054 0.00041
Br8 -0.00007 -0.00164 0.00043
Br9 0.00071 0.00071 -0.00028
Br10 0.00061 0.00063 -0.00013
Br11 0.00217 -0.00537 -0.00192
Br12 -0.00010 -0.00039 -0.00067
Br13 -0.00076 0.00010 0.00041
Br14 0.00004 -0.00191 -0.00222
Br15 -0.00370 -0.00271 0.00313
Br16 -0.00053 -0.00081 -0.00008
Br17 0.00301 0.00600 0.00830
Br18 -0.00011 -0.00022 0.00033
Br19 0.00204 -0.00098 0.00084
Br20 0.00266 0.00290 0.00491
Br21 0.01684 0.00368 -0.00507
Br22 0.00064 0.00012 0.00013
Br23 -0.00054 0.00087 0.00117
Br24 0.00003 0.00041 -0.00016
Sr1 0.00006 0.00118 0.00097
Sr2 0.00006 -0.00132 -0.00076
Cs1 0.00031 -0.00074 -0.00157
Cs2 -0.00019 0.00177 0.00077
Cs3 0.00021 -0.00071 -0.00114
Cs4 -0.00026 0.00124 0.00037
Cs5 0.00129 -0.00002 -0.00080
Cs6 0.00082 0.00015 -0.00015
Cs7 0.00159 -0.00128 -0.00141
Cs8 0.00106 0.00191 0.00061
Hg1 0.00266 -0.00399 0.00574
Pb1 0.00024 0.00005 0.00060
Pb2 0.00043 0.00093 -0.00135
Pb3 0.00015 -0.00023 -0.00035

Br1 moved by -0.01500 0.00000 0.00000; energy -177021.740705
Mn1 -0.00071 0.00117 -0.00233
Mn2 -0.01137 0.00533 -0.00693
Br1 0.04280 -0.01333 0.01943
Br2 -0.00302 0.00697 0.00075
Br3 0.00163 -0.00006 -0.00012
Br4 0.00034 -0.00048 0.00058
Br5 -0.00004 0.00425 0.00386
Br6 0.00118 0.00074 0.00013
Br7 0.00108 -0.00153 0.00184
Br8 0.00010 -0.00115 0.00063
Br9 0.00154 0.00136 -0.00121
Br10 -0.00045 0.00136 -0.00051
Br11 -0.00218 0.00821 0.00087
Br12 -0.00110 -0.00052 -0.00002
Br13 -0.00131 0.00084 -0.00064
Br14 0.00005 -0.00421 -0.00395
Br15 0.00142 0.00058 -0.00155
Br16 0.00037 -0.00118 0.00072
Br17 -0.00262 -0.00378 -0.00537
Br18 0.00105 -0.00002 -0.00036
Br19 0.00004 0.00003 -0.00060
Br20 -0.00175 -0.00432 -0.00691
Br21 -0.01729 -0.00168 0.00261
Br22 -0.00043 0.00024 -0.00068
Br23 -0.00036 0.00053 0.00077
Br24 -0.00096 -0.00017 0.00019
Sr1 -0.00006 -0.00117 -0.00096
Sr2 -0.00006 0.00132 0.00076
Cs1 0.00041 -0.00123 -0.00102
Cs2 -0.00010 0.00141 0.00144
Cs3 0.00026 -0.00161 -0.00064
Cs4 -0.00022 0.00108 0.00140
Cs5 -0.00094 -0.00308 -0.00140
Cs6 -0.00149 0.00180 0.00265
Cs7 -0.00106 -0.00026 0.00052
Cs8 -0.00168 -0.00043 0.00036
Hg1 -0.00229 0.00374 -0.00538
Pb1 -0.00016 -0.00312 -0.00200
Pb2 -0.00040 -0.00092 0.00134
Pb3 -0.00023 0.00330 0.00175

Br1 moved by 0.00001 0.01500 0.00002; energy -177021.740830
Mn1 -0.00078 0.00076 -0.00177
Mn2 -0.00578 0.00424 -0.00217
Br1 0.01379 -0.02653 0.01056
Br2 -0.00374 0.00630 0.00000
Br3 0.00108 0.00036 -0.00128
Br4 0.00000 -0.00018 0.00050
Br5 -0.00004 0.00453 0.00374
Br6 0.00101 0.00135 0.00016
Br7 0.00096 -0.00146 0.00120
Br8 0.00007 -0.00081 0.00044
Br9 0.00177 0.00155 -0.00150
Br10 -0.00038 0.00233 -0.00052
Br11 -0.00425 0.00945 0.00039
Br12 -0.00095 -0.00048 0.00007
Br13 -0.00142 0.00107 -0.00099
Br14 0.00008 -0.00366 -0.00355
Br15 0.00064 0.00244 -0.00546
Br16 0.00019 -0.00086 0.00094
Br17 0.00014 -0.00149 0.00040
Br18 0.00052 -0.00021 0.00011
Br19 0.00050 -0.00047 -0.00053
Br20 0.00138 -0.00220 0.00002
Br21 -0.00288 -0.00138 0.00037
Br22 0.00013 0.00010 -0.00006
Br23 -0.00036 0.00066 0.00079
Br24 -0.00055 0.00033 0.00041
Sr1 -0.00011 -0.00205 -0.00105
Sr2 -0.00002 0.00034 -0.00030
Cs1 0.00045 -0.00105 -0.00110
Cs2 -0.00009 0.00106 0.00150
Cs3 0.00032 -0.00196 -0.00051
Cs4 -0.00014 0.00132 0.00123
Cs5 0.00151 0.00080 -0.00156
Cs6 -0.00091 0.00227 0.00187
Cs7 -0.00023 0.00037 -0.00016
Cs8 0.00151 0.00407 0.00012
Hg1 -0.00210 0.00213 -0.00295
Pb1 -0.00012 -0.00410 -0.00170
Pb2 -0.00114 -0.00144 0.00187
Pb3 -0.00008 0.00250 0.00044

Br1 moved by -0.00001 -0.01500 -0.00002; energy -177021.740799
Mn1 0.00092 0.00234 -0.00398
Mn2 0.00538 -0.00730 0.00770
Br1 -0.01456 0.02855 -0.01268
Br2 0.00345 -0.00857 -0.00280
Br3 -0.00077 -0.00237 0.00377
Br4 -0.00022 -0.00017 0.00004
Br5 -0.00005 0.00160 0.00244
Br6 0.00020 -0.00044 0.00053
Br7 -0.00003 -0.00062 0.00107
Br8 -0.00005 -0.00198 0.00063
Br9 0.00049 0.00053 0.00000
Br10 0.00053 -0.00033 -0.00012
Br11 0.00411 -0.00649 -0.00145
Br12 -0.00026 -0.00044 -0.00075
Br13 -0.00065 -0.00012 0.00076
Br14 0.00001 -0.00249 -0.00265
Br15 -0.00289 -0.00449 0.00689
Br16 -0.00035 -0.00114 -0.00030
Br17 0.00024 0.00358 0.00235
Br18 0.00042 -0.00003 -0.00014
Br19 0.00158 -0.00049 0.00077
Br20 -0.00046 0.00083 -0.00193
Br21 0.00260 0.00338 -0.00284
Br22 0.00008 0.00025 -0.00048
Br23 -0.00054 0.00075 0.00116
Br24 -0.00039 -0.00009 -0.00039
Sr1 0.00010 0.00205 0.00103
Sr2 0.00002 -0.00037 0.00029
Cs1 0.00027 -0.00093 -0.00148
Cs2 -0.00020 0.00213 0.00070
Cs3 0.00016 -0.00036 -0.00127
Cs4 -0.00034 0.00101 0.00055
Cs5 -0.00109 -0.00380 -0.00066
Cs6 0.00020 -0.00030 0.00070
Cs7 0.00080 -0.00195 -0.00079
Cs8 -0.00223 -0.00272 0.00087
Hg1 0.00216 -0.00209 0.00303
Pb1 0.00020 0.00101 0.00031
Pb2 0.00114 0.00146 -0.00187
Pb3 0.00000 0.00061 0.00097

Br1 moved by 0.00001 0.00520 0.01407; energy -177021.740805
Mn1 0.00092 0.00232 -0.00400
Mn2 0.00527 -0.00406 0.00983
Br1 -0.01457 0.00239 -0.03079
Br2 -0.00012 -0.00289 -0.00343
Br3 -0.00077 -0.00291 0.00342
Br4 -0.00038 0.00046 0.00019
Br5 -0.00008 0.00245 0.00271
Br6 0.00055 0.00055 0.00022
Br7 -0.00003 -0.00113 0.00072
Br8 -0.00008 -0.00158 0.00054
Br9 0.00049 0.00051 -0.00001
Br10 0.00005 0.00117 -0.00046
Br11 -0.00096 0.00184 -0.00229
Br12 -0.00052 -0.00001 -0.00029
Br13 -0.00065 -0.00014 0.00074
Br14 0.00004 -0.00195 -0.00192
Br15 -0.00289 -0.00562 0.00604
Br16 -0.00019 -0.00078 0.00023
Br17 0.00384 0.00504 0.00796
Br18 0.00007 0.00002 0.00089
Br19 0.00158 -0.00108 0.00035
Br20 0.00457 0.00281 0.00609
Br21 0.00260 0.00168 -0.00402
Br22 0.00056 0.00045 0.00104
Br23 -0.00051 0.00082 0.00155
Br24 -0.00013 0.00050 -0.00015
Sr1 0.00002 -0.00015 0.00043
Sr2 0.00010 -0.00168 -0.00155
Cs1 0.00030 -0.00080 -0.00193
Cs2 -0.00023 0.00175 0.00098
Cs3 0.00014 -0.00079 -0.00086
Cs4 -0.00032 0.00124 0.00001
Cs5 0.00069 -0.00061 -0.00009
Cs6 -0.00166 0.00136 0.00360
Cs7 -0.00156 0.00004 0.00280
Cs8 0.00025 0.00151 0.00145
Hg1 0.00226 -0.00217 0.00310
Pb1 0.00009 -0.00148 0.00028
Pb2 0.00113 0.00123 -0.00201
Pb3 0.00012 -0.00029 -0.00136

Br1 moved by -0.00001 -0.00520 -0.01407; energy -177021.740826
Mn1 -0.00078 0.00078 -0.00175
Mn2 -0.00567 0.00114 -0.00419
Br1 0.01378 -0.00042 0.02864
Br2 -0.00027 0.00081 0.00065
Br3 0.00109 0.00089 -0.00093
Br4 0.00017 -0.00081 0.00037
Br5 0.00000 0.00370 0.00349
Br6 0.00065 0.00036 0.00047
Br7 0.00097 -0.00096 0.00155
Br8 0.00010 -0.00121 0.00052
Br9 0.00177 0.00156 -0.00148
Br10 0.00011 0.00082 -0.00018
Br11 0.00096 0.00090 0.00121
Br12 -0.00069 -0.00090 -0.00041
Br13 -0.00142 0.00108 -0.00097
Br14 0.00005 -0.00418 -0.00426
Br15 0.00063 0.00360 -0.00459
Br16 0.00003 -0.00121 0.00040
Br17 -0.00336 -0.00287 -0.00503
Br18 0.00088 -0.00025 -0.00092
Br19 0.00050 0.00013 -0.00011
Br20 -0.00378 -0.00427 -0.00820
Br21 -0.00288 0.00032 0.00156
Br22 -0.00035 -0.00010 -0.00159
Br23 -0.00039 0.00058 0.00040
Br24 -0.00082 -0.00026 0.00018
Sr1 -0.00001 0.00016 -0.00041
Sr2 -0.00010 0.00169 0.00155
Cs1 0.00041 -0.00117 -0.00066
Cs2 -0.00006 0.00143 0.00123
Cs3 0.00034 -0.00153 -0.00093
Cs4 -0.00016 0.00108 0.00177
Cs5 -0.00039 -0.00256 -0.00212
Cs6 0.00108 0.00057 -0.00119
Cs7 0.00200 -0.00156 -0.00354
Cs8 -0.00083 0.00006 -0.00047
Hg1 -0.00220 0.00208 -0.00311
Pb1 -0.00001 -0.00162 -0.00172
Pb2 -0.00113 -0.00123 0.00200
Pb3 -0.00019 0.00336 0.00278

Br2 moved by 0.01500 0.00000 0.00000; energy -177021.740940
Mn1 -0.00157 0.00158 -0.00287
Mn2 -0.00171 -0.00154 0.00282
Br1 0.00237 -0.00254 0.00028
Br2 -0.01061 -0.00092 -0.00129
Br3 0.00293 -0.00091 -0.00255
Br4 -0.00004 0.00016 0.00080
Br5 -0.00005 0.00305 0.00307
Br6 0.00105 0.00140 0.00066
Br7 0.00328 -0.00109 0.00500
Br8 0.00013 -0.00141 0.00053
Br9 0.00104 0.00089 -0.00058
Br10 0.00015 0.00039 -0.00044
Br11 0.00032 0.00142 -0.00054
Br12 -0.00058 -0.00046 -0.00035
Br13 -0.00112 0.00062 -0.00029
Br14 0.00004 -0.00308 -0.00311
Br15 -0.00123 -0.00115 0.00095
Br16 -0.00011 -0.00098 0.00031
Br17 -0.00065 0.00107 0.00140
Br18 0.00049 -0.00012 -0.00002
Br19 0.00095 -0.00036 -0.00008
Br20 0.00057 -0.00069 -0.00096
Br21 0.00257 0.00451 -0.00260
Br22 0.00008 0.00018 -0.00030
Br23 -0.00011 0.00069 0.00094
Br24 0.00001 -0.00051 -0.00080
Sr1 -0.00028 -0.00006 0.00015
Sr2 -0.00028 -0.00012 0.00012
Cs1 0.00059 -0.00100 -0.00131
Cs2 0.00038 0.00160 0.00105
Cs3 0.00015 -0.00112 -0.00094
Cs4 -0.00026 0.00116 0.00089
Cs5 0.00037 -0.00157 -0.00110
Cs6 0.00017 0.00103 0.00127
Cs7 0.00001 -0.00079 -0.00048
Cs8 0.00157 0.00086 0.00038
Hg1 -0.00087 -0.00025 -0.00019
Pb1 0.00001 -0.00150 -0.00059
Pb2 0.00030 0.00001 0.00001
Pb3 -0.00006 0.00155 0.00072

Br2 moved by -0.01500 0.00000 0.00000; energy -177021.740946
Mn1 0.00170 0.00151 -0.00285
Mn2 0.00158 -0.00155 0.00290
Br1 -0.00330 0.00465 -0.00254
Br2 0.01023 -0.00102 -0.00138
Br3 -0.00258 -0.00105 0.00501
Br4 -0.00018 -0.00050 -0.00026
Br5 -0.00004 0.00304 0.00309
Br6 0.00014 -0.00049 0.00003
Br7 -0.00235 -0.00097 -0.00271
Br8 -0.00010 -0.00137 0.00054
Br9 0.00123 0.00119 -0.00092
Br10 0.00001 0.00159 -0.00018
Br11 -0.00035 0.00137 -0.00053
Br12 -0.00063 -0.00046 -0.00034
Br13 -0.00095 0.00033 0.00005
Br14 0.00005 -0.00308 -0.00310
Br15 -0.00104 -0.00093 0.00055
Br16 -0.00005 -0.00102 0.00033
Br17 0.00103 0.00107 0.00140
Br18 0.00045 -0.00012 -0.00002
Br19 0.00112 -0.00059 0.00031
Br20 0.00033 -0.00071 -0.00099
Br21 -0.00292 -0.00250 0.00016
Br22 0.00013 0.00017 -0.00025
Br23 -0.00079 0.00071 0.00100
Br24 -0.00094 0.00075 0.00081
Sr1 0.00027 0.00007 -0.00016
Sr2 0.00028 0.00012 -0.00011
Cs1 0.00013 -0.00097 -0.00127
Cs2 -0.00067 0.00159 0.00115
Cs3 0.00033 -0.00120 -0.00084
Cs4 -0.00022 0.00116 0.00089
Cs5 -0.00008 -0.00161 -0.00111
Cs6 -0.00089 0.00094 0.00131
Cs7 0.00057 -0.00078 -0.00049
Cs8 -0.00214 0.00072 0.00059
Hg1 0.00087 -0.00012 -0.00007
Pb1 0.00007 -0.00148 -0.00074
Pb2 -0.00030 0.00001 0.00001
Pb3 -0.00002 0.00156 0.00070

Br2 moved by 0.00001 0.01500 0.00002; energy -177021.740468
Mn1 0.00004 0.00423 -0.00545
Mn2 -0.00006 -0.00423 0.00780
Br1 -0.00869 0.00856 -0.00591
Br2 -0.00013 -0.07298 -0.04347
Br3 -0.00450 -0.00350 0.00619
Br4 0.00121 -0.00168 0.00217
Br5 -0.00003 0.01361 0.01045
Br6 0.00278 0.00212 -0.00046
Br7 0.00539 -0.00361 0.00631
Br8 -0.00001 -0.00292 -0.00036
Br9 0.00055 0.00053 0.00001
Br10 -0.00143 0.00339 -0.00172
Br11 -0.00006 0.00467 0.00019
Br12 -0.00058 -0.00003 -0.00058
Br13 -0.00046 -0.00003 0.00064
Br14 0.00005 -0.00147 -0.00233
Br15 -0.00016 0.00009 -0.00056
Br16 -0.00018 -0.00048 0.00001
Br17 0.00019 -0.00612 -0.00285
Br18 0.00054 -0.00017 0.00023
Br19 0.00007 0.00064 -0.00119
Br20 0.00047 -0.00226 -0.00244
Br21 0.00772 0.00834 -0.00588
Br22 0.00013 -0.00002 -0.00017
Br23 -0.00042 0.00174 0.00278
Br24 -0.00247 -0.00082 0.00155
Sr1 0.00053 -0.00187 0.00132
Sr2 -0.00036 0.00122 -0.00140
Cs1 0.00042 -0.00119 -0.00260
Cs2 -0.00027 0.00286 0.00168
Cs3 0.00024 -0.00211 -0.00144
Cs4 -0.00023 0.00119 0.00122
Cs5 0.00006 -0.00353 -0.00106
Cs6 -0.00030 0.00300 0.00132
Cs7 0.00028 -0.00169 -0.00157
Cs8 -0.00033 0.00361 0.00138
Hg1 -0.00004 0.04909 0.03389
Pb1 0.00005 0.00432 0.00289
Pb2 0.00000 -0.00401 -0.00176
Pb3 -0.00001 0.00152 0.00116

Br2 moved by -0.00001 -0.01500 -0.00002; energy -177021.740510
Mn1 0.00009 -0.00116 -0.00028
Mn2 -0.00007 0.00113 -0.00203
Br1 0.00756 -0.00633 0.00354
Br2 -0.00025 0.06883 0.03908
Br3 0.00481 0.00147 -0.00373
Br4 -0.00143 0.00137 -0.00161
Br5 -0.00006 -0.00766 -0.00439
Br6 -0.00161 -0.00123 0.00115
Br7 -0.00441 0.00148 -0.00402
Br8 0.00003 0.00014 0.00142
Br9 0.00172 0.00155 -0.00152
Br10 0.00161 -0.00145 0.00109
Br11 0.00004 -0.00187 -0.00124
Br12 -0.00064 -0.00089 -0.00010
Br13 -0.00162 0.00099 -0.00088
Br14 0.00004 -0.00471 -0.00389
Br15 -0.00210 -0.00217 0.00205
Br16 0.00003 -0.00152 0.00064
Br17 0.00019 0.00813 0.00560
Br18 0.00040 -0.00007 -0.00026
Br19 0.00200 -0.00160 0.00142
Br20 0.00043 0.00084 0.00048
Br21 -0.00788 -0.00620 0.00334
Br22 0.00008 0.00037 -0.00037
Br23 -0.00048 -0.00034 -0.00084
Br24 0.00155 0.00110 -0.00152
Sr1 -0.00054 0.00187 -0.00134
Sr2 0.00036 -0.00121 0.00140
Cs1 0.00030 -0.00080 0.00002
Cs2 -0.00002 0.00028 0.00059
Cs3 0.00024 -0.00022 -0.00033
Cs4 -0.00024 0.00114 0.00056
Cs5 0.00023 0.00036 -0.00116
Cs6 -0.00042 -0.00096 0.00119
Cs7 0.00030 0.00012 0.00059
Cs8 -0.00025 -0.00204 -0.00042
Hg1 0.00004 -0.04640 -0.03156
Pb1 0.00003 -0.00806 -0.00477
Pb2 0.00000 0.00407 0.00182
Pb3 -0.00007 0.00161 0.00027

Br2 moved by 0.00001 0.00520 0.01407; energy -177021.740461
Mn1 0.00006 0.00529 -0.00705
Mn2 -0.00004 -0.00306 0.00623
Br1 -0.00534 0.00494 -0.00532
Br2 -0.00013 -0.06537 -0.05413
Br3 -0.00772 -0.00280 0.00971
Br4 0.00140 -0.00067 0.00300
Br5 -0.00003 0.01355 0.01049
Br6 0.00259 0.00156 -0.00106
Br7 0.00867 -0.00287 0.00984
Br8 -0.00001 -0.00329 -0.00044
Br9 0.00017 0.00020 0.00075
Br10 -0.00124 0.00228 -0.00237
Br11 -0.00004 0.00343 -0.00018
Br12 -0.00067 -0.00025 -0.00048
Br13 -0.00008 -0.00036 0.00137
Br14 0.00004 -0.00180 -0.00187
Br15 -0.00056 -0.00049 0.00001
Br16 -0.00011 -0.00098 0.00009
Br17 0.00019 -0.00540 -0.00384
Br18 0.00044 -0.00019 0.00047
Br19 0.00047 0.00007 -0.00062
Br20 0.00046 -0.00206 -0.00210
Br21 0.00446 0.00475 -0.00527
Br22 0.00021 0.00007 0.00032
Br23 -0.00039 0.00250 0.00381
Br24 -0.00267 -0.00004 0.00189
Sr1 0.00037 -0.00088 0.00163
Sr2 -0.00053 0.00060 -0.00221
Cs1 0.00044 -0.00161 -0.00314
Cs2 -0.00020 0.00222 0.00313
Cs3 0.00024 -0.00200 -0.00160
Cs4 -0.00024 0.00148 0.00081
Cs5 0.00008 -0.00287 -0.00085
Cs6 -0.00023 0.00204 0.00216
Cs7 0.00029 -0.00212 -0.00094
Cs8 -0.00024 0.00260 0.00281
Hg1 -0.00008 0.04876 0.03392
Pb1 0.00002 0.00393 0.00358
Pb2 0.00000 -0.00307 -0.00309
Pb3 -0.00006 0.00196 0.00054

Br2 moved by -0.00001 -0.00520 -0.01407; energy -177021.740521
Mn1 0.00007 -0.00216 0.00129
Mn2 -0.00009 -0.00002 -0.00051
Br1 0.00436 -0.00285 0.00300
Br2 -0.00025 0.06107 0.05002
Br3 0.00788 0.00077 -0.00709
Br4 -0.00164 0.00031 -0.00250
Br5 -0.00006 -0.00760 -0.00443
Br6 -0.00140 -0.00063 0.00178
Br7 -0.00755 0.00074 -0.00740
Br8 0.00003 0.00049 0.00149
Br9 0.00209 0.00187 -0.00225
Br10 0.00140 -0.00026 0.00177
Br11 0.00002 -0.00065 -0.00088
Br12 -0.00053 -0.00067 -0.00021
Br13 -0.00199 0.00131 -0.00161
Br14 0.00004 -0.00438 -0.00435
Br15 -0.00172 -0.00159 0.00150
Br16 -0.00005 -0.00102 0.00055
Br17 0.00019 0.00745 0.00655
Br18 0.00050 -0.00004 -0.00050
Br19 0.00162 -0.00102 0.00086
Br20 0.00044 0.00065 0.00016
Br21 -0.00476 -0.00276 0.00278
Br22 0.00000 0.00029 -0.00087
Br23 -0.00051 -0.00108 -0.00186
Br24 0.00177 0.00027 -0.00188
Sr1 -0.00036 0.00089 -0.00163
Sr2 0.00054 -0.00061 0.00222
Cs1 0.00027 -0.00038 0.00057
Cs2 -0.00009 0.00091 -0.00083
Cs3 0.00024 -0.00032 -0.00019
Cs4 -0.00023 0.00085 0.00098
Cs5 0.00021 -0.00030 -0.00137
Cs6 -0.00049 -0.00003 0.00036
Cs7 0.00028 0.00054 -0.00002
Cs8 -0.00034 -0.00103 -0.00184
Hg1 0.00007 -0.04565 -0.03224
Pb1 0.00005 -0.00769 -0.00544
Pb2 0.00000 0.00315 0.00313
Pb3 -0.00001 0.00117 0.00091

Br3 moved by 0.01500 0.00000 0.00000; energy -177021.740702
Mn1 0.01077 0.00791 -0.01195
Mn2 0.00068 -0.00195 0.00344
Br1 -0.00195 0.00197 -0.00247
Br2 0.00257 -0.00576 -0.00807
Br3 -0.04256 -0.01474 0.02083
Br4 -0.00056 -0.00008 -0.00009
Br5 -0.00006 0.00194 0.00226
Br6 0.00007 0.00038 0.00069
Br7 0.01748 -0.00380 0.00507
Br8 0.00228 0.00536 0.00195
Br9 0.00214 0.00153 -0.00146
Br10 0.00052 0.00086 0.00004
Br11 -0.00009 0.00165 -0.00043
Br12 -0.00001 -0.00013 -0.00052
Br13 -0.00359 0.00221 -0.00259
Br14 0.00003 -0.00190 -0.00233
Br15 -0.00086 -0.00066 0.00021
Br16 -0.00054 -0.00068 0.00011
Br17 0.00294 0.00894 0.00345
Br18 -0.00006 -0.00042 0.00017
Br19 0.00062 -0.00014 -0.00036
Br20 0.00037 -0.00088 -0.00119
Br21 -0.00073 0.00054 -0.00057
Br22 0.00055 -0.00011 -0.00002
Br23 0.00180 -0.00292 -0.00489
Br24 0.00013 0.00017 -0.00036
Sr1 0.00011 -0.00118 -0.00097
Sr2 0.00011 0.00132 0.00076
Cs1 0.00176 -0.00005 0.00047
Cs2 0.00122 -0.00032 0.00082
Cs3 0.00022 -0.00124 -0.00038
Cs4 -0.00025 0.00071 0.00114
Cs5 0.00008 -0.00177 -0.00078
Cs6 -0.00042 0.00075 0.00157
Cs7 0.00150 -0.00173 -0.00062
Cs8 0.00091 0.00124 0.00131
Hg1 0.00213 0.00373 -0.00536
Pb1 0.00016 0.00018 0.00032
Pb2 0.00046 -0.00092 0.00134
Pb3 0.00007 0.00000 -0.00057

Br3 moved by -0.01500 0.00000 0.00000; energy -177021.740694
Mn1 -0.01163 -0.00545 0.00712
Mn2 -0.00081 -0.00114 0.00230
Br1 0.00099 0.00011 0.00021
Br2 -0.00294 0.00354 0.00514
Br3 0.04359 0.01309 -0.01886
Br4 0.00035 -0.00027 0.00064
Br5 -0.00003 0.00418 0.00392
Br6 0.00113 0.00053 0.00000
Br7 -0.01666 0.00171 -0.00279
Br8 -0.00225 -0.00821 -0.00089
Br9 0.00013 0.00055 -0.00005
Br10 -0.00036 0.00114 -0.00068
Br11 0.00007 0.00113 -0.00063
Br12 -0.00119 -0.00078 -0.00017
Br13 0.00150 -0.00120 0.00227
Br14 0.00005 -0.00422 -0.00385
Br15 -0.00141 -0.00141 0.00128
Br16 0.00037 -0.00131 0.00053
Br17 -0.00254 -0.00666 -0.00061
Br18 0.00099 0.00018 -0.00020
Br19 0.00145 -0.00080 0.00058
Br20 0.00053 -0.00052 -0.00076
Br21 0.00037 0.00143 -0.00186
Br22 -0.00033 0.00046 -0.00053
Br23 -0.00268 0.00435 0.00689
Br24 -0.00106 0.00007 0.00038
Sr1 -0.00011 0.00117 0.00097
Sr2 -0.00011 -0.00132 -0.00076
Cs1 -0.00099 -0.00189 -0.00296
Cs2 -0.00145 0.00341 0.00139
Cs3 0.00025 -0.00108 -0.00140
Cs4 -0.00022 0.00161 0.00064
Cs5 0.00021 -0.00141 -0.00143
Cs6 -0.00030 0.00123 0.00101
Cs7 -0.00096 0.00024 -0.00035
Cs8 -0.00153 0.00030 -0.00042
Hg1 -0.00178 -0.00349 0.00502
Pb1 -0.00008 -0.00325 -0.00173
Pb2 -0.00044 0.00091 -0.00132
Pb3 -0.00014 0.00308 0.00196

Br3 moved by 0.00001 0.01500 0.00002; energy -177021.740800
Mn1 0.00551 0.00735 -0.00766
Mn2 0.00077 -0.00236 0.00399
Br1 -0.00142 0.00242 -0.00368
Br2 -0.00013 -0.00353 -0.00235
Br3 -0.01364 -0.02849 0.01245
Br4 -0.00009 -0.00028 0.00043
Br5 -0.00008 0.00250 0.00268
Br6 0.00026 0.00047 0.00077
Br7 0.00318 -0.00343 0.00275
Br8 0.00414 0.00632 0.00149
Br9 0.00166 0.00103 -0.00140
Br10 0.00036 0.00114 0.00038
Br11 -0.00008 0.00198 -0.00061
Br12 -0.00020 0.00082 -0.00044
Br13 -0.00272 0.00389 -0.00623
Br14 0.00004 -0.00161 -0.00246
Br15 -0.00074 -0.00044 -0.00013
Br16 -0.00045 -0.00004 0.00005
Br17 0.00374 0.00839 0.00271
Br18 0.00033 0.00007 0.00034
Br19 0.00041 0.00003 -0.00062
Br20 0.00035 -0.00076 -0.00117
Br21 -0.00062 0.00061 -0.00120
Br22 0.00022 0.00016 -0.00008
Br23 -0.00138 -0.00080 0.00197
Br24 -0.00045 0.00005 0.00021
Sr1 0.00013 -0.00206 -0.00099
Sr2 0.00001 0.00034 -0.00031
Cs1 0.00104 0.00036 -0.00055
Cs2 -0.00168 0.00438 0.00065
Cs3 0.00013 -0.00100 -0.00057
Cs4 -0.00029 0.00035 0.00125
Cs5 0.00007 -0.00213 -0.00070
Cs6 -0.00045 0.00094 0.00149
Cs7 -0.00144 0.00231 -0.00088
Cs8 0.00017 0.00190 0.00076
Hg1 0.00197 0.00206 -0.00285
Pb1 0.00014 -0.00059 -0.00101
Pb2 0.00113 -0.00143 0.00184
Pb3 0.00008 -0.00095 -0.00035

Br3 moved by -0.00001 -0.01500 -0.00002; energy -177021.740829
Mn1 -0.00565 -0.00429 0.00212
Mn2 -0.00089 -0.00074 0.00176
Br1 0.00045 -0.00031 0.00137
Br2 -0.00026 0.00144 -0.00040
Br3 0.01413 0.02660 -0.01015
Br4 -0.00012 -0.00007 0.00011
Br5 -0.00001 0.00365 0.00352
Br6 0.00095 0.00045 -0.00008
Br7 -0.00218 0.00133 -0.00046
Br8 -0.00423 -0.00927 -0.00043
Br9 0.00061 0.00105 -0.00010
Br10 -0.00020 0.00085 -0.00103
Br11 0.00006 0.00081 -0.00045
Br12 -0.00101 -0.00173 -0.00025
Br13 0.00065 -0.00296 0.00606
Br14 0.00005 -0.00452 -0.00373
Br15 -0.00152 -0.00164 0.00162
Br16 0.00029 -0.00195 0.00059
Br17 -0.00327 -0.00613 0.00008
Br18 0.00060 -0.00032 -0.00036
Br19 0.00167 -0.00098 0.00086
Br20 0.00054 -0.00065 -0.00079
Br21 0.00028 0.00137 -0.00125
Br22 0.00000 0.00018 -0.00046
Br23 0.00050 0.00216 -0.00007
Br24 -0.00049 0.00019 -0.00018
Sr1 -0.00014 0.00206 0.00100
Sr2 -0.00001 -0.00032 0.00031
Cs1 -0.00031 -0.00234 -0.00202
Cs2 0.00153 -0.00140 0.00157
Cs3 0.00034 -0.00133 -0.00121
Cs4 -0.00018 0.00197 0.00053
Cs5 0.00022 -0.00106 -0.00151
Cs6 -0.00027 0.00105 0.00109
Cs7 0.00188 -0.00367 -0.00012
Cs8 -0.00076 -0.00032 0.00019
Hg1 -0.00191 -0.00210 0.00277
Pb1 -0.00007 -0.00252 -0.00041
Pb2 -0.00114 0.00142 -0.00184
Pb3 -0.00014 0.00404 0.00174

Br3 moved by 0.00001 0.00520 0.01407; energy -177021.740826
Mn1 -0.00557 -0.00109 0.00426
Mn2 -0.00089 -0.00078 0.00173
Br1 0.00045 -0.00084 0.00102
Br2 -0.00366 0.00269 0.00488
Br3 0.01400 0.00014 -0.02864
Br4 0.00027 -0.00010 0.00126
Br5 -0.00004 0.00415 0.00425
Br6 0.00074 0.00085 0.00041
Br7 -0.00217 -0.00037 -0.00164
Br8 0.00099 -0.00087 -0.00118
Br9 0.00061 0.00043 -0.00054
Br10 -0.00003 0.00117 -0.00039
Br11 0.00008 0.00120 -0.00052
Br12 -0.00062 -0.00030 -0.00048
Br13 0.00064 -0.00414 0.00517
Br14 0.00008 -0.00367 -0.00349
Br15 -0.00152 -0.00165 0.00161
Br16 -0.00009 -0.00088 0.00017
Br17 0.00011 -0.00076 -0.00058
Br18 0.00082 0.00029 -0.00016
Br19 0.00166 -0.00099 0.00084
Br20 0.00052 -0.00057 -0.00040
Br21 0.00028 0.00089 -0.00158
Br22 -0.00018 0.00090 -0.00039
Br23 -0.00467 0.00427 0.00806
Br24 -0.00088 0.00047 0.00125
Sr1 0.00000 -0.00018 0.00039
Sr2 -0.00013 -0.00165 -0.00158
Cs1 0.00209 -0.00037 0.00177
Cs2 -0.00080 0.00271 0.00213
Cs3 0.00029 -0.00109 -0.00177
Cs4 -0.00013 0.00152 0.00094
Cs5 0.00023 -0.00142 -0.00123
Cs6 -0.00028 0.00118 0.00066
Cs7 -0.00018 -0.00013 0.00044
Cs8 0.00129 0.00145 0.00330
Hg1 -0.00195 -0.00190 0.00297
Pb1 -0.00008 -0.00338 -0.00270
Pb2 -0.00113 0.00122 -0.00196
Pb3 -0.00014 0.00160 0.00174

Br3 moved by -0.00001 -0.00520 -0.01407; energy -177021.740803
Mn1 0.00544 0.00401 -0.00991
Mn2 0.00077 -0.00233 0.00401
Br1 -0.00142 0.00296 -0.00333
Br2 0.00338 -0.00486 -0.00780
Br3 -0.01352 -0.00202 0.03095
Br4 -0.00048 -0.00025 -0.00071
Br5 -0.00005 0.00198 0.00193
Br6 0.00046 0.00006 0.00029
Br7 0.00317 -0.00173 0.00393
Br8 -0.00095 -0.00187 0.00227
Br9 0.00166 0.00165 -0.00097
Br10 0.00019 0.00083 -0.00025
Br11 -0.00011 0.00159 -0.00054
Br12 -0.00059 -0.00062 -0.00021
Br13 -0.00271 0.00503 -0.00537
Br14 0.00001 -0.00248 -0.00271
Br15 -0.00074 -0.00042 -0.00012
Br16 -0.00006 -0.00111 0.00048
Br17 0.00027 0.00283 0.00336
Br18 0.00012 -0.00052 0.00012
Br19 0.00041 0.00004 -0.00061
Br20 0.00038 -0.00083 -0.00155
Br21 -0.00062 0.00110 -0.00086
Br22 0.00038 -0.00054 -0.00016
Br23 0.00366 -0.00281 -0.00596
Br24 -0.00007 -0.00024 -0.00122
Sr1 0.00001 0.00017 -0.00041
Sr2 0.00013 0.00164 0.00159
Cs1 -0.00123 -0.00155 -0.00415
Cs2 0.00052 0.00045 0.00008
Cs3 0.00018 -0.00123 -0.00001
Cs4 -0.00034 0.00080 0.00085
Cs5 0.00006 -0.00176 -0.00098
Cs6 -0.00043 0.00080 0.00193
Cs7 0.00075 -0.00143 -0.00142
Cs8 -0.00200 0.00008 -0.00255
Hg1 0.00201 0.00198 -0.00296
Pb1 0.00016 0.00030 0.00129
Pb2 0.00112 -0.00121 0.00197
Pb3 0.00007 0.00151 -0.00030

Br4 moved by 0.01500 0.00000 0.00000; energy -177021.740648
Mn1 0.00015 0.00020 -0.00395
Mn2 0.00001 -0.00021 0.00404
Br1 -0.00092 0.00116 -0.00147
Br2 -0.00012 0.00027 -0.00025
Br3 -0.00029 -0.00098 0.00162
Br4 -0.04946 0.01532 -0.02277
Br5 0.00005 0.00079 0.00213
Br6 -0.00040 0.00094 -0.00047
Br7 0.00101 -0.00102 0.00161
Br8 0.00012 -0.00110 0.00087
Br9 0.00143 0.00124 -0.00084
Br10 0.00454 -0.00322 0.00496
Br11 0.00010 0.00100 -0.00070
Br12 -0.00097 -0.00098 0.00038
Br13 -0.00130 0.00066 -0.00017
Br14 0.00000 -0.00369 -0.00340
Br15 -0.00142 -0.00128 0.00072
Br16 0.00026 -0.00153 0.00105
Br17 0.00016 0.00107 0.00149
Br18 -0.00038 -0.00150 0.00209
Br19 0.00142 -0.00080 0.00010
Br20 0.00156 -0.00375 -0.00238
Br21 0.00027 0.00111 -0.00157
Br22 0.00609 0.00078 -0.00112
Br23 0.00061 0.00303 0.00338
Br24 0.00680 0.00144 -0.00201
Sr1 -0.00149 0.00057 -0.00089
Sr2 0.02583 -0.00835 0.01224
Cs1 0.00158 -0.00259 -0.00308
Cs2 0.00003 0.00138 0.00058
Cs3 -0.00016 -0.00200 -0.00034
Cs4 -0.00033 0.00159 0.00070
Cs5 0.00032 -0.00102 -0.00111
Cs6 0.00097 0.00357 0.00226
Cs7 0.00019 -0.00078 -0.00097
Cs8 -0.00064 0.00060 0.00137
Hg1 -0.00004 -0.00083 -0.00065
Pb1 0.00321 -0.00494 0.00656
Pb2 -0.00002 0.00108 0.00083
Pb3 0.00124 0.00280 -0.00082

Br4 moved by -0.01500 0.00000 0.00000; energy -177021.740643
Mn1 -0.00002 0.00291 -0.00179
Mn2 -0.00014 -0.00290 0.00171
Br1 -0.00003 0.00093 -0.00081
Br2 -0.00027 -0.00236 -0.00252
Br3 0.00062 -0.00101 0.00083
Br4 0.05079 -0.01613 0.02397
Br5 -0.00015 0.00535 0.00407
Br6 0.00159 -0.00003 0.00116
Br7 -0.00006 -0.00107 0.00066
Br8 -0.00009 -0.00169 0.00019
Br9 0.00083 0.00083 -0.00066
Br10 -0.00438 0.00522 -0.00560
Br11 -0.00012 0.00179 -0.00037
Br12 -0.00024 0.00007 -0.00107
Br13 -0.00077 0.00029 -0.00006
Br14 0.00009 -0.00245 -0.00280
Br15 -0.00084 -0.00079 0.00078
Br16 -0.00042 -0.00046 -0.00041
Br17 0.00022 0.00102 0.00128
Br18 0.00134 0.00127 -0.00212
Br19 0.00065 -0.00015 0.00013
Br20 -0.00066 0.00238 0.00044
Br21 -0.00061 0.00089 -0.00089
Br22 -0.00589 -0.00037 0.00048
Br23 -0.00152 -0.00165 -0.00145
Br24 -0.00775 -0.00125 0.00212
Sr1 0.00149 -0.00057 0.00089
Sr2 -0.02745 0.00893 -0.01309
Cs1 -0.00086 0.00059 0.00045
Cs2 -0.00032 0.00180 0.00164
Cs3 0.00062 -0.00033 -0.00144
Cs4 -0.00014 0.00073 0.00109
Cs5 -0.00003 -0.00216 -0.00110
Cs6 -0.00168 -0.00153 0.00034
Cs7 0.00038 -0.00079 0.00000
Cs8 0.00006 0.00097 -0.00040
Hg1 0.00004 0.00084 0.00065
Pb1 -0.00301 0.00167 -0.00771
Pb2 0.00002 -0.00109 -0.00083
Pb3 -0.00131 0.00029 0.00225

Br4 moved by 0.00001 0.01500 0.00002; energy -177021.740831
Mn1 0.00007 0.00168 -0.00290
Mn2 -0.00020 -0.00346 0.00164
Br1 -0.00017 0.00104 -0.00046
Br2 0.00014 -0.00256 -0.00134
Br3 0.00026 -0.00110 0.00135
Br4 0.01535 -0.02523 0.01692
Br5 -0.00143 0.00689 0.00299
Br6 0.00142 0.00099 -0.00088
Br7 0.00042 -0.00112 0.00146
Br8 -0.00004 -0.00158 0.00023
Br9 0.00118 0.00130 -0.00080
Br10 -0.00344 0.00481 -0.00483
Br11 -0.00009 0.00213 -0.00033
Br12 -0.00016 0.00022 -0.00129
Br13 -0.00108 0.00071 -0.00014
Br14 0.00007 -0.00203 -0.00293
Br15 -0.00086 -0.00017 0.00055
Br16 -0.00058 -0.00026 -0.00063
Br17 0.00020 0.00085 0.00134
Br18 0.00061 0.00084 -0.00240
Br19 0.00072 0.00078 -0.00012
Br20 -0.00119 0.00225 0.00016
Br21 -0.00045 0.00098 -0.00045
Br22 0.00069 0.00123 -0.00310
Br23 0.00025 0.00011 0.00161
Br24 -0.00186 -0.00172 0.00139
Sr1 0.00102 -0.00108 0.00132
Sr2 -0.00634 0.00394 -0.00318
Cs1 -0.00068 0.00133 0.00086
Cs2 -0.00026 0.00173 0.00149
Cs3 -0.00033 -0.00236 -0.00104
Cs4 -0.00018 0.00042 0.00127
Cs5 0.00000 -0.00249 -0.00107
Cs6 0.00140 0.00596 0.00196
Cs7 0.00034 -0.00055 -0.00031
Cs8 0.00008 0.00151 -0.00035
Hg1 0.00005 0.00086 -0.00032
Pb1 -0.00438 0.00585 -0.01006
Pb2 0.00003 -0.00272 -0.00060
Pb3 -0.00058 0.00004 0.00298

Br4 moved by -0.00001 -0.01500 -0.00002; energy -177021.740837
Mn1 0.00006 0.00142 -0.00285
Mn2 0.00007 0.00035 0.00410
Br1 -0.00078 0.00105 -0.00182
Br2 -0.00053 0.00048 -0.00142
Br3 0.00007 -0.00089 0.00111
Br4 -0.01601 0.02475 -0.01671
Br5 0.00140 -0.00085 0.00323
Br6 -0.00021 -0.00008 0.00158
Br7 0.00054 -0.00097 0.00082
Br8 0.00006 -0.00121 0.00083
Br9 0.00108 0.00078 -0.00070
Br10 0.00359 -0.00281 0.00417
Br11 0.00007 0.00066 -0.00073
Br12 -0.00105 -0.00113 0.00060
Br13 -0.00100 0.00024 -0.00010
Br14 0.00002 -0.00411 -0.00327
Br15 -0.00141 -0.00190 0.00094
Br16 0.00042 -0.00173 0.00127
Br17 0.00019 0.00124 0.00142
Br18 0.00032 -0.00108 0.00235
Br19 0.00136 -0.00172 0.00035
Br20 0.00206 -0.00363 -0.00211
Br21 0.00012 0.00101 -0.00200
Br22 -0.00045 -0.00089 0.00255
Br23 -0.00115 0.00131 0.00035
Br24 0.00094 0.00197 -0.00137
Sr1 -0.00102 0.00107 -0.00132
Sr2 0.00634 -0.00400 0.00317
Cs1 0.00144 -0.00334 -0.00354
Cs2 -0.00003 0.00146 0.00072
Cs3 0.00080 0.00002 -0.00075
Cs4 -0.00029 0.00191 0.00052
Cs5 0.00029 -0.00070 -0.00114
Cs6 -0.00197 -0.00365 0.00070
Cs7 0.00024 -0.00103 -0.00066
Cs8 -0.00066 0.00007 0.00133
Hg1 -0.00005 -0.00085 0.00031
Pb1 0.00466 -0.00902 0.00898
Pb2 -0.00002 0.00272 0.00062
Pb3 0.00050 0.00308 -0.00157

Br4 moved by 0.00001 0.00520 0.01407; energy -177021.740832
Mn1 0.00019 -0.00017 -0.00440
Mn2 -0.00007 -0.00152 0.00330
Br1 -0.00066 0.00126 -0.00107
Br2 0.00043 0.00020 0.00075
Br3 -0.00015 -0.00089 0.00220
Br4 -0.01683 0.00719 -0.02977
Br5 -0.00083 0.00253 0.00060
Br6 -0.00036 -0.00055 0.00125
Br7 0.00084 -0.00087 0.00248
Br8 0.00010 -0.00090 0.00120
Br9 0.00136 0.00170 -0.00093
Br10 0.00428 -0.00320 0.00525
Br11 0.00007 0.00102 -0.00065
Br12 -0.00109 -0.00122 0.00070
Br13 -0.00125 0.00103 -0.00024
Br14 0.00002 -0.00365 -0.00346
Br15 -0.00100 -0.00082 0.00041
Br16 0.00046 -0.00176 0.00138
Br17 0.00017 0.00107 0.00193
Br18 0.00030 -0.00202 0.00197
Br19 0.00092 -0.00008 -0.00021
Br20 -0.00017 -0.00045 -0.00188
Br21 -0.00002 0.00117 -0.00114
Br22 -0.00043 -0.00210 0.00191
Br23 0.00115 0.00283 0.00340
Br24 0.00115 0.00079 -0.00246
Sr1 -0.00121 0.00093 -0.00159
Sr2 0.00608 -0.00153 0.00489
Cs1 -0.00091 0.00080 0.00220
Cs2 0.00001 0.00125 0.00023
Cs3 -0.00015 -0.00171 0.00018
Cs4 -0.00029 0.00144 0.00102
Cs5 0.00029 -0.00114 -0.00108
Cs6 0.00094 0.00435 0.00283
Cs7 0.00022 -0.00073 -0.00135
Cs8 0.00026 0.00022 -0.00056
Hg1 -0.00004 -0.00112 -0.00180
Pb1 0.00567 -0.00677 0.01293
Pb2 -0.00002 -0.00012 0.00119
Pb3 0.00058 0.00353 -0.00158

Br4 moved by -0.00001 -0.00520 -0.01407; energy -177021.740825
Mn1 -0.00006 0.00328 -0.00134
Mn2 -0.00006 -0.00157 0.00245
Br1 -0.00029 0.00083 -0.00121
Br2 -0.00079 -0.00228 -0.00347
Br3 0.00048 -0.00111 0.00025
Br4 0.01616 -0.00714 0.03026
Br5 0.00073 0.00361 0.00558
Br6 0.00157 0.00145 -0.00055
Br7 0.00012 -0.00122 -0.00021
Br8 -0.00007 -0.00190 -0.00014
Br9 0.00090 0.00037 -0.00056
Br10 -0.00411 0.00519 -0.00587
Br11 -0.00009 0.00178 -0.00041
Br12 -0.00012 0.00030 -0.00139
Br13 -0.00082 -0.00009 0.00001
Br14 0.00007 -0.00250 -0.00274
Br15 -0.00127 -0.00126 0.00109
Br16 -0.00061 -0.00024 -0.00074
Br17 0.00021 0.00102 0.00084
Br18 0.00063 0.00181 -0.00201
Br19 0.00116 -0.00087 0.00045
Br20 0.00108 -0.00097 -0.00008
Br21 -0.00030 0.00083 -0.00132
Br22 0.00067 0.00247 -0.00245
Br23 -0.00208 -0.00144 -0.00147
Br24 -0.00206 -0.00054 0.00247
Sr1 0.00121 -0.00093 0.00159
Sr2 -0.00611 0.00157 -0.00484
Cs1 0.00177 -0.00296 -0.00506
Cs2 -0.00030 0.00193 0.00198
Cs3 0.00062 -0.00063 -0.00197
Cs4 -0.00018 0.00089 0.00076
Cs5 0.00000 -0.00205 -0.00113
Cs6 -0.00161 -0.00227 -0.00025
Cs7 0.00035 -0.00085 0.00038
Cs8 -0.00084 0.00136 0.00154
Hg1 0.00005 0.00111 0.00182
Pb1 -0.00533 0.00331 -0.01407
Pb2 0.00002 0.00013 -0.00120
Pb3 -0.00065 -0.00042 0.00300

Br5 moved by 0.01500 0.00000 0.00000; energy -177021.740966
Mn1 -0.00045 0.00159 -0.00286
Mn2 -0.00058 -0.00157 0.00284
Br1 -0.00048 0.00105 -0.00118
Br2 -0.00019 -0.00105 -0.00139
Br3 0.00016 -0.00103 0.00124
Br4 0.00000 -0.00158 -0.00003
Br5 -0.00734 0.00319 0.00297
Br6 0.00133 -0.00089 -0.00120
Br7 0.00047 -0.00100 0.00112
Br8 0.00024 -0.00141 0.00045
Br9 0.00145 0.00023 -0.00182
Br10 0.00018 0.00176 0.00089
Br11 0.00008 0.00141 -0.00052
Br12 -0.00058 -0.00047 -0.00035
Br13 -0.00072 0.00126 0.00093
Br14 0.00014 -0.00305 -0.00307
Br15 -0.00082 0.00020 0.00112
Br16 -0.00013 -0.00098 0.00029
Br17 0.00018 0.00105 0.00138
Br18 0.00050 -0.00010 0.00000
Br19 0.00136 -0.00175 -0.00025
Br20 0.00068 -0.00063 -0.00099
Br21 -0.00018 0.00099 -0.00119
Br22 0.00006 0.00021 -0.00031
Br23 -0.00036 0.00069 0.00096
Br24 0.00026 0.00206 0.00077
Sr1 -0.00053 -0.00020 0.00020
Sr2 -0.00053 -0.00012 0.00027
Cs1 0.00090 -0.00099 -0.00133
Cs2 0.00002 0.00156 0.00108
Cs3 0.00124 -0.00108 -0.00103
Cs4 -0.00039 0.00116 0.00090
Cs5 0.00069 -0.00155 -0.00112
Cs6 -0.00019 0.00103 0.00132
Cs7 0.00028 -0.00079 -0.00048
Cs8 -0.00041 0.00085 0.00039
Hg1 0.00009 0.00000 0.00001
Pb1 0.00232 -0.00165 -0.00071
Pb2 0.00120 0.00009 0.00002
Pb3 0.00002 0.00154 0.00072

Br5 moved by -0.01500 0.00000 0.00000; energy -177021.740967
Mn1 0.00058 0.00151 -0.00288
Mn2 0.00045 -0.00152 0.00290
Br1 -0.00047 0.00103 -0.00109
Br2 -0.00019 -0.00108 -0.00140
Br3 0.00018 -0.00096 0.00120
Br4 -0.00020 0.00124 0.00059
Br5 0.00725 0.00297 0.00324
Br6 -0.00013 0.00183 0.00192
Br7 0.00047 -0.00108 0.00115
Br8 -0.00022 -0.00138 0.00061
Br9 0.00082 0.00183 0.00030
Br10 -0.00004 0.00024 -0.00153
Br11 -0.00010 0.00137 -0.00054
Br12 -0.00063 -0.00044 -0.00033
Br13 -0.00136 -0.00032 -0.00119
Br14 -0.00006 -0.00307 -0.00310
Br15 -0.00145 -0.00230 0.00038
Br16 -0.00003 -0.00102 0.00036
Br17 0.00020 0.00104 0.00139
Br18 0.00045 -0.00014 -0.00003
Br19 0.00072 0.00077 0.00048
Br20 0.00022 -0.00078 -0.00096
Br21 -0.00016 0.00100 -0.00126
Br22 0.00015 0.00015 -0.00024
Br23 -0.00054 0.00072 0.00099
Br24 -0.00119 -0.00177 -0.00072
Sr1 0.00053 0.00020 -0.00021
Sr2 0.00053 0.00012 -0.00026
Cs1 -0.00019 -0.00099 -0.00125
Cs2 -0.00031 0.00163 0.00114
Cs3 -0.00077 -0.00126 -0.00076
Cs4 -0.00008 0.00117 0.00089
Cs5 -0.00040 -0.00163 -0.00110
Cs6 -0.00053 0.00095 0.00127
Cs7 0.00030 -0.00078 -0.00049
Cs8 -0.00017 0.00072 0.00058
Hg1 -0.00009 0.00002 0.00000
Pb1 -0.00225 -0.00163 -0.00083
Pb2 -0.00120 0.00008 0.00010
Pb3 -0.00010 0.00156 0.00070

Br5 moved by 0.00001 0.01500 0.00002; energy -177021.740617
Mn1 0.00008 0.00390 -0.00560
Mn2 -0.00009 -0.00403 0.00617
Br1 -0.00168 0.00252 -0.00235
Br2 -0.00019 0.00962 0.00599
Br3 -0.00096 -0.00158 0.00262
Br4 -0.00241 0.00374 -0.00174
Br5 0.00008 -0.05694 -0.03364
Br6 -0.00220 -0.00136 0.00213
Br7 0.00164 -0.00164 0.00256
Br8 0.00004 -0.00126 0.00175
Br9 -0.00130 -0.00102 0.00168
Br10 0.00176 -0.00158 0.00185
Br11 0.00004 0.00078 -0.00137
Br12 -0.00113 -0.00071 0.00043
Br13 0.00141 -0.00155 0.00229
Br14 0.00005 0.01018 0.00603
Br15 0.00155 0.00174 -0.00108
Br16 0.00041 -0.00153 0.00107
Br17 0.00019 0.00266 0.00216
Br18 0.00114 0.00078 -0.00075
Br19 -0.00168 0.00227 -0.00169
Br20 0.00035 0.00128 -0.00101
Br21 0.00101 0.00247 -0.00241
Br22 -0.00052 0.00121 -0.00127
Br23 -0.00051 -0.00039 0.00049
Br24 0.00264 0.00224 -0.00118
Sr1 -0.00056 0.00180 -0.00204
Sr2 0.00094 -0.00208 0.00258
Cs1 0.00022 0.00019 -0.00092
Cs2 -0.00006 0.00210 -0.00060
Cs3 0.00018 0.00159 0.00001
Cs4 -0.00024 0.00063 0.00035
Cs5 0.00021 -0.00081 -0.00037
Cs6 -0.00051 -0.00099 0.00217
Cs7 0.00029 -0.00126 -0.00056
Cs8 -0.00029 0.00003 -0.00009
Hg1 0.00001 -0.00505 -0.00305
Pb1 0.00009 0.01992 0.01232
Pb2 0.00001 0.01520 0.00901
Pb3 -0.00003 -0.00306 -0.00193

Br5 moved by -0.00001 -0.01500 -0.00002; energy -177021.740525
Mn1 0.00006 -0.00078 -0.00017
Mn2 -0.00004 0.00091 -0.00042
Br1 0.00071 -0.00041 0.00006
Br2 -0.00019 -0.01164 -0.00871
Br3 0.00127 -0.00043 -0.00014
Br4 0.00216 -0.00401 0.00228
Br5 -0.00016 0.06298 0.03974
Br6 0.00339 0.00224 -0.00146
Br7 -0.00066 -0.00046 -0.00026
Br8 -0.00002 -0.00154 -0.00069
Br9 0.00358 0.00314 -0.00316
Br10 -0.00161 0.00353 -0.00252
Br11 -0.00006 0.00204 0.00030
Br12 -0.00007 -0.00019 -0.00113
Br13 -0.00350 0.00253 -0.00250
Br14 0.00004 -0.01649 -0.01233
Br15 -0.00386 -0.00385 0.00258
Br16 -0.00058 -0.00045 -0.00044
Br17 0.00019 -0.00058 0.00060
Br18 -0.00021 -0.00102 0.00073
Br19 0.00379 -0.00326 0.00192
Br20 0.00055 -0.00269 -0.00094
Br21 -0.00132 -0.00046 -0.00006
Br22 0.00073 -0.00087 0.00073
Br23 -0.00039 0.00180 0.00147
Br24 -0.00354 -0.00199 0.00122
Sr1 0.00057 -0.00181 0.00207
Sr2 -0.00094 0.00211 -0.00258
Cs1 0.00050 -0.00213 -0.00174
Cs2 -0.00023 0.00109 0.00282
Cs3 0.00030 -0.00393 -0.00180
Cs4 -0.00023 0.00169 0.00143
Cs5 0.00008 -0.00245 -0.00178
Cs6 -0.00021 0.00297 0.00041
Cs7 0.00028 -0.00031 -0.00042
Cs8 -0.00029 0.00156 0.00106
Hg1 -0.00001 0.00502 0.00302
Pb1 -0.00002 -0.02165 -0.01263
Pb2 -0.00001 -0.01640 -0.00996
Pb3 -0.00005 0.00620 0.00339

Br5 moved by 0.00001 0.00520 0.01407; energy -177021.740630
Mn1 0.00009 0.00381 -0.00633
Mn2 -0.00008 -0.00332 0.00598
Br1 -0.00162 0.00217 -0.00218
Br2 -0.00020 0.00962 0.00608
Br3 -0.00101 -0.00160 0.00302
Br4 -0.00180 0.00103 -0.00288
Br5 -0.00013 -0.05214 -0.04062
Br6 -0.00252 0.00004 0.00277
Br7 0.00169 -0.00168 0.00296
Br8 0.00011 -0.00074 0.00241
Br9 -0.00157 0.00032 0.00252
Br10 0.00236 0.00040 0.00398
Br11 0.00004 0.00057 -0.00139
Br12 -0.00128 -0.00084 0.00076
Br13 0.00167 -0.00023 0.00309
Br14 0.00006 0.01008 0.00611
Br15 0.00129 0.00049 -0.00203
Br16 0.00055 -0.00158 0.00163
Br17 0.00019 0.00233 0.00262
Br18 0.00100 0.00052 -0.00053
Br19 -0.00140 0.00104 -0.00262
Br20 0.00042 0.00048 -0.00126
Br21 0.00096 0.00210 -0.00226
Br22 -0.00039 0.00069 -0.00104
Br23 -0.00050 -0.00030 0.00068
Br24 0.00233 0.00118 -0.00228
Sr1 -0.00093 0.00169 -0.00286
Sr2 0.00057 -0.00128 0.00242
Cs1 0.00030 -0.00011 -0.00064
Cs2 0.00001 0.00173 -0.00106
Cs3 0.00029 0.00064 0.00138
Cs4 -0.00024 0.00046 0.00058
Cs5 0.00029 -0.00073 -0.00026
Cs6 -0.00044 -0.00044 0.00236
Cs7 0.00028 -0.00102 -0.00090
Cs8 -0.00029 -0.00002 -0.00004
Hg1 0.00002 -0.00465 -0.00365
Pb1 -0.00001 0.01813 0.01525
Pb2 -0.00003 0.01361 0.01097
Pb3 -0.00007 -0.00246 -0.00275

Br5 moved by -0.00001 -0.00520 -0.01407; energy -177021.740512
Mn1 0.00004 -0.00072 0.00056
Mn2 -0.00005 0.00020 -0.00021
Br1 0.00065 -0.00006 -0.00011
Br2 -0.00018 -0.01164 -0.00880
Br3 0.00132 -0.00040 -0.00055
Br4 0.00160 -0.00143 0.00340
Br5 0.00004 0.05814 0.04671
Br6 0.00369 0.00089 -0.00206
Br7 -0.00073 -0.00042 -0.00066
Br8 -0.00008 -0.00205 -0.00135
Br9 0.00387 0.00174 -0.00405
Br10 -0.00217 0.00162 -0.00455
Br11 -0.00007 0.00223 0.00032
Br12 0.00007 -0.00007 -0.00144
Br13 -0.00378 0.00117 -0.00336
Br14 0.00003 -0.01637 -0.01241
Br15 -0.00356 -0.00254 0.00355
Br16 -0.00070 -0.00041 -0.00100
Br17 0.00020 -0.00025 0.00014
Br18 -0.00007 -0.00077 0.00050
Br19 0.00348 -0.00196 0.00288
Br20 0.00048 -0.00189 -0.00069
Br21 -0.00127 -0.00009 -0.00022
Br22 0.00061 -0.00035 0.00050
Br23 -0.00040 0.00171 0.00129
Br24 -0.00326 -0.00098 0.00229
Sr1 0.00093 -0.00169 0.00288
Sr2 -0.00058 0.00130 -0.00244
Cs1 0.00042 -0.00182 -0.00204
Cs2 -0.00029 0.00146 0.00327
Cs3 0.00018 -0.00297 -0.00317
Cs4 -0.00024 0.00186 0.00119
Cs5 0.00000 -0.00250 -0.00189
Cs6 -0.00027 0.00242 0.00022
Cs7 0.00029 -0.00056 -0.00007
Cs8 -0.00029 0.00159 0.00102
Hg1 -0.00002 0.00462 0.00364
Pb1 0.00008 -0.01971 -0.01574
Pb2 0.00003 -0.01491 -0.01174
Pb3 -0.00001 0.00562 0.00419

Br6 moved by 0.01500 0.00000 0.00000; energy -177021.740667
Mn1 0.00010 0.00306 -0.00217
Mn2 -0.00003 -0.00285 0.00205
Br1 -0.00105 0.00145 -0.00134
Br2 0.00027 0.00117 -0.00006
Br3 -0.00037 -0.00135 0.00151
Br4 -0.00112 0.00065 -0.00107
Br5 0.00069 0.00026 0.00080
Br6 -0.04812 -0.01600 0.02352
Br7 0.00097 -0.00139 0.00136
Br8 0.00029 -0.00303 -0.00170
Br9 0.00152 0.00094 -0.00101
Br10 0.00735 -0.00062 0.00179
Br11 0.00022 0.00391 0.00023
Br12 0.00138 0.00103 -0.00236
Br13 -0.00136 0.00039 -0.00033
Br14 0.00007 -0.00360 -0.00362
Br15 -0.00138 -0.00098 0.00094
Br16 -0.00095 -0.00083 0.00009
Br17 0.00021 0.00107 0.00130
Br18 0.00103 0.00037 -0.00076
Br19 0.00128 -0.00039 0.00030
Br20 0.00045 -0.00010 -0.00074
Br21 0.00043 0.00141 -0.00140
Br22 -0.00026 0.00063 -0.00096
Br23 -0.00045 0.00026 0.00055
Br24 0.01413 0.00168 -0.00304
Sr1 0.00518 0.00643 -0.00892
Sr2 0.00018 -0.00132 0.00195
Cs1 0.00033 -0.00083 -0.00080
Cs2 -0.00027 0.00181 0.00076
Cs3 0.00083 0.00036 -0.00026
Cs4 -0.00018 0.00104 0.00127
Cs5 0.00004 -0.00141 -0.00140
Cs6 -0.00038 0.00045 0.00131
Cs7 0.00034 -0.00111 -0.00028
Cs8 0.00032 -0.00033 -0.00066
Hg1 -0.00008 -0.00114 -0.00069
Pb1 0.01928 0.00681 -0.00926
Pb2 -0.00002 0.00134 0.00099
Pb3 -0.00086 0.00078 0.00209

Br6 moved by -0.01500 0.00000 0.00000; energy -177021.740655
Mn1 0.00003 0.00006 -0.00357
Mn2 -0.00010 -0.00027 0.00369
Br1 0.00010 0.00064 -0.00094
Br2 -0.00064 -0.00323 -0.00269
Br3 0.00069 -0.00065 0.00095
Br4 0.00088 -0.00099 0.00160
Br5 -0.00077 0.00585 0.00536
Br6 0.04793 0.01655 -0.02233
Br7 -0.00002 -0.00070 0.00092
Br8 -0.00025 0.00023 0.00275
Br9 0.00074 0.00114 -0.00049
Br10 -0.00720 0.00258 -0.00239
Br11 -0.00023 -0.00110 -0.00129
Br12 -0.00259 -0.00194 0.00166
Br13 -0.00072 0.00056 0.00010
Br14 0.00002 -0.00254 -0.00258
Br15 -0.00088 -0.00109 0.00055
Br16 0.00078 -0.00115 0.00052
Br17 0.00017 0.00101 0.00147
Br18 -0.00008 -0.00060 0.00072
Br19 0.00080 -0.00056 -0.00007
Br20 0.00045 -0.00129 -0.00121
Br21 -0.00075 0.00059 -0.00106
Br22 0.00046 -0.00027 0.00040
Br23 -0.00045 0.00114 0.00140
Br24 -0.01494 -0.00135 0.00292
Sr1 -0.00530 -0.00670 0.00929
Sr2 -0.00019 0.00130 -0.00193
Cs1 0.00039 -0.00114 -0.00178
Cs2 0.00000 0.00138 0.00146
Cs3 -0.00036 -0.00271 -0.00158
Cs4 -0.00029 0.00129 0.00052
Cs5 0.00026 -0.00179 -0.00081
Cs6 -0.00033 0.00153 0.00127
Cs7 0.00023 -0.00047 -0.00069
Cs8 -0.00091 0.00196 0.00163
Hg1 0.00007 0.00113 0.00069
Pb1 -0.01781 -0.00939 0.00717
Pb2 0.00002 -0.00133 -0.00098
Pb3 0.00080 0.00231 -0.00065

Br6 moved by 0.00001 0.01500 0.00002; energy -177021.740831
Mn1 0.00008 0.00222 -0.00332
Mn2 -0.00006 -0.00383 0.00209
Br1 -0.00076 0.00194 -0.00137
Br2 0.00077 0.00065 -0.00084
Br3 0.00009 -0.00099 0.00164
Br4 0.00039 0.00036 -0.00100
Br5 -0.00140 0.00128 0.00331
Br6 -0.01540 -0.02591 0.01803
Br7 0.00054 -0.00107 0.00162
Br8 -0.00033 -0.00247 0.00091
Br9 0.00108 0.00092 -0.00030
Br10 0.00155 -0.00109 0.00115
Br11 0.00107 0.00530 0.00004
Br12 0.00088 0.00081 -0.00207
Br13 -0.00098 0.00030 0.00019
Br14 0.00003 -0.00333 -0.00341
Br15 -0.00132 -0.00079 0.00100
Br16 -0.00156 0.00018 -0.00213
Br17 0.00019 0.00147 0.00145
Br18 0.00099 0.00036 -0.00074
Br19 0.00125 -0.00022 0.00038
Br20 0.00044 0.00004 -0.00102
Br21 0.00016 0.00228 -0.00153
Br22 -0.00042 0.00085 -0.00133
Br23 -0.00045 0.00042 0.00084
Br24 0.00180 0.00196 -0.00377
Sr1 0.00802 0.01070 -0.01262
Sr2 0.00013 -0.00105 0.00188
Cs1 0.00034 -0.00080 -0.00113
Cs2 -0.00035 0.00228 0.00060
Cs3 0.00112 0.00115 0.00062
Cs4 -0.00023 0.00118 0.00107
Cs5 0.00089 -0.00291 -0.00119
Cs6 -0.00039 0.00032 0.00152
Cs7 0.00032 -0.00148 -0.00033
Cs8 -0.00235 0.00599 0.00122
Hg1 0.00007 -0.00156 -0.00067
Pb1 0.00397 0.00396 -0.00323
Pb2 -0.00007 0.00044 -0.00022
Pb3 -0.00011 0.00012 0.00266

Br6 moved by -0.00001 -0.01500 -0.00002; energy -177021.740817
Mn1 0.00005 0.00089 -0.00243
Mn2 -0.00007 0.00074 0.00367
Br1 -0.00018 0.00015 -0.00090
Br2 -0.00112 -0.00271 -0.00192
Br3 0.00024 -0.00101 0.00081
Br4 -0.00058 -0.00071 0.00153
Br5 0.00132 0.00487 0.00288
Br6 0.01709 0.02673 -0.01777
Br7 0.00041 -0.00102 0.00066
Br8 0.00035 -0.00033 0.00015
Br9 0.00118 0.00115 -0.00120
Br10 -0.00140 0.00310 -0.00179
Br11 -0.00112 -0.00257 -0.00110
Br12 -0.00209 -0.00173 0.00139
Br13 -0.00109 0.00065 -0.00042
Br14 0.00006 -0.00281 -0.00278
Br15 -0.00094 -0.00128 0.00049
Br16 0.00141 -0.00218 0.00279
Br17 0.00019 0.00061 0.00132
Br18 -0.00005 -0.00060 0.00071
Br19 0.00082 -0.00073 -0.00015
Br20 0.00046 -0.00145 -0.00094
Br21 -0.00050 -0.00028 -0.00093
Br22 0.00063 -0.00050 0.00079
Br23 -0.00045 0.00098 0.00111
Br24 -0.00279 -0.00174 0.00382
Sr1 -0.00832 -0.01083 0.01308
Sr2 -0.00012 0.00106 -0.00189
Cs1 0.00038 -0.00118 -0.00146
Cs2 0.00006 0.00091 0.00161
Cs3 -0.00069 -0.00351 -0.00248
Cs4 -0.00024 0.00114 0.00072
Cs5 -0.00061 -0.00028 -0.00102
Cs6 -0.00033 0.00167 0.00107
Cs7 0.00026 -0.00009 -0.00065
Cs8 0.00162 -0.00408 -0.00017
Hg1 -0.00007 0.00156 0.00066
Pb1 -0.00387 -0.00711 0.00177
Pb2 0.00007 -0.00044 0.00022
Pb3 0.00004 0.00298 -0.00125

Br6 moved by 0.00001 0.00520 0.01407; energy -177021.740841
Mn1 0.00003 -0.00009 -0.00461
Mn2 -0.00010 -0.00175 0.00344
Br1 -0.00037 0.00118 -0.00128
Br2 0.00043 -0.00121 -0.00234
Br3 0.00046 -0.00059 0.00128
Br4 -0.00069 -0.00114 0.00116
Br5 -0.00195 0.00412 0.00495
Br6 0.01667 0.00836 -0.02926
Br7 0.00019 -0.00067 0.00122
Br8 -0.00125 0.00047 0.00422
Br9 0.00083 0.00123 0.00045
Br10 -0.00125 0.00166 -0.00253
Br11 0.00032 0.00151 -0.00156
Br12 -0.00197 -0.00164 0.00124
Br13 -0.00076 0.00056 0.00078
Br14 0.00003 -0.00243 -0.00238
Br15 -0.00115 -0.00075 0.00071
Br16 0.00131 -0.00292 0.00207
Br17 0.00019 0.00096 0.00136
Br18 -0.00001 -0.00057 0.00066
Br19 0.00111 -0.00015 0.00007
Br20 0.00045 -0.00093 -0.00115
Br21 -0.00022 0.00135 -0.00144
Br22 0.00060 -0.00048 0.00073
Br23 -0.00044 0.00090 0.00169
Br24 -0.00199 -0.00230 0.00284
Sr1 -0.00792 -0.00860 0.01375
Sr2 -0.00015 0.00126 -0.00155
Cs1 0.00038 -0.00101 -0.00200
Cs2 -0.00097 0.00106 -0.00013
Cs3 0.00216 0.00115 0.00342
Cs4 -0.00027 0.00114 0.00021
Cs5 0.00032 -0.00184 -0.00036
Cs6 -0.00034 0.00124 0.00141
Cs7 0.00028 -0.00066 -0.00050
Cs8 -0.00120 0.00312 0.00204
Hg1 0.00010 -0.00002 0.00038
Pb1 -0.00278 -0.00267 0.00397
Pb2 -0.00009 -0.00148 -0.00162
Pb3 0.00002 0.00261 -0.00131

Br6 moved by -0.00001 -0.00520 -0.01407; energy -177021.740825
Mn1 0.00010 0.00318 -0.00114
Mn2 -0.00003 -0.00135 0.00230
Br1 -0.00058 0.00091 -0.00099
Br2 -0.00081 -0.00087 -0.00043
Br3 -0.00013 -0.00140 0.00117
Br4 0.00050 0.00080 -0.00062
Br5 0.00192 0.00201 0.00121
Br6 -0.01499 -0.00703 0.02997
Br7 0.00076 -0.00142 0.00105
Br8 0.00124 -0.00324 -0.00309
Br9 0.00143 0.00084 -0.00195
Br10 0.00141 0.00034 0.00187
Br11 -0.00034 0.00129 0.00050
Br12 0.00076 0.00073 -0.00192
Br13 -0.00131 0.00039 -0.00101
Br14 0.00006 -0.00372 -0.00382
Br15 -0.00111 -0.00133 0.00079
Br16 -0.00147 0.00091 -0.00142
Br17 0.00019 0.00112 0.00141
Br18 0.00095 0.00033 -0.00069
Br19 0.00097 -0.00081 0.00017
Br20 0.00045 -0.00048 -0.00080
Br21 -0.00011 0.00064 -0.00102
Br22 -0.00039 0.00083 -0.00128
Br23 -0.00046 0.00051 0.00027
Br24 0.00098 0.00253 -0.00278
Sr1 0.00767 0.00825 -0.01354
Sr2 0.00016 -0.00125 0.00153
Cs1 0.00033 -0.00098 -0.00059
Cs2 0.00068 0.00212 0.00235
Cs3 -0.00183 -0.00367 -0.00550
Cs4 -0.00021 0.00119 0.00157
Cs5 -0.00003 -0.00135 -0.00185
Cs6 -0.00038 0.00075 0.00118
Cs7 0.00030 -0.00091 -0.00047
Cs8 0.00059 -0.00146 -0.00107
Hg1 -0.00010 0.00002 -0.00037
Pb1 0.00285 -0.00041 -0.00536
Pb2 0.00009 0.00149 0.00162
Pb3 -0.00009 0.00050 0.00273

Br8 moved by 0.01500 0.00000 0.00000; energy -177021.740922
Mn1 0.00198 0.00156 -0.00287
Mn2 -0.00002 -0.00155 0.00286
Br1 -0.00056 0.00111 -0.00126
Br2 -0.00007 -0.00106 -0.00140
Br3 0.00242 0.00321 0.00072
Br4 0.00000 -0.00023 0.00038
Br5 0.00019 0.00310 0.00319
Br6 0.00087 0.00012 -0.00086
Br7 0.00265 -0.00520 0.00166
Br8 -0.01327 -0.00128 0.00064
Br9 0.00355 0.00001 -0.00518
Br10 0.00117 0.00162 0.00115
Br11 -0.00003 0.00139 -0.00052
Br12 -0.00038 0.00064 -0.00040
Br13 0.00134 0.00146 0.00427
Br14 0.00014 -0.00302 -0.00306
Br15 -0.00092 -0.00095 0.00060
Br16 0.00101 -0.00264 0.00018
Br17 0.00053 0.00099 0.00137
Br18 0.00047 -0.00013 -0.00002
Br19 0.00124 -0.00056 0.00027
Br20 0.00045 -0.00070 -0.00097
Br21 -0.00025 0.00093 -0.00110
Br22 0.00022 0.00010 -0.00016
Br23 -0.00060 0.00071 0.00097
Br24 -0.00047 0.00012 0.00002
Sr1 0.00115 -0.00006 -0.00003
Sr2 -0.00003 0.00000 -0.00001
Cs1 0.00003 -0.00099 -0.00130
Cs2 0.00030 0.00151 0.00128
Cs3 0.00048 -0.00113 -0.00086
Cs4 0.00039 0.00117 0.00095
Cs5 0.00002 -0.00165 -0.00103
Cs6 -0.00036 0.00099 0.00128
Cs7 0.00053 -0.00082 -0.00050
Cs8 0.00035 0.00074 0.00050
Hg1 -0.00126 0.00003 0.00004
Pb1 -0.00076 -0.00123 -0.00111
Pb2 -0.00171 -0.00007 0.00000
Pb3 -0.00077 0.00177 0.00028

Br8 moved by -0.01500 0.00000 0.00000; energy -177021.740922
Mn1 -0.00185 0.00144 -0.00295
Mn2 -0.00011 -0.00156 0.00289
Br1 -0.00039 0.00098 -0.00102
Br2 -0.00031 -0.00102 -0.00136
Br3 -0.00210 -0.00516 0.00175
Br4 -0.00021 -0.00013 0.00016
Br5 -0.00028 0.00304 0.00301
Br6 0.00033 0.00080 0.00154
Br7 -0.00169 0.00315 0.00062
Br8 0.01329 -0.00162 0.00034
Br9 -0.00128 0.00209 0.00373
Br10 -0.00102 0.00037 -0.00181
Br11 0.00001 0.00140 -0.00054
Br12 -0.00082 -0.00156 -0.00029
Br13 -0.00342 -0.00049 -0.00446
Br14 -0.00005 -0.00312 -0.00314
Br15 -0.00134 -0.00112 0.00090
Br16 -0.00116 0.00063 0.00046
Br17 -0.00014 0.00109 0.00139
Br18 0.00047 -0.00011 -0.00001
Br19 0.00083 -0.00039 -0.00004
Br20 0.00045 -0.00070 -0.00098
Br21 -0.00008 0.00106 -0.00135
Br22 -0.00001 0.00026 -0.00039
Br23 -0.00030 0.00069 0.00098
Br24 -0.00047 0.00012 0.00001
Sr1 -0.00115 0.00017 0.00011
Sr2 0.00003 0.00000 0.00001
Cs1 0.00069 -0.00100 -0.00128
Cs2 -0.00060 0.00169 0.00093
Cs3 -0.00001 -0.00119 -0.00092
Cs4 -0.00087 0.00116 0.00083
Cs5 0.00027 -0.00154 -0.00118
Cs6 -0.00036 0.00099 0.00130
Cs7 0.00004 -0.00075 -0.00047
Cs8 -0.00093 0.00084 0.00047
Hg1 0.00126 -0.00003 -0.00004
Pb1 0.00084 -0.00188 -0.00031
Pb2 0.00171 0.00007 0.00000
Pb3 0.00069 0.00134 0.00113

Br8 moved by 0.00001 0.01500 0.00002; energy -177021.740577
Mn1 0.00016 0.01809 0.00598
Mn2 -0.00006 -0.00282 0.00220
Br1 -0.00072 0.00163 -0.00155
Br2 -0.00021 -0.00259 -0.00284
Br3 0.00702 0.00688 -0.00114
Br4 0.00019 -0.00036 0.00088
Br5 -0.00006 0.00322 0.00374
Br6 -0.00103 -0.00060 0.00273
Br7 -0.00639 0.00701 -0.00133
Br8 0.00018 -0.05789 -0.02912
Br9 -0.00268 -0.00032 0.00380
Br10 0.00246 0.00027 0.00219
Br11 -0.00002 0.00495 0.00191
Br12 0.00189 0.00345 -0.00168
Br13 0.00267 -0.00090 0.00434
Br14 0.00006 -0.00369 -0.00375
Br15 -0.00203 -0.00150 0.00153
Br16 -0.00315 0.00203 -0.00041
Br17 0.00021 0.00433 0.00235
Br18 0.00102 0.00061 -0.00052
Br19 0.00193 -0.00093 0.00088
Br20 0.00044 -0.00074 -0.00144
Br21 0.00010 0.00158 -0.00165
Br22 -0.00029 0.00091 -0.00095
Br23 -0.00045 0.00185 0.00199
Br24 -0.00090 -0.00014 0.00034
Sr1 -0.00007 0.01507 0.00920
Sr2 0.00000 -0.00090 -0.00010
Cs1 0.00036 -0.00174 -0.00223
Cs2 -0.00011 0.00456 0.00187
Cs3 0.00019 -0.00132 -0.00195
Cs4 -0.00011 0.00222 0.00211
Cs5 0.00014 -0.00248 -0.00166
Cs6 -0.00037 0.00102 0.00165
Cs7 0.00039 -0.00259 -0.00042
Cs8 -0.00030 0.00225 0.00097
Hg1 0.00005 -0.00227 0.00354
Pb1 0.00052 0.00053 -0.00264
Pb2 0.00001 0.00252 -0.00195
Pb3 -0.00104 -0.00120 0.00315

Br8 moved by -0.00001 -0.01500 -0.00002; energy -177021.740621
Mn1 -0.00002 -0.01364 -0.01066
Mn2 -0.00007 -0.00027 0.00356
Br1 -0.00023 0.00046 -0.00073
Br2 -0.00017 0.00048 0.00006
Br3 -0.00655 -0.00872 0.00357
Br4 -0.00040 0.00001 -0.00033
Br5 -0.00003 0.00293 0.00245
Br6 0.00223 0.00154 -0.00202
Br7 0.00720 -0.00894 0.00357
Br8 -0.00017 0.05458 0.03002
Br9 0.00495 0.00236 -0.00531
Br10 -0.00231 0.00174 -0.00282
Br11 -0.00001 -0.00220 -0.00300
Br12 -0.00313 -0.00443 0.00101
Br13 -0.00475 0.00183 -0.00459
Br14 0.00002 -0.00243 -0.00244
Br15 -0.00023 -0.00057 -0.00004
Br16 0.00303 -0.00405 0.00105
Br17 0.00017 -0.00221 0.00043
Br18 -0.00009 -0.00085 0.00049
Br19 0.00014 -0.00001 -0.00065
Br20 0.00046 -0.00067 -0.00051
Br21 -0.00043 0.00041 -0.00080
Br22 0.00051 -0.00056 0.00041
Br23 -0.00045 -0.00046 -0.00005
Br24 -0.00004 0.00037 -0.00031
Sr1 0.00008 -0.01612 -0.01004
Sr2 0.00000 0.00090 0.00009
Cs1 0.00035 -0.00023 -0.00036
Cs2 -0.00018 -0.00138 0.00034
Cs3 0.00029 -0.00101 0.00017
Cs4 -0.00037 0.00007 -0.00028
Cs5 0.00014 -0.00071 -0.00054
Cs6 -0.00035 0.00096 0.00094
Cs7 0.00019 0.00102 -0.00055
Cs8 -0.00028 -0.00061 -0.00007
Hg1 -0.00005 0.00227 -0.00350
Pb1 -0.00044 -0.00363 0.00122
Pb2 -0.00001 -0.00254 0.00197
Pb3 0.00098 0.00429 -0.00176

Br8 moved by 0.00001 0.00520 0.01407; energy -177021.740598
Mn1 0.00017 0.01571 0.00834
Mn2 -0.00007 -0.00214 0.00121
Br1 -0.00065 0.00116 -0.00123
Br2 -0.00020 -0.00241 -0.00254
Br3 0.00384 0.00260 -0.00166
Br4 0.00031 -0.00052 0.00125
Br5 -0.00012 0.00426 0.00478
Br6 -0.00202 0.00044 0.00466
Br7 -0.00318 0.00257 -0.00179
Br8 0.00020 -0.04871 -0.04226
Br9 -0.00599 0.00179 0.00791
Br10 0.00311 0.00127 0.00268
Br11 -0.00001 0.00491 0.00197
Br12 0.00098 0.00146 -0.00203
Br13 0.00592 0.00115 0.00843
Br14 0.00006 -0.00407 -0.00390
Br15 -0.00236 -0.00176 0.00223
Br16 -0.00241 0.00114 -0.00112
Br17 0.00020 0.00285 0.00182
Br18 0.00091 0.00009 -0.00038
Br19 0.00226 -0.00118 0.00158
Br20 0.00045 -0.00121 -0.00083
Br21 0.00002 0.00112 -0.00133
Br22 -0.00019 0.00062 -0.00070
Br23 -0.00045 0.00197 0.00174
Br24 -0.00106 -0.00011 0.00089
Sr1 -0.00007 0.01401 0.01119
Sr2 -0.00001 -0.00037 -0.00078
Cs1 0.00035 -0.00206 -0.00172
Cs2 -0.00023 0.00338 0.00347
Cs3 0.00014 -0.00183 -0.00259
Cs4 -0.00021 0.00201 0.00238
Cs5 0.00014 -0.00247 -0.00169
Cs6 -0.00035 0.00134 0.00122
Cs7 0.00034 -0.00179 -0.00022
Cs8 -0.00041 0.00224 0.00112
Hg1 0.00002 -0.00093 0.00256
Pb1 0.00112 0.00008 -0.00401
Pb2 -0.00002 0.00312 -0.00379
Pb3 -0.00053 0.00028 0.00314

Br8 moved by -0.00001 -0.00520 -0.01407; energy -177021.740599
Mn1 -0.00004 -0.01120 -0.01334
Mn2 -0.00006 -0.00094 0.00454
Br1 -0.00029 0.00093 -0.00104
Br2 -0.00018 0.00032 -0.00022
Br3 -0.00352 -0.00462 0.00409
Br4 -0.00053 0.00017 -0.00071
Br5 0.00003 0.00188 0.00142
Br6 0.00327 0.00047 -0.00404
Br7 0.00414 -0.00469 0.00405
Br8 -0.00019 0.04564 0.04301
Br9 0.00809 0.00032 -0.00923
Br10 -0.00299 0.00071 -0.00335
Br11 -0.00002 -0.00216 -0.00306
Br12 -0.00219 -0.00235 0.00136
Br13 -0.00785 -0.00017 -0.00848
Br14 0.00003 -0.00208 -0.00231
Br15 0.00009 -0.00032 -0.00073
Br16 0.00226 -0.00312 0.00178
Br17 0.00019 -0.00076 0.00095
Br18 0.00003 -0.00032 0.00035
Br19 -0.00018 0.00023 -0.00135
Br20 0.00045 -0.00020 -0.00112
Br21 -0.00035 0.00087 -0.00112
Br22 0.00040 -0.00027 0.00015
Br23 -0.00045 -0.00058 0.00020
Br24 0.00012 0.00035 -0.00087
Sr1 0.00007 -0.01516 -0.01189
Sr2 0.00001 0.00036 0.00079
Cs1 0.00036 0.00007 -0.00085
Cs2 -0.00006 -0.00019 -0.00127
Cs3 0.00034 -0.00049 0.00081
Cs4 -0.00027 0.00028 -0.00052
Cs5 0.00015 -0.00071 -0.00052
Cs6 -0.00036 0.00064 0.00137
Cs7 0.00024 0.00022 -0.00076
Cs8 -0.00017 -0.00064 -0.00020
Hg1 -0.00002 0.00094 -0.00257
Pb1 -0.00106 -0.00321 0.00260
Pb2 0.00002 -0.00308 0.00379
Pb3 0.00045 0.00282 -0.00171

Br9 moved by 0.01500 0.00000 0.00000; energy -177021.740702
Mn1 0.00665 0.00612 -0.00937
Mn2 -0.00208 -0.00324 0.00526
Br1 -0.00089 0.00168 -0.00205
Br2 -0.00029 -0.00163 -0.00219
Br3 0.00116 -0.00047 0.00047
Br4 0.00019 -0.00013 0.00050
Br5 0.00027 0.00065 0.00111
Br6 0.00099 0.00041 0.00004
Br7 -0.00208 0.00070 -0.00136
Br8 0.00243 -0.00522 -0.00560
Br9 -0.04366 -0.01543 0.02287
Br10 -0.00021 0.00086 -0.00056
Br11 0.00020 0.00050 -0.00150
Br12 -0.00085 -0.00065 -0.00029
Br13 0.01532 -0.00216 0.00365
Br14 0.00036 -0.00038 -0.00152
Br15 0.00697 0.00351 -0.00577
Br16 0.00022 -0.00122 0.00035
Br17 0.00009 0.00201 0.00165
Br18 0.00086 0.00018 -0.00008
Br19 0.00040 -0.00058 0.00027
Br20 0.00066 0.00051 -0.00046
Br21 0.00011 0.00138 -0.00178
Br22 -0.00018 0.00045 -0.00023
Br23 0.00198 0.00775 0.00249
Br24 -0.00072 0.00014 0.00021
Sr1 0.00011 0.00171 0.00101
Sr2 0.00011 -0.00154 -0.00124
Cs1 0.00157 -0.00244 -0.00154
Cs2 0.00111 0.00234 0.00245
Cs3 0.00082 -0.00031 -0.00074
Cs4 0.00038 0.00069 0.00015
Cs5 0.00031 -0.00146 -0.00043
Cs6 -0.00019 0.00031 0.00140
Cs7 0.00024 -0.00122 0.00001
Cs8 -0.00033 0.00046 0.00106
Hg1 0.00066 -0.00119 0.00172
Pb1 -0.00009 -0.00030 0.00019
Pb2 0.00759 0.00690 -0.00997
Pb3 -0.00018 0.00028 -0.00016

Br9 moved by -0.01500 0.00000 0.00000; energy -177021.740670
Mn1 -0.00584 -0.00253 0.00293
Mn2 0.00198 0.00015 0.00046
Br1 -0.00006 0.00040 -0.00022
Br2 -0.00009 -0.00046 -0.00057
Br3 -0.00084 -0.00153 0.00199
Br4 -0.00040 -0.00023 0.00005
Br5 -0.00035 0.00552 0.00511
Br6 0.00022 0.00050 0.00065
Br7 0.00304 -0.00284 0.00370
Br8 -0.00241 0.00240 0.00660
Br9 0.04570 0.01747 -0.02433
Br10 0.00037 0.00113 -0.00008
Br11 -0.00023 0.00230 0.00045
Br12 -0.00036 -0.00026 -0.00039
Br13 -0.01716 0.00309 -0.00385
Br14 -0.00027 -0.00579 -0.00469
Br15 -0.00934 -0.00564 0.00735
Br16 -0.00037 -0.00077 0.00029
Br17 0.00029 0.00007 0.00112
Br18 0.00009 -0.00042 0.00005
Br19 0.00171 -0.00036 -0.00004
Br20 0.00023 -0.00193 -0.00150
Br21 -0.00044 0.00061 -0.00067
Br22 0.00040 -0.00010 -0.00032
Br23 -0.00288 -0.00628 -0.00053
Br24 -0.00022 0.00010 -0.00018
Sr1 -0.00011 -0.00172 -0.00101
Sr2 -0.00011 0.00155 0.00125
Cs1 -0.00090 0.00054 -0.00105
Cs2 -0.00145 0.00082 -0.00032
Cs3 -0.00031 -0.00200 -0.00098
Cs4 -0.00081 0.00157 0.00164
Cs5 -0.00002 -0.00173 -0.00178
Cs6 -0.00053 0.00167 0.00119
Cs7 0.00033 -0.00035 -0.00099
Cs8 -0.00024 0.00111 -0.00010
Hg1 -0.00067 0.00120 -0.00173
Pb1 0.00017 -0.00281 -0.00161
Pb2 -0.00820 -0.00730 0.01054
Pb3 0.00010 0.00283 0.00158

Br9 moved by 0.00001 0.01500 0.00002; energy -177021.740839
Mn1 0.00344 0.00631 -0.00637
Mn2 -0.00097 -0.00299 0.00493
Br1 -0.00080 0.00155 -0.00189
Br2 -0.00034 -0.00156 -0.00208
Br3 0.00065 -0.00101 0.00058
Br4 0.00010 0.00008 0.00089
Br5 -0.00084 0.00100 0.00311
Br6 0.00050 0.00034 0.00060
Br7 -0.00117 0.00243 -0.00508
Br8 -0.00104 -0.00271 0.00183
Br9 -0.01533 -0.02536 0.01330
Br10 0.00019 0.00075 -0.00010
Br11 0.00007 0.00093 -0.00113
Br12 -0.00055 -0.00021 -0.00013
Br13 0.00151 -0.00232 0.00214
Br14 0.00127 -0.00031 -0.00252
Br15 0.00343 0.00163 -0.00331
Br16 -0.00007 -0.00094 0.00035
Br17 0.00008 0.00217 0.00155
Br18 0.00075 0.00107 -0.00005
Br19 0.00108 0.00019 -0.00131
Br20 0.00056 0.00043 -0.00079
Br21 0.00021 0.00160 -0.00210
Br22 -0.00014 0.00104 -0.00036
Br23 0.00415 0.00905 0.00204
Br24 -0.00067 0.00018 0.00033
Sr1 0.00001 0.00051 -0.00014
Sr2 0.00014 -0.00221 -0.00118
Cs1 -0.00086 0.00121 -0.00168
Cs2 0.00046 0.00284 0.00163
Cs3 0.00038 0.00019 -0.00095
Cs4 -0.00118 0.00295 0.00026
Cs5 0.00019 -0.00145 -0.00063
Cs6 -0.00031 0.00020 0.00152
Cs7 0.00021 -0.00153 0.00004
Cs8 -0.00041 0.00080 0.00086
Hg1 0.00106 -0.00126 0.00181
Pb1 -0.00002 -0.00072 -0.00090
Pb2 0.00435 0.00577 -0.00510
Pb3 -0.00010 -0.00064 -0.00002

Br9 moved by -0.00001 -0.01500 -0.00002; energy -177021.740809
Mn1 -0.00308 -0.00317 0.00043
Mn2 0.00084 -0.00011 0.00081
Br1 -0.00015 0.00053 -0.00039
Br2 -0.00004 -0.00053 -0.00068
Br3 -0.00033 -0.00099 0.00188
Br4 -0.00031 -0.00043 -0.00034
Br5 0.00076 0.00515 0.00308
Br6 0.00070 0.00057 0.00009
Br7 0.00212 -0.00450 0.00729
Br8 0.00105 -0.00004 -0.00074
Br9 0.01751 0.02725 -0.01473
Br10 -0.00003 0.00124 -0.00054
Br11 -0.00010 0.00186 0.00007
Br12 -0.00066 -0.00070 -0.00057
Br13 -0.00363 0.00328 -0.00239
Br14 -0.00123 -0.00589 -0.00367
Br15 -0.00571 -0.00372 0.00483
Br16 -0.00009 -0.00105 0.00029
Br17 0.00030 -0.00008 0.00121
Br18 0.00020 -0.00131 0.00001
Br19 0.00099 -0.00115 0.00156
Br20 0.00034 -0.00184 -0.00116
Br21 -0.00054 0.00040 -0.00035
Br22 0.00035 -0.00069 -0.00019
Br23 -0.00492 -0.00746 -0.00009
Br24 -0.00027 0.00006 -0.00030
Sr1 -0.00001 -0.00053 0.00013
Sr2 -0.00014 0.00221 0.00117
Cs1 0.00145 -0.00302 -0.00092
Cs2 -0.00075 0.00035 0.00056
Cs3 0.00010 -0.00251 -0.00082
Cs4 0.00081 -0.00080 0.00154
Cs5 0.00010 -0.00174 -0.00158
Cs6 -0.00041 0.00178 0.00106
Cs7 0.00037 -0.00005 -0.00101
Cs8 -0.00016 0.00078 0.00010
Hg1 -0.00106 0.00127 -0.00181
Pb1 0.00010 -0.00237 -0.00053
Pb2 -0.00448 -0.00579 0.00522
Pb3 0.00002 0.00375 0.00146

Br9 moved by 0.00001 0.00520 0.01407; energy -177021.740819
Mn1 -0.00302 0.00010 0.00263
Mn2 0.00083 -0.00010 0.00082
Br1 -0.00015 0.00052 -0.00040
Br2 -0.00008 -0.00050 -0.00039
Br3 -0.00033 -0.00161 0.00145
Br4 -0.00012 -0.00013 0.00031
Br5 -0.00133 0.00462 0.00558
Br6 0.00033 0.00084 0.00147
Br7 0.00210 -0.00562 0.00643
Br8 -0.00446 0.00237 0.00788
Br9 0.01750 0.00509 -0.03029
Br10 0.00032 0.00122 0.00052
Br11 -0.00012 0.00197 0.00047
Br12 -0.00040 -0.00014 -0.00040
Br13 -0.00361 0.00164 -0.00353
Br14 0.00083 -0.00382 -0.00505
Br15 -0.00570 -0.00393 0.00467
Br16 -0.00028 -0.00033 0.00035
Br17 0.00034 0.00021 0.00115
Br18 0.00057 0.00008 -0.00021
Br19 0.00098 -0.00159 0.00126
Br20 0.00037 -0.00142 -0.00121
Br21 -0.00054 0.00038 -0.00037
Br22 -0.00001 0.00029 -0.00058
Br23 0.00061 0.00148 -0.00071
Br24 -0.00052 0.00041 0.00017
Sr1 -0.00013 -0.00187 -0.00166
Sr2 -0.00001 0.00005 0.00053
Cs1 -0.00023 -0.00008 -0.00030
Cs2 0.00101 0.00196 0.00323
Cs3 0.00124 -0.00111 0.00112
Cs4 -0.00038 0.00158 0.00217
Cs5 0.00009 -0.00165 -0.00193
Cs6 -0.00040 0.00148 0.00127
Cs7 0.00041 -0.00043 -0.00061
Cs8 -0.00021 0.00103 -0.00039
Hg1 -0.00104 0.00125 -0.00181
Pb1 0.00008 -0.00301 -0.00252
Pb2 -0.00456 -0.00292 0.00733
Pb3 0.00002 0.00166 0.00156

Br9 moved by -0.00001 -0.00520 -0.01407; energy -177021.740828
Mn1 0.00337 0.00317 -0.00846
Mn2 -0.00096 -0.00300 0.00493
Br1 -0.00080 0.00157 -0.00187
Br2 -0.00030 -0.00158 -0.00237
Br3 0.00065 -0.00038 0.00102
Br4 -0.00010 -0.00022 0.00023
Br5 0.00120 0.00154 0.00067
Br6 0.00088 0.00007 -0.00079
Br7 -0.00116 0.00358 -0.00419
Br8 0.00461 -0.00523 -0.00699
Br9 -0.01530 -0.00302 0.02899
Br10 -0.00017 0.00078 -0.00116
Br11 0.00010 0.00082 -0.00153
Br12 -0.00081 -0.00078 -0.00029
Br13 0.00149 -0.00068 0.00328
Br14 -0.00073 -0.00232 -0.00115
Br15 0.00342 0.00185 -0.00315
Br16 0.00012 -0.00167 0.00030
Br17 0.00004 0.00188 0.00162
Br18 0.00037 -0.00032 0.00018
Br19 0.00108 0.00063 -0.00102
Br20 0.00053 0.00001 -0.00074
Br21 0.00021 0.00161 -0.00209
Br22 0.00022 0.00006 0.00003
Br23 -0.00152 -0.00012 0.00264
Br24 -0.00042 -0.00017 -0.00015
Sr1 0.00014 0.00188 0.00165
Sr2 0.00001 -0.00005 -0.00051
Cs1 0.00094 -0.00189 -0.00229
Cs2 -0.00142 0.00117 -0.00119
Cs3 -0.00067 -0.00118 -0.00274
Cs4 -0.00009 0.00074 -0.00038
Cs5 0.00020 -0.00153 -0.00028
Cs6 -0.00032 0.00050 0.00132
Cs7 0.00016 -0.00114 -0.00037
Cs8 -0.00037 0.00054 0.00136
Hg1 0.00105 -0.00125 0.00180
Pb1 -0.00002 -0.00011 0.00111
Pb2 0.00443 0.00280 -0.00726
Pb3 -0.00010 0.00145 -0.00015

Br10 moved by 0.01500 0.00000 0.00000; energy -177021.740643
Mn1 0.00014 0.00000 -0.00375
Mn2 0.00002 -0.00007 0.00379
Br1 0.00006 0.00059 -0.00100
Br2 -0.00012 -0.00256 -0.00223
Br3 0.00061 -0.00072 0.00101
Br4 0.00435 -0.00370 0.00604
Br5 0.00007 0.00475 0.00490
Br6 0.00788 0.00196 -0.00166
Br7 0.00003 -0.00077 0.00092
Br8 0.00111 0.00100 0.00291
Br9 0.00084 0.00115 -0.00053
Br10 -0.05072 0.01748 -0.02358
Br11 0.00107 -0.00171 -0.00189
Br12 -0.00148 -0.00195 0.00169
Br13 -0.00066 0.00059 0.00018
Br14 0.00000 -0.00258 -0.00261
Br15 -0.00083 -0.00102 0.00053
Br16 0.00590 -0.00050 -0.00045
Br17 0.00016 0.00093 0.00139
Br18 0.00011 -0.00061 0.00073
Br19 0.00077 -0.00048 -0.00008
Br20 0.00056 -0.00112 -0.00113
Br21 -0.00062 0.00062 -0.00111
Br22 0.00044 -0.00032 0.00049
Br23 -0.00034 0.00100 0.00129
Br24 -0.00145 0.00072 -0.00072
Sr1 0.02739 -0.00905 0.01299
Sr2 -0.00149 0.00062 -0.00085
Cs1 0.00053 -0.00118 -0.00183
Cs2 0.00115 -0.00013 -0.00084
Cs3 -0.00015 -0.00139 0.00009
Cs4 -0.00033 0.00119 0.00042
Cs5 0.00139 0.00068 -0.00022
Cs6 -0.00018 0.00156 0.00131
Cs7 0.00020 -0.00033 -0.00066
Cs8 -0.00063 0.00003 0.00096
Hg1 -0.00005 0.00090 0.00056
Pb1 0.00307 -0.00700 0.00467
Pb2 -0.00002 -0.00116 -0.00073
Pb3 0.00123 0.00258 -0.00100

Br10 moved by -0.01500 0.00000 0.00000; energy -177021.740649
Mn1 -0.00001 0.00310 -0.00200
Mn2 -0.00015 -0.00302 0.00196
Br1 -0.00101 0.00150 -0.00128
Br2 -0.00026 0.00047 -0.00054
Br3 -0.00027 -0.00128 0.00145
Br4 -0.00457 0.00335 -0.00549
Br5 -0.00015 0.00139 0.00130
Br6 -0.00667 -0.00099 0.00228
Br7 0.00092 -0.00132 0.00136
Br8 -0.00108 -0.00377 -0.00183
Br9 0.00142 0.00093 -0.00097
Br10 0.04935 -0.01504 0.02227
Br11 -0.00109 0.00447 0.00081
Br12 0.00025 0.00103 -0.00237
Br13 -0.00141 0.00035 -0.00041
Br14 0.00009 -0.00356 -0.00358
Br15 -0.00143 -0.00105 0.00097
Br16 -0.00604 -0.00156 0.00118
Br17 0.00022 0.00115 0.00137
Br18 0.00083 0.00037 -0.00076
Br19 0.00130 -0.00047 0.00031
Br20 0.00035 -0.00028 -0.00082
Br21 0.00029 0.00137 -0.00135
Br22 -0.00023 0.00067 -0.00103
Br23 -0.00056 0.00041 0.00066
Br24 0.00053 -0.00049 0.00075
Sr1 -0.02578 0.00846 -0.01214
Sr2 0.00149 -0.00062 0.00085
Cs1 0.00018 -0.00080 -0.00076
Cs2 -0.00145 0.00334 0.00311
Cs3 0.00063 -0.00094 -0.00187
Cs4 -0.00014 0.00113 0.00136
Cs5 -0.00110 -0.00392 -0.00200
Cs6 -0.00053 0.00042 0.00128
Cs7 0.00038 -0.00124 -0.00031
Cs8 0.00007 0.00155 0.00001
Hg1 0.00005 -0.00089 -0.00055
Pb1 -0.00312 0.00410 -0.00633
Pb2 0.00002 0.00115 0.00072
Pb3 -0.00131 0.00053 0.00241

Br10 moved by 0.00001 0.01500 0.00002; energy -177021.740842
Mn1 0.00007 0.00195 -0.00299
Mn2 -0.00019 -0.00358 0.00177
Br1 -0.00084 0.00237 -0.00144
Br2 -0.00080 0.00140 -0.00093
Br3 0.00002 -0.00085 0.00136
Br4 -0.00433 0.00365 -0.00560
Br5 0.00072 0.00052 0.00340
Br6 -0.00101 -0.00164 0.00182
Br7 0.00066 -0.00091 0.00131
Br8 0.00064 -0.00213 0.00110
Br9 0.00100 0.00079 -0.00043
Br10 0.01653 -0.02489 0.01703
Br11 -0.00163 0.00442 0.00061
Br12 -0.00044 0.00072 -0.00281
Br13 -0.00092 0.00030 0.00037
Br14 0.00006 -0.00361 -0.00352
Br15 -0.00136 -0.00098 0.00144
Br16 0.00044 0.00022 -0.00255
Br17 0.00021 0.00156 0.00121
Br18 0.00095 0.00060 -0.00109
Br19 0.00125 -0.00039 0.00069
Br20 0.00036 0.00010 -0.00073
Br21 0.00015 0.00195 -0.00146
Br22 -0.00043 0.00091 -0.00135
Br23 -0.00053 0.00045 0.00066
Br24 0.00050 0.00064 -0.00125
Sr1 -0.00589 0.00399 -0.00306
Sr2 0.00122 -0.00116 0.00143
Cs1 0.00022 -0.00081 -0.00087
Cs2 -0.00139 0.00417 0.00365
Cs3 0.00062 -0.00034 -0.00178
Cs4 -0.00018 0.00137 0.00111
Cs5 0.00151 0.00248 -0.00061
Cs6 -0.00052 0.00004 0.00127
Cs7 0.00035 -0.00158 -0.00013
Cs8 -0.00083 -0.00039 0.00030
Hg1 0.00004 -0.00209 -0.00043
Pb1 -0.00563 0.00957 -0.01032
Pb2 0.00002 0.00111 -0.00054
Pb3 -0.00065 0.00008 0.00334

Br10 moved by -0.00001 -0.01500 -0.00002; energy -177021.740812
Mn1 0.00006 0.00116 -0.00275
Mn2 0.00006 0.00049 0.00398
Br1 -0.00011 -0.00029 -0.00083
Br2 0.00040 -0.00344 -0.00185
Br3 0.00030 -0.00114 0.00110
Br4 0.00411 -0.00398 0.00614
Br5 -0.00080 0.00561 0.00280
Br6 0.00219 0.00254 -0.00112
Br7 0.00029 -0.00119 0.00096
Br8 -0.00062 -0.00067 -0.00004
Br9 0.00127 0.00128 -0.00108
Br10 -0.01590 0.02697 -0.01726
Br11 0.00164 -0.00166 -0.00168
Br12 -0.00076 -0.00164 0.00214
Br13 -0.00116 0.00065 -0.00061
Br14 0.00002 -0.00253 -0.00268
Br15 -0.00090 -0.00109 0.00005
Br16 -0.00063 -0.00219 0.00320
Br17 0.00017 0.00052 0.00156
Br18 -0.00001 -0.00084 0.00106
Br19 0.00082 -0.00055 -0.00047
Br20 0.00054 -0.00151 -0.00122
Br21 -0.00048 0.00004 -0.00099
Br22 0.00064 -0.00056 0.00080
Br23 -0.00037 0.00095 0.00129
Br24 -0.00144 -0.00040 0.00127
Sr1 0.00591 -0.00393 0.00308
Sr2 -0.00122 0.00116 -0.00143
Cs1 0.00050 -0.00117 -0.00171
Cs2 0.00106 -0.00095 -0.00134
Cs3 -0.00015 -0.00199 -0.00001
Cs4 -0.00029 0.00095 0.00068
Cs5 -0.00136 -0.00599 -0.00167
Cs6 -0.00020 0.00194 0.00132
Cs7 0.00023 0.00001 -0.00085
Cs8 0.00025 0.00197 0.00067
Hg1 -0.00005 0.00210 0.00041
Pb1 0.00543 -0.01253 0.00847
Pb2 -0.00002 -0.00111 0.00055
Pb3 0.00058 0.00302 -0.00191

Br10 moved by 0.00001 0.00520 0.01407; energy -177021.740837
Mn1 0.00020 -0.00026 -0.00424
Mn2 -0.00006 -0.00153 0.00301
Br1 -0.00042 0.00132 -0.00132
Br2 -0.00052 -0.00152 -0.00280
Br3 0.00045 -0.00028 0.00095
Br4 0.00339 -0.00309 0.00536
Br5 0.00133 0.00423 0.00666
Br6 0.00200 0.00111 -0.00185
Br7 0.00017 -0.00041 0.00090
Br8 0.00164 0.00070 0.00289
Br9 0.00086 0.00115 0.00013
Br10 -0.01560 0.00796 -0.02923
Br11 -0.00071 0.00177 -0.00133
Br12 -0.00074 -0.00237 0.00140
Br13 -0.00072 0.00068 0.00114
Br14 0.00002 -0.00256 -0.00219
Br15 -0.00118 -0.00099 0.00101
Br16 -0.00067 -0.00328 0.00233
Br17 0.00019 0.00093 0.00120
Br18 0.00002 -0.00077 0.00095
Br19 0.00108 -0.00041 0.00035
Br20 0.00050 -0.00105 -0.00104
Br21 -0.00025 0.00108 -0.00137
Br22 0.00060 -0.00046 0.00074
Br23 -0.00037 0.00114 0.00159
Br24 -0.00128 -0.00085 0.00093
Sr1 0.00653 -0.00164 0.00490
Sr2 -0.00102 0.00085 -0.00147
Cs1 0.00050 -0.00126 -0.00215
Cs2 -0.00180 0.00385 0.00538
Cs3 0.00081 -0.00171 -0.00197
Cs4 -0.00030 0.00125 0.00006
Cs5 0.00123 0.00131 0.00031
Cs6 -0.00024 0.00140 0.00129
Cs7 0.00024 -0.00054 -0.00032
Cs8 -0.00065 0.00025 0.00145
Hg1 -0.00006 0.00000 0.00089
Pb1 0.00438 -0.00769 0.00926
Pb2 -0.00004 -0.00149 -0.00233
Pb3 0.00051 0.00318 -0.00150

Br10 moved by -0.00001 -0.00520 -0.01407; energy -177021.740836
Mn1 -0.00007 0.00335 -0.00151
Mn2 -0.00007 -0.00158 0.00273
Br1 -0.00053 0.00077 -0.00096
Br2 0.00014 -0.00056 0.00004
Br3 -0.00012 -0.00171 0.00150
Br4 -0.00360 0.00273 -0.00481
Br5 -0.00147 0.00191 -0.00056
Br6 -0.00081 -0.00020 0.00254
Br7 0.00078 -0.00167 0.00137
Br8 -0.00158 -0.00348 -0.00180
Br9 0.00140 0.00092 -0.00162
Br10 0.01618 -0.00633 0.02858
Br11 0.00068 0.00103 0.00027
Br12 -0.00045 0.00144 -0.00208
Br13 -0.00135 0.00027 -0.00137
Br14 0.00007 -0.00359 -0.00400
Br15 -0.00108 -0.00108 0.00050
Br16 0.00048 0.00128 -0.00170
Br17 0.00020 0.00115 0.00156
Br18 0.00092 0.00053 -0.00098
Br19 0.00100 -0.00054 -0.00011
Br20 0.00040 -0.00036 -0.00091
Br21 -0.00007 0.00092 -0.00109
Br22 -0.00039 0.00082 -0.00129
Br23 -0.00053 0.00027 0.00036
Br24 0.00034 0.00110 -0.00090
Sr1 -0.00651 0.00161 -0.00496
Sr2 0.00102 -0.00085 0.00147
Cs1 0.00022 -0.00072 -0.00044
Cs2 0.00137 -0.00048 -0.00289
Cs3 -0.00034 -0.00062 0.00018
Cs4 -0.00018 0.00108 0.00172
Cs5 -0.00098 -0.00459 -0.00252
Cs6 -0.00047 0.00058 0.00130
Cs7 0.00034 -0.00104 -0.00065
Cs8 0.00008 0.00133 -0.00047
Hg1 0.00006 -0.00001 -0.00089
Pb1 -0.00451 0.00489 -0.01085
Pb2 0.00003 0.00151 0.00232
Pb3 -0.00058 -0.00008 0.00293

Br13 moved by 0.01500 0.00000 0.00000; energy -177021.740674
Mn1 0.00559 -0.00237 0.00270
Mn2 -0.00202 0.00018 0.00043
Br1 -0.00020 0.00065 -0.00058
Br2 -0.00028 -0.00047 -0.00058
Br3 -0.00238 -0.00271 0.00367
Br4 -0.00037 -0.00022 0.00006
Br5 0.00027 0.00553 0.00510
Br6 0.00028 0.00051 0.00061
Br7 0.00148 -0.00158 0.00191
Br8 0.00239 0.00229 0.00647
Br9 0.01725 0.00360 -0.00441
Br10 0.00046 0.00112 -0.00003
Br11 0.00019 0.00230 0.00044
Br12 -0.00036 -0.00024 -0.00035
Br13 -0.04530 0.01648 -0.02311
Br14 0.00036 -0.00581 -0.00470
Br15 -0.00180 -0.00099 0.00067
Br16 -0.00034 -0.00078 0.00029
Br17 0.00010 0.00008 0.00113
Br18 0.00015 -0.00039 0.00003
Br19 0.00923 -0.00500 0.00662
Br20 0.00065 -0.00192 -0.00149
Br21 -0.00059 0.00036 -0.00032
Br22 0.00049 -0.00014 -0.00029
Br23 0.00190 -0.00614 -0.00048
Br24 -0.00023 0.00005 -0.00019
Sr1 0.00011 -0.00169 -0.00102
Sr2 0.00011 0.00154 0.00122
Cs1 0.00150 0.00040 -0.00104
Cs2 0.00103 0.00087 -0.00018
Cs3 0.00094 -0.00208 -0.00117
Cs4 0.00052 0.00183 0.00164
Cs5 0.00031 -0.00173 -0.00179
Cs6 -0.00019 0.00167 0.00119
Cs7 0.00023 -0.00036 -0.00098
Cs8 -0.00034 0.00111 -0.00009
Hg1 0.00060 0.00120 -0.00172
Pb1 0.00002 -0.00280 -0.00164
Pb2 0.00829 -0.00721 0.01041
Pb3 -0.00005 0.00286 0.00157

Br13 moved by -0.01500 0.00000 0.00000; energy -177021.740704
Mn1 -0.00611 0.00595 -0.00912
Mn2 0.00186 -0.00326 0.00529
Br1 -0.00075 0.00143 -0.00169
Br2 -0.00011 -0.00162 -0.00219
Br3 0.00271 0.00066 -0.00114
Br4 0.00016 -0.00014 0.00049
Br5 -0.00037 0.00063 0.00111
Br6 0.00092 0.00040 0.00007
Br7 -0.00052 -0.00051 0.00037
Br8 -0.00236 -0.00511 -0.00547
Br9 -0.01523 -0.00154 0.00294
Br10 -0.00030 0.00088 -0.00061
Br11 -0.00021 0.00050 -0.00150
Br12 -0.00084 -0.00068 -0.00033
Br13 0.04341 -0.01554 0.02290
Br14 -0.00028 -0.00036 -0.00152
Br15 -0.00050 -0.00108 0.00081
Br16 0.00018 -0.00121 0.00036
Br17 0.00027 0.00200 0.00164
Br18 0.00079 0.00015 -0.00006
Br19 -0.00704 0.00399 -0.00630
Br20 0.00025 0.00050 -0.00046
Br21 0.00025 0.00163 -0.00212
Br22 -0.00028 0.00049 -0.00026
Br23 -0.00279 0.00761 0.00244
Br24 -0.00071 0.00018 0.00022
Sr1 -0.00011 0.00168 0.00101
Sr2 -0.00011 -0.00153 -0.00122
Cs1 -0.00073 -0.00230 -0.00154
Cs2 -0.00127 0.00229 0.00231
Cs3 -0.00050 -0.00023 -0.00055
Cs4 -0.00103 0.00042 0.00015
Cs5 -0.00002 -0.00146 -0.00043
Cs6 -0.00052 0.00031 0.00140
Cs7 0.00034 -0.00121 0.00001
Cs8 -0.00024 0.00047 0.00105
Hg1 -0.00059 -0.00118 0.00171
Pb1 0.00005 -0.00031 0.00022
Pb2 -0.00767 0.00682 -0.00984
Pb3 -0.00003 0.00025 -0.00014

Br13 moved by 0.00001 0.01500 0.00002; energy -177021.740830
Mn1 -0.00325 0.00636 -0.00637
Mn2 0.00079 -0.00299 0.00493
Br1 -0.00084 0.00164 -0.00201
Br2 -0.00005 -0.00155 -0.00208
Br3 0.00187 0.00244 -0.00495
Br4 0.00008 0.00005 0.00079
Br5 0.00074 0.00104 0.00311
Br6 0.00052 0.00028 0.00050
Br7 -0.00003 -0.00104 0.00049
Br8 0.00100 -0.00274 0.00176
Br9 -0.00146 -0.00175 0.00151
Br10 0.00020 0.00082 -0.00003
Br11 -0.00010 0.00094 -0.00111
Br12 -0.00052 -0.00020 -0.00009
Br13 0.01498 -0.02599 0.01368
Br14 -0.00119 -0.00034 -0.00252
Br15 -0.00124 -0.00037 -0.00067
Br16 -0.00009 -0.00091 0.00036
Br17 0.00030 0.00216 0.00155
Br18 0.00071 0.00075 -0.00010
Br19 -0.00344 0.00210 -0.00384
Br20 0.00034 0.00042 -0.00080
Br21 0.00016 0.00150 -0.00196
Br22 -0.00022 0.00143 -0.00032
Br23 -0.00495 0.00899 0.00200
Br24 -0.00067 0.00018 0.00034
Sr1 -0.00005 0.00051 -0.00013
Sr2 -0.00015 -0.00219 -0.00120
Cs1 0.00144 0.00098 -0.00169
Cs2 -0.00068 0.00280 0.00157
Cs3 0.00000 0.00024 -0.00085
Cs4 0.00097 0.00343 0.00024
Cs5 0.00010 -0.00145 -0.00064
Cs6 -0.00043 0.00020 0.00152
Cs7 0.00040 -0.00152 0.00004
Cs8 -0.00016 0.00080 0.00087
Hg1 -0.00103 -0.00126 0.00181
Pb1 0.00014 -0.00075 -0.00090
Pb2 -0.00412 0.00568 -0.00487
Pb3 -0.00009 -0.00069 0.00008

Br13 moved by -0.00001 -0.01500 -0.00002; energy -177021.740817
Mn1 0.00315 -0.00322 0.00043
Mn2 -0.00092 -0.00011 0.00081
Br1 -0.00011 0.00045 -0.00027
Br2 -0.00034 -0.00054 -0.00068
Br3 -0.00153 -0.00441 0.00734
Br4 -0.00029 -0.00041 -0.00023
Br5 -0.00084 0.00511 0.00308
Br6 0.00069 0.00063 0.00018
Br7 0.00098 -0.00106 0.00179
Br8 -0.00097 -0.00002 -0.00067
Br9 0.00377 0.00384 -0.00302
Br10 -0.00004 0.00117 -0.00061
Br11 0.00008 0.00185 0.00005
Br12 -0.00069 -0.00071 -0.00060
Br13 -0.01695 0.02677 -0.01383
Br14 0.00133 -0.00586 -0.00367
Br15 -0.00102 -0.00171 0.00219
Br16 -0.00007 -0.00107 0.00028
Br17 0.00008 -0.00008 0.00122
Br18 0.00024 -0.00099 0.00006
Br19 0.00554 -0.00306 0.00409
Br20 0.00056 -0.00183 -0.00115
Br21 -0.00049 0.00049 -0.00049
Br22 0.00043 -0.00107 -0.00023
Br23 0.00392 -0.00740 -0.00004
Br24 -0.00027 0.00005 -0.00031
Sr1 0.00005 -0.00053 0.00013
Sr2 0.00015 0.00219 0.00119
Cs1 -0.00061 -0.00279 -0.00091
Cs2 0.00040 0.00039 0.00063
Cs3 0.00047 -0.00257 -0.00092
Cs4 -0.00156 -0.00130 0.00157
Cs5 0.00019 -0.00173 -0.00157
Cs6 -0.00029 0.00179 0.00107
Cs7 0.00018 -0.00005 -0.00101
Cs8 -0.00041 0.00078 0.00010
Hg1 0.00102 0.00127 -0.00181
Pb1 -0.00006 -0.00234 -0.00053
Pb2 0.00424 -0.00570 0.00498
Pb3 0.00002 0.00380 0.00136

Br13 moved by 0.00001 0.00520 0.01407; energy -177021.740825
Mn1 0.00305 0.00013 0.00265
Mn2 -0.00093 -0.00009 0.00082
Br1 -0.00011 0.00043 -0.00028
Br2 -0.00030 -0.00051 -0.00040
Br3 -0.00152 -0.00555 0.00648
Br4 -0.00010 -0.00011 0.00033
Br5 0.00124 0.00461 0.00552
Br6 0.00037 0.00068 0.00119
Br7 0.00098 -0.00165 0.00137
Br8 0.00439 0.00228 0.00778
Br9 0.00377 0.00221 -0.00416
Br10 0.00040 0.00139 0.00086
Br11 0.00010 0.00195 0.00047
Br12 -0.00040 -0.00012 -0.00039
Br13 -0.01704 0.00428 -0.02944
Br14 -0.00074 -0.00380 -0.00503
Br15 -0.00102 -0.00216 0.00189
Br16 -0.00026 -0.00043 0.00036
Br17 0.00005 0.00021 0.00116
Br18 0.00056 -0.00003 -0.00023
Br19 0.00556 -0.00332 0.00394
Br20 0.00053 -0.00140 -0.00121
Br21 -0.00049 0.00047 -0.00050
Br22 -0.00002 0.00039 -0.00054
Br23 -0.00147 0.00143 -0.00072
Br24 -0.00055 0.00045 0.00016
Sr1 0.00014 -0.00188 -0.00163
Sr2 0.00005 0.00006 0.00052
Cs1 0.00089 -0.00014 -0.00032
Cs2 -0.00118 0.00187 0.00300
Cs3 -0.00099 -0.00098 0.00150
Cs4 0.00002 0.00171 0.00219
Cs5 0.00021 -0.00166 -0.00193
Cs6 -0.00031 0.00147 0.00127
Cs7 0.00016 -0.00042 -0.00061
Cs8 -0.00039 0.00104 -0.00039
Hg1 0.00102 0.00126 -0.00181
Pb1 0.00009 -0.00293 -0.00260
Pb2 0.00438 -0.00276 0.00719
Pb3 -0.00013 0.00165 0.00154

Br13 moved by -0.00001 -0.00520 -0.01407; energy -177021.740823
Mn1 -0.00314 0.00314 -0.00849
Mn2 0.00079 -0.00301 0.00493
Br1 -0.00084 0.00166 -0.00200
Br2 -0.00008 -0.00158 -0.00237
Br3 0.00186 0.00362 -0.00407
Br4 -0.00011 -0.00024 0.00021
Br5 -0.00129 0.00154 0.00073
Br6 0.00084 0.00023 -0.00050
Br7 -0.00002 -0.00044 0.00091
Br8 -0.00449 -0.00513 -0.00688
Br9 -0.00146 -0.00012 0.00265
Br10 -0.00025 0.00060 -0.00151
Br11 -0.00012 0.00084 -0.00153
Br12 -0.00081 -0.00079 -0.00029
Br13 0.01506 -0.00334 0.02939
Br14 0.00082 -0.00234 -0.00118
Br15 -0.00124 0.00007 -0.00039
Br16 0.00010 -0.00157 0.00029
Br17 0.00034 0.00188 0.00161
Br18 0.00038 -0.00021 0.00020
Br19 -0.00346 0.00235 -0.00369
Br20 0.00037 -0.00001 -0.00074
Br21 0.00016 0.00152 -0.00195
Br22 0.00023 -0.00004 -0.00001
Br23 0.00058 -0.00006 0.00265
Br24 -0.00039 -0.00020 -0.00014
Sr1 -0.00014 0.00189 0.00163
Sr2 -0.00005 -0.00005 -0.00051
Cs1 -0.00016 -0.00182 -0.00227
Cs2 0.00100 0.00126 -0.00096
Cs3 0.00136 -0.00129 -0.00310
Cs4 -0.00050 0.00060 -0.00039
Cs5 0.00008 -0.00152 -0.00028
Cs6 -0.00040 0.00051 0.00132
Cs7 0.00041 -0.00115 -0.00036
Cs8 -0.00018 0.00054 0.00136
Hg1 -0.00102 -0.00126 0.00180
Pb1 -0.00001 -0.00019 0.00118
Pb2 -0.00425 0.00265 -0.00712
Pb3 0.00005 0.00146 -0.00014

Br18 moved by 0.01500 0.00000 0.00000; energy -177021.740664
Mn1 0.00010 0.00038 -0.00405
Mn2 -0.00003 -0.00033 0.00381
Br1 -0.00105 0.00110 -0.00159
Br2 -0.00017 -0.00097 -0.00144
Br3 -0.00036 -0.00113 0.00165
Br4 -0.00098 -0.00002 0.00004
Br5 -0.00002 0.00375 0.00342
Br6 0.00116 0.00098 -0.00037
Br7 0.00097 -0.00113 0.00154
Br8 0.00001 -0.00083 0.00079
Br9 0.00152 0.00132 -0.00074
Br10 -0.00029 0.00149 -0.00099
Br11 -0.00001 0.00096 -0.00101
Br12 0.01400 0.00189 -0.00285
Br13 -0.00136 0.00071 -0.00011
Br14 0.00078 0.00004 -0.00124
Br15 -0.00138 -0.00124 0.00076
Br16 -0.00109 -0.00001 -0.00091
Br17 0.00067 -0.00098 -0.00025
Br18 -0.04828 -0.01630 0.02334
Br19 0.00128 -0.00067 0.00010
Br20 0.00067 -0.00231 -0.00308
Br21 0.00043 0.00101 -0.00167
Br22 0.00738 -0.00125 0.00198
Br23 -0.00017 0.00335 0.00172
Br24 0.00151 0.00149 -0.00208
Sr1 0.00018 -0.00136 0.00193
Sr2 0.00518 0.00612 -0.00913
Cs1 0.00024 -0.00074 -0.00161
Cs2 -0.00017 0.00107 0.00113
Cs3 0.00029 -0.00147 -0.00064
Cs4 0.00033 0.00011 -0.00031
Cs5 0.00012 -0.00142 -0.00059
Cs6 -0.00047 0.00121 0.00102
Cs7 0.00091 0.00070 0.00023
Cs8 -0.00023 0.00070 0.00086
Hg1 -0.00008 0.00105 0.00082
Pb1 -0.00079 -0.00259 0.00048
Pb2 -0.00002 -0.00140 -0.00090
Pb3 0.01923 0.00676 -0.01006

Br18 moved by -0.01500 0.00000 0.00000; energy -177021.740657
Mn1 0.00004 0.00271 -0.00171
Mn2 -0.00010 -0.00276 0.00195
Br1 0.00010 0.00099 -0.00069
Br2 -0.00021 -0.00111 -0.00133
Br3 0.00069 -0.00086 0.00081
Br4 0.00075 -0.00031 0.00049
Br5 -0.00007 0.00240 0.00278
Br6 0.00005 -0.00006 0.00105
Br7 -0.00002 -0.00096 0.00074
Br8 0.00002 -0.00195 0.00027
Br9 0.00075 0.00076 -0.00075
Br10 0.00044 0.00052 0.00033
Br11 -0.00001 0.00183 -0.00006
Br12 -0.01508 -0.00270 0.00203
Br13 -0.00072 0.00024 -0.00012
Br14 -0.00068 -0.00613 -0.00493
Br15 -0.00088 -0.00084 0.00073
Br16 0.00090 -0.00196 0.00154
Br17 -0.00028 0.00304 0.00300
Br18 0.04782 0.01571 -0.02287
Br19 0.00080 -0.00028 0.00013
Br20 0.00024 0.00089 0.00111
Br21 -0.00076 0.00098 -0.00079
Br22 -0.00717 0.00157 -0.00248
Br23 -0.00072 -0.00192 0.00024
Br24 -0.00245 -0.00125 0.00210
Sr1 -0.00019 0.00134 -0.00190
Sr2 -0.00530 -0.00637 0.00952
Cs1 0.00049 -0.00125 -0.00098
Cs2 -0.00012 0.00211 0.00108
Cs3 0.00019 -0.00086 -0.00114
Cs4 -0.00082 0.00227 0.00210
Cs5 0.00017 -0.00176 -0.00161
Cs6 -0.00024 0.00077 0.00158
Cs7 -0.00035 -0.00229 -0.00125
Cs8 -0.00034 0.00087 0.00012
Hg1 0.00008 -0.00104 -0.00081
Pb1 0.00087 -0.00053 -0.00188
Pb2 0.00002 0.00140 0.00089
Pb3 -0.01790 -0.00320 0.01076

Br18 moved by 0.00001 0.01500 0.00002; energy -177021.740832
Mn1 0.00009 -0.00063 -0.00381
Mn2 -0.00003 -0.00109 0.00249
Br1 -0.00058 0.00096 -0.00096
Br2 -0.00019 -0.00109 -0.00145
Br3 -0.00013 -0.00080 0.00159
Br4 -0.00149 0.00078 -0.00211
Br5 -0.00003 0.00397 0.00345
Br6 0.00109 0.00094 -0.00031
Br7 0.00076 -0.00083 0.00146
Br8 0.00000 -0.00067 0.00048
Br9 0.00143 0.00223 -0.00098
Br10 -0.00041 0.00171 -0.00128
Br11 -0.00001 0.00114 -0.00068
Br12 0.00088 0.00138 -0.00359
Br13 -0.00131 0.00134 -0.00034
Br14 0.00199 -0.00094 -0.00273
Br15 -0.00111 -0.00098 0.00104
Br16 0.00053 -0.00048 -0.00091
Br17 -0.00044 0.00009 0.00157
Br18 -0.01527 -0.02516 0.01717
Br19 0.00097 -0.00041 0.00044
Br20 0.00011 -0.00162 -0.00050
Br21 -0.00011 0.00092 -0.00082
Br22 0.00145 -0.00166 0.00111
Br23 0.00077 0.00471 0.00143
Br24 0.00089 0.00119 -0.00164
Sr1 0.00015 -0.00101 0.00172
Sr2 0.00762 0.00975 -0.01237
Cs1 0.00119 -0.00235 -0.00135
Cs2 -0.00017 0.00092 0.00133
Cs3 0.00026 -0.00181 -0.00068
Cs4 -0.00224 0.00624 0.00164
Cs5 0.00013 -0.00140 -0.00092
Cs6 -0.00053 0.00160 0.00081
Cs7 0.00119 0.00146 0.00114
Cs8 -0.00028 0.00081 0.00061
Hg1 -0.00010 0.00035 -0.00016
Pb1 -0.00002 -0.00309 0.00096
Pb2 0.00009 -0.00204 -0.00083
Pb3 0.00286 0.00556 -0.00202

Br18 moved by -0.00001 -0.01500 -0.00002; energy -177021.740836
Mn1 0.00004 0.00374 -0.00193
Mn2 -0.00010 -0.00201 0.00326
Br1 -0.00037 0.00113 -0.00132
Br2 -0.00019 -0.00099 -0.00132
Br3 0.00046 -0.00119 0.00087
Br4 0.00128 -0.00113 0.00267
Br5 -0.00006 0.00217 0.00275
Br6 0.00012 -0.00003 0.00100
Br7 0.00019 -0.00125 0.00081
Br8 0.00002 -0.00213 0.00058
Br9 0.00083 -0.00015 -0.00052
Br10 0.00057 0.00028 0.00064
Br11 -0.00001 0.00165 -0.00038
Br12 -0.00215 -0.00232 0.00292
Br13 -0.00076 -0.00040 0.00011
Br14 -0.00184 -0.00517 -0.00347
Br15 -0.00115 -0.00110 0.00047
Br16 -0.00067 -0.00151 0.00154
Br17 0.00082 0.00200 0.00119
Br18 0.01667 0.02475 -0.01758
Br19 0.00110 -0.00054 -0.00020
Br20 0.00079 0.00021 -0.00145
Br21 -0.00021 0.00107 -0.00164
Br22 -0.00124 0.00203 -0.00167
Br23 -0.00170 -0.00337 0.00053
Br24 -0.00184 -0.00095 0.00167
Sr1 -0.00015 0.00102 -0.00173
Sr2 -0.00786 -0.00982 0.01277
Cs1 -0.00048 0.00037 -0.00123
Cs2 -0.00012 0.00226 0.00088
Cs3 0.00021 -0.00052 -0.00111
Cs4 0.00162 -0.00358 0.00022
Cs5 0.00016 -0.00179 -0.00130
Cs6 -0.00018 0.00038 0.00178
Cs7 -0.00065 -0.00307 -0.00219
Cs8 -0.00030 0.00076 0.00036
Hg1 0.00010 -0.00035 0.00016
Pb1 0.00009 -0.00001 -0.00238
Pb2 -0.00008 0.00204 0.00082
Pb3 -0.00294 -0.00250 0.00343

Br18 moved by 0.00001 0.00520 0.01407; energy -177021.740822
Mn1 0.00005 0.00136 -0.00209
Mn2 -0.00008 -0.00309 0.00099
Br1 -0.00018 0.00113 -0.00022
Br2 -0.00019 -0.00083 -0.00100
Br3 0.00024 -0.00060 0.00109
Br4 0.00139 -0.00209 0.00226
Br5 -0.00003 0.00269 0.00296
Br6 0.00008 -0.00006 0.00104
Br7 0.00041 -0.00060 0.00095
Br8 0.00001 -0.00162 0.00032
Br9 0.00118 0.00142 -0.00101
Br10 0.00061 0.00024 0.00068
Br11 0.00000 0.00161 0.00019
Br12 -0.00289 -0.00338 0.00266
Br13 -0.00109 0.00070 -0.00038
Br14 0.00141 -0.00346 -0.00484
Br15 -0.00094 -0.00072 0.00089
Br16 -0.00055 -0.00199 0.00124
Br17 -0.00077 0.00214 0.00279
Br18 0.01681 0.00778 -0.03115
Br19 0.00082 -0.00014 0.00026
Br20 -0.00066 0.00123 0.00256
Br21 -0.00050 0.00115 0.00008
Br22 -0.00137 0.00083 -0.00274
Br23 -0.00012 0.00068 -0.00016
Br24 -0.00196 -0.00106 0.00181
Sr1 -0.00012 0.00139 -0.00164
Sr2 -0.00837 -0.00855 0.01482
Cs1 0.00056 -0.00123 -0.00048
Cs2 -0.00012 0.00181 0.00122
Cs3 0.00023 -0.00099 -0.00093
Cs4 -0.00113 0.00341 0.00255
Cs5 0.00017 -0.00161 -0.00182
Cs6 -0.00110 0.00046 0.00010
Cs7 0.00226 0.00156 0.00396
Cs8 -0.00032 0.00070 -0.00022
Hg1 -0.00007 -0.00117 -0.00123
Pb1 0.00011 -0.00020 -0.00272
Pb2 0.00007 -0.00005 0.00047
Pb3 -0.00386 0.00114 0.00673

Br18 moved by -0.00001 -0.00520 -0.01407; energy -177021.740823
Mn1 0.00008 0.00174 -0.00366
Mn2 -0.00006 -0.00003 0.00476
Br1 -0.00076 0.00095 -0.00206
Br2 -0.00019 -0.00125 -0.00176
Br3 0.00009 -0.00139 0.00136
Br4 -0.00160 0.00172 -0.00170
Br5 -0.00006 0.00345 0.00323
Br6 0.00113 0.00097 -0.00035
Br7 0.00054 -0.00149 0.00133
Br8 0.00002 -0.00118 0.00074
Br9 0.00109 0.00065 -0.00049
Br10 -0.00045 0.00176 -0.00132
Br11 -0.00002 0.00118 -0.00125
Br12 0.00163 0.00246 -0.00333
Br13 -0.00099 0.00025 0.00015
Br14 -0.00132 -0.00268 -0.00136
Br15 -0.00132 -0.00135 0.00060
Br16 0.00041 0.00001 -0.00061
Br17 0.00118 -0.00007 -0.00005
Br18 -0.01537 -0.00758 0.03107
Br19 0.00125 -0.00080 -0.00003
Br20 0.00153 -0.00262 -0.00445
Br21 0.00016 0.00084 -0.00254
Br22 0.00157 -0.00048 0.00218
Br23 -0.00078 0.00074 0.00211
Br24 0.00101 0.00130 -0.00178
Sr1 0.00013 -0.00138 0.00162
Sr2 0.00807 0.00816 -0.01454
Cs1 0.00016 -0.00075 -0.00211
Cs2 -0.00017 0.00138 0.00099
Cs3 0.00024 -0.00133 -0.00085
Cs4 0.00062 -0.00100 -0.00076
Cs5 0.00011 -0.00158 -0.00040
Cs6 0.00037 0.00153 0.00249
Cs7 -0.00184 -0.00333 -0.00522
Cs8 -0.00026 0.00088 0.00119
Hg1 0.00007 0.00118 0.00123
Pb1 -0.00003 -0.00290 0.00130
Pb2 -0.00007 0.00005 -0.00046
Pb3 0.00381 0.00201 -0.00527

Br20 moved by 0.01500 0.00000 0.00000; energy -177021.740929
Mn1 0.00011 0.00156 -0.00288
Mn2 0.00185 -0.00164 0.00281
Br1 0.00172 0.00197 0.00299
Br2 -0.00007 -0.00102 -0.00137
Br3 0.00008 -0.00109 0.00134
Br4 0.00101 -0.00181 0.00021
Br5 0.00019 0.00297 0.00310
Br6 0.00060 0.00045 0.00035
Br7 0.00039 -0.00096 0.00104
Br8 0.00001 -0.00140 0.00054
Br9 0.00134 0.00115 -0.00088
Br10 0.00018 0.00091 -0.00024
Br11 -0.00016 0.00140 -0.00054
Br12 -0.00061 -0.00045 -0.00033
Br13 -0.00084 0.00036 0.00001
Br14 0.00014 -0.00313 -0.00313
Br15 0.00130 0.00352 0.00021
Br16 0.00003 -0.00107 0.00043
Br17 0.00053 0.00107 0.00143
Br18 0.00068 -0.00046 -0.00106
Br19 0.00339 -0.00489 0.00067
Br20 -0.01282 -0.00093 -0.00111
Br21 0.00208 0.00007 -0.00530
Br22 0.00117 0.00087 0.00118
Br23 -0.00047 0.00071 0.00099
Br24 -0.00020 0.00135 -0.00009
Sr1 -0.00003 0.00000 -0.00001
Sr2 0.00115 0.00015 0.00011
Cs1 0.00023 -0.00104 -0.00121
Cs2 -0.00015 0.00160 0.00110
Cs3 0.00048 -0.00120 -0.00091
Cs4 0.00039 0.00110 0.00092
Cs5 -0.00019 -0.00159 -0.00111
Cs6 0.00009 0.00085 0.00143
Cs7 0.00053 -0.00076 -0.00046
Cs8 0.00035 0.00080 0.00054
Hg1 -0.00127 -0.00004 -0.00002
Pb1 -0.00077 -0.00129 -0.00115
Pb2 -0.00170 0.00002 0.00007
Pb3 -0.00076 0.00187 0.00036

Br20 moved by -0.01500 0.00000 0.00000; energy -177021.740915
Mn1 0.00002 0.00154 -0.00287
Mn2 -0.00198 -0.00157 0.00286
Br1 -0.00268 0.00014 -0.00523
Br2 -0.00031 -0.00106 -0.00139
Br3 0.00025 -0.00090 0.00112
Br4 -0.00121 0.00144 0.00034
Br5 -0.00027 0.00317 0.00310
Br6 0.00061 0.00046 0.00034
Br7 0.00056 -0.00114 0.00124
Br8 0.00001 -0.00139 0.00053
Br9 0.00092 0.00092 -0.00062
Br10 -0.00003 0.00108 -0.00040
Br11 0.00013 0.00139 -0.00053
Br12 -0.00060 -0.00046 -0.00035
Br13 -0.00123 0.00058 -0.00025
Br14 -0.00005 -0.00301 -0.00307
Br15 -0.00356 -0.00555 0.00129
Br16 -0.00019 -0.00092 0.00021
Br17 -0.00015 0.00101 0.00133
Br18 0.00025 0.00022 0.00103
Br19 -0.00131 0.00398 -0.00043
Br20 0.01372 -0.00059 -0.00091
Br21 -0.00240 0.00195 0.00288
Br22 -0.00096 -0.00052 -0.00175
Br23 -0.00043 0.00070 0.00097
Br24 -0.00074 -0.00112 0.00012
Sr1 0.00003 0.00000 0.00001
Sr2 -0.00115 -0.00004 -0.00003
Cs1 0.00048 -0.00093 -0.00137
Cs2 -0.00014 0.00158 0.00111
Cs3 -0.00001 -0.00112 -0.00087
Cs4 -0.00087 0.00122 0.00087
Cs5 0.00048 -0.00160 -0.00110
Cs6 -0.00082 0.00113 0.00116
Cs7 0.00004 -0.00081 -0.00051
Cs8 -0.00092 0.00078 0.00043
Hg1 0.00127 0.00004 0.00002
Pb1 0.00084 -0.00181 -0.00027
Pb2 0.00170 -0.00002 -0.00007
Pb3 0.00069 0.00123 0.00106

Br20 moved by 0.00001 0.01500 0.00002; energy -177021.740588
Mn1 0.00006 -0.00021 -0.00288
Mn2 -0.00013 0.01375 0.01233
Br1 0.00314 -0.00049 0.00320
Br2 -0.00018 -0.00259 -0.00226
Br3 -0.00001 -0.00105 0.00139
Br4 -0.00315 0.00275 -0.00053
Br5 0.00003 0.00506 0.00362
Br6 0.00120 0.00120 -0.00017
Br7 0.00065 -0.00109 0.00128
Br8 0.00001 -0.00143 0.00001
Br9 0.00235 0.00217 -0.00193
Br10 -0.00034 0.00180 -0.00098
Br11 0.00000 0.00254 0.00040
Br12 -0.00105 -0.00074 -0.00002
Br13 -0.00225 0.00160 -0.00128
Br14 0.00003 -0.00418 -0.00376
Br15 0.00596 0.00731 -0.00147
Br16 0.00022 -0.00125 0.00088
Br17 0.00018 0.00208 0.00291
Br18 -0.00113 -0.00103 0.00239
Br19 -0.00592 0.00782 -0.00213
Br20 0.00029 -0.05712 -0.03055
Br21 -0.00380 -0.00050 0.00310
Br22 0.00245 -0.00042 0.00223
Br23 -0.00045 0.00427 0.00340
Br24 0.00215 0.00413 -0.00151
Sr1 0.00001 -0.00085 -0.00007
Sr2 0.00007 0.01540 0.00923
Cs1 0.00037 -0.00185 -0.00191
Cs2 -0.00015 0.00164 0.00146
Cs3 0.00033 -0.00299 -0.00093
Cs4 -0.00026 0.00296 0.00103
Cs5 0.00015 -0.00236 -0.00197
Cs6 -0.00029 0.00382 0.00215
Cs7 0.00023 -0.00088 -0.00152
Cs8 -0.00017 0.00181 0.00173
Hg1 -0.00002 0.00204 -0.00176
Pb1 -0.00104 -0.00410 0.00196
Pb2 0.00003 -0.00245 0.00425
Pb3 0.00047 0.00342 -0.00132

Br20 moved by -0.00001 -0.01500 -0.00002; energy -177021.740611
Mn1 0.00007 0.00332 -0.00285
Mn2 0.00000 -0.01567 -0.00552
Br1 -0.00410 0.00255 -0.00549
Br2 -0.00020 0.00051 -0.00051
Br3 0.00035 -0.00094 0.00106
Br4 0.00298 -0.00313 0.00108
Br5 -0.00012 0.00109 0.00257
Br6 0.00001 -0.00029 0.00086
Br7 0.00030 -0.00099 0.00099
Br8 0.00001 -0.00136 0.00105
Br9 -0.00008 -0.00010 0.00043
Br10 0.00050 0.00019 0.00035
Br11 -0.00002 0.00023 -0.00147
Br12 -0.00016 -0.00018 -0.00066
Br13 0.00017 -0.00065 0.00104
Br14 0.00006 -0.00198 -0.00244
Br15 -0.00807 -0.00920 0.00294
Br16 -0.00037 -0.00075 -0.00024
Br17 0.00020 0.00001 -0.00015
Br18 0.00207 0.00081 -0.00241
Br19 0.00784 -0.00859 0.00234
Br20 0.00062 0.05535 0.02846
Br21 0.00348 0.00247 -0.00557
Br22 -0.00224 0.00079 -0.00278
Br23 -0.00045 -0.00291 -0.00148
Br24 -0.00312 -0.00396 0.00156
Sr1 -0.00001 0.00086 0.00007
Sr2 -0.00007 -0.01647 -0.01006
Cs1 0.00035 -0.00013 -0.00067
Cs2 -0.00014 0.00154 0.00075
Cs3 0.00014 0.00067 -0.00086
Cs4 -0.00021 -0.00058 0.00068
Cs5 0.00014 -0.00082 -0.00025
Cs6 -0.00042 -0.00185 0.00044
Cs7 0.00034 -0.00070 0.00055
Cs8 -0.00041 -0.00027 -0.00071
Hg1 0.00002 -0.00205 0.00177
Pb1 0.00113 0.00099 -0.00340
Pb2 -0.00003 0.00246 -0.00421
Pb3 -0.00054 -0.00031 0.00273

Br20 moved by 0.00001 0.00520 0.01407; energy -177021.740581
Mn1 0.00006 0.00049 -0.00384
Mn2 -0.00012 0.01252 0.01551
Br1 0.00639 0.00143 0.00725
Br2 -0.00017 -0.00296 -0.00232
Br3 -0.00010 -0.00120 0.00192
Br4 -0.00249 0.00191 -0.00129
Br5 -0.00003 0.00373 0.00300
Br6 0.00103 0.00068 0.00000
Br7 0.00072 -0.00123 0.00182
Br8 0.00002 -0.00185 0.00066
Br9 0.00204 0.00160 -0.00145
Br10 -0.00022 0.00151 -0.00070
Br11 -0.00001 0.00274 0.00021
Br12 -0.00115 -0.00068 0.00052
Br13 -0.00194 0.00102 -0.00081
Br14 0.00002 -0.00390 -0.00346
Br15 0.00271 0.00281 -0.00207
Br16 0.00032 -0.00138 0.00124
Br17 0.00016 0.00311 0.00413
Br18 -0.00203 0.00000 0.00413
Br19 -0.00271 0.00331 -0.00271
Br20 0.00030 -0.04799 -0.04376
Br21 -0.00702 0.00144 0.00701
Br22 0.00316 0.00055 0.00280
Br23 -0.00044 0.00421 0.00345
Br24 0.00114 0.00196 -0.00180
Sr1 0.00000 -0.00041 -0.00081
Sr2 0.00007 0.01376 0.01082
Cs1 0.00036 -0.00182 -0.00192
Cs2 -0.00013 0.00194 0.00100
Cs3 0.00028 -0.00221 -0.00067
Cs4 -0.00036 0.00260 0.00158
Cs5 0.00014 -0.00272 -0.00150
Cs6 -0.00041 0.00273 0.00382
Cs7 0.00019 -0.00135 -0.00220
Cs8 -0.00027 0.00182 0.00154
Hg1 -0.00005 0.00252 -0.00338
Pb1 -0.00043 -0.00265 0.00189
Pb2 0.00000 -0.00094 0.00309
Pb3 0.00097 0.00290 -0.00270

Br20 moved by -0.00001 -0.00520 -0.01407; energy -177021.740618
Mn1 0.00007 0.00263 -0.00190
Mn2 -0.00001 -0.01415 -0.00885
Br1 -0.00720 0.00068 -0.00937
Br2 -0.00021 0.00085 -0.00047
Br3 0.00043 -0.00080 0.00053
Br4 0.00228 -0.00225 0.00186
Br5 -0.00006 0.00241 0.00319
Br6 0.00018 0.00024 0.00068
Br7 0.00023 -0.00086 0.00045
Br8 0.00000 -0.00094 0.00041
Br9 0.00022 0.00046 -0.00004
Br10 0.00037 0.00049 0.00005
Br11 -0.00001 0.00003 -0.00128
Br12 -0.00005 -0.00023 -0.00121
Br13 -0.00013 -0.00008 0.00058
Br14 0.00007 -0.00223 -0.00272
Br15 -0.00498 -0.00491 0.00354
Br16 -0.00048 -0.00061 -0.00060
Br17 0.00022 -0.00100 -0.00134
Br18 0.00300 -0.00025 -0.00422
Br19 0.00479 -0.00429 0.00292
Br20 0.00061 0.04623 0.04136
Br21 0.00655 0.00057 -0.00931
Br22 -0.00299 -0.00021 -0.00337
Br23 -0.00046 -0.00284 -0.00152
Br24 -0.00207 -0.00169 0.00184
Sr1 0.00000 0.00041 0.00082
Sr2 -0.00008 -0.01490 -0.01149
Cs1 0.00036 -0.00015 -0.00067
Cs2 -0.00015 0.00125 0.00121
Cs3 0.00019 -0.00011 -0.00112
Cs4 -0.00011 -0.00024 0.00014
Cs5 0.00015 -0.00046 -0.00070
Cs6 -0.00031 -0.00075 -0.00124
Cs7 0.00039 -0.00022 0.00123
Cs8 -0.00030 -0.00028 -0.00050
Hg1 0.00005 -0.00249 0.00336
Pb1 0.00050 -0.00045 -0.00330
Pb2 0.00000 0.00095 -0.00311
Pb3 -0.00105 0.00018 0.00412

Sr1 moved by 0.01500 0.00000 0.00000; energy -177021.740391
Mn1 0.00050 0.00152 -0.00289
Mn2 0.00037 -0.00156 0.00287
Br1 -0.00041 0.00094 -0.00108
Br2 -0.00047 -0.00051 -0.00119
Br3 0.00028 -0.00086 0.00117
Br4 -0.00160 0.00085 -0.00140
Br5 -0.00057 0.00251 0.00232
Br6 0.00588 0.00876 -0.01116
Br7 0.00053 -0.00115 0.00119
Br8 0.00116 -0.00153 0.00044
Br9 0.00124 0.00105 -0.00090
Br10 0.02581 -0.00464 0.00839
Br11 0.00114 0.00138 -0.00054
Br12 0.00460 0.00761 -0.01152
Br13 -0.00092 0.00042 0.00006
Br14 -0.00049 -0.00364 -0.00388
Br15 -0.00101 -0.00103 0.00060
Br16 0.02735 -0.00722 0.00988
Br17 -0.00009 0.00159 0.00157
Br18 0.00065 0.00003 -0.00021
Br19 0.00114 -0.00053 0.00029
Br20 0.00042 -0.00070 -0.00097
Br21 -0.00006 0.00113 -0.00128
Br22 -0.00139 0.00120 -0.00194
Br23 -0.00048 0.00071 0.00098
Br24 -0.00028 0.00027 -0.00017
Sr1 -0.08408 -0.00025 -0.00057
Sr2 0.00045 -0.00016 0.00021
Cs1 0.00028 -0.00108 -0.00117
Cs2 0.00286 0.00209 0.00047
Cs3 -0.00047 -0.00137 -0.00100
Cs4 -0.00095 0.00096 0.00078
Cs5 0.00315 -0.00115 -0.00177
Cs6 -0.00043 0.00090 0.00141
Cs7 -0.00037 -0.00060 -0.00032
Cs8 -0.00094 0.00097 0.00066
Hg1 -0.00018 -0.00054 -0.00038
Pb1 0.00878 -0.00513 0.00457
Pb2 -0.00022 0.00079 0.00046
Pb3 0.00878 -0.00205 0.00601

Sr1 moved by 0.00001 0.01500 0.00002; energy -177021.740478
Mn1 0.00008 0.00785 0.00123
Mn2 -0.00005 0.00475 0.00697
Br1 0.00070 -0.00100 -0.00055
Br2 -0.00025 -0.00291 -0.00163
Br3 -0.00101 -0.00306 0.00180
Br4 0.00046 -0.00125 0.00165
Br5 -0.00025 0.00487 0.00423
Br6 0.00730 0.01130 -0.01283
Br7 0.00165 -0.00310 0.00173
Br8 -0.00011 0.01472 0.01076
Br9 0.00285 0.00156 -0.00295
Br10 -0.00864 0.00492 -0.00351
Br11 -0.00012 0.01647 0.00885
Br12 0.00580 0.01024 -0.01307
Br13 -0.00273 0.00099 -0.00232
Br14 -0.00016 -0.00127 -0.00197
Br15 0.00058 -0.00051 -0.00145
Br16 -0.00882 0.00301 -0.00286
Br17 0.00013 -0.00082 0.00113
Br18 -0.00088 -0.00114 0.00184
Br19 -0.00065 0.00005 -0.00209
Br20 0.00045 -0.00156 -0.00109
Br21 -0.00134 -0.00107 -0.00065
Br22 0.00068 -0.00090 0.00111
Br23 -0.00045 -0.00015 0.00085
Br24 -0.00181 -0.00090 0.00186
Sr1 -0.00027 -0.07241 0.01204
Sr2 -0.00013 0.00222 -0.00208
Cs1 0.00039 -0.00021 -0.00144
Cs2 -0.00013 0.00126 0.00247
Cs3 0.00002 -0.00320 -0.00043
Cs4 -0.00045 -0.00088 0.00134
Cs5 0.00016 -0.00192 0.00026
Cs6 -0.00032 0.00177 0.00114
Cs7 0.00013 0.00295 -0.00171
Cs8 -0.00045 0.00456 -0.00076
Hg1 -0.00003 0.00381 -0.00119
Pb1 0.00389 0.00116 -0.00507
Pb2 -0.00004 -0.00448 0.00206
Pb3 0.00382 0.00429 -0.00368

Sr1 moved by 0.00001 0.00520 0.01407; energy -177021.740489
Mn1 0.00008 0.00768 0.00171
Mn2 -0.00005 0.00457 0.00746
Br1 0.00084 -0.00064 -0.00015
Br2 -0.00007 -0.00044 -0.00030
Br3 -0.00115 -0.00265 0.00217
Br4 -0.00075 0.00070 -0.00130
Br5 0.00007 0.00177 0.00133
Br6 -0.00553 -0.00771 0.01384
Br7 0.00179 -0.00274 0.00212
Br8 -0.00010 0.01360 0.01248
Br9 0.00267 0.00109 -0.00312
Br10 0.00885 -0.00050 0.00461
Br11 -0.00012 0.01523 0.01072
Br12 -0.00699 -0.00895 0.01337
Br13 -0.00257 0.00053 -0.00246
Br14 0.00016 -0.00437 -0.00486
Br15 0.00041 -0.00098 -0.00162
Br16 0.00867 -0.00253 0.00517
Br17 0.00031 0.00164 0.00246
Br18 0.00179 0.00115 -0.00160
Br19 -0.00050 -0.00041 -0.00223
Br20 0.00044 -0.00106 -0.00181
Br21 -0.00148 -0.00065 -0.00028
Br22 -0.00053 0.00104 -0.00184
Br23 -0.00046 0.00034 0.00014
Br24 0.00086 0.00139 -0.00158
Sr1 -0.00066 -0.01371 -0.07061
Sr2 0.00017 -0.00111 0.00279
Cs1 0.00032 -0.00087 -0.00051
Cs2 -0.00013 0.00275 0.00022
Cs3 0.00040 -0.00114 0.00317
Cs4 -0.00008 0.00117 0.00499
Cs5 0.00016 -0.00043 -0.00198
Cs6 -0.00039 0.00110 0.00208
Cs7 0.00051 -0.00091 -0.00253
Cs8 -0.00007 0.00066 -0.00156
Hg1 0.00000 0.00049 -0.00374
Pb1 -0.00342 -0.00420 0.00345
Pb2 0.00000 0.00016 0.00497
Pb3 -0.00348 -0.00108 0.00483

Sr2 moved by 0.01500 0.00000 0.00000; energy -177021.740390
Mn1 0.00050 0.00158 -0.00285
Mn2 0.00037 -0.00155 0.00288
Br1 -0.00041 0.00102 -0.00102
Br2 -0.00047 -0.00140 -0.00183
Br3 0.00028 -0.00099 0.00108
Br4 0.02739 -0.00683 0.00954
Br5 -0.00057 0.00401 0.00337
Br6 0.00078 0.00058 0.00013
Br7 0.00053 -0.00106 0.00125
Br8 -0.00001 -0.00140 0.00053
Br9 0.00124 0.00117 -0.00081
Br10 -0.00142 0.00222 -0.00185
Br11 -0.00004 0.00139 -0.00054
Br12 -0.00042 -0.00033 -0.00055
Br13 -0.00092 0.00032 -0.00001
Br14 -0.00048 -0.00214 -0.00283
Br15 -0.00101 -0.00090 0.00069
Br16 -0.00157 0.00022 -0.00121
Br17 -0.00009 0.00069 0.00095
Br18 0.00575 0.00775 -0.01182
Br19 0.00114 -0.00062 0.00022
Br20 0.00160 -0.00069 -0.00096
Br21 -0.00006 0.00100 -0.00137
Br22 0.02589 -0.00590 0.00815
Br23 0.00070 0.00084 0.00107
Br24 0.00473 0.00777 -0.01146
Sr1 0.00045 -0.00013 0.00023
Sr2 -0.08419 0.00049 -0.00009
Cs1 0.00337 -0.00059 -0.00199
Cs2 -0.00022 0.00151 0.00123
Cs3 -0.00046 -0.00098 -0.00074
Cs4 -0.00093 0.00134 0.00105
Cs5 0.00007 -0.00168 -0.00098
Cs6 0.00265 0.00143 0.00063
Cs7 -0.00037 -0.00101 -0.00059
Cs8 -0.00095 0.00057 0.00038
Hg1 -0.00018 0.00053 0.00037
Pb1 0.00886 -0.00532 0.00448
Pb2 -0.00023 -0.00072 -0.00059
Pb3 0.00871 -0.00221 0.00588

Sr2 moved by 0.00001 0.01500 0.00002; energy -177021.740490
Mn1 0.00007 0.00797 0.00135
Mn2 -0.00006 0.00488 0.00710
Br1 -0.00180 0.00140 -0.00307
Br2 -0.00031 0.00017 -0.00119
Br3 0.00148 -0.00066 -0.00065
Br4 -0.00873 0.00384 -0.00283
Br5 -0.00017 0.00098 0.00249
Br6 -0.00071 -0.00060 0.00207
Br7 -0.00085 -0.00069 -0.00079
Br8 0.00002 -0.00229 0.00048
Br9 -0.00042 -0.00117 0.00013
Br10 0.00070 -0.00017 0.00102
Br11 -0.00001 0.00049 -0.00059
Br12 -0.00191 -0.00151 0.00138
Br13 0.00050 -0.00172 0.00075
Br14 -0.00008 -0.00516 -0.00369
Br15 -0.00268 -0.00325 0.00162
Br16 0.00054 -0.00215 0.00165
Br17 0.00007 0.00225 0.00158
Br18 0.00682 0.00971 -0.01272
Br19 0.00258 -0.00267 0.00098
Br20 0.00055 0.01577 0.00885
Br21 0.00116 0.00133 -0.00311
Br22 -0.00849 0.00410 -0.00338
Br23 -0.00036 0.01611 0.00995
Br24 0.00563 0.00986 -0.01231
Sr1 -0.00016 0.00222 -0.00200
Sr2 0.00047 -0.07079 0.01158
Cs1 0.00031 -0.00141 0.00009
Cs2 -0.00011 0.00236 0.00095
Cs3 0.00009 0.00266 -0.00229
Cs4 -0.00038 0.00503 -0.00053
Cs5 0.00018 -0.00082 -0.00126
Cs6 -0.00041 0.00056 0.00268
Cs7 0.00007 -0.00273 0.00009
Cs8 -0.00051 -0.00116 0.00106
Hg1 0.00000 -0.00335 0.00178
Pb1 0.00349 0.00141 -0.00454
Pb2 0.00000 0.00471 -0.00159
Pb3 0.00341 0.00448 -0.00309

Sr2 moved by 0.00001 0.00520 0.01407; energy -177021.740478
Mn1 0.00007 0.00751 0.00164
Mn2 -0.00006 0.00442 0.00739
Br1 -0.00165 0.00089 -0.00326
Br2 -0.00013 -0.00193 -0.00304
Br3 0.00133 -0.00116 -0.00090
Br4 0.00878 -0.00181 0.00512
Br5 0.00016 0.00476 0.00442
Br6 0.00196 0.00186 -0.00125
Br7 -0.00070 -0.00119 -0.00098
Br8 0.00001 -0.00180 -0.00024
Br9 -0.00057 -0.00083 0.00048
Br10 -0.00050 0.00194 -0.00182
Br11 -0.00002 0.00099 -0.00130
Br12 0.00077 0.00095 -0.00194
Br13 0.00064 -0.00141 0.00111
Br14 0.00025 -0.00138 -0.00177
Br15 -0.00283 -0.00291 0.00198
Br16 -0.00067 -0.00005 -0.00119
Br17 0.00026 0.00015 -0.00028
Br18 -0.00595 -0.00835 0.01453
Br19 0.00271 -0.00236 0.00134
Br20 0.00055 0.01442 0.01043
Br21 0.00101 0.00082 -0.00336
Br22 0.00901 -0.00142 0.00465
Br23 -0.00035 0.01469 0.01171
Br24 -0.00720 -0.00848 0.01486
Sr1 0.00014 -0.00119 0.00281
Sr2 0.00004 -0.01358 -0.07214
Cs1 0.00031 0.00018 -0.00207
Cs2 -0.00018 0.00171 0.00189
Cs3 0.00045 -0.00143 -0.00298
Cs4 -0.00002 0.00088 -0.00120
Cs5 0.00011 -0.00147 -0.00032
Cs6 -0.00041 0.00216 0.00051
Cs7 0.00046 -0.00063 0.00343
Cs8 -0.00012 0.00093 0.00444
Hg1 0.00003 0.00022 0.00398
Pb1 -0.00382 -0.00479 0.00337
Pb2 0.00004 0.00035 -0.00489
Pb3 -0.00390 -0.00171 0.00482

Cs1 moved by 0.01500 0.00000 0.00000; energy -177021.740938
Mn1 0.00364 0.00153 -0.00283
Mn2 0.00001 -0.00154 0.00286
Br1 -0.00052 0.00113 -0.00123
Br2 0.00004 -0.00098 -0.00131
Br3 0.00151 -0.00034 0.00271
Br4 0.00110 -0.00122 -0.00075
Br5 0.00050 0.00293 0.00309
Br6 0.00058 0.00043 0.00038
Br7 0.00165 -0.00161 -0.00014
Br8 -0.00032 -0.00139 0.00053
Br9 0.00239 -0.00015 -0.00095
Br10 0.00025 0.00086 -0.00012
Br11 -0.00001 0.00139 -0.00052
Br12 -0.00063 -0.00049 -0.00031
Br13 0.00006 0.00147 0.00006
Br14 0.00021 -0.00322 -0.00313
Br15 -0.00097 -0.00098 0.00068
Br16 0.00010 -0.00116 0.00050
Br17 0.00072 0.00110 0.00150
Br18 0.00034 0.00071 -0.00010
Br19 0.00120 -0.00054 0.00019
Br20 0.00033 -0.00070 -0.00098
Br21 -0.00023 0.00091 -0.00111
Br22 0.00144 0.00188 0.00047
Br23 0.00000 0.00077 0.00090
Br24 -0.00058 -0.00006 -0.00071
Sr1 -0.00008 0.00004 -0.00005
Sr2 0.00301 -0.00002 -0.00002
Cs1 -0.01152 -0.00258 0.00015
Cs2 -0.00058 0.00161 0.00110
Cs3 0.00095 -0.00117 -0.00090
Cs4 0.00001 0.00114 0.00088
Cs5 0.00016 -0.00157 -0.00113
Cs6 -0.00054 0.00092 0.00141
Cs7 0.00106 -0.00078 -0.00047
Cs8 -0.00003 0.00080 0.00050
Hg1 -0.00132 -0.00011 -0.00008
Pb1 -0.00093 -0.00110 -0.00122
Pb2 -0.00181 0.00013 0.00009
Pb3 -0.00117 0.00197 0.00009

Cs1 moved by -0.01500 0.00000 0.00000; energy -177021.740927
Mn1 -0.00351 0.00152 -0.00296
Mn2 -0.00014 -0.00157 0.00289
Br1 -0.00043 0.00096 -0.00105
Br2 -0.00042 -0.00110 -0.00145
Br3 -0.00124 -0.00169 -0.00032
Br4 -0.00133 0.00089 0.00133
Br5 -0.00059 0.00321 0.00311
Br6 0.00063 0.00048 0.00031
Br7 -0.00066 -0.00050 0.00237
Br8 0.00034 -0.00140 0.00054
Br9 -0.00008 0.00216 -0.00055
Br10 -0.00010 0.00114 -0.00053
Br11 -0.00001 0.00141 -0.00054
Br12 -0.00058 -0.00043 -0.00037
Br13 -0.00217 -0.00058 -0.00030
Br14 -0.00012 -0.00292 -0.00306
Br15 -0.00130 -0.00109 0.00081
Br16 -0.00026 -0.00083 0.00014
Br17 -0.00034 0.00098 0.00127
Br18 0.00059 -0.00096 0.00008
Br19 0.00087 -0.00040 0.00004
Br20 0.00057 -0.00071 -0.00097
Br21 -0.00010 0.00108 -0.00134
Br22 -0.00122 -0.00149 -0.00101
Br23 -0.00091 0.00064 0.00106
Br24 -0.00035 0.00029 0.00073
Sr1 0.00008 -0.00004 0.00005
Sr2 -0.00301 0.00008 0.00005
Cs1 0.01226 0.00071 -0.00265
Cs2 0.00029 0.00158 0.00112
Cs3 -0.00047 -0.00116 -0.00087
Cs4 -0.00049 0.00118 0.00091
Cs5 0.00013 -0.00162 -0.00108
Cs6 -0.00018 0.00106 0.00118
Cs7 -0.00049 -0.00079 -0.00052
Cs8 -0.00055 0.00078 0.00047
Hg1 0.00131 0.00012 0.00008
Pb1 0.00100 -0.00201 -0.00022
Pb2 0.00181 -0.00012 -0.00008
Pb3 0.00111 0.00112 0.00133

Cs1 moved by 0.00001 0.01500 0.00002; energy -177021.740862
Mn1 0.00012 -0.00004 -0.00138
Mn2 -0.00007 -0.00057 0.00235
Br1 -0.00023 0.00099 -0.00092
Br2 -0.00021 -0.00124 -0.00197
Br3 0.00108 0.00036 0.00135
Br4 -0.00171 0.00217 0.00146
Br5 -0.00004 0.00422 0.00359
Br6 0.00076 0.00064 0.00026
Br7 -0.00035 0.00024 0.00108
Br8 0.00002 -0.00215 -0.00032
Br9 -0.00030 0.00307 -0.00056
Br10 -0.00011 0.00118 -0.00068
Br11 -0.00001 0.00142 -0.00017
Br12 -0.00115 -0.00113 0.00017
Br13 0.00027 0.00228 0.00009
Br14 0.00008 -0.00505 -0.00389
Br15 -0.00181 -0.00183 0.00156
Br16 0.00049 -0.00195 0.00111
Br17 0.00024 0.00305 0.00173
Br18 0.00073 -0.00148 0.00023
Br19 0.00172 -0.00127 0.00092
Br20 0.00039 -0.00156 -0.00155
Br21 -0.00041 0.00094 -0.00100
Br22 0.00274 0.00515 0.00153
Br23 -0.00059 0.00354 0.00179
Br24 -0.00025 0.00073 -0.00078
Sr1 -0.00009 0.00078 -0.00017
Sr2 0.00043 -0.00044 0.00141
Cs1 -0.00136 -0.02020 -0.00511
Cs2 -0.00014 0.00288 0.00234
Cs3 0.00023 -0.00161 -0.00178
Cs4 -0.00022 0.00266 0.00100
Cs5 0.00016 -0.00138 -0.00166
Cs6 -0.00043 0.00176 0.00190
Cs7 0.00030 -0.00131 -0.00123
Cs8 -0.00030 0.00079 0.00110
Hg1 -0.00001 -0.00218 0.00024
Pb1 0.00048 -0.00403 0.00046
Pb2 -0.00003 0.00463 -0.00268
Pb3 -0.00043 0.00594 -0.00182

Cs1 moved by -0.00001 -0.01500 -0.00002; energy -177021.740892
Mn1 0.00001 0.00318 -0.00438
Mn2 -0.00007 -0.00254 0.00340
Br1 -0.00072 0.00110 -0.00135
Br2 -0.00018 -0.00085 -0.00080
Br3 -0.00076 -0.00235 0.00109
Br4 0.00147 -0.00249 -0.00084
Br5 -0.00004 0.00190 0.00263
Br6 0.00045 0.00027 0.00043
Br7 0.00130 -0.00233 0.00118
Br8 0.00001 -0.00064 0.00139
Br9 0.00268 -0.00116 -0.00093
Br10 0.00027 0.00081 0.00004
Br11 -0.00002 0.00137 -0.00090
Br12 -0.00007 0.00022 -0.00085
Br13 -0.00244 -0.00149 -0.00031
Br14 0.00001 -0.00109 -0.00231
Br15 -0.00045 -0.00024 -0.00007
Br16 -0.00065 -0.00005 -0.00046
Br17 0.00015 -0.00092 0.00099
Br18 0.00022 0.00124 -0.00026
Br19 0.00035 0.00032 -0.00069
Br20 0.00051 0.00016 -0.00040
Br21 0.00008 0.00105 -0.00145
Br22 -0.00237 -0.00445 -0.00199
Br23 -0.00031 -0.00213 0.00016
Br24 -0.00069 -0.00049 0.00081
Sr1 0.00009 -0.00078 0.00016
Sr2 -0.00042 0.00042 -0.00140
Cs1 0.00193 0.01817 0.00238
Cs2 -0.00015 0.00030 -0.00014
Cs3 0.00025 -0.00071 -0.00001
Cs4 -0.00026 -0.00033 0.00079
Cs5 0.00013 -0.00180 -0.00055
Cs6 -0.00029 0.00022 0.00070
Cs7 0.00028 -0.00027 0.00026
Cs8 -0.00027 0.00078 -0.00013
Hg1 0.00001 0.00216 -0.00022
Pb1 -0.00040 0.00093 -0.00189
Pb2 0.00003 -0.00466 0.00271
Pb3 0.00036 -0.00280 0.00321

Cs1 moved by 0.00001 0.00520 0.01407; energy -177021.740857
Mn1 0.00011 0.00242 -0.00509
Mn2 -0.00006 -0.00151 0.00363
Br1 -0.00065 0.00120 -0.00177
Br2 -0.00021 -0.00234 -0.00299
Br3 0.00202 0.00012 0.00388
Br4 -0.00238 0.00278 0.00368
Br5 -0.00008 0.00385 0.00385
Br6 0.00112 0.00068 -0.00045
Br7 -0.00106 -0.00008 0.00323
Br8 0.00000 -0.00253 0.00012
Br9 0.00039 0.00140 0.00044
Br10 -0.00049 0.00146 -0.00144
Br11 -0.00002 0.00174 -0.00061
Br12 -0.00077 -0.00048 -0.00013
Br13 -0.00033 0.00076 0.00107
Br14 0.00008 -0.00293 -0.00261
Br15 -0.00127 -0.00110 0.00093
Br16 0.00013 -0.00135 0.00059
Br17 0.00019 0.00180 0.00237
Br18 0.00026 -0.00064 0.00091
Br19 0.00117 -0.00054 0.00029
Br20 0.00051 -0.00158 -0.00159
Br21 0.00001 0.00117 -0.00186
Br22 0.00191 0.00247 0.00166
Br23 -0.00037 0.00249 0.00348
Br24 -0.00066 -0.00013 -0.00129
Sr1 0.00008 0.00013 0.00078
Sr2 -0.00050 0.00116 -0.00079
Cs1 0.00116 -0.01120 -0.01753
Cs2 -0.00016 0.00326 0.00187
Cs3 0.00021 -0.00208 -0.00108
Cs4 -0.00022 0.00178 0.00073
Cs5 0.00012 -0.00213 -0.00068
Cs6 -0.00027 0.00182 0.00188
Cs7 0.00032 -0.00182 -0.00054
Cs8 -0.00030 0.00137 0.00187
Hg1 0.00000 -0.00045 0.00374
Pb1 0.00051 -0.00210 0.00408
Pb2 0.00000 -0.00068 -0.00257
Pb3 -0.00050 0.00180 -0.00209

Cs1 moved by -0.00001 -0.00520 -0.01407; energy -177021.740904
Mn1 0.00002 0.00068 -0.00062
Mn2 -0.00007 -0.00159 0.00212
Br1 -0.00030 0.00088 -0.00051
Br2 -0.00017 0.00025 0.00022
Br3 -0.00183 -0.00218 -0.00162
Br4 0.00203 -0.00295 -0.00286
Br5 -0.00001 0.00228 0.00241
Br6 0.00009 0.00024 0.00113
Br7 0.00213 -0.00206 -0.00113
Br8 0.00002 -0.00026 0.00094
Br9 0.00188 0.00066 -0.00194
Br10 0.00064 0.00054 0.00080
Br11 0.00000 0.00105 -0.00046
Br12 -0.00043 -0.00043 -0.00056
Br13 -0.00174 0.00018 -0.00130
Br14 0.00001 -0.00321 -0.00359
Br15 -0.00100 -0.00098 0.00057
Br16 -0.00029 -0.00065 0.00005
Br17 0.00019 0.00031 0.00035
Br18 0.00068 0.00041 -0.00094
Br19 0.00090 -0.00041 -0.00006
Br20 0.00039 0.00017 -0.00036
Br21 -0.00034 0.00082 -0.00060
Br22 -0.00166 -0.00203 -0.00220
Br23 -0.00053 -0.00108 -0.00154
Br24 -0.00029 0.00036 0.00131
Sr1 -0.00008 -0.00013 -0.00078
Sr2 0.00049 -0.00115 0.00076
Cs1 -0.00031 0.00908 0.01501
Cs2 -0.00013 -0.00009 0.00034
Cs3 0.00026 -0.00025 -0.00072
Cs4 -0.00026 0.00055 0.00106
Cs5 0.00017 -0.00106 -0.00153
Cs6 -0.00044 0.00016 0.00071
Cs7 0.00026 0.00025 -0.00042
Cs8 -0.00027 0.00021 -0.00090
Hg1 0.00000 0.00047 -0.00376
Pb1 -0.00044 -0.00102 -0.00547
Pb2 0.00000 0.00069 0.00255
Pb3 0.00042 0.00129 0.00352

Cs2 moved by 0.01500 0.00000 0.00000; energy -177021.740930
Mn1 0.00364 0.00155 -0.00282
Mn2 0.00001 -0.00154 0.00285
Br1 -0.00052 0.00110 -0.00125
Br2 0.00034 -0.00117 -0.00139
Br3 0.00147 -0.00256 0.00112
Br4 0.00007 -0.00029 0.00048
Br5 0.00012 0.00315 0.00323
Br6 0.00047 0.00025 -0.00045
Br7 0.00161 0.00028 0.00124
Br8 0.00046 -0.00137 0.00043
Br9 0.00244 0.00165 0.00035
Br10 0.00138 -0.00024 -0.00158
Br11 -0.00014 0.00140 -0.00054
Br12 -0.00071 0.00030 -0.00043
Br13 0.00009 -0.00005 -0.00106
Br14 0.00059 -0.00301 -0.00297
Br15 -0.00096 -0.00099 0.00068
Br16 0.00116 0.00042 0.00097
Br17 0.00042 0.00095 0.00135
Br18 0.00044 -0.00015 0.00002
Br19 0.00120 -0.00052 0.00020
Br20 0.00045 -0.00071 -0.00096
Br21 -0.00022 0.00092 -0.00111
Br22 0.00029 0.00003 -0.00007
Br23 -0.00078 0.00071 0.00097
Br24 -0.00050 0.00010 0.00005
Sr1 0.00301 -0.00001 -0.00001
Sr2 -0.00008 0.00004 -0.00005
Cs1 -0.00008 -0.00099 -0.00131
Cs2 -0.01203 0.00067 0.00300
Cs3 0.00049 -0.00114 -0.00088
Cs4 0.00048 0.00118 0.00090
Cs5 -0.00004 -0.00167 -0.00100
Cs6 -0.00035 0.00101 0.00126
Cs7 0.00055 -0.00080 -0.00049
Cs8 0.00049 0.00077 0.00048
Hg1 -0.00131 0.00011 0.00007
Pb1 -0.00109 -0.00112 -0.00129
Pb2 -0.00182 -0.00014 -0.00009
Pb3 -0.00102 0.00189 0.00010

Cs2 moved by -0.01500 0.00000 0.00000; energy -177021.740934
Mn1 -0.00350 0.00161 -0.00289
Mn2 -0.00014 -0.00156 0.00290
Br1 -0.00043 0.00099 -0.00103
Br2 -0.00072 -0.00091 -0.00136
Br3 -0.00120 0.00064 0.00135
Br4 -0.00028 -0.00006 0.00006
Br5 -0.00021 0.00299 0.00297
Br6 0.00073 0.00066 0.00115
Br7 -0.00062 -0.00231 0.00104
Br8 -0.00044 -0.00144 0.00063
Br9 -0.00013 0.00045 -0.00179
Br10 -0.00121 0.00221 0.00090
Br11 0.00011 0.00140 -0.00052
Br12 -0.00049 -0.00120 -0.00026
Br13 -0.00221 0.00102 0.00087
Br14 -0.00050 -0.00313 -0.00323
Br15 -0.00130 -0.00108 0.00082
Br16 -0.00133 -0.00245 -0.00033
Br17 -0.00004 0.00113 0.00141
Br18 0.00050 -0.00009 -0.00005
Br19 0.00087 -0.00043 0.00003
Br20 0.00045 -0.00070 -0.00099
Br21 -0.00010 0.00107 -0.00135
Br22 -0.00007 0.00032 -0.00048
Br23 -0.00012 0.00070 0.00098
Br24 -0.00044 0.00014 -0.00002
Sr1 -0.00301 -0.00004 -0.00003
Sr2 0.00008 -0.00004 0.00005
Cs1 0.00079 -0.00100 -0.00128
Cs2 0.01173 0.00241 -0.00086
Cs3 -0.00001 -0.00118 -0.00090
Cs4 -0.00095 0.00114 0.00090
Cs5 0.00033 -0.00151 -0.00121
Cs6 -0.00037 0.00097 0.00132
Cs7 0.00003 -0.00077 -0.00048
Cs8 -0.00106 0.00081 0.00048
Hg1 0.00131 -0.00012 -0.00008
Pb1 0.00117 -0.00199 -0.00011
Pb2 0.00182 0.00012 0.00008
Pb3 0.00094 0.00123 0.00132

Cs2 moved by 0.00001 0.01500 0.00002; energy -177021.740905
Mn1 0.00004 -0.00026 -0.00129
Mn2 -0.00007 -0.00083 0.00265
Br1 -0.00030 0.00051 -0.00077
Br2 -0.00018 0.00027 -0.00118
Br3 -0.00177 0.00200 0.00136
Br4 -0.00031 -0.00004 -0.00014
Br5 -0.00008 0.00358 0.00306
Br6 0.00082 0.00114 -0.00048
Br7 0.00207 0.00135 0.00132
Br8 -0.00007 0.00158 0.00134
Br9 0.00189 0.00229 -0.00077
Br10 -0.00164 0.00354 0.00100
Br11 -0.00007 0.00051 -0.00114
Br12 -0.00042 -0.00177 -0.00012
Br13 -0.00175 0.00168 -0.00023
Br14 0.00008 -0.00228 -0.00244
Br15 -0.00100 -0.00089 0.00063
Br16 0.00215 0.00307 0.00187
Br17 0.00021 -0.00090 0.00073
Br18 -0.00004 -0.00079 0.00046
Br19 0.00090 -0.00033 -0.00001
Br20 0.00046 -0.00065 -0.00063
Br21 -0.00035 0.00046 -0.00085
Br22 0.00067 -0.00072 0.00054
Br23 -0.00044 -0.00006 0.00005
Br24 -0.00030 0.00032 -0.00008
Sr1 0.00047 -0.00032 0.00135
Sr2 -0.00008 0.00077 -0.00015
Cs1 0.00037 0.00031 0.00002
Cs2 -0.00095 -0.01709 -0.00275
Cs3 0.00022 -0.00111 -0.00026
Cs4 -0.00021 0.00068 0.00010
Cs5 0.00006 -0.00075 -0.00053
Cs6 -0.00034 0.00120 0.00064
Cs7 0.00030 0.00071 -0.00042
Cs8 -0.00031 0.00037 -0.00046
Hg1 -0.00001 0.00338 -0.00173
Pb1 0.00049 -0.00412 0.00049
Pb2 -0.00001 -0.00260 0.00025
Pb3 -0.00050 0.00583 -0.00144

Cs2 moved by -0.00001 -0.01500 -0.00002; energy -177021.740857
Mn1 0.00009 0.00333 -0.00445
Mn2 -0.00006 -0.00227 0.00309
Br1 -0.00065 0.00158 -0.00151
Br2 -0.00020 -0.00231 -0.00163
Br3 0.00196 -0.00379 0.00109
Br4 0.00010 -0.00031 0.00069
Br5 -0.00001 0.00257 0.00314
Br6 0.00039 -0.00023 0.00116
Br7 -0.00100 -0.00326 0.00095
Br8 0.00010 -0.00436 -0.00028
Br9 0.00037 -0.00021 -0.00071
Br10 0.00183 -0.00158 -0.00173
Br11 0.00004 0.00228 0.00008
Br12 -0.00080 0.00086 -0.00057
Br13 -0.00033 -0.00073 0.00001
Br14 0.00000 -0.00391 -0.00372
Br15 -0.00127 -0.00119 0.00087
Br16 -0.00245 -0.00540 -0.00130
Br17 0.00017 0.00299 0.00203
Br18 0.00099 0.00055 -0.00050
Br19 0.00117 -0.00062 0.00025
Br20 0.00044 -0.00075 -0.00132
Br21 0.00001 0.00153 -0.00161
Br22 -0.00047 0.00108 -0.00109
Br23 -0.00046 0.00147 0.00190
Br24 -0.00064 -0.00008 0.00010
Sr1 -0.00047 0.00034 -0.00136
Sr2 0.00008 -0.00077 0.00016
Cs1 0.00035 -0.00228 -0.00260
Cs2 0.00079 0.02027 0.00513
Cs3 0.00026 -0.00122 -0.00152
Cs4 -0.00026 0.00166 0.00169
Cs5 0.00023 -0.00243 -0.00168
Cs6 -0.00038 0.00078 0.00194
Cs7 0.00027 -0.00229 -0.00055
Cs8 -0.00026 0.00120 0.00143
Hg1 0.00001 -0.00336 0.00171
Pb1 -0.00042 0.00101 -0.00190
Pb2 0.00001 0.00262 -0.00027
Pb3 0.00043 -0.00275 0.00289

Cs2 moved by 0.00001 0.00520 0.01407; energy -177021.740901
Mn1 0.00003 0.00242 -0.00492
Mn2 -0.00006 -0.00172 0.00399
Br1 -0.00073 0.00123 -0.00127
Br2 -0.00024 -0.00007 0.00046
Br3 -0.00075 -0.00042 0.00246
Br4 -0.00067 0.00023 -0.00088
Br5 -0.00008 0.00165 0.00151
Br6 0.00035 0.00022 -0.00101
Br7 0.00129 -0.00066 0.00237
Br8 0.00014 0.00035 0.00292
Br9 0.00275 0.00199 0.00135
Br10 -0.00230 0.00412 0.00328
Br11 0.00004 0.00056 -0.00114
Br12 -0.00082 -0.00099 0.00051
Br13 -0.00250 0.00136 0.00174
Br14 0.00005 -0.00213 -0.00229
Br15 -0.00045 -0.00054 -0.00028
Br16 0.00154 0.00093 0.00210
Br17 0.00021 0.00042 0.00140
Br18 0.00031 -0.00014 0.00019
Br19 0.00035 0.00001 -0.00091
Br20 0.00045 -0.00036 -0.00108
Br21 0.00008 0.00119 -0.00136
Br22 0.00030 -0.00010 0.00002
Br23 -0.00046 -0.00037 0.00056
Br24 0.00007 0.00036 -0.00079
Sr1 -0.00044 0.00116 -0.00087
Sr2 0.00008 0.00012 0.00078
Cs1 0.00035 0.00062 -0.00050
Cs2 0.00129 -0.00849 -0.01565
Cs3 0.00022 -0.00055 0.00047
Cs4 -0.00022 0.00017 0.00077
Cs5 0.00022 -0.00077 -0.00060
Cs6 -0.00038 0.00054 0.00169
Cs7 0.00030 -0.00021 -0.00069
Cs8 -0.00030 -0.00009 0.00026
Hg1 0.00001 -0.00055 -0.00212
Pb1 0.00044 -0.00240 0.00424
Pb2 0.00002 -0.00094 0.00530
Pb3 -0.00048 0.00183 -0.00200

Cs2 moved by -0.00001 -0.00520 -0.01407; energy -177021.740853
Mn1 0.00010 0.00069 -0.00086
Mn2 -0.00007 -0.00139 0.00177
Br1 -0.00022 0.00086 -0.00101
Br2 -0.00014 -0.00199 -0.00328
Br3 0.00107 -0.00155 -0.00001
Br4 0.00047 -0.00059 0.00143
Br5 -0.00001 0.00450 0.00468
Br6 0.00086 0.00069 0.00170
Br7 -0.00034 -0.00142 -0.00010
Br8 -0.00012 -0.00314 -0.00185
Br9 -0.00037 0.00013 -0.00268
Br10 0.00261 -0.00233 -0.00421
Br11 -0.00007 0.00223 0.00007
Br12 -0.00039 0.00008 -0.00120
Br13 0.00032 -0.00036 -0.00181
Br14 0.00004 -0.00402 -0.00387
Br15 -0.00181 -0.00153 0.00178
Br16 -0.00173 -0.00300 -0.00146
Br17 0.00018 0.00167 0.00137
Br18 0.00063 -0.00010 -0.00022
Br19 0.00172 -0.00096 0.00114
Br20 0.00045 -0.00105 -0.00087
Br21 -0.00041 0.00080 -0.00109
Br22 -0.00008 0.00045 -0.00057
Br23 -0.00044 0.00177 0.00140
Br24 -0.00101 -0.00013 0.00082
Sr1 0.00045 -0.00117 0.00090
Sr2 -0.00009 -0.00012 -0.00079
Cs1 0.00037 -0.00259 -0.00209
Cs2 -0.00172 0.01181 0.01785
Cs3 0.00025 -0.00178 -0.00226
Cs4 -0.00025 0.00215 0.00100
Cs5 0.00007 -0.00242 -0.00161
Cs6 -0.00034 0.00144 0.00090
Cs7 0.00027 -0.00137 -0.00028
Cs8 -0.00028 0.00167 0.00072
Hg1 -0.00001 0.00054 0.00214
Pb1 -0.00036 -0.00069 -0.00570
Pb2 -0.00002 0.00092 -0.00526
Pb3 0.00041 0.00128 0.00342

Cs3 moved by 0.01500 0.00000 0.00000; energy -177021.740937
Mn1 -0.00107 0.00164 -0.00281
Mn2 -0.00121 -0.00163 0.00281
Br1 -0.00050 0.00113 -0.00127
Br2 -0.00028 -0.00104 -0.00139
Br3 0.00015 -0.00110 0.00132
Br4 -0.00049 -0.00075 0.00008
Br5 0.00096 0.00302 0.00318
Br6 0.00121 0.00137 0.00215
Br7 0.00045 -0.00094 0.00102
Br8 0.00026 -0.00144 0.00044
Br9 0.00168 0.00117 0.00020
Br10 -0.00031 0.00138 0.00015
Br11 0.00062 0.00152 -0.00055
Br12 -0.00055 -0.00045 -0.00037
Br13 -0.00030 0.00023 -0.00131
Br14 -0.00011 -0.00307 -0.00309
Br15 -0.00052 -0.00205 0.00096
Br16 -0.00017 -0.00095 0.00024
Br17 0.00017 0.00105 0.00138
Br18 0.00052 -0.00009 -0.00003
Br19 0.00180 0.00076 -0.00008
Br20 0.00070 -0.00060 -0.00096
Br21 -0.00018 0.00094 -0.00109
Br22 0.00001 0.00023 -0.00035
Br23 0.00018 0.00068 0.00085
Br24 0.00010 -0.00179 -0.00020
Sr1 -0.00071 -0.00022 0.00024
Sr2 -0.00070 -0.00015 0.00029
Cs1 0.00107 -0.00100 -0.00132
Cs2 0.00011 0.00157 0.00109
Cs3 -0.01146 -0.00005 -0.00259
Cs4 -0.00059 0.00116 0.00090
Cs5 0.00086 -0.00157 -0.00110
Cs6 -0.00011 0.00101 0.00131
Cs7 0.00028 -0.00080 -0.00046
Cs8 -0.00047 0.00086 0.00039
Hg1 0.00016 -0.00001 0.00002
Pb1 0.00338 -0.00152 -0.00072
Pb2 0.00508 0.00002 -0.00008
Pb3 -0.00002 0.00151 0.00077

Cs3 moved by -0.01500 0.00000 0.00000; energy -177021.740930
Mn1 0.00120 0.00147 -0.00293
Mn2 0.00108 -0.00146 0.00294
Br1 -0.00045 0.00096 -0.00100
Br2 -0.00010 -0.00105 -0.00139
Br3 0.00018 -0.00089 0.00113
Br4 0.00029 0.00039 0.00047
Br5 -0.00105 0.00314 0.00303
Br6 0.00001 -0.00043 -0.00143
Br7 0.00049 -0.00115 0.00126
Br8 -0.00023 -0.00135 0.00062
Br9 0.00055 0.00089 -0.00173
Br10 0.00046 0.00061 -0.00080
Br11 -0.00064 0.00126 -0.00052
Br12 -0.00066 -0.00046 -0.00031
Br13 -0.00174 0.00070 0.00103
Br14 0.00020 -0.00306 -0.00310
Br15 -0.00171 -0.00007 0.00054
Br16 0.00002 -0.00105 0.00040
Br17 0.00021 0.00104 0.00139
Br18 0.00042 -0.00015 0.00000
Br19 0.00024 -0.00177 0.00031
Br20 0.00020 -0.00080 -0.00099
Br21 -0.00015 0.00105 -0.00136
Br22 0.00020 0.00012 -0.00020
Br23 -0.00108 0.00073 0.00110
Br24 -0.00105 0.00207 0.00024
Sr1 0.00071 0.00022 -0.00026
Sr2 0.00070 0.00014 -0.00029
Cs1 -0.00035 -0.00098 -0.00128
Cs2 -0.00040 0.00161 0.00112
Cs3 0.01193 -0.00220 0.00086
Cs4 0.00012 0.00117 0.00089
Cs5 -0.00057 -0.00162 -0.00110
Cs6 -0.00061 0.00097 0.00128
Cs7 0.00029 -0.00077 -0.00051
Cs8 -0.00011 0.00072 0.00058
Hg1 -0.00016 0.00001 -0.00002
Pb1 -0.00330 -0.00153 -0.00067
Pb2 -0.00508 -0.00009 0.00003
Pb3 -0.00005 0.00159 0.00065

Cs3 moved by 0.00001 0.01500 0.00002; energy -177021.740868
Mn1 0.00008 -0.00069 -0.00256
Mn2 -0.00007 0.00164 0.00110
Br1 -0.00002 0.00025 -0.00045
Br2 -0.00015 -0.00199 -0.00193
Br3 0.00008 -0.00083 0.00124
Br4 -0.00095 -0.00137 0.00014
Br5 0.00005 0.00583 0.00400
Br6 0.00216 0.00280 0.00210
Br7 0.00056 -0.00089 0.00117
Br8 0.00004 -0.00155 -0.00013
Br9 0.00197 0.00238 -0.00121
Br10 -0.00015 0.00183 -0.00121
Br11 -0.00001 0.00245 0.00001
Br12 -0.00073 -0.00044 -0.00038
Br13 -0.00196 0.00188 -0.00047
Br14 0.00004 -0.00360 -0.00364
Br15 -0.00153 0.00076 0.00051
Br16 -0.00005 -0.00079 0.00033
Br17 0.00019 0.00107 0.00171
Br18 0.00016 -0.00076 0.00041
Br19 0.00170 0.00180 -0.00016
Br20 0.00041 -0.00253 -0.00142
Br21 -0.00062 0.00019 -0.00055
Br22 0.00054 -0.00057 0.00030
Br23 -0.00051 0.00250 0.00181
Br24 -0.00163 0.00520 0.00059
Sr1 -0.00021 -0.00204 0.00077
Sr2 0.00018 0.00386 -0.00173
Cs1 0.00035 -0.00144 -0.00210
Cs2 -0.00013 0.00165 0.00174
Cs3 0.00138 -0.01922 -0.00472
Cs4 -0.00024 0.00228 0.00206
Cs5 0.00016 -0.00208 -0.00198
Cs6 -0.00038 0.00248 0.00139
Cs7 0.00027 -0.00045 -0.00112
Cs8 -0.00021 0.00168 0.00108
Hg1 0.00000 0.00102 -0.00033
Pb1 -0.00084 -0.00263 0.00093
Pb2 0.00001 -0.00214 0.00226
Pb3 0.00004 0.00248 0.00042

Cs3 moved by -0.00001 -0.01500 -0.00002; energy -177021.740903
Mn1 0.00006 0.00378 -0.00317
Mn2 -0.00006 -0.00476 0.00467
Br1 -0.00093 0.00185 -0.00183
Br2 -0.00023 -0.00009 -0.00083
Br3 0.00025 -0.00116 0.00121
Br4 0.00072 0.00101 0.00041
Br5 -0.00013 0.00031 0.00219
Br6 -0.00091 -0.00185 -0.00133
Br7 0.00039 -0.00120 0.00111
Br8 -0.00002 -0.00124 0.00119
Br9 0.00028 -0.00032 -0.00029
Br10 0.00030 0.00017 0.00056
Br11 -0.00002 0.00030 -0.00104
Br12 -0.00048 -0.00048 -0.00031
Br13 -0.00010 -0.00093 0.00023
Br14 0.00005 -0.00255 -0.00255
Br15 -0.00064 -0.00300 0.00100
Br16 -0.00011 -0.00121 0.00031
Br17 0.00019 0.00102 0.00106
Br18 0.00078 0.00053 -0.00044
Br19 0.00028 -0.00294 0.00041
Br20 0.00049 0.00113 -0.00053
Br21 0.00029 0.00180 -0.00191
Br22 -0.00032 0.00092 -0.00085
Br23 -0.00039 -0.00104 0.00009
Br24 0.00055 -0.00462 -0.00049
Sr1 0.00021 0.00205 -0.00078
Sr2 -0.00018 -0.00383 0.00171
Cs1 0.00036 -0.00055 -0.00048
Cs2 -0.00016 0.00154 0.00047
Cs3 -0.00077 0.01686 0.00279
Cs4 -0.00023 0.00005 -0.00029
Cs5 0.00013 -0.00110 -0.00023
Cs6 -0.00034 -0.00050 0.00119
Cs7 0.00030 -0.00113 0.00015
Cs8 -0.00036 -0.00011 -0.00011
Hg1 0.00000 -0.00102 0.00033
Pb1 0.00089 -0.00050 -0.00234
Pb2 -0.00001 0.00219 -0.00228
Pb3 -0.00011 0.00063 0.00099

Cs3 moved by 0.00001 0.00520 0.01407; energy -177021.740868
Mn1 0.00006 0.00099 0.00074
Mn2 -0.00008 -0.00200 0.00068
Br1 -0.00055 0.00112 -0.00099
Br2 -0.00023 -0.00189 -0.00208
Br3 0.00062 -0.00064 0.00024
Br4 0.00013 -0.00073 0.00135
Br5 -0.00014 0.00488 0.00537
Br6 0.00183 0.00280 0.00501
Br7 0.00002 -0.00067 0.00015
Br8 0.00005 -0.00244 -0.00103
Br9 0.00150 0.00142 0.00096
Br10 0.00093 0.00046 -0.00140
Br11 0.00005 0.00288 0.00072
Br12 -0.00030 -0.00028 -0.00110
Br13 -0.00161 0.00097 0.00196
Br14 0.00005 -0.00376 -0.00340
Br15 -0.00198 -0.00099 0.00216
Br16 -0.00051 -0.00072 -0.00058
Br17 0.00019 0.00136 0.00130
Br18 0.00060 -0.00014 0.00001
Br19 0.00198 -0.00028 0.00154
Br20 0.00042 -0.00137 -0.00089
Br21 -0.00009 0.00106 -0.00107
Br22 0.00007 0.00027 -0.00008
Br23 -0.00045 0.00149 0.00191
Br24 -0.00200 0.00252 0.00161
Sr1 -0.00017 -0.00029 0.00421
Sr2 0.00020 0.00001 -0.00219
Cs1 0.00034 -0.00197 -0.00145
Cs2 -0.00013 0.00220 0.00247
Cs3 -0.00109 -0.01100 -0.01636
Cs4 -0.00023 0.00264 0.00153
Cs5 0.00015 -0.00251 -0.00125
Cs6 -0.00038 0.00161 0.00113
Cs7 0.00030 -0.00126 0.00005
Cs8 -0.00036 0.00166 0.00112
Hg1 0.00000 0.00004 0.00106
Pb1 0.00089 -0.00037 -0.00231
Pb2 0.00001 0.00137 -0.00277
Pb3 -0.00011 0.00160 0.00168

Cs3 moved by -0.00001 -0.00520 -0.01407; energy -177021.740906
Mn1 0.00007 0.00213 -0.00651
Mn2 -0.00005 -0.00109 0.00505
Br1 -0.00040 0.00097 -0.00128
Br2 -0.00015 -0.00019 -0.00068
Br3 -0.00029 -0.00136 0.00222
Br4 -0.00033 0.00037 -0.00080
Br5 0.00005 0.00127 0.00082
Br6 -0.00048 -0.00170 -0.00403
Br7 0.00093 -0.00142 0.00213
Br8 -0.00002 -0.00035 0.00210
Br9 0.00068 0.00061 -0.00262
Br10 -0.00076 0.00153 0.00076
Br11 -0.00007 -0.00011 -0.00172
Br12 -0.00091 -0.00063 0.00041
Br13 -0.00038 -0.00006 -0.00237
Br14 0.00004 -0.00238 -0.00280
Br15 -0.00028 -0.00109 -0.00067
Br16 0.00035 -0.00127 0.00122
Br17 0.00019 0.00073 0.00147
Br18 0.00035 -0.00010 -0.00004
Br19 0.00008 -0.00067 -0.00131
Br20 0.00048 -0.00004 -0.00106
Br21 -0.00024 0.00094 -0.00138
Br22 0.00014 0.00009 -0.00047
Br23 -0.00045 -0.00007 0.00000
Br24 0.00101 -0.00220 -0.00158
Sr1 0.00017 0.00028 -0.00417
Sr2 -0.00020 -0.00001 0.00220
Cs1 0.00038 0.00000 -0.00114
Cs2 -0.00016 0.00098 -0.00026
Cs3 0.00142 0.00851 0.01458
Cs4 -0.00024 -0.00033 0.00026
Cs5 0.00014 -0.00068 -0.00097
Cs6 -0.00034 0.00038 0.00146
Cs7 0.00027 -0.00031 -0.00102
Cs8 -0.00022 -0.00008 -0.00015
Hg1 0.00000 -0.00004 -0.00107
Pb1 -0.00080 -0.00273 0.00085
Pb2 -0.00001 -0.00137 0.00283
Pb3 0.00004 0.00151 -0.00025

Cs7 moved by 0.01500 0.00000 0.00000; energy -177021.740928
Mn1 -0.00134 0.00148 -0.00292
Mn2 -0.00146 -0.00148 0.00294
Br1 0.00087 0.00052 -0.00288
Br2 -0.00047 -0.00105 -0.00138
Br3 0.00141 -0.00268 0.00134
Br4 -0.00020 -0.00013 0.00019
Br5 -0.00005 0.00308 0.00309
Br6 0.00066 0.00049 0.00032
Br7 0.00182 0.00079 0.00102
Br8 0.00026 -0.00129 0.00055
Br9 0.00108 0.00095 -0.00059
Br10 -0.00001 0.00106 -0.00040
Br11 0.00063 0.00138 -0.00066
Br12 0.00000 -0.00242 -0.00056
Br13 -0.00109 0.00058 -0.00029
Br14 -0.00008 -0.00308 -0.00310
Br15 -0.00118 -0.00116 0.00088
Br16 -0.00043 -0.00154 0.00013
Br17 0.00205 0.00101 0.00146
Br18 0.00111 0.00081 0.00184
Br19 0.00098 -0.00035 -0.00004
Br20 0.00070 -0.00076 -0.00106
Br21 0.00103 0.00145 0.00032
Br22 -0.00025 0.00054 0.00017
Br23 0.00019 0.00082 0.00095
Br24 -0.00042 0.00013 -0.00002
Sr1 -0.00066 -0.00016 0.00029
Sr2 -0.00066 -0.00022 0.00025
Cs1 0.00113 -0.00098 -0.00126
Cs2 0.00012 0.00161 0.00111
Cs3 0.00023 -0.00118 -0.00087
Cs4 -0.00042 0.00124 0.00079
Cs5 0.00092 -0.00161 -0.00112
Cs6 -0.00010 0.00098 0.00128
Cs7 -0.01279 0.00040 -0.00229
Cs8 -0.00073 0.00079 0.00049
Hg1 0.00330 -0.00001 -0.00004
Pb1 0.00005 -0.00160 -0.00064
Pb2 0.00025 -0.00002 0.00002
Pb3 0.00352 0.00162 0.00065

Cs7 moved by -0.01500 0.00000 0.00000; energy -177021.740919
Mn1 0.00147 0.00164 -0.00282
Mn2 0.00133 -0.00161 0.00281
Br1 -0.00177 0.00155 0.00054
Br2 0.00009 -0.00104 -0.00139
Br3 -0.00105 0.00063 0.00111
Br4 -0.00001 -0.00022 0.00036
Br5 -0.00004 0.00307 0.00311
Br6 0.00055 0.00043 0.00036
Br7 -0.00092 -0.00295 0.00126
Br8 -0.00023 -0.00149 0.00051
Br9 0.00118 0.00112 -0.00091
Br10 0.00017 0.00093 -0.00025
Br11 -0.00065 0.00140 -0.00041
Br12 -0.00122 0.00155 -0.00012
Br13 -0.00098 0.00037 0.00006
Br14 0.00017 -0.00307 -0.00310
Br15 -0.00108 -0.00091 0.00062
Br16 0.00028 -0.00046 0.00051
Br17 -0.00167 0.00109 0.00132
Br18 -0.00016 -0.00102 -0.00184
Br19 0.00109 -0.00060 0.00028
Br20 0.00020 -0.00065 -0.00088
Br21 -0.00140 0.00052 -0.00284
Br22 0.00045 -0.00019 -0.00073
Br23 -0.00109 0.00058 0.00100
Br24 -0.00053 0.00011 0.00005
Sr1 0.00065 0.00015 -0.00029
Sr2 0.00066 0.00022 -0.00027
Cs1 -0.00041 -0.00100 -0.00131
Cs2 -0.00040 0.00158 0.00110
Cs3 0.00024 -0.00115 -0.00091
Cs4 -0.00006 0.00109 0.00099
Cs5 -0.00063 -0.00156 -0.00111
Cs6 -0.00062 0.00100 0.00130
Cs7 0.01336 -0.00186 0.00139
Cs8 0.00015 0.00079 0.00049
Hg1 -0.00330 -0.00004 0.00001
Pb1 0.00002 -0.00151 -0.00078
Pb2 -0.00025 0.00002 -0.00002
Pb3 -0.00359 0.00153 0.00080

Cs7 moved by 0.00001 0.01500 0.00002; energy -177021.740861
Mn1 0.00009 0.00492 -0.00480
Mn2 -0.00007 -0.00357 0.00283
Br1 -0.00098 0.00220 -0.00072
Br2 -0.00020 -0.00195 -0.00246
Br3 -0.00076 0.00189 0.00083
Br4 -0.00010 0.00006 0.00025
Br5 -0.00005 0.00260 0.00303
Br6 0.00028 -0.00024 0.00074
Br7 0.00158 0.00224 0.00067
Br8 -0.00002 -0.00320 0.00013
Br9 0.00070 0.00030 -0.00009
Br10 0.00053 0.00020 0.00024
Br11 -0.00006 0.00285 0.00046
Br12 -0.00182 0.00475 0.00027
Br13 -0.00061 -0.00026 0.00054
Br14 0.00011 -0.00384 -0.00367
Br15 -0.00145 -0.00103 0.00100
Br16 -0.00084 -0.00218 0.00018
Br17 0.00026 0.00386 0.00228
Br18 0.00199 0.00216 0.00180
Br19 0.00136 -0.00046 0.00038
Br20 0.00047 -0.00080 -0.00155
Br21 0.00030 0.00210 -0.00091
Br22 -0.00008 0.00090 -0.00115
Br23 -0.00044 0.00173 0.00173
Br24 -0.00055 0.00014 -0.00009
Sr1 0.00018 0.00377 -0.00154
Sr2 -0.00022 -0.00194 0.00088
Cs1 0.00037 -0.00151 -0.00220
Cs2 -0.00016 0.00309 0.00117
Cs3 0.00022 -0.00082 -0.00152
Cs4 -0.00017 0.00206 0.00149
Cs5 0.00012 -0.00201 -0.00189
Cs6 -0.00035 0.00100 0.00191
Cs7 0.00149 -0.02063 -0.00484
Cs8 -0.00029 0.00205 0.00188
Hg1 0.00001 -0.00189 0.00164
Pb1 0.00009 -0.00051 -0.00085
Pb2 0.00001 0.00134 -0.00045
Pb3 -0.00094 0.00062 0.00243

Cs7 moved by -0.00001 -0.01500 -0.00002; energy -177021.740884
Mn1 0.00004 -0.00185 -0.00093
Mn2 -0.00007 0.00046 0.00293
Br1 0.00004 -0.00011 -0.00157
Br2 -0.00019 -0.00014 -0.00030
Br3 0.00121 -0.00409 0.00165
Br4 -0.00011 -0.00042 0.00030
Br5 -0.00004 0.00355 0.00317
Br6 0.00092 0.00115 -0.00005
Br7 -0.00076 -0.00455 0.00163
Br8 0.00005 0.00041 0.00093
Br9 0.00156 0.00178 -0.00141
Br10 -0.00037 0.00179 -0.00088
Br11 0.00004 -0.00001 -0.00156
Br12 0.00048 -0.00532 -0.00089
Br13 -0.00146 0.00121 -0.00078
Br14 -0.00002 -0.00230 -0.00252
Br15 -0.00081 -0.00104 0.00049
Br16 0.00067 0.00018 0.00046
Br17 0.00012 -0.00178 0.00049
Br18 -0.00100 -0.00236 -0.00175
Br19 0.00071 -0.00048 -0.00015
Br20 0.00043 -0.00061 -0.00041
Br21 -0.00064 -0.00011 -0.00156
Br22 0.00029 -0.00054 0.00060
Br23 -0.00046 -0.00035 0.00025
Br24 -0.00039 0.00009 0.00013
Sr1 -0.00018 -0.00374 0.00152
Sr2 0.00022 0.00195 -0.00089
Cs1 0.00035 -0.00047 -0.00038
Cs2 -0.00013 0.00010 0.00104
Cs3 0.00025 -0.00151 -0.00026
Cs4 -0.00031 0.00027 0.00030
Cs5 0.00017 -0.00118 -0.00032
Cs6 -0.00037 0.00099 0.00068
Cs7 -0.00077 0.01909 0.00370
Cs8 -0.00029 -0.00048 -0.00092
Hg1 -0.00001 0.00193 -0.00165
Pb1 -0.00002 -0.00260 -0.00057
Pb2 -0.00001 -0.00134 0.00045
Pb3 0.00085 0.00245 -0.00099

Cs7 moved by 0.00001 0.00520 0.01407; energy -177021.740862
Mn1 0.00006 0.00083 -0.00474
Mn2 -0.00009 -0.00219 0.00671
Br1 -0.00150 0.00171 0.00196
Br2 -0.00019 -0.00237 -0.00185
Br3 -0.00030 -0.00032 0.00215
Br4 -0.00056 0.00007 -0.00067
Br5 -0.00004 0.00284 0.00268
Br6 0.00069 0.00037 0.00040
Br7 0.00100 -0.00023 0.00206
Br8 -0.00001 -0.00196 0.00064
Br9 0.00145 0.00127 -0.00082
Br10 0.00007 0.00106 -0.00009
Br11 -0.00002 0.00238 0.00028
Br12 -0.00209 0.00198 0.00117
Br13 -0.00135 0.00071 -0.00019
Br14 -0.00002 -0.00388 -0.00363
Br15 -0.00070 -0.00068 -0.00017
Br16 0.00011 -0.00158 0.00130
Br17 0.00012 0.00286 0.00371
Br18 0.00176 0.00231 0.00476
Br19 0.00061 -0.00011 -0.00080
Br20 0.00048 -0.00170 -0.00253
Br21 0.00075 0.00162 0.00161
Br22 0.00088 -0.00036 -0.00134
Br23 -0.00040 0.00220 0.00186
Br24 -0.00015 0.00025 -0.00077
Sr1 0.00022 0.00014 -0.00214
Sr2 -0.00018 -0.00014 0.00406
Cs1 0.00038 -0.00187 -0.00141
Cs2 -0.00016 0.00218 0.00090
Cs3 0.00025 -0.00164 -0.00036
Cs4 -0.00030 0.00203 0.00153
Cs5 0.00014 -0.00262 -0.00128
Cs6 -0.00034 0.00157 0.00268
Cs7 -0.00112 -0.01173 -0.01750
Cs8 -0.00029 0.00253 0.00118
Hg1 0.00000 0.00087 -0.00234
Pb1 -0.00001 -0.00133 0.00032
Pb2 0.00000 0.00005 0.00140
Pb3 0.00085 0.00286 -0.00075

Cs7 moved by -0.00001 -0.00520 -0.01407; energy -177021.740884
Mn1 0.00007 0.00228 -0.00103
Mn2 -0.00004 -0.00090 -0.00100
Br1 0.00067 0.00033 -0.00445
Br2 -0.00020 0.00029 -0.00092
Br3 0.00063 -0.00168 0.00031
Br4 0.00034 -0.00042 0.00121
Br5 -0.00005 0.00330 0.00352
Br6 0.00052 0.00055 0.00028
Br7 -0.00005 -0.00187 0.00022
Br8 0.00004 -0.00083 0.00042
Br9 0.00081 0.00080 -0.00067
Br10 0.00008 0.00093 -0.00056
Br11 0.00000 0.00042 -0.00138
Br12 0.00084 -0.00281 -0.00185
Br13 -0.00072 0.00023 -0.00004
Br14 0.00011 -0.00227 -0.00257
Br15 -0.00156 -0.00140 0.00167
Br16 -0.00026 -0.00042 -0.00065
Br17 0.00026 -0.00078 -0.00095
Br18 -0.00068 -0.00237 -0.00449
Br19 0.00146 -0.00084 0.00103
Br20 0.00042 0.00030 0.00058
Br21 -0.00120 0.00032 -0.00427
Br22 -0.00065 0.00071 0.00079
Br23 -0.00050 -0.00081 0.00015
Br24 -0.00079 -0.00001 0.00080
Sr1 -0.00022 -0.00015 0.00215
Sr2 0.00018 0.00014 -0.00402
Cs1 0.00033 -0.00011 -0.00118
Cs2 -0.00013 0.00101 0.00131
Cs3 0.00022 -0.00069 -0.00143
Cs4 -0.00017 0.00030 0.00025
Cs5 0.00015 -0.00056 -0.00093
Cs6 -0.00037 0.00041 -0.00009
Cs7 0.00156 0.01000 0.01662
Cs8 -0.00029 -0.00097 -0.00021
Hg1 0.00000 -0.00088 0.00238
Pb1 0.00009 -0.00178 -0.00174
Pb2 0.00000 -0.00005 -0.00141
Pb3 -0.00091 0.00025 0.00214

Hg1 moved by 0.01500 0.00000 0.00000; energy -177021.740801
Mn1 0.01242 0.00140 -0.00269
Mn2 0.01229 -0.00165 0.00298
Br1 0.00183 -0.00096 0.00184
Br2 -0.00106 -0.00104 -0.00142
Br3 0.00197 0.00083 -0.00143
Br4 -0.00016 -0.00012 0.00020
Br5 0.00004 0.00305 0.00309
Br6 0.00052 0.00052 0.00043
Br7 0.00312 -0.00332 0.00450
Br8 -0.00125 -0.00133 0.00054
Br9 0.00180 0.00211 -0.00227
Br10 0.00004 0.00103 -0.00039
Br11 -0.00127 0.00143 -0.00053
Br12 -0.00067 -0.00039 -0.00027
Br13 -0.00045 -0.00054 0.00134
Br14 0.00013 -0.00303 -0.00306
Br15 -0.00048 0.00001 -0.00075
Br16 -0.00013 -0.00095 0.00023
Br17 -0.00068 0.00097 0.00130
Br18 0.00038 -0.00022 -0.00005
Br19 0.00164 -0.00151 0.00159
Br20 -0.00082 -0.00071 -0.00101
Br21 0.00195 0.00307 -0.00424
Br22 0.00007 0.00022 -0.00033
Br23 -0.00172 0.00067 0.00091
Br24 -0.00054 0.00002 -0.00003
Sr1 -0.00018 -0.00003 0.00002
Sr2 -0.00018 0.00000 0.00003
Cs1 -0.00096 -0.00098 -0.00128
Cs2 -0.00145 0.00158 0.00110
Cs3 0.00040 -0.00116 -0.00089
Cs4 -0.00007 0.00116 0.00089
Cs5 -0.00116 -0.00159 -0.00109
Cs6 -0.00167 0.00097 0.00129
Cs7 0.00359 -0.00075 -0.00047
Cs8 0.00302 0.00077 0.00046
Hg1 -0.02937 0.00055 -0.00063
Pb1 0.00072 -0.00152 -0.00066
Pb2 -0.00230 -0.00004 0.00004
Pb3 0.00065 0.00148 0.00069

Hg1 moved by 0.00001 0.01500 0.00002; energy -177021.740149
Mn1 0.00013 0.00573 -0.00856
Mn2 0.00000 0.00263 -0.00282
Br1 -0.00439 0.00313 -0.00424
Br2 -0.00026 0.04540 0.03015
Br3 0.00370 0.00111 -0.00155
Br4 -0.00094 0.00068 -0.00124
Br5 -0.00006 -0.00197 0.00000
Br6 -0.00054 -0.00110 0.00090
Br7 -0.00331 0.00109 -0.00183
Br8 0.00004 -0.00366 0.00037
Br9 -0.00006 -0.00023 0.00105
Br10 0.00098 -0.00110 0.00046
Br11 0.00002 -0.00087 -0.00069
Br12 -0.00174 -0.00202 0.00021
Br13 0.00015 -0.00079 0.00169
Br14 0.00003 -0.00810 -0.00618
Br15 -0.00233 -0.00230 0.00255
Br16 0.00082 -0.00309 0.00110
Br17 0.00012 0.05009 0.03531
Br18 0.00152 0.00023 -0.00140
Br19 0.00223 -0.00174 0.00192
Br20 0.00041 0.00134 0.00094
Br21 0.00350 0.00306 -0.00413
Br22 -0.00073 0.00103 -0.00178
Br23 -0.00049 0.00275 0.00289
Br24 0.00058 0.00047 -0.00137
Sr1 -0.00054 0.00381 -0.00089
Sr2 0.00054 -0.00335 0.00148
Cs1 0.00024 -0.00316 -0.00097
Cs2 -0.00003 0.00495 -0.00071
Cs3 0.00022 -0.00014 -0.00122
Cs4 -0.00025 0.00218 0.00056
Cs5 0.00026 0.00179 -0.00294
Cs6 -0.00047 -0.00118 0.00161
Cs7 0.00031 -0.00270 0.00115
Cs8 -0.00027 -0.00112 0.00212
Hg1 0.00056 -0.11618 -0.05484
Pb1 0.00006 0.00757 0.00523
Pb2 0.00000 0.00509 -0.00098
Pb3 -0.00001 0.01068 0.00666

Hg1 moved by 0.00001 0.00520 0.01407; energy -177021.740154
Mn1 0.00003 -0.00244 0.00304
Mn2 -0.00010 -0.00554 0.00878
Br1 0.00333 -0.00096 0.00195
Br2 -0.00027 0.04459 0.03090
Br3 -0.00351 -0.00298 0.00419
Br4 -0.00101 -0.00017 -0.00195
Br5 -0.00005 -0.00153 -0.00057
Br6 -0.00044 -0.00071 0.00114
Br7 0.00442 -0.00319 0.00423
Br8 0.00006 0.00112 0.00182
Br9 0.00234 0.00230 -0.00256
Br10 0.00091 -0.00012 0.00099
Br11 0.00003 0.00391 0.00076
Br12 -0.00164 -0.00163 0.00045
Br13 -0.00223 0.00174 -0.00192
Br14 0.00004 -0.00765 -0.00676
Br15 0.00007 0.00023 -0.00106
Br16 0.00075 -0.00212 0.00162
Br17 0.00010 0.04981 0.03526
Br18 0.00160 -0.00015 -0.00167
Br19 -0.00016 0.00079 -0.00169
Br20 0.00042 -0.00165 -0.00307
Br21 -0.00371 -0.00085 0.00173
Br22 -0.00079 0.00018 -0.00250
Br23 -0.00048 -0.00024 -0.00112
Br24 0.00066 0.00010 -0.00164
Sr1 -0.00054 0.00021 -0.00363
Sr2 0.00054 0.00050 0.00388
Cs1 0.00024 -0.00153 0.00250
Cs2 -0.00003 0.00114 -0.00106
Cs3 0.00025 -0.00112 0.00017
Cs4 -0.00022 0.00120 0.00196
Cs5 0.00026 -0.00204 -0.00327
Cs6 -0.00048 0.00045 0.00506
Cs7 0.00027 0.00010 -0.00285
Cs8 -0.00031 0.00167 -0.00187
Hg1 -0.00041 -0.09159 -0.08938
Pb1 0.00007 0.00710 0.00584
Pb2 0.00000 0.00085 0.00507
Pb3 -0.00001 0.01021 0.00726

Pb1 moved by 0.01500 0.00000 0.00000; energy -177021.740538
Mn1 -0.00018 0.00078 -0.00331
Mn2 -0.00030 -0.00087 0.00343
Br1 -0.00028 0.00089 -0.00103
Br2 -0.00022 -0.00105 -0.00142
Br3 0.00028 -0.00089 0.00106
Br4 0.00293 -0.00461 0.00765
Br5 0.00224 0.00317 0.00306
Br6 0.01836 0.00414 -0.00380
Br7 0.00068 -0.00109 0.00132
Br8 -0.00079 -0.00092 0.00150
Br9 0.00101 0.00098 -0.00068
Br10 0.00325 -0.00464 0.00660
Br11 -0.00074 0.00039 -0.00068
Br12 -0.00143 -0.00053 -0.00026
Br13 -0.00106 0.00058 -0.00010
Br14 0.00011 -0.00308 -0.00315
Br15 -0.00128 -0.00110 0.00084
Br16 0.00119 -0.00161 0.00112
Br17 0.00017 0.00107 0.00134
Br18 -0.00036 -0.00018 0.00008
Br19 0.00103 -0.00053 0.00004
Br20 -0.00036 -0.00180 -0.00107
Br21 -0.00005 0.00111 -0.00139
Br22 0.00138 -0.00037 0.00059
Br23 -0.00118 0.00121 0.00188
Br24 0.01888 0.00325 -0.00551
Sr1 0.00874 0.00384 -0.00508
Sr2 0.00882 0.00347 -0.00544
Cs1 -0.00061 -0.00055 -0.00095
Cs2 -0.00127 0.00205 0.00136
Cs3 0.00358 -0.00206 0.00031
Cs4 -0.00022 0.00124 0.00079
Cs5 -0.00083 -0.00206 -0.00141
Cs6 -0.00150 0.00060 0.00095
Cs7 0.00030 -0.00073 -0.00056
Cs8 0.00327 -0.00008 0.00178
Hg1 0.00069 0.00000 0.00000
Pb1 -0.06444 -0.00188 -0.00028
Pb2 0.00082 0.00010 -0.00002
Pb3 -0.00063 0.00179 0.00040

Pb1 moved by -0.01500 0.00000 0.00000; energy -177021.740537
Mn1 0.00031 0.00232 -0.00244
Mn2 0.00017 -0.00223 0.00232
Br1 -0.00069 0.00121 -0.00126
Br2 -0.00016 -0.00107 -0.00137
Br3 0.00003 -0.00111 0.00140
Br4 -0.00330 0.00445 -0.00741
Br5 -0.00233 0.00306 0.00320
Br6 -0.01873 -0.00372 0.00513
Br7 0.00029 -0.00101 0.00097
Br8 0.00082 -0.00188 -0.00046
Br9 0.00127 0.00110 -0.00083
Br10 -0.00294 0.00642 -0.00696
Br11 0.00072 0.00242 -0.00038
Br12 0.00023 -0.00038 -0.00043
Br13 -0.00103 0.00037 -0.00014
Br14 -0.00002 -0.00310 -0.00308
Br15 -0.00100 -0.00098 0.00066
Br16 -0.00135 -0.00037 -0.00049
Br17 0.00021 0.00101 0.00142
Br18 0.00130 -0.00006 -0.00011
Br19 0.00105 -0.00042 0.00020
Br20 0.00125 0.00037 -0.00088
Br21 -0.00026 0.00089 -0.00108
Br22 -0.00117 0.00072 -0.00112
Br23 0.00027 0.00021 0.00009
Br24 -0.01825 -0.00257 0.00485
Sr1 -0.00881 -0.00389 0.00514
Sr2 -0.00875 -0.00343 0.00537
Cs1 0.00132 -0.00144 -0.00164
Cs2 0.00099 0.00114 0.00085
Cs3 -0.00310 -0.00032 -0.00214
Cs4 -0.00025 0.00109 0.00100
Cs5 0.00113 -0.00113 -0.00081
Cs6 0.00078 0.00138 0.00164
Cs7 0.00027 -0.00084 -0.00041
Cs8 -0.00384 0.00172 -0.00077
Hg1 -0.00069 -0.00005 -0.00004
Pb1 0.06451 -0.00117 -0.00111
Pb2 -0.00082 -0.00002 0.00007
Pb3 0.00056 0.00133 0.00102

Pb1 moved by 0.00001 0.01500 0.00002; energy -177021.740463
Mn1 0.00011 -0.00298 -0.00083
Mn2 -0.00003 0.00313 0.00127
Br1 0.00111 -0.00152 -0.00012
Br2 -0.00020 0.00552 0.00282
Br3 0.00188 -0.00003 -0.00110
Br4 -0.00350 0.00731 -0.00799
Br5 -0.00006 0.02308 0.01500
Br6 0.00867 0.00601 -0.00289
Br7 -0.00129 -0.00010 -0.00116
Br8 0.00033 0.00069 0.00152
Br9 0.00239 0.00187 -0.00260
Br10 -0.00533 0.01193 -0.01087
Br11 0.00020 -0.00135 -0.00087
Br12 -0.00137 -0.00189 0.00131
Br13 -0.00228 0.00128 -0.00188
Br14 0.00003 -0.00772 -0.00571
Br15 -0.00240 -0.00324 0.00168
Br16 0.00094 -0.00247 0.00260
Br17 0.00018 0.00100 0.00182
Br18 -0.00056 -0.00166 0.00199
Br19 0.00234 -0.00272 0.00105
Br20 0.00071 -0.00324 -0.00120
Br21 -0.00171 -0.00150 -0.00026
Br22 0.00136 -0.00135 0.00239
Br23 -0.00013 0.00256 0.00173
Br24 0.00449 0.00412 -0.00193
Sr1 -0.00358 0.00273 -0.00382
Sr2 -0.00376 0.00294 -0.00454
Cs1 0.00081 -0.00346 -0.00094
Cs2 0.00029 -0.00098 0.00115
Cs3 0.00024 -0.00222 0.00076
Cs4 -0.00028 0.00209 0.00060
Cs5 0.00047 0.00268 -0.00239
Cs6 0.00006 0.00538 -0.00007
Cs7 0.00024 0.00026 -0.00063
Cs8 -0.00024 -0.00014 0.00221
Hg1 -0.00002 0.00915 0.00588
Pb1 -0.00033 -0.07279 0.00083
Pb2 0.00000 0.01150 0.00735
Pb3 0.00019 0.00610 -0.00217

Pb1 moved by -0.00001 -0.01500 -0.00002; energy -177021.740505
Mn1 0.00002 0.00608 -0.00491
Mn2 -0.00010 -0.00623 0.00447
Br1 -0.00206 0.00360 -0.00217
Br2 -0.00018 -0.00686 -0.00500
Br3 -0.00155 -0.00197 0.00355
Br4 0.00309 -0.00754 0.00821
Br5 -0.00003 -0.01848 -0.01004
Br6 -0.00751 -0.00506 0.00360
Br7 0.00224 -0.00200 0.00344
Br8 -0.00031 -0.00347 -0.00045
Br9 -0.00012 0.00022 0.00110
Br10 0.00577 -0.01016 0.01067
Br11 -0.00023 0.00413 -0.00020
Br12 0.00016 0.00097 -0.00199
Br13 0.00020 -0.00032 0.00164
Br14 0.00006 0.00154 -0.00051
Br15 0.00014 0.00116 -0.00018
Br16 -0.00110 0.00047 -0.00196
Br17 0.00020 0.00109 0.00095
Br18 0.00150 0.00142 -0.00203
Br19 -0.00027 0.00177 -0.00081
Br20 0.00019 0.00184 -0.00074
Br21 0.00138 0.00349 -0.00221
Br22 -0.00115 0.00170 -0.00294
Br23 -0.00077 -0.00116 0.00021
Br24 -0.00544 -0.00393 0.00196
Sr1 0.00358 -0.00272 0.00380
Sr2 0.00376 -0.00295 0.00455
Cs1 -0.00009 0.00149 -0.00164
Cs2 -0.00058 0.00415 0.00107
Cs3 0.00023 -0.00009 -0.00254
Cs4 -0.00019 0.00024 0.00118
Cs5 -0.00018 -0.00589 0.00020
Cs6 -0.00078 -0.00336 0.00263
Cs7 0.00034 -0.00183 -0.00034
Cs8 -0.00034 0.00169 -0.00124
Hg1 0.00002 -0.00909 -0.00585
Pb1 0.00037 0.07054 -0.00176
Pb2 0.00001 -0.01150 -0.00735
Pb3 -0.00026 -0.00298 0.00360

Pb1 moved by 0.00001 0.00520 0.01407; energy -177021.740468
Mn1 0.00003 0.00162 0.00208
Mn2 -0.00012 -0.00116 -0.00209
Br1 0.00130 -0.00079 0.00056
Br2 -0.00013 0.00509 0.00341
Br3 0.00172 -0.00094 -0.00147
Br4 0.00531 -0.00638 0.01409
Br5 0.00001 0.02111 0.01808
Br6 -0.00427 0.00002 0.00473
Br7 -0.00112 -0.00097 -0.00163
Br8 -0.00025 -0.00248 -0.00176
Br9 0.00241 0.00116 -0.00314
Br10 0.00341 -0.00413 0.00937
Br11 -0.00034 0.00274 0.00092
Br12 0.00042 0.00088 -0.00247
Br13 -0.00234 0.00058 -0.00255
Br14 0.00005 -0.00718 -0.00656
Br15 -0.00239 -0.00249 0.00219
Br16 -0.00132 0.00096 -0.00202
Br17 0.00020 0.00144 0.00120
Br18 0.00122 0.00092 -0.00191
Br19 0.00229 -0.00185 0.00150
Br20 0.00013 0.00093 0.00062
Br21 -0.00188 -0.00086 0.00049
Br22 -0.00091 0.00179 -0.00243
Br23 -0.00067 -0.00055 -0.00148
Br24 -0.00847 -0.00103 0.00630
Sr1 0.00373 -0.00316 0.00432
Sr2 0.00356 -0.00257 0.00385
Cs1 0.00004 -0.00075 0.00318
Cs2 -0.00055 0.00182 0.00569
Cs3 0.00021 0.00000 -0.00246
Cs4 -0.00019 0.00121 0.00185
Cs5 -0.00031 -0.00213 -0.00351
Cs6 -0.00080 0.00015 -0.00112
Cs7 0.00034 -0.00055 0.00054
Cs8 -0.00034 0.00207 -0.00096
Hg1 0.00000 0.00876 0.00654
Pb1 0.00027 -0.02471 -0.06812
Pb2 0.00001 0.01102 0.00818
Pb3 -0.00025 0.00042 0.00597

Pb1 moved by -0.00001 -0.00520 -0.01407; energy -177021.740499
Mn1 0.00010 0.00148 -0.00782
Mn2 -0.00001 -0.00193 0.00783
Br1 -0.00225 0.00287 -0.00284
Br2 -0.00025 -0.00636 -0.00567
Br3 -0.00139 -0.00106 0.00392
Br4 -0.00580 0.00637 -0.01390
Br5 -0.00010 -0.01666 -0.01294
Br6 0.00549 0.00088 -0.00408
Br7 0.00207 -0.00113 0.00391
Br8 0.00028 -0.00031 0.00283
Br9 -0.00015 0.00092 0.00164
Br10 -0.00307 0.00587 -0.00980
Br11 0.00031 0.00004 -0.00199
Br12 -0.00162 -0.00180 0.00179
Br13 0.00027 0.00037 0.00232
Br14 0.00004 0.00101 0.00034
Br15 0.00013 0.00042 -0.00068
Br16 0.00117 -0.00295 0.00266
Br17 0.00019 0.00065 0.00157
Br18 -0.00028 -0.00115 0.00187
Br19 -0.00022 0.00091 -0.00126
Br20 0.00077 -0.00233 -0.00256
Br21 0.00156 0.00284 -0.00295
Br22 0.00111 -0.00143 0.00188
Br23 -0.00023 0.00195 0.00342
Br24 0.00757 0.00130 -0.00624
Sr1 -0.00372 0.00317 -0.00433
Sr2 -0.00356 0.00256 -0.00383
Cs1 0.00067 -0.00122 -0.00579
Cs2 0.00026 0.00135 -0.00344
Cs3 0.00026 -0.00232 0.00069
Cs4 -0.00028 0.00111 -0.00007
Cs5 0.00060 -0.00105 0.00131
Cs6 0.00008 0.00183 0.00369
Cs7 0.00024 -0.00102 -0.00151
Cs8 -0.00023 -0.00050 0.00192
Hg1 0.00000 -0.00870 -0.00650
Pb1 -0.00016 0.02236 0.06735
Pb2 -0.00001 -0.01102 -0.00818
Pb3 0.00017 0.00270 -0.00454

Pb2 moved by 0.01500 0.00000 0.00000; energy -177021.740566
Mn1 0.01451 0.00145 -0.00275
Mn2 0.01438 -0.00166 0.00301
Br1 -0.00006 -0.00009 0.00048
Br2 0.00011 -0.00103 -0.00137
Br3 0.00061 0.00013 -0.00038
Br4 -0.00013 -0.00015 0.00024
Br5 0.00116 0.00304 0.00303
Br6 0.00058 0.00039 0.00027
Br7 0.00089 -0.00219 0.00277
Br8 -0.00170 -0.00139 0.00051
Br9 0.00937 0.00568 -0.00750
Br10 0.00006 0.00101 -0.00036
Br11 -0.00172 0.00141 -0.00056
Br12 -0.00062 -0.00052 -0.00041
Br13 0.00658 -0.00350 0.00571
Br14 0.00124 -0.00301 -0.00310
Br15 0.00642 0.00317 -0.00537
Br16 -0.00010 -0.00098 0.00028
Br17 0.00049 0.00103 0.00138
Br18 0.00045 -0.00003 0.00003
Br19 0.00937 -0.00489 0.00658
Br20 -0.00125 -0.00067 -0.00099
Br21 0.00029 0.00214 -0.00285
Br22 0.00009 0.00020 -0.00030
Br23 -0.00215 0.00073 0.00097
Br24 -0.00048 0.00021 0.00005
Sr1 -0.00022 -0.00005 0.00002
Sr2 -0.00023 0.00000 0.00004
Cs1 -0.00145 -0.00101 -0.00127
Cs2 -0.00196 0.00158 0.00113
Cs3 0.00531 -0.00113 -0.00086
Cs4 0.00484 0.00114 0.00088
Cs5 -0.00167 -0.00159 -0.00108
Cs6 -0.00217 0.00096 0.00130
Cs7 0.00053 -0.00078 -0.00049
Cs8 -0.00004 0.00079 0.00048
Hg1 -0.00230 0.00000 0.00000
Pb1 0.00085 -0.00159 -0.00072
Pb2 -0.06070 -0.00035 0.00046
Pb3 0.00078 0.00158 0.00075

Pb2 moved by 0.00001 0.01500 0.00002; energy -177021.740457
Mn1 0.00022 0.00655 -0.00928
Mn2 0.00009 0.00347 -0.00358
Br1 0.00045 -0.00041 0.00071
Br2 -0.00019 -0.00509 -0.00322
Br3 -0.00075 -0.00242 0.00304
Br4 0.00098 -0.00290 0.00115
Br5 -0.00004 0.01951 0.01298
Br6 0.00194 0.00089 -0.00141
Br7 0.00140 -0.00249 0.00298
Br8 -0.00006 0.00112 0.00289
Br9 0.00832 0.00684 -0.00602
Br10 -0.00108 0.00210 -0.00234
Br11 -0.00008 0.00393 0.00184
Br12 0.00073 -0.00001 -0.00209
Br13 -0.00814 0.00618 -0.00517
Br14 0.00005 0.01209 0.00578
Br15 0.00584 0.00472 -0.00434
Br16 -0.00123 0.00012 -0.00169
Br17 0.00019 -0.00299 -0.00044
Br18 -0.00093 -0.00216 0.00069
Br19 -0.00586 0.00520 -0.00477
Br20 0.00047 -0.00317 -0.00108
Br21 -0.00108 -0.00043 0.00059
Br22 0.00119 -0.00254 0.00060
Br23 -0.00043 -0.00173 0.00089
Br24 -0.00187 -0.00193 0.00072
Sr1 0.00079 -0.00448 0.00183
Sr2 -0.00072 0.00471 -0.00138
Cs1 0.00048 0.00367 -0.00376
Cs2 -0.00028 -0.00101 0.00109
Cs3 0.00029 -0.00334 0.00136
Cs4 -0.00018 -0.00099 0.00315
Cs5 0.00001 -0.00421 -0.00113
Cs6 -0.00024 0.00562 -0.00114
Cs7 0.00027 0.00055 -0.00093
Cs8 -0.00030 0.00213 0.00004
Hg1 -0.00005 0.00509 -0.00097
Pb1 0.00010 0.00998 0.00681
Pb2 -0.00035 -0.07522 -0.00262
Pb3 0.00002 0.01303 0.00820

Pb2 moved by 0.00001 0.00520 0.01407; energy -177021.740458
Mn1 -0.00005 -0.00289 0.00411
Mn2 -0.00018 -0.00596 0.00982
Br1 -0.00142 0.00230 -0.00314
Br2 -0.00019 -0.00413 -0.00451
Br3 0.00110 0.00024 -0.00075
Br4 0.00105 -0.00170 0.00198
Br5 -0.00008 0.01812 0.01484
Br6 0.00199 0.00041 -0.00181
Br7 -0.00047 0.00021 -0.00087
Br8 -0.00001 -0.00237 -0.00178
Br9 -0.00591 -0.00173 0.00649
Br10 -0.00101 0.00087 -0.00315
Br11 -0.00004 0.00045 -0.00281
Br12 0.00078 -0.00050 -0.00249
Br13 0.00592 -0.00211 0.00697
Br14 0.00001 0.01060 0.00781
Br15 -0.00839 -0.00396 0.00809
Br16 -0.00116 -0.00111 -0.00251
Br17 0.00019 -0.00202 -0.00173
Br18 -0.00085 -0.00160 0.00098
Br19 0.00821 -0.00321 0.00730
Br20 0.00053 0.00240 0.00062
Br21 0.00076 0.00223 -0.00320
Br22 0.00126 -0.00133 0.00144
Br23 -0.00038 0.00382 0.00259
Br24 -0.00180 -0.00137 0.00101
Sr1 0.00071 0.00037 0.00488
Sr2 -0.00080 0.00015 -0.00481
Cs1 0.00048 -0.00191 -0.00378
Cs2 -0.00027 0.00094 0.00626
Cs3 0.00020 0.00021 -0.00371
Cs4 -0.00027 0.00255 -0.00190
Cs5 0.00002 -0.00227 0.00410
Cs6 -0.00024 0.00008 -0.00118
Cs7 0.00031 -0.00075 0.00092
Cs8 -0.00027 0.00083 0.00190
Hg1 0.00002 0.00083 0.00507
Pb1 0.00002 0.00934 0.00755
Pb2 0.00027 -0.02844 -0.06952
Pb3 -0.00006 0.01240 0.00893
```

The force constants are Φ(iα, jβ) = −ΔF(jβ)/Δu(iα), with the forces at rest taken off. In the first cell the force on Mn1 changes by -0.06063 eV/Å along its shift, so its spring that way is 0.06063/0.015 = 4.042 eV/Å² from this one sense. The two senses are averaged, and symmetry supplies the other atoms.

An exact Φ is symmetric, and each row sums to zero over the atoms, since moving the whole crystal costs nothing. The raw one is asymmetric by 7.1e-05 eV/Å² in root mean square and 0.0013 at most, and its sums miss zero by up to 0.0015. Both faults were taken out. That repair, weighted by the masses and applied to a mode's eigenvector, measures the mode's noise, which is taken as no less than the root-mean-square asymmetry divided by the mode's mean mass, weighted by the squared displacements. For the lowest mode its size is 2.99e-06 eV/Å²/amu, which is worth 521.47 × √2.99e-06 = 0.9 cm⁻¹. A mode whose frequency is under its own noise can't be told from zero.

Each site's own block of Φ gives the springs that hold it when all other atoms stand still, and the frequencies at which it would rattle alone:

| Site | Atoms | Principal springs (eV/Å²) | Lone frequencies (cm⁻¹) |
| --- | --- | --- | --- |
| Mn1 | 2 | 4.04 4.06 4.40 | 141 142 148 |
| Br1 | 2 | 1.25 1.29 4.56 | 65 66 125 |
| Br2 | 2 | 0.69 0.77 6.64 | 49 51 150 |
| Br3 | 2 | 1.28 1.31 4.51 | 66 67 124 |
| Br4 | 2 | 0.90 1.45 5.21 | 55 70 133 |
| Br5 | 2 | 0.48 0.50 5.70 | 40 41 139 |
| Br6 | 2 | 0.89 1.43 5.18 | 55 70 133 |
| Br8 | 2 | 0.89 0.93 5.12 | 55 56 132 |
| Br9 | 2 | 1.10 1.12 4.96 | 61 62 130 |
| Br10 | 2 | 0.90 1.45 5.20 | 55 70 133 |
| Br13 | 2 | 1.11 1.15 4.89 | 62 62 129 |
| Br18 | 2 | 0.89 1.43 5.18 | 55 70 133 |
| Br20 | 2 | 0.88 0.93 5.12 | 55 56 132 |
| Sr1 | 1 | 4.23 5.60 5.92 | 115 132 136 |
| Sr2 | 1 | 4.21 5.61 5.92 | 114 132 136 |
| Cs1 | 2 | 0.70 0.99 1.44 | 38 45 54 |
| Cs2 | 2 | 0.70 0.99 1.44 | 38 45 54 |
| Cs3 | 2 | 0.67 0.95 1.37 | 37 44 53 |
| Cs7 | 2 | 0.75 1.04 1.52 | 39 46 56 |
| Hg1 | 1 | 1.95 2.48 10.27 | 51 58 118 |
| Pb1 | 2 | 4.30 4.71 4.91 | 75 79 80 |
| Pb2 | 1 | 4.04 4.77 5.13 | 73 79 82 |

#### The modes

Dividing Φ by the square roots of the two masses gives the dynamical matrix, whose eigenvalues are the squared frequencies. Three are the crystal's rigid translations, which leaves 117 optical modes. The matrix was first split by the point group's representations, so that each mode has a label however close two frequencies lie. By symmetry the optical modes are 54Ag, allowed in Raman spectra alone; 63Au, allowed in infrared spectra alone.

For the highest mode the eigenvalue is 0.1388 eV/Å²/amu, and 521.47 × √0.1388 = 194.3 cm⁻¹. These are transverse frequencies, without the field of a long polar wave. The number of atoms that take part is the inverse of the sum of the squares of their shares of the kinetic energy.

| Mode | cm⁻¹ | THz | Symmetry | Allowed in | Atoms taking part | Kinetic energy and motion |
| --- | --- | --- | --- | --- | --- | --- |
| 1 | 13.9 | 0.42 | Ag | Raman | 20.4 | Br 88% |
| 2 | 14.4 | 0.43 | Ag | Raman | 21.4 | Br 88% |
| 3 | 24.1 | 0.72 | Au | infrared | 19.7 | Br 59%, Cs 29% |
| 4 | 24.7 | 0.74 | Au | infrared | 26.3 | Br 66%, Cs 28% |
| 5 | 25.1 | 0.75 | Ag | Raman | 18.2 | Br 55%, Cs 26%, Pb 19% |
| 6 | 25.2 | 0.76 | Au | infrared | 21.7 | Br 49%, Cs 25%, Pb 18% |
| 7 | 25.9 | 0.78 | Au | infrared | 19.6 | Br 50%, Cs 28% |
| 8 | 28.2 | 0.85 | Ag | Raman | 19.8 | Br 51%, Cs 47% |
| 9 | 28.7 | 0.86 | Au | infrared | 11.1 | Br 63%, Cs 34% |
| 10 | 29.4 | 0.88 | Ag | Raman | 18.2 | Br 52%, Cs 41% |
| 11 | 29.9 | 0.90 | Au | infrared | 16.2 | Cs 53%, Br 47% |
| 12 | 30.2 | 0.90 | Au | infrared | 16.5 | Cs 49%, Br 45% |
| 13 | 31.4 | 0.94 | Au | infrared | 16.0 | Br 55%, Cs 38% |
| 14 | 31.5 | 0.94 | Ag | Raman | 7.2 | Cs 74%, Br 25% |
| 15 | 31.6 | 0.95 | Ag | Raman | 5.2 | Cs 70%, Br 28% |
| 16 | 32.3 | 0.97 | Ag | Raman | 9.0 | Cs 81%, Br 18% |
| 17 | 33.0 | 0.99 | Au | infrared | 13.4 | Br 57%, Cs 42% |
| 18 | 33.9 | 1.02 | Ag | Raman | 10.0 | Cs 65%, Br 22% |
| 19 | 34.1 | 1.02 | Ag | Raman | 20.4 | Br 54%, Cs 45% |
| 20 | 34.3 | 1.03 | Au | infrared | 10.3 | Cs 36%, Hg 25%, Pb 17% |
| 21 | 34.6 | 1.04 | Au | infrared | 13.0 | Cs 36%, Hg 20%, Pb 19% |
| 22 | 35.2 | 1.06 | Ag | Raman | 11.0 | Br 88% |
| 23 | 36.2 | 1.09 | Au | infrared | 18.2 | Br 37%, Pb 28%, Cs 27% |
| 24 | 37.3 | 1.12 | Au | infrared | 20.6 | Cs 38%, Br 35%, Pb 18% |
| 25 | 37.5 | 1.12 | Ag | Raman | 9.9 | Br 79%, Cs 21% |
| 26 | 38.6 | 1.16 | Au | infrared | 17.0 | Cs 39%, Br 27% |
| 27 | 39.6 | 1.19 | Au | infrared | 18.9 | Cs 46%, Br 25% |
| 28 | 39.7 | 1.19 | Au | infrared | 9.6 | Cs 46%, Br 45% |
| 29 | 41.5 | 1.24 | Ag | Raman | 12.0 | Cs 64%, Br 35% |
| 30 | 41.9 | 1.26 | Ag | Raman | 11.5 | Cs 71%, Br 29% |
| 31 | 43.6 | 1.31 | Au | infrared | 7.9 | Br 74%, Cs 15% |
| 32 | 43.9 | 1.32 | Ag | Raman | 16.7 | Br 54%, Cs 41% |
| 33 | 44.0 | 1.32 | Au | infrared | 11.0 | Br 67%, Cs 29% |
| 34 | 45.0 | 1.35 | Ag | Raman | 13.4 | Br 69%, Cs 28% |
| 35 | 47.2 | 1.41 | Au | infrared | 15.9 | Br 63%, Cs 24% |
| 36 | 47.6 | 1.43 | Ag | Raman | 15.5 | Br 87% |
| 37 | 47.6 | 1.43 | Au | infrared | 16.8 | Br 49%, Cs 45% |
| 38 | 48.2 | 1.44 | Au | infrared | 20.8 | Br 71%, Cs 18% |
| 39 | 48.3 | 1.45 | Ag | Raman | 14.3 | Br 69%, Cs 28% |
| 40 | 49.2 | 1.47 | Au | infrared | 14.5 | Br 60%, Cs 22%, Hg 17% |
| 41 | 49.8 | 1.49 | Ag | Raman | 14.6 | Cs 46%, Br 39% |
| 42 | 50.4 | 1.51 | Ag | Raman | 9.3 | Cs 91% |
| 43 | 51.1 | 1.53 | Ag | Raman | 9.2 | Br 69%, Cs 29% |
| 44 | 51.2 | 1.54 | Au | infrared | 12.1 | Br 64%, Cs 25% |
| 45 | 54.0 | 1.62 | Au | infrared | 23.7 | Br 55%, Cs 26% |
| 46 | 54.1 | 1.62 | Au | infrared | 22.4 | Br 56%, Cs 28% |
| 47 | 55.0 | 1.65 | Au | infrared | 22.5 | Br 41%, Cs 30%, Sr 15% |
| 48 | 55.5 | 1.66 | Au | infrared | 16.0 | Cs 47%, Br 43% |
| 49 | 55.7 | 1.67 | Ag | Raman | 16.0 | Br 50%, Cs 31%, Pb 18% |
| 50 | 56.2 | 1.68 | Ag | Raman | 19.3 | Br 59%, Cs 40% |
| 51 | 57.0 | 1.71 | Ag | Raman | 19.1 | Cs 50%, Br 50% |
| 52 | 58.2 | 1.74 | Au | infrared | 13.9 | Br 66%, Pb 19% |
| 53 | 59.0 | 1.77 | Au | infrared | 19.9 | Br 68% |
| 54 | 59.9 | 1.80 | Ag | Raman | 14.2 | Br 85% |
| 55 | 60.1 | 1.80 | Ag | Raman | 12.1 | Br 78% |
| 56 | 60.7 | 1.82 | Au | infrared | 14.8 | Br 92% |
| 57 | 60.7 | 1.82 | Au | infrared | 17.1 | Br 83% |
| 58 | 61.1 | 1.83 | Ag | Raman | 19.9 | Br 79%, Cs 15% |
| 59 | 63.1 | 1.89 | Au | infrared | 11.2 | Br 65%, Pb 22% |
| 60 | 64.7 | 1.94 | Au | infrared | 16.2 | Br 70%, Cs 26% |
| 61 | 65.2 | 1.95 | Au | infrared | 17.2 | Br 57%, Cs 15% |
| 62 | 65.5 | 1.96 | Au | infrared | 6.2 | Br 49%, Pb 36% |
| 63 | 65.5 | 1.96 | Ag | Raman | 18.2 | Br 61%, Pb 24% |
| 64 | 66.2 | 1.99 | Au | infrared | 19.8 | Br 55%, Cs 40% |
| 65 | 66.6 | 2.00 | Ag | Raman | 14.1 | Br 95% |
| 66 | 67.9 | 2.04 | Au | infrared | 9.0 | Br 37%, Hg 23%, Pb 19% |
| 67 | 68.2 | 2.05 | Ag | Raman | 24.0 | Br 74%, Cs 22% |
| 68 | 69.8 | 2.09 | Ag | Raman | 17.4 | Br 68%, Cs 28% |
| 69 | 73.1 | 2.19 | Au | infrared | 19.1 | Br 49%, Cs 31% |
| 70 | 73.2 | 2.20 | Au | infrared | 16.3 | Br 65%, Sr 17% |
| 71 | 73.3 | 2.20 | Ag | Raman | 7.1 | Pb 50%, Br 39% |
| 72 | 75.3 | 2.26 | Au | infrared | 11.9 | Br 98% |
| 73 | 76.3 | 2.29 | Ag | Raman | 5.5 | Pb 52%, Br 47% |
| 74 | 76.7 | 2.30 | Ag | Raman | 12.3 | Br 80%, Cs 19% |
| 75 | 77.7 | 2.33 | Ag | Raman | 8.7 | Br 96% |
| 76 | 78.0 | 2.34 | Ag | Raman | 8.6 | Br 95% |
| 77 | 80.0 | 2.40 | Au | infrared | 10.8 | Br 90% |
| 78 | 80.7 | 2.42 | Au | infrared | 14.8 | Br 85% |
| 79 | 84.5 | 2.53 | Ag | Raman | 9.3 | Br 93% |
| 80 | 88.9 | 2.67 | Ag | Raman | 8.7 | Br 99% |
| 81 | 89.6 | 2.69 | Au | infrared | 10.5 | Br 54%, Sr 35% |
| 82 | 91.2 | 2.74 | Ag | Raman | 6.3 | Br 75%, Pb 24% |
| 83 | 96.0 | 2.88 | Au | infrared | 5.1 | Pb 75% |
| 84 | 96.1 | 2.88 | Ag | Raman | 6.2 | Br 90%; stretches Hg–Br |
| 85 | 98.9 | 2.96 | Au | infrared | 11.1 | Br 87% |
| 86 | 100.3 | 3.01 | Au | infrared | 7.0 | Br 59%, Sr 37% |
| 87 | 100.9 | 3.02 | Ag | Raman | 12.2 | Br 93% |
| 88 | 107.0 | 3.21 | Ag | Raman | 7.9 | Br 62%, Mn 37% |
| 89 | 107.5 | 3.22 | Au | infrared | 6.7 | Br 70%, Sr 28% |
| 90 | 108.0 | 3.24 | Au | infrared | 7.0 | Br 43%, Pb 43% |
| 91 | 108.1 | 3.24 | Au | infrared | 7.0 | Pb 43%, Br 43% |
| 92 | 118.4 | 3.55 | Au | infrared | 9.8 | Br 64%, Mn 16% |
| 93 | 118.7 | 3.56 | Au | infrared | 9.6 | Br 64%, Mn 15% |
| 94 | 119.8 | 3.59 | Ag | Raman | 6.3 | Br 75%, Mn 24% |
| 95 | 121.4 | 3.64 | Ag | Raman | 9.8 | Br 85% |
| 96 | 122.0 | 3.66 | Ag | Raman | 11.7 | Br 71%, Mn 28% |
| 97 | 123.4 | 3.70 | Au | infrared | 9.9 | Br 62%, Sr 30% |
| 98 | 126.8 | 3.80 | Au | infrared | 3.4 | Br 79% |
| 99 | 133.7 | 4.01 | Ag | Raman | 10.8 | Br 78%, Mn 18% |
| 100 | 137.3 | 4.12 | Ag | Raman | 8.0 | Br 100% |
| 101 | 138.5 | 4.15 | Ag | Raman | 14.0 | Br 72%, Mn 15% |
| 102 | 142.3 | 4.27 | Au | infrared | 5.5 | Sr 55%, Br 26%, Mn 18% |
| 103 | 156.5 | 4.69 | Au | infrared | 5.2 | Mn 60%, Br 31%; stretches Mn–Br |
| 104 | 156.6 | 4.70 | Au | infrared | 4.9 | Sr 59%, Br 37% |
| 105 | 156.7 | 4.70 | Ag | Raman | 14.7 | Br 99% |
| 106 | 156.9 | 4.70 | Au | infrared | 4.4 | Sr 62%, Br 37% |
| 107 | 157.2 | 4.71 | Ag | Raman | 4.7 | Mn 62%, Br 38%; stretches Mn–Br |
| 108 | 158.8 | 4.76 | Au | infrared | 3.9 | Mn 70%, Br 28%; stretches Mn–Br |
| 109 | 160.6 | 4.81 | Au | infrared | 4.7 | Mn 59%, Br 41%; stretches Mn–Br |
| 110 | 162.2 | 4.86 | Ag | Raman | 16.6 | Br 98% |
| 111 | 167.1 | 5.01 | Au | infrared | 6.6 | Br 51%, Sr 49% |
| 112 | 171.6 | 5.14 | Ag | Raman | 13.8 | Br 99% |
| 113 | 173.6 | 5.20 | Au | infrared | 16.0 | Br 78% |
| 114 | 177.0 | 5.31 | Ag | Raman | 8.2 | Br 53%, Mn 42%; stretches Mn–Br |
| 115 | 177.1 | 5.31 | Au | infrared | 10.1 | Br 58%, Sr 31% |
| 116 | 189.9 | 5.69 | Ag | Raman | 8.6 | Br 55%, Mn 43%; stretches Mn–Br |
| 117 | 194.3 | 5.82 | Au | infrared | 6.9 | Br 67%, Hg 19%; stretches Hg–Br |

The eigenvectors of the lowest and highest modes follow, weighted by mass and of unit length, with one partner of any degenerate set:

| Atom | 14 cm⁻¹ (Ag) | 14 cm⁻¹ (Ag) | 24 cm⁻¹ (Au) | 190 cm⁻¹ (Ag) | 194 cm⁻¹ (Au) |
| --- | --- | --- | --- | --- | --- |
| Mn1 | 0.000 -0.002 -0.001 | 0.000 0.004 0.003 | -0.008 0.032 -0.047 | 0.007 0.265 -0.379 | 0.000 0.009 0.006 |
| Mn2 | 0.000 0.002 0.001 | 0.000 -0.004 -0.003 | -0.008 0.032 -0.047 | -0.007 -0.265 0.379 | 0.000 0.009 0.006 |
| Br1 | -0.002 0.153 0.108 | 0.000 0.084 0.059 | -0.068 0.054 -0.030 | -0.151 0.087 -0.125 | 0.000 0.009 0.006 |
| Br2 | -0.060 0.100 -0.143 | -0.193 -0.035 0.050 | -0.076 0.075 -0.088 | 0.000 -0.180 -0.125 | 0.000 -0.382 -0.266 |
| Br3 | 0.002 -0.082 -0.054 | 0.000 0.162 0.113 | -0.066 0.093 -0.075 | -0.151 -0.087 0.125 | 0.000 0.008 0.006 |
| Br4 | -0.002 -0.151 -0.084 | 0.001 -0.092 -0.063 | -0.034 -0.226 -0.014 | -0.011 0.005 -0.012 | 0.101 -0.058 0.090 |
| Br5 | 0.042 -0.181 0.260 | 0.300 0.027 -0.040 | 0.159 -0.152 0.210 | 0.000 -0.169 -0.118 | 0.000 0.141 0.099 |
| Br6 | -0.015 0.091 0.058 | 0.023 -0.142 -0.092 | 0.007 -0.011 0.058 | -0.012 -0.016 0.001 | 0.095 0.069 -0.090 |
| Br7 | 0.002 -0.153 -0.108 | 0.000 -0.084 -0.059 | -0.068 0.054 -0.030 | 0.151 -0.087 0.125 | 0.000 0.009 0.006 |
| Br8 | 0.063 -0.125 0.189 | 0.227 0.038 -0.051 | -0.012 0.079 -0.054 | 0.000 -0.007 0.002 | 0.000 0.004 -0.006 |
| Br9 | -0.002 0.111 0.076 | -0.001 -0.173 -0.121 | 0.047 -0.021 -0.033 | -0.149 -0.089 0.127 | 0.000 0.003 0.002 |
| Br10 | -0.004 0.133 0.116 | 0.001 0.090 0.064 | -0.084 0.086 0.233 | 0.010 -0.010 0.009 | -0.101 0.065 -0.085 |
| Br11 | -0.063 0.125 -0.189 | -0.227 -0.038 0.051 | -0.012 0.079 -0.054 | 0.000 0.007 -0.002 | 0.000 0.004 -0.006 |
| Br12 | 0.015 -0.091 -0.058 | -0.023 0.142 0.092 | 0.007 -0.011 0.058 | 0.012 0.016 -0.001 | 0.095 0.069 -0.090 |
| Br13 | -0.003 0.174 0.125 | -0.001 0.107 0.075 | 0.065 0.013 -0.067 | 0.145 -0.086 0.123 | 0.000 0.003 0.002 |
| Br14 | -0.042 0.181 -0.260 | -0.300 -0.027 0.040 | 0.159 -0.152 0.210 | 0.000 0.169 0.118 | 0.000 0.141 0.099 |
| Br15 | 0.002 -0.111 -0.076 | 0.001 0.173 0.121 | 0.047 -0.021 -0.033 | 0.149 0.089 -0.127 | 0.000 0.003 0.002 |
| Br16 | 0.004 -0.133 -0.116 | -0.001 -0.090 -0.064 | -0.084 0.086 0.233 | -0.010 0.010 -0.009 | -0.101 0.065 -0.085 |
| Br17 | 0.060 -0.100 0.143 | 0.193 0.035 -0.050 | -0.076 0.075 -0.088 | 0.000 0.180 0.125 | 0.000 -0.382 -0.266 |
| Br18 | 0.014 0.086 0.064 | -0.023 -0.135 -0.101 | 0.021 -0.079 0.053 | -0.012 0.004 0.015 | -0.095 -0.060 0.096 |
| Br19 | 0.003 -0.174 -0.125 | 0.001 -0.107 -0.075 | 0.065 0.013 -0.067 | -0.145 0.086 -0.123 | 0.000 0.003 0.002 |
| Br20 | 0.062 -0.133 0.181 | 0.227 0.034 -0.053 | -0.012 -0.031 -0.018 | 0.000 -0.001 -0.008 | 0.000 -0.005 0.006 |
| Br21 | -0.002 0.082 0.054 | 0.000 -0.162 -0.113 | -0.066 0.093 -0.075 | 0.151 0.087 -0.125 | 0.000 0.008 0.006 |
| Br22 | 0.002 0.151 0.084 | -0.001 0.092 0.063 | -0.034 -0.226 -0.014 | 0.011 -0.005 0.012 | 0.101 -0.058 0.090 |
| Br23 | -0.062 0.133 -0.181 | -0.227 -0.034 0.053 | -0.012 -0.031 -0.018 | 0.000 0.001 0.008 | 0.000 -0.005 0.006 |
| Br24 | -0.014 -0.086 -0.064 | 0.023 0.135 0.101 | 0.021 -0.079 0.053 | 0.012 -0.004 -0.015 | -0.095 -0.060 0.096 |
| Sr1 | 0.000 0.000 0.000 | 0.000 0.000 0.000 | -0.030 0.008 0.044 | 0.000 0.000 0.000 | 0.059 -0.147 0.197 |
| Sr2 | 0.000 0.000 0.000 | 0.000 0.000 0.000 | -0.012 -0.068 0.041 | 0.000 0.000 0.000 | -0.060 0.133 -0.208 |
| Cs1 | 0.097 0.060 -0.072 | 0.098 0.030 -0.032 | -0.067 -0.112 -0.095 | 0.000 0.017 -0.023 | 0.002 0.011 -0.015 |
| Cs2 | -0.096 -0.053 0.089 | -0.099 -0.022 0.038 | -0.116 0.175 0.026 | 0.000 0.015 -0.023 | -0.002 -0.010 0.015 |
| Cs3 | 0.049 -0.044 0.062 | -0.069 0.050 -0.074 | 0.238 0.007 -0.081 | 0.000 0.021 0.015 | 0.000 -0.013 -0.009 |
| Cs4 | -0.049 0.044 -0.062 | 0.069 -0.050 0.074 | 0.238 0.007 -0.081 | 0.000 -0.021 -0.015 | 0.000 -0.013 -0.009 |
| Cs5 | 0.096 0.053 -0.089 | 0.099 0.022 -0.038 | -0.116 0.175 0.026 | 0.000 -0.015 0.023 | -0.002 -0.010 0.015 |
| Cs6 | -0.097 -0.060 0.072 | -0.098 -0.030 0.032 | -0.067 -0.112 -0.095 | 0.000 -0.017 0.023 | 0.002 0.011 -0.015 |
| Cs7 | 0.041 -0.062 0.088 | -0.105 0.063 -0.092 | -0.091 0.057 -0.030 | 0.000 -0.020 -0.014 | 0.000 0.013 0.009 |
| Cs8 | -0.041 0.062 -0.088 | 0.105 -0.063 0.092 | -0.091 0.057 -0.030 | 0.000 0.020 0.014 | 0.000 0.013 0.009 |
| Hg1 | 0.000 0.000 0.000 | 0.000 0.000 0.000 | -0.023 0.129 -0.152 | 0.000 0.000 0.000 | 0.000 0.361 0.250 |
| Pb1 | -0.004 -0.017 0.029 | 0.034 0.007 -0.010 | 0.036 -0.084 0.119 | 0.000 0.081 0.057 | 0.000 -0.016 -0.011 |
| Pb2 | 0.000 0.000 0.000 | 0.000 0.000 0.000 | 0.111 -0.008 -0.027 | 0.000 0.000 0.000 | 0.000 -0.072 -0.050 |
| Pb3 | 0.004 0.017 -0.029 | -0.034 -0.007 0.010 | 0.036 -0.084 0.119 | 0.000 -0.081 -0.057 | 0.000 -0.016 -0.011 |

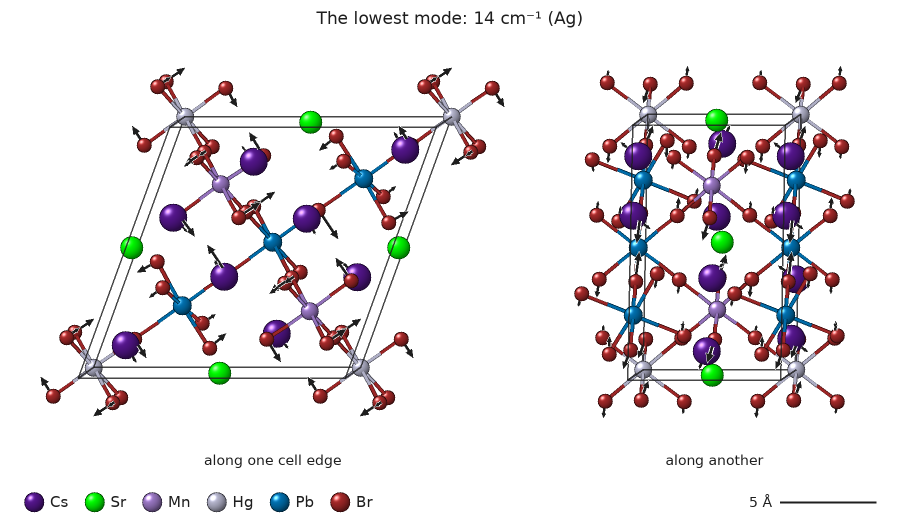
The lowest mode of ordering F2-1 (P-1), at 14 cm⁻¹ (Ag). Its kinetic energy and motion: Br 88%. The arrows give the atoms' displacements, much enlarged and seen along two edges of the cell. Those under 15% of the largest are left out.

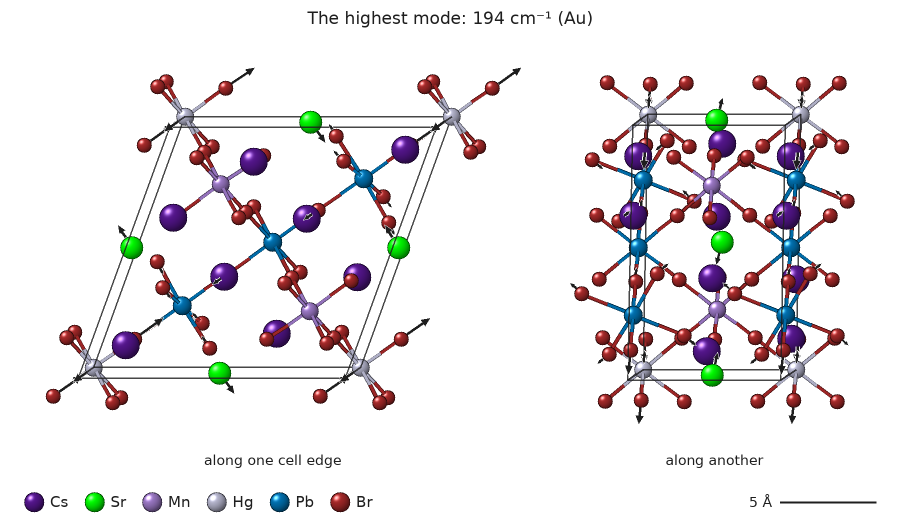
The highest mode of ordering F2-1 (P-1), at 194 cm⁻¹ (Au). Its kinetic energy and motion: Br 67%, Hg 19%; stretches Hg–Br. The arrows give the atoms' displacements, much enlarged and seen along two edges of the cell. Those under 15% of the largest are left out.

#### Convergence and error bars

To test the settings, a mode was frozen in, by 0.03 Å for the atom that moves most, in both senses. The table has its normal coordinate Q in Å √amu, and the returned forces projected on it, in eV/(Å √amu). The frequency is 521.47 times the root of (F₋ − F₊)/2Q.

| Mode | k-mesh | Cutoff (eV) | Q | F₊ | F₋ | cm⁻¹ |
| --- | --- | --- | --- | --- | --- | --- |
| 44 cm⁻¹ (Au) | 4×3×3 | 500 | 0.57970 | -0.004053 | 0.004053 | 43.60 |
| 44 cm⁻¹ (Au) | 6×4×4 | 500 | 0.57970 | -0.004053 | 0.004053 | 43.60 |
| 44 cm⁻¹ (Au) | 4×3×3 | 650 | 0.57970 | -0.004063 | 0.004063 | 43.65 |
| 194 cm⁻¹ (Au) | 4×3×3 | 500 | 0.57631 | -0.080264 | 0.080264 | 194.61 |
| 194 cm⁻¹ (Au) | 6×4×4 | 500 | 0.57631 | -0.080264 | 0.080264 | 194.61 |
| 194 cm⁻¹ (Au) | 4×3×3 | 650 | 0.57631 | -0.080243 | 0.080243 | 194.58 |

So the mode at 44 cm⁻¹ (Au) moves by 0.00 for the finer mesh, 0.05 for the higher cutoff, 0.03 for freezing the mode in place of single atoms and 0.01 for the noise in the force constants, which add in quadrature to ±0.1 cm⁻¹.

So the mode at 194 cm⁻¹ (Au) moves by 0.00 for the finer mesh, 0.03 for the higher cutoff, 0.33 for freezing the mode in place of single atoms and 0.00 for the noise in the force constants, which add in quadrature to ±0.4 cm⁻¹.

The error bars are numerical, and rounded up. They leave out the functional's own error, which is usually the larger, and all effects of temperature.

#### Against the learned potential

The search for structures calculated the same modes in its learned interatomic potential, which is neither PET-MAD nor PET-OMat, and returned the frequencies in the last column.

| Place | DFT (cm⁻¹) | Potential (cm⁻¹) |
| --- | --- | --- |
| 1 | 14 | 8 |
| 2 | 14 | 8 |
| 3 | 24 | 22 |
| 4 | 25 | 24 |
| 5 | 25 | 25 |
| 6 | 25 | 25 |
| 7 | 26 | 25 |
| 8 | 28 | 27 |
| 9 | 29 | 27 |
| 10 | 29 | 29 |
| 11 | 30 | 29 |
| 12 | 30 | 29 |
| 13 | 31 | 30 |
| 14 | 31 | 31 |
| 15 | 32 | 31 |
| 16 | 32 | 31 |
| 17 | 33 | 32 |
| 18 | 34 | 32 |
| 19 | 34 | 33 |
| 20 | 34 | 33 |
| 21 | 35 | 34 |
| 22 | 35 | 34 |
| 23 | 36 | 35 |
| 24 | 37 | 36 |
| 25 | 37 | 38 |
| 26 | 39 | 38 |
| 27 | 40 | 39 |
| 28 | 40 | 39 |
| 29 | 41 | 40 |
| 30 | 42 | 41 |
| 31 | 44 | 42 |
| 32 | 44 | 43 |
| 33 | 44 | 43 |
| 34 | 45 | 44 |
| 35 | 47 | 45 |
| 36 | 48 | 46 |
| 37 | 48 | 46 |
| 38 | 48 | 46 |
| 39 | 48 | 47 |
| 40 | 49 | 48 |
| 41 | 50 | 49 |
| 42 | 50 | 51 |
| 43 | 51 | 51 |
| 44 | 51 | 51 |
| 45 | 54 | 54 |
| 46 | 54 | 54 |
| 47 | 55 | 55 |
| 48 | 55 | 55 |
| 49 | 56 | 56 |
| 50 | 56 | 56 |
| 51 | 57 | 57 |
| 52 | 58 | 58 |
| 53 | 59 | 58 |
| 54 | 60 | 59 |
| 55 | 60 | 60 |
| 56 | 61 | 60 |
| 57 | 61 | 60 |
| 58 | 61 | 61 |
| 59 | 63 | 63 |
| 60 | 65 | 64 |
| 61 | 65 | 65 |
| 62 | 65 | 65 |
| 63 | 65 | 66 |
| 64 | 66 | 66 |
| 65 | 67 | 66 |
| 66 | 68 | 68 |
| 67 | 68 | 68 |
| 68 | 70 | 69 |
| 69 | 73 | 74 |
| 70 | 73 | 74 |
| 71 | 73 | 74 |
| 72 | 75 | 75 |
| 73 | 76 | 76 |
| 74 | 77 | 77 |
| 75 | 78 | 78 |
| 76 | 78 | 78 |
| 77 | 80 | 81 |
| 78 | 81 | 82 |
| 79 | 84 | 85 |
| 80 | 89 | 90 |
| 81 | 90 | 91 |
| 82 | 91 | 92 |
| 83 | 96 | 93 |
| 84 | 96 | 98 |
| 85 | 99 | 98 |
| 86 | 100 | 102 |
| 87 | 101 | 103 |
| 88 | 107 | 105 |
| 89 | 107 | 106 |
| 90 | 108 | 109 |
| 91 | 108 | 110 |
| 92 | 118 | 116 |
| 93 | 119 | 118 |
| 94 | 120 | 118 |
| 95 | 121 | 124 |
| 96 | 122 | 125 |
| 97 | 123 | 127 |
| 98 | 127 | 127 |
| 99 | 134 | 137 |
| 100 | 137 | 138 |
| 101 | 138 | 140 |
| 102 | 142 | 149 |
| 103 | 156 | 156 |
| 104 | 157 | 156 |
| 105 | 157 | 159 |
| 106 | 157 | 161 |
| 107 | 157 | 162 |
| 108 | 159 | 163 |
| 109 | 161 | 165 |
| 110 | 162 | 166 |
| 111 | 167 | 168 |
| 112 | 172 | 179 |
| 113 | 174 | 180 |
| 114 | 177 | 181 |
| 115 | 177 | 183 |
| 116 | 190 | 199 |
| 117 | 194 | 216 |

Paired in order of frequency, the learned potential's 117 optical modes differ from DFT's by 3 cm⁻¹ in root mean square, and by 22 at most. Above 100 cm⁻¹ the potential is 2.4% higher at the median. Its lowest is 8 cm⁻¹ and its highest 216. Each method is on its own relaxed cell.

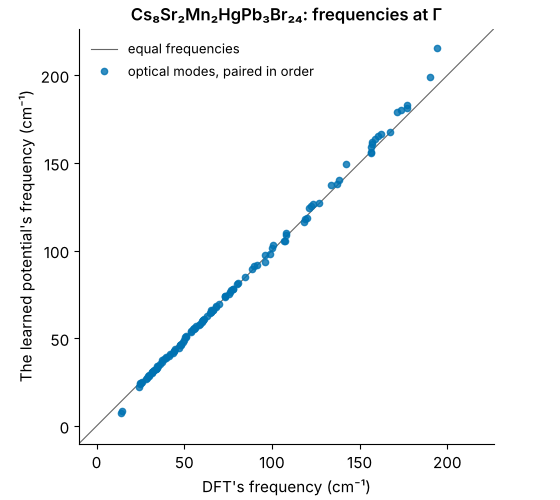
The optical frequencies at Γ of ordering F2-1 (P-1), in the learned potential against DFT, paired in order of frequency and not by symmetry. An imaginary frequency is drawn as negative.

### Ordering F2-6 (P1)

#### The relaxed cell

A calculation with spin can converge on a state that isn't the lowest. With a U, here 2.55 eV on Mn, several fillings of a partly filled shell can each be self-consistent too. So a single point in r²SCAN+rVV10+U came before the relaxation, on a coarse k-mesh and with scf.lower_state_search set to standard. At that setting our DFT code can try other magnetic orders of the same cell and keep a lower one. It doesn't always try any, and no setting proves that a state is the lowest.

That run ended at an energy of -177021.5795 eV, with a net moment of 10.00 μB in its cell. The magnetic atoms kept the relative signs that they started with. The relaxed cell has a net moment of 10.00 μB, with parallel moments on 2 Mn. The table has each atom that was given a starting moment or ended either run with at least 0.3 μB. These moments needn't add up to the cell's.

| Atom | Start (μB) | After the single point (μB) | Relaxed (μB) |
|---|---:|---:|---:|
| Mn1 | 4.35 | 4.55 | 4.56 |
| Mn2 | 4.35 | 4.56 | 4.58 |

Frequencies are curvatures of the energy at its minimum, and a low one moves a lot with a small error in the structure. So the cell and the atoms were relaxed again with the settings that give the forces: r²SCAN+rVV10 with a Hubbard U of 2.55 eV on Mn in our DFT code, with projector-augmented waves up to 500 eV and a mesh of 4×3×3 k-points through Γ. All the runs here are without spin–orbit coupling. Our DFT code's steps follow, between which the energy can also shift slightly as the basis follows the cell. The aim was forces under 0.004 eV/Å and stresses under 0.01 GPa.

| Step | Energy above the lowest (meV/atom) | Largest force component (eV/Å) | Pressure (GPa) |
| --- | --- | --- | --- |
| 1 | 0.406 | 0.1080 | 0.058 |
| 2 | 0.079 | 0.0234 | 0.035 |
| 3 | 0.059 | 0.0136 | 0.004 |
| 4 | 0.047 | 0.0115 | -0.013 |
| 5 | 0.027 | 0.0145 | 0.003 |
| 6 | 0.023 | 0.0097 | -0.002 |
| 7 | 0.019 | 0.0045 | 0.000 |
| 8 | 0.016 | 0.0048 | -0.001 |
| 9 | 0.013 | 0.0054 | 0.002 |
| 10 | 0.012 | 0.0050 | 0.002 |
| 11 | 0.011 | 0.0037 | 0.001 |
| 12 | 0.011 | 0.0029 | -0.001 |
| 13 | 0.000 | 0.0029 | 0.000 |

The volume went from 36.621 to 36.711 Å³ per atom. The total energy at rest is -4425.5407 eV per atom, which compares only with runs of the same build and settings and the same U. The space group is P1 and the point group 1. The gap on this mesh is 1.74 eV. The primitive cell that it returned, averaged over that symmetry, has these vectors, as rows in Å. They fix the Cartesian axes x, y and z of every tensor below:

```
 7.9159  -0.0035   0.0085
 0.0562  14.0425  -0.0103
 0.0332   5.0154  13.2067
```

| Atom | Fractional coordinates in the primitive cell | Moment (μB) |
| --- | --- | --- |
| Mn1 | 0.50032 0.24989 0.74956 | 4.56 |
| Mn2 | 0.00048 0.24959 0.25046 | 4.58 |
| Br1 | 0.30882 0.12426 0.89505 | 0.01 |
| Br2 | 0.00742 0.13117 0.13507 | 0.01 |
| Br3 | 0.24138 0.86192 0.13349 | 0.00 |
| Br4 | 0.18820 0.39284 0.11170 | 0.01 |
| Br5 | 0.99314 0.36739 0.36638 | 0.01 |
| Br6 | 0.28589 0.16218 0.34238 | 0.01 |
| Br7 | 0.73299 0.88138 0.11808 | 0.00 |
| Br8 | 0.49929 0.87501 0.36850 | 0.00 |
| Br9 | 0.75809 0.63682 0.36493 | 0.00 |
| Br10 | 0.81042 0.10688 0.38973 | 0.01 |
| Br11 | 0.48624 0.12243 0.64228 | 0.01 |
| Br12 | 0.67043 0.83999 0.65994 | 0.00 |
| Br13 | 0.26637 0.61876 0.38082 | 0.00 |
| Br14 | 0.98461 0.60822 0.63542 | 0.00 |
| Br15 | 0.22337 0.34690 0.65325 | 0.01 |
| Br16 | 0.16733 0.90768 0.57811 | 0.00 |
| Br17 | 0.01351 0.89133 0.86471 | 0.00 |
| Br18 | 0.32828 0.65863 0.84100 | 0.00 |
| Br19 | 0.69013 0.37575 0.60336 | 0.01 |
| Br20 | 0.51547 0.37801 0.85708 | 0.01 |
| Br21 | 0.77693 0.15396 0.84708 | 0.01 |
| Br22 | 0.82983 0.59106 0.92269 | 0.00 |
| Br23 | 0.50146 0.62536 0.12867 | 0.00 |
| Br24 | 0.71525 0.33755 0.15795 | 0.01 |
| Sr1 | 0.49548 0.00653 0.49813 | 0.01 |
| Sr2 | 0.99874 0.74987 0.74992 | 0.00 |
| Cs1 | 0.00616 0.62558 0.14280 | 0.00 |
| Cs2 | 0.99470 0.87281 0.35696 | 0.00 |
| Cs3 | 0.49109 0.38524 0.36455 | 0.00 |
| Cs4 | 0.49340 0.61631 0.61313 | 0.00 |
| Cs5 | 0.99145 0.13272 0.61992 | 0.00 |
| Cs6 | 0.01100 0.36737 0.88200 | 0.00 |
| Cs7 | 0.50576 0.88258 0.88721 | 0.00 |
| Cs8 | 0.50806 0.11802 0.13139 | 0.00 |
| Hg1 | 0.50000 0.74974 0.24935 | 0.00 |
| Pb1 | 0.50537 0.49401 0.00140 | 0.01 |
| Pb2 | 0.00493 0.01228 0.99671 | 0.01 |
| Pb3 | 0.99469 0.48735 0.50343 | 0.01 |

The spins are collinear and parallel, with 10.0 μB in the cell: parallel moments on 2 Mn; the magnetic calculations found this polymorph's lowest order in another arrangement of its atoms, so it isn't used here.

The U is a setting of these runs; the magnetic calculations give 2.91 eV on Mn for this polymorph, calculated by linear response. A U belongs to its program's projectors, so this one is our DFT code's alone.

#### Displaced cells and force constants

Each atom that symmetry doesn't relate to an earlier one was moved by 0.015 Å, in as many directions as its site's symmetry needs, and in both senses unless symmetry turns one into the other. That takes 240 cells, where there would be 240 without symmetry. Our DFT code returned these energies in eV (at zero smearing) and forces along x, y and z in eV/Å, with the shifts in Å:

```
at rest; energy -177021.629604
Mn1 0.00028 0.00039 0.00010
Mn2 0.00029 0.00057 0.00096
Br1 -0.00040 -0.00010 0.00122
Br2 0.00010 -0.00058 -0.00153
Br3 0.00131 -0.00073 0.00102
Br4 -0.00092 -0.00065 0.00048
Br5 0.00003 0.00069 0.00128
Br6 0.00057 -0.00001 0.00011
Br7 -0.00185 -0.00090 0.00116
Br8 0.00002 -0.00151 -0.00138
Br9 -0.00114 0.00068 -0.00110
Br10 0.00092 -0.00002 -0.00011
Br11 0.00119 -0.00149 -0.00222
Br12 -0.00030 0.00000 0.00008
Br13 0.00178 0.00129 -0.00153
Br14 0.00045 0.00022 -0.00026
Br15 0.00041 -0.00048 0.00107
Br16 -0.00002 0.00044 0.00096
Br17 -0.00032 -0.00072 -0.00049
Br18 -0.00002 -0.00031 0.00015
Br19 0.00049 -0.00022 -0.00069
Br20 -0.00073 -0.00151 0.00088
Br21 -0.00112 0.00082 -0.00071
Br22 -0.00048 -0.00011 -0.00048
Br23 0.00004 -0.00293 -0.00202
Br24 -0.00010 -0.00076 -0.00065
Sr1 -0.00094 0.00169 0.00024
Sr2 0.00003 0.00020 -0.00006
Cs1 -0.00018 0.00032 -0.00014
Cs2 -0.00010 -0.00048 0.00012
Cs3 -0.00008 0.00052 0.00081
Cs4 0.00028 -0.00006 -0.00015
Cs5 0.00017 0.00019 0.00037
Cs6 0.00015 -0.00005 -0.00074
Cs7 -0.00024 -0.00003 -0.00005
Cs8 -0.00022 -0.00027 -0.00040
Hg1 -0.00017 0.00217 0.00157
Pb1 0.00049 0.00291 0.00150
Pb2 -0.00090 0.00107 0.00148
Pb3 0.00121 -0.00024 -0.00084

Mn1 moved by 0.01500 -0.00001 0.00002; energy -177021.629113
Mn1 -0.06579 -0.00036 0.00409
Mn2 0.00027 0.00082 0.00133
Br1 0.00559 0.00488 -0.00883
Br2 -0.00038 -0.00101 -0.00189
Br3 -0.00132 0.00030 -0.00049
Br4 -0.00088 -0.00065 0.00044
Br5 -0.00045 0.00023 0.00092
Br6 0.00051 0.00001 0.00001
Br7 -0.00255 -0.00119 0.00144
Br8 -0.00010 -0.00155 -0.00147
Br9 -0.00381 0.00172 -0.00267
Br10 0.00103 0.00000 -0.00024
Br11 0.00342 -0.00085 -0.00184
Br12 -0.00023 -0.00013 0.00017
Br13 0.00118 0.00107 -0.00133
Br14 -0.00017 0.00083 -0.00010
Br15 0.01326 -0.00441 0.00559
Br16 -0.00002 0.00055 0.00102
Br17 -0.00094 -0.00011 -0.00032
Br18 0.00004 -0.00039 0.00021
Br19 0.00674 0.00506 -0.01152
Br20 0.00131 -0.00118 0.00100
Br21 0.01320 -0.00360 0.00493
Br22 -0.00057 -0.00001 -0.00034
Br23 -0.00006 -0.00316 -0.00224
Br24 -0.00021 -0.00068 -0.00078
Sr1 -0.00054 0.00197 0.00049
Sr2 -0.00018 -0.00025 -0.00043
Cs1 -0.00020 0.00027 -0.00002
Cs2 -0.00012 -0.00053 0.00025
Cs3 -0.00099 0.00029 0.00070
Cs4 -0.00069 0.00007 -0.00007
Cs5 0.00293 0.00038 -0.00034
Cs6 0.00283 0.00014 -0.00147
Cs7 -0.00120 0.00012 -0.00002
Cs8 -0.00118 -0.00049 -0.00051
Hg1 0.00120 0.00184 0.00251
Pb1 0.00110 0.00340 0.00188
Pb2 0.01295 -0.00109 0.00603
Pb3 0.01501 -0.00234 0.00390

Mn1 moved by -0.01500 0.00001 -0.00002; energy -177021.629105
Mn1 0.06636 0.00113 -0.00391
Mn2 0.00032 0.00033 0.00059
Br1 -0.00674 -0.00544 0.01193
Br2 0.00058 -0.00014 -0.00118
Br3 0.00394 -0.00176 0.00253
Br4 -0.00096 -0.00066 0.00051
Br5 0.00052 0.00114 0.00165
Br6 0.00062 -0.00002 0.00020
Br7 -0.00116 -0.00062 0.00087
Br8 0.00014 -0.00149 -0.00129
Br9 0.00153 -0.00035 0.00047
Br10 0.00083 -0.00004 0.00001
Br11 -0.00102 -0.00199 -0.00251
Br12 -0.00037 0.00011 0.00000
Br13 0.00239 0.00152 -0.00174
Br14 0.00107 -0.00041 -0.00043
Br15 -0.01372 0.00407 -0.00432
Br16 -0.00002 0.00032 0.00089
Br17 0.00029 -0.00132 -0.00067
Br18 -0.00008 -0.00024 0.00010
Br19 -0.00543 -0.00516 0.00949
Br20 -0.00278 -0.00197 0.00068
Br21 -0.01415 0.00465 -0.00545
Br22 -0.00039 -0.00021 -0.00063
Br23 0.00015 -0.00268 -0.00180
Br24 0.00001 -0.00084 -0.00051
Sr1 -0.00134 0.00142 0.00000
Sr2 0.00023 0.00065 0.00032
Cs1 -0.00016 0.00037 -0.00026
Cs2 -0.00008 -0.00044 -0.00001
Cs3 0.00084 0.00074 0.00092
Cs4 0.00125 -0.00017 -0.00022
Cs5 -0.00258 -0.00004 0.00106
Cs6 -0.00253 -0.00021 0.00001
Cs7 0.00071 -0.00019 -0.00009
Cs8 0.00074 -0.00004 -0.00028
Hg1 -0.00155 0.00249 0.00063
Pb1 -0.00013 0.00238 0.00108
Pb2 -0.01470 0.00322 -0.00305
Pb3 -0.01265 0.00186 -0.00559

Mn1 moved by 0.00006 0.01500 -0.00001; energy -177021.629194
Mn1 -0.00077 -0.05506 0.01179
Mn2 0.00084 -0.00282 0.00256
Br1 0.00402 0.00520 -0.00590
Br2 -0.00014 0.00093 -0.00074
Br3 0.00297 -0.00251 0.00312
Br4 0.00020 0.00012 -0.00095
Br5 -0.00020 0.00219 0.00195
Br6 -0.00048 0.00070 -0.00161
Br7 -0.00392 -0.00277 0.00363
Br8 0.00003 -0.00327 -0.00185
Br9 -0.00022 -0.00060 0.00032
Br10 0.00203 0.00041 -0.00180
Br11 0.00215 0.01175 0.00296
Br12 0.00058 -0.00249 0.00066
Br13 0.00038 -0.00006 0.00026
Br14 0.00039 -0.00128 -0.00043
Br15 -0.00594 0.00380 -0.00190
Br16 -0.00109 -0.00143 0.00121
Br17 -0.00039 -0.00228 -0.00055
Br18 0.00085 -0.00238 0.00093
Br19 0.00576 0.00541 -0.00894
Br20 0.00029 0.00889 0.00403
Br21 -0.00653 0.00465 -0.00297
Br22 -0.00159 -0.00158 0.00002
Br23 0.00005 -0.00725 -0.00424
Br24 -0.00111 0.00019 -0.00212
Sr1 -0.00111 0.00799 0.00525
Sr2 -0.00054 0.00381 -0.00134
Cs1 -0.00016 0.00109 -0.00039
Cs2 -0.00008 0.00039 -0.00007
Cs3 -0.00038 -0.00125 0.00126
Cs4 0.00025 0.00298 -0.00191
Cs5 0.00021 -0.00130 0.00184
Cs6 0.00015 -0.00167 0.00058
Cs7 -0.00028 0.00324 -0.00219
Cs8 -0.00054 -0.00190 -0.00029
Hg1 -0.00021 0.00639 -0.00038
Pb1 0.00028 0.01226 0.00878
Pb2 0.00117 0.00581 -0.00471
Pb3 0.00308 0.00369 -0.00585

Mn1 moved by -0.00006 -0.01500 0.00001; energy -177021.629182
Mn1 0.00134 0.05593 -0.01151
Mn2 -0.00026 0.00397 -0.00064
Br1 -0.00500 -0.00537 0.00855
Br2 0.00034 -0.00207 -0.00231
Br3 -0.00035 0.00104 -0.00107
Br4 -0.00203 -0.00143 0.00190
Br5 0.00027 -0.00082 0.00061
Br6 0.00162 -0.00071 0.00184
Br7 0.00021 0.00096 -0.00131
Br8 0.00002 0.00026 -0.00089
Br9 -0.00207 0.00197 -0.00253
Br10 -0.00018 -0.00044 0.00158
Br11 0.00016 -0.01602 -0.00830
Br12 -0.00119 0.00248 -0.00050
Br13 0.00320 0.00265 -0.00333
Br14 0.00051 0.00172 -0.00008
Br15 0.00667 -0.00482 0.00398
Br16 0.00106 0.00231 0.00070
Br17 -0.00025 0.00083 -0.00044
Br18 -0.00088 0.00175 -0.00062
Br19 -0.00461 -0.00590 0.00734
Br20 -0.00167 -0.01069 -0.00143
Br21 0.00437 -0.00293 0.00161
Br22 0.00062 0.00135 -0.00099
Br23 0.00004 0.00138 0.00018
Br24 0.00091 -0.00171 0.00082
Sr1 -0.00076 -0.00466 -0.00480
Sr2 0.00060 -0.00341 0.00123
Cs1 -0.00019 -0.00045 0.00012
Cs2 -0.00013 -0.00136 0.00031
Cs3 0.00021 0.00229 0.00036
Cs4 0.00031 -0.00307 0.00159
Cs5 0.00013 0.00169 -0.00109
Cs6 0.00015 0.00156 -0.00206
Cs7 -0.00021 -0.00333 0.00211
Cs8 0.00010 0.00135 -0.00052
Hg1 -0.00014 -0.00206 0.00352
Pb1 0.00069 -0.00640 -0.00576
Pb2 -0.00297 -0.00364 0.00763
Pb3 -0.00067 -0.00420 0.00422

Mn1 moved by 0.00004 0.00533 0.01402; energy -177021.629157
Mn1 0.00366 -0.00842 -0.06083
Mn2 0.00072 0.00110 0.00496
Br1 -0.00739 -0.00510 0.01362
Br2 0.00013 -0.00172 -0.00334
Br3 0.00035 0.00044 -0.00092
Br4 0.00017 -0.00049 -0.00134
Br5 0.00008 -0.00052 -0.00065
Br6 -0.00034 -0.00026 -0.00205
Br7 0.00032 0.00088 -0.00139
Br8 0.00004 -0.00234 -0.00282
Br9 -0.00274 0.00225 -0.00366
Br10 0.00195 -0.00018 -0.00214
Br11 0.00205 0.00919 0.00568
Br12 0.00062 -0.00162 0.00118
Br13 0.00451 0.00345 -0.00470
Br14 0.00049 0.00182 0.00104
Br15 0.00648 -0.00182 0.00563
Br16 -0.00099 -0.00100 0.00137
Br17 -0.00027 0.00084 0.00090
Br18 0.00085 -0.00159 0.00133
Br19 -0.00545 -0.00460 0.01095
Br20 0.00017 0.00670 0.00658
Br21 0.00593 -0.00096 0.00457
Br22 -0.00141 -0.00123 0.00010
Br23 0.00005 -0.00596 -0.00486
Br24 -0.00103 -0.00076 -0.00260
Sr1 -0.00110 0.00735 0.00525
Sr2 -0.00064 0.00035 -0.00341
Cs1 -0.00017 0.00028 0.00088
Cs2 -0.00009 -0.00045 0.00120
Cs3 0.00008 0.00035 0.00421
Cs4 0.00050 -0.00075 -0.00221
Cs5 0.00015 0.00118 -0.00100
Cs6 0.00010 0.00086 -0.00215
Cs7 -0.00003 -0.00050 -0.00244
Cs8 -0.00007 -0.00028 0.00277
Hg1 -0.00039 0.00134 0.00670
Pb1 0.00024 0.01110 0.00863
Pb2 -0.00472 -0.00352 0.00817
Pb3 -0.00284 -0.00541 0.00681

Mn1 moved by -0.00004 -0.00533 -0.01402; energy -177021.629150
Mn1 -0.00313 0.00930 0.06106
Mn2 -0.00014 0.00004 -0.00303
Br1 0.00615 0.00453 -0.01081
Br2 0.00007 0.00057 0.00029
Br3 0.00228 -0.00191 0.00297
Br4 -0.00200 -0.00081 0.00229
Br5 -0.00002 0.00189 0.00321
Br6 0.00148 0.00024 0.00227
Br7 -0.00403 -0.00268 0.00371
Br8 0.00000 -0.00067 0.00007
Br9 0.00045 -0.00088 0.00145
Br10 -0.00011 0.00014 0.00191
Br11 0.00027 -0.01336 -0.01071
Br12 -0.00124 0.00162 -0.00102
Br13 -0.00094 -0.00086 0.00163
Br14 0.00041 -0.00138 -0.00156
Br15 -0.00576 0.00095 -0.00346
Br16 0.00097 0.00188 0.00055
Br17 -0.00037 -0.00229 -0.00189
Br18 -0.00089 0.00095 -0.00103
Br19 0.00687 0.00453 -0.01270
Br20 -0.00156 -0.00860 -0.00426
Br21 -0.00806 0.00251 -0.00602
Br22 0.00044 0.00100 -0.00107
Br23 0.00003 0.00009 0.00081
Br24 0.00082 -0.00075 0.00130
Sr1 -0.00077 -0.00400 -0.00481
Sr2 0.00070 0.00006 0.00330
Cs1 -0.00018 0.00037 -0.00115
Cs2 -0.00012 -0.00052 -0.00096
Cs3 -0.00024 0.00069 -0.00260
Cs4 0.00005 0.00064 0.00190
Cs5 0.00020 -0.00079 0.00175
Cs6 0.00021 -0.00096 0.00067
Cs7 -0.00046 0.00044 0.00235
Cs8 -0.00037 -0.00027 -0.00355
Hg1 0.00005 0.00299 -0.00355
Pb1 0.00074 -0.00526 -0.00562
Pb2 0.00290 0.00568 -0.00522
Pb3 0.00527 0.00490 -0.00847

Mn2 moved by 0.01500 -0.00001 0.00002; energy -177021.629130
Mn1 0.00025 0.00095 0.00036
Mn2 -0.06356 0.00281 -0.00358
Br1 -0.00044 -0.00017 0.00119
Br2 0.00170 -0.00053 -0.00139
Br3 0.00119 -0.00068 0.00091
Br4 0.00306 0.00399 -0.00546
Br5 0.00161 0.00022 0.00109
Br6 0.01946 -0.00558 0.00881
Br7 -0.00181 -0.00080 0.00119
Br8 -0.00070 -0.00091 -0.00132
Br9 -0.00119 0.00067 -0.00117
Br10 0.00567 0.00494 -0.00667
Br11 0.00057 -0.00178 -0.00288
Br12 -0.00089 0.00017 -0.00012
Br13 0.00178 0.00132 -0.00149
Br14 0.00047 0.00023 -0.00024
Br15 0.00037 -0.00046 0.00102
Br16 0.00062 0.00107 0.00013
Br17 -0.00030 -0.00050 -0.00033
Br18 -0.00199 0.00124 -0.00199
Br19 0.00045 -0.00034 -0.00078
Br20 -0.00108 -0.00191 0.00039
Br21 -0.00116 0.00084 -0.00075
Br22 -0.00104 -0.00027 -0.00037
Br23 -0.00049 -0.00232 -0.00172
Br24 0.01460 -0.00404 0.00462
Sr1 0.00710 -0.00082 0.00351
Sr2 0.00015 0.00005 0.00010
Cs1 -0.00103 0.00069 0.00006
Cs2 -0.00107 -0.00021 0.00037
Cs3 0.00289 0.00138 0.00022
Cs4 0.00025 -0.00001 0.00003
Cs5 -0.00096 -0.00010 0.00023
Cs6 -0.00083 -0.00029 -0.00101
Cs7 -0.00028 -0.00022 -0.00004
Cs8 0.00272 0.00020 -0.00122
Hg1 -0.00027 0.00172 0.00130
Pb1 0.01265 -0.00094 0.00660
Pb2 -0.00029 0.00070 0.00125
Pb3 0.00183 -0.00030 -0.00086

Mn2 moved by -0.01500 0.00001 -0.00002; energy -177021.629121
Mn1 0.00030 -0.00016 -0.00016
Mn2 0.06412 -0.00166 0.00549
Br1 -0.00035 -0.00003 0.00125
Br2 -0.00150 -0.00047 -0.00158
Br3 0.00144 -0.00078 0.00113
Br4 -0.00463 -0.00496 0.00595
Br5 -0.00153 0.00101 0.00138
Br6 -0.01680 0.00496 -0.00763
Br7 -0.00189 -0.00101 0.00112
Br8 0.00074 -0.00211 -0.00144
Br9 -0.00110 0.00070 -0.00103
Br10 -0.00407 -0.00530 0.00689
Br11 0.00181 -0.00121 -0.00156
Br12 0.00028 -0.00018 0.00027
Br13 0.00179 0.00127 -0.00158
Br14 0.00043 0.00022 -0.00028
Br15 0.00046 -0.00049 0.00113
Br16 -0.00065 -0.00019 0.00176
Br17 -0.00034 -0.00096 -0.00067
Br18 0.00195 -0.00187 0.00230
Br19 0.00052 -0.00012 -0.00060
Br20 -0.00037 -0.00111 0.00137
Br21 -0.00109 0.00081 -0.00067
Br22 0.00009 0.00005 -0.00060
Br23 0.00058 -0.00355 -0.00233
Br24 -0.01627 0.00311 -0.00684
Sr1 -0.00894 0.00418 -0.00301
Sr2 -0.00009 0.00035 -0.00021
Cs1 0.00068 -0.00004 -0.00033
Cs2 0.00086 -0.00076 -0.00014
Cs3 -0.00305 -0.00032 0.00143
Cs4 0.00031 -0.00010 -0.00032
Cs5 0.00130 0.00049 0.00051
Cs6 0.00114 0.00019 -0.00048
Cs7 -0.00021 0.00016 -0.00005
Cs8 -0.00317 -0.00077 0.00039
Hg1 -0.00008 0.00261 0.00184
Pb1 -0.01174 0.00676 -0.00362
Pb2 -0.00152 0.00148 0.00175
Pb3 0.00059 -0.00023 -0.00084

Mn2 moved by 0.00006 0.01500 -0.00001; energy -177021.629157
Mn1 0.00052 -0.00300 0.00196
Mn2 0.00223 -0.06027 0.00289
Br1 0.00064 0.00049 -0.00029
Br2 -0.00046 0.01066 0.00359
Br3 0.00247 -0.00268 0.00188
Br4 0.00295 0.00674 -0.00579
Br5 -0.00062 0.01366 0.00798
Br6 -0.00595 0.00475 -0.00307
Br7 -0.00309 -0.00281 0.00207
Br8 -0.00012 -0.00376 -0.00163
Br9 -0.00009 -0.00116 -0.00030
Br10 0.00533 0.00725 -0.00618
Br11 0.00102 0.00001 -0.00130
Br12 0.00017 -0.00129 0.00142
Br13 0.00064 -0.00051 -0.00068
Br14 0.00049 -0.00356 -0.00253
Br15 -0.00048 0.00034 -0.00031
Br16 -0.00067 -0.00065 0.00239
Br17 -0.00030 -0.00481 -0.00294
Br18 0.00085 -0.00173 0.00177
Br19 0.00153 0.00039 -0.00218
Br20 -0.00080 -0.00005 0.00152
Br21 -0.00203 0.00162 -0.00211
Br22 -0.00246 -0.00153 0.00129
Br23 -0.00002 -0.00510 -0.00251
Br24 -0.00627 0.00359 -0.00353
Sr1 0.00121 0.00443 -0.00340
Sr2 -0.00010 0.00357 -0.00157
Cs1 -0.00026 0.00360 -0.00135
Cs2 -0.00025 0.00295 -0.00122
Cs3 0.00002 -0.00059 0.00205
Cs4 0.00029 0.00071 -0.00045
Cs5 -0.00016 -0.00210 0.00067
Cs6 -0.00012 -0.00241 -0.00025
Cs7 -0.00023 0.00088 -0.00026
Cs8 -0.00017 -0.00120 0.00100
Hg1 -0.00034 0.00651 0.00007
Pb1 0.00421 0.00679 -0.00338
Pb2 -0.00084 0.01099 0.00867
Pb3 0.00124 0.00924 0.00602

Mn2 moved by -0.00006 -0.01500 0.00001; energy -177021.629140
Mn1 0.00004 0.00379 -0.00175
Mn2 -0.00165 0.06141 -0.00095
Br1 -0.00144 -0.00069 0.00274
Br2 0.00070 -0.01306 -0.00763
Br3 0.00014 0.00122 0.00016
Br4 -0.00450 -0.00794 0.00641
Br5 0.00066 -0.01105 -0.00442
Br6 0.00710 -0.00468 0.00330
Br7 -0.00061 0.00102 0.00025
Br8 0.00016 0.00072 -0.00114
Br9 -0.00218 0.00252 -0.00190
Br10 -0.00374 -0.00739 0.00627
Br11 0.00136 -0.00298 -0.00313
Br12 -0.00078 0.00128 -0.00126
Br13 0.00292 0.00309 -0.00239
Br14 0.00041 0.00399 0.00200
Br15 0.00130 -0.00129 0.00245
Br16 0.00063 0.00152 -0.00049
Br17 -0.00035 0.00337 0.00195
Br18 -0.00089 0.00111 -0.00148
Br19 -0.00055 -0.00084 0.00079
Br20 -0.00066 -0.00298 0.00023
Br21 -0.00021 0.00003 0.00069
Br22 0.00151 0.00131 -0.00226
Br23 0.00011 -0.00074 -0.00153
Br24 0.00604 -0.00519 0.00220
Sr1 -0.00308 -0.00104 0.00386
Sr2 0.00016 -0.00317 0.00146
Cs1 -0.00009 -0.00295 0.00106
Cs2 0.00004 -0.00393 0.00148
Cs3 -0.00018 0.00161 -0.00043
Cs4 0.00026 -0.00081 0.00016
Cs5 0.00051 0.00247 0.00007
Cs6 0.00042 0.00232 -0.00123
Cs7 -0.00026 -0.00095 0.00016
Cs8 -0.00028 0.00068 -0.00180
Hg1 -0.00001 -0.00218 0.00307
Pb1 -0.00323 -0.00100 0.00641
Pb2 -0.00098 -0.00888 -0.00572
Pb3 0.00118 -0.00970 -0.00767

Mn2 moved by 0.00004 0.00533 0.01402; energy -177021.629166
Mn1 0.00071 0.00069 0.00419
Mn2 -0.00324 -0.01926 -0.05634
Br1 0.00067 -0.00001 -0.00048
Br2 -0.00043 0.00929 0.00649
Br3 0.00229 -0.00190 0.00222
Br4 -0.00434 -0.00387 0.00859
Br5 -0.00057 0.01142 0.00991
Br6 0.00796 -0.00138 0.00624
Br7 -0.00294 -0.00214 0.00232
Br8 0.00028 0.00014 0.00001
Br9 -0.00005 -0.00058 0.00018
Br10 -0.00356 -0.00348 0.00839
Br11 0.00122 -0.00236 -0.00412
Br12 -0.00080 0.00077 -0.00156
Br13 0.00062 -0.00002 -0.00030
Br14 0.00048 -0.00335 -0.00344
Br15 -0.00063 -0.00041 -0.00089
Br16 0.00064 0.00155 -0.00047
Br17 -0.00031 -0.00395 -0.00345
Br18 -0.00099 0.00075 -0.00185
Br19 0.00162 -0.00015 -0.00247
Br20 -0.00078 -0.00262 -0.00092
Br21 -0.00211 0.00090 -0.00264
Br22 0.00135 0.00130 -0.00213
Br23 0.00025 -0.00151 -0.00064
Br24 0.00665 -0.00174 0.00492
Sr1 -0.00281 -0.00099 0.00431
Sr2 0.00041 0.00036 0.00334
Cs1 0.00010 0.00011 -0.00255
Cs2 0.00022 -0.00082 -0.00214
Cs3 0.00006 0.00150 -0.00113
Cs4 0.00022 0.00008 0.00072
Cs5 0.00030 0.00000 0.00425
Cs6 0.00023 -0.00016 0.00289
Cs7 -0.00029 -0.00006 0.00072
Cs8 -0.00013 0.00048 -0.00237
Hg1 -0.00030 0.00243 -0.00275
Pb1 -0.00259 -0.00064 0.00726
Pb2 -0.00076 0.01016 0.00885
Pb3 0.00132 0.00942 0.00684

Mn2 moved by -0.00004 -0.00533 -0.01402; energy -177021.629133
Mn1 -0.00015 0.00010 -0.00399
Mn2 0.00382 0.02039 0.05828
Br1 -0.00148 -0.00020 0.00293
Br2 0.00066 -0.01179 -0.01033
Br3 0.00032 0.00045 -0.00018
Br4 0.00274 0.00281 -0.00781
Br5 0.00061 -0.00868 -0.00655
Br6 -0.00673 0.00130 -0.00607
Br7 -0.00075 0.00034 -0.00001
Br8 -0.00024 -0.00317 -0.00278
Br9 -0.00223 0.00193 -0.00238
Br10 0.00518 0.00320 -0.00845
Br11 0.00116 -0.00061 -0.00030
Br12 0.00019 -0.00079 0.00172
Br13 0.00294 0.00260 -0.00277
Br14 0.00042 0.00378 0.00291
Br15 0.00145 -0.00055 0.00304
Br16 -0.00067 -0.00067 0.00238
Br17 -0.00034 0.00251 0.00246
Br18 0.00095 -0.00137 0.00214
Br19 -0.00064 -0.00030 0.00109
Br20 -0.00068 -0.00041 0.00267
Br21 -0.00014 0.00075 0.00122
Br22 -0.00230 -0.00152 0.00115
Br23 -0.00017 -0.00434 -0.00340
Br24 -0.00695 0.00030 -0.00617
Sr1 0.00094 0.00438 -0.00385
Sr2 -0.00035 0.00004 -0.00345
Cs1 -0.00045 0.00053 0.00226
Cs2 -0.00042 -0.00014 0.00240
Cs3 -0.00022 -0.00047 0.00275
Cs4 0.00033 -0.00018 -0.00102
Cs5 0.00004 0.00037 -0.00348
Cs6 0.00008 0.00008 -0.00440
Cs7 -0.00019 -0.00002 -0.00082
Cs8 -0.00031 -0.00101 0.00158
Hg1 -0.00005 0.00190 0.00589
Pb1 0.00355 0.00642 -0.00423
Pb2 -0.00105 -0.00804 -0.00590
Pb3 0.00110 -0.00989 -0.00850

Br1 moved by 0.01500 -0.00001 0.00002; energy -177021.629243
Mn1 0.00666 0.00506 -0.00921
Mn2 0.00025 0.00160 0.00171
Br1 -0.04778 -0.01877 0.02763
Br2 0.00059 -0.00284 -0.00353
Br3 0.00143 -0.00034 0.00060
Br4 -0.00122 -0.00083 0.00068
Br5 0.00005 0.00065 0.00108
Br6 0.00016 -0.00007 -0.00021
Br7 0.00723 0.00453 -0.00607
Br8 0.00014 -0.00278 -0.00253
Br9 -0.00226 0.00172 -0.00258
Br10 0.00125 -0.00020 -0.00055
Br11 0.00208 -0.00470 -0.00697
Br12 -0.00009 -0.00020 0.00005
Br13 0.00201 0.00161 -0.00196
Br14 0.00046 0.00045 -0.00028
Br15 -0.00192 -0.00004 0.00038
Br16 -0.00019 0.00021 0.00094
Br17 0.00001 0.00159 0.00114
Br18 -0.00028 -0.00013 0.00017
Br19 0.00143 0.00025 -0.00138
Br20 0.00106 0.00596 0.00214
Br21 0.01521 -0.00120 0.00187
Br22 -0.00021 0.00017 -0.00041
Br23 0.00019 -0.00070 -0.00089
Br24 0.00025 -0.00086 -0.00047
Sr1 -0.00087 0.00322 0.00129
Sr2 -0.00001 -0.00063 -0.00051
Cs1 -0.00012 -0.00027 -0.00008
Cs2 -0.00002 -0.00032 0.00078
Cs3 -0.00008 0.00027 0.00123
Cs4 0.00029 -0.00038 0.00036
Cs5 -0.00009 0.00041 -0.00004
Cs6 0.00035 -0.00017 -0.00112
Cs7 0.00065 -0.00128 -0.00093
Cs8 0.00121 0.00128 0.00191
Hg1 -0.00202 -0.00023 0.00469
Pb1 0.00064 0.00070 -0.00066
Pb2 0.01220 0.00873 -0.00933
Pb3 0.00137 -0.00149 0.00103

Br1 moved by -0.01500 0.00001 -0.00002; energy -177021.629253
Mn1 -0.00567 -0.00387 0.00867
Mn2 0.00034 -0.00047 0.00020
Br1 0.04735 0.01872 -0.02526
Br2 -0.00038 0.00171 0.00049
Br3 0.00121 -0.00112 0.00142
Br4 -0.00061 -0.00048 0.00027
Br5 0.00002 0.00073 0.00149
Br6 0.00097 0.00006 0.00043
Br7 -0.01108 -0.00642 0.00850
Br8 -0.00010 -0.00022 -0.00021
Br9 0.00001 -0.00038 0.00040
Br10 0.00060 0.00017 0.00033
Br11 0.00028 0.00171 0.00254
Br12 -0.00052 0.00019 0.00011
Br13 0.00155 0.00098 -0.00110
Br14 0.00045 -0.00003 -0.00025
Br15 0.00280 -0.00096 0.00184
Br16 0.00016 0.00067 0.00097
Br17 -0.00065 -0.00307 -0.00215
Br18 0.00025 -0.00050 0.00014
Br19 -0.00046 -0.00071 0.00001
Br20 -0.00254 -0.00897 -0.00038
Br21 -0.01720 0.00287 -0.00336
Br22 -0.00076 -0.00040 -0.00056
Br23 -0.00010 -0.00518 -0.00317
Br24 -0.00045 -0.00066 -0.00082
Sr1 -0.00100 0.00014 -0.00082
Sr2 0.00007 0.00104 0.00040
Cs1 -0.00024 0.00092 -0.00020
Cs2 -0.00019 -0.00064 -0.00054
Cs3 -0.00008 0.00076 0.00038
Cs4 0.00027 0.00028 -0.00066
Cs5 0.00042 -0.00004 0.00078
Cs6 -0.00008 0.00011 -0.00036
Cs7 -0.00111 0.00114 0.00083
Cs8 -0.00163 -0.00179 -0.00262
Hg1 0.00171 0.00460 -0.00160
Pb1 0.00033 0.00514 0.00367
Pb2 -0.01496 -0.00708 0.01293
Pb3 0.00102 0.00103 -0.00273

Br1 moved by 0.00006 0.01500 -0.00001; energy -177021.629406
Mn1 0.00558 0.00567 -0.00723
Mn2 0.00022 0.00117 0.00084
Br1 -0.01949 -0.02628 0.01728
Br2 -0.00067 -0.00236 -0.00157
Br3 0.00204 0.00038 -0.00080
Br4 -0.00109 -0.00061 0.00085
Br5 0.00002 0.00052 0.00112
Br6 0.00056 -0.00016 0.00023
Br7 0.00246 0.00186 -0.00283
Br8 0.00005 -0.00201 -0.00190
Br9 -0.00218 0.00159 -0.00238
Br10 0.00084 -0.00016 0.00013
Br11 0.00023 -0.00230 -0.00053
Br12 -0.00031 0.00027 0.00043
Br13 0.00203 0.00172 -0.00213
Br14 0.00046 0.00077 -0.00029
Br15 -0.00242 0.00218 -0.00487
Br16 -0.00004 0.00049 0.00107
Br17 0.00102 0.00123 -0.00016
Br18 -0.00021 0.00058 0.00002
Br19 0.00087 -0.00027 -0.00101
Br20 0.00347 0.00811 0.00132
Br21 0.00180 -0.00170 0.00132
Br22 -0.00022 0.00087 -0.00050
Br23 0.00011 -0.00112 -0.00139
Br24 0.00003 -0.00077 -0.00044
Sr1 -0.00094 0.00204 -0.00001
Sr2 0.00011 -0.00140 -0.00048
Cs1 -0.00018 -0.00036 0.00006
Cs2 -0.00010 -0.00034 0.00050
Cs3 -0.00014 0.00053 0.00099
Cs4 0.00024 -0.00067 0.00035
Cs5 0.00003 0.00087 -0.00014
Cs6 0.00029 -0.00013 -0.00105
Cs7 -0.00195 0.00380 -0.00033
Cs8 0.00079 0.00121 0.00126
Hg1 -0.00078 0.00030 0.00387
Pb1 0.00072 0.00002 -0.00038
Pb2 0.00437 0.00602 -0.00244
Pb3 0.00236 -0.00158 0.00123

Br1 moved by -0.00006 -0.01500 0.00001; energy -177021.629409
Mn1 -0.00482 -0.00490 0.00718
Mn2 0.00036 -0.00002 0.00108
Br1 0.01846 0.02614 -0.01464
Br2 0.00089 0.00120 -0.00150
Br3 0.00055 -0.00186 0.00288
Br4 -0.00075 -0.00070 0.00011
Br5 0.00005 0.00086 0.00145
Br6 0.00057 0.00014 -0.00001
Br7 -0.00617 -0.00367 0.00515
Br8 -0.00001 -0.00102 -0.00086
Br9 -0.00010 -0.00023 0.00018
Br10 0.00101 0.00012 -0.00035
Br11 0.00215 -0.00065 -0.00389
Br12 -0.00030 -0.00028 -0.00028
Br13 0.00153 0.00087 -0.00093
Br14 0.00044 -0.00035 -0.00024
Br15 0.00323 -0.00313 0.00697
Br16 0.00001 0.00039 0.00084
Br17 -0.00172 -0.00271 -0.00082
Br18 0.00017 -0.00121 0.00029
Br19 0.00009 -0.00018 -0.00036
Br20 -0.00480 -0.01093 0.00041
Br21 -0.00409 0.00334 -0.00275
Br22 -0.00075 -0.00109 -0.00047
Br23 -0.00002 -0.00473 -0.00265
Br24 -0.00023 -0.00075 -0.00085
Sr1 -0.00093 0.00133 0.00048
Sr2 -0.00006 0.00181 0.00038
Cs1 -0.00018 0.00100 -0.00034
Cs2 -0.00010 -0.00063 -0.00025
Cs3 -0.00003 0.00050 0.00063
Cs4 0.00032 0.00056 -0.00064
Cs5 0.00032 -0.00049 0.00088
Cs6 -0.00004 0.00010 -0.00044
Cs7 0.00160 -0.00415 0.00023
Cs8 -0.00121 -0.00176 -0.00205
Hg1 0.00044 0.00403 -0.00074
Pb1 0.00027 0.00579 0.00335
Pb2 -0.00626 -0.00387 0.00548
Pb3 0.00006 0.00110 -0.00291

Br1 moved by 0.00004 0.00533 0.01402; energy -177021.629384
Mn1 -0.00736 -0.00423 0.01214
Mn2 0.00024 -0.00064 -0.00024
Br1 0.01727 0.00517 -0.03467
Br2 -0.00120 0.00033 0.00032
Br3 0.00043 -0.00210 0.00228
Br4 -0.00075 -0.00035 0.00043
Br5 0.00003 0.00111 0.00189
Br6 0.00072 0.00028 0.00095
Br7 -0.00622 -0.00398 0.00496
Br8 -0.00005 -0.00107 -0.00034
Br9 0.00008 -0.00036 0.00036
Br10 0.00059 0.00029 0.00096
Br11 -0.00205 0.00291 0.00570
Br12 -0.00043 0.00032 0.00012
Br13 0.00142 0.00078 -0.00084
Br14 0.00050 -0.00007 -0.00037
Br15 0.00383 -0.00515 0.00738
Br16 0.00011 0.00080 0.00113
Br17 0.00084 -0.00090 -0.00226
Br18 -0.00010 -0.00015 -0.00011
Br19 -0.00008 -0.00067 -0.00038
Br20 -0.00021 -0.00216 -0.00127
Br21 -0.00520 0.00189 -0.00403
Br22 -0.00038 0.00006 -0.00073
Br23 -0.00001 -0.00389 -0.00244
Br24 -0.00018 -0.00016 -0.00066
Sr1 -0.00101 -0.00010 -0.00169
Sr2 0.00017 0.00017 0.00028
Cs1 -0.00017 0.00066 -0.00017
Cs2 -0.00013 -0.00043 -0.00065
Cs3 -0.00004 0.00058 0.00006
Cs4 0.00035 0.00027 -0.00028
Cs5 -0.00047 -0.00041 -0.00070
Cs6 0.00018 0.00006 0.00031
Cs7 -0.00091 0.00132 0.00122
Cs8 0.00290 0.00147 0.00596
Hg1 0.00050 0.00402 -0.00081
Pb1 0.00042 0.00311 0.00272
Pb2 -0.00359 -0.00006 0.00688
Pb3 -0.00007 0.00129 -0.00343

Br1 moved by -0.00004 -0.00533 -0.01402; energy -177021.629350
Mn1 0.00839 0.00542 -0.01230
Mn2 0.00034 0.00177 0.00217
Br1 -0.01871 -0.00577 0.03730
Br2 0.00136 -0.00149 -0.00335
Br3 0.00217 0.00061 -0.00023
Br4 -0.00108 -0.00096 0.00052
Br5 0.00003 0.00028 0.00067
Br6 0.00041 -0.00029 -0.00074
Br7 0.00254 0.00219 -0.00266
Br8 0.00009 -0.00196 -0.00242
Br9 -0.00236 0.00173 -0.00257
Br10 0.00126 -0.00033 -0.00118
Br11 0.00454 -0.00598 -0.01033
Br12 -0.00018 -0.00033 0.00005
Br13 0.00214 0.00180 -0.00223
Br14 0.00040 0.00051 -0.00015
Br15 -0.00303 0.00427 -0.00529
Br16 -0.00015 0.00008 0.00078
Br17 -0.00148 -0.00055 0.00127
Br18 0.00006 -0.00048 0.00042
Br19 0.00105 0.00022 -0.00099
Br20 -0.00126 -0.00090 0.00301
Br21 0.00293 -0.00023 0.00262
Br22 -0.00059 -0.00028 -0.00024
Br23 0.00010 -0.00197 -0.00161
Br24 -0.00002 -0.00135 -0.00064
Sr1 -0.00086 0.00349 0.00216
Sr2 -0.00012 0.00023 -0.00040
Cs1 -0.00018 -0.00002 -0.00010
Cs2 -0.00007 -0.00053 0.00089
Cs3 -0.00012 0.00045 0.00157
Cs4 0.00020 -0.00038 -0.00002
Cs5 0.00082 0.00079 0.00143
Cs6 0.00012 -0.00015 -0.00179
Cs7 0.00044 -0.00142 -0.00131
Cs8 -0.00314 -0.00189 -0.00642
Hg1 -0.00085 0.00031 0.00397
Pb1 0.00056 0.00271 0.00029
Pb2 0.00175 0.00218 -0.00389
Pb3 0.00250 -0.00178 0.00175

Br2 moved by 0.01500 -0.00001 0.00002; energy -177021.629513
Mn1 -0.00021 0.00015 0.00022
Mn2 0.00190 -0.00007 0.00056
Br1 0.00009 -0.00089 0.00014
Br2 -0.01235 0.00016 -0.00078
Br3 0.00143 -0.00176 0.00068
Br4 0.00003 0.00261 0.00001
Br5 -0.00010 0.00070 0.00130
Br6 0.00330 0.00183 0.00402
Br7 -0.00156 0.00020 0.00159
Br8 0.00014 -0.00156 -0.00138
Br9 -0.00119 0.00070 -0.00116
Br10 0.00202 -0.00089 -0.00348
Br11 0.00140 -0.00153 -0.00223
Br12 -0.00024 -0.00001 0.00011
Br13 0.00177 0.00129 -0.00150
Br14 0.00045 0.00024 -0.00025
Br15 0.00035 -0.00042 0.00101
Br16 -0.00007 0.00038 0.00102
Br17 -0.00022 -0.00062 -0.00043
Br18 0.00015 -0.00046 0.00034
Br19 0.00050 -0.00024 -0.00067
Br20 -0.00063 -0.00143 0.00095
Br21 -0.00112 0.00139 -0.00020
Br22 -0.00044 -0.00009 -0.00050
Br23 0.00025 -0.00299 -0.00203
Br24 0.00319 -0.00537 -0.00064
Sr1 -0.00184 0.00198 -0.00007
Sr2 0.00003 0.00019 -0.00008
Cs1 0.00002 0.00028 -0.00015
Cs2 0.00046 -0.00048 0.00007
Cs3 -0.00033 0.00042 0.00093
Cs4 0.00028 -0.00006 -0.00017
Cs5 0.00037 0.00023 0.00038
Cs6 0.00074 -0.00005 -0.00065
Cs7 -0.00037 0.00004 -0.00008
Cs8 0.00145 -0.00040 -0.00036
Hg1 -0.00056 0.00219 0.00166
Pb1 -0.00075 0.00316 0.00091
Pb2 0.00040 0.00146 0.00176
Pb3 0.00127 -0.00027 -0.00083

Br2 moved by -0.01500 0.00001 -0.00002; energy -177021.629509
Mn1 0.00076 0.00063 -0.00002
Mn2 -0.00130 0.00110 0.00128
Br1 -0.00088 0.00067 0.00228
Br2 0.01256 -0.00142 -0.00237
Br3 0.00118 0.00028 0.00136
Br4 -0.00189 -0.00391 0.00096
Br5 0.00017 0.00068 0.00127
Br6 -0.00216 -0.00181 -0.00375
Br7 -0.00214 -0.00202 0.00073
Br8 -0.00010 -0.00147 -0.00137
Br9 -0.00109 0.00066 -0.00105
Br10 -0.00015 0.00087 0.00327
Br11 0.00098 -0.00146 -0.00221
Br12 -0.00037 0.00000 0.00005
Br13 0.00179 0.00130 -0.00157
Br14 0.00045 0.00019 -0.00028
Br15 0.00047 -0.00053 0.00113
Br16 0.00004 0.00049 0.00089
Br17 -0.00042 -0.00081 -0.00055
Br18 -0.00019 -0.00017 -0.00003
Br19 0.00048 -0.00021 -0.00070
Br20 -0.00082 -0.00158 0.00080
Br21 -0.00112 0.00026 -0.00123
Br22 -0.00053 -0.00013 -0.00047
Br23 -0.00016 -0.00286 -0.00201
Br24 -0.00341 0.00393 -0.00064
Sr1 -0.00004 0.00140 0.00054
Sr2 0.00003 0.00022 -0.00003
Cs1 -0.00037 0.00037 -0.00013
Cs2 -0.00067 -0.00048 0.00016
Cs3 0.00017 0.00061 0.00069
Cs4 0.00028 -0.00005 -0.00013
Cs5 -0.00002 0.00016 0.00037
Cs6 -0.00043 -0.00006 -0.00083
Cs7 -0.00012 -0.00010 -0.00002
Cs8 -0.00189 -0.00016 -0.00045
Hg1 0.00021 0.00215 0.00148
Pb1 0.00173 0.00265 0.00208
Pb2 -0.00220 0.00082 0.00132
Pb3 0.00115 -0.00022 -0.00084

Br2 moved by 0.00006 0.01500 -0.00001; energy -177021.629180
Mn1 -0.00016 0.00190 -0.00169
Mn2 0.00025 0.01306 0.00823
Br1 -0.00267 -0.00186 0.00287
Br2 0.00088 -0.05613 -0.03036
Br3 -0.00105 0.00203 -0.00060
Br4 0.00492 0.00872 -0.00268
Br5 0.00001 0.00288 0.00297
Br6 0.00534 -0.00010 0.00515
Br7 0.00067 0.00154 -0.00038
Br8 -0.00001 -0.00300 -0.00248
Br9 -0.00133 0.00129 -0.00146
Br10 -0.00208 -0.00131 0.00480
Br11 0.00120 -0.00100 -0.00093
Br12 0.00012 -0.00004 0.00082
Br13 0.00203 0.00200 -0.00201
Br14 0.00044 0.00124 -0.00004
Br15 0.00060 -0.00070 0.00127
Br16 -0.00052 0.00010 0.00168
Br17 -0.00044 0.01015 0.00721
Br18 -0.00115 0.00125 -0.00128
Br19 0.00046 -0.00038 -0.00020
Br20 -0.00073 -0.00294 0.00000
Br21 0.00090 -0.00124 0.00129
Br22 0.00088 0.00132 -0.00157
Br23 0.00012 -0.00004 -0.00123
Br24 -0.00820 0.00686 -0.00215
Sr1 -0.00049 0.00389 -0.00186
Sr2 0.00000 -0.00289 -0.00086
Cs1 -0.00008 -0.00170 0.00015
Cs2 -0.00010 0.00181 -0.00041
Cs3 -0.00015 -0.00069 -0.00010
Cs4 0.00025 -0.00015 0.00016
Cs5 0.00013 0.00034 -0.00133
Cs6 0.00032 0.00155 -0.00024
Cs7 -0.00021 -0.00077 -0.00053
Cs8 -0.00013 0.00262 0.00050
Hg1 0.00004 -0.00024 0.00395
Pb1 -0.00074 -0.00040 0.00622
Pb2 -0.00056 0.01302 0.00875
Pb3 0.00122 -0.00202 -0.00163

Br2 moved by -0.00006 -0.01500 0.00001; energy -177021.629200
Mn1 0.00072 -0.00110 0.00189
Mn2 0.00030 -0.01066 -0.00529
Br1 0.00188 0.00169 -0.00041
Br2 -0.00061 0.05450 0.02713
Br3 0.00370 -0.00354 0.00264
Br4 -0.00664 -0.00983 0.00359
Br5 0.00006 -0.00151 -0.00041
Br6 -0.00419 0.00006 -0.00492
Br7 -0.00441 -0.00339 0.00269
Br8 0.00006 -0.00001 -0.00028
Br9 -0.00094 0.00008 -0.00074
Br10 0.00394 0.00124 -0.00506
Br11 0.00118 -0.00198 -0.00350
Br12 -0.00073 0.00004 -0.00067
Br13 0.00154 0.00059 -0.00105
Br14 0.00047 -0.00081 -0.00049
Br15 0.00023 -0.00025 0.00088
Br16 0.00050 0.00078 0.00021
Br17 -0.00020 -0.01174 -0.00829
Br18 0.00112 -0.00188 0.00158
Br19 0.00051 -0.00007 -0.00118
Br20 -0.00073 -0.00009 0.00176
Br21 -0.00317 0.00292 -0.00271
Br22 -0.00185 -0.00155 0.00060
Br23 -0.00003 -0.00581 -0.00281
Br24 0.00786 -0.00826 0.00085
Sr1 -0.00139 -0.00052 0.00236
Sr2 0.00006 0.00332 0.00077
Cs1 -0.00028 0.00234 -0.00043
Cs2 -0.00012 -0.00287 0.00076
Cs3 -0.00002 0.00173 0.00171
Cs4 0.00030 0.00004 -0.00046
Cs5 0.00021 0.00004 0.00209
Cs6 -0.00001 -0.00160 -0.00131
Cs7 -0.00027 0.00070 0.00043
Cs8 -0.00031 -0.00316 -0.00131
Hg1 -0.00039 0.00456 -0.00082
Pb1 0.00170 0.00623 -0.00320
Pb2 -0.00126 -0.01175 -0.00654
Pb3 0.00120 0.00154 -0.00005

Br2 moved by 0.00004 0.00533 0.01402; energy -177021.629152
Mn1 -0.00021 0.00165 -0.00263
Mn2 0.00035 0.01073 0.01018
Br1 -0.00307 -0.00076 0.00363
Br2 0.00113 -0.04723 -0.04486
Br3 -0.00093 0.00086 -0.00157
Br4 0.00247 0.00376 -0.00290
Br5 0.00002 0.00316 0.00284
Br6 0.00779 0.00222 0.00738
Br7 0.00059 0.00057 -0.00146
Br8 -0.00007 -0.00354 -0.00268
Br9 -0.00136 0.00086 -0.00140
Br10 -0.00481 0.00079 0.00971
Br11 0.00119 -0.00038 -0.00013
Br12 0.00026 -0.00025 0.00133
Br13 0.00198 0.00165 -0.00191
Br14 0.00046 0.00093 0.00061
Br15 0.00071 -0.00066 0.00178
Br16 -0.00061 0.00007 0.00239
Br17 -0.00046 0.01062 0.00775
Br18 -0.00099 0.00090 -0.00090
Br19 0.00029 -0.00044 0.00014
Br20 -0.00071 -0.00288 0.00022
Br21 0.00080 -0.00021 0.00180
Br22 0.00068 0.00079 -0.00134
Br23 0.00007 -0.00096 -0.00162
Br24 -0.00550 0.00392 -0.00344
Sr1 -0.00007 0.00415 -0.00308
Sr2 -0.00002 -0.00241 -0.00181
Cs1 -0.00013 -0.00108 0.00042
Cs2 -0.00026 0.00027 0.00171
Cs3 -0.00014 -0.00090 0.00024
Cs4 0.00027 0.00011 -0.00027
Cs5 0.00008 -0.00008 -0.00194
Cs6 0.00023 0.00057 0.00112
Cs7 -0.00021 -0.00083 -0.00041
Cs8 -0.00022 0.00166 0.00205
Hg1 0.00000 0.00076 0.00422
Pb1 -0.00021 0.00074 0.00555
Pb2 -0.00056 0.01250 0.01174
Pb3 0.00116 -0.00166 -0.00249

Br2 moved by -0.00004 -0.00533 -0.01402; energy -177021.629203
Mn1 0.00077 -0.00088 0.00283
Mn2 0.00020 -0.00819 -0.00745
Br1 0.00231 0.00055 -0.00123
Br2 -0.00091 0.04586 0.04160
Br3 0.00356 -0.00230 0.00364
Br4 -0.00431 -0.00511 0.00384
Br5 0.00005 -0.00179 -0.00029
Br6 -0.00651 -0.00217 -0.00705
Br7 -0.00430 -0.00236 0.00381
Br8 0.00011 0.00052 -0.00009
Br9 -0.00092 0.00051 -0.00081
Br10 0.00654 -0.00080 -0.00973
Br11 0.00120 -0.00260 -0.00430
Br12 -0.00088 0.00024 -0.00117
Br13 0.00158 0.00094 -0.00116
Br14 0.00045 -0.00051 -0.00114
Br15 0.00011 -0.00028 0.00036
Br16 0.00058 0.00080 -0.00049
Br17 -0.00018 -0.01223 -0.00887
Br18 0.00097 -0.00154 0.00121
Br19 0.00068 -0.00001 -0.00152
Br20 -0.00075 -0.00014 0.00154
Br21 -0.00306 0.00186 -0.00325
Br22 -0.00166 -0.00103 0.00038
Br23 0.00002 -0.00490 -0.00243
Br24 0.00530 -0.00546 0.00212
Sr1 -0.00180 -0.00076 0.00357
Sr2 0.00008 0.00285 0.00171
Cs1 -0.00023 0.00173 -0.00070
Cs2 0.00004 -0.00130 -0.00139
Cs3 -0.00002 0.00193 0.00139
Cs4 0.00029 -0.00022 -0.00003
Cs5 0.00026 0.00046 0.00270
Cs6 0.00008 -0.00061 -0.00270
Cs7 -0.00027 0.00077 0.00030
Cs8 -0.00022 -0.00221 -0.00286
Hg1 -0.00035 0.00358 -0.00108
Pb1 0.00119 0.00509 -0.00258
Pb2 -0.00127 -0.01146 -0.00951
Pb3 0.00126 0.00117 0.00083

Br3 moved by 0.01500 -0.00001 0.00002; energy -177021.629275
Mn1 -0.00233 0.00206 -0.00155
Mn2 0.00017 0.00174 0.00157
Br1 -0.00027 0.00063 0.00002
Br2 0.00023 -0.00295 -0.00302
Br3 -0.04525 0.01826 -0.02508
Br4 -0.00141 -0.00097 0.00067
Br5 -0.00001 0.00051 0.00116
Br6 0.00020 0.00006 -0.00013
Br7 0.01663 0.00365 -0.00518
Br8 0.00209 0.00402 0.00463
Br9 -0.00517 0.00285 -0.00438
Br10 0.00133 0.00012 -0.00027
Br11 0.00143 -0.00083 -0.00147
Br12 0.00005 0.00015 0.00045
Br13 -0.00226 -0.00208 0.00336
Br14 0.00041 0.00043 -0.00006
Br15 0.00033 -0.00069 0.00129
Br16 -0.00041 0.00059 0.00118
Br17 0.00010 0.00101 0.00156
Br18 -0.00036 -0.00005 -0.00010
Br19 -0.00063 -0.00132 0.00093
Br20 -0.00050 -0.00345 -0.00025
Br21 0.00677 -0.00357 0.00655
Br22 -0.00004 0.00004 -0.00065
Br23 0.00210 -0.01156 -0.00519
Br24 0.00044 -0.00118 -0.00044
Sr1 -0.00073 -0.00004 -0.00077
Sr2 -0.00006 -0.00081 -0.00052
Cs1 0.00114 0.00197 -0.00008
Cs2 0.00129 -0.00138 -0.00145
Cs3 -0.00022 0.00090 0.00044
Cs4 0.00010 0.00014 -0.00055
Cs5 0.00035 0.00010 -0.00030
Cs6 0.00035 0.00069 -0.00083
Cs7 0.00043 -0.00073 -0.00028
Cs8 -0.00008 -0.00050 0.00014
Hg1 0.01734 -0.00839 0.01864
Pb1 0.00059 0.00522 0.00340
Pb2 0.00219 -0.00496 0.00813
Pb3 0.00364 0.00030 -0.00159

Br3 moved by -0.01500 0.00001 -0.00002; energy -177021.629239
Mn1 0.00293 -0.00128 0.00177
Mn2 0.00041 -0.00060 0.00034
Br1 -0.00050 -0.00085 0.00244
Br2 -0.00002 0.00181 -0.00002
Br3 0.04720 -0.01946 0.02663
Br4 -0.00043 -0.00033 0.00028
Br5 0.00008 0.00087 0.00141
Br6 0.00093 -0.00008 0.00034
Br7 -0.02015 -0.00536 0.00738
Br8 -0.00205 -0.00696 -0.00729
Br9 0.00281 -0.00145 0.00212
Br10 0.00052 -0.00016 0.00004
Br11 0.00095 -0.00216 -0.00296
Br12 -0.00066 -0.00016 -0.00029
Br13 0.00580 0.00467 -0.00643
Br14 0.00050 -0.00001 -0.00047
Br15 0.00049 -0.00026 0.00084
Br16 0.00038 0.00028 0.00073
Br17 -0.00073 -0.00247 -0.00256
Br18 0.00032 -0.00058 0.00041
Br19 0.00162 0.00088 -0.00232
Br20 -0.00095 0.00043 0.00200
Br21 -0.00911 0.00526 -0.00806
Br22 -0.00093 -0.00026 -0.00032
Br23 -0.00201 0.00558 0.00109
Br24 -0.00064 -0.00034 -0.00085
Sr1 -0.00114 0.00342 0.00125
Sr2 0.00011 0.00122 0.00041
Cs1 -0.00153 -0.00142 -0.00020
Cs2 -0.00155 0.00046 0.00179
Cs3 0.00006 0.00012 0.00118
Cs4 0.00046 -0.00024 0.00026
Cs5 -0.00001 0.00028 0.00105
Cs6 -0.00004 -0.00080 -0.00065
Cs7 -0.00088 0.00064 0.00012
Cs8 -0.00033 -0.00001 -0.00095
Hg1 -0.01663 0.01202 -0.01444
Pb1 0.00039 0.00061 -0.00041
Pb2 -0.00446 0.00746 -0.00560
Pb3 -0.00121 -0.00081 -0.00005

Br3 moved by 0.00006 0.01500 -0.00001; energy -177021.629412
Mn1 0.00131 -0.00138 0.00203
Mn2 0.00034 -0.00137 0.00044
Br1 0.00000 0.00103 -0.00068
Br2 -0.00093 0.00223 -0.00090
Br3 0.02005 -0.02490 0.01664
Br4 -0.00052 0.00023 0.00020
Br5 0.00005 0.00125 0.00121
Br6 0.00062 0.00033 0.00033
Br7 -0.00552 -0.00413 0.00397
Br8 0.00062 -0.00312 -0.00092
Br9 0.00107 -0.00096 0.00044
Br10 0.00081 0.00014 0.00002
Br11 0.00110 -0.00187 -0.00274
Br12 -0.00029 -0.00018 0.00028
Br13 0.00430 0.00486 -0.00785
Br14 0.00049 0.00003 -0.00043
Br15 0.00022 -0.00001 0.00042
Br16 0.00001 0.00027 0.00112
Br17 0.00035 -0.00258 -0.00040
Br18 0.00016 -0.00044 0.00048
Br19 0.00148 0.00069 -0.00205
Br20 -0.00081 0.00045 0.00184
Br21 -0.00610 0.00378 -0.00560
Br22 -0.00060 0.00007 0.00005
Br23 -0.00318 0.00541 0.00045
Br24 -0.00058 0.00040 -0.00089
Sr1 -0.00099 0.00214 0.00019
Sr2 0.00004 0.00090 -0.00041
Cs1 0.00177 0.00415 -0.00045
Cs2 -0.00099 0.00083 0.00106
Cs3 0.00003 -0.00018 0.00126
Cs4 0.00046 0.00007 0.00007
Cs5 0.00010 0.00026 0.00080
Cs6 0.00009 -0.00093 -0.00056
Cs7 -0.00035 0.00121 -0.00015
Cs8 -0.00063 -0.00084 -0.00083
Hg1 -0.00810 0.00635 -0.00547
Pb1 0.00028 -0.00007 -0.00023
Pb2 -0.00531 0.00717 -0.00342
Pb3 -0.00084 -0.00125 0.00068

Br3 moved by -0.00006 -0.01500 0.00001; energy -177021.629433
Mn1 -0.00074 0.00217 -0.00182
Mn2 0.00024 0.00251 0.00147
Br1 -0.00079 -0.00122 0.00309
Br2 0.00110 -0.00333 -0.00216
Br3 -0.01727 0.02360 -0.01455
Br4 -0.00132 -0.00153 0.00075
Br5 0.00002 0.00014 0.00136
Br6 0.00052 -0.00035 -0.00011
Br7 0.00178 0.00231 -0.00163
Br8 -0.00058 0.00006 -0.00187
Br9 -0.00334 0.00234 -0.00264
Br10 0.00103 -0.00018 -0.00025
Br11 0.00128 -0.00113 -0.00170
Br12 -0.00032 0.00018 -0.00012
Br13 -0.00074 -0.00228 0.00484
Br14 0.00041 0.00040 -0.00010
Br15 0.00060 -0.00094 0.00172
Br16 -0.00004 0.00060 0.00079
Br17 -0.00097 0.00113 -0.00056
Br18 -0.00020 -0.00018 -0.00018
Br19 -0.00050 -0.00114 0.00067
Br20 -0.00065 -0.00348 -0.00009
Br21 0.00381 -0.00211 0.00414
Br22 -0.00037 -0.00029 -0.00102
Br23 0.00335 -0.01142 -0.00453
Br24 0.00038 -0.00192 -0.00040
Sr1 -0.00089 0.00127 0.00029
Sr2 0.00001 -0.00051 0.00030
Cs1 -0.00228 -0.00376 0.00019
Cs2 0.00076 -0.00179 -0.00079
Cs3 -0.00020 0.00121 0.00036
Cs4 0.00010 -0.00018 -0.00036
Cs5 0.00025 0.00013 -0.00006
Cs6 0.00022 0.00083 -0.00092
Cs7 -0.00012 -0.00128 0.00004
Cs8 0.00023 0.00037 0.00002
Hg1 0.00796 -0.00195 0.00876
Pb1 0.00070 0.00589 0.00325
Pb2 0.00329 -0.00494 0.00619
Pb3 0.00327 0.00076 -0.00235

Br3 moved by 0.00004 0.00533 0.01402; energy -177021.629428
Mn1 -0.00077 0.00173 -0.00190
Mn2 0.00021 0.00069 0.00168
Br1 -0.00065 -0.00141 0.00245
Br2 -0.00057 -0.00111 -0.00333
Br3 -0.01625 0.00531 -0.02786
Br4 -0.00090 -0.00057 0.00029
Br5 -0.00001 0.00055 0.00111
Br6 0.00031 0.00027 -0.00009
Br7 0.00200 0.00067 -0.00286
Br8 0.00324 0.00335 0.00474
Br9 -0.00333 0.00145 -0.00325
Br10 0.00118 0.00059 -0.00024
Br11 0.00132 -0.00098 -0.00127
Br12 -0.00003 0.00039 0.00123
Br13 -0.00089 -0.00358 0.00434
Br14 0.00043 0.00042 0.00023
Br15 0.00066 -0.00093 0.00175
Br16 -0.00020 0.00078 0.00183
Br17 0.00119 0.00015 0.00231
Br18 -0.00015 0.00012 0.00022
Br19 -0.00059 -0.00116 0.00072
Br20 -0.00068 -0.00248 0.00051
Br21 0.00330 -0.00186 0.00364
Br22 -0.00028 0.00011 -0.00052
Br23 -0.00053 -0.00336 -0.00378
Br24 -0.00016 -0.00058 -0.00085
Sr1 -0.00077 -0.00021 -0.00135
Sr2 -0.00002 -0.00100 -0.00140
Cs1 0.00053 0.00138 0.00066
Cs2 -0.00254 0.00097 0.00424
Cs3 -0.00024 0.00079 0.00085
Cs4 0.00013 0.00011 -0.00094
Cs5 0.00027 0.00014 -0.00047
Cs6 0.00021 0.00043 -0.00076
Cs7 -0.00049 -0.00029 0.00063
Cs8 -0.00034 -0.00032 0.00079
Hg1 0.00963 -0.00301 0.00989
Pb1 0.00048 0.00310 0.00229
Pb2 0.00196 -0.00156 0.00680
Pb3 0.00332 0.00088 -0.00232

Br3 moved by -0.00004 -0.00533 -0.01402; energy -177021.629408
Mn1 0.00133 -0.00095 0.00211
Mn2 0.00038 0.00046 0.00026
Br1 -0.00016 0.00122 -0.00002
Br2 0.00079 -0.00005 0.00028
Br3 0.01883 -0.00682 0.02971
Br4 -0.00093 -0.00073 0.00067
Br5 0.00008 0.00083 0.00145
Br6 0.00082 -0.00028 0.00030
Br7 -0.00574 -0.00249 0.00520
Br8 -0.00311 -0.00630 -0.00738
Br9 0.00105 -0.00009 0.00103
Br10 0.00068 -0.00063 0.00001
Br11 0.00106 -0.00200 -0.00316
Br12 -0.00058 -0.00040 -0.00107
Br13 0.00444 0.00611 -0.00736
Br14 0.00047 0.00000 -0.00076
Br15 0.00016 -0.00002 0.00039
Br16 0.00016 0.00010 0.00009
Br17 -0.00189 -0.00160 -0.00337
Br18 0.00012 -0.00076 0.00009
Br19 0.00156 0.00072 -0.00210
Br20 -0.00078 -0.00053 0.00125
Br21 -0.00558 0.00352 -0.00509
Br22 -0.00069 -0.00034 -0.00045
Br23 0.00062 -0.00245 -0.00024
Br24 -0.00005 -0.00094 -0.00044
Sr1 -0.00110 0.00357 0.00183
Sr2 0.00008 0.00142 0.00128
Cs1 -0.00089 -0.00076 -0.00093
Cs2 0.00216 -0.00184 -0.00376
Cs3 0.00007 0.00023 0.00078
Cs4 0.00043 -0.00022 0.00065
Cs5 0.00008 0.00024 0.00121
Cs6 0.00010 -0.00053 -0.00072
Cs7 0.00007 0.00020 -0.00084
Cs8 -0.00009 -0.00020 -0.00159
Hg1 -0.00970 0.00713 -0.00673
Pb1 0.00050 0.00270 0.00068
Pb2 -0.00388 0.00381 -0.00392
Pb3 -0.00089 -0.00137 0.00065

Br4 moved by 0.01500 -0.00001 0.00002; energy -177021.629292
Mn1 0.00031 0.00152 0.00084
Mn2 0.00396 0.00407 -0.00396
Br1 -0.00070 -0.00027 0.00146
Br2 0.00108 0.00519 -0.00010
Br3 0.00082 -0.00033 0.00089
Br4 -0.04077 -0.01440 0.01932
Br5 0.00122 -0.00289 -0.00433
Br6 -0.00130 -0.00002 0.00009
Br7 -0.00142 -0.00041 0.00106
Br8 0.00003 -0.00138 -0.00149
Br9 -0.00067 0.00050 -0.00078
Br10 0.00149 0.00034 -0.00063
Br11 0.00119 -0.00155 -0.00247
Br12 -0.00057 0.00041 -0.00054
Br13 0.00136 0.00109 -0.00118
Br14 0.00047 -0.00096 -0.00125
Br15 0.00005 -0.00052 0.00083
Br16 0.00024 0.00085 0.00034
Br17 -0.00032 0.00059 0.00009
Br18 -0.00118 0.00064 -0.00130
Br19 0.00083 -0.00035 -0.00108
Br20 -0.00068 -0.00391 -0.00079
Br21 -0.00082 0.00072 -0.00057
Br22 0.01020 0.00327 -0.00384
Br23 0.00076 0.00018 -0.00030
Br24 0.01426 -0.00208 0.00190
Sr1 -0.00106 0.00101 0.00125
Sr2 0.00015 -0.00099 0.00206
Cs1 0.00070 -0.00124 -0.00126
Cs2 -0.00008 -0.00083 0.00039
Cs3 -0.00017 0.00086 0.00032
Cs4 0.00026 0.00010 0.00043
Cs5 0.00019 0.00002 0.00083
Cs6 0.00130 0.00179 0.00102
Cs7 -0.00025 -0.00065 0.00001
Cs8 -0.00049 0.00008 -0.00085
Hg1 -0.00015 0.00085 0.00065
Pb1 0.00931 0.00749 -0.00754
Pb2 -0.00080 -0.00090 -0.00013
Pb3 0.00126 0.00211 0.00059

Br4 moved by -0.01500 0.00001 -0.00002; energy -177021.629322
Mn1 0.00024 -0.00071 -0.00063
Mn2 -0.00373 -0.00332 0.00642
Br1 -0.00010 0.00006 0.00098
Br2 -0.00084 -0.00634 -0.00296
Br3 0.00180 -0.00113 0.00115
Br4 0.03856 0.01304 -0.01824
Br5 -0.00113 0.00428 0.00690
Br6 0.00239 0.00005 0.00006
Br7 -0.00228 -0.00138 0.00125
Br8 0.00001 -0.00165 -0.00127
Br9 -0.00160 0.00086 -0.00143
Br10 0.00036 -0.00037 0.00040
Br11 0.00120 -0.00144 -0.00196
Br12 -0.00005 -0.00041 0.00069
Br13 0.00220 0.00149 -0.00188
Br14 0.00044 0.00138 0.00071
Br15 0.00077 -0.00044 0.00131
Br16 -0.00027 0.00003 0.00156
Br17 -0.00033 -0.00202 -0.00107
Br18 0.00111 -0.00125 0.00157
Br19 0.00015 -0.00010 -0.00030
Br20 -0.00078 0.00086 0.00252
Br21 -0.00142 0.00093 -0.00085
Br22 -0.01101 -0.00341 0.00278
Br23 -0.00066 -0.00598 -0.00372
Br24 -0.01466 0.00052 -0.00314
Sr1 -0.00080 0.00236 -0.00076
Sr2 -0.00010 0.00137 -0.00215
Cs1 -0.00107 0.00195 0.00098
Cs2 -0.00013 -0.00014 -0.00015
Cs3 0.00003 0.00019 0.00133
Cs4 0.00030 -0.00021 -0.00072
Cs5 0.00015 0.00036 -0.00008
Cs6 -0.00101 -0.00192 -0.00257
Cs7 -0.00023 0.00058 -0.00011
Cs8 0.00007 -0.00063 0.00004
Hg1 -0.00020 0.00347 0.00249
Pb1 -0.00757 -0.00137 0.01000
Pb2 -0.00100 0.00302 0.00308
Pb3 0.00116 -0.00258 -0.00226

Br4 moved by 0.00006 0.01500 -0.00001; energy -177021.629397
Mn1 0.00029 0.00118 -0.00002
Mn2 0.00463 0.00785 -0.00524
Br1 -0.00057 -0.00006 0.00153
Br2 0.00332 0.00861 -0.00030
Br3 0.00099 0.00015 0.00078
Br4 -0.01459 -0.02697 0.01292
Br5 -0.00073 -0.00093 0.00226
Br6 -0.00211 0.00294 -0.00604
Br7 -0.00143 0.00030 0.00088
Br8 0.00000 -0.00089 -0.00140
Br9 -0.00107 0.00082 -0.00060
Br10 0.00125 0.00003 -0.00057
Br11 0.00113 -0.00168 -0.00250
Br12 -0.00058 0.00050 -0.00063
Br13 0.00169 0.00141 -0.00115
Br14 0.00047 -0.00022 -0.00059
Br15 0.00040 -0.00063 0.00127
Br16 0.00031 0.00096 0.00025
Br17 -0.00031 0.00080 0.00007
Br18 0.00009 0.00002 -0.00065
Br19 0.00041 -0.00036 -0.00046
Br20 -0.00127 -0.00347 0.00036
Br21 -0.00095 0.00085 -0.00053
Br22 0.00293 0.00192 -0.00318
Br23 0.00152 -0.00046 -0.00149
Br24 0.00351 -0.00300 0.00108
Sr1 -0.00045 0.00065 0.00163
Sr2 -0.00002 -0.00097 0.00183
Cs1 -0.00201 0.00481 -0.00016
Cs2 -0.00013 -0.00124 0.00044
Cs3 -0.00030 0.00149 0.00018
Cs4 0.00027 0.00004 0.00010
Cs5 0.00009 0.00031 0.00061
Cs6 0.00123 0.00223 0.00129
Cs7 -0.00023 -0.00075 0.00020
Cs8 0.00052 -0.00152 -0.00056
Hg1 -0.00012 0.00032 0.00093
Pb1 0.00142 0.00659 -0.00110
Pb2 -0.00080 -0.00212 -0.00025
Pb3 0.00120 0.00049 -0.00118

Br4 moved by -0.00006 -0.01500 0.00001; energy -177021.629416
Mn1 0.00027 -0.00039 0.00022
Mn2 -0.00437 -0.00682 0.00755
Br1 -0.00022 -0.00014 0.00091
Br2 -0.00321 -0.00997 -0.00276
Br3 0.00163 -0.00161 0.00127
Br4 0.01324 0.02568 -0.01236
Br5 0.00081 0.00228 0.00027
Br6 0.00326 -0.00297 0.00633
Br7 -0.00227 -0.00210 0.00143
Br8 0.00005 -0.00213 -0.00136
Br9 -0.00121 0.00054 -0.00160
Br10 0.00060 -0.00006 0.00033
Br11 0.00125 -0.00131 -0.00193
Br12 -0.00003 -0.00051 0.00079
Br13 0.00187 0.00118 -0.00191
Br14 0.00044 0.00065 0.00006
Br15 0.00043 -0.00032 0.00087
Br16 -0.00034 -0.00008 0.00166
Br17 -0.00034 -0.00225 -0.00106
Br18 -0.00011 -0.00065 0.00096
Br19 0.00056 -0.00009 -0.00092
Br20 -0.00019 0.00044 0.00139
Br21 -0.00129 0.00080 -0.00089
Br22 -0.00392 -0.00215 0.00221
Br23 -0.00139 -0.00536 -0.00256
Br24 -0.00369 0.00150 -0.00237
Sr1 -0.00142 0.00272 -0.00116
Sr2 0.00008 0.00138 -0.00195
Cs1 0.00151 -0.00386 -0.00008
Cs2 -0.00008 0.00027 -0.00020
Cs3 0.00014 -0.00045 0.00145
Cs4 0.00028 -0.00015 -0.00040
Cs5 0.00025 0.00007 0.00014
Cs6 -0.00096 -0.00234 -0.00283
Cs7 -0.00026 0.00068 -0.00030
Cs8 -0.00095 0.00097 -0.00025
Hg1 -0.00023 0.00401 0.00221
Pb1 -0.00044 -0.00077 0.00406
Pb2 -0.00101 0.00427 0.00324
Pb3 0.00122 -0.00096 -0.00050

Br4 moved by 0.00004 0.00533 0.01402; energy -177021.629402
Mn1 0.00025 -0.00065 -0.00126
Mn2 -0.00359 -0.00264 0.00916
Br1 -0.00027 0.00026 0.00116
Br2 0.00082 -0.00019 -0.00334
Br3 0.00138 -0.00067 0.00084
Br4 0.01192 0.00187 -0.02984
Br5 -0.00361 0.00521 0.01025
Br6 0.00331 -0.00464 0.00535
Br7 -0.00180 -0.00070 0.00092
Br8 0.00007 -0.00182 -0.00146
Br9 -0.00140 0.00096 -0.00122
Br10 0.00061 -0.00044 0.00007
Br11 0.00123 -0.00123 -0.00160
Br12 0.00001 -0.00051 0.00084
Br13 0.00209 0.00170 -0.00172
Br14 0.00043 0.00137 0.00119
Br15 0.00065 -0.00035 0.00199
Br16 -0.00037 -0.00012 0.00173
Br17 -0.00035 -0.00129 -0.00066
Br18 -0.00004 -0.00095 0.00091
Br19 0.00009 -0.00002 0.00034
Br20 -0.00119 -0.00065 0.00205
Br21 -0.00111 0.00136 -0.00069
Br22 -0.00473 -0.00287 0.00219
Br23 0.00083 -0.00357 -0.00379
Br24 -0.00351 -0.00006 -0.00369
Sr1 -0.00144 0.00272 -0.00130
Sr2 0.00004 0.00141 -0.00209
Cs1 -0.00093 0.00234 0.00137
Cs2 -0.00005 -0.00028 0.00015
Cs3 -0.00081 -0.00014 0.00007
Cs4 0.00029 -0.00012 -0.00091
Cs5 0.00022 0.00030 -0.00047
Cs6 0.00264 0.00209 0.00473
Cs7 -0.00025 0.00030 0.00001
Cs8 -0.00002 -0.00049 0.00061
Hg1 -0.00014 0.00240 0.00238
Pb1 -0.00123 0.00236 0.00691
Pb2 -0.00098 0.00096 0.00237
Pb3 0.00093 -0.00322 -0.00355

Br4 moved by -0.00004 -0.00533 -0.01402; energy -177021.629395
Mn1 0.00031 0.00145 0.00145
Mn2 0.00390 0.00349 -0.00703
Br1 -0.00053 -0.00047 0.00129
Br2 -0.00061 -0.00093 0.00029
Br3 0.00124 -0.00079 0.00120
Br4 -0.01332 -0.00286 0.03073
Br5 0.00357 -0.00376 -0.00748
Br6 -0.00216 0.00456 -0.00510
Br7 -0.00190 -0.00110 0.00140
Br8 -0.00003 -0.00120 -0.00130
Br9 -0.00088 0.00040 -0.00100
Br10 0.00125 0.00040 -0.00030
Br11 0.00115 -0.00176 -0.00283
Br12 -0.00061 0.00050 -0.00069
Br13 0.00147 0.00089 -0.00135
Br14 0.00047 -0.00093 -0.00172
Br15 0.00017 -0.00060 0.00015
Br16 0.00034 0.00099 0.00018
Br17 -0.00030 -0.00015 -0.00032
Br18 0.00002 0.00033 -0.00061
Br19 0.00088 -0.00042 -0.00172
Br20 -0.00025 -0.00236 -0.00030
Br21 -0.00114 0.00028 -0.00073
Br22 0.00377 0.00265 -0.00317
Br23 -0.00075 -0.00228 -0.00026
Br24 0.00335 -0.00146 0.00239
Sr1 -0.00043 0.00066 0.00178
Sr2 0.00002 -0.00101 0.00197
Cs1 0.00055 -0.00164 -0.00165
Cs2 -0.00016 -0.00069 0.00009
Cs3 0.00066 0.00119 0.00159
Cs4 0.00026 0.00001 0.00062
Cs5 0.00013 0.00009 0.00122
Cs6 -0.00251 -0.00236 -0.00656
Cs7 -0.00023 -0.00037 -0.00011
Cs8 -0.00042 -0.00006 -0.00143
Hg1 -0.00021 0.00193 0.00077
Pb1 0.00225 0.00350 -0.00395
Pb2 -0.00083 0.00117 0.00058
Pb3 0.00148 0.00271 0.00188

Br5 moved by 0.01500 -0.00001 0.00002; energy -177021.629512
Mn1 -0.00020 0.00017 0.00024
Mn2 0.00186 -0.00002 0.00062
Br1 -0.00039 -0.00012 0.00123
Br2 -0.00003 -0.00060 -0.00154
Br3 0.00126 -0.00072 0.00097
Br4 0.00025 -0.00143 -0.00307
Br5 -0.01238 0.00179 0.00247
Br6 0.00376 -0.00469 -0.00016
Br7 -0.00186 -0.00091 0.00118
Br8 0.00025 -0.00159 -0.00138
Br9 -0.00097 -0.00034 -0.00140
Br10 0.00184 0.00326 -0.00047
Br11 0.00130 -0.00146 -0.00216
Br12 -0.00025 -0.00003 0.00009
Br13 0.00210 0.00240 -0.00114
Br14 0.00056 0.00033 -0.00019
Br15 0.00038 0.00013 0.00158
Br16 -0.00007 0.00039 0.00102
Br17 -0.00032 -0.00072 -0.00049
Br18 0.00016 -0.00044 0.00034
Br19 0.00101 -0.00107 -0.00184
Br20 -0.00055 -0.00155 0.00083
Br21 -0.00118 0.00087 -0.00077
Br22 -0.00042 -0.00009 -0.00050
Br23 0.00014 -0.00300 -0.00208
Br24 0.00272 0.00085 0.00330
Sr1 -0.00187 0.00191 -0.00014
Sr2 0.00003 0.00019 -0.00008
Cs1 0.00038 0.00031 -0.00017
Cs2 0.00010 -0.00053 0.00010
Cs3 0.00155 0.00042 0.00086
Cs4 0.00015 -0.00001 -0.00019
Cs5 0.00076 0.00021 0.00045
Cs6 0.00033 -0.00002 -0.00074
Cs7 -0.00024 -0.00002 -0.00005
Cs8 -0.00047 -0.00033 -0.00027
Hg1 -0.00056 0.00218 0.00167
Pb1 -0.00071 0.00333 0.00112
Pb2 -0.00085 0.00107 0.00151
Pb3 0.00243 -0.00012 -0.00076

Br5 moved by -0.01500 0.00001 -0.00002; energy -177021.629511
Mn1 0.00076 0.00063 -0.00004
Mn2 -0.00129 0.00128 0.00139
Br1 -0.00041 -0.00008 0.00121
Br2 0.00024 -0.00056 -0.00152
Br3 0.00135 -0.00074 0.00107
Br4 -0.00210 0.00011 0.00401
Br5 0.01243 -0.00031 0.00019
Br6 -0.00261 0.00460 0.00036
Br7 -0.00184 -0.00089 0.00113
Br8 -0.00020 -0.00143 -0.00138
Br9 -0.00130 0.00172 -0.00080
Br10 0.00003 -0.00331 0.00023
Br11 0.00108 -0.00153 -0.00228
Br12 -0.00035 0.00002 0.00007
Br13 0.00147 0.00021 -0.00193
Br14 0.00035 0.00009 -0.00035
Br15 0.00044 -0.00107 0.00057
Br16 0.00004 0.00048 0.00089
Br17 -0.00033 -0.00072 -0.00049
Br18 -0.00019 -0.00020 -0.00004
Br19 -0.00004 0.00063 0.00049
Br20 -0.00090 -0.00146 0.00092
Br21 -0.00106 0.00077 -0.00066
Br22 -0.00055 -0.00014 -0.00047
Br23 -0.00005 -0.00286 -0.00197
Br24 -0.00293 -0.00240 -0.00465
Sr1 -0.00001 0.00147 0.00062
Sr2 0.00003 0.00022 -0.00003
Cs1 -0.00074 0.00032 -0.00009
Cs2 -0.00031 -0.00044 0.00014
Cs3 -0.00170 0.00063 0.00077
Cs4 0.00041 -0.00011 -0.00010
Cs5 -0.00042 0.00018 0.00030
Cs6 -0.00002 -0.00008 -0.00075
Cs7 -0.00024 -0.00005 -0.00004
Cs8 0.00003 -0.00021 -0.00054
Hg1 0.00021 0.00214 0.00148
Pb1 0.00169 0.00249 0.00187
Pb2 -0.00096 0.00107 0.00146
Pb3 -0.00002 -0.00051 -0.00104

Br5 moved by 0.00006 0.01500 -0.00001; energy -177021.629197
Mn1 -0.00018 0.00190 -0.00176
Mn2 -0.00009 0.01230 0.00650
Br1 -0.00044 -0.00027 0.00173
Br2 0.00011 0.00163 0.00028
Br3 0.00113 -0.00018 0.00065
Br4 -0.00451 -0.00223 0.00588
Br5 0.00101 -0.05498 -0.02774
Br6 -0.00688 0.00723 -0.00064
Br7 -0.00161 -0.00023 0.00066
Br8 0.00011 0.00141 -0.00073
Br9 -0.00361 0.00347 -0.00284
Br10 0.00606 0.00898 -0.00271
Br11 0.00122 -0.00285 -0.00318
Br12 -0.00083 0.00110 -0.00061
Br13 0.00437 0.00374 -0.00317
Br14 0.00030 0.01129 0.00769
Br15 0.00247 -0.00258 0.00309
Br16 0.00053 0.00164 0.00018
Br17 -0.00031 0.00031 -0.00021
Br18 0.00095 -0.00082 0.00159
Br19 -0.00182 -0.00202 0.00097
Br20 -0.00070 -0.00103 0.00203
Br21 -0.00092 0.00059 -0.00050
Br22 -0.00172 -0.00072 0.00059
Br23 0.00001 -0.00460 -0.00330
Br24 0.00511 -0.00127 0.00485
Sr1 -0.00177 -0.00065 0.00347
Sr2 -0.00027 -0.00266 -0.00136
Cs1 -0.00016 0.00261 -0.00063
Cs2 0.00001 -0.00253 0.00050
Cs3 0.00005 0.00347 0.00167
Cs4 0.00035 -0.00073 -0.00068
Cs5 0.00035 0.00173 0.00097
Cs6 0.00011 0.00006 -0.00243
Cs7 -0.00023 -0.00009 0.00018
Cs8 -0.00026 -0.00144 -0.00139
Hg1 0.00005 0.00002 0.00414
Pb1 0.00129 0.00616 -0.00182
Pb2 -0.00090 -0.00074 0.00063
Pb3 0.00159 0.01299 0.00742

Br5 moved by -0.00006 -0.01500 0.00001; energy -177021.629174
Mn1 0.00073 -0.00111 0.00196
Mn2 0.00070 -0.01241 -0.00560
Br1 -0.00036 0.00007 0.00071
Br2 0.00010 -0.00277 -0.00334
Br3 0.00149 -0.00129 0.00138
Br4 0.00266 0.00095 -0.00489
Br5 -0.00100 0.05682 0.03046
Br6 0.00816 -0.00736 0.00086
Br7 -0.00209 -0.00157 0.00165
Br8 -0.00007 -0.00444 -0.00203
Br9 0.00130 -0.00206 0.00063
Br10 -0.00433 -0.00922 0.00252
Br11 0.00117 -0.00013 -0.00125
Br12 0.00022 -0.00110 0.00078
Br13 -0.00077 -0.00111 0.00010
Br14 0.00060 -0.01072 -0.00812
Br15 -0.00163 0.00159 -0.00095
Br16 -0.00056 -0.00075 0.00172
Br17 -0.00033 -0.00174 -0.00077
Br18 -0.00098 0.00018 -0.00128
Br19 0.00279 0.00153 -0.00236
Br20 -0.00076 -0.00199 -0.00028
Br21 -0.00132 0.00106 -0.00093
Br22 0.00075 0.00049 -0.00155
Br23 0.00008 -0.00127 -0.00075
Br24 -0.00532 -0.00021 -0.00615
Sr1 -0.00010 0.00401 -0.00300
Sr2 0.00032 0.00305 0.00122
Cs1 -0.00019 -0.00189 0.00025
Cs2 -0.00022 0.00156 -0.00025
Cs3 -0.00021 -0.00244 -0.00005
Cs4 0.00021 0.00063 0.00038
Cs5 0.00000 -0.00140 -0.00015
Cs6 0.00019 -0.00015 0.00094
Cs7 -0.00025 0.00002 -0.00028
Cs8 -0.00018 0.00089 0.00059
Hg1 -0.00040 0.00432 -0.00098
Pb1 -0.00031 -0.00033 0.00479
Pb2 -0.00091 0.00287 0.00233
Pb3 0.00085 -0.01259 -0.00833

Br5 moved by 0.00004 0.00533 0.01402; energy -177021.629197
Mn1 -0.00022 0.00157 -0.00273
Mn2 0.00003 0.01006 0.00873
Br1 -0.00061 -0.00032 0.00207
Br2 0.00012 0.00179 0.00009
Br3 0.00113 -0.00060 0.00075
Br4 -0.00738 -0.00028 0.01081
Br5 0.00146 -0.04629 -0.04205
Br6 -0.00438 0.00444 -0.00204
Br7 -0.00169 -0.00058 0.00081
Br8 0.00006 0.00052 -0.00105
Br9 -0.00343 0.00222 -0.00377
Br10 0.00385 0.00422 -0.00309
Br11 0.00123 -0.00268 -0.00287
Br12 -0.00074 0.00075 -0.00028
Br13 0.00425 0.00271 -0.00424
Br14 0.00027 0.01175 0.00825
Br15 0.00232 -0.00144 0.00361
Br16 0.00048 0.00109 0.00038
Br17 -0.00029 -0.00006 0.00041
Br18 0.00119 -0.00107 0.00215
Br19 -0.00226 -0.00079 0.00184
Br20 -0.00068 -0.00033 0.00281
Br21 -0.00081 0.00064 0.00003
Br22 -0.00203 -0.00083 0.00130
Br23 -0.00002 -0.00499 -0.00343
Br24 0.00750 0.00085 0.00704
Sr1 -0.00140 0.00033 0.00299
Sr2 -0.00030 -0.00216 -0.00230
Cs1 -0.00031 0.00115 0.00138
Cs2 -0.00005 -0.00189 0.00075
Cs3 -0.00007 0.00247 0.00318
Cs4 0.00035 -0.00082 -0.00056
Cs5 0.00026 0.00070 0.00240
Cs6 0.00008 -0.00038 -0.00299
Cs7 -0.00022 0.00020 -0.00024
Cs8 -0.00025 -0.00161 -0.00106
Hg1 -0.00001 0.00092 0.00428
Pb1 0.00189 0.00656 -0.00330
Pb2 -0.00095 -0.00029 -0.00020
Pb3 0.00161 0.01247 0.01011

Br5 moved by -0.00004 -0.00533 -0.01402; energy -177021.629152
Mn1 0.00077 -0.00076 0.00293
Mn2 0.00058 -0.01032 -0.00762
Br1 -0.00020 0.00011 0.00037
Br2 0.00009 -0.00293 -0.00313
Br3 0.00149 -0.00086 0.00129
Br4 0.00568 -0.00106 -0.01006
Br5 -0.00141 0.04788 0.04481
Br6 0.00552 -0.00443 0.00229
Br7 -0.00201 -0.00122 0.00150
Br8 -0.00001 -0.00354 -0.00171
Br9 0.00114 -0.00088 0.00154
Br10 -0.00198 -0.00422 0.00288
Br11 0.00115 -0.00031 -0.00158
Br12 0.00012 -0.00075 0.00043
Br13 -0.00067 -0.00014 0.00114
Br14 0.00062 -0.01115 -0.00865
Br15 -0.00147 0.00049 -0.00144
Br16 -0.00050 -0.00020 0.00152
Br17 -0.00035 -0.00137 -0.00139
Br18 -0.00122 0.00045 -0.00184
Br19 0.00320 0.00035 -0.00318
Br20 -0.00077 -0.00269 -0.00106
Br21 -0.00143 0.00100 -0.00145
Br22 0.00107 0.00061 -0.00226
Br23 0.00010 -0.00087 -0.00061
Br24 -0.00784 -0.00242 -0.00845
Sr1 -0.00048 0.00303 -0.00249
Sr2 0.00035 0.00253 0.00218
Cs1 -0.00004 -0.00046 -0.00173
Cs2 -0.00016 0.00092 -0.00049
Cs3 -0.00009 -0.00144 -0.00156
Cs4 0.00021 0.00071 0.00028
Cs5 0.00008 -0.00037 -0.00156
Cs6 0.00023 0.00029 0.00150
Cs7 -0.00026 -0.00027 0.00014
Cs8 -0.00019 0.00107 0.00025
Hg1 -0.00034 0.00341 -0.00114
Pb1 -0.00093 -0.00076 0.00628
Pb2 -0.00086 0.00242 0.00315
Pb3 0.00082 -0.01184 -0.01105

Br6 moved by 0.01500 -0.00001 0.00002; energy -177021.629228
Mn1 0.00022 -0.00066 -0.00048
Mn2 0.01766 -0.00572 0.01080
Br1 -0.00081 -0.00011 0.00139
Br2 0.00282 0.00415 0.00427
Br3 0.00094 -0.00068 0.00073
Br4 -0.00276 -0.00334 0.00444
Br5 0.00321 -0.00680 -0.00115
Br6 -0.05048 0.01739 -0.02630
Br7 -0.00151 -0.00089 0.00094
Br8 0.00040 -0.00402 -0.00223
Br9 -0.00066 0.00029 -0.00099
Br10 0.01512 0.00256 -0.00393
Br11 0.00149 -0.00018 -0.00037
Br12 0.00134 -0.00149 0.00216
Br13 0.00139 0.00112 -0.00143
Br14 0.00052 -0.00060 -0.00070
Br15 0.00010 -0.00023 0.00095
Br16 -0.00069 0.00072 0.00055
Br17 -0.00029 0.00003 0.00017
Br18 0.00010 -0.00061 0.00058
Br19 0.00084 -0.00003 -0.00075
Br20 -0.00075 -0.00127 0.00104
Br21 -0.00077 0.00088 -0.00042
Br22 -0.00084 -0.00043 -0.00010
Br23 -0.00001 -0.00301 -0.00219
Br24 0.00131 -0.00068 -0.00077
Sr1 0.00767 -0.00574 0.01167
Sr2 -0.00052 0.00067 -0.00080
Cs1 -0.00025 0.00075 -0.00022
Cs2 -0.00018 -0.00098 0.00043
Cs3 0.00150 0.00309 0.00144
Cs4 0.00034 0.00021 -0.00032
Cs5 0.00016 0.00006 0.00099
Cs6 0.00006 -0.00012 -0.00115
Cs7 -0.00019 0.00005 -0.00038
Cs8 0.00125 -0.00163 -0.00189
Hg1 -0.00015 0.00317 0.00233
Pb1 0.00175 0.00335 0.00085
Pb2 -0.00072 -0.00077 0.00022
Pb3 0.00134 0.00148 0.00063

Br6 moved by -0.01500 0.00001 -0.00002; energy -177021.629204
Mn1 0.00033 0.00145 0.00068
Mn2 -0.01859 0.00749 -0.00987
Br1 0.00001 -0.00010 0.00105
Br2 -0.00263 -0.00537 -0.00741
Br3 0.00167 -0.00078 0.00131
Br4 0.00095 0.00202 -0.00347
Br5 -0.00317 0.00829 0.00374
Br6 0.05301 -0.01771 0.02704
Br7 -0.00219 -0.00091 0.00138
Br8 -0.00037 0.00099 -0.00054
Br9 -0.00162 0.00107 -0.00122
Br10 -0.01345 -0.00266 0.00378
Br11 0.00088 -0.00281 -0.00406
Br12 -0.00193 0.00147 -0.00199
Br13 0.00218 0.00148 -0.00164
Br14 0.00038 0.00104 0.00017
Br15 0.00072 -0.00072 0.00120
Br16 0.00067 0.00018 0.00134
Br17 -0.00035 -0.00148 -0.00116
Br18 -0.00013 -0.00001 -0.00028
Br19 0.00014 -0.00042 -0.00063
Br20 -0.00071 -0.00175 0.00071
Br21 -0.00148 0.00076 -0.00101
Br22 -0.00013 0.00021 -0.00087
Br23 0.00010 -0.00284 -0.00185
Br24 -0.00149 -0.00083 -0.00053
Sr1 -0.00926 0.00878 -0.01069
Sr2 0.00056 -0.00027 0.00070
Cs1 -0.00010 -0.00011 -0.00006
Cs2 -0.00004 0.00001 -0.00019
Cs3 -0.00164 -0.00197 0.00019
Cs4 0.00021 -0.00032 0.00003
Cs5 0.00016 0.00032 -0.00023
Cs6 0.00024 0.00002 -0.00033
Cs7 -0.00030 -0.00012 0.00028
Cs8 -0.00166 0.00105 0.00101
Hg1 -0.00020 0.00116 0.00082
Pb1 -0.00077 0.00246 0.00214
Pb2 -0.00109 0.00292 0.00276
Pb3 0.00107 -0.00198 -0.00231

Br6 moved by 0.00006 0.01500 -0.00001; energy -177021.629367
Mn1 0.00029 0.00110 -0.00043
Mn2 -0.00495 0.00525 -0.00225
Br1 -0.00047 -0.00025 0.00159
Br2 0.00192 -0.00063 0.00087
Br3 0.00138 -0.00039 0.00119
Br4 -0.00096 0.00230 -0.00559
Br5 -0.00466 0.00804 0.00326
Br6 0.01773 -0.03172 0.01633
Br7 -0.00197 -0.00060 0.00133
Br8 -0.00119 0.00224 -0.00071
Br9 -0.00160 0.00189 -0.00141
Br10 0.00006 -0.00179 0.00058
Br11 0.00147 -0.00249 -0.00206
Br12 -0.00119 0.00103 -0.00140
Br13 0.00212 0.00220 -0.00184
Br14 0.00043 0.00141 0.00026
Br15 0.00055 -0.00058 0.00140
Br16 0.00114 0.00200 -0.00199
Br17 -0.00030 -0.00071 -0.00062
Br18 -0.00031 0.00019 -0.00055
Br19 0.00046 -0.00020 -0.00016
Br20 -0.00071 -0.00177 0.00081
Br21 -0.00099 0.00067 -0.00033
Br22 -0.00003 0.00036 -0.00113
Br23 0.00008 -0.00240 -0.00222
Br24 -0.00009 -0.00113 -0.00112
Sr1 -0.00892 0.00930 -0.00938
Sr2 0.00004 -0.00091 0.00121
Cs1 -0.00011 -0.00047 0.00016
Cs2 -0.00095 -0.00193 -0.00003
Cs3 0.00325 0.00755 0.00126
Cs4 0.00028 -0.00067 0.00005
Cs5 0.00037 0.00109 -0.00019
Cs6 0.00025 0.00032 -0.00061
Cs7 -0.00025 -0.00010 0.00013
Cs8 -0.00151 0.00170 0.00111
Hg1 -0.00018 -0.00021 0.00105
Pb1 -0.00060 0.00223 0.00290
Pb2 -0.00082 0.00088 0.00093
Pb3 0.00095 -0.00279 -0.00241

Br6 moved by -0.00006 -0.01500 0.00001; energy -177021.629369
Mn1 0.00026 -0.00030 0.00063
Mn2 0.00544 -0.00417 0.00412
Br1 -0.00033 0.00005 0.00086
Br2 -0.00173 -0.00049 -0.00392
Br3 0.00124 -0.00107 0.00085
Br4 -0.00090 -0.00359 0.00648
Br5 0.00461 -0.00653 -0.00068
Br6 -0.01692 0.03134 -0.01630
Br7 -0.00173 -0.00120 0.00097
Br8 0.00126 -0.00533 -0.00205
Br9 -0.00067 -0.00053 -0.00080
Br10 0.00184 0.00178 -0.00082
Br11 0.00091 -0.00050 -0.00238
Br12 0.00059 -0.00104 0.00156
Br13 0.00144 0.00039 -0.00123
Br14 0.00047 -0.00097 -0.00079
Br15 0.00027 -0.00038 0.00075
Br16 -0.00118 -0.00113 0.00394
Br17 -0.00034 -0.00072 -0.00036
Br18 0.00028 -0.00082 0.00086
Br19 0.00051 -0.00025 -0.00121
Br20 -0.00074 -0.00125 0.00095
Br21 -0.00125 0.00098 -0.00110
Br22 -0.00094 -0.00059 0.00016
Br23 0.00001 -0.00346 -0.00182
Br24 -0.00011 -0.00039 -0.00017
Sr1 0.00729 -0.00596 0.01015
Sr2 0.00002 0.00131 -0.00133
Cs1 -0.00025 0.00111 -0.00044
Cs2 0.00075 0.00095 0.00028
Cs3 -0.00320 -0.00614 0.00040
Cs4 0.00028 0.00056 -0.00034
Cs5 -0.00003 -0.00070 0.00094
Cs6 0.00005 -0.00042 -0.00087
Cs7 -0.00023 0.00003 -0.00023
Cs8 0.00111 -0.00225 -0.00197
Hg1 -0.00017 0.00454 0.00211
Pb1 0.00158 0.00360 0.00007
Pb2 -0.00099 0.00124 0.00202
Pb3 0.00147 0.00230 0.00072

Br6 moved by 0.00004 0.00533 0.01402; energy -177021.629384
Mn1 0.00020 -0.00098 -0.00164
Mn2 0.00605 -0.00072 0.00712
Br1 -0.00073 -0.00004 0.00215
Br2 0.00433 0.00406 0.00469
Br3 0.00112 -0.00041 0.00081
Br4 -0.00094 -0.00536 0.00574
Br5 -0.00185 0.00256 0.00006
Br6 -0.01833 0.00429 -0.03300
Br7 -0.00175 -0.00040 0.00098
Br8 -0.00033 -0.00160 -0.00248
Br9 -0.00127 0.00104 -0.00141
Br10 0.00244 0.00004 -0.00243
Br11 0.00225 0.00000 0.00077
Br12 0.00068 -0.00115 0.00166
Br13 0.00189 0.00157 -0.00184
Br14 0.00043 0.00001 -0.00018
Br15 0.00032 -0.00014 0.00129
Br16 -0.00114 -0.00189 0.00296
Br17 -0.00030 0.00027 0.00060
Br18 0.00029 -0.00080 0.00091
Br19 0.00069 0.00009 -0.00056
Br20 -0.00073 -0.00128 0.00144
Br21 -0.00068 0.00099 0.00035
Br22 -0.00095 -0.00062 0.00018
Br23 -0.00001 -0.00308 -0.00234
Br24 -0.00009 -0.00135 -0.00072
Sr1 0.00730 -0.00443 0.01131
Sr2 -0.00007 0.00084 -0.00160
Cs1 -0.00028 0.00056 0.00018
Cs2 -0.00030 -0.00081 0.00108
Cs3 0.00134 0.00309 0.00193
Cs4 0.00028 0.00011 -0.00023
Cs5 0.00116 -0.00037 -0.00091
Cs6 0.00008 -0.00005 -0.00161
Cs7 -0.00022 -0.00002 -0.00073
Cs8 -0.00280 0.00215 0.00421
Hg1 -0.00017 0.00191 0.00247
Pb1 0.00163 0.00401 0.00015
Pb2 -0.00066 -0.00131 -0.00071
Pb3 0.00112 -0.00080 -0.00064

Br6 moved by -0.00004 -0.00533 -0.01402; energy -177021.629380
Mn1 0.00036 0.00176 0.00184
Mn2 -0.00563 0.00196 -0.00519
Br1 -0.00008 -0.00017 0.00029
Br2 -0.00423 -0.00529 -0.00787
Br3 0.00151 -0.00106 0.00124
Br4 -0.00092 0.00412 -0.00482
Br5 0.00192 -0.00120 0.00247
Br6 0.01923 -0.00400 0.03345
Br7 -0.00195 -0.00141 0.00134
Br8 0.00037 -0.00141 -0.00027
Br9 -0.00101 0.00032 -0.00079
Br10 -0.00054 -0.00007 0.00217
Br11 0.00016 -0.00298 -0.00516
Br12 -0.00129 0.00113 -0.00149
Br13 0.00168 0.00102 -0.00122
Br14 0.00047 0.00041 -0.00036
Br15 0.00050 -0.00080 0.00085
Br16 0.00110 0.00274 -0.00104
Br17 -0.00034 -0.00172 -0.00159
Br18 -0.00032 0.00016 -0.00060
Br19 0.00029 -0.00054 -0.00083
Br20 -0.00073 -0.00173 0.00031
Br21 -0.00156 0.00065 -0.00177
Br22 -0.00003 0.00039 -0.00114
Br23 0.00010 -0.00277 -0.00171
Br24 -0.00010 -0.00017 -0.00056
Sr1 -0.00892 0.00754 -0.01066
Sr2 0.00013 -0.00043 0.00149
Cs1 -0.00007 0.00008 -0.00046
Cs2 0.00009 -0.00016 -0.00084
Cs3 -0.00147 -0.00201 -0.00032
Cs4 0.00028 -0.00022 -0.00006
Cs5 -0.00082 0.00076 0.00168
Cs6 0.00023 -0.00005 0.00012
Cs7 -0.00027 -0.00004 0.00063
Cs8 0.00255 -0.00286 -0.00528
Hg1 -0.00018 0.00242 0.00067
Pb1 -0.00065 0.00181 0.00283
Pb2 -0.00116 0.00347 0.00367
Pb3 0.00130 0.00032 -0.00102

Br7 moved by 0.01500 -0.00001 0.00002; energy -177021.629249
Mn1 -0.00043 -0.00167 0.00323
Mn2 0.00033 -0.00067 0.00026
Br1 0.00882 0.00419 -0.00514
Br2 0.00039 0.00197 0.00013
Br3 0.01959 -0.00443 0.00650
Br4 -0.00048 -0.00023 0.00037
Br5 0.00002 0.00094 0.00136
Br6 0.00091 -0.00012 0.00026
Br7 -0.04559 -0.01942 0.02456
Br8 0.00150 -0.00550 -0.00640
Br9 -0.00511 0.00326 -0.00487
Br10 0.00059 -0.00014 0.00010
Br11 0.00123 -0.00224 -0.00306
Br12 -0.00062 -0.00012 -0.00019
Br13 -0.00057 -0.00021 0.00073
Br14 0.00040 0.00004 -0.00053
Br15 -0.00078 0.00039 -0.00029
Br16 0.00037 0.00027 0.00065
Br17 0.00012 -0.00294 -0.00244
Br18 0.00023 -0.00040 0.00031
Br19 0.00071 0.00010 -0.00111
Br20 -0.00060 0.00050 0.00180
Br21 -0.00162 0.00104 -0.00115
Br22 -0.00081 -0.00023 -0.00030
Br23 0.00144 0.00327 -0.00003
Br24 -0.00055 -0.00046 -0.00081
Sr1 -0.00088 0.00329 0.00113
Sr2 0.00009 0.00117 0.00050
Cs1 0.00006 0.00034 -0.00037
Cs2 0.00055 0.00000 0.00058
Cs3 -0.00018 0.00021 0.00116
Cs4 0.00017 -0.00029 0.00024
Cs5 0.00021 0.00023 0.00099
Cs6 0.00023 -0.00080 -0.00059
Cs7 0.00136 0.00158 0.00199
Cs8 0.00077 -0.00163 -0.00123
Hg1 0.00753 0.00933 -0.00949
Pb1 0.00070 0.00093 -0.00014
Pb2 0.00715 0.00970 -0.00939
Pb3 0.00276 -0.00123 0.00066

Br7 moved by -0.01500 0.00001 -0.00002; energy -177021.629305
Mn1 0.00097 0.00244 -0.00299
Mn2 0.00025 0.00181 0.00166
Br1 -0.00949 -0.00435 0.00750
Br2 -0.00019 -0.00310 -0.00317
Br3 -0.01716 0.00300 -0.00450
Br4 -0.00135 -0.00107 0.00058
Br5 0.00004 0.00045 0.00120
Br6 0.00022 0.00011 -0.00005
Br7 0.04177 0.01754 -0.02220
Br8 -0.00145 0.00254 0.00371
Br9 0.00284 -0.00189 0.00264
Br10 0.00126 0.00010 -0.00033
Br11 0.00115 -0.00075 -0.00138
Br12 0.00001 0.00011 0.00035
Br13 0.00419 0.00282 -0.00384
Br14 0.00050 0.00039 0.00000
Br15 0.00159 -0.00133 0.00242
Br16 -0.00041 0.00061 0.00126
Br17 -0.00076 0.00147 0.00144
Br18 -0.00026 -0.00022 -0.00001
Br19 0.00027 -0.00054 -0.00028
Br20 -0.00085 -0.00351 -0.00005
Br21 -0.00068 0.00061 -0.00029
Br22 -0.00016 0.00001 -0.00067
Br23 -0.00135 -0.00921 -0.00405
Br24 0.00035 -0.00105 -0.00049
Sr1 -0.00099 0.00009 -0.00065
Sr2 -0.00003 -0.00076 -0.00061
Cs1 -0.00038 0.00025 0.00009
Cs2 -0.00072 -0.00094 -0.00028
Cs3 0.00002 0.00082 0.00047
Cs4 0.00039 0.00019 -0.00053
Cs5 0.00014 0.00015 -0.00024
Cs6 0.00008 0.00070 -0.00089
Cs7 -0.00190 -0.00168 -0.00219
Cs8 -0.00125 0.00117 0.00043
Hg1 -0.00839 -0.00549 0.01334
Pb1 0.00027 0.00489 0.00313
Pb2 -0.00824 -0.00710 0.01176
Pb3 -0.00034 0.00072 -0.00231

Br7 moved by 0.00006 0.01500 -0.00001; energy -177021.629424
Mn1 -0.00002 -0.00147 0.00274
Mn2 0.00040 -0.00135 0.00035
Br1 0.00514 0.00267 -0.00318
Br2 0.00123 0.00192 -0.00090
Br3 0.00589 -0.00398 0.00396
Br4 -0.00043 0.00055 0.00023
Br5 0.00003 0.00136 0.00137
Br6 0.00058 0.00029 0.00054
Br7 -0.02049 -0.02308 0.01458
Br8 -0.00043 -0.00341 -0.00127
Br9 -0.00448 0.00430 -0.00754
Br10 0.00081 0.00012 0.00015
Br11 0.00120 -0.00188 -0.00270
Br12 -0.00032 -0.00019 0.00020
Br13 0.00016 -0.00002 -0.00015
Br14 0.00038 0.00005 -0.00051
Br15 -0.00074 0.00040 -0.00031
Br16 -0.00002 0.00029 0.00114
Br17 -0.00118 -0.00290 -0.00051
Br18 0.00010 -0.00032 0.00036
Br19 0.00075 0.00022 -0.00130
Br20 -0.00065 0.00044 0.00163
Br21 -0.00077 0.00130 -0.00176
Br22 -0.00059 0.00006 -0.00016
Br23 0.00265 0.00459 -0.00009
Br24 -0.00041 0.00012 -0.00089
Sr1 -0.00091 0.00233 0.00010
Sr2 0.00003 0.00077 -0.00029
Cs1 -0.00006 0.00019 -0.00027
Cs2 0.00012 0.00064 0.00017
Cs3 -0.00020 -0.00015 0.00121
Cs4 0.00013 -0.00001 0.00011
Cs5 0.00016 0.00024 0.00073
Cs6 0.00019 -0.00092 -0.00046
Cs7 0.00065 0.00169 0.00112
Cs8 -0.00162 0.00258 -0.00086
Hg1 0.00589 0.00673 -0.00498
Pb1 0.00066 -0.00005 -0.00001
Pb2 0.00314 0.00751 -0.00365
Pb3 0.00300 -0.00168 0.00111

Br7 moved by -0.00006 -0.01500 0.00001; energy -177021.629452
Mn1 0.00057 0.00227 -0.00252
Mn2 0.00019 0.00249 0.00155
Br1 -0.00591 -0.00285 0.00560
Br2 -0.00099 -0.00303 -0.00217
Br3 -0.00326 0.00253 -0.00192
Br4 -0.00140 -0.00185 0.00072
Br5 0.00004 0.00002 0.00120
Br6 0.00056 -0.00031 -0.00031
Br7 0.01688 0.02118 -0.01235
Br8 0.00048 0.00035 -0.00152
Br9 0.00223 -0.00296 0.00540
Br10 0.00104 -0.00016 -0.00038
Br11 0.00118 -0.00112 -0.00173
Br12 -0.00029 0.00018 -0.00005
Br13 0.00342 0.00262 -0.00293
Br14 0.00052 0.00038 -0.00002
Br15 0.00156 -0.00135 0.00245
Br16 -0.00002 0.00058 0.00077
Br17 0.00051 0.00144 -0.00047
Br18 -0.00014 -0.00031 -0.00006
Br19 0.00023 -0.00067 -0.00008
Br20 -0.00080 -0.00347 0.00012
Br21 -0.00146 0.00034 0.00033
Br22 -0.00037 -0.00029 -0.00081
Br23 -0.00264 -0.01059 -0.00398
Br24 0.00021 -0.00164 -0.00040
Sr1 -0.00097 0.00106 0.00038
Sr2 0.00003 -0.00038 0.00018
Cs1 -0.00025 0.00036 0.00001
Cs2 -0.00032 -0.00160 0.00010
Cs3 0.00004 0.00118 0.00041
Cs4 0.00043 -0.00010 -0.00039
Cs5 0.00019 0.00014 0.00001
Cs6 0.00012 0.00082 -0.00102
Cs7 -0.00115 -0.00176 -0.00125
Cs8 0.00105 -0.00289 0.00007
Hg1 -0.00648 -0.00240 0.00836
Pb1 0.00031 0.00587 0.00302
Pb2 -0.00476 -0.00531 0.00646
Pb3 -0.00059 0.00119 -0.00278

Br7 moved by 0.00004 0.00533 0.01402; energy -177021.629429
Mn1 0.00044 0.00203 -0.00239
Mn2 0.00036 0.00074 0.00160
Br1 -0.00524 -0.00281 0.00488
Br2 0.00090 -0.00114 -0.00339
Br3 -0.00290 0.00075 -0.00295
Br4 -0.00083 -0.00048 0.00025
Br5 0.00006 0.00047 0.00114
Br6 0.00036 0.00027 0.00001
Br7 0.01347 0.00376 -0.02722
Br8 -0.00292 0.00269 0.00493
Br9 0.00222 -0.00402 0.00460
Br10 0.00113 0.00043 -0.00019
Br11 0.00118 -0.00111 -0.00121
Br12 -0.00015 0.00031 0.00105
Br13 0.00329 0.00197 -0.00321
Br14 0.00049 0.00049 0.00027
Br15 0.00161 -0.00135 0.00246
Br16 -0.00029 0.00092 0.00215
Br17 -0.00164 0.00014 0.00156
Br18 -0.00011 0.00027 0.00013
Br19 0.00015 -0.00071 -0.00002
Br20 -0.00078 -0.00248 0.00056
Br21 -0.00154 0.00010 0.00005
Br22 -0.00029 0.00018 -0.00058
Br23 0.00037 -0.00357 -0.00360
Br24 -0.00010 -0.00067 -0.00084
Sr1 -0.00110 -0.00017 -0.00143
Sr2 0.00000 -0.00101 -0.00140
Cs1 -0.00018 0.00041 0.00085
Cs2 0.00059 -0.00034 0.00148
Cs3 0.00004 0.00075 0.00078
Cs4 0.00040 0.00012 -0.00090
Cs5 0.00018 0.00020 -0.00045
Cs6 0.00014 0.00041 -0.00076
Cs7 0.00215 0.00102 0.00428
Cs8 -0.00075 0.00092 0.00092
Hg1 -0.00699 -0.00239 0.00900
Pb1 0.00039 0.00302 0.00247
Pb2 -0.00362 -0.00120 0.00795
Pb3 -0.00053 0.00110 -0.00286

Br7 moved by -0.00004 -0.00533 -0.01402; energy -177021.629407
Mn1 0.00011 -0.00125 0.00259
Mn2 0.00022 0.00040 0.00034
Br1 0.00446 0.00262 -0.00246
Br2 -0.00070 -0.00002 0.00034
Br3 0.00554 -0.00222 0.00498
Br4 -0.00100 -0.00082 0.00071
Br5 0.00001 0.00091 0.00142
Br6 0.00077 -0.00028 0.00020
Br7 -0.01696 -0.00544 0.02952
Br8 0.00288 -0.00564 -0.00755
Br9 -0.00448 0.00533 -0.00676
Br10 0.00072 -0.00046 -0.00005
Br11 0.00121 -0.00187 -0.00323
Br12 -0.00046 -0.00032 -0.00089
Br13 0.00028 0.00062 0.00013
Br14 0.00041 -0.00006 -0.00080
Br15 -0.00079 0.00040 -0.00031
Br16 0.00025 -0.00004 -0.00023
Br17 0.00105 -0.00158 -0.00260
Br18 0.00007 -0.00091 0.00019
Br19 0.00082 0.00026 -0.00136
Br20 -0.00067 -0.00053 0.00120
Br21 -0.00069 0.00155 -0.00148
Br22 -0.00068 -0.00041 -0.00039
Br23 -0.00028 -0.00224 -0.00043
Br24 -0.00010 -0.00084 -0.00045
Sr1 -0.00078 0.00354 0.00191
Sr2 0.00006 0.00143 0.00128
Cs1 -0.00017 0.00021 -0.00113
Cs2 -0.00071 -0.00059 -0.00110
Cs3 -0.00020 0.00028 0.00085
Cs4 0.00015 -0.00022 0.00060
Cs5 0.00016 0.00018 0.00120
Cs6 0.00016 -0.00051 -0.00073
Cs7 -0.00281 -0.00118 -0.00465
Cs8 0.00029 -0.00143 -0.00173
Hg1 0.00639 0.00651 -0.00578
Pb1 0.00059 0.00278 0.00050
Pb2 0.00191 0.00341 -0.00504
Pb3 0.00294 -0.00159 0.00118

Br8 moved by 0.01500 -0.00001 0.00002; energy -177021.629525
Mn1 0.00016 0.00040 0.00012
Mn2 -0.00043 0.00044 0.00130
Br1 -0.00028 -0.00007 0.00114
Br2 0.00022 -0.00062 -0.00161
Br3 0.00338 -0.00015 0.00417
Br4 -0.00091 -0.00068 0.00054
Br5 0.00026 0.00078 0.00129
Br6 0.00095 -0.00123 0.00020
Br7 -0.00038 -0.00137 -0.00178
Br8 -0.01060 -0.00072 -0.00058
Br9 0.00089 -0.00264 -0.00050
Br10 0.00209 0.00175 -0.00013
Br11 0.00119 -0.00148 -0.00222
Br12 -0.00012 0.00041 0.00133
Br13 0.00325 0.00404 -0.00223
Br14 0.00056 0.00026 -0.00025
Br15 0.00065 -0.00060 0.00125
Br16 0.00145 -0.00057 -0.00090
Br17 -0.00012 -0.00076 -0.00055
Br18 -0.00008 -0.00028 0.00010
Br19 0.00065 -0.00016 -0.00078
Br20 -0.00071 -0.00151 0.00086
Br21 -0.00090 0.00073 -0.00054
Br22 -0.00045 -0.00011 -0.00049
Br23 -0.00012 -0.00295 -0.00204
Br24 -0.00019 -0.00070 -0.00076
Sr1 -0.00007 0.00147 0.00011
Sr2 -0.00057 -0.00005 0.00021
Cs1 -0.00042 0.00027 -0.00009
Cs2 0.00139 -0.00050 -0.00007
Cs3 0.00014 0.00052 0.00081
Cs4 0.00090 0.00001 -0.00013
Cs5 0.00003 0.00028 0.00028
Cs6 0.00016 -0.00004 -0.00074
Cs7 -0.00003 -0.00006 -0.00008
Cs8 0.00041 -0.00024 -0.00048
Hg1 -0.00065 0.00213 0.00147
Pb1 0.00056 0.00288 0.00153
Pb2 -0.00220 0.00128 0.00135
Pb3 -0.00009 -0.00017 -0.00108

Br8 moved by -0.01500 0.00001 -0.00002; energy -177021.629525
Mn1 0.00040 0.00039 0.00009
Mn2 0.00102 0.00070 0.00063
Br1 -0.00052 -0.00013 0.00131
Br2 -0.00002 -0.00054 -0.00145
Br3 -0.00076 -0.00133 -0.00216
Br4 -0.00093 -0.00063 0.00041
Br5 -0.00019 0.00060 0.00128
Br6 0.00018 0.00122 0.00003
Br7 -0.00333 -0.00045 0.00408
Br8 0.01060 -0.00225 -0.00215
Br9 -0.00318 0.00397 -0.00171
Br10 -0.00023 -0.00177 -0.00009
Br11 0.00119 -0.00152 -0.00222
Br12 -0.00050 -0.00042 -0.00117
Br13 0.00032 -0.00147 -0.00085
Br14 0.00034 0.00017 -0.00028
Br15 0.00017 -0.00035 0.00090
Br16 -0.00149 0.00146 0.00284
Br17 -0.00052 -0.00068 -0.00044
Br18 0.00005 -0.00035 0.00021
Br19 0.00033 -0.00029 -0.00060
Br20 -0.00074 -0.00151 0.00089
Br21 -0.00135 0.00091 -0.00088
Br22 -0.00052 -0.00011 -0.00048
Br23 0.00021 -0.00292 -0.00202
Br24 -0.00001 -0.00081 -0.00054
Sr1 -0.00180 0.00179 0.00028
Sr2 0.00063 0.00046 -0.00033
Cs1 0.00007 0.00037 -0.00018
Cs2 -0.00154 -0.00048 0.00030
Cs3 -0.00030 0.00051 0.00082
Cs4 -0.00034 -0.00012 -0.00017
Cs5 0.00032 0.00010 0.00046
Cs6 0.00015 -0.00005 -0.00074
Cs7 -0.00046 -0.00001 -0.00001
Cs8 -0.00085 -0.00031 -0.00032
Hg1 0.00030 0.00236 0.00178
Pb1 0.00041 0.00294 0.00147
Pb2 0.00039 0.00086 0.00162
Pb3 0.00251 -0.00032 -0.00060

Br8 moved by 0.00006 0.01500 -0.00001; energy -177021.629182
Mn1 0.00025 -0.00138 -0.00013
Mn2 0.00089 -0.00167 0.00360
Br1 -0.00168 -0.00059 0.00189
Br2 0.00006 -0.00208 -0.00313
Br3 0.00676 -0.00231 0.00675
Br4 -0.00078 -0.00003 -0.00009
Br5 -0.00005 0.00362 0.00234
Br6 -0.00195 0.00381 -0.00143
Br7 -0.00584 -0.00275 0.00630
Br8 0.00075 -0.05475 -0.02967
Br9 -0.00902 0.00842 -0.00437
Br10 0.00438 0.00363 -0.00117
Br11 0.00124 0.00283 0.00100
Br12 0.00101 -0.00102 0.00280
Br13 0.00755 0.00823 -0.00477
Br14 0.00043 -0.00116 -0.00104
Br15 -0.00106 0.00077 -0.00041
Br16 -0.00250 -0.00004 0.00350
Br17 -0.00026 -0.00008 0.00059
Br18 0.00006 -0.00052 0.00027
Br19 0.00209 0.00094 -0.00188
Br20 -0.00077 -0.00202 0.00007
Br21 -0.00007 0.00038 0.00036
Br22 -0.00041 -0.00017 -0.00021
Br23 0.00004 -0.00486 -0.00320
Br24 -0.00028 -0.00011 -0.00111
Sr1 -0.00089 0.01816 0.01008
Sr2 -0.00034 0.00168 -0.00167
Cs1 -0.00019 -0.00074 -0.00106
Cs2 -0.00019 0.00266 0.00114
Cs3 -0.00016 -0.00144 0.00053
Cs4 0.00036 0.00182 0.00019
Cs5 0.00020 -0.00107 -0.00054
Cs6 0.00014 0.00015 -0.00021
Cs7 -0.00019 -0.00047 -0.00126
Cs8 -0.00028 0.00148 0.00029
Hg1 0.00004 0.01715 0.01094
Pb1 0.00046 0.00259 0.00211
Pb2 -0.00075 0.00410 -0.00054
Pb3 0.00095 -0.00314 0.00315

Br8 moved by -0.00006 -0.01500 0.00001; energy -177021.629227
Mn1 0.00030 0.00216 0.00031
Mn2 -0.00030 0.00282 -0.00165
Br1 0.00088 0.00038 0.00056
Br2 0.00014 0.00091 0.00007
Br3 -0.00421 0.00090 -0.00477
Br4 -0.00105 -0.00127 0.00104
Br5 0.00011 -0.00224 0.00022
Br6 0.00305 -0.00377 0.00164
Br7 0.00218 0.00099 -0.00402
Br8 -0.00071 0.05184 0.02695
Br9 0.00694 -0.00724 0.00225
Br10 -0.00249 -0.00363 0.00095
Br11 0.00114 -0.00579 -0.00541
Br12 -0.00162 0.00099 -0.00267
Br13 -0.00413 -0.00580 0.00178
Br14 0.00047 0.00161 0.00052
Br15 0.00190 -0.00172 0.00257
Br16 0.00247 0.00088 -0.00160
Br17 -0.00038 -0.00137 -0.00158
Br18 -0.00009 -0.00010 0.00003
Br19 -0.00113 -0.00139 0.00052
Br20 -0.00068 -0.00098 0.00170
Br21 -0.00218 0.00127 -0.00178
Br22 -0.00056 -0.00005 -0.00076
Br23 0.00005 -0.00089 -0.00079
Br24 0.00007 -0.00141 -0.00019
Sr1 -0.00100 -0.01364 -0.00872
Sr2 0.00040 -0.00128 0.00157
Cs1 -0.00017 0.00138 0.00080
Cs2 -0.00002 -0.00363 -0.00090
Cs3 0.00000 0.00247 0.00110
Cs4 0.00019 -0.00199 -0.00042
Cs5 0.00015 0.00147 0.00128
Cs6 0.00017 -0.00025 -0.00128
Cs7 -0.00029 0.00042 0.00116
Cs8 -0.00016 -0.00196 -0.00118
Hg1 -0.00040 -0.01397 -0.00877
Pb1 0.00052 0.00319 0.00087
Pb2 -0.00106 -0.00196 0.00350
Pb3 0.00148 0.00265 -0.00488

Br8 moved by 0.00004 0.00533 0.01402; energy -177021.629176
Mn1 0.00018 -0.00070 -0.00125
Mn2 0.00055 -0.00045 0.00337
Br1 -0.00194 -0.00075 0.00268
Br2 0.00009 -0.00213 -0.00299
Br3 0.00873 -0.00087 0.00886
Br4 -0.00097 -0.00045 0.00020
Br5 0.00000 0.00234 0.00176
Br6 -0.00111 0.00196 -0.00178
Br7 -0.00792 -0.00142 0.00909
Br8 0.00104 -0.04694 -0.04124
Br9 -0.00641 0.00525 -0.00467
Br10 0.00344 0.00232 -0.00196
Br11 0.00122 0.00274 0.00102
Br12 0.00180 0.00026 0.00485
Br13 0.00536 0.00509 -0.00474
Br14 0.00049 -0.00134 -0.00091
Br15 -0.00065 0.00027 0.00017
Br16 -0.00353 0.00137 0.00428
Br17 -0.00020 0.00069 0.00142
Br18 0.00025 -0.00061 0.00097
Br19 0.00169 0.00035 -0.00140
Br20 -0.00075 -0.00240 0.00076
Br21 0.00023 0.00016 0.00095
Br22 -0.00061 -0.00035 0.00018
Br23 0.00003 -0.00468 -0.00338
Br24 -0.00020 -0.00076 -0.00094
Sr1 -0.00087 0.01704 0.01160
Sr2 -0.00076 0.00142 -0.00283
Cs1 -0.00019 -0.00090 -0.00063
Cs2 -0.00016 0.00148 0.00282
Cs3 -0.00013 -0.00068 0.00080
Cs4 0.00039 0.00191 0.00017
Cs5 0.00020 -0.00111 -0.00041
Cs6 0.00015 0.00046 -0.00071
Cs7 -0.00015 -0.00094 -0.00187
Cs8 -0.00030 -0.00032 0.00275
Hg1 -0.00002 0.01658 0.01184
Pb1 0.00041 0.00332 0.00108
Pb2 -0.00053 0.00426 -0.00214
Pb3 0.00112 -0.00148 0.00225

Br8 moved by -0.00004 -0.00533 -0.01402; energy -177021.629231
Mn1 0.00037 0.00146 0.00145
Mn2 0.00003 0.00160 -0.00146
Br1 0.00115 0.00055 -0.00024
Br2 0.00012 0.00098 -0.00005
Br3 -0.00630 -0.00058 -0.00700
Br4 -0.00086 -0.00086 0.00076
Br5 0.00007 -0.00096 0.00080
Br6 0.00225 -0.00200 0.00199
Br7 0.00439 -0.00037 -0.00696
Br8 -0.00096 0.04390 0.03857
Br9 0.00419 -0.00391 0.00253
Br10 -0.00159 -0.00238 0.00171
Br11 0.00116 -0.00569 -0.00543
Br12 -0.00238 -0.00026 -0.00461
Br13 -0.00183 -0.00251 0.00172
Br14 0.00041 0.00177 0.00038
Br15 0.00148 -0.00122 0.00198
Br16 0.00345 -0.00048 -0.00234
Br17 -0.00044 -0.00214 -0.00241
Br18 -0.00028 -0.00003 -0.00066
Br19 -0.00071 -0.00079 0.00002
Br20 -0.00070 -0.00061 0.00101
Br21 -0.00249 0.00150 -0.00238
Br22 -0.00036 0.00012 -0.00115
Br23 0.00005 -0.00109 -0.00060
Br24 0.00000 -0.00076 -0.00035
Sr1 -0.00101 -0.01244 -0.01041
Sr2 0.00080 -0.00099 0.00271
Cs1 -0.00016 0.00155 0.00035
Cs2 -0.00005 -0.00245 -0.00257
Cs3 -0.00003 0.00171 0.00083
Cs4 0.00016 -0.00205 -0.00042
Cs5 0.00015 0.00150 0.00116
Cs6 0.00016 -0.00056 -0.00077
Cs7 -0.00033 0.00088 0.00176
Cs8 -0.00014 -0.00015 -0.00366
Hg1 -0.00033 -0.01354 -0.00933
Pb1 0.00057 0.00248 0.00188
Pb2 -0.00128 -0.00217 0.00512
Pb3 0.00130 0.00099 -0.00392

Br9 moved by 0.01500 -0.00001 0.00002; energy -177021.629244
Mn1 -0.00241 0.00134 -0.00197
Mn2 0.00024 0.00162 0.00173
Br1 -0.00155 -0.00114 0.00293
Br2 0.00005 -0.00077 -0.00169
Br3 -0.00264 0.00147 -0.00213
Br4 -0.00045 -0.00058 0.00017
Br5 0.00020 -0.00178 -0.00024
Br6 0.00104 -0.00047 0.00014
Br7 -0.00583 -0.00425 0.00603
Br8 0.00206 -0.00945 -0.00400
Br9 -0.04680 0.01949 -0.02641
Br10 0.00052 -0.00038 -0.00012
Br11 0.00143 -0.00242 -0.00256
Br12 -0.00056 0.00007 -0.00012
Br13 0.02012 0.00571 -0.00778
Br14 0.00081 0.00195 0.00172
Br15 0.00841 -0.00479 0.00842
Br16 0.00036 0.00045 0.00077
Br17 -0.00037 -0.00049 -0.00027
Br18 0.00036 -0.00031 0.00051
Br19 0.00056 0.00059 -0.00184
Br20 -0.00049 0.00014 0.00237
Br21 -0.00118 0.00069 -0.00042
Br22 -0.00096 -0.00014 -0.00026
Br23 0.00196 0.00304 0.00427
Br24 -0.00061 -0.00067 -0.00109
Sr1 -0.00083 0.00328 0.00153
Sr2 -0.00009 -0.00071 -0.00064
Cs1 0.00134 -0.00064 -0.00191
Cs2 0.00121 0.00120 0.00023
Cs3 0.00010 0.00033 0.00138
Cs4 0.00085 -0.00067 -0.00024
Cs5 0.00037 0.00090 0.00026
Cs6 0.00033 -0.00018 -0.00143
Cs7 -0.00042 0.00018 -0.00051
Cs8 -0.00036 0.00010 -0.00076
Hg1 0.01630 -0.00846 0.01706
Pb1 0.00086 0.00043 -0.00005
Pb2 0.00151 0.00163 0.00072
Pb3 0.00451 -0.00634 0.00617

Br9 moved by -0.01500 0.00001 -0.00002; energy -177021.629275
Mn1 0.00292 -0.00053 0.00215
Mn2 0.00034 -0.00047 0.00019
Br1 0.00074 0.00093 -0.00048
Br2 0.00015 -0.00039 -0.00137
Br3 0.00533 -0.00297 0.00423
Br4 -0.00138 -0.00072 0.00078
Br5 -0.00014 0.00314 0.00278
Br6 0.00008 0.00046 0.00008
Br7 0.00216 0.00244 -0.00371
Br8 -0.00202 0.00655 0.00129
Br9 0.04518 -0.01841 0.02470
Br10 0.00133 0.00034 -0.00011
Br11 0.00096 -0.00057 -0.00187
Br12 -0.00005 -0.00008 0.00028
Br13 -0.01674 -0.00321 0.00482
Br14 0.00008 -0.00150 -0.00224
Br15 -0.00749 0.00380 -0.00620
Br16 -0.00040 0.00042 0.00114
Br17 -0.00028 -0.00095 -0.00071
Br18 -0.00040 -0.00032 -0.00021
Br19 0.00038 -0.00103 0.00045
Br20 -0.00097 -0.00316 -0.00062
Br21 -0.00106 0.00095 -0.00099
Br22 -0.00001 -0.00009 -0.00071
Br23 -0.00188 -0.00898 -0.00840
Br24 0.00041 -0.00085 -0.00020
Sr1 -0.00104 0.00010 -0.00105
Sr2 0.00015 0.00111 0.00052
Cs1 -0.00165 0.00123 0.00154
Cs2 -0.00138 -0.00208 0.00002
Cs3 -0.00030 0.00066 0.00025
Cs4 -0.00033 0.00058 0.00000
Cs5 -0.00002 -0.00052 0.00048
Cs6 -0.00002 0.00008 -0.00006
Cs7 -0.00007 -0.00025 0.00040
Cs8 -0.00008 -0.00063 -0.00005
Hg1 -0.01771 0.01349 -0.01498
Pb1 0.00012 0.00539 0.00304
Pb2 -0.00333 0.00052 0.00222
Pb3 -0.00164 0.00550 -0.00741

Br9 moved by 0.00006 0.01500 -0.00001; energy -177021.629432
Mn1 0.00129 -0.00089 0.00225
Mn2 0.00028 -0.00126 0.00033
Br1 0.00065 0.00080 -0.00024
Br2 0.00012 0.00002 -0.00158
Br3 0.00344 -0.00239 0.00245
Br4 -0.00109 -0.00051 0.00072
Br5 -0.00098 0.00342 0.00189
Br6 0.00018 0.00120 0.00003
Br7 0.00073 0.00271 -0.00523
Br8 -0.00332 0.00638 0.00055
Br9 0.01755 -0.02381 0.01458
Br10 0.00124 0.00091 -0.00022
Br11 0.00111 -0.00042 -0.00195
Br12 -0.00014 -0.00001 0.00045
Br13 -0.00190 -0.00195 0.00128
Br14 0.00112 -0.00162 -0.00019
Br15 -0.00438 0.00230 -0.00365
Br16 -0.00018 0.00071 0.00160
Br17 -0.00028 -0.00092 -0.00068
Br18 0.00002 -0.00046 0.00038
Br19 0.00083 0.00082 -0.00257
Br20 -0.00082 -0.00223 0.00011
Br21 -0.00138 0.00127 -0.00145
Br22 -0.00046 -0.00023 -0.00033
Br23 0.00060 -0.00461 -0.00173
Br24 0.00003 -0.00044 -0.00031
Sr1 -0.00110 -0.00050 -0.00097
Sr2 0.00005 0.00087 -0.00040
Cs1 -0.00109 0.00165 0.00085
Cs2 0.00192 0.00344 -0.00020
Cs3 -0.00043 0.00013 0.00034
Cs4 0.00019 0.00117 -0.00032
Cs5 0.00011 -0.00067 0.00057
Cs6 0.00008 0.00002 -0.00032
Cs7 -0.00006 0.00007 0.00024
Cs8 -0.00010 -0.00099 0.00006
Hg1 -0.00856 0.00688 -0.00544
Pb1 0.00043 0.00356 0.00155
Pb2 -0.00298 -0.00003 0.00308
Pb3 -0.00275 0.00556 -0.00553

Br9 moved by -0.00006 -0.01500 0.00001; energy -177021.629412
Mn1 -0.00075 0.00168 -0.00206
Mn2 0.00031 0.00241 0.00161
Br1 -0.00145 -0.00101 0.00268
Br2 0.00008 -0.00118 -0.00149
Br3 -0.00083 0.00091 -0.00041
Br4 -0.00074 -0.00079 0.00023
Br5 0.00108 -0.00210 0.00068
Br6 0.00095 -0.00122 0.00018
Br7 -0.00442 -0.00450 0.00749
Br8 0.00327 -0.00926 -0.00329
Br9 -0.01995 0.02501 -0.01681
Br10 0.00061 -0.00095 -0.00001
Br11 0.00127 -0.00257 -0.00248
Br12 -0.00047 -0.00001 -0.00029
Br13 0.00550 0.00456 -0.00437
Br14 -0.00023 0.00206 -0.00036
Br15 0.00525 -0.00327 0.00583
Br16 0.00014 0.00016 0.00032
Br17 -0.00036 -0.00053 -0.00030
Br18 -0.00005 -0.00018 -0.00007
Br19 0.00014 -0.00129 0.00123
Br20 -0.00064 -0.00078 0.00166
Br21 -0.00086 0.00038 0.00003
Br22 -0.00050 0.00000 -0.00064
Br23 -0.00051 -0.00120 -0.00229
Br24 -0.00024 -0.00107 -0.00099
Sr1 -0.00078 0.00388 0.00144
Sr2 0.00001 -0.00045 0.00028
Cs1 0.00075 -0.00102 -0.00116
Cs2 -0.00197 -0.00415 0.00043
Cs3 0.00022 0.00082 0.00129
Cs4 0.00036 -0.00128 0.00004
Cs5 0.00024 0.00105 0.00017
Cs6 0.00023 -0.00012 -0.00116
Cs7 -0.00042 -0.00013 -0.00034
Cs8 -0.00034 0.00046 -0.00086
Hg1 0.00801 -0.00262 0.00843
Pb1 0.00055 0.00223 0.00144
Pb2 0.00116 0.00217 -0.00013
Pb3 0.00537 -0.00613 0.00405

Br9 moved by 0.00004 0.00533 0.01402; energy -177021.629410
Mn1 -0.00083 0.00128 -0.00220
Mn2 0.00022 0.00067 0.00172
Br1 -0.00143 -0.00098 0.00263
Br2 0.00006 -0.00070 -0.00171
Br3 -0.00097 0.00014 -0.00116
Br4 -0.00068 -0.00014 0.00028
Br5 -0.00061 0.00005 -0.00055
Br6 0.00054 0.00014 -0.00012
Br7 -0.00445 -0.00563 0.00686
Br8 -0.00058 -0.00187 -0.00313
Br9 -0.01836 0.00681 -0.02936
Br10 0.00094 0.00005 -0.00037
Br11 0.00125 -0.00212 -0.00231
Br12 -0.00035 0.00033 0.00025
Br13 0.00565 0.00284 -0.00555
Br14 0.00193 0.00109 0.00252
Br15 0.00504 -0.00319 0.00561
Br16 0.00010 0.00060 0.00096
Br17 -0.00034 -0.00052 0.00000
Br18 0.00033 -0.00009 0.00129
Br19 0.00016 -0.00157 0.00073
Br20 -0.00059 -0.00009 0.00249
Br21 -0.00093 0.00046 -0.00004
Br22 -0.00072 0.00006 0.00030
Br23 0.00301 0.00251 0.00439
Br24 -0.00042 -0.00053 -0.00096
Sr1 -0.00091 0.00178 0.00081
Sr2 -0.00009 -0.00094 -0.00149
Cs1 -0.00256 0.00177 0.00392
Cs2 0.00058 0.00054 0.00093
Cs3 -0.00017 0.00054 0.00200
Cs4 0.00010 -0.00031 0.00036
Cs5 0.00023 0.00067 0.00034
Cs6 0.00025 -0.00013 -0.00159
Cs7 -0.00039 0.00014 -0.00083
Cs8 -0.00037 -0.00004 -0.00036
Hg1 0.00926 -0.00323 0.00946
Pb1 0.00075 0.00026 -0.00073
Pb2 0.00119 0.00212 0.00011
Pb3 0.00413 -0.00278 0.00447

Br9 moved by -0.00004 -0.00533 -0.01402; energy -177021.629433
Mn1 0.00137 -0.00048 0.00240
Mn2 0.00036 0.00047 0.00019
Br1 0.00062 0.00076 -0.00018
Br2 0.00015 -0.00046 -0.00135
Br3 0.00359 -0.00160 0.00321
Br4 -0.00116 -0.00117 0.00068
Br5 0.00067 0.00134 0.00310
Br6 0.00060 -0.00015 0.00034
Br7 0.00077 0.00388 -0.00459
Br8 0.00063 -0.00120 0.00035
Br9 0.01609 -0.00539 0.02735
Br10 0.00090 -0.00009 0.00014
Br11 0.00114 -0.00087 -0.00213
Br12 -0.00027 -0.00033 -0.00009
Br13 -0.00205 -0.00024 0.00245
Br14 -0.00098 -0.00065 -0.00298
Br15 -0.00418 0.00222 -0.00344
Br16 -0.00013 0.00027 0.00094
Br17 -0.00030 -0.00092 -0.00098
Br18 -0.00037 -0.00053 -0.00098
Br19 0.00082 0.00111 -0.00209
Br20 -0.00087 -0.00294 -0.00074
Br21 -0.00132 0.00119 -0.00138
Br22 -0.00025 -0.00029 -0.00127
Br23 -0.00300 -0.00845 -0.00856
Br24 0.00022 -0.00099 -0.00032
Sr1 -0.00096 0.00161 -0.00032
Sr2 0.00014 0.00133 0.00138
Cs1 0.00237 -0.00123 -0.00444
Cs2 -0.00078 -0.00149 -0.00069
Cs3 0.00000 0.00048 -0.00038
Cs4 0.00039 0.00022 -0.00055
Cs5 0.00011 -0.00028 0.00041
Cs6 0.00006 0.00003 0.00010
Cs7 -0.00010 -0.00021 0.00073
Cs8 -0.00007 -0.00049 -0.00046
Hg1 -0.00987 0.00776 -0.00634
Pb1 0.00022 0.00557 0.00372
Pb2 -0.00301 0.00002 0.00285
Pb3 -0.00159 0.00217 -0.00607

Br10 moved by 0.01500 -0.00001 0.00002; energy -177021.629270
Mn1 0.00038 0.00149 0.00078
Mn2 0.00531 0.00525 -0.00567
Br1 -0.00007 -0.00019 0.00089
Br2 0.00118 -0.00360 -0.00646
Br3 0.00171 -0.00084 0.00133
Br4 -0.00035 -0.00033 0.00001
Br5 0.00093 0.00588 0.00243
Br6 0.01493 -0.00093 0.00200
Br7 -0.00219 -0.00101 0.00142
Br8 0.00118 0.00189 0.00000
Br9 -0.00155 0.00100 -0.00120
Br10 -0.04549 -0.01656 0.02280
Br11 0.00187 -0.00323 -0.00408
Br12 -0.00086 0.00103 -0.00143
Br13 0.00218 0.00170 -0.00163
Br14 0.00040 0.00097 0.00012
Br15 0.00069 -0.00062 0.00118
Br16 0.00364 0.00090 0.00074
Br17 -0.00035 -0.00144 -0.00108
Br18 -0.00023 0.00003 -0.00035
Br19 0.00022 -0.00039 -0.00055
Br20 -0.00073 -0.00164 0.00070
Br21 -0.00144 0.00080 -0.00090
Br22 -0.00022 0.00015 -0.00083
Br23 0.00005 -0.00286 -0.00205
Br24 -0.00173 -0.00090 -0.00045
Sr1 0.01759 0.00917 -0.01291
Sr2 0.00067 -0.00031 0.00081
Cs1 -0.00016 0.00006 0.00001
Cs2 0.00107 -0.00212 -0.00058
Cs3 -0.00049 0.00131 0.00036
Cs4 0.00020 -0.00045 -0.00001
Cs5 0.00175 0.00179 0.00250
Cs6 0.00017 -0.00012 -0.00044
Cs7 -0.00031 -0.00003 0.00038
Cs8 -0.00051 -0.00016 -0.00138
Hg1 -0.00010 0.00087 0.00066
Pb1 0.00020 0.00229 0.00244
Pb2 -0.00087 0.00276 0.00248
Pb3 0.00130 -0.00162 -0.00202

Br10 moved by -0.01500 0.00001 -0.00002; energy -177021.629238
Mn1 0.00018 -0.00071 -0.00058
Mn2 -0.00443 -0.00376 0.00710
Br1 -0.00073 -0.00001 0.00155
Br2 -0.00099 0.00243 0.00337
Br3 0.00090 -0.00062 0.00071
Br4 -0.00149 -0.00097 0.00094
Br5 -0.00088 -0.00449 0.00015
Br6 -0.01362 0.00096 -0.00183
Br7 -0.00151 -0.00079 0.00089
Br8 -0.00114 -0.00496 -0.00277
Br9 -0.00073 0.00036 -0.00100
Br10 0.04808 0.01671 -0.02340
Br11 0.00051 0.00026 -0.00033
Br12 0.00027 -0.00105 0.00160
Br13 0.00138 0.00089 -0.00143
Br14 0.00051 -0.00054 -0.00065
Br15 0.00013 -0.00033 0.00097
Br16 -0.00371 -0.00005 0.00120
Br17 -0.00029 0.00000 0.00009
Br18 0.00020 -0.00067 0.00066
Br19 0.00075 -0.00006 -0.00083
Br20 -0.00073 -0.00138 0.00106
Br21 -0.00081 0.00085 -0.00052
Br22 -0.00075 -0.00038 -0.00014
Br23 0.00003 -0.00299 -0.00200
Br24 0.00156 -0.00064 -0.00080
Sr1 -0.02062 -0.00627 0.01419
Sr2 -0.00062 0.00072 -0.00093
Cs1 -0.00020 0.00058 -0.00029
Cs2 -0.00127 0.00110 0.00081
Cs3 0.00032 -0.00028 0.00127
Cs4 0.00035 0.00034 -0.00029
Cs5 -0.00139 -0.00138 -0.00170
Cs6 0.00013 0.00002 -0.00105
Cs7 -0.00018 -0.00004 -0.00048
Cs8 0.00005 -0.00038 0.00057
Hg1 -0.00024 0.00347 0.00250
Pb1 0.00076 0.00354 0.00054
Pb2 -0.00094 -0.00062 0.00049
Pb3 0.00111 0.00113 0.00035

Br10 moved by 0.00006 0.01500 -0.00001; energy -177021.629400
Mn1 0.00030 0.00083 -0.00023
Mn2 0.00560 0.00794 -0.00561
Br1 -0.00058 -0.00024 0.00161
Br2 -0.00078 -0.00185 -0.00021
Br3 0.00145 -0.00057 0.00161
Br4 -0.00056 -0.00061 0.00002
Br5 0.00338 0.00990 0.00234
Br6 0.00323 -0.00181 0.00085
Br7 -0.00197 -0.00076 0.00158
Br8 0.00177 0.00210 -0.00024
Br9 -0.00150 0.00161 -0.00138
Br10 -0.01614 -0.02715 0.01413
Br11 0.00086 -0.00237 -0.00195
Br12 -0.00040 0.00071 -0.00154
Br13 0.00226 0.00255 -0.00186
Br14 0.00042 0.00152 0.00020
Br15 0.00049 -0.00040 0.00119
Br16 0.00031 0.00110 -0.00054
Br17 -0.00035 -0.00095 -0.00063
Br18 -0.00062 0.00047 -0.00096
Br19 0.00042 -0.00012 -0.00048
Br20 -0.00076 -0.00169 0.00070
Br21 -0.00100 0.00065 -0.00037
Br22 -0.00009 0.00035 -0.00108
Br23 0.00004 -0.00233 -0.00195
Br24 -0.00305 0.00220 -0.00681
Sr1 0.00527 0.00605 -0.00431
Sr2 0.00044 -0.00078 0.00141
Cs1 -0.00019 -0.00039 0.00011
Cs2 -0.00118 0.00270 0.00013
Cs3 0.00054 -0.00066 0.00080
Cs4 0.00023 -0.00072 0.00019
Cs5 0.00137 0.00235 0.00244
Cs6 0.00010 0.00012 -0.00061
Cs7 -0.00030 0.00002 0.00010
Cs8 -0.00056 0.00058 -0.00126
Hg1 -0.00008 -0.00007 0.00070
Pb1 0.00129 0.00140 0.00343
Pb2 -0.00092 0.00156 0.00081
Pb3 0.00126 -0.00326 -0.00229

Br10 moved by -0.00006 -0.01500 0.00001; energy -177021.629401
Mn1 0.00025 -0.00003 0.00043
Mn2 -0.00471 -0.00670 0.00716
Br1 -0.00022 0.00004 0.00083
Br2 0.00098 0.00072 -0.00282
Br3 0.00116 -0.00089 0.00042
Br4 -0.00128 -0.00070 0.00095
Br5 -0.00321 -0.00831 0.00021
Br6 -0.00211 0.00179 -0.00063
Br7 -0.00173 -0.00104 0.00073
Br8 -0.00176 -0.00518 -0.00252
Br9 -0.00078 -0.00025 -0.00083
Br10 0.01757 0.02706 -0.01400
Br11 0.00153 -0.00063 -0.00250
Br12 -0.00021 -0.00071 0.00170
Br13 0.00130 0.00004 -0.00120
Br14 0.00048 -0.00108 -0.00072
Br15 0.00034 -0.00056 0.00096
Br16 -0.00033 -0.00022 0.00245
Br17 -0.00029 -0.00049 -0.00035
Br18 0.00059 -0.00109 0.00127
Br19 0.00055 -0.00033 -0.00089
Br20 -0.00069 -0.00133 0.00105
Br21 -0.00124 0.00099 -0.00105
Br22 -0.00088 -0.00057 0.00011
Br23 0.00005 -0.00353 -0.00210
Br24 0.00283 -0.00371 0.00546
Sr1 -0.00721 -0.00263 0.00483
Sr2 -0.00038 0.00118 -0.00152
Cs1 -0.00016 0.00103 -0.00038
Cs2 0.00109 -0.00394 0.00008
Cs3 -0.00071 0.00171 0.00082
Cs4 0.00032 0.00061 -0.00049
Cs5 -0.00100 -0.00196 -0.00164
Cs6 0.00021 -0.00022 -0.00088
Cs7 -0.00019 -0.00009 -0.00020
Cs8 0.00012 -0.00113 0.00045
Hg1 -0.00027 0.00441 0.00246
Pb1 -0.00031 0.00442 -0.00044
Pb2 -0.00089 0.00056 0.00216
Pb3 0.00116 0.00277 0.00059

Br10 moved by 0.00004 0.00533 0.01402; energy -177021.629389
Mn1 0.00017 -0.00104 -0.00144
Mn2 -0.00409 -0.00247 0.00923
Br1 -0.00088 0.00007 0.00234
Br2 -0.00332 0.00356 0.00680
Br3 0.00122 -0.00055 0.00106
Br4 -0.00127 -0.00106 0.00066
Br5 0.00087 0.00146 -0.00040
Br6 -0.00208 0.00002 -0.00216
Br7 -0.00169 -0.00061 0.00115
Br8 0.00064 -0.00120 -0.00243
Br9 -0.00128 0.00091 -0.00142
Br10 0.01635 0.00324 -0.03190
Br11 0.00019 0.00006 -0.00013
Br12 -0.00019 -0.00134 0.00145
Br13 0.00197 0.00165 -0.00187
Br14 0.00047 -0.00008 -0.00034
Br15 0.00034 0.00019 0.00104
Br16 -0.00070 -0.00104 0.00199
Br17 -0.00031 0.00019 0.00080
Br18 0.00062 -0.00112 0.00133
Br19 0.00068 0.00022 -0.00077
Br20 -0.00071 -0.00110 0.00147
Br21 -0.00082 0.00093 0.00027
Br22 -0.00091 -0.00060 0.00017
Br23 0.00007 -0.00318 -0.00217
Br24 0.00293 -0.00530 0.00462
Sr1 -0.00822 -0.00059 0.00711
Sr2 -0.00047 0.00116 -0.00159
Cs1 -0.00013 0.00045 -0.00004
Cs2 -0.00087 0.00135 0.00148
Cs3 0.00021 0.00007 0.00185
Cs4 0.00033 0.00017 -0.00011
Cs5 0.00223 0.00222 0.00530
Cs6 0.00018 -0.00002 -0.00150
Cs7 -0.00018 0.00003 -0.00084
Cs8 -0.00088 -0.00078 -0.00123
Hg1 -0.00018 0.00203 0.00211
Pb1 -0.00036 0.00429 -0.00071
Pb2 -0.00110 -0.00142 -0.00119
Pb3 0.00114 -0.00078 0.00002

Br10 moved by -0.00004 -0.00533 -0.01402; energy -177021.629392
Mn1 0.00039 0.00181 0.00164
Mn2 0.00495 0.00390 -0.00750
Br1 0.00008 -0.00028 0.00010
Br2 0.00363 -0.00478 -0.01006
Br3 0.00140 -0.00092 0.00099
Br4 -0.00057 -0.00025 0.00030
Br5 -0.00081 -0.00012 0.00295
Br6 0.00320 -0.00003 0.00239
Br7 -0.00201 -0.00120 0.00117
Br8 -0.00059 -0.00181 -0.00032
Br9 -0.00100 0.00045 -0.00079
Br10 -0.01487 -0.00356 0.03176
Br11 0.00218 -0.00304 -0.00428
Br12 -0.00043 0.00132 -0.00129
Br13 0.00159 0.00094 -0.00120
Br14 0.00043 0.00051 -0.00019
Br15 0.00048 -0.00114 0.00110
Br16 0.00067 0.00191 -0.00008
Br17 -0.00034 -0.00164 -0.00179
Br18 -0.00066 0.00049 -0.00102
Br19 0.00030 -0.00067 -0.00061
Br20 -0.00074 -0.00192 0.00029
Br21 -0.00142 0.00072 -0.00169
Br22 -0.00007 0.00037 -0.00114
Br23 0.00001 -0.00267 -0.00188
Br24 -0.00315 0.00385 -0.00595
Sr1 0.00621 0.00389 -0.00662
Sr2 0.00052 -0.00074 0.00148
Cs1 -0.00022 0.00019 -0.00024
Cs2 0.00069 -0.00237 -0.00123
Cs3 -0.00037 0.00097 -0.00022
Cs4 0.00022 -0.00028 -0.00019
Cs5 -0.00172 -0.00168 -0.00424
Cs6 0.00013 -0.00009 0.00001
Cs7 -0.00031 -0.00009 0.00074
Cs8 0.00042 0.00023 0.00039
Hg1 -0.00017 0.00229 0.00102
Pb1 0.00134 0.00153 0.00370
Pb2 -0.00070 0.00359 0.00415
Pb3 0.00128 0.00029 -0.00167

Br11 moved by 0.01500 -0.00001 0.00002; energy -177021.629521
Mn1 0.00249 0.00133 0.00065
Mn2 -0.00033 0.00040 0.00106
Br1 0.00051 -0.00106 -0.00193
Br2 0.00032 -0.00057 -0.00154
Br3 0.00155 -0.00083 0.00120
Br4 -0.00092 -0.00071 0.00055
Br5 0.00014 0.00072 0.00131
Br6 0.00087 0.00027 0.00112
Br7 -0.00181 -0.00089 0.00114
Br8 0.00002 -0.00146 -0.00136
Br9 -0.00091 0.00060 -0.00102
Br10 0.00161 -0.00036 -0.00105
Br11 -0.01227 -0.00244 -0.00282
Br12 -0.00010 -0.00152 0.00008
Br13 0.00190 0.00136 -0.00162
Br14 0.00070 0.00018 -0.00026
Br15 0.00312 -0.00480 0.00150
Br16 0.00081 0.00182 0.00127
Br17 -0.00014 -0.00080 -0.00064
Br18 -0.00008 -0.00028 0.00012
Br19 0.00236 0.00416 -0.00177
Br20 -0.00086 -0.00149 0.00091
Br21 0.00207 0.00229 0.00340
Br22 -0.00045 -0.00011 -0.00048
Br23 0.00006 -0.00296 -0.00203
Br24 -0.00016 -0.00072 -0.00069
Sr1 0.00038 0.00116 -0.00016
Sr2 -0.00057 0.00006 0.00021
Cs1 -0.00018 0.00033 -0.00014
Cs2 -0.00023 -0.00048 0.00002
Cs3 0.00045 0.00060 0.00082
Cs4 0.00050 -0.00006 -0.00015
Cs5 0.00138 0.00024 0.00043
Cs6 -0.00009 -0.00011 -0.00064
Cs7 0.00036 -0.00016 0.00003
Cs8 -0.00001 -0.00028 -0.00041
Hg1 -0.00031 0.00217 0.00151
Pb1 0.00055 0.00290 0.00148
Pb2 -0.00230 0.00154 0.00113
Pb3 -0.00046 -0.00010 -0.00123

Br11 moved by -0.01500 0.00001 -0.00002; energy -177021.629485
Mn1 -0.00195 -0.00063 -0.00050
Mn2 0.00091 0.00074 0.00087
Br1 -0.00129 0.00087 0.00437
Br2 -0.00011 -0.00059 -0.00152
Br3 0.00107 -0.00064 0.00085
Br4 -0.00091 -0.00059 0.00041
Br5 -0.00007 0.00067 0.00125
Br6 0.00026 -0.00029 -0.00091
Br7 -0.00189 -0.00091 0.00118
Br8 0.00002 -0.00157 -0.00139
Br9 -0.00137 0.00076 -0.00119
Br10 0.00024 0.00031 0.00081
Br11 0.01473 -0.00069 -0.00167
Br12 -0.00052 0.00150 0.00007
Br13 0.00166 0.00122 -0.00145
Br14 0.00020 0.00025 -0.00027
Br15 -0.00229 0.00391 0.00066
Br16 -0.00084 -0.00097 0.00064
Br17 -0.00050 -0.00065 -0.00034
Br18 0.00004 -0.00035 0.00018
Br19 -0.00140 -0.00458 0.00040
Br20 -0.00059 -0.00154 0.00084
Br21 -0.00430 -0.00061 -0.00476
Br22 -0.00052 -0.00012 -0.00049
Br23 0.00003 -0.00289 -0.00202
Br24 -0.00005 -0.00080 -0.00060
Sr1 -0.00227 0.00234 0.00073
Sr2 0.00063 0.00036 -0.00032
Cs1 -0.00018 0.00031 -0.00014
Cs2 0.00002 -0.00049 0.00023
Cs3 -0.00062 0.00043 0.00080
Cs4 0.00005 -0.00005 -0.00015
Cs5 -0.00109 0.00015 0.00029
Cs6 0.00040 0.00001 -0.00084
Cs7 -0.00084 0.00009 -0.00013
Cs8 -0.00042 -0.00026 -0.00040
Hg1 -0.00004 0.00216 0.00163
Pb1 0.00042 0.00291 0.00151
Pb2 0.00048 0.00059 0.00184
Pb3 0.00288 -0.00039 -0.00045

Br11 moved by 0.00006 0.01500 -0.00001; energy -177021.629155
Mn1 0.00090 0.01495 0.00736
Mn2 0.00001 0.00207 -0.00054
Br1 -0.00361 -0.00093 0.00627
Br2 0.00007 -0.00009 -0.00053
Br3 0.00197 -0.00110 0.00170
Br4 -0.00097 -0.00083 0.00083
Br5 0.00007 -0.00068 0.00054
Br6 0.00188 -0.00100 0.00209
Br7 -0.00259 -0.00128 0.00170
Br8 0.00004 0.00278 0.00148
Br9 -0.00206 0.00176 -0.00218
Br10 -0.00082 -0.00088 0.00188
Br11 0.00020 -0.05855 -0.03040
Br12 -0.00255 0.00460 -0.00106
Br13 0.00298 0.00240 -0.00266
Br14 0.00037 0.00222 0.00015
Br15 -0.00657 0.00670 -0.00067
Br16 0.00239 0.00303 0.00095
Br17 -0.00033 -0.00174 -0.00148
Br18 -0.00034 0.00048 -0.00046
Br19 0.00752 0.00905 -0.00456
Br20 -0.00070 -0.00004 0.00199
Br21 0.00324 0.00020 0.00356
Br22 -0.00023 0.00048 -0.00098
Br23 0.00005 -0.00315 -0.00259
Br24 0.00004 -0.00096 -0.00041
Sr1 -0.00137 0.01696 0.01072
Sr2 0.00086 -0.00177 0.00193
Cs1 -0.00017 0.00036 0.00019
Cs2 -0.00013 -0.00134 -0.00063
Cs3 0.00004 0.00144 0.00177
Cs4 0.00023 -0.00189 -0.00019
Cs5 0.00009 0.00314 0.00111
Cs6 0.00020 -0.00080 -0.00148
Cs7 -0.00043 0.00152 0.00054
Cs8 -0.00026 -0.00045 -0.00144
Hg1 -0.00022 0.00030 0.00123
Pb1 0.00053 0.00176 0.00136
Pb2 -0.00048 0.00374 -0.00037
Pb3 0.00014 -0.00248 0.00328

Br11 moved by -0.00006 -0.01500 0.00001; energy -177021.629203
Mn1 -0.00026 -0.01283 -0.00620
Mn2 0.00057 -0.00092 0.00246
Br1 0.00280 0.00070 -0.00383
Br2 0.00013 -0.00107 -0.00253
Br3 0.00064 -0.00036 0.00033
Br4 -0.00087 -0.00047 0.00013
Br5 0.00000 0.00204 0.00203
Br6 -0.00074 0.00100 -0.00185
Br7 -0.00110 -0.00052 0.00060
Br8 0.00000 -0.00583 -0.00426
Br9 -0.00022 -0.00039 -0.00003
Br10 0.00267 0.00085 -0.00209
Br11 0.00205 0.05498 0.02590
Br12 0.00198 -0.00469 0.00123
Br13 0.00059 0.00019 -0.00042
Br14 0.00054 -0.00179 -0.00068
Br15 0.00725 -0.00751 0.00280
Br16 -0.00245 -0.00217 0.00095
Br17 -0.00031 0.00031 0.00049
Br18 0.00031 -0.00111 0.00076
Br19 -0.00638 -0.00929 0.00311
Br20 -0.00076 -0.00299 -0.00025
Br21 -0.00548 0.00142 -0.00498
Br22 -0.00074 -0.00070 0.00002
Br23 0.00003 -0.00271 -0.00145
Br24 -0.00024 -0.00056 -0.00088
Sr1 -0.00048 -0.01451 -0.01113
Sr2 -0.00081 0.00217 -0.00206
Cs1 -0.00019 0.00028 -0.00047
Cs2 -0.00008 0.00037 0.00088
Cs3 -0.00020 -0.00038 -0.00017
Cs4 0.00032 0.00178 -0.00011
Cs5 0.00026 -0.00275 -0.00036
Cs6 0.00010 0.00071 -0.00001
Cs7 -0.00005 -0.00164 -0.00057
Cs8 -0.00018 -0.00009 0.00064
Hg1 -0.00013 0.00404 0.00194
Pb1 0.00044 0.00406 0.00163
Pb2 -0.00133 -0.00161 0.00335
Pb3 0.00226 0.00200 -0.00492

Br11 moved by 0.00004 0.00533 0.01402; energy -177021.629159
Mn1 0.00083 0.01122 0.00901
Mn2 -0.00042 0.00195 -0.00180
Br1 -0.00605 0.00123 0.01054
Br2 0.00008 0.00079 0.00045
Br3 0.00224 -0.00135 0.00239
Br4 -0.00117 -0.00098 0.00132
Br5 0.00010 -0.00069 0.00072
Br6 0.00274 -0.00022 0.00369
Br7 -0.00290 -0.00149 0.00253
Br8 0.00003 0.00299 0.00171
Br9 -0.00178 0.00130 -0.00166
Br10 -0.00144 -0.00007 0.00256
Br11 0.00029 -0.04796 -0.04255
Br12 -0.00171 0.00230 -0.00174
Br13 0.00247 0.00176 -0.00201
Br14 0.00038 0.00114 -0.00027
Br15 -0.00370 0.00312 -0.00154
Br16 0.00204 0.00247 0.00007
Br17 -0.00037 -0.00169 -0.00131
Br18 -0.00022 -0.00016 -0.00022
Br19 0.00347 0.00274 -0.00394
Br20 -0.00068 0.00003 0.00173
Br21 0.00576 0.00213 0.00569
Br22 -0.00041 0.00013 -0.00074
Br23 0.00004 -0.00359 -0.00196
Br24 0.00019 -0.00096 0.00013
Sr1 -0.00144 0.01711 0.01397
Sr2 0.00048 -0.00059 0.00200
Cs1 -0.00018 0.00065 -0.00025
Cs2 -0.00013 -0.00143 -0.00064
Cs3 0.00007 0.00248 0.00017
Cs4 0.00023 -0.00114 0.00005
Cs5 0.00016 0.00207 0.00280
Cs6 0.00021 -0.00106 -0.00117
Cs7 -0.00029 0.00038 0.00217
Cs8 -0.00029 -0.00090 -0.00208
Hg1 -0.00017 0.00097 -0.00009
Pb1 0.00054 0.00244 0.00051
Pb2 0.00002 0.00385 -0.00220
Pb3 0.00098 -0.00101 0.00198

Br11 moved by -0.00004 -0.00533 -0.01402; energy -177021.629237
Mn1 -0.00020 -0.00918 -0.00819
Mn2 0.00102 -0.00083 0.00373
Br1 0.00513 -0.00138 -0.00789
Br2 0.00012 -0.00196 -0.00352
Br3 0.00037 -0.00011 -0.00035
Br4 -0.00066 -0.00032 -0.00037
Br5 -0.00003 0.00208 0.00186
Br6 -0.00163 0.00020 -0.00352
Br7 -0.00080 -0.00032 -0.00022
Br8 0.00002 -0.00606 -0.00450
Br9 -0.00049 0.00005 -0.00053
Br10 0.00331 0.00002 -0.00281
Br11 0.00201 0.04504 0.03814
Br12 0.00109 -0.00228 0.00191
Br13 0.00109 0.00082 -0.00105
Br14 0.00052 -0.00071 -0.00025
Br15 0.00453 -0.00409 0.00366
Br16 -0.00208 -0.00159 0.00186
Br17 -0.00027 0.00024 0.00031
Br18 0.00018 -0.00046 0.00052
Br19 -0.00253 -0.00324 0.00256
Br20 -0.00078 -0.00306 0.00001
Br21 -0.00788 -0.00045 -0.00701
Br22 -0.00056 -0.00036 -0.00024
Br23 0.00005 -0.00226 -0.00208
Br24 -0.00039 -0.00055 -0.00142
Sr1 -0.00040 -0.01501 -0.01441
Sr2 -0.00042 0.00099 -0.00210
Cs1 -0.00018 -0.00001 -0.00002
Cs2 -0.00008 0.00047 0.00088
Cs3 -0.00024 -0.00145 0.00143
Cs4 0.00032 0.00103 -0.00035
Cs5 0.00019 -0.00169 -0.00207
Cs6 0.00010 0.00095 -0.00031
Cs7 -0.00019 -0.00051 -0.00217
Cs8 -0.00016 0.00036 0.00128
Hg1 -0.00018 0.00338 0.00324
Pb1 0.00044 0.00337 0.00249
Pb2 -0.00182 -0.00168 0.00517
Pb3 0.00145 0.00054 -0.00368

Br12 moved by 0.01500 -0.00001 0.00002; energy -177021.629203
Mn1 0.00035 0.00129 0.00076
Mn2 -0.00029 0.00105 0.00025
Br1 -0.00019 -0.00011 0.00108
Br2 0.00016 -0.00016 -0.00108
Br3 0.00166 -0.00071 0.00131
Br4 -0.00118 -0.00093 0.00092
Br5 0.00008 0.00016 0.00102
Br6 0.00220 -0.00090 0.00151
Br7 -0.00216 -0.00092 0.00133
Br8 0.00022 -0.00019 0.00037
Br9 -0.00140 0.00085 -0.00121
Br10 0.00035 -0.00012 0.00006
Br11 0.00141 -0.00376 -0.00286
Br12 -0.05350 0.01969 -0.02786
Br13 0.00200 0.00143 -0.00157
Br14 0.00139 -0.00271 -0.00137
Br15 0.00074 -0.00074 0.00111
Br16 0.00862 0.00146 -0.00038
Br17 0.00091 0.00157 0.00173
Br18 0.00474 -0.00003 -0.00024
Br19 0.00017 -0.00038 -0.00063
Br20 -0.00077 -0.00173 0.00069
Br21 -0.00136 0.00085 -0.00088
Br22 -0.00122 -0.00109 0.00096
Br23 0.00000 -0.00278 -0.00190
Br24 0.00002 -0.00098 -0.00033
Sr1 0.00555 -0.00667 0.01147
Sr2 0.02825 -0.00924 0.01389
Cs1 -0.00026 0.00024 -0.00046
Cs2 -0.00032 -0.00050 0.00080
Cs3 -0.00003 0.00070 0.00063
Cs4 0.00147 0.00157 0.00060
Cs5 -0.00011 -0.00059 0.00073
Cs6 0.00007 0.00027 -0.00084
Cs7 0.00081 -0.00128 -0.00127
Cs8 -0.00016 -0.00018 -0.00065
Hg1 -0.00015 0.00126 0.00103
Pb1 0.00146 0.00353 0.00068
Pb2 -0.00083 -0.00019 0.00048
Pb3 0.00129 0.00097 0.00012

Br12 moved by -0.01500 0.00001 -0.00002; energy -177021.629219
Mn1 0.00021 -0.00049 -0.00056
Mn2 0.00088 0.00010 0.00167
Br1 -0.00061 -0.00010 0.00136
Br2 0.00004 -0.00100 -0.00198
Br3 0.00096 -0.00075 0.00074
Br4 -0.00066 -0.00037 0.00004
Br5 -0.00002 0.00122 0.00154
Br6 -0.00107 0.00089 -0.00128
Br7 -0.00154 -0.00089 0.00098
Br8 -0.00016 -0.00283 -0.00312
Br9 -0.00088 0.00052 -0.00100
Br10 0.00149 0.00007 -0.00028
Br11 0.00099 0.00077 -0.00158
Br12 0.05136 -0.01930 0.02743
Br13 0.00157 0.00116 -0.00150
Br14 -0.00048 0.00312 0.00083
Br15 0.00009 -0.00021 0.00103
Br16 -0.00864 -0.00055 0.00224
Br17 -0.00154 -0.00299 -0.00269
Br18 -0.00475 -0.00065 0.00061
Br19 0.00080 -0.00007 -0.00075
Br20 -0.00069 -0.00130 0.00106
Br21 -0.00088 0.00079 -0.00054
Br22 0.00023 0.00087 -0.00193
Br23 0.00009 -0.00307 -0.00214
Br24 -0.00022 -0.00054 -0.00096
Sr1 -0.00752 0.01030 -0.01135
Sr2 -0.02663 0.00905 -0.01313
Cs1 -0.00010 0.00040 0.00018
Cs2 0.00012 -0.00046 -0.00055
Cs3 -0.00013 0.00033 0.00099
Cs4 -0.00092 -0.00174 -0.00090
Cs5 0.00047 0.00097 0.00002
Cs6 0.00024 -0.00036 -0.00064
Cs7 -0.00130 0.00124 0.00121
Cs8 -0.00028 -0.00036 -0.00015
Hg1 -0.00019 0.00306 0.00211
Pb1 -0.00049 0.00229 0.00230
Pb2 -0.00098 0.00232 0.00248
Pb3 0.00112 -0.00145 -0.00179

Br12 moved by 0.00006 0.01500 -0.00001; energy -177021.629400
Mn1 0.00015 -0.00209 -0.00070
Mn2 0.00046 -0.00071 0.00228
Br1 -0.00060 0.00017 0.00147
Br2 0.00010 -0.00062 -0.00178
Br3 0.00147 -0.00091 0.00151
Br4 -0.00050 -0.00015 -0.00026
Br5 0.00000 0.00179 0.00166
Br6 -0.00091 0.00103 -0.00150
Br7 -0.00196 -0.00109 0.00156
Br8 0.00044 -0.00251 -0.00071
Br9 -0.00107 0.00068 -0.00075
Br10 0.00197 0.00068 -0.00181
Br11 -0.00033 0.00320 -0.00153
Br12 0.01920 -0.02728 0.01835
Br13 0.00182 0.00137 -0.00105
Br14 -0.00128 0.00348 0.00073
Br15 -0.00004 0.00070 0.00081
Br16 -0.00083 -0.00137 0.00143
Br17 0.00059 -0.00115 0.00048
Br18 0.00018 0.00056 -0.00212
Br19 0.00080 0.00075 -0.00100
Br20 -0.00070 -0.00081 0.00080
Br21 -0.00095 0.00113 -0.00043
Br22 -0.00040 0.00057 -0.00228
Br23 0.00006 -0.00325 -0.00217
Br24 -0.00056 -0.00022 -0.00140
Sr1 -0.00950 0.01325 -0.01333
Sr2 -0.00758 0.00501 -0.00390
Cs1 -0.00014 0.00053 -0.00001
Cs2 0.00013 0.00019 -0.00047
Cs3 -0.00011 -0.00008 0.00107
Cs4 0.00186 0.00421 0.00031
Cs5 -0.00069 -0.00127 0.00045
Cs6 0.00019 -0.00076 -0.00043
Cs7 -0.00124 0.00226 0.00167
Cs8 -0.00023 -0.00026 -0.00023
Hg1 -0.00019 0.00281 0.00096
Pb1 0.00016 0.00181 0.00339
Pb2 -0.00085 0.00105 0.00088
Pb3 0.00106 -0.00271 -0.00198

Br12 moved by -0.00006 -0.01500 0.00001; energy -177021.629400
Mn1 0.00040 0.00288 0.00088
Mn2 0.00012 0.00186 -0.00036
Br1 -0.00020 -0.00038 0.00098
Br2 0.00010 -0.00054 -0.00129
Br3 0.00115 -0.00055 0.00053
Br4 -0.00133 -0.00115 0.00121
Br5 0.00006 -0.00041 0.00090
Br6 0.00204 -0.00104 0.00172
Br7 -0.00174 -0.00072 0.00075
Br8 -0.00039 -0.00051 -0.00203
Br9 -0.00122 0.00068 -0.00146
Br10 -0.00012 -0.00073 0.00158
Br11 0.00268 -0.00610 -0.00291
Br12 -0.01934 0.02733 -0.01778
Br13 0.00174 0.00122 -0.00203
Br14 0.00222 -0.00309 -0.00127
Br15 0.00087 -0.00165 0.00134
Br16 0.00078 0.00224 0.00050
Br17 -0.00123 -0.00031 -0.00146
Br18 -0.00025 -0.00118 0.00242
Br19 0.00018 -0.00120 -0.00038
Br20 -0.00075 -0.00221 0.00096
Br21 -0.00130 0.00051 -0.00099
Br22 -0.00056 -0.00080 0.00132
Br23 0.00002 -0.00260 -0.00188
Br24 0.00035 -0.00130 0.00010
Sr1 0.00733 -0.00975 0.01334
Sr2 0.00767 -0.00453 0.00381
Cs1 -0.00022 0.00010 -0.00027
Cs2 -0.00033 -0.00117 0.00071
Cs3 -0.00005 0.00111 0.00056
Cs4 -0.00145 -0.00464 -0.00067
Cs5 0.00103 0.00167 0.00030
Cs6 0.00011 0.00066 -0.00106
Cs7 0.00072 -0.00230 -0.00169
Cs8 -0.00021 -0.00027 -0.00058
Hg1 -0.00016 0.00151 0.00219
Pb1 0.00082 0.00399 -0.00039
Pb2 -0.00096 0.00110 0.00209
Pb3 0.00136 0.00223 0.00032

Br12 moved by 0.00004 0.00533 0.01402; energy -177021.629405
Mn1 0.00031 0.00006 0.00072
Mn2 0.00017 0.00136 -0.00068
Br1 -0.00049 0.00033 0.00122
Br2 0.00013 0.00011 -0.00063
Br3 0.00171 -0.00061 0.00227
Br4 -0.00134 -0.00114 0.00124
Br5 0.00003 0.00043 0.00131
Br6 0.00198 -0.00103 0.00164
Br7 -0.00214 -0.00085 0.00223
Br8 0.00132 0.00068 0.00258
Br9 -0.00130 0.00103 -0.00093
Br10 -0.00013 -0.00128 0.00123
Br11 0.00066 -0.00093 -0.00339
Br12 -0.01909 0.00709 -0.03113
Br13 0.00196 0.00161 -0.00137
Br14 -0.00032 0.00077 -0.00113
Br15 0.00019 -0.00011 0.00074
Br16 0.00068 0.00024 -0.00059
Br17 0.00146 0.00144 0.00177
Br18 -0.00021 -0.00212 0.00172
Br19 0.00063 0.00009 -0.00099
Br20 -0.00074 -0.00168 0.00058
Br21 -0.00113 0.00107 -0.00078
Br22 -0.00054 -0.00165 0.00102
Br23 0.00001 -0.00287 -0.00146
Br24 0.00035 -0.00127 0.00015
Sr1 0.00707 -0.00683 0.01430
Sr2 0.00800 -0.00179 0.00597
Cs1 -0.00023 0.00027 -0.00087
Cs2 0.00063 -0.00099 -0.00125
Cs3 -0.00007 0.00067 0.00069
Cs4 0.00129 0.00213 0.00133
Cs5 -0.00006 -0.00004 0.00138
Cs6 0.00012 0.00018 -0.00058
Cs7 -0.00194 0.00230 0.00444
Cs8 -0.00020 -0.00023 -0.00110
Hg1 -0.00016 0.00057 -0.00046
Pb1 0.00093 0.00432 -0.00016
Pb2 -0.00074 -0.00068 -0.00048
Pb3 0.00119 -0.00071 -0.00052

Br12 moved by -0.00004 -0.00533 -0.01402; energy -177021.629404
Mn1 0.00024 0.00073 -0.00051
Mn2 0.00041 -0.00022 0.00261
Br1 -0.00031 -0.00053 0.00122
Br2 0.00007 -0.00126 -0.00243
Br3 0.00091 -0.00086 -0.00023
Br4 -0.00049 -0.00017 -0.00028
Br5 0.00004 0.00095 0.00126
Br6 -0.00085 0.00101 -0.00142
Br7 -0.00155 -0.00095 0.00009
Br8 -0.00131 -0.00372 -0.00541
Br9 -0.00098 0.00034 -0.00127
Br10 0.00197 0.00124 -0.00146
Br11 0.00172 -0.00208 -0.00105
Br12 0.01891 -0.00750 0.03129
Br13 0.00160 0.00097 -0.00169
Br14 0.00123 -0.00033 0.00061
Br15 0.00063 -0.00085 0.00140
Br16 -0.00073 0.00064 0.00252
Br17 -0.00206 -0.00287 -0.00273
Br18 0.00015 0.00148 -0.00143
Br19 0.00035 -0.00054 -0.00039
Br20 -0.00072 -0.00134 0.00118
Br21 -0.00111 0.00058 -0.00065
Br22 -0.00042 0.00141 -0.00198
Br23 0.00007 -0.00298 -0.00259
Br24 -0.00055 -0.00025 -0.00144
Sr1 -0.00921 0.01058 -0.01405
Sr2 -0.00790 0.00214 -0.00614
Cs1 -0.00012 0.00037 0.00059
Cs2 -0.00085 0.00002 0.00149
Cs3 -0.00009 0.00036 0.00093
Cs4 -0.00077 -0.00233 -0.00162
Cs5 0.00041 0.00044 -0.00063
Cs6 0.00019 -0.00028 -0.00090
Cs7 0.00131 -0.00218 -0.00423
Cs8 -0.00024 -0.00032 0.00029
Hg1 -0.00019 0.00378 0.00360
Pb1 0.00005 0.00149 0.00317
Pb2 -0.00107 0.00280 0.00344
Pb3 0.00123 0.00021 -0.00117

Br13 moved by 0.01500 -0.00001 0.00002; energy -177021.629308
Mn1 -0.00033 -0.00100 0.00353
Mn2 0.00029 -0.00056 0.00016
Br1 -0.00017 0.00014 0.00075
Br2 0.00009 -0.00034 -0.00141
Br3 -0.00271 0.00179 -0.00276
Br4 -0.00134 -0.00074 0.00085
Br5 0.00035 0.00324 0.00292
Br6 0.00017 0.00033 0.00010
Br7 -0.00426 -0.00253 0.00340
Br8 0.00148 0.00436 0.00027
Br9 0.01737 -0.00310 0.00441
Br10 0.00133 0.00046 -0.00009
Br11 0.00131 -0.00030 -0.00193
Br12 -0.00009 0.00003 0.00026
Br13 -0.04137 -0.01667 0.02126
Br14 0.00087 -0.00194 -0.00214
Br15 -0.00003 -0.00033 0.00061
Br16 -0.00026 0.00044 0.00114
Br17 -0.00036 -0.00090 -0.00078
Br18 -0.00034 -0.00030 -0.00009
Br19 0.00954 0.00391 -0.00693
Br20 -0.00070 -0.00304 -0.00054
Br21 -0.00230 0.00161 -0.00211
Br22 -0.00007 -0.00016 -0.00076
Br23 0.00142 -0.00734 -0.00721
Br24 0.00031 -0.00084 -0.00037
Sr1 -0.00081 0.00028 -0.00093
Sr2 0.00009 0.00110 0.00058
Cs1 0.00047 0.00078 0.00031
Cs2 0.00013 -0.00049 -0.00013
Cs3 0.00107 -0.00113 -0.00004
Cs4 0.00187 0.00152 0.00191
Cs5 0.00024 -0.00052 0.00054
Cs6 0.00018 0.00001 -0.00014
Cs7 -0.00036 -0.00028 0.00037
Cs8 -0.00031 -0.00055 -0.00007
Hg1 0.00812 0.01039 -0.00975
Pb1 0.00052 0.00514 0.00283
Pb2 0.00064 0.00007 0.00291
Pb3 0.00793 0.00747 -0.01093

Br13 moved by -0.01500 0.00001 -0.00002; energy -177021.629254
Mn1 0.00089 0.00181 -0.00337
Mn2 0.00029 0.00171 0.00177
Br1 -0.00064 -0.00035 0.00170
Br2 0.00011 -0.00082 -0.00165
Br3 0.00532 -0.00326 0.00482
Br4 -0.00049 -0.00056 0.00011
Br5 -0.00028 -0.00189 -0.00038
Br6 0.00096 -0.00034 0.00012
Br7 0.00050 0.00070 -0.00105
Br8 -0.00144 -0.00730 -0.00299
Br9 -0.01946 0.00444 -0.00658
Br10 0.00052 -0.00050 -0.00014
Br11 0.00107 -0.00270 -0.00250
Br12 -0.00052 -0.00005 -0.00010
Br13 0.04502 0.01933 -0.02435
Br14 0.00003 0.00239 0.00163
Br15 0.00091 -0.00062 0.00156
Br16 0.00023 0.00043 0.00077
Br17 -0.00028 -0.00054 -0.00020
Br18 0.00031 -0.00033 0.00039
Br19 -0.00870 -0.00441 0.00563
Br20 -0.00075 0.00002 0.00230
Br21 0.00007 0.00003 0.00070
Br22 -0.00090 -0.00007 -0.00021
Br23 -0.00134 0.00142 0.00311
Br24 -0.00051 -0.00068 -0.00092
Sr1 -0.00107 0.00311 0.00140
Sr2 -0.00003 -0.00070 -0.00069
Cs1 -0.00086 -0.00017 -0.00065
Cs2 -0.00037 -0.00043 0.00037
Cs3 -0.00119 0.00208 0.00166
Cs4 -0.00127 -0.00159 -0.00211
Cs5 0.00010 0.00091 0.00021
Cs6 0.00012 -0.00011 -0.00135
Cs7 -0.00013 0.00021 -0.00047
Cs8 -0.00013 0.00002 -0.00074
Hg1 -0.00795 -0.00557 0.01218
Pb1 0.00046 0.00068 0.00016
Pb2 -0.00245 0.00208 0.00003
Pb3 -0.00619 -0.00840 0.00983

Br13 moved by 0.00006 0.01500 -0.00001; energy -177021.629454
Mn1 0.00005 -0.00097 0.00293
Mn2 0.00032 -0.00124 0.00025
Br1 -0.00008 0.00032 0.00051
Br2 0.00010 0.00012 -0.00142
Br3 -0.00209 0.00287 -0.00557
Br4 -0.00112 -0.00053 0.00086
Br5 0.00111 0.00310 0.00190
Br6 0.00038 0.00090 0.00006
Br7 -0.00338 -0.00223 0.00240
Br8 0.00282 0.00559 0.00003
Br9 0.00339 -0.00261 0.00180
Br10 0.00133 0.00124 -0.00021
Br11 0.00126 -0.00039 -0.00213
Br12 -0.00017 0.00007 0.00040
Br13 -0.01648 -0.02130 0.01200
Br14 -0.00034 -0.00193 -0.00034
Br15 0.00079 -0.00010 0.00007
Br16 -0.00013 0.00072 0.00136
Br17 -0.00038 -0.00090 -0.00076
Br18 0.00001 -0.00048 0.00035
Br19 0.00584 0.00238 -0.00492
Br20 -0.00072 -0.00223 0.00016
Br21 -0.00231 0.00167 -0.00215
Br22 -0.00051 -0.00021 -0.00029
Br23 -0.00033 -0.00481 -0.00206
Br24 0.00001 -0.00049 -0.00008
Sr1 -0.00083 -0.00054 -0.00085
Sr2 0.00001 0.00078 -0.00028
Cs1 0.00006 0.00146 -0.00006
Cs2 -0.00012 -0.00040 -0.00005
Cs3 -0.00155 0.00359 0.00034
Cs4 0.00113 0.00164 0.00093
Cs5 0.00020 -0.00065 0.00067
Cs6 0.00014 0.00000 -0.00039
Cs7 -0.00039 0.00000 0.00026
Cs8 -0.00032 -0.00095 0.00000
Hg1 0.00607 0.00716 -0.00478
Pb1 0.00048 0.00380 0.00138
Pb2 0.00086 -0.00047 0.00349
Pb3 0.00488 0.00600 -0.00582

Br13 moved by -0.00006 -0.01500 0.00001; energy -177021.629414
Mn1 0.00051 0.00176 -0.00274
Mn2 0.00026 0.00238 0.00169
Br1 -0.00072 -0.00053 0.00193
Br2 0.00011 -0.00128 -0.00165
Br3 0.00468 -0.00431 0.00754
Br4 -0.00071 -0.00077 0.00009
Br5 -0.00108 -0.00176 0.00067
Br6 0.00075 -0.00091 0.00016
Br7 -0.00033 0.00041 -0.00008
Br8 -0.00270 -0.00847 -0.00278
Br9 -0.00568 0.00396 -0.00401
Br10 0.00052 -0.00127 -0.00002
Br11 0.00112 -0.00260 -0.00229
Br12 -0.00044 -0.00008 -0.00023
Br13 0.01994 0.02398 -0.01497
Br14 0.00126 0.00238 -0.00020
Br15 0.00002 -0.00085 0.00208
Br16 0.00010 0.00015 0.00055
Br17 -0.00026 -0.00055 -0.00022
Br18 -0.00004 -0.00015 -0.00004
Br19 -0.00490 -0.00285 0.00357
Br20 -0.00073 -0.00078 0.00160
Br21 0.00007 -0.00002 0.00073
Br22 -0.00046 -0.00001 -0.00068
Br23 0.00041 -0.00101 -0.00196
Br24 -0.00022 -0.00103 -0.00123
Sr1 -0.00104 0.00391 0.00131
Sr2 0.00005 -0.00036 0.00017
Cs1 -0.00042 -0.00083 -0.00023
Cs2 -0.00014 -0.00047 0.00029
Cs3 0.00152 -0.00280 0.00127
Cs4 -0.00055 -0.00175 -0.00120
Cs5 0.00015 0.00103 0.00007
Cs6 0.00017 -0.00010 -0.00109
Cs7 -0.00010 -0.00007 -0.00037
Cs8 -0.00012 0.00041 -0.00080
Hg1 -0.00618 -0.00283 0.00769
Pb1 0.00049 0.00200 0.00161
Pb2 -0.00266 0.00260 -0.00053
Pb3 -0.00265 -0.00655 0.00429

Br13 moved by 0.00004 0.00533 0.01402; energy -177021.629408
Mn1 0.00040 0.00159 -0.00269
Mn2 0.00034 0.00073 0.00163
Br1 -0.00069 -0.00051 0.00188
Br2 0.00013 -0.00078 -0.00169
Br3 0.00466 -0.00537 0.00677
Br4 -0.00066 -0.00026 0.00030
Br5 0.00080 0.00002 -0.00062
Br6 0.00060 0.00003 -0.00011
Br7 -0.00026 -0.00008 -0.00056
Br8 0.00036 -0.00209 -0.00296
Br9 -0.00541 0.00218 -0.00506
Br10 0.00098 0.00011 -0.00037
Br11 0.00114 -0.00214 -0.00227
Br12 -0.00029 0.00048 0.00017
Br13 0.01653 0.00568 -0.02921
Br14 -0.00084 0.00104 0.00178
Br15 0.00004 -0.00118 0.00193
Br16 0.00006 0.00067 0.00091
Br17 -0.00028 -0.00044 0.00006
Br18 0.00025 -0.00021 0.00116
Br19 -0.00453 -0.00297 0.00313
Br20 -0.00073 -0.00030 0.00250
Br21 0.00004 0.00002 0.00068
Br22 -0.00078 0.00024 0.00063
Br23 -0.00257 0.00174 0.00423
Br24 -0.00029 -0.00058 -0.00078
Sr1 -0.00102 0.00174 0.00095
Sr2 -0.00006 -0.00095 -0.00151
Cs1 0.00049 0.00048 0.00121
Cs2 -0.00011 -0.00038 0.00113
Cs3 -0.00070 0.00188 0.00213
Cs4 0.00269 0.00103 0.00414
Cs5 0.00017 0.00063 0.00034
Cs6 0.00016 -0.00006 -0.00157
Cs7 -0.00011 0.00013 -0.00080
Cs8 -0.00010 -0.00008 -0.00042
Hg1 -0.00674 -0.00256 0.00863
Pb1 0.00025 0.00040 -0.00078
Pb2 -0.00268 0.00238 -0.00043
Pb3 -0.00125 -0.00227 0.00551

Br13 moved by -0.00004 -0.00533 -0.01402; energy -177021.629437
Mn1 0.00016 -0.00079 0.00289
Mn2 0.00025 0.00042 0.00028
Br1 -0.00011 0.00030 0.00056
Br2 0.00007 -0.00038 -0.00137
Br3 -0.00206 0.00396 -0.00477
Br4 -0.00117 -0.00105 0.00067
Br5 -0.00072 0.00135 0.00317
Br6 0.00054 -0.00004 0.00033
Br7 -0.00345 -0.00172 0.00289
Br8 -0.00032 -0.00097 0.00018
Br9 0.00311 -0.00081 0.00286
Br10 0.00087 -0.00016 0.00014
Br11 0.00124 -0.00084 -0.00216
Br12 -0.00032 -0.00049 -0.00002
Br13 -0.01317 -0.00321 0.02616
Br14 0.00169 -0.00061 -0.00226
Br15 0.00077 0.00023 0.00021
Br16 -0.00010 0.00021 0.00099
Br17 -0.00036 -0.00100 -0.00104
Br18 -0.00028 -0.00042 -0.00085
Br19 0.00549 0.00251 -0.00450
Br20 -0.00072 -0.00273 -0.00075
Br21 -0.00229 0.00163 -0.00210
Br22 -0.00019 -0.00047 -0.00160
Br23 0.00273 -0.00767 -0.00841
Br24 0.00009 -0.00094 -0.00051
Sr1 -0.00086 0.00165 -0.00046
Sr2 0.00012 0.00135 0.00140
Cs1 -0.00094 0.00011 -0.00163
Cs2 -0.00010 -0.00058 -0.00089
Cs3 0.00055 -0.00089 -0.00050
Cs4 -0.00197 -0.00105 -0.00417
Cs5 0.00018 -0.00025 0.00040
Cs6 0.00014 -0.00003 0.00008
Cs7 -0.00038 -0.00020 0.00070
Cs8 -0.00034 -0.00045 -0.00039
Hg1 0.00665 0.00710 -0.00557
Pb1 0.00073 0.00544 0.00377
Pb2 0.00088 -0.00025 0.00339
Pb3 0.00357 0.00170 -0.00712

Br14 moved by 0.01500 -0.00001 0.00002; energy -177021.629554
Mn1 -0.00034 0.00033 0.00017
Mn2 0.00031 0.00060 0.00097
Br1 -0.00040 -0.00009 0.00127
Br2 0.00011 -0.00059 -0.00152
Br3 0.00126 -0.00069 0.00098
Br4 -0.00090 -0.00064 0.00045
Br5 0.00014 0.00057 0.00118
Br6 0.00063 -0.00002 0.00010
Br7 -0.00190 -0.00097 0.00123
Br8 0.00013 -0.00153 -0.00133
Br9 -0.00077 0.00135 0.00019
Br10 0.00087 -0.00005 -0.00008
Br11 0.00144 -0.00158 -0.00226
Br12 0.00063 -0.00175 -0.00008
Br13 0.00220 0.00048 -0.00259
Br14 -0.00718 0.00032 -0.00095
Br15 0.00079 -0.00228 0.00070
Br16 0.00021 0.00167 0.00083
Br17 -0.00030 -0.00062 -0.00042
Br18 0.00132 0.00046 0.00179
Br19 0.00078 0.00111 0.00005
Br20 -0.00054 -0.00152 0.00079
Br21 -0.00118 0.00085 -0.00077
Br22 -0.00034 -0.00055 -0.00170
Br23 0.00022 -0.00288 -0.00194
Br24 0.00002 -0.00081 -0.00055
Sr1 -0.00154 0.00187 -0.00005
Sr2 0.00069 0.00153 0.00070
Cs1 -0.00001 0.00033 -0.00013
Cs2 0.00041 -0.00044 0.00017
Cs3 -0.00023 0.00051 0.00075
Cs4 0.00160 -0.00009 0.00006
Cs5 0.00036 0.00018 0.00037
Cs6 0.00074 -0.00015 -0.00066
Cs7 -0.00038 -0.00009 0.00005
Cs8 -0.00022 -0.00026 -0.00040
Hg1 -0.00068 0.00214 0.00152
Pb1 -0.00035 0.00329 0.00120
Pb2 -0.00081 0.00106 0.00145
Pb3 0.00317 -0.00106 -0.00154

Br14 moved by -0.01500 0.00001 -0.00002; energy -177021.629540
Mn1 0.00090 0.00046 0.00003
Mn2 0.00027 0.00052 0.00095
Br1 -0.00041 -0.00011 0.00118
Br2 0.00010 -0.00056 -0.00154
Br3 0.00135 -0.00077 0.00106
Br4 -0.00093 -0.00067 0.00051
Br5 -0.00007 0.00087 0.00143
Br6 0.00049 0.00001 0.00012
Br7 -0.00180 -0.00083 0.00108
Br8 -0.00009 -0.00150 -0.00143
Br9 -0.00151 0.00000 -0.00242
Br10 0.00098 0.00001 -0.00015
Br11 0.00094 -0.00141 -0.00217
Br12 -0.00124 0.00177 0.00025
Br13 0.00136 0.00209 -0.00050
Br14 0.00822 0.00013 0.00045
Br15 0.00003 0.00131 0.00143
Br16 -0.00025 -0.00079 0.00108
Br17 -0.00034 -0.00084 -0.00058
Br18 -0.00134 -0.00107 -0.00146
Br19 0.00019 -0.00160 -0.00144
Br20 -0.00092 -0.00150 0.00097
Br21 -0.00106 0.00079 -0.00065
Br22 -0.00062 0.00032 0.00073
Br23 -0.00013 -0.00297 -0.00211
Br24 -0.00022 -0.00071 -0.00074
Sr1 -0.00033 0.00151 0.00053
Sr2 -0.00066 -0.00129 -0.00092
Cs1 -0.00034 0.00032 -0.00015
Cs2 -0.00062 -0.00053 0.00007
Cs3 0.00006 0.00053 0.00088
Cs4 -0.00114 -0.00002 -0.00039
Cs5 -0.00001 0.00021 0.00038
Cs6 -0.00043 0.00006 -0.00083
Cs7 -0.00011 0.00002 -0.00015
Cs8 -0.00022 -0.00028 -0.00041
Hg1 0.00033 0.00219 0.00163
Pb1 0.00132 0.00253 0.00178
Pb2 -0.00100 0.00108 0.00152
Pb3 -0.00077 0.00072 -0.00003

Br14 moved by 0.00006 0.01500 -0.00001; energy -177021.629123
Mn1 0.00089 -0.00112 0.00237
Mn2 0.00030 -0.00319 -0.00140
Br1 -0.00016 0.00046 0.00070
Br2 0.00013 0.00045 -0.00115
Br3 0.00153 -0.00092 0.00131
Br4 -0.00208 -0.00108 0.00186
Br5 0.00015 0.01163 0.00930
Br6 -0.00025 0.00118 -0.00056
Br7 -0.00202 -0.00107 0.00151
Br8 0.00007 -0.00290 -0.00251
Br9 0.00059 -0.00115 0.00053
Br10 0.00168 0.00127 -0.00092
Br11 0.00116 0.00051 -0.00198
Br12 -0.00323 0.00329 -0.00057
Br13 -0.00038 -0.00084 0.00017
Br14 0.00046 -0.06445 -0.03802
Br15 -0.00214 0.00260 -0.00054
Br16 0.00211 0.00449 -0.00074
Br17 -0.00018 0.00378 0.00231
Br18 0.00270 -0.00120 0.00318
Br19 0.00282 0.00173 -0.00162
Br20 -0.00080 -0.00252 0.00017
Br21 -0.00144 0.00135 -0.00119
Br22 -0.00245 -0.00119 0.00269
Br23 0.00001 -0.00229 -0.00086
Br24 0.00107 -0.00103 0.00079
Sr1 -0.00169 -0.00052 0.00289
Sr2 0.00097 0.02445 0.01338
Cs1 -0.00025 0.00057 -0.00149
Cs2 0.00004 -0.00032 0.00218
Cs3 -0.00006 0.00014 0.00023
Cs4 0.00034 0.00282 0.00076
Cs5 0.00023 -0.00176 0.00097
Cs6 -0.00007 0.00201 -0.00144
Cs7 -0.00020 -0.00092 -0.00079
Cs8 -0.00021 -0.00044 -0.00032
Hg1 -0.00022 0.00368 -0.00015
Pb1 0.00121 0.00556 -0.00158
Pb2 -0.00090 -0.00118 0.00039
Pb3 0.00028 0.01809 0.01011

Br14 moved by -0.00006 -0.01500 0.00001; energy -177021.629118
Mn1 -0.00034 0.00189 -0.00219
Mn2 0.00029 0.00436 0.00335
Br1 -0.00064 -0.00066 0.00174
Br2 0.00008 -0.00160 -0.00191
Br3 0.00109 -0.00055 0.00073
Br4 0.00026 -0.00022 -0.00093
Br5 -0.00008 -0.01038 -0.00682
Br6 0.00139 -0.00120 0.00077
Br7 -0.00168 -0.00074 0.00080
Br8 -0.00003 -0.00013 -0.00024
Br9 -0.00287 0.00254 -0.00272
Br10 0.00017 -0.00132 0.00070
Br11 0.00123 -0.00350 -0.00245
Br12 0.00259 -0.00328 0.00074
Br13 0.00396 0.00346 -0.00323
Br14 0.00030 0.06460 0.03743
Br15 0.00301 -0.00362 0.00270
Br16 -0.00212 -0.00357 0.00264
Br17 -0.00046 -0.00518 -0.00327
Br18 -0.00273 0.00055 -0.00288
Br19 -0.00189 -0.00222 0.00024
Br20 -0.00065 -0.00049 0.00157
Br21 -0.00080 0.00031 -0.00023
Br22 0.00149 0.00094 -0.00369
Br23 0.00008 -0.00356 -0.00318
Br24 -0.00128 -0.00048 -0.00210
Sr1 -0.00019 0.00390 -0.00241
Sr2 -0.00083 -0.02255 -0.01245
Cs1 -0.00011 0.00007 0.00122
Cs2 -0.00024 -0.00062 -0.00195
Cs3 -0.00011 0.00088 0.00139
Cs4 0.00022 -0.00292 -0.00106
Cs5 0.00012 0.00214 -0.00023
Cs6 0.00038 -0.00216 0.00005
Cs7 -0.00028 0.00085 0.00068
Cs8 -0.00023 -0.00009 -0.00048
Hg1 -0.00013 0.00066 0.00328
Pb1 -0.00024 0.00025 0.00459
Pb2 -0.00091 0.00329 0.00256
Pb3 0.00218 -0.01967 -0.01277

Br14 moved by 0.00004 0.00533 0.01402; energy -177021.629142
Mn1 0.00065 -0.00030 0.00227
Mn2 0.00031 -0.00287 -0.00224
Br1 -0.00032 0.00007 0.00093
Br2 0.00012 -0.00001 -0.00060
Br3 0.00158 -0.00095 0.00168
Br4 -0.00224 -0.00110 0.00254
Br5 0.00015 0.01193 0.00973
Br6 -0.00013 0.00091 -0.00022
Br7 -0.00216 -0.00118 0.00191
Br8 0.00005 -0.00274 -0.00214
Br9 0.00130 0.00010 0.00217
Br10 0.00155 0.00086 -0.00063
Br11 0.00118 -0.00039 -0.00229
Br12 -0.00236 0.00209 -0.00139
Br13 -0.00074 0.00047 0.00109
Br14 -0.00022 -0.05791 -0.04371
Br15 -0.00152 0.00050 -0.00165
Br16 0.00114 0.00209 -0.00096
Br17 -0.00018 0.00345 0.00209
Br18 0.00336 -0.00010 0.00355
Br19 0.00287 0.00082 -0.00288
Br20 -0.00089 -0.00256 0.00029
Br21 -0.00137 0.00085 -0.00103
Br22 -0.00333 0.00011 0.00467
Br23 -0.00003 -0.00153 -0.00008
Br24 0.00120 -0.00117 0.00121
Sr1 -0.00124 0.00050 0.00247
Sr2 0.00083 0.02093 0.01295
Cs1 -0.00029 0.00018 -0.00200
Cs2 0.00000 0.00056 0.00042
Cs3 -0.00007 -0.00004 0.00034
Cs4 0.00042 0.00169 0.00231
Cs5 0.00020 -0.00111 0.00119
Cs6 -0.00002 0.00110 -0.00006
Cs7 -0.00021 -0.00094 -0.00063
Cs8 -0.00021 -0.00018 -0.00071
Hg1 -0.00039 0.00358 -0.00115
Pb1 0.00178 0.00522 -0.00284
Pb2 -0.00086 -0.00032 -0.00029
Pb3 0.00006 0.01739 0.01369

Br14 moved by -0.00004 -0.00533 -0.01402; energy -177021.629146
Mn1 -0.00009 0.00109 -0.00206
Mn2 0.00027 0.00406 0.00418
Br1 -0.00047 -0.00028 0.00151
Br2 0.00009 -0.00115 -0.00246
Br3 0.00104 -0.00051 0.00037
Br4 0.00042 -0.00020 -0.00160
Br5 -0.00008 -0.01069 -0.00728
Br6 0.00127 -0.00093 0.00044
Br7 -0.00154 -0.00062 0.00041
Br8 -0.00001 -0.00029 -0.00060
Br9 -0.00363 0.00126 -0.00444
Br10 0.00030 -0.00091 0.00042
Br11 0.00120 -0.00260 -0.00214
Br12 0.00175 -0.00212 0.00153
Br13 0.00434 0.00211 -0.00420
Br14 0.00102 0.05850 0.04342
Br15 0.00235 -0.00143 0.00382
Br16 -0.00119 -0.00126 0.00286
Br17 -0.00046 -0.00486 -0.00305
Br18 -0.00337 -0.00052 -0.00324
Br19 -0.00192 -0.00126 0.00153
Br20 -0.00056 -0.00046 0.00145
Br21 -0.00088 0.00080 -0.00040
Br22 0.00233 -0.00032 -0.00556
Br23 0.00011 -0.00432 -0.00397
Br24 -0.00141 -0.00035 -0.00251
Sr1 -0.00062 0.00290 -0.00201
Sr2 -0.00071 -0.01916 -0.01243
Cs1 -0.00006 0.00045 0.00172
Cs2 -0.00020 -0.00150 -0.00022
Cs3 -0.00010 0.00107 0.00128
Cs4 0.00014 -0.00181 -0.00260
Cs5 0.00015 0.00150 -0.00045
Cs6 0.00032 -0.00124 -0.00134
Cs7 -0.00028 0.00088 0.00053
Cs8 -0.00023 -0.00035 -0.00010
Hg1 0.00004 0.00073 0.00429
Pb1 -0.00079 0.00061 0.00585
Pb2 -0.00095 0.00244 0.00325
Pb3 0.00242 -0.01926 -0.01620

Br15 moved by 0.01500 -0.00001 0.00002; energy -177021.629240
Mn1 0.01442 -0.00629 0.00951
Mn2 0.00024 -0.00032 0.00019
Br1 -0.00279 -0.00291 0.00596
Br2 0.00004 -0.00039 -0.00128
Br3 0.00122 -0.00092 0.00136
Br4 -0.00128 -0.00067 0.00074
Br5 0.00001 0.00274 0.00253
Br6 0.00025 0.00014 -0.00004
Br7 -0.00303 -0.00205 0.00287
Br8 0.00026 -0.00299 -0.00195
Br9 0.00679 -0.00416 0.00564
Br10 0.00120 0.00005 -0.00022
Br11 0.00390 -0.00845 -0.00401
Br12 0.00002 -0.00046 0.00002
Br13 0.00133 0.00169 -0.00207
Br14 0.00084 -0.00236 -0.00135
Br15 -0.04916 0.01743 -0.02497
Br16 -0.00031 0.00020 0.00084
Br17 -0.00038 -0.00104 -0.00063
Br18 -0.00026 -0.00022 -0.00001
Br19 0.01693 0.00275 -0.00633
Br20 0.00242 0.00377 0.00715
Br21 -0.00002 0.00059 -0.00026
Br22 -0.00021 -0.00002 -0.00056
Br23 0.00026 -0.00112 -0.00048
Br24 0.00025 -0.00071 -0.00029
Sr1 -0.00082 0.00318 0.00166
Sr2 0.00005 0.00106 0.00055
Cs1 -0.00003 0.00024 -0.00071
Cs2 0.00005 0.00001 -0.00004
Cs3 -0.00025 0.00026 0.00175
Cs4 0.00014 -0.00083 0.00058
Cs5 0.00206 0.00310 0.00114
Cs6 0.00160 -0.00139 -0.00265
Cs7 -0.00037 0.00046 -0.00047
Cs8 -0.00035 -0.00016 -0.00102
Hg1 -0.00276 0.00362 -0.00144
Pb1 0.00076 0.00038 -0.00037
Pb2 0.00087 0.00228 -0.00013
Pb3 0.00608 -0.00648 0.00876

Br15 moved by -0.01500 0.00001 -0.00002; energy -177021.629233
Mn1 -0.01255 0.00645 -0.00838
Mn2 0.00034 0.00147 0.00174
Br1 0.00196 0.00273 -0.00355
Br2 0.00016 -0.00076 -0.00179
Br3 0.00139 -0.00054 0.00068
Br4 -0.00056 -0.00064 0.00021
Br5 0.00007 -0.00137 0.00003
Br6 0.00088 -0.00015 0.00026
Br7 -0.00066 0.00025 -0.00057
Br8 -0.00022 -0.00002 -0.00080
Br9 -0.00912 0.00555 -0.00788
Br10 0.00065 -0.00009 -0.00001
Br11 -0.00151 0.00539 -0.00044
Br12 -0.00063 0.00045 0.00014
Br13 0.00228 0.00091 -0.00101
Br14 0.00007 0.00280 0.00083
Br15 0.04887 -0.01809 0.02678
Br16 0.00028 0.00068 0.00107
Br17 -0.00026 -0.00040 -0.00036
Br18 0.00022 -0.00041 0.00031
Br19 -0.01567 -0.00314 0.00482
Br20 -0.00385 -0.00673 -0.00532
Br21 -0.00223 0.00106 -0.00117
Br22 -0.00075 -0.00021 -0.00041
Br23 -0.00017 -0.00474 -0.00358
Br24 -0.00045 -0.00081 -0.00100
Sr1 -0.00105 0.00020 -0.00119
Sr2 0.00001 -0.00066 -0.00066
Cs1 -0.00033 0.00040 0.00044
Cs2 -0.00026 -0.00098 0.00029
Cs3 0.00010 0.00077 -0.00015
Cs4 0.00044 0.00075 -0.00088
Cs5 -0.00176 -0.00283 -0.00041
Cs6 -0.00132 0.00133 0.00125
Cs7 -0.00011 -0.00053 0.00037
Cs8 -0.00009 -0.00038 0.00022
Hg1 0.00243 0.00070 0.00461
Pb1 0.00021 0.00544 0.00336
Pb2 -0.00269 -0.00016 0.00310
Pb3 -0.00411 0.00630 -0.01095

Br15 moved by 0.00006 0.01500 -0.00001; energy -177021.629401
Mn1 -0.00383 0.00471 -0.00294
Mn2 0.00030 0.00138 0.00073
Br1 0.00007 0.00254 -0.00478
Br2 0.00015 -0.00080 -0.00165
Br3 0.00109 -0.00027 0.00036
Br4 -0.00096 -0.00081 0.00067
Br5 0.00063 -0.00140 0.00105
Br6 0.00081 -0.00010 0.00050
Br7 -0.00099 -0.00003 -0.00011
Br8 -0.00010 -0.00028 -0.00106
Br9 -0.00541 0.00347 -0.00504
Br10 0.00078 0.00006 0.00056
Br11 -0.00309 0.00553 -0.00106
Br12 -0.00057 0.00117 0.00003
Br13 0.00193 0.00167 -0.00244
Br14 -0.00137 0.00337 -0.00042
Br15 0.01805 -0.02662 0.01450
Br16 0.00010 0.00133 0.00097
Br17 -0.00029 -0.00018 -0.00068
Br18 0.00005 -0.00003 0.00035
Br19 -0.00165 -0.00283 0.00149
Br20 0.00069 -0.00225 0.00234
Br21 -0.00144 0.00072 -0.00138
Br22 -0.00056 0.00003 -0.00040
Br23 -0.00004 -0.00349 -0.00264
Br24 -0.00001 -0.00092 -0.00036
Sr1 -0.00107 -0.00028 -0.00112
Sr2 0.00001 -0.00161 -0.00048
Cs1 -0.00022 0.00039 0.00023
Cs2 -0.00017 -0.00114 0.00031
Cs3 0.00018 0.00134 0.00017
Cs4 -0.00008 -0.00057 -0.00039
Cs5 0.00286 0.00505 0.00064
Cs6 -0.00099 0.00165 0.00085
Cs7 -0.00017 -0.00076 0.00048
Cs8 -0.00010 -0.00015 -0.00011
Hg1 0.00097 0.00068 0.00378
Pb1 0.00051 0.00332 0.00139
Pb2 -0.00216 -0.00005 0.00342
Pb3 -0.00393 0.00614 -0.00775

Br15 moved by -0.00006 -0.01500 0.00001; energy -177021.629414
Mn1 0.00452 -0.00389 0.00322
Mn2 0.00028 -0.00024 0.00120
Br1 -0.00086 -0.00275 0.00728
Br2 0.00005 -0.00035 -0.00142
Br3 0.00152 -0.00120 0.00168
Br4 -0.00087 -0.00049 0.00029
Br5 -0.00056 0.00277 0.00152
Br6 0.00032 0.00010 -0.00028
Br7 -0.00271 -0.00177 0.00242
Br8 0.00014 -0.00275 -0.00170
Br9 0.00311 -0.00210 0.00281
Br10 0.00107 -0.00010 -0.00080
Br11 0.00560 -0.00867 -0.00338
Br12 -0.00004 -0.00118 0.00013
Br13 0.00163 0.00092 -0.00064
Br14 0.00221 -0.00285 -0.00012
Br15 -0.01704 0.02599 -0.01230
Br16 -0.00013 -0.00046 0.00094
Br17 -0.00035 -0.00125 -0.00030
Br18 -0.00008 -0.00061 -0.00004
Br19 0.00256 0.00236 -0.00283
Br20 -0.00215 -0.00081 -0.00061
Br21 -0.00081 0.00094 -0.00005
Br22 -0.00041 -0.00026 -0.00057
Br23 0.00013 -0.00238 -0.00141
Br24 -0.00020 -0.00059 -0.00093
Sr1 -0.00080 0.00366 0.00161
Sr2 0.00005 0.00202 0.00035
Cs1 -0.00014 0.00025 -0.00050
Cs2 -0.00003 0.00017 -0.00006
Cs3 -0.00034 -0.00032 0.00144
Cs4 0.00066 0.00052 0.00008
Cs5 -0.00270 -0.00496 0.00006
Cs6 0.00127 -0.00174 -0.00229
Cs7 -0.00032 0.00069 -0.00058
Cs8 -0.00034 -0.00039 -0.00069
Hg1 -0.00131 0.00365 -0.00062
Pb1 0.00047 0.00252 0.00161
Pb2 0.00035 0.00218 -0.00045
Pb3 0.00622 -0.00663 0.00593

Br15 moved by 0.00004 0.00533 0.01402; energy -177021.629423
Mn1 0.00351 -0.00090 0.00461
Mn2 0.00025 -0.00042 -0.00060
Br1 -0.00092 -0.00473 0.00755
Br2 0.00007 -0.00048 -0.00093
Br3 0.00144 -0.00118 0.00170
Br4 -0.00116 -0.00052 0.00139
Br5 0.00071 0.00184 0.00300
Br6 0.00054 0.00026 0.00036
Br7 -0.00281 -0.00187 0.00258
Br8 0.00014 -0.00246 -0.00164
Br9 0.00417 -0.00278 0.00370
Br10 0.00097 0.00011 0.00006
Br11 0.00004 -0.00059 -0.00378
Br12 -0.00036 0.00016 -0.00017
Br13 0.00138 0.00049 -0.00064
Br14 -0.00052 -0.00020 -0.00248
Br15 -0.01741 0.00270 -0.02784
Br16 0.00000 0.00056 0.00073
Br17 -0.00037 -0.00098 -0.00070
Br18 -0.00013 -0.00007 0.00001
Br19 0.00207 0.00078 -0.00388
Br20 0.00357 0.00313 0.00687
Br21 -0.00086 0.00027 -0.00058
Br22 -0.00047 0.00044 -0.00044
Br23 0.00016 -0.00139 -0.00049
Br24 0.00021 -0.00055 0.00029
Sr1 -0.00090 0.00175 0.00066
Sr2 0.00004 0.00010 0.00058
Cs1 -0.00012 0.00023 -0.00091
Cs2 -0.00004 -0.00010 0.00000
Cs3 0.00051 -0.00006 -0.00020
Cs4 0.00004 -0.00028 0.00111
Cs5 0.00168 0.00269 0.00154
Cs6 -0.00198 0.00150 0.00335
Cs7 -0.00037 0.00033 -0.00003
Cs8 -0.00033 -0.00019 -0.00127
Hg1 -0.00156 0.00346 -0.00128
Pb1 0.00085 0.00037 -0.00079
Pb2 0.00070 0.00272 -0.00039
Pb3 0.00728 -0.00415 0.00896

Br15 moved by -0.00004 -0.00533 -0.01402; energy -177021.629400
Mn1 -0.00279 0.00160 -0.00439
Mn2 0.00033 0.00158 0.00252
Br1 0.00014 0.00446 -0.00505
Br2 0.00014 -0.00068 -0.00213
Br3 0.00118 -0.00029 0.00034
Br4 -0.00067 -0.00079 -0.00044
Br5 -0.00066 -0.00046 -0.00046
Br6 0.00060 -0.00027 -0.00013
Br7 -0.00088 0.00008 -0.00028
Br8 -0.00010 -0.00056 -0.00112
Br9 -0.00648 0.00416 -0.00593
Br10 0.00088 -0.00015 -0.00028
Br11 0.00233 -0.00236 -0.00063
Br12 -0.00025 -0.00017 0.00033
Br13 0.00217 0.00210 -0.00243
Br14 0.00143 0.00062 0.00196
Br15 0.01849 -0.00386 0.02967
Br16 -0.00003 0.00032 0.00118
Br17 -0.00027 -0.00046 -0.00028
Br18 0.00009 -0.00056 0.00029
Br19 -0.00116 -0.00125 0.00255
Br20 -0.00492 -0.00609 -0.00501
Br21 -0.00139 0.00138 -0.00086
Br22 -0.00050 -0.00067 -0.00053
Br23 -0.00008 -0.00447 -0.00355
Br24 -0.00041 -0.00097 -0.00158
Sr1 -0.00097 0.00162 -0.00020
Sr2 0.00002 0.00031 -0.00068
Cs1 -0.00023 0.00041 0.00064
Cs2 -0.00017 -0.00086 0.00024
Cs3 -0.00067 0.00108 0.00179
Cs4 0.00052 0.00019 -0.00140
Cs5 -0.00137 -0.00237 -0.00079
Cs6 0.00212 -0.00147 -0.00456
Cs7 -0.00012 -0.00040 -0.00007
Cs8 -0.00011 -0.00035 0.00047
Hg1 0.00123 0.00086 0.00443
Pb1 0.00013 0.00544 0.00378
Pb2 -0.00251 -0.00058 0.00336
Pb3 -0.00508 0.00387 -0.01078

Br16 moved by 0.01500 -0.00001 0.00002; energy -177021.629215
Mn1 0.00028 -0.00069 -0.00054
Mn2 0.00092 -0.00008 0.00191
Br1 -0.00058 -0.00012 0.00137
Br2 0.00005 -0.00109 -0.00198
Br3 0.00091 -0.00071 0.00082
Br4 -0.00066 -0.00033 -0.00003
Br5 -0.00002 0.00124 0.00160
Br6 -0.00012 0.00115 -0.00152
Br7 -0.00146 -0.00090 0.00087
Br8 0.00150 -0.00402 -0.00418
Br9 -0.00076 0.00052 -0.00092
Br10 0.00462 0.00030 -0.00100
Br11 0.00202 0.00094 -0.00093
Br12 0.00831 -0.00086 0.00116
Br13 0.00153 0.00118 -0.00140
Br14 0.00069 0.00233 0.00017
Br15 0.00012 -0.00036 0.00104
Br16 -0.05218 -0.02081 0.02822
Br17 -0.00027 -0.00210 -0.00218
Br18 -0.00043 -0.00041 0.00033
Br19 0.00078 0.00002 -0.00075
Br20 -0.00071 -0.00133 0.00095
Br21 -0.00084 0.00079 -0.00059
Br22 0.00104 0.00095 -0.00212
Br23 0.00008 -0.00291 -0.00209
Br24 -0.00013 -0.00061 -0.00085
Sr1 0.02672 0.01337 -0.01159
Sr2 0.00682 0.00754 -0.01223
Cs1 -0.00013 0.00032 0.00009
Cs2 0.00137 0.00133 0.00265
Cs3 -0.00016 0.00020 0.00093
Cs4 0.00000 0.00064 -0.00048
Cs5 0.00143 -0.00173 -0.00031
Cs6 0.00021 -0.00028 -0.00060
Cs7 -0.00051 0.00008 -0.00064
Cs8 -0.00030 -0.00029 -0.00004
Hg1 -0.00011 0.00339 0.00235
Pb1 -0.00033 0.00245 0.00206
Pb2 -0.00089 0.00206 0.00215
Pb3 0.00117 -0.00117 -0.00171

Br16 moved by -0.01500 0.00001 -0.00002; energy -177021.629223
Mn1 0.00028 0.00147 0.00074
Mn2 -0.00035 0.00121 0.00003
Br1 -0.00023 -0.00008 0.00107
Br2 0.00016 -0.00007 -0.00109
Br3 0.00170 -0.00075 0.00122
Br4 -0.00117 -0.00097 0.00098
Br5 0.00009 0.00015 0.00097
Br6 0.00123 -0.00117 0.00175
Br7 -0.00224 -0.00090 0.00144
Br8 -0.00144 0.00096 0.00139
Br9 -0.00152 0.00084 -0.00129
Br10 -0.00274 -0.00031 0.00071
Br11 0.00037 -0.00390 -0.00349
Br12 -0.00894 0.00082 -0.00094
Br13 0.00203 0.00141 -0.00166
Br14 0.00023 -0.00189 -0.00070
Br15 0.00070 -0.00059 0.00110
Br16 0.05063 0.02117 -0.02584
Br17 -0.00036 0.00065 0.00118
Br18 0.00038 -0.00021 -0.00004
Br19 0.00020 -0.00047 -0.00063
Br20 -0.00075 -0.00168 0.00080
Br21 -0.00140 0.00086 -0.00083
Br22 -0.00201 -0.00117 0.00115
Br23 0.00001 -0.00294 -0.00196
Br24 -0.00007 -0.00090 -0.00046
Sr1 -0.02705 -0.00927 0.01131
Sr2 -0.00683 -0.00735 0.01247
Cs1 -0.00023 0.00032 -0.00037
Cs2 -0.00158 -0.00232 -0.00247
Cs3 0.00000 0.00082 0.00069
Cs4 0.00057 -0.00075 0.00019
Cs5 -0.00110 0.00217 0.00106
Cs6 0.00010 0.00018 -0.00088
Cs7 0.00003 -0.00015 0.00054
Cs8 -0.00013 -0.00025 -0.00076
Hg1 -0.00024 0.00095 0.00080
Pb1 0.00131 0.00336 0.00094
Pb2 -0.00091 0.00009 0.00082
Pb3 0.00125 0.00068 0.00003

Br16 moved by 0.00006 0.01500 -0.00001; energy -177021.629405
Mn1 0.00039 -0.00148 -0.00073
Mn2 0.00093 -0.00052 0.00257
Br1 -0.00063 -0.00005 0.00159
Br2 0.00005 -0.00092 -0.00179
Br3 0.00146 -0.00090 0.00144
Br4 -0.00050 -0.00013 -0.00032
Br5 -0.00001 0.00189 0.00152
Br6 0.00085 0.00156 -0.00299
Br7 -0.00202 -0.00104 0.00172
Br8 -0.00098 -0.00197 -0.00022
Br9 -0.00112 0.00096 -0.00103
Br10 0.00141 0.00064 -0.00194
Br11 0.00260 0.00113 -0.00102
Br12 0.00073 -0.00181 0.00055
Br13 0.00178 0.00158 -0.00140
Br14 0.00167 0.00422 0.00001
Br15 0.00017 0.00042 0.00086
Br16 -0.02111 -0.02702 0.01816
Br17 -0.00084 -0.00154 0.00049
Br18 -0.00117 0.00047 -0.00182
Br19 0.00087 0.00087 -0.00098
Br20 -0.00071 -0.00089 0.00101
Br21 -0.00094 0.00098 -0.00001
Br22 0.00077 0.00092 -0.00211
Br23 0.00005 -0.00302 -0.00219
Br24 -0.00057 -0.00023 -0.00145
Sr1 0.00876 0.00780 -0.00390
Sr2 0.00778 0.00952 -0.01287
Cs1 -0.00016 0.00030 -0.00002
Cs2 0.00148 0.00207 0.00310
Cs3 -0.00017 -0.00020 0.00110
Cs4 0.00113 -0.00147 -0.00012
Cs5 -0.00180 0.00568 0.00100
Cs6 0.00019 -0.00065 -0.00048
Cs7 -0.00044 0.00061 -0.00064
Cs8 -0.00029 0.00001 -0.00020
Hg1 -0.00020 0.00222 0.00114
Pb1 0.00036 0.00160 0.00308
Pb2 -0.00094 0.00160 0.00064
Pb3 0.00115 -0.00321 -0.00172

Br16 moved by -0.00006 -0.01500 0.00001; energy -177021.629393
Mn1 0.00017 0.00227 0.00093
Mn2 -0.00034 0.00167 -0.00064
Br1 -0.00017 -0.00016 0.00086
Br2 0.00016 -0.00024 -0.00127
Br3 0.00116 -0.00056 0.00060
Br4 -0.00133 -0.00117 0.00127
Br5 0.00008 -0.00051 0.00104
Br6 0.00030 -0.00157 0.00317
Br7 -0.00168 -0.00076 0.00059
Br8 0.00103 -0.00104 -0.00253
Br9 -0.00116 0.00041 -0.00118
Br10 0.00042 -0.00068 0.00172
Br11 -0.00019 -0.00409 -0.00340
Br12 -0.00135 0.00182 -0.00040
Br13 0.00178 0.00102 -0.00167
Br14 -0.00080 -0.00385 -0.00052
Br15 0.00065 -0.00137 0.00129
Br16 0.02136 0.02764 -0.01651
Br17 0.00020 0.00009 -0.00149
Br18 0.00113 -0.00109 0.00213
Br19 0.00011 -0.00131 -0.00040
Br20 -0.00075 -0.00213 0.00075
Br21 -0.00131 0.00066 -0.00140
Br22 -0.00174 -0.00115 0.00113
Br23 0.00004 -0.00284 -0.00185
Br24 0.00036 -0.00128 0.00015
Sr1 -0.01050 -0.00448 0.00431
Sr2 -0.00793 -0.00914 0.01313
Cs1 -0.00020 0.00033 -0.00025
Cs2 -0.00174 -0.00306 -0.00294
Cs3 0.00000 0.00123 0.00053
Cs4 -0.00058 0.00135 -0.00017
Cs5 0.00198 -0.00493 -0.00019
Cs6 0.00012 0.00055 -0.00101
Cs7 -0.00004 -0.00067 0.00055
Cs8 -0.00015 -0.00055 -0.00060
Hg1 -0.00014 0.00210 0.00200
Pb1 0.00062 0.00421 -0.00009
Pb2 -0.00087 0.00055 0.00232
Pb3 0.00126 0.00272 0.00006

Br16 moved by 0.00004 0.00533 0.01402; energy -177021.629375
Mn1 0.00038 -0.00003 0.00013
Mn2 -0.00024 0.00153 -0.00041
Br1 -0.00049 0.00002 0.00148
Br2 0.00014 -0.00001 -0.00044
Br3 0.00157 -0.00064 0.00198
Br4 -0.00134 -0.00113 0.00123
Br5 0.00008 0.00040 0.00108
Br6 0.00029 -0.00220 0.00206
Br7 -0.00220 -0.00078 0.00248
Br8 -0.00206 0.00070 0.00142
Br9 -0.00131 0.00137 -0.00129
Br10 0.00087 -0.00119 0.00081
Br11 0.00199 -0.00057 -0.00270
Br12 -0.00116 -0.00021 -0.00148
Br13 0.00196 0.00177 -0.00167
Br14 0.00078 0.00007 -0.00148
Br15 0.00022 -0.00014 0.00076
Br16 0.01804 0.00707 -0.03648
Br17 -0.00162 0.00187 0.00376
Br18 0.00121 -0.00187 0.00178
Br19 0.00075 0.00021 -0.00105
Br20 -0.00072 -0.00165 0.00081
Br21 -0.00107 0.00094 -0.00043
Br22 -0.00189 -0.00131 0.00136
Br23 0.00003 -0.00262 -0.00154
Br24 0.00035 -0.00130 0.00013
Sr1 -0.00660 -0.00011 0.00479
Sr2 -0.00998 -0.00908 0.01772
Cs1 -0.00021 0.00018 -0.00079
Cs2 0.00282 0.00301 0.00680
Cs3 -0.00001 0.00069 0.00089
Cs4 0.00054 -0.00034 0.00081
Cs5 -0.00094 0.00286 0.00184
Cs6 0.00014 0.00014 -0.00079
Cs7 -0.00083 -0.00053 -0.00126
Cs8 -0.00016 -0.00013 -0.00115
Hg1 -0.00032 0.00052 0.00011
Pb1 0.00066 0.00398 -0.00035
Pb2 -0.00089 -0.00080 -0.00120
Pb3 0.00117 -0.00074 0.00026

Br16 moved by -0.00004 -0.00533 -0.01402; energy -177021.629343
Mn1 0.00018 0.00083 0.00008
Mn2 0.00083 -0.00039 0.00232
Br1 -0.00030 -0.00023 0.00095
Br2 0.00006 -0.00114 -0.00262
Br3 0.00105 -0.00083 0.00006
Br4 -0.00049 -0.00018 -0.00027
Br5 -0.00001 0.00098 0.00149
Br6 0.00085 0.00221 -0.00185
Br7 -0.00150 -0.00102 -0.00018
Br8 0.00215 -0.00375 -0.00421
Br9 -0.00097 -0.00002 -0.00091
Br10 0.00095 0.00114 -0.00102
Br11 0.00040 -0.00243 -0.00175
Br12 0.00054 0.00020 0.00162
Br13 0.00161 0.00081 -0.00140
Br14 0.00013 0.00037 0.00095
Br15 0.00060 -0.00081 0.00138
Br16 -0.01742 -0.00563 0.03833
Br17 0.00094 -0.00328 -0.00466
Br18 -0.00125 0.00123 -0.00147
Br19 0.00022 -0.00066 -0.00032
Br20 -0.00074 -0.00137 0.00094
Br21 -0.00118 0.00071 -0.00100
Br22 0.00092 0.00108 -0.00232
Br23 0.00006 -0.00324 -0.00251
Br24 -0.00055 -0.00022 -0.00142
Sr1 0.00468 0.00350 -0.00425
Sr2 0.00968 0.00904 -0.01746
Cs1 -0.00014 0.00047 0.00052
Cs2 -0.00325 -0.00421 -0.00696
Cs3 -0.00015 0.00034 0.00073
Cs4 0.00001 0.00022 -0.00111
Cs5 0.00124 -0.00239 -0.00110
Cs6 0.00017 -0.00024 -0.00069
Cs7 0.00034 0.00046 0.00116
Cs8 -0.00028 -0.00041 0.00035
Hg1 -0.00002 0.00382 0.00303
Pb1 0.00032 0.00184 0.00334
Pb2 -0.00092 0.00291 0.00418
Pb3 0.00125 0.00025 -0.00195

Br17 moved by 0.01500 -0.00001 0.00002; energy -177021.629542
Mn1 -0.00034 0.00032 0.00018
Mn2 0.00031 0.00060 0.00097
Br1 -0.00007 0.00128 0.00194
Br2 0.00020 -0.00073 -0.00166
Br3 0.00172 -0.00006 0.00243
Br4 -0.00091 -0.00064 0.00045
Br5 0.00004 0.00070 0.00131
Br6 0.00060 0.00001 0.00012
Br7 -0.00141 -0.00174 0.00005
Br8 0.00022 -0.00145 -0.00128
Br9 -0.00118 0.00072 -0.00114
Br10 0.00090 -0.00005 -0.00009
Br11 0.00137 -0.00150 -0.00227
Br12 0.00092 0.00089 0.00160
Br13 0.00174 0.00123 -0.00146
Br14 0.00047 0.00036 -0.00016
Br15 0.00035 -0.00044 0.00101
Br16 0.00002 -0.00008 -0.00021
Br17 -0.00808 -0.00092 -0.00136
Br18 0.00102 -0.00209 0.00014
Br19 0.00049 -0.00021 -0.00064
Br20 -0.00051 -0.00157 0.00083
Br21 -0.00077 -0.00091 -0.00109
Br22 -0.00014 0.00113 -0.00070
Br23 0.00014 -0.00293 -0.00199
Br24 0.00007 -0.00083 -0.00056
Sr1 -0.00154 0.00197 0.00000
Sr2 0.00071 0.00169 0.00081
Cs1 0.00033 0.00036 -0.00009
Cs2 0.00007 -0.00047 0.00013
Cs3 -0.00009 0.00052 0.00081
Cs4 0.00014 -0.00014 -0.00007
Cs5 0.00076 0.00009 0.00045
Cs6 0.00033 -0.00007 -0.00074
Cs7 0.00111 -0.00004 0.00020
Cs8 -0.00037 -0.00027 -0.00046
Hg1 -0.00070 0.00214 0.00152
Pb1 -0.00036 0.00310 0.00111
Pb2 0.00107 0.00030 0.00079
Pb3 0.00130 -0.00029 -0.00089

Br17 moved by -0.01500 0.00001 -0.00002; energy -177021.629552
Mn1 0.00089 0.00046 0.00002
Mn2 0.00027 0.00056 0.00096
Br1 -0.00073 -0.00146 0.00051
Br2 0.00000 -0.00049 -0.00145
Br3 0.00089 -0.00139 -0.00037
Br4 -0.00092 -0.00067 0.00051
Br5 0.00003 0.00068 0.00126
Br6 0.00053 -0.00002 0.00009
Br7 -0.00229 -0.00005 0.00229
Br8 -0.00018 -0.00157 -0.00148
Br9 -0.00110 0.00064 -0.00107
Br10 0.00096 0.00001 -0.00014
Br11 0.00101 -0.00148 -0.00217
Br12 -0.00154 -0.00092 -0.00147
Br13 0.00182 0.00136 -0.00160
Br14 0.00043 0.00008 -0.00036
Br15 0.00047 -0.00051 0.00114
Br16 -0.00006 0.00095 0.00212
Br17 0.00731 -0.00054 0.00035
Br18 -0.00105 0.00144 0.00016
Br19 0.00048 -0.00024 -0.00074
Br20 -0.00095 -0.00145 0.00093
Br21 -0.00147 0.00259 -0.00033
Br22 -0.00083 -0.00137 -0.00027
Br23 -0.00006 -0.00292 -0.00205
Br24 -0.00026 -0.00069 -0.00073
Sr1 -0.00033 0.00141 0.00048
Sr2 -0.00063 -0.00111 -0.00082
Cs1 -0.00068 0.00028 -0.00019
Cs2 -0.00028 -0.00050 0.00012
Cs3 -0.00008 0.00052 0.00082
Cs4 0.00041 0.00003 -0.00023
Cs5 -0.00042 0.00029 0.00031
Cs6 -0.00002 -0.00003 -0.00075
Cs7 -0.00153 -0.00003 -0.00027
Cs8 -0.00007 -0.00028 -0.00034
Hg1 0.00035 0.00219 0.00162
Pb1 0.00133 0.00273 0.00187
Pb2 -0.00286 0.00169 0.00206
Pb3 0.00112 -0.00020 -0.00078

Br17 moved by 0.00006 0.01500 -0.00001; energy -177021.629115
Mn1 0.00088 -0.00115 0.00237
Mn2 0.00052 -0.00353 -0.00095
Br1 0.00195 0.00188 0.00029
Br2 0.00019 0.01043 0.00657
Br3 0.00304 -0.00260 0.00265
Br4 0.00039 0.00087 -0.00071
Br5 0.00004 0.00171 0.00160
Br6 0.00132 -0.00001 0.00118
Br7 -0.00406 -0.00308 0.00289
Br8 -0.00002 -0.00087 -0.00011
Br9 -0.00091 0.00049 -0.00081
Br10 0.00020 -0.00025 0.00096
Br11 0.00112 -0.00252 -0.00285
Br12 0.00197 -0.00042 0.00255
Br13 0.00160 0.00112 -0.00117
Br14 0.00056 0.00467 0.00246
Br15 0.00010 0.00006 0.00060
Br16 -0.00139 -0.00036 0.00402
Br17 -0.00046 -0.06452 -0.03809
Br18 -0.00341 0.00333 -0.00123
Br19 0.00071 0.00033 -0.00120
Br20 -0.00077 0.00040 0.00118
Br21 -0.00366 0.00394 -0.00231
Br22 0.00238 0.00398 -0.00251
Br23 0.00009 -0.00430 -0.00310
Br24 -0.00138 0.00069 -0.00174
Sr1 -0.00046 0.00354 -0.00188
Sr2 0.00120 0.02248 0.01278
Cs1 -0.00005 0.00043 0.00186
Cs2 -0.00019 -0.00023 -0.00130
Cs3 -0.00009 0.00032 0.00095
Cs4 0.00028 -0.00098 -0.00081
Cs5 -0.00006 0.00242 -0.00050
Cs6 0.00019 -0.00192 -0.00019
Cs7 -0.00024 0.00278 0.00092
Cs8 -0.00022 -0.00070 -0.00093
Hg1 -0.00021 0.00369 -0.00010
Pb1 -0.00067 -0.00010 0.00540
Pb2 -0.00173 0.02041 0.01319
Pb3 0.00122 -0.00245 -0.00191

Br17 moved by -0.00006 -0.01500 0.00001; energy -177021.629135
Mn1 -0.00032 0.00196 -0.00216
Mn2 0.00006 0.00465 0.00285
Br1 -0.00272 -0.00205 0.00216
Br2 0.00002 -0.01146 -0.00954
Br3 -0.00043 0.00112 -0.00063
Br4 -0.00222 -0.00217 0.00166
Br5 0.00003 -0.00033 0.00097
Br6 -0.00018 -0.00001 -0.00095
Br7 0.00035 0.00125 -0.00059
Br8 0.00006 -0.00216 -0.00265
Br9 -0.00137 0.00088 -0.00139
Br10 0.00164 0.00020 -0.00117
Br11 0.00126 -0.00048 -0.00157
Br12 -0.00258 0.00043 -0.00239
Br13 0.00196 0.00147 -0.00190
Br14 0.00034 -0.00429 -0.00302
Br15 0.00073 -0.00101 0.00155
Br16 0.00136 0.00126 -0.00209
Br17 -0.00005 0.06334 0.03717
Br18 0.00341 -0.00398 0.00153
Br19 0.00026 -0.00078 -0.00018
Br20 -0.00068 -0.00342 0.00057
Br21 0.00136 -0.00222 0.00088
Br22 -0.00338 -0.00426 0.00155
Br23 0.00000 -0.00154 -0.00095
Br24 0.00117 -0.00221 0.00045
Sr1 -0.00141 -0.00015 0.00233
Sr2 -0.00123 -0.02356 -0.01393
Cs1 -0.00031 0.00018 -0.00212
Cs2 -0.00002 -0.00073 0.00154
Cs3 -0.00008 0.00071 0.00067
Cs4 0.00028 0.00086 0.00052
Cs5 0.00040 -0.00197 0.00115
Cs6 0.00011 0.00183 -0.00129
Cs7 -0.00025 -0.00285 -0.00101
Cs8 -0.00022 0.00016 0.00012
Hg1 -0.00014 0.00063 0.00325
Pb1 0.00165 0.00591 -0.00241
Pb2 -0.00011 -0.01718 -0.00924
Pb3 0.00120 0.00198 0.00025

Br17 moved by 0.00004 0.00533 0.01402; energy -177021.629130
Mn1 0.00065 -0.00021 0.00232
Mn2 0.00054 -0.00319 -0.00181
Br1 0.00198 0.00089 -0.00101
Br2 0.00019 0.01063 0.00694
Br3 0.00388 -0.00132 0.00445
Br4 0.00010 0.00042 -0.00032
Br5 0.00003 0.00131 0.00220
Br6 0.00145 -0.00013 0.00163
Br7 -0.00447 -0.00168 0.00388
Br8 -0.00005 -0.00026 0.00060
Br9 -0.00085 0.00044 -0.00045
Br10 0.00012 -0.00023 0.00161
Br11 0.00103 -0.00278 -0.00290
Br12 0.00255 0.00074 0.00286
Br13 0.00145 0.00098 -0.00076
Br14 0.00056 0.00440 0.00227
Br15 0.00018 -0.00046 0.00076
Br16 -0.00206 0.00107 0.00586
Br17 -0.00113 -0.05870 -0.04461
Br18 -0.00249 0.00214 -0.00190
Br19 0.00054 -0.00007 -0.00096
Br20 -0.00074 -0.00059 0.00076
Br21 -0.00305 0.00176 -0.00347
Br22 0.00120 0.00170 -0.00254
Br23 0.00009 -0.00426 -0.00286
Br24 -0.00121 0.00041 -0.00138
Sr1 -0.00009 0.00323 -0.00289
Sr2 0.00107 0.01918 0.01277
Cs1 -0.00009 0.00134 0.00016
Cs2 -0.00024 -0.00061 -0.00183
Cs3 -0.00009 0.00057 0.00055
Cs4 0.00028 -0.00102 -0.00068
Cs5 0.00000 0.00141 0.00105
Cs6 0.00017 -0.00131 0.00005
Cs7 -0.00017 0.00168 0.00248
Cs8 -0.00023 -0.00086 -0.00079
Hg1 -0.00040 0.00377 -0.00101
Pb1 -0.00001 0.00112 0.00484
Pb2 -0.00197 0.02011 0.01677
Pb3 0.00126 -0.00164 -0.00267

Br17 moved by -0.00004 -0.00533 -0.01402; energy -177021.629153
Mn1 -0.00010 0.00100 -0.00212
Mn2 0.00005 0.00429 0.00372
Br1 -0.00276 -0.00111 0.00342
Br2 0.00002 -0.01165 -0.00990
Br3 -0.00121 -0.00014 -0.00234
Br4 -0.00192 -0.00171 0.00126
Br5 0.00004 0.00007 0.00037
Br6 -0.00031 0.00012 -0.00140
Br7 0.00073 -0.00012 -0.00153
Br8 0.00009 -0.00276 -0.00336
Br9 -0.00143 0.00092 -0.00176
Br10 0.00172 0.00019 -0.00183
Br11 0.00135 -0.00021 -0.00152
Br12 -0.00319 -0.00076 -0.00271
Br13 0.00212 0.00160 -0.00231
Br14 0.00034 -0.00400 -0.00282
Br15 0.00065 -0.00049 0.00139
Br16 0.00206 -0.00022 -0.00403
Br17 0.00059 0.05710 0.04340
Br18 0.00245 -0.00274 0.00222
Br19 0.00043 -0.00038 -0.00042
Br20 -0.00072 -0.00243 0.00099
Br21 0.00079 -0.00013 0.00201
Br22 -0.00215 -0.00188 0.00158
Br23 0.00000 -0.00159 -0.00120
Br24 0.00099 -0.00192 0.00007
Sr1 -0.00179 0.00014 0.00335
Sr2 -0.00108 -0.02013 -0.01352
Cs1 -0.00026 -0.00072 -0.00040
Cs2 0.00003 -0.00035 0.00208
Cs3 -0.00008 0.00046 0.00108
Cs4 0.00028 0.00091 0.00038
Cs5 0.00035 -0.00098 -0.00039
Cs6 0.00013 0.00120 -0.00153
Cs7 -0.00032 -0.00175 -0.00258
Cs8 -0.00021 0.00032 -0.00001
Hg1 0.00005 0.00058 0.00416
Pb1 0.00097 0.00467 -0.00182
Pb2 0.00011 -0.01659 -0.01297
Pb3 0.00116 0.00116 0.00100

Br18 moved by 0.01500 -0.00001 0.00002; energy -177021.629254
Mn1 0.00033 0.00126 0.00070
Mn2 -0.00168 0.00145 -0.00041
Br1 -0.00066 -0.00029 0.00121
Br2 0.00028 -0.00172 -0.00215
Br3 0.00097 -0.00055 0.00081
Br4 -0.00208 -0.00055 0.00041
Br5 0.00021 0.00166 0.00220
Br6 0.00068 -0.00031 0.00055
Br7 -0.00161 -0.00078 0.00101
Br8 -0.00005 -0.00144 -0.00113
Br9 -0.00076 0.00072 -0.00074
Br10 0.00071 -0.00062 0.00080
Br11 0.00113 -0.00182 -0.00230
Br12 0.00443 0.00021 -0.00023
Br13 0.00146 0.00132 -0.00126
Br14 0.00177 0.00292 0.00229
Br15 0.00018 -0.00041 0.00093
Br16 -0.00042 -0.00071 0.00271
Br17 0.00071 -0.00413 -0.00184
Br18 -0.04649 0.01609 -0.02332
Br19 0.00068 -0.00018 -0.00078
Br20 -0.00070 -0.00345 -0.00020
Br21 -0.00084 0.00055 -0.00072
Br22 0.00789 0.00130 -0.00234
Br23 0.00013 -0.00118 -0.00049
Br24 0.00522 -0.00389 0.00411
Sr1 -0.00011 0.00246 -0.00082
Sr2 0.02307 -0.00780 0.01181
Cs1 -0.00052 0.00013 0.00076
Cs2 -0.00022 -0.00048 -0.00037
Cs3 0.00007 0.00037 0.00029
Cs4 0.00148 -0.00169 -0.00197
Cs5 0.00006 0.00063 0.00011
Cs6 -0.00029 -0.00101 -0.00009
Cs7 0.00115 0.00233 0.00089
Cs8 -0.00006 0.00027 -0.00048
Hg1 -0.00017 0.00123 0.00095
Pb1 0.00347 -0.00267 0.00844
Pb2 -0.00080 0.00282 0.00295
Pb3 0.00131 -0.00206 -0.00229

Br18 moved by -0.01500 0.00001 -0.00002; energy -177021.629247
Mn1 0.00022 -0.00048 -0.00050
Mn2 0.00226 -0.00031 0.00233
Br1 -0.00014 0.00008 0.00123
Br2 -0.00007 0.00056 -0.00091
Br3 0.00165 -0.00091 0.00123
Br4 0.00022 -0.00076 0.00055
Br5 -0.00014 -0.00028 0.00036
Br6 0.00045 0.00029 -0.00033
Br7 -0.00210 -0.00102 0.00130
Br8 0.00009 -0.00159 -0.00163
Br9 -0.00152 0.00065 -0.00147
Br10 0.00114 0.00058 -0.00103
Br11 0.00125 -0.00117 -0.00213
Br12 -0.00506 -0.00017 0.00032
Br13 0.00210 0.00127 -0.00181
Br14 -0.00088 -0.00251 -0.00284
Br15 0.00065 -0.00054 0.00122
Br16 0.00040 0.00159 -0.00080
Br17 -0.00136 0.00271 0.00086
Br18 0.04782 -0.01712 0.02419
Br19 0.00029 -0.00027 -0.00060
Br20 -0.00077 0.00043 0.00194
Br21 -0.00141 0.00110 -0.00070
Br22 -0.00887 -0.00158 0.00145
Br23 -0.00005 -0.00467 -0.00355
Br24 -0.00542 0.00237 -0.00541
Sr1 -0.00176 0.00092 0.00130
Sr2 -0.02446 0.00877 -0.01274
Cs1 0.00015 0.00051 -0.00104
Cs2 0.00001 -0.00049 0.00061
Cs3 -0.00024 0.00066 0.00133
Cs4 -0.00092 0.00156 0.00163
Cs5 0.00029 -0.00025 0.00064
Cs6 0.00058 0.00091 -0.00139
Cs7 -0.00162 -0.00234 -0.00098
Cs8 -0.00038 -0.00081 -0.00032
Hg1 -0.00018 0.00311 0.00220
Pb1 -0.00235 0.00829 -0.00516
Pb2 -0.00101 -0.00068 0.00001
Pb3 0.00111 0.00158 0.00062

Br18 moved by 0.00006 0.01500 -0.00001; energy -177021.629412
Mn1 0.00021 -0.00167 -0.00046
Mn2 0.00183 -0.00086 0.00263
Br1 -0.00022 0.00079 0.00106
Br2 -0.00004 0.00099 -0.00083
Br3 0.00157 -0.00086 0.00154
Br4 0.00003 -0.00032 -0.00034
Br5 -0.00009 0.00020 0.00067
Br6 0.00027 0.00050 -0.00059
Br7 -0.00194 -0.00091 0.00179
Br8 0.00005 -0.00173 -0.00161
Br9 -0.00113 0.00054 -0.00081
Br10 0.00127 0.00076 -0.00127
Br11 0.00122 -0.00070 -0.00236
Br12 0.00004 0.00086 -0.00218
Br13 0.00179 0.00113 -0.00135
Br14 0.00122 -0.00065 0.00030
Br15 0.00050 -0.00018 0.00122
Br16 -0.00012 0.00121 -0.00100
Br17 -0.00210 0.00295 0.00073
Br18 0.01616 -0.02539 0.01541
Br19 0.00040 0.00000 -0.00062
Br20 -0.00185 0.00176 0.00124
Br21 -0.00145 0.00187 -0.00087
Br22 -0.00209 -0.00233 0.00105
Br23 0.00072 -0.00518 -0.00170
Br24 -0.00500 0.00247 -0.00534
Sr1 -0.00134 0.00066 0.00204
Sr2 -0.00584 0.00433 -0.00342
Cs1 0.00018 0.00107 -0.00093
Cs2 -0.00004 -0.00034 0.00041
Cs3 -0.00018 0.00072 0.00124
Cs4 -0.00082 0.00242 0.00207
Cs5 0.00023 -0.00058 0.00083
Cs6 -0.00045 -0.00124 -0.00087
Cs7 0.00143 0.00424 0.00025
Cs8 -0.00036 -0.00112 -0.00029
Hg1 -0.00016 0.00313 0.00126
Pb1 -0.00407 0.01300 -0.00786
Pb2 -0.00106 -0.00170 -0.00022
Pb3 0.00121 0.00014 -0.00086

Br18 moved by -0.00006 -0.01500 0.00001; energy -177021.629422
Mn1 0.00035 0.00246 0.00068
Mn2 -0.00125 0.00199 -0.00071
Br1 -0.00058 -0.00099 0.00138
Br2 0.00025 -0.00214 -0.00223
Br3 0.00105 -0.00060 0.00050
Br4 -0.00185 -0.00098 0.00129
Br5 0.00015 0.00119 0.00190
Br6 0.00086 -0.00051 0.00081
Br7 -0.00176 -0.00090 0.00053
Br8 -0.00001 -0.00130 -0.00115
Br9 -0.00114 0.00082 -0.00139
Br10 0.00057 -0.00080 0.00104
Br11 0.00116 -0.00229 -0.00208
Br12 -0.00062 -0.00088 0.00234
Br13 0.00177 0.00146 -0.00171
Br14 -0.00031 0.00109 -0.00083
Br15 0.00032 -0.00076 0.00092
Br16 0.00008 -0.00034 0.00290
Br17 0.00142 -0.00435 -0.00171
Br18 -0.01664 0.02466 -0.01546
Br19 0.00057 -0.00045 -0.00076
Br20 0.00043 -0.00487 0.00052
Br21 -0.00079 -0.00022 -0.00055
Br22 0.00114 0.00212 -0.00204
Br23 -0.00064 -0.00067 -0.00235
Br24 0.00480 -0.00400 0.00404
Sr1 -0.00054 0.00273 -0.00157
Sr2 0.00586 -0.00397 0.00328
Cs1 -0.00053 -0.00042 0.00065
Cs2 -0.00017 -0.00063 -0.00017
Cs3 0.00002 0.00031 0.00038
Cs4 0.00141 -0.00256 -0.00244
Cs5 0.00012 0.00097 -0.00008
Cs6 0.00075 0.00113 -0.00061
Cs7 -0.00177 -0.00399 -0.00029
Cs8 -0.00007 0.00057 -0.00052
Hg1 -0.00019 0.00121 0.00187
Pb1 0.00529 -0.00730 0.01125
Pb2 -0.00075 0.00382 0.00317
Pb3 0.00121 -0.00064 -0.00082

Br18 moved by 0.00004 0.00533 0.01402; energy -177021.629422
Mn1 0.00030 0.00040 0.00080
Mn2 -0.00117 0.00160 -0.00101
Br1 -0.00032 0.00009 0.00095
Br2 0.00022 -0.00136 -0.00183
Br3 0.00117 -0.00047 0.00116
Br4 -0.00192 -0.00128 0.00123
Br5 0.00017 0.00185 0.00254
Br6 0.00086 -0.00049 0.00086
Br7 -0.00173 -0.00071 0.00127
Br8 -0.00002 -0.00148 -0.00069
Br9 -0.00080 0.00084 0.00005
Br10 0.00058 -0.00079 0.00104
Br11 0.00117 -0.00178 -0.00242
Br12 -0.00057 -0.00181 0.00166
Br13 0.00156 0.00142 -0.00054
Br14 0.00222 0.00273 0.00224
Br15 0.00030 -0.00019 0.00092
Br16 0.00011 -0.00113 0.00259
Br17 -0.00095 -0.00073 -0.00164
Br18 -0.01661 0.00549 -0.02813
Br19 0.00047 0.00025 -0.00075
Br20 -0.00151 -0.00165 -0.00133
Br21 -0.00127 0.00109 -0.00101
Br22 0.00089 0.00057 -0.00265
Br23 0.00122 -0.00139 0.00120
Br24 0.00468 -0.00372 0.00406
Sr1 -0.00048 0.00303 -0.00135
Sr2 0.00616 -0.00143 0.00523
Cs1 0.00037 -0.00027 -0.00123
Cs2 -0.00018 -0.00043 -0.00071
Cs3 0.00004 0.00032 -0.00005
Cs4 -0.00115 0.00172 0.00369
Cs5 0.00012 0.00053 0.00038
Cs6 -0.00025 -0.00048 0.00044
Cs7 0.00100 0.00287 0.00147
Cs8 -0.00011 0.00022 -0.00044
Hg1 -0.00017 0.00089 -0.00020
Pb1 0.00512 -0.00304 0.01305
Pb2 -0.00089 0.00125 0.00214
Pb3 0.00137 -0.00253 -0.00302

Br18 moved by -0.00004 -0.00533 -0.01402; energy -177021.629420
Mn1 0.00025 0.00040 -0.00060
Mn2 0.00175 -0.00045 0.00294
Br1 -0.00048 -0.00029 0.00150
Br2 -0.00002 0.00021 -0.00124
Br3 0.00145 -0.00099 0.00088
Br4 0.00010 -0.00003 -0.00028
Br5 -0.00010 -0.00048 0.00002
Br6 0.00027 0.00047 -0.00064
Br7 -0.00197 -0.00109 0.00103
Br8 0.00006 -0.00155 -0.00208
Br9 -0.00147 0.00052 -0.00226
Br10 0.00127 0.00075 -0.00127
Br11 0.00121 -0.00121 -0.00201
Br12 -0.00001 0.00181 -0.00149
Br13 0.00200 0.00117 -0.00254
Br14 -0.00136 -0.00231 -0.00280
Br15 0.00053 -0.00076 0.00123
Br16 -0.00016 0.00202 -0.00069
Br17 0.00031 -0.00073 0.00064
Br18 0.01617 -0.00576 0.02846
Br19 0.00051 -0.00070 -0.00062
Br20 0.00006 -0.00137 0.00308
Br21 -0.00097 0.00056 -0.00041
Br22 -0.00184 -0.00079 0.00166
Br23 -0.00109 -0.00445 -0.00516
Br24 -0.00488 0.00221 -0.00536
Sr1 -0.00140 0.00035 0.00182
Sr2 -0.00615 0.00188 -0.00530
Cs1 -0.00072 0.00091 0.00096
Cs2 -0.00003 -0.00054 0.00096
Cs3 -0.00020 0.00072 0.00168
Cs4 0.00185 -0.00201 -0.00428
Cs5 0.00023 -0.00014 0.00036
Cs6 0.00056 0.00038 -0.00193
Cs7 -0.00144 -0.00285 -0.00158
Cs8 -0.00033 -0.00076 -0.00036
Hg1 -0.00018 0.00343 0.00335
Pb1 -0.00392 0.00855 -0.00986
Pb2 -0.00092 0.00089 0.00083
Pb3 0.00105 0.00206 0.00135

Br19 moved by 0.01500 -0.00001 0.00002; energy -177021.629251
Mn1 0.00615 0.00535 -0.00807
Mn2 0.00025 0.00162 0.00177
Br1 0.00055 0.00028 0.00047
Br2 0.00011 -0.00060 -0.00173
Br3 0.00018 0.00027 -0.00051
Br4 -0.00058 -0.00073 0.00008
Br5 0.00056 -0.00163 -0.00078
Br6 0.00092 -0.00003 0.00033
Br7 -0.00163 -0.00064 0.00070
Br8 0.00018 0.00010 -0.00070
Br9 -0.00106 0.00102 -0.00158
Br10 0.00066 -0.00009 0.00012
Br11 0.00308 0.00543 -0.00165
Br12 -0.00062 0.00031 0.00011
Br13 0.01098 0.00666 -0.00900
Br14 0.00075 0.00258 0.00142
Br15 0.01657 -0.00265 0.00361
Br16 0.00027 0.00082 0.00109
Br17 -0.00032 -0.00049 -0.00052
Br18 0.00018 -0.00040 0.00016
Br19 -0.04774 -0.01949 0.02607
Br20 0.00006 -0.00544 -0.00421
Br21 -0.00346 0.00125 -0.00152
Br22 -0.00068 -0.00025 -0.00042
Br23 0.00016 -0.00490 -0.00363
Br24 -0.00050 -0.00073 -0.00091
Sr1 -0.00082 0.00015 -0.00128
Sr2 0.00001 -0.00065 -0.00051
Cs1 -0.00009 0.00049 0.00053
Cs2 -0.00004 -0.00107 0.00019
Cs3 0.00122 0.00194 0.00284
Cs4 0.00116 -0.00128 -0.00099
Cs5 0.00039 0.00005 -0.00002
Cs6 -0.00010 0.00018 -0.00113
Cs7 -0.00024 -0.00037 0.00049
Cs8 -0.00022 -0.00050 0.00003
Hg1 -0.00208 0.00030 0.00514
Pb1 0.00057 0.00520 0.00310
Pb2 -0.00072 -0.00022 0.00335
Pb3 0.01592 0.00818 -0.01247

Br19 moved by -0.01500 0.00001 -0.00002; energy -177021.629238
Mn1 -0.00602 -0.00495 0.00901
Mn2 0.00033 -0.00047 0.00016
Br1 -0.00134 -0.00049 0.00196
Br2 0.00009 -0.00055 -0.00133
Br3 0.00241 -0.00171 0.00252
Br4 -0.00126 -0.00058 0.00087
Br5 -0.00049 0.00298 0.00331
Br6 0.00022 0.00002 -0.00011
Br7 -0.00207 -0.00115 0.00161
Br8 -0.00014 -0.00311 -0.00205
Br9 -0.00124 0.00033 -0.00062
Br10 0.00119 0.00005 -0.00034
Br11 -0.00068 -0.00844 -0.00278
Br12 0.00001 -0.00031 0.00005
Br13 -0.00727 -0.00399 0.00581
Br14 0.00015 -0.00212 -0.00192
Br15 -0.01601 0.00168 -0.00140
Br16 -0.00030 0.00006 0.00082
Br17 -0.00033 -0.00095 -0.00047
Br18 -0.00021 -0.00023 0.00014
Br19 0.04830 0.01887 -0.02736
Br20 -0.00148 0.00241 0.00595
Br21 0.00116 0.00045 0.00001
Br22 -0.00029 0.00002 -0.00055
Br23 -0.00007 -0.00098 -0.00044
Br24 0.00029 -0.00079 -0.00038
Sr1 -0.00106 0.00321 0.00174
Sr2 0.00005 0.00105 0.00039
Cs1 -0.00026 0.00015 -0.00080
Cs2 -0.00016 0.00010 0.00006
Cs3 -0.00141 -0.00093 -0.00131
Cs4 -0.00062 0.00124 0.00069
Cs5 0.00000 0.00029 0.00076
Cs6 0.00042 -0.00027 -0.00035
Cs7 -0.00025 0.00030 -0.00059
Cs8 -0.00022 -0.00004 -0.00083
Hg1 0.00169 0.00400 -0.00194
Pb1 0.00041 0.00064 -0.00009
Pb2 -0.00106 0.00234 -0.00035
Pb3 -0.01251 -0.00816 0.01015

Br19 moved by 0.00006 0.01500 -0.00001; energy -177021.629400
Mn1 0.00533 0.00606 -0.00685
Mn2 0.00018 0.00119 0.00082
Br1 0.00009 -0.00015 0.00076
Br2 0.00009 -0.00074 -0.00170
Br3 0.00020 0.00020 -0.00034
Br4 -0.00104 -0.00079 0.00074
Br5 -0.00082 -0.00109 0.00134
Br6 0.00076 0.00002 0.00043
Br7 -0.00153 -0.00046 0.00047
Br8 0.00009 -0.00034 -0.00121
Br9 -0.00032 0.00174 -0.00296
Br10 0.00076 0.00009 0.00032
Br11 0.00551 0.00758 -0.00249
Br12 -0.00046 0.00097 0.00005
Br13 0.00600 0.00392 -0.00550
Br14 0.00183 0.00222 0.00010
Br15 0.00345 -0.00309 0.00316
Br16 0.00023 0.00153 0.00101
Br17 -0.00031 -0.00016 -0.00054
Br18 0.00003 -0.00009 0.00058
Br19 -0.01882 -0.02697 0.01555
Br20 -0.00163 -0.00245 0.00236
Br21 -0.00394 0.00336 -0.00653
Br22 -0.00054 -0.00008 -0.00035
Br23 0.00007 -0.00353 -0.00261
Br24 -0.00004 -0.00092 -0.00047
Sr1 -0.00082 -0.00048 -0.00113
Sr2 0.00007 -0.00139 -0.00052
Cs1 -0.00018 0.00049 0.00025
Cs2 -0.00011 -0.00117 0.00032
Cs3 0.00081 0.00196 0.00224
Cs4 -0.00162 0.00420 -0.00044
Cs5 0.00037 0.00001 0.00007
Cs6 0.00002 0.00062 -0.00121
Cs7 -0.00027 -0.00067 0.00050
Cs8 -0.00027 -0.00026 -0.00019
Hg1 -0.00079 0.00063 0.00409
Pb1 0.00046 0.00347 0.00129
Pb2 0.00019 -0.00039 0.00366
Pb3 0.00694 0.00494 -0.00509

Br19 moved by -0.00006 -0.01500 0.00001; energy -177021.629407
Mn1 -0.00498 -0.00525 0.00730
Mn2 0.00040 -0.00005 0.00111
Br1 -0.00088 -0.00006 0.00168
Br2 0.00012 -0.00042 -0.00136
Br3 0.00241 -0.00166 0.00238
Br4 -0.00080 -0.00052 0.00022
Br5 0.00088 0.00247 0.00123
Br6 0.00037 -0.00003 -0.00022
Br7 -0.00217 -0.00135 0.00184
Br8 -0.00005 -0.00268 -0.00155
Br9 -0.00194 -0.00036 0.00072
Br10 0.00109 -0.00012 -0.00055
Br11 -0.00326 -0.01079 -0.00191
Br12 -0.00015 -0.00098 0.00011
Br13 -0.00243 -0.00133 0.00242
Br14 -0.00088 -0.00174 -0.00064
Br15 -0.00257 0.00214 -0.00101
Br16 -0.00027 -0.00065 0.00090
Br17 -0.00034 -0.00128 -0.00045
Br18 -0.00006 -0.00054 -0.00026
Br19 0.02002 0.02645 -0.01713
Br20 0.00018 -0.00061 -0.00063
Br21 0.00171 -0.00171 0.00515
Br22 -0.00043 -0.00015 -0.00062
Br23 0.00002 -0.00233 -0.00145
Br24 -0.00016 -0.00060 -0.00083
Sr1 -0.00106 0.00386 0.00161
Sr2 -0.00002 0.00179 0.00040
Cs1 -0.00018 0.00016 -0.00053
Cs2 -0.00010 0.00021 -0.00007
Cs3 -0.00098 -0.00092 -0.00064
Cs4 0.00203 -0.00403 0.00015
Cs5 0.00003 0.00030 0.00068
Cs6 0.00029 -0.00072 -0.00027
Cs7 -0.00021 0.00060 -0.00060
Cs8 -0.00017 -0.00028 -0.00062
Hg1 0.00044 0.00370 -0.00094
Pb1 0.00052 0.00236 0.00171
Pb2 -0.00200 0.00252 -0.00068
Pb3 -0.00443 -0.00544 0.00334

Br19 moved by 0.00004 0.00533 0.01402; energy -177021.629360
Mn1 -0.00796 -0.00536 0.01249
Mn2 0.00017 -0.00059 -0.00035
Br1 -0.00087 -0.00042 0.00147
Br2 0.00011 -0.00018 -0.00094
Br3 0.00243 -0.00168 0.00242
Br4 -0.00132 -0.00049 0.00152
Br5 -0.00133 0.00162 0.00320
Br6 0.00058 0.00049 0.00018
Br7 -0.00213 -0.00131 0.00180
Br8 -0.00003 -0.00222 -0.00160
Br9 -0.00191 -0.00070 0.00032
Br10 0.00100 0.00021 -0.00011
Br11 0.00174 -0.00179 -0.00420
Br12 -0.00030 0.00005 -0.00012
Br13 -0.00261 -0.00172 0.00239
Br14 0.00162 0.00005 -0.00200
Br15 -0.00370 0.00063 -0.00217
Br16 0.00002 0.00056 0.00071
Br17 -0.00027 -0.00100 -0.00060
Br18 -0.00008 -0.00017 0.00021
Br19 0.01889 0.00562 -0.03621
Br20 -0.00379 0.00388 0.00932
Br21 0.00223 -0.00371 0.00555
Br22 -0.00035 0.00013 -0.00039
Br23 -0.00002 -0.00160 -0.00043
Br24 0.00014 -0.00062 0.00019
Sr1 -0.00100 0.00171 0.00103
Sr2 0.00013 0.00019 0.00025
Cs1 -0.00020 0.00037 -0.00091
Cs2 -0.00010 -0.00016 0.00008
Cs3 0.00261 0.00196 0.00636
Cs4 -0.00044 0.00146 0.00103
Cs5 0.00021 0.00027 0.00143
Cs6 -0.00046 -0.00063 -0.00176
Cs7 -0.00016 0.00026 -0.00016
Cs8 -0.00017 -0.00023 -0.00114
Hg1 0.00049 0.00356 -0.00114
Pb1 0.00035 0.00026 -0.00116
Pb2 -0.00221 0.00255 -0.00095
Pb3 -0.00132 -0.00127 0.00438

Br19 moved by -0.00004 -0.00533 -0.01402; energy -177021.629382
Mn1 0.00804 0.00574 -0.01192
Mn2 0.00041 0.00174 0.00227
Br1 0.00008 0.00022 0.00096
Br2 0.00009 -0.00098 -0.00213
Br3 0.00018 0.00022 -0.00038
Br4 -0.00051 -0.00082 -0.00057
Br5 0.00145 -0.00023 -0.00067
Br6 0.00055 -0.00051 0.00005
Br7 -0.00157 -0.00049 0.00051
Br8 0.00008 -0.00081 -0.00115
Br9 -0.00035 0.00209 -0.00254
Br10 0.00085 -0.00025 -0.00011
Br11 0.00066 -0.00116 -0.00023
Br12 -0.00031 -0.00006 0.00028
Br13 0.00615 0.00430 -0.00544
Br14 -0.00073 0.00039 0.00148
Br15 0.00455 -0.00159 0.00430
Br16 -0.00005 0.00032 0.00120
Br17 -0.00037 -0.00045 -0.00039
Br18 0.00005 -0.00046 0.00009
Br19 -0.01729 -0.00568 0.03464
Br20 0.00224 -0.00681 -0.00737
Br21 -0.00445 0.00529 -0.00691
Br22 -0.00061 -0.00035 -0.00058
Br23 0.00011 -0.00424 -0.00360
Br24 -0.00034 -0.00090 -0.00149
Sr1 -0.00087 0.00167 -0.00057
Sr2 -0.00007 0.00021 -0.00035
Cs1 -0.00015 0.00026 0.00063
Cs2 -0.00011 -0.00080 0.00016
Cs3 -0.00296 -0.00103 -0.00507
Cs4 0.00097 -0.00154 -0.00134
Cs5 0.00014 0.00011 -0.00068
Cs6 0.00077 0.00054 0.00028
Cs7 -0.00032 -0.00033 0.00007
Cs8 -0.00027 -0.00031 0.00033
Hg1 -0.00083 0.00077 0.00427
Pb1 0.00062 0.00552 0.00415
Pb2 0.00039 -0.00042 0.00392
Pb3 0.00377 0.00080 -0.00608

Br20 moved by 0.01500 -0.00001 0.00002; energy -177021.629499
Mn1 0.00233 0.00141 0.00068
Mn2 -0.00006 0.00051 0.00093
Br1 0.00141 0.00401 0.00020
Br2 0.00020 -0.00059 -0.00151
Br3 0.00153 -0.00081 0.00110
Br4 -0.00087 -0.00119 0.00019
Br5 0.00021 0.00072 0.00132
Br6 0.00055 0.00001 0.00010
Br7 -0.00173 -0.00083 0.00107
Br8 0.00004 -0.00156 -0.00139
Br9 -0.00090 0.00059 -0.00092
Br10 0.00092 -0.00006 -0.00008
Br11 0.00106 -0.00146 -0.00218
Br12 -0.00035 0.00002 0.00006
Br13 0.00181 0.00130 -0.00154
Br14 0.00064 0.00014 -0.00041
Br15 0.00354 0.00092 0.00504
Br16 0.00001 0.00046 0.00096
Br17 -0.00010 -0.00077 -0.00049
Br18 0.00002 -0.00145 -0.00026
Br19 0.00125 -0.00114 -0.00356
Br20 -0.01339 -0.00192 0.00024
Br21 0.00151 -0.00356 -0.00033
Br22 -0.00036 0.00095 0.00021
Br23 0.00011 -0.00286 -0.00200
Br24 -0.00011 -0.00029 -0.00009
Sr1 -0.00091 0.00170 0.00021
Sr2 -0.00042 0.00010 0.00011
Cs1 -0.00027 0.00031 -0.00022
Cs2 -0.00010 -0.00047 0.00013
Cs3 0.00009 0.00050 0.00079
Cs4 0.00083 -0.00017 -0.00001
Cs5 -0.00006 0.00012 0.00046
Cs6 0.00162 -0.00001 -0.00062
Cs7 -0.00004 -0.00005 -0.00005
Cs8 0.00030 -0.00019 -0.00038
Hg1 -0.00029 0.00217 0.00150
Pb1 0.00258 0.00198 0.00078
Pb2 -0.00250 0.00120 0.00114
Pb3 -0.00011 0.00025 -0.00121

Br20 moved by -0.01500 0.00001 -0.00002; energy -177021.629521
Mn1 -0.00176 -0.00053 -0.00042
Mn2 0.00065 0.00064 0.00099
Br1 -0.00219 -0.00424 0.00223
Br2 0.00001 -0.00058 -0.00155
Br3 0.00108 -0.00065 0.00094
Br4 -0.00097 -0.00011 0.00078
Br5 -0.00014 0.00066 0.00125
Br6 0.00059 -0.00002 0.00012
Br7 -0.00197 -0.00098 0.00124
Br8 0.00001 -0.00147 -0.00137
Br9 -0.00138 0.00078 -0.00129
Br10 0.00093 0.00001 -0.00015
Br11 0.00133 -0.00152 -0.00225
Br12 -0.00026 -0.00003 0.00010
Br13 0.00176 0.00129 -0.00153
Br14 0.00026 0.00029 -0.00012
Br15 -0.00273 -0.00190 -0.00295
Br16 -0.00004 0.00042 0.00095
Br17 -0.00054 -0.00067 -0.00050
Br18 -0.00005 0.00083 0.00056
Br19 -0.00029 0.00068 0.00219
Br20 0.01186 -0.00096 0.00156
Br21 -0.00376 0.00515 -0.00110
Br22 -0.00061 -0.00116 -0.00117
Br23 -0.00002 -0.00300 -0.00206
Br24 -0.00010 -0.00123 -0.00120
Sr1 -0.00096 0.00168 0.00026
Sr2 0.00047 0.00030 -0.00022
Cs1 -0.00009 0.00032 -0.00006
Cs2 -0.00011 -0.00050 0.00012
Cs3 -0.00025 0.00053 0.00083
Cs4 -0.00027 0.00006 -0.00027
Cs5 0.00041 0.00026 0.00028
Cs6 -0.00127 -0.00009 -0.00083
Cs7 -0.00044 -0.00002 -0.00004
Cs8 -0.00074 -0.00035 -0.00042
Hg1 -0.00006 0.00217 0.00165
Pb1 -0.00158 0.00372 0.00212
Pb2 0.00068 0.00094 0.00183
Pb3 0.00254 -0.00074 -0.00047

Br20 moved by 0.00006 0.01500 -0.00001; energy -177021.629227
Mn1 0.00064 0.00955 0.00412
Mn2 -0.00011 0.00204 -0.00077
Br1 0.00701 0.00930 -0.00304
Br2 0.00018 -0.00200 -0.00245
Br3 -0.00063 0.00124 -0.00077
Br4 -0.00331 -0.00261 0.00213
Br5 -0.00001 0.00116 0.00236
Br6 0.00080 -0.00026 0.00045
Br7 0.00016 0.00105 -0.00064
Br8 0.00002 -0.00204 -0.00214
Br9 0.00052 -0.00005 0.00070
Br10 0.00079 -0.00020 0.00039
Br11 0.00122 -0.00001 -0.00112
Br12 -0.00052 0.00069 -0.00037
Br13 0.00024 0.00057 0.00005
Br14 0.00044 -0.00080 -0.00100
Br15 0.00566 -0.00119 0.00628
Br16 0.00016 0.00106 0.00057
Br17 -0.00038 0.00119 -0.00023
Br18 -0.00197 0.00304 -0.00125
Br19 -0.00344 -0.00111 0.00537
Br20 -0.00120 -0.04867 -0.02077
Br21 -0.00891 0.00880 -0.00308
Br22 0.00194 0.00161 -0.00118
Br23 0.00008 0.00894 0.00582
Br24 0.00166 -0.00279 0.00115
Sr1 -0.00089 0.00077 -0.00006
Sr2 0.00071 -0.00157 0.00176
Cs1 -0.00018 -0.00036 -0.00075
Cs2 -0.00010 -0.00061 0.00031
Cs3 -0.00013 0.00058 -0.00064
Cs4 0.00006 0.00201 -0.00072
Cs5 0.00023 -0.00072 -0.00048
Cs6 0.00007 0.00275 0.00012
Cs7 -0.00026 -0.00199 0.00031
Cs8 -0.00007 0.00029 0.00104
Hg1 -0.00020 -0.00208 -0.00050
Pb1 -0.00005 0.01119 0.00613
Pb2 -0.00199 -0.00208 0.00706
Pb3 0.00175 0.00328 -0.00415

Br20 moved by -0.00006 -0.01500 0.00001; energy -177021.629269
Mn1 -0.00016 -0.01005 -0.00482
Mn2 0.00069 -0.00090 0.00270
Br1 -0.00796 -0.00970 0.00555
Br2 0.00003 0.00086 -0.00061
Br3 0.00323 -0.00270 0.00280
Br4 0.00146 0.00128 -0.00119
Br5 0.00008 0.00021 0.00021
Br6 0.00033 0.00025 -0.00023
Br7 -0.00385 -0.00284 0.00295
Br8 0.00002 -0.00099 -0.00062
Br9 -0.00278 0.00140 -0.00289
Br10 0.00106 0.00016 -0.00062
Br11 0.00117 -0.00296 -0.00331
Br12 -0.00009 -0.00071 0.00053
Br13 0.00331 0.00200 -0.00310
Br14 0.00046 0.00122 0.00048
Br15 -0.00484 0.00027 -0.00413
Br16 -0.00019 -0.00018 0.00134
Br17 -0.00026 -0.00264 -0.00075
Br18 0.00190 -0.00359 0.00155
Br19 0.00441 0.00069 -0.00673
Br20 -0.00014 0.04636 0.02275
Br21 0.00682 -0.00730 0.00167
Br22 -0.00288 -0.00182 0.00022
Br23 0.00001 -0.01468 -0.00979
Br24 -0.00186 0.00124 -0.00245
Sr1 -0.00098 0.00260 0.00054
Sr2 -0.00064 0.00199 -0.00186
Cs1 -0.00018 0.00100 0.00047
Cs2 -0.00011 -0.00036 -0.00006
Cs3 -0.00003 0.00045 0.00225
Cs4 0.00049 -0.00206 0.00033
Cs5 0.00012 0.00109 0.00123
Cs6 0.00023 -0.00285 -0.00159
Cs7 -0.00023 0.00192 -0.00040
Cs8 -0.00037 -0.00087 -0.00181
Hg1 -0.00015 0.00638 0.00359
Pb1 0.00100 -0.00466 -0.00251
Pb2 0.00020 0.00420 -0.00412
Pb3 0.00067 -0.00375 0.00245

Br20 moved by 0.00004 0.00533 0.01402; energy -177021.629278
Mn1 0.00054 0.00582 0.00582
Mn2 -0.00031 0.00170 -0.00168
Br1 0.00346 0.00373 -0.00261
Br2 0.00020 -0.00191 -0.00222
Br3 -0.00044 0.00089 -0.00034
Br4 -0.00333 -0.00182 0.00243
Br5 -0.00002 0.00194 0.00319
Br6 0.00080 -0.00017 0.00082
Br7 -0.00026 0.00051 -0.00008
Br8 0.00001 -0.00246 -0.00149
Br9 0.00085 -0.00031 0.00144
Br10 0.00071 -0.00025 0.00072
Br11 0.00124 0.00008 -0.00136
Br12 -0.00056 0.00017 -0.00035
Br13 -0.00009 0.00037 0.00092
Br14 0.00036 -0.00079 -0.00085
Br15 0.00804 0.00061 0.00829
Br16 0.00012 0.00078 0.00071
Br17 -0.00039 0.00024 -0.00062
Br18 -0.00171 0.00119 -0.00271
Br19 -0.00561 0.00085 0.00918
Br20 -0.00148 -0.03866 -0.03211
Br21 -0.00621 0.00539 -0.00397
Br22 0.00221 0.00112 -0.00228
Br23 0.00006 0.00968 0.00651
Br24 0.00182 -0.00178 0.00204
Sr1 -0.00091 0.00120 -0.00061
Sr2 0.00053 -0.00055 0.00202
Cs1 -0.00018 -0.00040 -0.00080
Cs2 -0.00011 -0.00035 -0.00013
Cs3 -0.00016 0.00021 -0.00119
Cs4 0.00021 0.00067 0.00137
Cs5 0.00024 -0.00094 -0.00016
Cs6 0.00014 0.00174 0.00168
Cs7 -0.00028 -0.00135 0.00056
Cs8 -0.00006 0.00107 -0.00035
Hg1 -0.00015 -0.00165 -0.00186
Pb1 -0.00020 0.01085 0.01013
Pb2 -0.00128 -0.00083 0.00588
Pb3 0.00218 0.00343 -0.00592

Br20 moved by -0.00004 -0.00533 -0.01402; energy -177021.629269
Mn1 -0.00005 -0.00625 -0.00626
Mn2 0.00089 -0.00054 0.00360
Br1 -0.00422 -0.00386 0.00505
Br2 0.00000 0.00075 -0.00086
Br3 0.00303 -0.00232 0.00235
Br4 0.00147 0.00050 -0.00147
Br5 0.00009 -0.00056 -0.00063
Br6 0.00033 0.00015 -0.00060
Br7 -0.00341 -0.00228 0.00237
Br8 0.00003 -0.00057 -0.00127
Br9 -0.00311 0.00167 -0.00362
Br10 0.00114 0.00021 -0.00095
Br11 0.00115 -0.00306 -0.00306
Br12 -0.00005 -0.00018 0.00051
Br13 0.00365 0.00221 -0.00396
Br14 0.00054 0.00123 0.00034
Br15 -0.00734 -0.00160 -0.00624
Br16 -0.00015 0.00010 0.00120
Br17 -0.00025 -0.00168 -0.00037
Br18 0.00166 -0.00184 0.00297
Br19 0.00670 -0.00135 -0.01075
Br20 0.00011 0.03581 0.03406
Br21 0.00395 -0.00371 0.00257
Br22 -0.00315 -0.00135 0.00128
Br23 0.00002 -0.01536 -0.01044
Br24 -0.00200 0.00026 -0.00330
Sr1 -0.00097 0.00218 0.00107
Sr2 -0.00047 0.00096 -0.00214
Cs1 -0.00017 0.00104 0.00053
Cs2 -0.00010 -0.00062 0.00037
Cs3 0.00000 0.00082 0.00281
Cs4 0.00034 -0.00072 -0.00177
Cs5 0.00011 0.00133 0.00090
Cs6 0.00017 -0.00183 -0.00316
Cs7 -0.00021 0.00127 -0.00065
Cs8 -0.00038 -0.00162 -0.00041
Hg1 -0.00020 0.00591 0.00497
Pb1 0.00114 -0.00411 -0.00642
Pb2 -0.00054 0.00294 -0.00285
Pb3 0.00022 -0.00394 0.00422

Br21 moved by 0.01500 -0.00001 0.00002; energy -177021.629223
Mn1 0.01329 -0.00480 0.00918
Mn2 0.00025 -0.00034 0.00025
Br1 0.01568 0.00274 -0.00420
Br2 0.00010 0.00147 -0.00024
Br3 0.00927 -0.00573 0.00767
Br4 -0.00062 -0.00048 0.00043
Br5 -0.00003 0.00089 0.00154
Br6 0.00092 0.00012 0.00053
Br7 -0.00234 -0.00056 0.00057
Br8 0.00025 -0.00045 -0.00032
Br9 -0.00120 0.00042 -0.00079
Br10 0.00061 0.00010 0.00016
Br11 0.00437 0.00284 0.00339
Br12 -0.00054 0.00017 0.00000
Br13 0.00059 0.00010 0.00017
Br14 0.00039 -0.00010 -0.00040
Br15 0.00153 -0.00080 0.00148
Br16 0.00026 0.00062 0.00094
Br17 0.00002 -0.00325 -0.00160
Br18 0.00026 -0.00064 0.00011
Br19 -0.00182 -0.00305 0.00398
Br20 0.00190 -0.00936 -0.00157
Br21 -0.04951 0.01837 -0.02646
Br22 -0.00080 -0.00028 -0.00050
Br23 0.00029 -0.00513 -0.00312
Br24 -0.00047 -0.00051 -0.00081
Sr1 -0.00077 0.00000 -0.00102
Sr2 0.00006 0.00106 0.00052
Cs1 -0.00002 0.00083 -0.00029
Cs2 0.00004 -0.00056 -0.00045
Cs3 -0.00022 0.00064 0.00021
Cs4 0.00015 0.00043 -0.00056
Cs5 0.00169 -0.00124 -0.00171
Cs6 0.00204 0.00287 0.00002
Cs7 -0.00043 -0.00089 0.00073
Cs8 -0.00040 -0.00051 0.00057
Hg1 -0.00278 0.00418 -0.00105
Pb1 0.00071 0.00517 0.00365
Pb2 0.00427 -0.00532 0.01143
Pb3 0.00297 0.00095 -0.00247

Br21 moved by -0.01500 0.00001 -0.00002; energy -177021.629251
Mn1 -0.01405 0.00622 -0.00993
Mn2 0.00033 0.00148 0.00167
Br1 -0.01675 -0.00301 0.00677
Br2 0.00010 -0.00261 -0.00282
Br3 -0.00661 0.00424 -0.00559
Br4 -0.00121 -0.00082 0.00053
Br5 0.00009 0.00049 0.00103
Br6 0.00021 -0.00014 -0.00032
Br7 -0.00140 -0.00125 0.00174
Br8 -0.00020 -0.00256 -0.00243
Br9 -0.00107 0.00094 -0.00141
Br10 0.00124 -0.00014 -0.00039
Br11 -0.00201 -0.00588 -0.00790
Br12 -0.00006 -0.00018 0.00016
Br13 0.00296 0.00248 -0.00323
Br14 0.00051 0.00053 -0.00012
Br15 -0.00069 -0.00016 0.00067
Br16 -0.00030 0.00025 0.00097
Br17 -0.00067 0.00179 0.00061
Br18 -0.00030 0.00002 0.00019
Br19 0.00282 0.00259 -0.00533
Br20 -0.00336 0.00641 0.00334
Br21 0.04838 -0.01701 0.02540
Br22 -0.00017 0.00005 -0.00047
Br23 -0.00020 -0.00073 -0.00094
Br24 0.00027 -0.00101 -0.00049
Sr1 -0.00110 0.00337 0.00149
Sr2 0.00000 -0.00065 -0.00063
Cs1 -0.00034 -0.00018 0.00001
Cs2 -0.00025 -0.00041 0.00069
Cs3 0.00005 0.00039 0.00141
Cs4 0.00041 -0.00054 0.00026
Cs5 -0.00132 0.00158 0.00238
Cs6 -0.00169 -0.00286 -0.00149
Cs7 -0.00008 0.00080 -0.00082
Cs8 -0.00006 -0.00003 -0.00136
Hg1 0.00242 0.00017 0.00417
Pb1 0.00027 0.00065 -0.00065
Pb2 -0.00564 0.00716 -0.00796
Pb3 -0.00055 -0.00143 0.00078

Br21 moved by 0.00006 0.01500 -0.00001; energy -177021.629422
Mn1 -0.00385 0.00416 -0.00320
Mn2 0.00031 0.00137 0.00074
Br1 -0.00234 -0.00259 0.00328
Br2 0.00066 -0.00265 -0.00185
Br3 -0.00307 0.00221 -0.00294
Br4 -0.00102 -0.00063 0.00105
Br5 0.00008 0.00046 0.00118
Br6 0.00063 -0.00016 0.00035
Br7 -0.00163 -0.00042 0.00020
Br8 -0.00007 -0.00195 -0.00193
Br9 -0.00127 0.00112 -0.00166
Br10 0.00090 -0.00019 0.00006
Br11 0.00265 -0.00208 -0.00058
Br12 -0.00028 0.00031 0.00022
Br13 0.00256 0.00213 -0.00270
Br14 0.00048 0.00074 -0.00043
Br15 0.00019 -0.00059 0.00052
Br16 -0.00005 0.00060 0.00102
Br17 -0.00204 0.00231 -0.00064
Br18 -0.00029 0.00073 0.00004
Br19 0.00088 0.00230 -0.00648
Br20 -0.00513 0.00661 0.00269
Br21 0.01626 -0.02530 0.01239
Br22 -0.00034 0.00066 -0.00056
Br23 -0.00008 -0.00103 -0.00122
Br24 0.00014 -0.00093 -0.00031
Sr1 -0.00093 0.00191 0.00008
Sr2 0.00003 -0.00160 -0.00043
Cs1 -0.00025 -0.00033 0.00004
Cs2 -0.00014 -0.00043 0.00048
Cs3 0.00003 0.00064 0.00106
Cs4 0.00035 -0.00075 0.00034
Cs5 -0.00099 0.00192 0.00197
Cs6 0.00294 0.00490 -0.00042
Cs7 -0.00068 -0.00072 -0.00024
Cs8 0.00005 0.00056 -0.00100
Hg1 0.00097 0.00038 0.00355
Pb1 0.00025 0.00022 -0.00044
Pb2 -0.00594 0.00738 -0.00519
Pb3 -0.00001 -0.00125 0.00096

Br21 moved by -0.00006 -0.01500 0.00001; energy -177021.629399
Mn1 0.00427 -0.00341 0.00332
Mn2 0.00027 -0.00022 0.00118
Br1 0.00161 0.00241 -0.00087
Br2 -0.00046 0.00150 -0.00122
Br3 0.00570 -0.00368 0.00499
Br4 -0.00082 -0.00068 -0.00009
Br5 -0.00002 0.00092 0.00139
Br6 0.00051 0.00015 -0.00013
Br7 -0.00206 -0.00138 0.00212
Br8 0.00011 -0.00107 -0.00083
Br9 -0.00101 0.00024 -0.00055
Br10 0.00095 0.00015 -0.00029
Br11 -0.00027 -0.00088 -0.00384
Br12 -0.00034 -0.00031 -0.00007
Br13 0.00100 0.00046 -0.00036
Br14 0.00042 -0.00031 -0.00010
Br15 0.00064 -0.00037 0.00163
Br16 0.00002 0.00028 0.00089
Br17 0.00146 -0.00384 -0.00033
Br18 0.00026 -0.00136 0.00027
Br19 0.00008 -0.00275 0.00505
Br20 0.00356 -0.00947 -0.00092
Br21 -0.01871 0.02663 -0.01389
Br22 -0.00063 -0.00089 -0.00041
Br23 0.00017 -0.00482 -0.00282
Br24 -0.00034 -0.00059 -0.00098
Sr1 -0.00095 0.00146 0.00039
Sr2 0.00003 0.00201 0.00033
Cs1 -0.00011 0.00097 -0.00032
Cs2 -0.00007 -0.00054 -0.00023
Cs3 -0.00019 0.00040 0.00056
Cs4 0.00020 0.00064 -0.00063
Cs5 0.00136 -0.00154 -0.00127
Cs6 -0.00245 -0.00472 -0.00102
Cs7 0.00017 0.00060 0.00015
Cs8 -0.00049 -0.00109 0.00021
Hg1 -0.00133 0.00395 -0.00041
Pb1 0.00072 0.00559 0.00341
Pb2 0.00427 -0.00524 0.00832
Pb3 0.00243 0.00077 -0.00264

Br21 moved by 0.00004 0.00533 0.01402; energy -177021.629405
Mn1 0.00360 -0.00038 0.00504
Mn2 0.00026 -0.00047 -0.00054
Br1 0.00140 0.00091 -0.00212
Br2 0.00079 0.00056 0.00019
Br3 0.00660 -0.00428 0.00572
Br4 -0.00082 -0.00047 0.00063
Br5 0.00000 0.00081 0.00191
Br6 0.00086 0.00030 0.00112
Br7 -0.00217 -0.00171 0.00195
Br8 0.00015 -0.00067 -0.00029
Br9 -0.00092 0.00014 -0.00037
Br10 0.00073 0.00024 0.00081
Br11 0.00547 0.00225 0.00315
Br12 -0.00045 0.00037 -0.00003
Br13 0.00074 0.00024 -0.00004
Br14 0.00040 -0.00004 -0.00047
Br15 0.00076 -0.00114 0.00126
Br16 0.00008 0.00114 0.00102
Br17 -0.00130 -0.00112 -0.00273
Br18 -0.00012 -0.00009 -0.00013
Br19 -0.00011 -0.00475 0.00554
Br20 -0.00190 -0.00091 -0.00093
Br21 -0.01927 0.00408 -0.02948
Br22 -0.00045 0.00002 -0.00069
Br23 0.00017 -0.00412 -0.00247
Br24 -0.00019 -0.00043 -0.00043
Sr1 -0.00073 -0.00015 -0.00145
Sr2 0.00006 0.00007 0.00060
Cs1 -0.00012 0.00072 -0.00025
Cs2 -0.00005 -0.00058 -0.00067
Cs3 -0.00019 0.00062 -0.00008
Cs4 0.00015 0.00032 -0.00015
Cs5 -0.00188 0.00169 0.00431
Cs6 0.00166 0.00245 0.00042
Cs7 -0.00049 -0.00032 0.00127
Cs8 0.00036 -0.00085 -0.00128
Hg1 -0.00159 0.00383 -0.00102
Pb1 0.00052 0.00325 0.00223
Pb2 0.00515 -0.00303 0.01129
Pb3 0.00282 0.00147 -0.00286

Br21 moved by -0.00004 -0.00533 -0.01402; energy -177021.629414
Mn1 -0.00322 0.00127 -0.00487
Mn2 0.00032 0.00160 0.00247
Br1 -0.00213 -0.00110 0.00452
Br2 -0.00056 -0.00171 -0.00322
Br3 -0.00395 0.00280 -0.00365
Br4 -0.00101 -0.00083 0.00032
Br5 0.00007 0.00058 0.00066
Br6 0.00027 -0.00031 -0.00090
Br7 -0.00152 -0.00010 0.00036
Br8 -0.00010 -0.00236 -0.00247
Br9 -0.00136 0.00122 -0.00184
Br10 0.00111 -0.00028 -0.00104
Br11 -0.00320 -0.00530 -0.00768
Br12 -0.00016 -0.00038 0.00020
Br13 0.00282 0.00234 -0.00302
Br14 0.00050 0.00048 -0.00006
Br15 0.00007 0.00018 0.00090
Br16 -0.00012 -0.00027 0.00090
Br17 0.00065 -0.00031 0.00173
Br18 0.00009 -0.00054 0.00043
Br19 0.00107 0.00437 -0.00699
Br20 0.00046 -0.00216 0.00265
Br21 0.01680 -0.00223 0.02837
Br22 -0.00052 -0.00025 -0.00028
Br23 -0.00008 -0.00175 -0.00158
Br24 -0.00002 -0.00108 -0.00087
Sr1 -0.00115 0.00354 0.00192
Sr2 -0.00001 0.00033 -0.00073
Cs1 -0.00024 -0.00007 -0.00002
Cs2 -0.00015 -0.00039 0.00091
Cs3 0.00003 0.00041 0.00170
Cs4 0.00040 -0.00043 -0.00015
Cs5 0.00239 -0.00143 -0.00384
Cs6 -0.00132 -0.00249 -0.00191
Cs7 0.00000 0.00024 -0.00137
Cs8 -0.00081 0.00032 0.00051
Hg1 0.00123 0.00051 0.00416
Pb1 0.00045 0.00258 0.00078
Pb2 -0.00674 0.00497 -0.00818
Pb3 -0.00040 -0.00196 0.00117

Br22 moved by 0.01500 -0.00001 0.00002; energy -177021.629245
Mn1 0.00019 -0.00070 -0.00047
Mn2 -0.00027 -0.00139 0.00364
Br1 -0.00013 0.00016 0.00123
Br2 0.00015 0.00078 -0.00081
Br3 0.00175 -0.00085 0.00128
Br4 0.00962 0.00268 -0.00531
Br5 0.00010 -0.00054 0.00011
Br6 0.00022 0.00044 -0.00055
Br7 -0.00217 -0.00101 0.00140
Br8 0.00006 -0.00144 -0.00154
Br9 -0.00161 0.00070 -0.00136
Br10 0.00119 0.00037 -0.00071
Br11 0.00122 -0.00124 -0.00223
Br12 -0.00102 0.00007 0.00000
Br13 0.00220 0.00127 -0.00184
Br14 0.00059 -0.00174 -0.00253
Br15 0.00068 -0.00055 0.00112
Br16 0.00151 0.00168 -0.00102
Br17 0.00001 0.00214 0.00020
Br18 0.00837 -0.00194 0.00218
Br19 0.00030 -0.00028 -0.00053
Br20 -0.00060 0.00089 0.00281
Br21 -0.00143 0.00097 -0.00073
Br22 -0.04722 -0.01844 0.02326
Br23 0.00112 -0.00583 -0.00463
Br24 -0.00047 -0.00004 -0.00164
Sr1 -0.00138 0.00101 0.00115
Sr2 0.00519 0.00610 -0.00965
Cs1 0.00084 0.00233 0.00187
Cs2 -0.00004 -0.00058 0.00050
Cs3 -0.00005 0.00070 0.00140
Cs4 0.00014 0.00023 -0.00043
Cs5 0.00024 -0.00015 0.00068
Cs6 0.00091 -0.00162 -0.00179
Cs7 -0.00035 0.00023 -0.00040
Cs8 -0.00022 -0.00087 -0.00034
Hg1 -0.00016 0.00336 0.00236
Pb1 0.02019 0.01214 -0.00707
Pb2 -0.00092 -0.00053 0.00002
Pb3 0.00126 0.00149 0.00036

Br22 moved by -0.01500 0.00001 -0.00002; energy -177021.629252
Mn1 0.00037 0.00150 0.00067
Mn2 0.00087 0.00256 -0.00176
Br1 -0.00067 -0.00037 0.00122
Br2 0.00006 -0.00195 -0.00227
Br3 0.00087 -0.00061 0.00076
Br4 -0.01159 -0.00406 0.00639
Br5 -0.00003 0.00194 0.00248
Br6 0.00092 -0.00046 0.00078
Br7 -0.00152 -0.00079 0.00091
Br8 -0.00002 -0.00159 -0.00122
Br9 -0.00066 0.00066 -0.00084
Br10 0.00066 -0.00042 0.00049
Br11 0.00116 -0.00175 -0.00220
Br12 0.00042 -0.00009 0.00018
Br13 0.00136 0.00132 -0.00123
Br14 0.00030 0.00219 0.00202
Br15 0.00014 -0.00040 0.00103
Br16 -0.00154 -0.00081 0.00294
Br17 -0.00067 -0.00360 -0.00119
Br18 -0.00839 0.00134 -0.00194
Br19 0.00068 -0.00017 -0.00085
Br20 -0.00085 -0.00394 -0.00109
Br21 -0.00081 0.00067 -0.00069
Br22 0.04771 0.01870 -0.02468
Br23 -0.00104 0.00002 0.00063
Br24 0.00029 -0.00148 0.00035
Sr1 -0.00050 0.00238 -0.00069
Sr2 -0.00502 -0.00548 0.00917
Cs1 -0.00119 -0.00166 -0.00208
Cs2 -0.00017 -0.00038 -0.00026
Cs3 -0.00011 0.00033 0.00022
Cs4 0.00040 -0.00034 0.00013
Cs5 0.00011 0.00054 0.00007
Cs6 -0.00059 0.00146 0.00031
Cs7 -0.00015 -0.00028 0.00030
Cs8 -0.00022 0.00034 -0.00046
Hg1 -0.00019 0.00096 0.00078
Pb1 -0.02067 -0.00697 0.01073
Pb2 -0.00089 0.00268 0.00296
Pb3 0.00115 -0.00200 -0.00205

Br22 moved by 0.00006 0.01500 -0.00001; energy -177021.629407
Mn1 0.00038 -0.00108 -0.00054
Mn2 0.00012 -0.00086 0.00303
Br1 -0.00011 0.00088 0.00103
Br2 0.00012 0.00087 -0.00110
Br3 0.00146 -0.00055 0.00119
Br4 0.00249 0.00138 -0.00328
Br5 0.00006 0.00008 0.00074
Br6 0.00025 0.00048 -0.00062
Br7 -0.00198 -0.00073 0.00141
Br8 0.00002 -0.00158 -0.00161
Br9 -0.00117 0.00057 -0.00087
Br10 0.00119 0.00044 -0.00081
Br11 0.00120 -0.00090 -0.00218
Br12 -0.00129 0.00068 -0.00182
Br13 0.00174 0.00119 -0.00112
Br14 0.00002 -0.00085 0.00036
Br15 0.00051 -0.00033 0.00161
Br16 0.00105 0.00147 -0.00072
Br17 0.00095 0.00344 -0.00014
Br18 0.00146 -0.00256 0.00174
Br19 0.00035 -0.00018 -0.00045
Br20 0.00031 0.00020 0.00155
Br21 -0.00129 0.00160 -0.00086
Br22 -0.01943 -0.02612 0.01522
Br23 -0.00135 -0.00443 -0.00135
Br24 0.00090 0.00042 -0.00278
Sr1 -0.00100 0.00072 0.00148
Sr2 0.00681 0.00837 -0.01172
Cs1 0.00136 0.00285 0.00276
Cs2 -0.00008 -0.00052 0.00033
Cs3 -0.00009 0.00086 0.00111
Cs4 0.00017 0.00061 -0.00055
Cs5 0.00020 -0.00043 0.00071
Cs6 -0.00224 0.00582 -0.00023
Cs7 0.00068 -0.00149 -0.00012
Cs8 -0.00025 -0.00102 -0.00021
Hg1 -0.00025 0.00255 0.00142
Pb1 0.00646 0.00956 -0.00163
Pb2 -0.00094 -0.00192 0.00027
Pb3 0.00119 0.00049 -0.00126

Br22 moved by -0.00006 -0.01500 0.00001; energy -177021.629409
Mn1 0.00017 0.00186 0.00074
Mn2 0.00045 0.00199 -0.00109
Br1 -0.00069 -0.00108 0.00141
Br2 0.00008 -0.00202 -0.00196
Br3 0.00116 -0.00091 0.00085
Br4 -0.00429 -0.00268 0.00422
Br5 0.00001 0.00130 0.00182
Br6 0.00088 -0.00049 0.00083
Br7 -0.00173 -0.00108 0.00091
Br8 0.00002 -0.00145 -0.00115
Br9 -0.00111 0.00080 -0.00133
Br10 0.00066 -0.00048 0.00058
Br11 0.00118 -0.00209 -0.00226
Br12 0.00068 -0.00070 0.00197
Br13 0.00183 0.00139 -0.00195
Br14 0.00088 0.00129 -0.00088
Br15 0.00031 -0.00062 0.00053
Br16 -0.00108 -0.00059 0.00263
Br17 -0.00156 -0.00482 -0.00085
Br18 -0.00149 0.00191 -0.00143
Br19 0.00063 -0.00026 -0.00093
Br20 -0.00180 -0.00325 0.00020
Br21 -0.00095 0.00005 -0.00057
Br22 0.01816 0.02618 -0.01595
Br23 0.00143 -0.00143 -0.00269
Br24 -0.00112 -0.00195 0.00152
Sr1 -0.00087 0.00266 -0.00100
Sr2 -0.00655 -0.00793 0.01128
Cs1 -0.00168 -0.00220 -0.00296
Cs2 -0.00012 -0.00044 -0.00009
Cs3 -0.00007 0.00017 0.00052
Cs4 0.00038 -0.00073 0.00025
Cs5 0.00015 0.00082 0.00004
Cs6 0.00272 -0.00629 -0.00131
Cs7 -0.00117 0.00143 0.00002
Cs8 -0.00019 0.00048 -0.00060
Hg1 -0.00010 0.00179 0.00172
Pb1 -0.00561 -0.00371 0.00468
Pb2 -0.00087 0.00405 0.00267
Pb3 0.00123 -0.00099 -0.00042

Br22 moved by 0.00004 0.00533 0.01402; energy -177021.629358
Mn1 0.00045 0.00034 0.00028
Mn2 0.00034 0.00171 -0.00056
Br1 -0.00023 0.00023 0.00092
Br2 0.00010 -0.00108 -0.00185
Br3 0.00121 -0.00016 0.00085
Br4 -0.00277 -0.00242 0.00276
Br5 0.00003 0.00147 0.00249
Br6 0.00081 -0.00044 0.00074
Br7 -0.00172 -0.00054 0.00104
Br8 0.00002 -0.00128 -0.00089
Br9 -0.00094 0.00079 -0.00029
Br10 0.00070 -0.00041 0.00050
Br11 0.00120 -0.00175 -0.00228
Br12 0.00069 -0.00144 0.00154
Br13 0.00151 0.00145 -0.00034
Br14 -0.00082 0.00281 0.00389
Br15 0.00038 -0.00034 0.00128
Br16 -0.00117 -0.00070 0.00277
Br17 -0.00008 -0.00116 -0.00170
Br18 -0.00125 0.00034 -0.00198
Br19 0.00050 -0.00009 -0.00055
Br20 0.00029 -0.00156 -0.00041
Br21 -0.00120 0.00103 -0.00095
Br22 0.01494 0.00477 -0.03655
Br23 -0.00216 -0.00157 0.00029
Br24 -0.00102 -0.00240 0.00080
Sr1 -0.00084 0.00249 -0.00105
Sr2 -0.00843 -0.00801 0.01573
Cs1 0.00345 0.00422 0.00753
Cs2 -0.00014 -0.00058 -0.00055
Cs3 -0.00007 0.00057 0.00009
Cs4 -0.00033 -0.00063 -0.00127
Cs5 0.00016 0.00044 0.00027
Cs6 -0.00090 0.00255 0.00070
Cs7 -0.00008 -0.00017 0.00087
Cs8 -0.00019 -0.00001 -0.00031
Hg1 -0.00032 0.00092 0.00045
Pb1 -0.00238 0.00199 0.00658
Pb2 -0.00095 0.00090 0.00259
Pb3 0.00119 -0.00229 -0.00343

Br22 moved by -0.00004 -0.00533 -0.01402; energy -177021.629374
Mn1 0.00011 0.00044 -0.00008
Mn2 0.00024 -0.00058 0.00251
Br1 -0.00057 -0.00043 0.00152
Br2 0.00011 -0.00008 -0.00121
Br3 0.00141 -0.00129 0.00118
Br4 0.00100 0.00114 -0.00185
Br5 0.00004 -0.00010 0.00007
Br6 0.00032 0.00043 -0.00053
Br7 -0.00198 -0.00126 0.00127
Br8 0.00003 -0.00175 -0.00187
Br9 -0.00134 0.00058 -0.00191
Br10 0.00115 0.00037 -0.00073
Br11 0.00118 -0.00124 -0.00216
Br12 -0.00131 0.00144 -0.00139
Br13 0.00206 0.00114 -0.00272
Br14 0.00176 -0.00241 -0.00451
Br15 0.00045 -0.00061 0.00087
Br16 0.00114 0.00158 -0.00087
Br17 -0.00057 -0.00030 0.00072
Br18 0.00123 -0.00097 0.00230
Br19 0.00047 -0.00036 -0.00082
Br20 -0.00176 -0.00147 0.00217
Br21 -0.00105 0.00061 -0.00048
Br22 -0.01654 -0.00554 0.03557
Br23 0.00219 -0.00426 -0.00429
Br24 0.00080 0.00086 -0.00208
Sr1 -0.00104 0.00089 0.00153
Sr2 0.00881 0.00882 -0.01618
Cs1 -0.00358 -0.00334 -0.00740
Cs2 -0.00007 -0.00039 0.00080
Cs3 -0.00009 0.00047 0.00154
Cs4 0.00089 0.00052 0.00097
Cs5 0.00019 -0.00006 0.00048
Cs6 0.00124 -0.00272 -0.00218
Cs7 -0.00041 0.00011 -0.00096
Cs8 -0.00025 -0.00054 -0.00050
Hg1 -0.00004 0.00341 0.00270
Pb1 0.00338 0.00381 -0.00363
Pb2 -0.00086 0.00124 0.00038
Pb3 0.00123 0.00183 0.00176

Br23 moved by 0.01500 -0.00001 0.00002; energy -177021.629523
Mn1 0.00017 0.00040 0.00011
Mn2 -0.00025 0.00051 0.00122
Br1 -0.00025 -0.00004 0.00114
Br2 0.00031 -0.00051 -0.00154
Br3 0.00337 -0.00399 0.00165
Br4 -0.00021 0.00078 0.00077
Br5 0.00013 0.00066 0.00123
Br6 0.00051 0.00003 0.00004
Br7 -0.00046 0.00174 0.00050
Br8 -0.00014 -0.00151 -0.00138
Br9 0.00077 0.00124 0.00191
Br10 0.00093 -0.00003 -0.00008
Br11 0.00121 -0.00149 -0.00223
Br12 -0.00035 0.00001 0.00004
Br13 0.00316 0.00093 -0.00421
Br14 0.00063 0.00018 -0.00032
Br15 0.00063 -0.00056 0.00123
Br16 0.00002 0.00044 0.00094
Br17 -0.00022 -0.00068 -0.00046
Br18 0.00008 0.00037 0.00113
Br19 0.00061 -0.00020 -0.00077
Br20 -0.00066 -0.00147 0.00089
Br21 -0.00088 0.00070 -0.00053
Br22 0.00060 -0.00152 -0.00230
Br23 -0.01094 -0.00218 -0.00129
Br24 0.00007 -0.00174 -0.00084
Sr1 -0.00091 0.00167 0.00025
Sr2 -0.00047 -0.00004 0.00016
Cs1 0.00164 0.00029 -0.00028
Cs2 -0.00033 -0.00052 0.00017
Cs3 0.00048 0.00057 0.00071
Cs4 0.00047 -0.00007 -0.00017
Cs5 0.00018 0.00019 0.00037
Cs6 0.00004 0.00004 -0.00082
Cs7 0.00033 0.00000 -0.00004
Cs8 -0.00003 -0.00027 -0.00040
Hg1 -0.00053 0.00201 0.00138
Pb1 0.00244 0.00291 0.00156
Pb2 -0.00216 0.00115 0.00123
Pb3 0.00001 -0.00005 -0.00096

Br23 moved by -0.01500 0.00001 -0.00002; energy -177021.629521
Mn1 0.00038 0.00039 0.00009
Mn2 0.00083 0.00064 0.00071
Br1 -0.00055 -0.00017 0.00130
Br2 -0.00010 -0.00065 -0.00153
Br3 -0.00074 0.00256 0.00041
Br4 -0.00163 -0.00211 0.00019
Br5 -0.00006 0.00072 0.00134
Br6 0.00062 -0.00004 0.00018
Br7 -0.00325 -0.00353 0.00183
Br8 0.00019 -0.00150 -0.00137
Br9 -0.00307 0.00014 -0.00410
Br10 0.00092 -0.00001 -0.00015
Br11 0.00118 -0.00150 -0.00221
Br12 -0.00026 -0.00002 0.00012
Br13 0.00041 0.00168 0.00116
Br14 0.00028 0.00025 -0.00021
Br15 0.00020 -0.00039 0.00091
Br16 -0.00005 0.00043 0.00097
Br17 -0.00042 -0.00076 -0.00052
Br18 -0.00011 -0.00100 -0.00083
Br19 0.00037 -0.00025 -0.00061
Br20 -0.00079 -0.00154 0.00087
Br21 -0.00136 0.00095 -0.00089
Br22 -0.00156 0.00127 0.00130
Br23 0.01109 -0.00370 -0.00277
Br24 -0.00027 0.00021 -0.00045
Sr1 -0.00097 0.00170 0.00022
Sr2 0.00052 0.00044 -0.00027
Cs1 -0.00204 0.00035 0.00002
Cs2 0.00012 -0.00044 0.00008
Cs3 -0.00064 0.00046 0.00090
Cs4 0.00009 -0.00004 -0.00012
Cs5 0.00017 0.00018 0.00038
Cs6 0.00026 -0.00013 -0.00066
Cs7 -0.00082 -0.00007 -0.00006
Cs8 -0.00041 -0.00027 -0.00040
Hg1 0.00018 0.00218 0.00167
Pb1 -0.00147 0.00300 0.00149
Pb2 0.00035 0.00098 0.00172
Pb3 0.00241 -0.00044 -0.00072

Br23 moved by 0.00006 0.01500 -0.00001; energy -177021.629210
Mn1 0.00004 -0.00390 -0.00147
Mn2 0.00090 -0.00161 0.00329
Br1 0.00185 0.00169 -0.00050
Br2 0.00004 0.00232 -0.00051
Br3 -0.00735 0.00779 -0.00269
Br4 0.00215 0.00178 -0.00114
Br5 -0.00003 -0.00098 -0.00029
Br6 0.00049 0.00052 -0.00026
Br7 0.00448 0.00675 -0.00249
Br8 0.00000 -0.00355 -0.00257
Br9 0.00490 -0.00106 0.00543
Br10 0.00099 0.00058 -0.00061
Br11 0.00116 -0.00172 -0.00285
Br12 -0.00016 -0.00033 0.00026
Br13 -0.00261 -0.00061 0.00422
Br14 0.00049 0.00085 0.00099
Br15 0.00221 -0.00103 0.00292
Br16 0.00000 0.00035 0.00132
Br17 -0.00032 -0.00211 -0.00140
Br18 0.00173 -0.00255 0.00266
Br19 -0.00147 -0.00082 0.00094
Br20 -0.00066 0.01023 0.00973
Br21 -0.00332 0.00273 -0.00270
Br22 -0.00340 -0.00158 0.00153
Br23 0.00077 -0.04973 -0.02488
Br24 -0.00247 0.00206 -0.00278
Sr1 -0.00097 0.00136 0.00055
Sr2 -0.00046 0.00177 -0.00175
Cs1 -0.00019 0.00338 0.00086
Cs2 -0.00012 -0.00169 -0.00091
Cs3 -0.00013 0.00288 0.00041
Cs4 0.00031 -0.00025 -0.00184
Cs5 0.00017 0.00028 0.00083
Cs6 0.00018 -0.00127 -0.00149
Cs7 -0.00014 0.00168 0.00055
Cs8 -0.00029 -0.00244 -0.00038
Hg1 0.00000 0.01485 0.00972
Pb1 0.00102 0.01253 0.00483
Pb2 -0.00126 -0.00262 0.00658
Pb3 0.00149 0.00346 -0.00409

Br23 moved by -0.00006 -0.01500 0.00001; energy -177021.629298
Mn1 0.00052 0.00472 0.00171
Mn2 -0.00032 0.00275 -0.00139
Br1 -0.00264 -0.00189 0.00293
Br2 0.00017 -0.00346 -0.00254
Br3 0.00976 -0.00907 0.00465
Br4 -0.00402 -0.00311 0.00210
Br5 0.00010 0.00236 0.00285
Br6 0.00065 -0.00054 0.00048
Br7 -0.00802 -0.00839 0.00471
Br8 0.00004 0.00042 -0.00024
Br9 -0.00711 0.00237 -0.00758
Br10 0.00086 -0.00062 0.00039
Br11 0.00122 -0.00128 -0.00159
Br12 -0.00045 0.00032 -0.00010
Br13 0.00614 0.00315 -0.00726
Br14 0.00041 -0.00041 -0.00152
Br15 -0.00140 0.00009 -0.00079
Br16 -0.00003 0.00053 0.00059
Br17 -0.00032 0.00064 0.00041
Br18 -0.00176 0.00197 -0.00233
Br19 0.00245 0.00037 -0.00234
Br20 -0.00079 -0.01338 -0.00808
Br21 0.00107 -0.00108 0.00127
Br22 0.00245 0.00140 -0.00248
Br23 -0.00067 0.04375 0.02075
Br24 0.00229 -0.00362 0.00150
Sr1 -0.00091 0.00204 -0.00006
Sr2 0.00052 -0.00136 0.00163
Cs1 -0.00016 -0.00274 -0.00113
Cs2 -0.00009 0.00073 0.00115
Cs3 -0.00003 -0.00193 0.00133
Cs4 0.00024 0.00013 0.00155
Cs5 0.00018 0.00010 -0.00008
Cs6 0.00013 0.00116 0.00001
Cs7 -0.00034 -0.00167 -0.00072
Cs8 -0.00014 0.00191 -0.00043
Hg1 -0.00034 -0.00941 -0.00566
Pb1 -0.00005 -0.00775 -0.00255
Pb2 -0.00055 0.00475 -0.00358
Pb3 0.00093 -0.00396 0.00244

Br23 moved by 0.00004 0.00533 0.01402; energy -177021.629209
Mn1 -0.00002 -0.00318 -0.00251
Mn2 0.00079 -0.00066 0.00335
Br1 0.00146 0.00111 -0.00002
Br2 0.00007 0.00119 -0.00105
Br3 -0.00469 0.00461 -0.00296
Br4 0.00177 0.00072 -0.00204
Br5 -0.00004 -0.00110 -0.00024
Br6 0.00038 0.00000 -0.00026
Br7 0.00226 0.00360 -0.00242
Br8 0.00000 -0.00339 -0.00279
Br9 0.00701 0.00031 0.00767
Br10 0.00093 0.00026 -0.00046
Br11 0.00118 -0.00211 -0.00218
Br12 -0.00015 -0.00025 0.00076
Br13 -0.00468 0.00060 0.00693
Br14 0.00054 0.00153 0.00172
Br15 0.00250 -0.00126 0.00348
Br16 -0.00007 0.00025 0.00163
Br17 -0.00029 -0.00222 -0.00126
Br18 0.00201 -0.00082 0.00406
Br19 -0.00171 -0.00097 0.00168
Br20 -0.00068 0.00992 0.00969
Br21 -0.00291 0.00224 -0.00214
Br22 -0.00395 -0.00002 0.00227
Br23 0.00098 -0.04090 -0.03775
Br24 -0.00227 0.00070 -0.00357
Sr1 -0.00101 0.00187 -0.00012
Sr2 -0.00068 0.00142 -0.00266
Cs1 -0.00018 0.00231 0.00239
Cs2 -0.00012 -0.00186 -0.00050
Cs3 -0.00020 0.00056 0.00377
Cs4 0.00034 -0.00068 -0.00236
Cs5 0.00018 0.00058 0.00035
Cs6 0.00018 -0.00128 -0.00141
Cs7 -0.00015 0.00130 0.00100
Cs8 -0.00027 -0.00178 -0.00013
Hg1 -0.00008 0.01455 0.01050
Pb1 0.00099 0.01020 0.00752
Pb2 -0.00109 -0.00106 0.00563
Pb3 0.00165 0.00370 -0.00559

Br23 moved by -0.00004 -0.00533 -0.01402; energy -177021.629298
Mn1 0.00057 0.00402 0.00272
Mn2 -0.00021 0.00181 -0.00142
Br1 -0.00227 -0.00133 0.00248
Br2 0.00013 -0.00234 -0.00201
Br3 0.00724 -0.00604 0.00494
Br4 -0.00361 -0.00200 0.00303
Br5 0.00011 0.00247 0.00279
Br6 0.00076 -0.00001 0.00048
Br7 -0.00593 -0.00539 0.00469
Br8 0.00004 0.00028 -0.00004
Br9 -0.00909 0.00104 -0.00969
Br10 0.00092 -0.00030 0.00023
Br11 0.00121 -0.00089 -0.00226
Br12 -0.00047 0.00025 -0.00060
Br13 0.00809 0.00197 -0.00982
Br14 0.00036 -0.00109 -0.00224
Br15 -0.00167 0.00030 -0.00133
Br16 0.00004 0.00063 0.00028
Br17 -0.00035 0.00077 0.00028
Br18 -0.00208 0.00018 -0.00383
Br19 0.00268 0.00052 -0.00306
Br20 -0.00078 -0.01307 -0.00804
Br21 0.00068 -0.00061 0.00072
Br22 0.00305 -0.00022 -0.00327
Br23 -0.00093 0.03500 0.03357
Br24 0.00208 -0.00220 0.00230
Sr1 -0.00087 0.00153 0.00062
Sr2 0.00074 -0.00103 0.00254
Cs1 -0.00018 -0.00167 -0.00266
Cs2 -0.00009 0.00089 0.00075
Cs3 0.00004 0.00039 -0.00203
Cs4 0.00022 0.00056 0.00207
Cs5 0.00017 -0.00020 0.00039
Cs6 0.00013 0.00118 -0.00008
Cs7 -0.00034 -0.00132 -0.00116
Cs8 -0.00017 0.00125 -0.00069
Hg1 -0.00027 -0.00898 -0.00670
Pb1 -0.00001 -0.00541 -0.00517
Pb2 -0.00071 0.00321 -0.00269
Pb3 0.00077 -0.00414 0.00391

Br24 moved by 0.01500 -0.00001 0.00002; energy -177021.629249
Mn1 0.00017 -0.00062 -0.00051
Mn2 0.01646 -0.00596 0.01106
Br1 -0.00005 0.00002 0.00108
Br2 0.00341 -0.00868 -0.00428
Br3 0.00185 -0.00121 0.00114
Br4 0.01366 0.00293 -0.00463
Br5 0.00287 0.00593 0.00755
Br6 0.00196 0.00000 0.00011
Br7 -0.00230 -0.00121 0.00127
Br8 -0.00007 -0.00169 -0.00142
Br9 -0.00165 0.00082 -0.00150
Br10 -0.00074 -0.00295 0.00426
Br11 0.00114 -0.00136 -0.00196
Br12 -0.00019 -0.00046 0.00073
Br13 0.00220 0.00141 -0.00178
Br14 0.00057 0.00139 0.00069
Br15 0.00076 -0.00038 0.00137
Br16 -0.00005 -0.00003 0.00161
Br17 -0.00016 -0.00200 -0.00119
Br18 0.00528 -0.00522 0.00711
Br19 0.00009 -0.00017 -0.00046
Br20 -0.00073 0.00025 0.00226
Br21 -0.00149 0.00106 -0.00089
Br22 -0.00085 0.00089 -0.00183
Br23 0.00022 -0.00531 -0.00345
Br24 -0.04754 0.01352 -0.02240
Sr1 0.00014 0.00234 -0.00071
Sr2 -0.00174 0.00085 -0.00104
Cs1 -0.00042 -0.00041 0.00035
Cs2 -0.00022 0.00008 -0.00011
Cs3 0.00177 -0.00142 -0.00150
Cs4 0.00047 -0.00027 -0.00080
Cs5 0.00004 0.00022 -0.00022
Cs6 -0.00009 -0.00031 0.00019
Cs7 -0.00003 0.00064 -0.00006
Cs8 0.00169 0.00320 0.00036
Hg1 -0.00020 0.00329 0.00234
Pb1 0.00295 0.00011 0.00630
Pb2 -0.00070 0.00339 0.00338
Pb3 0.00148 -0.00273 -0.00247

Br24 moved by -0.01500 0.00001 -0.00002; energy -177021.629258
Mn1 0.00039 0.00141 0.00071
Mn2 -0.01441 0.00649 -0.00817
Br1 -0.00075 -0.00023 0.00136
Br2 -0.00318 0.00742 0.00119
Br3 0.00077 -0.00025 0.00090
Br4 -0.01528 -0.00415 0.00548
Br5 -0.00278 -0.00450 -0.00491
Br6 -0.00084 -0.00001 0.00011
Br7 -0.00140 -0.00059 0.00104
Br8 0.00011 -0.00133 -0.00134
Br9 -0.00063 0.00054 -0.00071
Br10 0.00256 0.00292 -0.00450
Br11 0.00125 -0.00163 -0.00248
Br12 -0.00042 0.00045 -0.00058
Br13 0.00137 0.00118 -0.00129
Br14 0.00033 -0.00096 -0.00122
Br15 0.00006 -0.00057 0.00077
Br16 0.00002 0.00090 0.00029
Br17 -0.00049 0.00055 0.00020
Br18 -0.00536 0.00462 -0.00685
Br19 0.00088 -0.00028 -0.00092
Br20 -0.00072 -0.00328 -0.00050
Br21 -0.00076 0.00059 -0.00053
Br22 -0.00009 -0.00113 0.00087
Br23 -0.00013 -0.00054 -0.00059
Br24 0.04598 -0.01466 0.02049
Sr1 -0.00202 0.00104 0.00119
Sr2 0.00181 -0.00044 0.00092
Cs1 0.00007 0.00105 -0.00063
Cs2 0.00001 -0.00105 0.00035
Cs3 -0.00197 0.00251 0.00321
Cs4 0.00008 0.00017 0.00051
Cs5 0.00030 0.00016 0.00097
Cs6 0.00041 0.00021 -0.00169
Cs7 -0.00046 -0.00071 -0.00004
Cs8 -0.00215 -0.00385 -0.00118
Hg1 -0.00015 0.00104 0.00080
Pb1 -0.00227 0.00593 -0.00363
Pb2 -0.00111 -0.00125 -0.00040
Pb3 0.00094 0.00223 0.00079

Br24 moved by 0.00006 0.01500 -0.00001; energy -177021.629375
Mn1 0.00035 0.00134 -0.00026
Mn2 -0.00316 0.00497 -0.00173
Br1 -0.00050 -0.00011 0.00186
Br2 -0.00447 0.00691 0.00060
Br3 0.00089 0.00043 0.00078
Br4 -0.00219 -0.00290 0.00208
Br5 0.00166 0.00015 0.00324
Br6 0.00064 -0.00037 -0.00038
Br7 -0.00156 -0.00002 0.00091
Br8 0.00008 -0.00087 -0.00163
Br9 -0.00106 0.00100 -0.00098
Br10 0.00081 0.00292 -0.00608
Br11 0.00123 -0.00169 -0.00236
Br12 -0.00053 0.00054 -0.00067
Br13 0.00170 0.00156 -0.00145
Br14 0.00040 -0.00006 -0.00060
Br15 0.00046 -0.00064 0.00136
Br16 0.00013 0.00096 0.00018
Br17 -0.00039 0.00072 0.00020
Br18 -0.00313 0.00292 -0.00423
Br19 0.00051 -0.00038 -0.00048
Br20 -0.00026 -0.00352 0.00056
Br21 -0.00087 0.00066 -0.00030
Br22 0.00024 0.00108 -0.00270
Br23 -0.00095 -0.00006 -0.00156
Br24 0.01393 -0.02979 0.01230
Sr1 -0.00183 0.00102 0.00163
Sr2 0.00080 -0.00094 0.00126
Cs1 -0.00087 -0.00093 -0.00037
Cs2 -0.00002 -0.00131 0.00053
Cs3 -0.00179 0.00285 0.00311
Cs4 0.00019 0.00005 0.00028
Cs5 0.00029 0.00049 0.00062
Cs6 0.00051 0.00088 -0.00151
Cs7 -0.00034 -0.00087 -0.00001
Cs8 0.00304 0.00648 0.00004
Hg1 -0.00016 0.00005 0.00121
Pb1 -0.00387 0.00831 -0.00408
Pb2 -0.00118 -0.00175 -0.00044
Pb3 0.00126 -0.00007 -0.00093

Br24 moved by -0.00006 -0.01500 0.00001; energy -177021.629396
Mn1 0.00020 -0.00055 0.00047
Mn2 0.00385 -0.00379 0.00371
Br1 -0.00030 -0.00010 0.00058
Br2 0.00480 -0.00819 -0.00368
Br3 0.00173 -0.00189 0.00127
Br4 0.00030 0.00157 -0.00110
Br5 -0.00159 0.00119 -0.00070
Br6 0.00048 0.00037 0.00059
Br7 -0.00214 -0.00178 0.00140
Br8 -0.00003 -0.00216 -0.00113
Br9 -0.00122 0.00036 -0.00123
Br10 0.00106 -0.00297 0.00592
Br11 0.00115 -0.00129 -0.00207
Br12 -0.00009 -0.00055 0.00083
Br13 0.00186 0.00102 -0.00162
Br14 0.00050 0.00048 0.00006
Br15 0.00036 -0.00031 0.00079
Br16 -0.00016 -0.00008 0.00173
Br17 -0.00025 -0.00217 -0.00119
Br18 0.00308 -0.00353 0.00451
Br19 0.00046 -0.00007 -0.00090
Br20 -0.00119 0.00049 0.00120
Br21 -0.00137 0.00099 -0.00112
Br22 -0.00120 -0.00129 0.00169
Br23 0.00100 -0.00574 -0.00249
Br24 -0.01384 0.02870 -0.01348
Sr1 -0.00004 0.00235 -0.00115
Sr2 -0.00073 0.00135 -0.00137
Cs1 0.00052 0.00158 0.00009
Cs2 -0.00019 0.00035 -0.00028
Cs3 0.00158 -0.00180 -0.00142
Cs4 0.00037 -0.00015 -0.00057
Cs5 0.00005 -0.00011 0.00013
Cs6 -0.00020 -0.00098 0.00001
Cs7 -0.00014 0.00080 -0.00009
Cs8 -0.00370 -0.00741 -0.00089
Hg1 -0.00019 0.00428 0.00192
Pb1 0.00469 -0.00246 0.00688
Pb2 -0.00063 0.00388 0.00341
Pb3 0.00116 -0.00040 -0.00073

Br24 moved by 0.00004 0.00533 0.01402; energy -177021.629386
Mn1 0.00018 -0.00064 -0.00146
Mn2 0.00449 -0.00062 0.00657
Br1 -0.00027 0.00008 0.00137
Br2 -0.00154 0.00071 -0.00300
Br3 0.00135 -0.00055 0.00082
Br4 0.00098 0.00015 -0.00260
Br5 0.00438 0.00568 0.00784
Br6 0.00048 -0.00058 0.00002
Br7 -0.00190 -0.00082 0.00096
Br8 -0.00006 -0.00171 -0.00160
Br9 -0.00153 0.00111 -0.00150
Br10 0.00104 -0.00474 0.00524
Br11 0.00116 -0.00135 -0.00158
Br12 -0.00009 -0.00051 0.00087
Br13 0.00202 0.00193 -0.00185
Br14 0.00053 0.00148 0.00097
Br15 0.00076 -0.00027 0.00201
Br16 -0.00015 -0.00012 0.00174
Br17 -0.00026 -0.00123 -0.00058
Br18 0.00331 -0.00356 0.00496
Br19 0.00025 -0.00011 0.00016
Br20 -0.00006 -0.00054 0.00277
Br21 -0.00118 0.00108 -0.00046
Br22 -0.00116 -0.00168 0.00093
Br23 -0.00048 -0.00392 -0.00403
Br24 -0.01512 0.00086 -0.03062
Sr1 0.00002 0.00278 -0.00104
Sr2 -0.00088 0.00089 -0.00163
Cs1 -0.00050 -0.00018 0.00089
Cs2 -0.00023 -0.00015 0.00034
Cs3 -0.00311 0.00320 0.00595
Cs4 0.00039 -0.00028 -0.00097
Cs5 0.00007 0.00027 -0.00059
Cs6 0.00089 -0.00062 -0.00176
Cs7 -0.00015 0.00041 -0.00006
Cs8 0.00147 0.00302 0.00074
Hg1 -0.00021 0.00229 0.00270
Pb1 0.00451 0.00031 0.00876
Pb2 -0.00095 0.00107 0.00181
Pb3 0.00150 -0.00313 -0.00311

Br24 moved by -0.00004 -0.00533 -0.01402; energy -177021.629414
Mn1 0.00037 0.00144 0.00166
Mn2 -0.00373 0.00167 -0.00463
Br1 -0.00053 -0.00029 0.00108
Br2 0.00174 -0.00183 -0.00002
Br3 0.00126 -0.00091 0.00122
Br4 -0.00288 -0.00148 0.00359
Br5 -0.00420 -0.00423 -0.00516
Br6 0.00065 0.00057 0.00019
Br7 -0.00180 -0.00098 0.00135
Br8 0.00010 -0.00131 -0.00116
Br9 -0.00075 0.00025 -0.00071
Br10 0.00083 0.00464 -0.00542
Br11 0.00122 -0.00164 -0.00286
Br12 -0.00052 0.00051 -0.00072
Br13 0.00155 0.00067 -0.00122
Br14 0.00038 -0.00104 -0.00150
Br15 0.00006 -0.00068 0.00013
Br16 0.00012 0.00100 0.00017
Br17 -0.00038 -0.00021 -0.00040
Br18 -0.00337 0.00295 -0.00469
Br19 0.00073 -0.00034 -0.00154
Br20 -0.00142 -0.00248 -0.00106
Br21 -0.00106 0.00057 -0.00096
Br22 0.00019 0.00148 -0.00191
Br23 0.00057 -0.00193 -0.00001
Br24 0.01511 -0.00262 0.02901
Sr1 -0.00189 0.00060 0.00153
Sr2 0.00094 -0.00049 0.00152
Cs1 0.00014 0.00082 -0.00117
Cs2 0.00002 -0.00082 -0.00009
Cs3 0.00275 -0.00199 -0.00405
Cs4 0.00016 0.00017 0.00067
Cs5 0.00027 0.00011 0.00134
Cs6 -0.00058 0.00052 0.00025
Cs7 -0.00034 -0.00048 -0.00004
Cs8 -0.00195 -0.00362 -0.00153
Hg1 -0.00014 0.00203 0.00045
Pb1 -0.00370 0.00568 -0.00588
Pb2 -0.00087 0.00105 0.00114
Pb3 0.00093 0.00262 0.00143

Sr1 moved by 0.01500 -0.00001 0.00002; energy -177021.628995
Mn1 0.00068 0.00020 -0.00002
Mn2 0.00834 0.00268 -0.00186
Br1 -0.00034 -0.00011 0.00115
Br2 -0.00080 -0.00013 -0.00078
Br3 0.00151 -0.00078 0.00122
Br4 -0.00104 -0.00016 -0.00025
Br5 -0.00090 -0.00014 0.00112
Br6 0.00892 -0.00800 0.01164
Br7 -0.00179 -0.00087 0.00097
Br8 0.00088 -0.00139 -0.00127
Br9 -0.00103 0.00052 -0.00102
Br10 0.02063 0.00639 -0.01064
Br11 0.00252 -0.00200 -0.00265
Br12 0.00628 -0.00858 0.01217
Br13 0.00191 0.00139 -0.00166
Br14 -0.00015 -0.00052 -0.00031
Br15 0.00052 -0.00061 0.00116
Br16 0.02606 0.00959 -0.00838
Br17 -0.00092 -0.00025 0.00023
Br18 0.00080 -0.00071 0.00079
Br19 0.00061 -0.00010 -0.00080
Br20 -0.00070 -0.00146 0.00089
Br21 -0.00095 0.00083 -0.00049
Br22 -0.00092 -0.00018 -0.00036
Br23 0.00007 -0.00296 -0.00209
Br24 0.00098 -0.00166 0.00071
Sr1 -0.08028 0.00151 -0.00050
Sr2 0.00587 0.00192 -0.00321
Cs1 -0.00014 0.00035 -0.00018
Cs2 0.00302 -0.00085 0.00090
Cs3 -0.00106 0.00032 0.00069
Cs4 -0.00053 -0.00024 -0.00039
Cs5 0.00439 -0.00028 0.00099
Cs6 0.00020 -0.00002 -0.00080
Cs7 -0.00090 0.00029 0.00018
Cs8 -0.00130 -0.00012 -0.00045
Hg1 0.00019 0.00212 0.00156
Pb1 -0.00043 0.00323 0.00107
Pb2 -0.00119 0.00053 0.00109
Pb3 0.00098 0.00023 -0.00045

Sr1 moved by -0.01500 0.00001 -0.00002; energy -177021.629020
Mn1 -0.00013 0.00055 0.00020
Mn2 -0.00771 -0.00154 0.00378
Br1 -0.00047 -0.00010 0.00130
Br2 0.00100 -0.00104 -0.00228
Br3 0.00110 -0.00068 0.00082
Br4 -0.00079 -0.00114 0.00120
Br5 0.00096 0.00151 0.00146
Br6 -0.00802 0.00830 -0.01189
Br7 -0.00190 -0.00093 0.00134
Br8 -0.00085 -0.00150 -0.00139
Br9 -0.00124 0.00084 -0.00119
Br10 -0.01756 -0.00591 0.00956
Br11 -0.00013 -0.00111 -0.00188
Br12 -0.00680 0.00832 -0.01166
Br13 0.00165 0.00119 -0.00141
Br14 0.00106 0.00096 -0.00022
Br15 0.00029 -0.00033 0.00098
Br16 -0.02770 -0.00943 0.01105
Br17 0.00028 -0.00120 -0.00123
Br18 -0.00084 0.00009 -0.00049
Br19 0.00037 -0.00034 -0.00058
Br20 -0.00075 -0.00155 0.00086
Br21 -0.00128 0.00081 -0.00093
Br22 -0.00005 -0.00005 -0.00061
Br23 0.00001 -0.00289 -0.00196
Br24 -0.00118 0.00014 -0.00200
Sr1 0.07896 0.00200 0.00116
Sr2 -0.00587 -0.00153 0.00313
Cs1 -0.00022 0.00029 -0.00010
Cs2 -0.00323 -0.00016 -0.00069
Cs3 0.00089 0.00071 0.00094
Cs4 0.00109 0.00013 0.00009
Cs5 -0.00405 0.00072 -0.00021
Cs6 0.00011 -0.00008 -0.00068
Cs7 0.00042 -0.00035 -0.00029
Cs8 0.00086 -0.00042 -0.00035
Hg1 -0.00054 0.00224 0.00161
Pb1 0.00140 0.00259 0.00192
Pb2 -0.00062 0.00161 0.00188
Pb3 0.00144 -0.00072 -0.00122

Sr1 moved by 0.00006 0.01500 -0.00001; energy -177021.629079
Mn1 0.00055 0.00671 0.00377
Mn2 -0.00217 0.00331 -0.00294
Br1 0.00114 0.00024 -0.00083
Br2 0.00039 0.00162 0.00025
Br3 -0.00042 -0.00029 -0.00117
Br4 -0.00160 -0.00168 0.00196
Br5 0.00025 -0.00164 0.00073
Br6 -0.00678 0.00765 -0.00929
Br7 -0.00024 -0.00027 -0.00107
Br8 -0.00014 0.01383 0.00790
Br9 0.00046 -0.00152 -0.00018
Br10 0.00875 0.00428 -0.00423
Br11 0.00059 0.01471 0.00941
Br12 -0.00862 0.01143 -0.01333
Br13 0.00036 -0.00093 -0.00063
Br14 0.00063 -0.00200 -0.00071
Br15 0.00190 -0.00245 0.00188
Br16 0.01137 0.00661 -0.00334
Br17 -0.00005 0.00113 0.00047
Br18 0.00076 -0.00135 0.00198
Br19 -0.00105 -0.00239 0.00015
Br20 -0.00072 -0.00242 0.00069
Br21 -0.00280 0.00105 -0.00276
Br22 -0.00118 -0.00108 0.00074
Br23 0.00003 -0.00326 -0.00171
Br24 0.00055 -0.00143 0.00078
Sr1 -0.00151 -0.07167 0.00843
Sr2 -0.00191 0.00227 -0.00373
Cs1 -0.00020 0.00114 -0.00025
Cs2 -0.00018 -0.00103 0.00181
Cs3 0.00011 0.00441 -0.00079
Cs4 0.00043 0.00345 -0.00142
Cs5 0.00017 -0.00032 0.00203
Cs6 0.00012 0.00059 -0.00101
Cs7 0.00010 -0.00189 0.00036
Cs8 -0.00001 -0.00232 -0.00012
Hg1 -0.00015 0.00906 0.00587
Pb1 0.00062 0.00526 -0.00081
Pb2 -0.00116 -0.00319 0.00335
Pb3 0.00157 0.00437 -0.00224

Sr1 moved by -0.00006 -0.01500 0.00001; energy -177021.629027
Mn1 0.00000 -0.00593 -0.00356
Mn2 0.00276 -0.00219 0.00490
Br1 -0.00194 -0.00045 0.00327
Br2 -0.00018 -0.00279 -0.00332
Br3 0.00303 -0.00117 0.00320
Br4 -0.00023 0.00038 -0.00102
Br5 -0.00018 0.00304 0.00185
Br6 0.00767 -0.00761 0.00922
Br7 -0.00345 -0.00152 0.00338
Br8 0.00019 -0.01798 -0.01154
Br9 -0.00273 0.00287 -0.00202
Br10 -0.00687 -0.00439 0.00397
Br11 0.00177 -0.01677 -0.01296
Br12 0.00829 -0.01157 0.01393
Br13 0.00320 0.00351 -0.00242
Br14 0.00027 0.00243 0.00018
Br15 -0.00107 0.00150 0.00025
Br16 -0.01150 -0.00566 0.00529
Br17 -0.00060 -0.00257 -0.00145
Br18 -0.00079 0.00072 -0.00168
Br19 0.00202 0.00194 -0.00154
Br20 -0.00073 -0.00060 0.00106
Br21 0.00056 0.00059 0.00134
Br22 0.00021 0.00085 -0.00171
Br23 0.00006 -0.00258 -0.00233
Br24 -0.00076 -0.00008 -0.00208
Sr1 -0.00032 0.07531 -0.00814
Sr2 0.00197 -0.00185 0.00361
Cs1 -0.00015 -0.00051 -0.00003
Cs2 -0.00003 0.00007 -0.00157
Cs3 -0.00027 -0.00335 0.00239
Cs4 0.00012 -0.00360 0.00115
Cs5 0.00017 0.00069 -0.00128
Cs6 0.00018 -0.00068 -0.00047
Cs7 -0.00058 0.00182 -0.00046
Cs8 -0.00043 0.00180 -0.00068
Hg1 -0.00020 -0.00471 -0.00272
Pb1 0.00036 0.00055 0.00380
Pb2 -0.00065 0.00533 -0.00038
Pb3 0.00085 -0.00486 0.00056

Sr1 moved by 0.00004 0.00533 0.01402; energy -177021.629052
Mn1 0.00060 0.00734 0.00465
Mn2 0.00247 -0.00186 0.00495
Br1 0.00113 -0.00022 -0.00134
Br2 -0.00008 -0.00177 -0.00348
Br3 -0.00025 -0.00062 -0.00133
Br4 -0.00021 0.00028 -0.00103
Br5 -0.00025 0.00289 0.00268
Br6 0.00832 -0.00634 0.01119
Br7 -0.00044 -0.00081 -0.00126
Br8 -0.00012 0.01232 0.00939
Br9 0.00064 -0.00123 0.00022
Br10 -0.00891 -0.00266 0.00694
Br11 0.00054 0.01497 0.01253
Br12 0.00747 -0.00859 0.01426
Br13 0.00019 -0.00050 -0.00012
Br14 0.00024 0.00190 0.00088
Br15 0.00227 -0.00246 0.00228
Br16 -0.00660 -0.00117 0.00536
Br17 -0.00045 -0.00203 -0.00252
Br18 -0.00073 0.00100 -0.00142
Br19 -0.00147 -0.00227 0.00090
Br20 -0.00075 -0.00212 0.00008
Br21 -0.00289 0.00076 -0.00307
Br22 0.00013 0.00070 -0.00178
Br23 0.00005 -0.00276 -0.00239
Br24 -0.00076 0.00030 -0.00192
Sr1 -0.00201 -0.01675 -0.07336
Sr2 0.00229 -0.00205 0.00292
Cs1 -0.00015 0.00042 0.00059
Cs2 -0.00019 0.00069 -0.00074
Cs3 -0.00035 0.00000 -0.00080
Cs4 -0.00003 -0.00051 -0.00195
Cs5 0.00026 0.00164 -0.00101
Cs6 0.00015 0.00006 0.00008
Cs7 -0.00034 -0.00015 0.00405
Cs8 -0.00040 -0.00032 0.00404
Hg1 -0.00016 0.00871 0.00622
Pb1 0.00039 0.00161 0.00469
Pb2 -0.00119 0.00131 0.00657
Pb3 0.00156 0.00025 -0.00595

Sr1 moved by -0.00004 -0.00533 -0.01402; energy -177021.629028
Mn1 -0.00005 -0.00654 -0.00445
Mn2 -0.00188 0.00299 -0.00299
Br1 -0.00193 0.00001 0.00379
Br2 0.00029 0.00060 0.00041
Br3 0.00286 -0.00083 0.00336
Br4 -0.00162 -0.00158 0.00198
Br5 0.00032 -0.00150 -0.00011
Br6 -0.00744 0.00658 -0.01115
Br7 -0.00325 -0.00098 0.00356
Br8 0.00017 -0.01657 -0.01286
Br9 -0.00290 0.00259 -0.00241
Br10 0.01086 0.00269 -0.00714
Br11 0.00181 -0.01665 -0.01604
Br12 -0.00783 0.00826 -0.01388
Br13 0.00337 0.00308 -0.00294
Br14 0.00066 -0.00148 -0.00141
Br15 -0.00144 0.00150 -0.00013
Br16 0.00665 0.00205 -0.00354
Br17 -0.00019 0.00060 0.00154
Br18 0.00070 -0.00163 0.00173
Br19 0.00244 0.00181 -0.00228
Br20 -0.00071 -0.00091 0.00167
Br21 0.00065 0.00088 0.00164
Br22 -0.00111 -0.00093 0.00082
Br23 0.00004 -0.00309 -0.00165
Br24 0.00055 -0.00182 0.00062
Sr1 -0.00003 0.02005 0.07365
Sr2 -0.00224 0.00246 -0.00306
Cs1 -0.00020 0.00021 -0.00087
Cs2 -0.00001 -0.00166 0.00100
Cs3 0.00019 0.00102 0.00242
Cs4 0.00058 0.00041 0.00167
Cs5 0.00009 -0.00126 0.00174
Cs6 0.00015 -0.00015 -0.00156
Cs7 -0.00014 0.00007 -0.00411
Cs8 -0.00003 -0.00021 -0.00490
Hg1 -0.00019 -0.00437 -0.00306
Pb1 0.00058 0.00420 -0.00170
Pb2 -0.00062 0.00083 -0.00360
Pb3 0.00086 -0.00074 0.00427

Sr2 moved by 0.01500 -0.00001 0.00002; energy -177021.629009
Mn1 0.00007 -0.00018 -0.00040
Mn2 0.00041 0.00044 0.00142
Br1 -0.00044 -0.00002 0.00134
Br2 0.00010 -0.00060 -0.00157
Br3 0.00123 -0.00072 0.00096
Br4 -0.00079 -0.00070 0.00051
Br5 0.00004 0.00039 0.00104
Br6 0.00003 0.00000 0.00000
Br7 -0.00179 -0.00090 0.00112
Br8 -0.00057 -0.00189 -0.00207
Br9 -0.00126 0.00070 -0.00124
Br10 0.00157 0.00038 -0.00080
Br11 0.00059 -0.00066 -0.00205
Br12 0.02632 -0.00744 0.01102
Br13 0.00185 0.00128 -0.00163
Br14 0.00113 0.00121 0.00027
Br15 0.00044 -0.00050 0.00110
Br16 0.00683 0.00834 -0.01268
Br17 0.00034 0.00040 0.00015
Br18 0.02451 -0.00655 0.00936
Br19 0.00046 -0.00018 -0.00060
Br20 -0.00117 -0.00083 0.00116
Br21 -0.00109 0.00082 -0.00067
Br22 0.00459 0.00643 -0.01206
Br23 -0.00045 -0.00342 -0.00260
Br24 -0.00188 0.00001 -0.00191
Sr1 0.00490 -0.00026 0.00338
Sr2 -0.07934 -0.00029 -0.00044
Cs1 -0.00087 0.00011 -0.00022
Cs2 -0.00087 -0.00077 0.00007
Cs3 -0.00009 0.00053 0.00098
Cs4 0.00342 0.00043 -0.00086
Cs5 -0.00064 0.00029 0.00056
Cs6 -0.00058 0.00006 -0.00067
Cs7 0.00290 0.00011 -0.00104
Cs8 -0.00023 -0.00041 -0.00034
Hg1 -0.00022 0.00267 0.00201
Pb1 0.00928 0.00003 0.00612
Pb2 -0.00043 0.00131 0.00166
Pb3 0.00167 0.00033 -0.00037

Sr2 moved by -0.01500 0.00001 -0.00002; energy -177021.629008
Mn1 0.00048 0.00097 0.00061
Mn2 0.00017 0.00070 0.00050
Br1 -0.00036 -0.00019 0.00110
Br2 0.00010 -0.00055 -0.00148
Br3 0.00140 -0.00075 0.00108
Br4 -0.00105 -0.00060 0.00045
Br5 0.00003 0.00098 0.00152
Br6 0.00111 -0.00002 0.00022
Br7 -0.00192 -0.00090 0.00119
Br8 0.00062 -0.00114 -0.00068
Br9 -0.00102 0.00066 -0.00097
Br10 0.00028 -0.00043 0.00058
Br11 0.00180 -0.00234 -0.00238
Br12 -0.02857 0.00804 -0.01175
Br13 0.00172 0.00131 -0.00144
Br14 -0.00021 -0.00059 -0.00070
Br15 0.00039 -0.00046 0.00105
Br16 -0.00683 -0.00726 0.01426
Br17 -0.00101 -0.00203 -0.00124
Br18 -0.02303 0.00536 -0.00823
Br19 0.00050 -0.00027 -0.00078
Br20 -0.00028 -0.00218 0.00059
Br21 -0.00116 0.00083 -0.00075
Br22 -0.00562 -0.00684 0.01140
Br23 0.00054 -0.00244 -0.00145
Br24 0.00168 -0.00153 0.00062
Sr1 -0.00682 0.00367 -0.00294
Sr2 0.07953 0.00064 0.00041
Cs1 0.00051 0.00053 -0.00006
Cs2 0.00067 -0.00020 0.00018
Cs3 -0.00007 0.00050 0.00064
Cs4 -0.00286 -0.00059 0.00054
Cs5 0.00099 0.00009 0.00019
Cs6 0.00088 -0.00015 -0.00082
Cs7 -0.00339 -0.00013 0.00097
Cs8 -0.00021 -0.00013 -0.00047
Hg1 -0.00013 0.00166 0.00114
Pb1 -0.00823 0.00578 -0.00310
Pb2 -0.00138 0.00079 0.00128
Pb3 0.00075 -0.00079 -0.00128

Sr2 moved by 0.00006 0.01500 -0.00001; energy -177021.628951
Mn1 -0.00017 0.00401 -0.00111
Mn2 0.00014 0.00394 -0.00015
Br1 -0.00124 -0.00170 0.00180
Br2 0.00009 -0.00368 -0.00316
Br3 0.00029 -0.00003 -0.00054
Br4 -0.00210 -0.00183 0.00222
Br5 0.00002 -0.00217 -0.00014
Br6 0.00104 -0.00111 0.00121
Br7 -0.00088 -0.00034 -0.00037
Br8 -0.00024 -0.00004 -0.00065
Br9 -0.00205 0.00135 -0.00256
Br10 0.00041 -0.00099 0.00127
Br11 0.00104 -0.00346 -0.00231
Br12 -0.00933 0.00472 -0.00378
Br13 0.00269 0.00186 -0.00298
Br14 0.00182 0.02297 0.01172
Br15 0.00127 -0.00229 0.00165
Br16 0.00758 0.00979 -0.01252
Br17 0.00112 0.02304 0.01230
Br18 -0.00821 0.00388 -0.00315
Br19 -0.00036 -0.00181 -0.00009
Br20 -0.00083 -0.00329 0.00074
Br21 -0.00027 -0.00099 -0.00017
Br22 0.00525 0.00802 -0.01248
Br23 -0.00020 -0.00136 -0.00130
Br24 0.00054 -0.00191 0.00052
Sr1 0.00082 0.00373 -0.00295
Sr2 -0.00082 -0.08734 0.00366
Cs1 -0.00045 -0.00140 0.00021
Cs2 -0.00044 -0.00218 0.00030
Cs3 -0.00006 0.00117 0.00058
Cs4 0.00027 -0.00071 0.00139
Cs5 0.00000 0.00407 -0.00146
Cs6 -0.00001 0.00362 -0.00247
Cs7 -0.00030 -0.00053 0.00162
Cs8 -0.00019 0.00050 -0.00057
Hg1 -0.00003 -0.00134 0.00336
Pb1 0.00346 0.00575 -0.00256
Pb2 -0.00089 0.00981 0.00777
Pb3 0.00120 0.00825 0.00517

Sr2 moved by -0.00006 -0.01500 0.00001; energy -177021.628945
Mn1 0.00073 -0.00322 0.00131
Mn2 0.00044 -0.00280 0.00207
Br1 0.00044 0.00150 0.00064
Br2 0.00012 0.00253 0.00010
Br3 0.00232 -0.00144 0.00258
Br4 0.00026 0.00052 -0.00126
Br5 0.00005 0.00354 0.00270
Br6 0.00010 0.00110 -0.00099
Br7 -0.00282 -0.00147 0.00268
Br8 0.00028 -0.00300 -0.00211
Br9 -0.00023 0.00002 0.00036
Br10 0.00144 0.00095 -0.00150
Br11 0.00134 0.00048 -0.00211
Br12 0.00874 -0.00483 0.00394
Br13 0.00088 0.00073 -0.00008
Br14 -0.00100 -0.02403 -0.01330
Br15 -0.00045 0.00134 0.00050
Br16 -0.00741 -0.00888 0.01409
Br17 -0.00168 -0.02299 -0.01224
Br18 0.00816 -0.00443 0.00346
Br19 0.00134 0.00136 -0.00128
Br20 -0.00062 0.00026 0.00100
Br21 -0.00197 0.00263 -0.00126
Br22 -0.00642 -0.00829 0.01183
Br23 0.00028 -0.00449 -0.00274
Br24 -0.00074 0.00038 -0.00181
Sr1 -0.00269 -0.00036 0.00343
Sr2 0.00086 0.08777 -0.00375
Cs1 0.00009 0.00203 -0.00049
Cs2 0.00023 0.00122 -0.00005
Cs3 -0.00010 -0.00014 0.00104
Cs4 0.00028 0.00061 -0.00169
Cs5 0.00034 -0.00365 0.00218
Cs6 0.00031 -0.00375 0.00101
Cs7 -0.00019 0.00045 -0.00172
Cs8 -0.00024 -0.00103 -0.00023
Hg1 -0.00032 0.00567 -0.00021
Pb1 -0.00248 0.00009 0.00553
Pb2 -0.00092 -0.00766 -0.00479
Pb3 0.00122 -0.00875 -0.00686

Sr2 moved by 0.00004 0.00533 0.01402; energy -177021.628964
Mn1 -0.00023 0.00047 -0.00323
Mn2 0.00038 0.00036 0.00450
Br1 -0.00112 -0.00107 0.00191
Br2 0.00008 -0.00244 -0.00358
Br3 0.00051 -0.00081 -0.00075
Br4 0.00063 0.00069 -0.00161
Br5 0.00001 -0.00154 -0.00101
Br6 0.00003 0.00079 -0.00149
Br7 -0.00099 -0.00092 -0.00064
Br8 0.00018 -0.00251 -0.00332
Br9 -0.00200 0.00060 -0.00293
Br10 0.00156 0.00100 -0.00168
Br11 0.00138 -0.00032 -0.00091
Br12 0.00913 -0.00194 0.00617
Br13 0.00270 0.00128 -0.00342
Br14 0.00168 0.01997 0.01197
Br15 0.00128 -0.00151 0.00205
Br16 -0.00875 -0.00813 0.01824
Br17 0.00097 0.02061 0.01258
Br18 0.00856 -0.00204 0.00539
Br19 -0.00024 -0.00121 -0.00002
Br20 -0.00061 -0.00045 0.00226
Br21 -0.00029 -0.00017 0.00028
Br22 -0.00740 -0.00811 0.01542
Br23 0.00016 -0.00395 -0.00377
Br24 -0.00079 0.00007 -0.00227
Sr1 -0.00327 -0.00101 0.00341
Sr2 -0.00065 -0.02748 -0.08086
Cs1 0.00004 0.00050 0.00349
Cs2 0.00017 -0.00031 0.00396
Cs3 -0.00010 0.00059 0.00170
Cs4 0.00021 0.00138 -0.00089
Cs5 0.00048 -0.00045 -0.00160
Cs6 0.00039 -0.00052 -0.00281
Cs7 -0.00035 0.00119 -0.00094
Cs8 -0.00025 -0.00031 0.00040
Hg1 -0.00002 0.00262 0.00557
Pb1 -0.00356 -0.00043 0.00582
Pb2 -0.00101 0.00820 0.00729
Pb3 0.00108 0.00731 0.00530

Sr2 moved by -0.00004 -0.00533 -0.01402; energy -177021.628964
Mn1 0.00079 0.00032 0.00343
Mn2 0.00020 0.00079 -0.00258
Br1 0.00032 0.00086 0.00053
Br2 0.00013 0.00129 0.00052
Br3 0.00210 -0.00065 0.00278
Br4 -0.00247 -0.00199 0.00257
Br5 0.00006 0.00291 0.00356
Br6 0.00110 -0.00080 0.00171
Br7 -0.00271 -0.00088 0.00295
Br8 -0.00014 -0.00053 0.00056
Br9 -0.00027 0.00076 0.00073
Br10 0.00029 -0.00104 0.00145
Br11 0.00100 -0.00266 -0.00352
Br12 -0.00974 0.00197 -0.00593
Br13 0.00087 0.00131 0.00035
Br14 -0.00084 -0.02088 -0.01312
Br15 -0.00046 0.00056 0.00009
Br16 0.00907 0.00942 -0.01672
Br17 -0.00154 -0.02072 -0.01294
Br18 -0.00859 0.00137 -0.00516
Br19 0.00121 0.00077 -0.00136
Br20 -0.00085 -0.00257 -0.00051
Br21 -0.00196 0.00182 -0.00170
Br22 0.00610 0.00750 -0.01602
Br23 -0.00007 -0.00189 -0.00028
Br24 0.00059 -0.00159 0.00098
Sr1 0.00140 0.00438 -0.00293
Sr2 0.00068 0.02786 0.08076
Cs1 -0.00039 0.00014 -0.00373
Cs2 -0.00037 -0.00065 -0.00375
Cs3 -0.00006 0.00044 -0.00008
Cs4 0.00035 -0.00149 0.00060
Cs5 -0.00014 0.00082 0.00234
Cs6 -0.00008 0.00043 0.00133
Cs7 -0.00014 -0.00126 0.00083
Cs8 -0.00019 -0.00022 -0.00120
Hg1 -0.00033 0.00171 -0.00243
Pb1 0.00454 0.00625 -0.00285
Pb2 -0.00080 -0.00606 -0.00433
Pb3 0.00133 -0.00780 -0.00697

Cs1 moved by 0.01500 -0.00001 0.00002; energy -177021.629509
Mn1 0.00026 0.00041 0.00010
Mn2 -0.00056 0.00049 0.00129
Br1 -0.00034 -0.00010 0.00123
Br2 0.00030 -0.00048 -0.00151
Br3 0.00267 0.00132 0.00101
Br4 -0.00003 -0.00244 0.00035
Br5 0.00059 0.00070 0.00113
Br6 0.00049 0.00006 -0.00003
Br7 -0.00164 -0.00080 0.00112
Br8 -0.00023 -0.00153 -0.00139
Br9 0.00033 -0.00022 -0.00335
Br10 0.00095 -0.00003 -0.00006
Br11 0.00119 -0.00148 -0.00222
Br12 -0.00039 0.00004 0.00000
Br13 0.00246 0.00154 -0.00084
Br14 0.00062 0.00014 -0.00036
Br15 0.00056 -0.00051 0.00114
Br16 0.00003 0.00046 0.00091
Br17 0.00019 -0.00059 -0.00045
Br18 -0.00035 0.00004 0.00061
Br19 0.00057 -0.00023 -0.00072
Br20 -0.00082 -0.00151 0.00087
Br21 -0.00096 0.00075 -0.00062
Br22 0.00052 0.00139 0.00267
Br23 0.00192 -0.00295 -0.00203
Br24 -0.00035 -0.00145 -0.00072
Sr1 -0.00090 0.00166 0.00028
Sr2 -0.00066 -0.00006 0.00029
Cs1 -0.01253 -0.00050 -0.00204
Cs2 -0.00045 -0.00051 0.00016
Cs3 0.00093 0.00040 0.00090
Cs4 0.00050 -0.00005 -0.00014
Cs5 0.00018 0.00018 0.00037
Cs6 -0.00005 0.00006 -0.00082
Cs7 0.00043 -0.00002 -0.00005
Cs8 0.00001 -0.00025 -0.00040
Hg1 0.00312 0.00224 0.00171
Pb1 0.00394 0.00286 0.00130
Pb2 -0.00224 0.00110 0.00124
Pb3 -0.00030 -0.00015 -0.00093

Cs1 moved by -0.01500 0.00001 -0.00002; energy -177021.629515
Mn1 0.00030 0.00038 0.00010
Mn2 0.00115 0.00066 0.00064
Br1 -0.00046 -0.00010 0.00122
Br2 -0.00009 -0.00068 -0.00155
Br3 -0.00001 -0.00271 0.00103
Br4 -0.00179 0.00109 0.00060
Br5 -0.00052 0.00068 0.00143
Br6 0.00064 -0.00008 0.00025
Br7 -0.00208 -0.00099 0.00119
Br8 0.00027 -0.00150 -0.00137
Br9 -0.00266 0.00163 0.00122
Br10 0.00090 -0.00001 -0.00017
Br11 0.00119 -0.00150 -0.00221
Br12 -0.00023 -0.00005 0.00015
Br13 0.00114 0.00107 -0.00219
Br14 0.00029 0.00029 -0.00017
Br15 0.00026 -0.00044 0.00100
Br16 -0.00007 0.00042 0.00100
Br17 -0.00083 -0.00085 -0.00054
Br18 0.00032 -0.00067 -0.00029
Br19 0.00040 -0.00022 -0.00066
Br20 -0.00064 -0.00151 0.00089
Br21 -0.00128 0.00089 -0.00080
Br22 -0.00150 -0.00165 -0.00369
Br23 -0.00176 -0.00291 -0.00204
Br24 0.00014 -0.00006 -0.00057
Sr1 -0.00098 0.00172 0.00020
Sr2 0.00071 0.00047 -0.00039
Cs1 0.01212 0.00108 0.00174
Cs2 0.00024 -0.00046 0.00009
Cs3 -0.00110 0.00062 0.00074
Cs4 0.00005 -0.00005 -0.00015
Cs5 0.00016 0.00020 0.00037
Cs6 0.00035 -0.00015 -0.00066
Cs7 -0.00092 -0.00004 -0.00006
Cs8 -0.00045 -0.00028 -0.00040
Hg1 -0.00347 0.00213 0.00146
Pb1 -0.00296 0.00291 0.00165
Pb2 0.00043 0.00103 0.00171
Pb3 0.00272 -0.00035 -0.00076

Cs1 moved by 0.00006 0.01500 -0.00001; energy -177021.629484
Mn1 0.00023 0.00117 -0.00024
Mn2 0.00065 0.00383 -0.00049
Br1 -0.00100 -0.00078 0.00184
Br2 0.00006 -0.00259 -0.00227
Br3 0.00309 0.00335 0.00066
Br4 -0.00244 0.00352 0.00094
Br5 0.00003 0.00290 0.00133
Br6 0.00099 -0.00079 0.00066
Br7 -0.00182 -0.00095 0.00129
Br8 -0.00002 -0.00258 -0.00229
Br9 -0.00208 0.00202 0.00000
Br10 0.00067 -0.00073 0.00029
Br11 0.00120 -0.00146 -0.00187
Br12 -0.00038 0.00021 -0.00006
Br13 0.00226 0.00244 -0.00177
Br14 0.00046 0.00046 -0.00050
Br15 0.00033 -0.00041 0.00095
Br16 -0.00002 0.00042 0.00080
Br17 -0.00028 -0.00058 0.00056
Br18 -0.00020 0.00042 -0.00075
Br19 0.00066 -0.00006 -0.00069
Br20 -0.00073 -0.00219 0.00037
Br21 -0.00061 0.00017 -0.00004
Br22 0.00149 0.00240 0.00256
Br23 0.00001 0.00014 -0.00106
Br24 -0.00083 -0.00202 -0.00070
Sr1 -0.00091 0.00251 0.00004
Sr2 -0.00018 -0.00151 0.00079
Cs1 -0.00112 -0.01637 -0.00532
Cs2 -0.00013 0.00076 0.00114
Cs3 -0.00020 -0.00001 -0.00014
Cs4 0.00028 0.00002 0.00053
Cs5 0.00017 0.00042 -0.00029
Cs6 0.00020 0.00088 -0.00001
Cs7 -0.00020 -0.00054 -0.00091
Cs8 -0.00022 0.00123 -0.00027
Hg1 0.00014 0.00052 0.00293
Pb1 0.00013 0.00180 0.00311
Pb2 -0.00085 0.00495 -0.00043
Pb3 0.00117 -0.00299 -0.00068

Cs1 moved by -0.00006 -0.01500 0.00001; energy -177021.629474
Mn1 0.00033 -0.00037 0.00044
Mn2 -0.00007 -0.00271 0.00243
Br1 0.00019 0.00058 0.00060
Br2 0.00015 0.00144 -0.00079
Br3 -0.00032 -0.00456 0.00137
Br4 0.00074 -0.00515 -0.00002
Br5 0.00004 -0.00160 0.00131
Br6 0.00014 0.00078 -0.00045
Br7 -0.00191 -0.00078 0.00102
Br8 0.00007 -0.00045 -0.00048
Br9 -0.00022 -0.00065 -0.00218
Br10 0.00119 0.00069 -0.00053
Br11 0.00118 -0.00153 -0.00256
Br12 -0.00023 -0.00022 0.00021
Br13 0.00131 0.00015 -0.00129
Br14 0.00045 -0.00003 -0.00003
Br15 0.00050 -0.00054 0.00120
Br16 -0.00001 0.00045 0.00111
Br17 -0.00036 -0.00084 -0.00155
Br18 0.00017 -0.00106 0.00106
Br19 0.00032 -0.00039 -0.00068
Br20 -0.00072 -0.00083 0.00139
Br21 -0.00163 0.00147 -0.00138
Br22 -0.00250 -0.00265 -0.00362
Br23 0.00006 -0.00599 -0.00299
Br24 0.00064 0.00050 -0.00059
Sr1 -0.00096 0.00087 0.00044
Sr2 0.00024 0.00191 -0.00089
Cs1 0.00056 0.01707 0.00509
Cs2 -0.00008 -0.00172 -0.00088
Cs3 0.00004 0.00105 0.00176
Cs4 0.00027 -0.00013 -0.00082
Cs5 0.00017 -0.00004 0.00103
Cs6 0.00010 -0.00097 -0.00148
Cs7 -0.00029 0.00047 0.00081
Cs8 -0.00022 -0.00177 -0.00053
Hg1 -0.00049 0.00378 0.00023
Pb1 0.00086 0.00405 -0.00014
Pb2 -0.00096 -0.00279 0.00336
Pb3 0.00125 0.00251 -0.00101

Cs1 moved by 0.00004 0.00533 0.01402; energy -177021.629439
Mn1 0.00037 0.00043 0.00109
Mn2 0.00060 0.00061 -0.00153
Br1 -0.00055 -0.00016 0.00133
Br2 0.00008 -0.00102 -0.00134
Br3 0.00198 0.00038 0.00180
Br4 -0.00251 0.00083 0.00217
Br5 -0.00001 0.00106 0.00302
Br6 0.00064 0.00000 0.00051
Br7 -0.00205 -0.00106 0.00224
Br8 0.00005 -0.00277 -0.00186
Br9 -0.00317 0.00215 0.00322
Br10 0.00097 -0.00005 0.00004
Br11 0.00120 -0.00117 -0.00233
Br12 -0.00063 0.00019 -0.00074
Br13 0.00244 0.00180 -0.00016
Br14 0.00047 -0.00096 -0.00173
Br15 -0.00016 -0.00010 0.00012
Br16 0.00020 0.00054 0.00021
Br17 -0.00026 0.00118 -0.00056
Br18 0.00075 -0.00079 -0.00098
Br19 0.00118 0.00020 -0.00160
Br20 -0.00081 -0.00232 0.00024
Br21 -0.00108 0.00076 -0.00065
Br22 0.00196 0.00334 0.00685
Br23 -0.00010 -0.00091 0.00049
Br24 0.00009 -0.00143 0.00044
Sr1 -0.00096 0.00188 0.00094
Sr2 -0.00013 -0.00007 0.00371
Cs1 -0.00209 -0.01040 -0.01962
Cs2 -0.00008 0.00091 0.00060
Cs3 -0.00005 -0.00055 0.00045
Cs4 0.00029 0.00052 0.00119
Cs5 0.00019 -0.00026 0.00080
Cs6 0.00006 0.00097 -0.00010
Cs7 -0.00020 -0.00097 -0.00015
Cs8 -0.00022 0.00038 -0.00059
Hg1 -0.00026 0.00289 -0.00106
Pb1 0.00173 0.00439 -0.00011
Pb2 -0.00093 0.00066 -0.00054
Pb3 0.00100 -0.00107 0.00415

Cs1 moved by -0.00004 -0.00533 -0.01402; energy -177021.629439
Mn1 0.00018 0.00036 -0.00088
Mn2 -0.00002 0.00054 0.00345
Br1 -0.00025 -0.00005 0.00110
Br2 0.00013 -0.00014 -0.00173
Br3 0.00065 -0.00183 0.00024
Br4 0.00071 -0.00218 -0.00122
Br5 0.00007 0.00029 -0.00041
Br6 0.00049 -0.00001 -0.00030
Br7 -0.00165 -0.00074 0.00007
Br8 0.00000 -0.00027 -0.00090
Br9 0.00073 -0.00069 -0.00519
Br10 0.00088 0.00000 -0.00027
Br11 0.00118 -0.00181 -0.00211
Br12 0.00002 -0.00020 0.00091
Br13 0.00121 0.00083 -0.00278
Br14 0.00044 0.00139 0.00120
Br15 0.00098 -0.00084 0.00202
Br16 -0.00023 0.00034 0.00171
Br17 -0.00039 -0.00263 -0.00045
Br18 -0.00080 0.00017 0.00129
Br19 -0.00020 -0.00064 0.00022
Br20 -0.00065 -0.00070 0.00151
Br21 -0.00116 0.00089 -0.00077
Br22 -0.00314 -0.00380 -0.00824
Br23 0.00020 -0.00495 -0.00454
Br24 -0.00030 -0.00009 -0.00174
Sr1 -0.00091 0.00150 -0.00046
Sr2 0.00018 0.00048 -0.00386
Cs1 0.00203 0.01122 0.01937
Cs2 -0.00013 -0.00186 -0.00036
Cs3 -0.00011 0.00158 0.00117
Cs4 0.00027 -0.00063 -0.00148
Cs5 0.00016 0.00064 -0.00006
Cs6 0.00025 -0.00107 -0.00138
Cs7 -0.00028 0.00091 0.00006
Cs8 -0.00022 -0.00091 -0.00022
Hg1 -0.00009 0.00144 0.00416
Pb1 -0.00077 0.00142 0.00313
Pb2 -0.00088 0.00147 0.00352
Pb3 0.00142 0.00057 -0.00578

Cs2 moved by 0.01500 -0.00001 0.00002; energy -177021.629511
Mn1 0.00026 0.00042 0.00011
Mn2 -0.00067 0.00042 0.00136
Br1 -0.00032 -0.00010 0.00119
Br2 0.00066 -0.00058 -0.00170
Br3 0.00276 -0.00163 -0.00119
Br4 -0.00089 -0.00068 0.00055
Br5 0.00024 0.00080 0.00130
Br6 0.00050 -0.00086 0.00022
Br7 -0.00124 -0.00069 0.00175
Br8 0.00146 -0.00159 -0.00139
Br9 0.00013 0.00259 -0.00111
Br10 0.00208 -0.00114 -0.00051
Br11 0.00107 -0.00152 -0.00224
Br12 -0.00053 0.00023 0.00078
Br13 0.00205 0.00129 -0.00154
Br14 0.00097 0.00035 -0.00021
Br15 0.00057 -0.00054 0.00116
Br16 0.00147 0.00206 0.00362
Br17 -0.00015 -0.00081 -0.00061
Br18 -0.00013 -0.00025 0.00004
Br19 0.00055 -0.00023 -0.00068
Br20 -0.00073 -0.00150 0.00087
Br21 -0.00098 0.00079 -0.00064
Br22 -0.00042 -0.00009 -0.00053
Br23 -0.00018 -0.00294 -0.00203
Br24 -0.00022 -0.00067 -0.00082
Sr1 0.00218 0.00163 0.00018
Sr2 -0.00074 -0.00013 0.00036
Cs1 -0.00052 0.00030 -0.00010
Cs2 -0.01238 -0.00133 -0.00165
Cs3 0.00016 0.00053 0.00081
Cs4 0.00096 -0.00005 -0.00013
Cs5 -0.00004 0.00032 0.00028
Cs6 0.00016 -0.00005 -0.00074
Cs7 -0.00001 -0.00004 -0.00004
Cs8 0.00072 -0.00037 -0.00034
Hg1 0.00314 0.00222 0.00167
Pb1 0.00056 0.00285 0.00158
Pb2 -0.00242 0.00119 0.00143
Pb3 -0.00013 -0.00021 -0.00108

Cs2 moved by -0.01500 0.00001 -0.00002; energy -177021.629513
Mn1 0.00030 0.00037 0.00009
Mn2 0.00125 0.00071 0.00056
Br1 -0.00049 -0.00010 0.00125
Br2 -0.00046 -0.00059 -0.00137
Br3 -0.00009 0.00013 0.00316
Br4 -0.00094 -0.00062 0.00041
Br5 -0.00017 0.00058 0.00126
Br6 0.00064 0.00084 0.00000
Br7 -0.00250 -0.00113 0.00053
Br8 -0.00147 -0.00141 -0.00134
Br9 -0.00245 -0.00129 -0.00110
Br10 -0.00025 0.00114 0.00029
Br11 0.00132 -0.00147 -0.00220
Br12 -0.00009 -0.00024 -0.00063
Br13 0.00154 0.00127 -0.00153
Br14 -0.00007 0.00007 -0.00032
Br15 0.00025 -0.00040 0.00098
Br16 -0.00149 -0.00115 -0.00166
Br17 -0.00050 -0.00064 -0.00038
Br18 0.00009 -0.00038 0.00026
Br19 0.00043 -0.00022 -0.00070
Br20 -0.00073 -0.00152 0.00088
Br21 -0.00127 0.00086 -0.00078
Br22 -0.00055 -0.00013 -0.00044
Br23 0.00027 -0.00291 -0.00202
Br24 0.00001 -0.00085 -0.00048
Sr1 -0.00406 0.00180 0.00033
Sr2 0.00080 0.00053 -0.00048
Cs1 0.00017 0.00034 -0.00018
Cs2 0.01224 0.00042 0.00192
Cs3 -0.00032 0.00050 0.00081
Cs4 -0.00041 -0.00007 -0.00016
Cs5 0.00039 0.00006 0.00046
Cs6 0.00014 -0.00004 -0.00074
Cs7 -0.00048 -0.00003 -0.00005
Cs8 -0.00116 -0.00016 -0.00048
Hg1 -0.00349 0.00206 0.00144
Pb1 0.00041 0.00296 0.00142
Pb2 0.00061 0.00096 0.00154
Pb3 0.00255 -0.00027 -0.00059

Cs2 moved by 0.00006 0.01500 -0.00001; energy -177021.629475
Mn1 0.00023 0.00127 -0.00019
Mn2 0.00057 0.00403 -0.00072
Br1 -0.00024 0.00005 0.00122
Br2 0.00011 0.00180 -0.00162
Br3 0.00041 0.00058 0.00200
Br4 -0.00127 -0.00140 0.00099
Br5 -0.00001 -0.00136 0.00056
Br6 0.00006 -0.00145 0.00031
Br7 -0.00138 0.00022 0.00086
Br8 0.00002 0.00163 -0.00047
Br9 0.00044 0.00436 -0.00146
Br10 -0.00074 0.00345 0.00063
Br11 0.00120 -0.00235 -0.00291
Br12 -0.00033 0.00068 -0.00071
Br13 0.00177 0.00129 -0.00144
Br14 0.00049 0.00036 0.00079
Br15 0.00091 -0.00113 0.00173
Br16 0.00183 0.00301 0.00389
Br17 -0.00031 -0.00047 -0.00073
Br18 -0.00001 -0.00018 0.00015
Br19 -0.00010 -0.00091 -0.00008
Br20 -0.00071 -0.00164 0.00107
Br21 -0.00120 0.00088 -0.00083
Br22 -0.00058 -0.00015 -0.00057
Br23 0.00001 -0.00414 -0.00303
Br24 0.00047 -0.00159 0.00003
Sr1 -0.00128 0.00113 0.00171
Sr2 -0.00027 -0.00149 0.00076
Cs1 -0.00020 0.00155 0.00087
Cs2 -0.00093 -0.01675 -0.00485
Cs3 -0.00008 0.00204 0.00093
Cs4 0.00032 -0.00054 -0.00100
Cs5 0.00022 0.00112 0.00112
Cs6 0.00015 0.00019 -0.00140
Cs7 -0.00024 0.00005 0.00061
Cs8 -0.00032 -0.00077 -0.00136
Hg1 0.00010 0.00070 0.00308
Pb1 0.00051 0.00405 0.00119
Pb2 -0.00094 -0.00172 0.00159
Pb3 0.00128 0.00363 -0.00273

Cs2 moved by -0.00006 -0.01500 0.00001; energy -177021.629490
Mn1 0.00032 -0.00048 0.00040
Mn2 0.00001 -0.00286 0.00262
Br1 -0.00056 -0.00025 0.00122
Br2 0.00010 -0.00287 -0.00152
Br3 0.00223 -0.00204 0.00001
Br4 -0.00057 0.00010 -0.00003
Br5 0.00008 0.00274 0.00201
Br6 0.00106 0.00144 -0.00009
Br7 -0.00232 -0.00203 0.00144
Br8 0.00003 -0.00467 -0.00229
Br9 -0.00286 -0.00324 -0.00074
Br10 0.00247 -0.00321 -0.00083
Br11 0.00119 -0.00063 -0.00153
Br12 -0.00029 -0.00068 0.00087
Br13 0.00183 0.00122 -0.00162
Br14 0.00041 0.00006 -0.00131
Br15 -0.00009 0.00018 0.00041
Br16 -0.00182 -0.00212 -0.00189
Br17 -0.00034 -0.00097 -0.00026
Br18 -0.00002 -0.00046 0.00015
Br19 0.00108 0.00046 -0.00130
Br20 -0.00074 -0.00138 0.00068
Br21 -0.00105 0.00077 -0.00059
Br22 -0.00039 -0.00008 -0.00040
Br23 0.00008 -0.00171 -0.00101
Br24 -0.00067 0.00007 -0.00132
Sr1 -0.00060 0.00222 -0.00122
Sr2 0.00032 0.00191 -0.00089
Cs1 -0.00015 -0.00092 -0.00116
Cs2 0.00091 0.01575 0.00506
Cs3 -0.00009 -0.00101 0.00069
Cs4 0.00023 0.00044 0.00071
Cs5 0.00012 -0.00074 -0.00037
Cs6 0.00015 -0.00028 -0.00009
Cs7 -0.00025 -0.00011 -0.00071
Cs8 -0.00012 0.00022 0.00055
Hg1 -0.00045 0.00367 0.00005
Pb1 0.00046 0.00176 0.00179
Pb2 -0.00087 0.00384 0.00139
Pb3 0.00114 -0.00414 0.00108

Cs2 moved by 0.00004 0.00533 0.01402; energy -177021.629441
Mn1 0.00038 0.00053 0.00114
Mn2 0.00063 0.00053 -0.00142
Br1 0.00027 0.00030 0.00032
Br2 0.00006 -0.00028 0.00018
Br3 -0.00045 0.00056 0.00493
Br4 -0.00079 -0.00062 0.00057
Br5 0.00000 0.00031 0.00151
Br6 0.00068 -0.00067 0.00120
Br7 -0.00132 -0.00049 0.00226
Br8 -0.00016 0.00056 0.00127
Br9 -0.00046 0.00173 -0.00030
Br10 -0.00031 0.00121 0.00149
Br11 0.00109 -0.00250 -0.00295
Br12 0.00032 -0.00031 -0.00136
Br13 0.00154 0.00114 -0.00043
Br14 0.00052 0.00221 -0.00029
Br15 0.00044 -0.00054 0.00112
Br16 0.00313 0.00429 0.00800
Br17 -0.00031 -0.00196 -0.00203
Br18 -0.00047 0.00001 -0.00079
Br19 0.00034 -0.00028 -0.00058
Br20 -0.00072 -0.00138 0.00063
Br21 -0.00168 0.00118 -0.00167
Br22 -0.00016 0.00007 -0.00127
Br23 0.00008 -0.00432 -0.00264
Br24 -0.00011 -0.00068 -0.00034
Sr1 -0.00031 0.00308 -0.00072
Sr2 -0.00013 -0.00024 0.00405
Cs1 -0.00015 0.00170 0.00034
Cs2 -0.00224 -0.01099 -0.01914
Cs3 -0.00008 0.00114 0.00063
Cs4 0.00032 -0.00105 -0.00025
Cs5 0.00005 0.00127 0.00099
Cs6 0.00017 -0.00050 -0.00030
Cs7 -0.00024 0.00056 0.00133
Cs8 -0.00020 -0.00129 -0.00072
Hg1 -0.00027 0.00305 -0.00085
Pb1 0.00044 0.00312 0.00256
Pb2 -0.00111 0.00028 0.00647
Pb3 0.00119 -0.00073 -0.00296

Cs2 moved by -0.00004 -0.00533 -0.01402; energy -177021.629443
Mn1 0.00017 0.00027 -0.00094
Mn2 -0.00005 0.00061 0.00335
Br1 -0.00108 -0.00051 0.00213
Br2 0.00015 -0.00084 -0.00329
Br3 0.00323 -0.00212 -0.00312
Br4 -0.00104 -0.00068 0.00038
Br5 0.00007 0.00107 0.00105
Br6 0.00045 0.00066 -0.00098
Br7 -0.00246 -0.00135 -0.00008
Br8 0.00019 -0.00359 -0.00404
Br9 -0.00183 -0.00038 -0.00190
Br10 0.00214 -0.00120 -0.00172
Br11 0.00129 -0.00048 -0.00148
Br12 -0.00092 0.00030 0.00152
Br13 0.00203 0.00144 -0.00264
Br14 0.00038 -0.00177 -0.00021
Br15 0.00039 -0.00042 0.00103
Br16 -0.00295 -0.00318 -0.00568
Br17 -0.00034 0.00052 0.00104
Br18 0.00044 -0.00063 0.00109
Br19 0.00064 -0.00017 -0.00079
Br20 -0.00074 -0.00164 0.00113
Br21 -0.00056 0.00047 0.00025
Br22 -0.00080 -0.00029 0.00029
Br23 0.00001 -0.00152 -0.00140
Br24 -0.00009 -0.00084 -0.00096
Sr1 -0.00156 0.00031 0.00117
Sr2 0.00019 0.00063 -0.00412
Cs1 -0.00020 -0.00107 -0.00062
Cs2 0.00174 0.00984 0.01935
Cs3 -0.00008 -0.00011 0.00099
Cs4 0.00024 0.00093 -0.00006
Cs5 0.00029 -0.00088 -0.00025
Cs6 0.00014 0.00040 -0.00118
Cs7 -0.00025 -0.00063 -0.00143
Cs8 -0.00024 0.00076 -0.00008
Hg1 -0.00007 0.00128 0.00403
Pb1 0.00054 0.00269 0.00043
Pb2 -0.00070 0.00187 -0.00355
Pb3 0.00122 0.00026 0.00127

Cs3 moved by 0.01500 -0.00001 0.00002; energy -177021.629510
Mn1 -0.00064 0.00010 0.00039
Mn2 0.00326 0.00064 0.00105
Br1 -0.00040 -0.00016 0.00129
Br2 -0.00015 -0.00064 -0.00157
Br3 0.00117 -0.00061 0.00081
Br4 -0.00102 -0.00087 -0.00023
Br5 0.00164 0.00080 0.00124
Br6 0.00212 0.00317 0.00038
Br7 -0.00195 -0.00102 0.00133
Br8 0.00024 -0.00160 -0.00140
Br9 -0.00093 0.00036 -0.00107
Br10 0.00053 0.00061 -0.00004
Br11 0.00173 -0.00138 -0.00210
Br12 -0.00026 -0.00004 0.00010
Br13 0.00290 -0.00021 -0.00162
Br14 0.00031 0.00023 -0.00026
Br15 0.00023 -0.00022 0.00160
Br16 -0.00010 0.00035 0.00106
Br17 -0.00033 -0.00073 -0.00050
Br18 0.00014 -0.00042 0.00032
Br19 0.00181 0.00068 0.00199
Br20 -0.00056 -0.00157 0.00081
Br21 -0.00126 0.00094 -0.00087
Br22 -0.00046 -0.00012 -0.00047
Br23 0.00060 -0.00298 -0.00212
Br24 0.00179 -0.00248 -0.00317
Sr1 -0.00191 0.00189 -0.00012
Sr2 0.00002 0.00022 -0.00009
Cs1 0.00084 0.00020 -0.00007
Cs2 0.00014 -0.00048 0.00012
Cs3 -0.01255 -0.00080 0.00071
Cs4 0.00002 0.00002 -0.00019
Cs5 0.00088 0.00020 0.00038
Cs6 0.00036 -0.00003 -0.00072
Cs7 -0.00024 -0.00002 -0.00007
Cs8 -0.00051 -0.00032 -0.00029
Hg1 -0.00129 0.00224 0.00173
Pb1 -0.00095 0.00322 0.00111
Pb2 -0.00072 0.00108 0.00155
Pb3 0.00547 -0.00029 -0.00098

Cs3 moved by -0.01500 0.00001 -0.00002; energy -177021.629512
Mn1 0.00119 0.00068 -0.00019
Mn2 -0.00268 0.00046 0.00084
Br1 -0.00040 -0.00005 0.00116
Br2 0.00035 -0.00052 -0.00149
Br3 0.00145 -0.00085 0.00123
Br4 -0.00083 -0.00043 0.00118
Br5 -0.00161 0.00056 0.00132
Br6 -0.00102 -0.00326 -0.00018
Br7 -0.00175 -0.00078 0.00098
Br8 -0.00020 -0.00143 -0.00136
Br9 -0.00133 0.00102 -0.00113
Br10 0.00133 -0.00064 -0.00019
Br11 0.00066 -0.00161 -0.00233
Br12 -0.00035 0.00003 0.00005
Br13 0.00064 0.00286 -0.00144
Br14 0.00060 0.00019 -0.00028
Br15 0.00058 -0.00073 0.00054
Br16 0.00007 0.00052 0.00085
Br17 -0.00032 -0.00072 -0.00049
Br18 -0.00017 -0.00021 -0.00002
Br19 -0.00081 -0.00110 -0.00330
Br20 -0.00090 -0.00146 0.00094
Br21 -0.00099 0.00071 -0.00055
Br22 -0.00051 -0.00011 -0.00050
Br23 -0.00052 -0.00288 -0.00191
Br24 -0.00195 0.00091 0.00181
Sr1 0.00004 0.00150 0.00060
Sr2 0.00004 0.00018 -0.00003
Cs1 -0.00119 0.00045 -0.00022
Cs2 -0.00035 -0.00049 0.00013
Cs3 0.01241 0.00188 0.00091
Cs4 0.00054 -0.00013 -0.00010
Cs5 -0.00053 0.00018 0.00038
Cs6 -0.00006 -0.00007 -0.00077
Cs7 -0.00025 -0.00005 -0.00003
Cs8 0.00007 -0.00022 -0.00052
Hg1 0.00094 0.00208 0.00141
Pb1 0.00193 0.00260 0.00190
Pb2 -0.00109 0.00106 0.00142
Pb3 -0.00305 -0.00014 -0.00064

Cs3 moved by 0.00006 0.01500 -0.00001; energy -177021.629470
Mn1 0.00005 -0.00137 0.00059
Mn2 0.00115 -0.00052 0.00243
Br1 -0.00065 -0.00009 0.00129
Br2 0.00001 -0.00179 -0.00259
Br3 0.00170 -0.00143 0.00158
Br4 -0.00058 0.00031 -0.00060
Br5 -0.00006 0.00365 0.00225
Br6 0.00300 0.00665 0.00022
Br7 -0.00216 -0.00156 0.00166
Br8 0.00003 -0.00347 -0.00191
Br9 -0.00129 0.00037 -0.00094
Br10 0.00171 -0.00121 -0.00014
Br11 0.00128 -0.00059 -0.00046
Br12 -0.00012 -0.00060 0.00047
Br13 0.00012 0.00460 -0.00126
Br14 0.00044 -0.00015 -0.00072
Br15 0.00015 0.00036 0.00015
Br16 -0.00032 -0.00027 0.00141
Br17 -0.00032 -0.00091 -0.00036
Br18 -0.00016 -0.00011 -0.00014
Br19 0.00194 0.00121 0.00038
Br20 -0.00074 -0.00144 0.00053
Br21 -0.00100 0.00094 -0.00064
Br22 -0.00030 0.00023 -0.00056
Br23 0.00010 -0.00049 -0.00289
Br24 -0.00203 0.00155 0.00120
Sr1 -0.00113 0.00555 -0.00177
Sr2 0.00005 0.00085 -0.00022
Cs1 -0.00028 -0.00021 -0.00108
Cs2 -0.00008 0.00104 0.00021
Cs3 -0.00134 -0.01843 -0.00263
Cs4 0.00031 0.00088 0.00082
Cs5 0.00025 -0.00030 -0.00053
Cs6 0.00013 0.00003 -0.00008
Cs7 -0.00024 0.00020 -0.00066
Cs8 -0.00029 0.00083 0.00040
Hg1 -0.00005 0.00550 -0.00023
Pb1 0.00068 0.00006 0.00256
Pb2 -0.00086 0.00233 0.00129
Pb3 0.00090 -0.00222 0.00100

Cs3 moved by -0.00006 -0.01500 0.00001; energy -177021.629454
Mn1 0.00051 0.00217 -0.00040
Mn2 -0.00058 0.00169 -0.00052
Br1 -0.00015 -0.00012 0.00116
Br2 0.00020 0.00063 -0.00047
Br3 0.00092 -0.00003 0.00046
Br4 -0.00125 -0.00162 0.00156
Br5 0.00014 -0.00227 0.00032
Br6 -0.00208 -0.00705 -0.00003
Br7 -0.00155 -0.00024 0.00066
Br8 0.00002 0.00044 -0.00085
Br9 -0.00096 0.00106 -0.00127
Br10 0.00012 0.00116 -0.00008
Br11 0.00111 -0.00242 -0.00397
Br12 -0.00049 0.00059 -0.00031
Br13 0.00332 -0.00178 -0.00180
Br14 0.00046 0.00059 0.00019
Br15 0.00067 -0.00131 0.00200
Br16 0.00030 0.00115 0.00050
Br17 -0.00032 -0.00053 -0.00062
Br18 0.00013 -0.00052 0.00044
Br19 -0.00095 -0.00167 -0.00174
Br20 -0.00071 -0.00158 0.00123
Br21 -0.00124 0.00070 -0.00078
Br22 -0.00067 -0.00046 -0.00041
Br23 -0.00001 -0.00530 -0.00124
Br24 0.00188 -0.00310 -0.00257
Sr1 -0.00074 -0.00221 0.00227
Sr2 0.00001 -0.00045 0.00011
Cs1 -0.00007 0.00084 0.00080
Cs2 -0.00012 -0.00201 0.00003
Cs3 0.00145 0.01958 0.00440
Cs4 0.00024 -0.00099 -0.00111
Cs5 0.00009 0.00069 0.00128
Cs6 0.00018 -0.00013 -0.00141
Cs7 -0.00024 -0.00027 0.00056
Cs8 -0.00015 -0.00137 -0.00122
Hg1 -0.00030 -0.00115 0.00336
Pb1 0.00030 0.00575 0.00045
Pb2 -0.00095 -0.00018 0.00167
Pb3 0.00150 0.00169 -0.00266

Cs3 moved by 0.00004 0.00533 0.01402; energy -177021.629474
Mn1 0.00009 0.00019 0.00353
Mn2 0.00004 0.00134 -0.00088
Br1 -0.00009 0.00007 0.00042
Br2 0.00018 -0.00185 -0.00216
Br3 0.00110 -0.00056 0.00109
Br4 -0.00127 -0.00091 -0.00046
Br5 0.00004 0.00255 0.00369
Br6 0.00204 0.00280 0.00113
Br7 -0.00164 -0.00077 0.00116
Br8 0.00002 -0.00248 -0.00149
Br9 -0.00067 0.00012 0.00031
Br10 0.00079 -0.00045 0.00091
Br11 0.00124 -0.00026 -0.00256
Br12 -0.00041 0.00002 0.00001
Br13 0.00041 0.00201 0.00004
Br14 0.00038 -0.00046 -0.00069
Br15 0.00121 -0.00077 -0.00002
Br16 -0.00001 0.00045 0.00110
Br17 -0.00032 -0.00066 -0.00076
Br18 -0.00055 0.00016 -0.00096
Br19 0.00303 0.00168 0.00506
Br20 -0.00075 -0.00283 -0.00074
Br21 -0.00164 0.00110 -0.00167
Br22 0.00013 0.00028 -0.00134
Br23 -0.00002 -0.00247 0.00071
Br24 -0.00290 0.00211 0.00408
Sr1 -0.00112 0.00158 -0.00153
Sr2 0.00019 0.00022 0.00086
Cs1 -0.00014 -0.00076 -0.00049
Cs2 -0.00010 0.00017 -0.00007
Cs3 -0.00084 -0.00952 -0.01599
Cs4 0.00023 0.00118 0.00058
Cs5 0.00024 -0.00078 0.00022
Cs6 0.00012 0.00060 0.00059
Cs7 -0.00025 -0.00054 0.00041
Cs8 -0.00015 0.00084 0.00008
Hg1 -0.00002 0.00193 -0.00093
Pb1 0.00050 0.00224 0.00674
Pb2 -0.00087 0.00127 0.00272
Pb3 0.00178 0.00115 -0.00272

Cs3 moved by -0.00004 -0.00533 -0.01402; energy -177021.629446
Mn1 0.00046 0.00060 -0.00331
Mn2 0.00055 -0.00020 0.00284
Br1 -0.00071 -0.00028 0.00202
Br2 0.00003 0.00070 -0.00090
Br3 0.00152 -0.00091 0.00095
Br4 -0.00057 -0.00040 0.00138
Br5 0.00002 -0.00117 -0.00112
Br6 -0.00094 -0.00287 -0.00090
Br7 -0.00207 -0.00103 0.00115
Br8 0.00002 -0.00055 -0.00128
Br9 -0.00161 0.00125 -0.00251
Br10 0.00107 0.00041 -0.00114
Br11 0.00115 -0.00272 -0.00185
Br12 -0.00020 -0.00004 0.00015
Br13 0.00314 0.00061 -0.00311
Br14 0.00052 0.00089 0.00016
Br15 -0.00038 -0.00017 0.00218
Br16 -0.00002 0.00043 0.00082
Br17 -0.00032 -0.00079 -0.00023
Br18 0.00052 -0.00079 0.00127
Br19 -0.00187 -0.00203 -0.00610
Br20 -0.00071 -0.00018 0.00249
Br21 -0.00060 0.00055 0.00024
Br22 -0.00111 -0.00051 0.00037
Br23 0.00012 -0.00332 -0.00484
Br24 0.00290 -0.00381 -0.00565
Sr1 -0.00075 0.00181 0.00199
Sr2 -0.00013 0.00019 -0.00097
Cs1 -0.00021 0.00140 0.00022
Cs2 -0.00011 -0.00114 0.00031
Cs3 0.00033 0.01057 0.01764
Cs4 0.00033 -0.00128 -0.00087
Cs5 0.00011 0.00116 0.00052
Cs6 0.00019 -0.00069 -0.00207
Cs7 -0.00023 0.00047 -0.00051
Cs8 -0.00029 -0.00138 -0.00088
Hg1 -0.00033 0.00240 0.00408
Pb1 0.00048 0.00359 -0.00379
Pb2 -0.00094 0.00086 0.00024
Pb3 0.00065 -0.00164 0.00101

Cs4 moved by 0.01500 -0.00001 0.00002; energy -177021.629515
Mn1 -0.00069 0.00037 0.00035
Mn2 0.00026 0.00058 0.00090
Br1 -0.00039 -0.00014 0.00132
Br2 0.00010 -0.00060 -0.00153
Br3 0.00113 -0.00055 0.00079
Br4 -0.00094 -0.00066 0.00049
Br5 -0.00009 0.00077 0.00134
Br6 0.00063 -0.00001 0.00011
Br7 -0.00196 -0.00105 0.00134
Br8 0.00064 -0.00143 -0.00129
Br9 -0.00054 0.00059 -0.00124
Br10 0.00085 -0.00006 -0.00004
Br11 0.00142 -0.00154 -0.00225
Br12 0.00090 0.00167 0.00056
Br13 0.00333 0.00211 0.00060
Br14 0.00187 0.00028 -0.00012
Br15 0.00026 -0.00085 0.00096
Br16 -0.00031 0.00129 0.00092
Br17 -0.00045 -0.00072 -0.00050
Br18 0.00118 -0.00143 -0.00101
Br19 0.00139 -0.00208 -0.00075
Br20 -0.00018 -0.00173 0.00088
Br21 -0.00125 0.00090 -0.00087
Br22 -0.00061 -0.00022 -0.00110
Br23 0.00024 -0.00289 -0.00197
Br24 0.00010 -0.00085 -0.00049
Sr1 -0.00174 0.00184 -0.00015
Sr2 0.00317 0.00022 -0.00012
Cs1 0.00005 0.00032 -0.00013
Cs2 0.00058 -0.00044 0.00014
Cs3 -0.00034 0.00056 0.00074
Cs4 -0.01218 -0.00002 -0.00048
Cs5 0.00039 0.00018 0.00037
Cs6 0.00072 -0.00006 -0.00082
Cs7 -0.00042 -0.00009 0.00009
Cs8 -0.00022 -0.00026 -0.00040
Hg1 -0.00142 0.00201 0.00163
Pb1 -0.00045 0.00338 0.00113
Pb2 -0.00069 0.00106 0.00153
Pb3 0.00567 -0.00048 -0.00094

Cs4 moved by -0.01500 0.00001 -0.00002; energy -177021.629507
Mn1 0.00125 0.00043 -0.00015
Mn2 0.00032 0.00055 0.00102
Br1 -0.00041 -0.00007 0.00112
Br2 0.00010 -0.00056 -0.00153
Br3 0.00148 -0.00091 0.00125
Br4 -0.00090 -0.00065 0.00046
Br5 0.00016 0.00063 0.00124
Br6 0.00050 0.00000 0.00011
Br7 -0.00174 -0.00075 0.00097
Br8 -0.00060 -0.00160 -0.00147
Br9 -0.00171 0.00076 -0.00099
Br10 0.00100 0.00002 -0.00019
Br11 0.00097 -0.00145 -0.00219
Br12 -0.00149 -0.00163 -0.00039
Br13 0.00020 0.00044 -0.00374
Br14 -0.00088 0.00017 -0.00037
Br15 0.00055 -0.00011 0.00119
Br16 0.00027 -0.00043 0.00100
Br17 -0.00019 -0.00072 -0.00049
Br18 -0.00123 0.00082 0.00135
Br19 -0.00039 0.00158 -0.00063
Br20 -0.00128 -0.00129 0.00086
Br21 -0.00099 0.00075 -0.00055
Br22 -0.00035 -0.00001 0.00013
Br23 -0.00015 -0.00295 -0.00207
Br24 -0.00029 -0.00067 -0.00081
Sr1 -0.00013 0.00153 0.00063
Sr2 -0.00311 0.00024 0.00004
Cs1 -0.00040 0.00032 -0.00015
Cs2 -0.00079 -0.00052 0.00009
Cs3 0.00018 0.00048 0.00088
Cs4 0.01264 -0.00005 0.00024
Cs5 -0.00005 0.00020 0.00038
Cs6 -0.00041 -0.00005 -0.00065
Cs7 -0.00006 0.00002 -0.00019
Cs8 -0.00022 -0.00028 -0.00041
Hg1 0.00107 0.00233 0.00152
Pb1 0.00142 0.00243 0.00185
Pb2 -0.00112 0.00108 0.00144
Pb3 -0.00325 -0.00008 -0.00079

Cs4 moved by 0.00006 0.01500 -0.00001; energy -177021.629473
Mn1 0.00040 0.00341 -0.00178
Mn2 0.00034 0.00134 0.00081
Br1 -0.00073 -0.00071 0.00180
Br2 0.00010 -0.00068 -0.00131
Br3 0.00150 -0.00061 0.00115
Br4 -0.00077 -0.00056 0.00037
Br5 0.00008 0.00001 0.00072
Br6 0.00084 -0.00063 0.00053
Br7 -0.00209 -0.00085 0.00132
Br8 0.00009 0.00042 0.00000
Br9 -0.00176 0.00191 -0.00186
Br10 0.00053 -0.00069 0.00038
Br11 0.00119 -0.00333 -0.00268
Br12 0.00143 0.00458 0.00082
Br13 0.00333 0.00299 -0.00108
Br14 0.00041 0.00308 0.00052
Br15 -0.00038 -0.00104 0.00104
Br16 0.00068 -0.00097 0.00119
Br17 -0.00041 -0.00164 -0.00118
Br18 -0.00165 0.00219 0.00123
Br19 -0.00070 0.00374 -0.00065
Br20 -0.00084 0.00050 0.00087
Br21 -0.00064 0.00013 -0.00005
Br22 -0.00020 0.00056 -0.00135
Br23 0.00003 -0.00312 -0.00262
Br24 -0.00032 -0.00066 -0.00092
Sr1 -0.00112 0.00523 -0.00161
Sr2 0.00056 -0.00047 0.00174
Cs1 -0.00018 0.00040 0.00045
Cs2 -0.00009 -0.00098 -0.00075
Cs3 -0.00001 0.00145 0.00176
Cs4 0.00012 -0.01750 -0.00435
Cs5 0.00016 0.00171 0.00049
Cs6 0.00017 -0.00049 -0.00150
Cs7 -0.00034 0.00076 0.00067
Cs8 -0.00022 -0.00004 -0.00099
Hg1 -0.00030 -0.00023 0.00196
Pb1 0.00097 0.00034 0.00245
Pb2 -0.00090 0.00217 0.00110
Pb3 0.00069 -0.00172 0.00132

Cs4 moved by -0.00006 -0.01500 0.00001; energy -177021.629475
Mn1 0.00016 -0.00264 0.00200
Mn2 0.00025 -0.00019 0.00111
Br1 -0.00007 0.00051 0.00064
Br2 0.00011 -0.00048 -0.00175
Br3 0.00112 -0.00085 0.00089
Br4 -0.00107 -0.00075 0.00058
Br5 -0.00001 0.00137 0.00185
Br6 0.00030 0.00061 -0.00030
Br7 -0.00161 -0.00095 0.00099
Br8 -0.00004 -0.00340 -0.00279
Br9 -0.00051 -0.00055 -0.00035
Br10 0.00132 0.00064 -0.00060
Br11 0.00119 0.00034 -0.00175
Br12 -0.00190 -0.00426 -0.00060
Br13 0.00021 -0.00040 -0.00201
Br14 0.00047 -0.00265 -0.00105
Br15 0.00120 0.00005 0.00112
Br16 -0.00070 0.00185 0.00072
Br17 -0.00023 0.00020 0.00019
Br18 0.00159 -0.00279 -0.00085
Br19 0.00181 -0.00448 -0.00073
Br20 -0.00061 -0.00357 0.00094
Br21 -0.00161 0.00152 -0.00138
Br22 -0.00077 -0.00078 0.00039
Br23 0.00006 -0.00274 -0.00143
Br24 0.00012 -0.00086 -0.00037
Sr1 -0.00075 -0.00182 0.00206
Sr2 -0.00049 0.00085 -0.00184
Cs1 -0.00018 0.00025 -0.00072
Cs2 -0.00012 0.00000 0.00099
Cs3 -0.00016 -0.00042 -0.00015
Cs4 0.00019 0.01735 0.00393
Cs5 0.00018 -0.00132 0.00025
Cs6 0.00013 0.00040 0.00002
Cs7 -0.00014 -0.00083 -0.00076
Cs8 -0.00022 -0.00050 0.00019
Hg1 -0.00005 0.00455 0.00120
Pb1 0.00001 0.00548 0.00054
Pb2 -0.00091 -0.00003 0.00187
Pb3 0.00174 0.00128 -0.00302

Cs4 moved by 0.00004 0.00533 0.01402; energy -177021.629457
Mn1 0.00039 -0.00016 -0.00201
Mn2 0.00047 0.00056 0.00189
Br1 -0.00004 0.00014 0.00112
Br2 0.00008 -0.00032 -0.00168
Br3 0.00100 -0.00048 0.00020
Br4 -0.00032 -0.00039 -0.00042
Br5 0.00001 -0.00005 0.00085
Br6 0.00050 -0.00004 0.00010
Br7 -0.00158 -0.00065 0.00038
Br8 0.00006 -0.00054 -0.00072
Br9 -0.00145 0.00094 -0.00090
Br10 0.00091 0.00006 -0.00002
Br11 0.00119 -0.00218 -0.00217
Br12 0.00101 0.00206 0.00163
Br13 0.00413 0.00284 0.00228
Br14 0.00065 0.00208 0.00215
Br15 0.00081 -0.00090 0.00240
Br16 -0.00009 -0.00004 0.00200
Br17 -0.00028 -0.00167 -0.00103
Br18 -0.00235 0.00278 0.00386
Br19 -0.00074 0.00095 0.00062
Br20 -0.00064 -0.00130 0.00266
Br21 -0.00133 0.00103 -0.00065
Br22 -0.00064 -0.00026 -0.00177
Br23 0.00002 -0.00458 -0.00384
Br24 -0.00079 -0.00032 -0.00172
Sr1 -0.00123 0.00174 -0.00176
Sr2 -0.00044 0.00141 -0.00073
Cs1 -0.00017 0.00098 0.00117
Cs2 -0.00008 -0.00146 0.00003
Cs3 -0.00010 0.00175 0.00153
Cs4 0.00004 -0.01016 -0.01702
Cs5 0.00018 0.00082 0.00022
Cs6 0.00009 -0.00093 -0.00074
Cs7 -0.00017 0.00087 0.00055
Cs8 -0.00025 -0.00079 0.00007
Hg1 -0.00027 0.00175 0.00553
Pb1 0.00106 0.00244 0.00657
Pb2 -0.00101 0.00100 0.00267
Pb3 0.00134 0.00101 -0.00326

Cs4 moved by -0.00004 -0.00533 -0.01402; energy -177021.629462
Mn1 0.00017 0.00096 0.00220
Mn2 0.00011 0.00058 0.00004
Br1 -0.00076 -0.00035 0.00133
Br2 0.00012 -0.00083 -0.00138
Br3 0.00162 -0.00098 0.00185
Br4 -0.00151 -0.00091 0.00137
Br5 0.00006 0.00143 0.00171
Br6 0.00063 0.00003 0.00012
Br7 -0.00213 -0.00115 0.00194
Br8 -0.00002 -0.00247 -0.00208
Br9 -0.00078 0.00040 -0.00141
Br10 0.00094 -0.00010 -0.00021
Br11 0.00119 -0.00081 -0.00226
Br12 -0.00158 -0.00199 -0.00147
Br13 -0.00073 -0.00035 -0.00561
Br14 0.00025 -0.00166 -0.00268
Br15 0.00001 -0.00006 -0.00026
Br16 0.00005 0.00092 -0.00008
Br17 -0.00036 0.00023 0.00005
Br18 0.00218 -0.00323 -0.00325
Br19 0.00174 -0.00143 -0.00199
Br20 -0.00081 -0.00176 -0.00083
Br21 -0.00091 0.00061 -0.00077
Br22 -0.00033 0.00003 0.00080
Br23 0.00007 -0.00127 -0.00020
Br24 0.00059 -0.00119 0.00042
Sr1 -0.00065 0.00163 0.00225
Sr2 0.00049 -0.00100 0.00059
Cs1 -0.00018 -0.00034 -0.00144
Cs2 -0.00012 0.00049 0.00023
Cs3 -0.00006 -0.00073 0.00009
Cs4 0.00073 0.00998 0.01673
Cs5 0.00017 -0.00044 0.00053
Cs6 0.00022 0.00083 -0.00075
Cs7 -0.00031 -0.00093 -0.00066
Cs8 -0.00019 0.00025 -0.00087
Hg1 -0.00008 0.00259 -0.00241
Pb1 -0.00009 0.00336 -0.00355
Pb2 -0.00080 0.00114 0.00029
Pb3 0.00108 -0.00149 0.00165

Cs5 moved by 0.01500 -0.00001 0.00002; energy -177021.629517
Mn1 0.00303 0.00045 0.00007
Mn2 -0.00085 0.00025 0.00124
Br1 -0.00065 -0.00025 0.00058
Br2 0.00030 -0.00062 -0.00161
Br3 0.00149 -0.00081 0.00115
Br4 -0.00090 -0.00073 0.00055
Br5 0.00063 0.00086 0.00132
Br6 0.00058 0.00019 0.00110
Br7 -0.00181 -0.00091 0.00117
Br8 -0.00012 -0.00149 -0.00136
Br9 -0.00094 0.00062 -0.00102
Br10 0.00248 0.00115 0.00152
Br11 0.00245 -0.00159 -0.00219
Br12 -0.00060 -0.00086 0.00016
Br13 0.00185 0.00132 -0.00155
Br14 0.00064 0.00027 -0.00026
Br15 0.00235 0.00234 0.00166
Br16 0.00126 -0.00148 0.00050
Br17 0.00027 -0.00095 -0.00059
Br18 -0.00013 -0.00026 0.00007
Br19 0.00067 -0.00005 -0.00071
Br20 -0.00096 -0.00146 0.00092
Br21 0.00037 -0.00034 -0.00252
Br22 -0.00042 -0.00009 -0.00051
Br23 0.00005 -0.00293 -0.00202
Br24 -0.00023 -0.00064 -0.00080
Sr1 0.00329 0.00165 0.00030
Sr2 -0.00078 0.00004 0.00034
Cs1 -0.00017 0.00032 -0.00012
Cs2 -0.00032 -0.00043 -0.00002
Cs3 0.00062 0.00060 0.00084
Cs4 0.00050 -0.00007 -0.00014
Cs5 -0.01188 -0.00002 -0.00001
Cs6 -0.00010 -0.00009 -0.00064
Cs7 0.00033 -0.00004 -0.00011
Cs8 0.00000 -0.00030 -0.00043
Hg1 -0.00027 0.00218 0.00151
Pb1 0.00057 0.00285 0.00154
Pb2 -0.00211 0.00150 0.00130
Pb3 -0.00051 -0.00019 -0.00121

Cs5 moved by -0.01500 0.00001 -0.00002; energy -177021.629512
Mn1 -0.00248 0.00039 0.00017
Mn2 0.00142 0.00090 0.00070
Br1 -0.00014 0.00004 0.00185
Br2 -0.00009 -0.00054 -0.00145
Br3 0.00113 -0.00066 0.00089
Br4 -0.00094 -0.00057 0.00040
Br5 -0.00056 0.00052 0.00126
Br6 0.00057 -0.00020 -0.00087
Br7 -0.00189 -0.00089 0.00114
Br8 0.00017 -0.00154 -0.00140
Br9 -0.00134 0.00074 -0.00119
Br10 -0.00065 -0.00121 -0.00180
Br11 -0.00002 -0.00140 -0.00223
Br12 -0.00002 0.00086 0.00000
Br13 0.00171 0.00127 -0.00152
Br14 0.00026 0.00016 -0.00027
Br15 -0.00148 -0.00320 0.00050
Br16 -0.00127 0.00231 0.00140
Br17 -0.00091 -0.00049 -0.00039
Br18 0.00010 -0.00037 0.00023
Br19 0.00028 -0.00038 -0.00066
Br20 -0.00049 -0.00157 0.00083
Br21 -0.00264 0.00202 0.00115
Br22 -0.00055 -0.00014 -0.00046
Br23 0.00004 -0.00292 -0.00203
Br24 0.00003 -0.00088 -0.00049
Sr1 -0.00516 0.00167 0.00013
Sr2 0.00085 0.00038 -0.00045
Cs1 -0.00019 0.00032 -0.00015
Cs2 0.00011 -0.00054 0.00027
Cs3 -0.00079 0.00044 0.00077
Cs4 0.00005 -0.00004 -0.00016
Cs5 0.01217 0.00036 0.00074
Cs6 0.00040 -0.00001 -0.00084
Cs7 -0.00082 -0.00003 0.00002
Cs8 -0.00044 -0.00024 -0.00037
Hg1 -0.00008 0.00216 0.00164
Pb1 0.00041 0.00297 0.00146
Pb2 0.00029 0.00063 0.00166
Pb3 0.00293 -0.00032 -0.00047

Cs5 moved by 0.00006 0.01500 -0.00001; energy -177021.629448
Mn1 0.00050 -0.00112 0.00173
Mn2 -0.00001 -0.00172 0.00163
Br1 -0.00018 0.00058 0.00032
Br2 0.00014 -0.00043 -0.00188
Br3 0.00122 -0.00067 0.00095
Br4 -0.00109 -0.00053 0.00055
Br5 0.00005 0.00227 0.00124
Br6 0.00044 0.00089 -0.00083
Br7 -0.00181 -0.00085 0.00115
Br8 0.00011 -0.00279 -0.00229
Br9 -0.00042 -0.00018 -0.00027
Br10 0.00250 0.00212 0.00112
Br11 0.00124 0.00145 -0.00133
Br12 -0.00108 -0.00147 0.00038
Br13 0.00106 0.00046 -0.00074
Br14 0.00044 -0.00174 -0.00092
Br15 0.00348 0.00468 0.00190
Br16 -0.00188 0.00556 0.00172
Br17 -0.00041 0.00145 -0.00002
Br18 0.00042 -0.00109 0.00080
Br19 0.00036 -0.00034 -0.00055
Br20 -0.00080 -0.00241 0.00000
Br21 -0.00254 0.00256 0.00031
Br22 -0.00083 -0.00073 0.00002
Br23 0.00005 -0.00283 -0.00164
Br24 -0.00007 -0.00046 -0.00068
Sr1 -0.00142 0.00120 0.00198
Sr2 0.00013 0.00405 -0.00218
Cs1 -0.00018 0.00056 -0.00071
Cs2 0.00003 0.00044 0.00092
Cs3 -0.00007 0.00002 -0.00003
Cs4 0.00027 0.00146 -0.00006
Cs5 -0.00022 -0.02102 -0.00277
Cs6 0.00011 0.00073 0.00012
Cs7 -0.00024 -0.00048 -0.00086
Cs8 -0.00020 -0.00019 0.00023
Hg1 -0.00020 0.00332 0.00115
Pb1 0.00056 0.00383 0.00123
Pb2 -0.00057 -0.00156 0.00191
Pb3 0.00111 0.00497 -0.00359

Cs5 moved by -0.00006 -0.01500 0.00001; energy -177021.629442
Mn1 0.00006 0.00188 -0.00152
Mn2 0.00059 0.00285 0.00030
Br1 -0.00062 -0.00078 0.00213
Br2 0.00007 -0.00073 -0.00118
Br3 0.00141 -0.00079 0.00110
Br4 -0.00074 -0.00077 0.00040
Br5 0.00002 -0.00086 0.00128
Br6 0.00069 -0.00090 0.00104
Br7 -0.00190 -0.00095 0.00117
Br8 -0.00007 -0.00025 -0.00047
Br9 -0.00185 0.00154 -0.00193
Br10 -0.00067 -0.00218 -0.00141
Br11 0.00113 -0.00444 -0.00310
Br12 0.00048 0.00146 -0.00022
Br13 0.00250 0.00213 -0.00232
Br14 0.00046 0.00217 0.00039
Br15 -0.00247 -0.00533 0.00029
Br16 0.00201 -0.00505 0.00013
Br17 -0.00023 -0.00294 -0.00091
Br18 -0.00046 0.00046 -0.00050
Br19 0.00058 -0.00005 -0.00083
Br20 -0.00066 -0.00061 0.00175
Br21 0.00027 -0.00090 -0.00169
Br22 -0.00013 0.00051 -0.00099
Br23 0.00004 -0.00302 -0.00241
Br24 -0.00013 -0.00106 -0.00062
Sr1 -0.00045 0.00221 -0.00152
Sr2 -0.00007 -0.00368 0.00210
Cs1 -0.00017 0.00008 0.00043
Cs2 -0.00023 -0.00140 -0.00068
Cs3 -0.00010 0.00101 0.00165
Cs4 0.00029 -0.00157 -0.00024
Cs5 0.00028 0.02141 0.00356
Cs6 0.00020 -0.00083 -0.00159
Cs7 -0.00024 0.00042 0.00076
Cs8 -0.00024 -0.00035 -0.00104
Hg1 -0.00015 0.00102 0.00199
Pb1 0.00042 0.00198 0.00176
Pb2 -0.00125 0.00370 0.00103
Pb3 0.00131 -0.00541 0.00189

Cs5 moved by 0.00004 0.00533 0.01402; energy -177021.629468
Mn1 -0.00030 0.00123 -0.00123
Mn2 0.00005 0.00005 0.00495
Br1 -0.00071 -0.00033 0.00002
Br2 0.00012 -0.00212 -0.00337
Br3 0.00064 -0.00030 0.00000
Br4 -0.00056 -0.00039 -0.00042
Br5 0.00011 0.00178 0.00302
Br6 0.00109 -0.00022 -0.00132
Br7 -0.00126 -0.00055 0.00020
Br8 -0.00003 -0.00281 -0.00217
Br9 -0.00099 0.00056 -0.00091
Br10 0.00337 0.00257 0.00422
Br11 0.00128 0.00024 0.00027
Br12 -0.00025 -0.00046 0.00116
Br13 0.00168 0.00128 -0.00139
Br14 0.00044 0.00008 0.00011
Br15 0.00221 0.00160 0.00241
Br16 -0.00133 0.00284 0.00249
Br17 -0.00029 -0.00073 0.00071
Br18 -0.00011 -0.00016 0.00023
Br19 0.00008 -0.00056 0.00053
Br20 -0.00067 -0.00263 0.00034
Br21 -0.00361 0.00303 0.00328
Br22 -0.00032 -0.00002 -0.00053
Br23 0.00004 -0.00247 -0.00207
Br24 -0.00065 -0.00043 -0.00171
Sr1 -0.00055 0.00306 -0.00109
Sr2 0.00024 -0.00012 -0.00215
Cs1 -0.00018 -0.00021 0.00033
Cs2 -0.00014 0.00054 0.00076
Cs3 -0.00008 -0.00050 0.00069
Cs4 0.00027 0.00060 -0.00031
Cs5 -0.00012 -0.01027 -0.01600
Cs6 0.00023 0.00104 -0.00008
Cs7 -0.00032 -0.00091 -0.00004
Cs8 -0.00020 0.00039 0.00097
Hg1 -0.00014 0.00225 0.00261
Pb1 0.00043 0.00282 0.00271
Pb2 -0.00043 0.00100 0.00672
Pb3 0.00093 -0.00074 -0.00392

Cs5 moved by -0.00004 -0.00533 -0.01402; energy -177021.629455
Mn1 0.00085 -0.00044 0.00140
Mn2 0.00053 0.00111 -0.00305
Br1 -0.00010 0.00013 0.00243
Br2 0.00009 0.00097 0.00031
Br3 0.00198 -0.00116 0.00204
Br4 -0.00128 -0.00091 0.00138
Br5 -0.00004 -0.00038 -0.00053
Br6 0.00004 0.00020 0.00153
Br7 -0.00244 -0.00125 0.00211
Br8 0.00007 -0.00022 -0.00059
Br9 -0.00130 0.00080 -0.00130
Br10 -0.00168 -0.00277 -0.00477
Br11 0.00111 -0.00322 -0.00470
Br12 -0.00036 0.00045 -0.00101
Br13 0.00189 0.00131 -0.00168
Br14 0.00046 0.00035 -0.00064
Br15 -0.00135 -0.00249 -0.00028
Br16 0.00133 -0.00205 -0.00058
Br17 -0.00035 -0.00075 -0.00163
Br18 0.00007 -0.00047 0.00008
Br19 0.00089 0.00012 -0.00190
Br20 -0.00079 -0.00039 0.00141
Br21 0.00121 -0.00125 -0.00443
Br22 -0.00065 -0.00021 -0.00044
Br23 0.00005 -0.00338 -0.00198
Br24 0.00045 -0.00110 0.00042
Sr1 -0.00134 0.00032 0.00160
Sr2 -0.00018 0.00054 0.00203
Cs1 -0.00017 0.00085 -0.00060
Cs2 -0.00007 -0.00151 -0.00051
Cs3 -0.00008 0.00154 0.00094
Cs4 0.00028 -0.00070 0.00002
Cs5 0.00075 0.01072 0.01681
Cs6 0.00008 -0.00113 -0.00140
Cs7 -0.00017 0.00084 -0.00007
Cs8 -0.00024 -0.00093 -0.00177
Hg1 -0.00021 0.00208 0.00054
Pb1 0.00055 0.00300 0.00027
Pb2 -0.00138 0.00112 -0.00372
Pb3 0.00149 0.00023 0.00228

Cs6 moved by 0.01500 -0.00001 0.00002; energy -177021.629522
Mn1 0.00295 0.00036 0.00002
Mn2 -0.00069 0.00030 0.00115
Br1 -0.00017 0.00005 0.00119
Br2 0.00069 -0.00042 -0.00152
Br3 0.00150 -0.00080 0.00110
Br4 0.00024 0.00045 0.00284
Br5 0.00021 0.00065 0.00121
Br6 0.00048 0.00009 -0.00001
Br7 -0.00177 -0.00087 0.00113
Br8 0.00003 -0.00153 -0.00138
Br9 -0.00097 0.00061 -0.00098
Br10 0.00094 -0.00008 -0.00007
Br11 0.00095 -0.00144 -0.00217
Br12 -0.00039 0.00004 0.00003
Br13 0.00182 0.00128 -0.00152
Br14 0.00104 -0.00002 -0.00036
Br15 0.00188 -0.00162 -0.00072
Br16 0.00004 0.00047 0.00093
Br17 -0.00014 -0.00068 -0.00049
Br18 -0.00045 -0.00091 -0.00005
Br19 0.00022 -0.00036 -0.00129
Br20 0.00070 -0.00160 0.00087
Br21 0.00072 0.00347 -0.00015
Br22 0.00026 -0.00257 -0.00068
Br23 -0.00007 -0.00291 -0.00201
Br24 -0.00036 -0.00041 0.00001
Sr1 -0.00089 0.00166 0.00025
Sr2 -0.00070 0.00004 0.00025
Cs1 -0.00037 0.00037 -0.00026
Cs2 -0.00009 -0.00049 0.00014
Cs3 0.00013 0.00049 0.00079
Cs4 0.00084 -0.00003 -0.00023
Cs5 -0.00008 0.00015 0.00047
Cs6 -0.01111 -0.00002 -0.00136
Cs7 -0.00003 -0.00005 -0.00004
Cs8 0.00054 -0.00021 -0.00034
Hg1 -0.00026 0.00218 0.00151
Pb1 0.00493 0.00295 0.00160
Pb2 -0.00262 0.00117 0.00113
Pb3 0.00005 0.00020 -0.00100

Cs6 moved by -0.01500 0.00001 -0.00002; energy -177021.629517
Mn1 -0.00240 0.00038 0.00015
Mn2 0.00128 0.00084 0.00077
Br1 -0.00060 -0.00028 0.00125
Br2 -0.00048 -0.00075 -0.00155
Br3 0.00112 -0.00067 0.00094
Br4 -0.00206 -0.00173 -0.00183
Br5 -0.00014 0.00073 0.00135
Br6 0.00066 -0.00011 0.00023
Br7 -0.00193 -0.00093 0.00118
Br8 0.00002 -0.00150 -0.00138
Br9 -0.00132 0.00076 -0.00123
Br10 0.00090 0.00004 -0.00016
Br11 0.00144 -0.00154 -0.00226
Br12 -0.00022 -0.00005 0.00013
Br13 0.00175 0.00131 -0.00155
Br14 -0.00013 0.00044 -0.00017
Br15 -0.00103 0.00064 0.00281
Br16 -0.00007 0.00040 0.00098
Br17 -0.00050 -0.00076 -0.00050
Br18 0.00042 0.00028 0.00036
Br19 0.00074 -0.00009 -0.00008
Br20 -0.00220 -0.00143 0.00085
Br21 -0.00301 -0.00191 -0.00129
Br22 -0.00124 0.00240 -0.00028
Br23 0.00016 -0.00296 -0.00205
Br24 0.00014 -0.00111 -0.00130
Sr1 -0.00098 0.00172 0.00023
Sr2 0.00075 0.00036 -0.00036
Cs1 0.00002 0.00027 -0.00002
Cs2 -0.00011 -0.00048 0.00010
Cs3 -0.00029 0.00054 0.00084
Cs4 -0.00029 -0.00007 -0.00008
Cs5 0.00042 0.00024 0.00028
Cs6 0.01146 -0.00004 -0.00010
Cs7 -0.00045 -0.00001 -0.00006
Cs8 -0.00098 -0.00034 -0.00045
Hg1 -0.00008 0.00216 0.00164
Pb1 -0.00395 0.00293 0.00144
Pb2 0.00080 0.00098 0.00184
Pb3 0.00237 -0.00068 -0.00067

Cs6 moved by 0.00006 0.01500 -0.00001; energy -177021.629445
Mn1 0.00046 -0.00120 0.00168
Mn2 0.00004 -0.00179 0.00173
Br1 -0.00052 -0.00025 0.00138
Br2 0.00011 0.00097 -0.00147
Br3 0.00205 -0.00162 0.00187
Br4 0.00096 0.00164 0.00202
Br5 0.00006 0.00080 0.00089
Br6 0.00050 0.00036 -0.00003
Br7 -0.00260 -0.00176 0.00197
Br8 0.00003 -0.00131 -0.00091
Br9 -0.00127 0.00075 -0.00122
Br10 0.00085 0.00015 -0.00014
Br11 0.00113 -0.00225 -0.00300
Br12 0.00001 -0.00071 0.00060
Br13 0.00184 0.00135 -0.00157
Br14 0.00035 0.00232 0.00017
Br15 -0.00093 0.00122 0.00199
Br16 -0.00025 -0.00016 0.00139
Br17 -0.00034 -0.00260 -0.00112
Br18 -0.00099 -0.00150 0.00014
Br19 0.00071 0.00044 -0.00157
Br20 -0.00068 0.00129 0.00172
Br21 0.00166 0.00550 0.00008
Br22 -0.00210 0.00613 0.00006
Br23 0.00013 -0.00414 -0.00288
Br24 -0.00036 0.00018 -0.00161
Sr1 -0.00090 0.00233 0.00010
Sr2 0.00013 0.00390 -0.00197
Cs1 -0.00007 0.00125 0.00060
Cs2 -0.00011 -0.00025 -0.00044
Cs3 -0.00006 0.00060 0.00147
Cs4 0.00028 -0.00051 -0.00092
Cs5 0.00013 0.00097 0.00123
Cs6 0.00026 -0.02121 -0.00410
Cs7 -0.00026 0.00144 0.00003
Cs8 -0.00022 -0.00079 -0.00127
Hg1 -0.00020 0.00329 0.00116
Pb1 -0.00046 0.00175 0.00353
Pb2 -0.00096 0.00619 -0.00126
Pb3 0.00157 -0.00278 -0.00032

Cs6 moved by -0.00006 -0.01500 0.00001; energy -177021.629447
Mn1 0.00009 0.00202 -0.00149
Mn2 0.00054 0.00294 0.00019
Br1 -0.00024 -0.00002 0.00107
Br2 0.00009 -0.00217 -0.00154
Br3 0.00056 0.00016 0.00017
Br4 -0.00276 -0.00293 -0.00101
Br5 0.00001 0.00059 0.00168
Br6 0.00063 -0.00038 0.00025
Br7 -0.00109 -0.00004 0.00033
Br8 0.00002 -0.00172 -0.00185
Br9 -0.00101 0.00061 -0.00099
Br10 0.00100 -0.00019 -0.00009
Br11 0.00125 -0.00074 -0.00143
Br12 -0.00062 0.00070 -0.00043
Br13 0.00172 0.00125 -0.00150
Br14 0.00055 -0.00185 -0.00075
Br15 0.00178 -0.00218 0.00012
Br16 0.00022 0.00103 0.00053
Br17 -0.00030 0.00115 0.00014
Br18 0.00093 0.00087 0.00016
Br19 0.00026 -0.00089 0.00019
Br20 -0.00077 -0.00431 0.00003
Br21 -0.00409 -0.00413 -0.00155
Br22 0.00097 -0.00598 -0.00098
Br23 -0.00004 -0.00171 -0.00117
Br24 0.00016 -0.00169 0.00031
Sr1 -0.00097 0.00106 0.00037
Sr2 -0.00008 -0.00347 0.00183
Cs1 -0.00028 -0.00060 -0.00087
Cs2 -0.00010 -0.00072 0.00069
Cs3 -0.00010 0.00043 0.00016
Cs4 0.00028 0.00039 0.00062
Cs5 0.00022 -0.00059 -0.00049
Cs6 0.00034 0.02109 0.00256
Cs7 -0.00023 -0.00151 -0.00013
Cs8 -0.00022 0.00026 0.00046
Hg1 -0.00015 0.00104 0.00200
Pb1 0.00142 0.00402 -0.00053
Pb2 -0.00085 -0.00410 0.00426
Pb3 0.00085 0.00228 -0.00134

Cs6 moved by 0.00004 0.00533 0.01402; energy -177021.629449
Mn1 -0.00034 0.00106 -0.00120
Mn2 -0.00005 0.00019 0.00472
Br1 -0.00080 -0.00043 0.00243
Br2 0.00019 0.00047 0.00023
Br3 0.00149 -0.00088 0.00124
Br4 0.00151 0.00217 0.00610
Br5 0.00005 -0.00085 -0.00051
Br6 0.00016 0.00025 -0.00085
Br7 -0.00198 -0.00094 0.00133
Br8 0.00002 -0.00094 -0.00137
Br9 -0.00183 0.00110 -0.00213
Br10 0.00119 0.00016 -0.00093
Br11 0.00126 -0.00245 -0.00267
Br12 -0.00029 0.00004 0.00031
Br13 0.00237 0.00164 -0.00250
Br14 0.00049 0.00028 0.00077
Br15 -0.00182 0.00154 0.00467
Br16 0.00003 0.00048 0.00097
Br17 -0.00032 -0.00087 -0.00012
Br18 0.00025 -0.00086 0.00138
Br19 0.00021 -0.00043 -0.00186
Br20 -0.00062 0.00028 0.00329
Br21 0.00059 0.00278 0.00064
Br22 -0.00203 0.00258 0.00095
Br23 0.00000 -0.00406 -0.00273
Br24 0.00069 -0.00114 -0.00171
Sr1 -0.00098 0.00166 0.00110
Sr2 0.00014 -0.00012 -0.00218
Cs1 -0.00022 0.00134 0.00050
Cs2 -0.00011 -0.00101 0.00059
Cs3 -0.00005 0.00117 0.00214
Cs4 0.00020 -0.00092 -0.00014
Cs5 0.00025 0.00126 0.00104
Cs6 -0.00059 -0.01072 -0.01737
Cs7 -0.00024 0.00064 -0.00023
Cs8 -0.00019 -0.00129 -0.00057
Hg1 -0.00014 0.00222 0.00255
Pb1 0.00093 0.00418 -0.00058
Pb2 -0.00117 0.00069 -0.00164
Pb3 0.00173 -0.00027 0.00430

Cs6 moved by -0.00004 -0.00533 -0.01402; energy -177021.629471
Mn1 0.00090 -0.00027 0.00143
Mn2 0.00063 0.00094 -0.00277
Br1 0.00000 0.00022 0.00001
Br2 0.00002 -0.00166 -0.00322
Br3 0.00113 -0.00059 0.00080
Br4 -0.00317 -0.00330 -0.00479
Br5 0.00002 0.00223 0.00307
Br6 0.00097 -0.00026 0.00107
Br7 -0.00172 -0.00086 0.00098
Br8 0.00002 -0.00208 -0.00139
Br9 -0.00045 0.00026 -0.00007
Br10 0.00066 -0.00020 0.00070
Br11 0.00112 -0.00053 -0.00177
Br12 -0.00032 -0.00005 -0.00015
Br13 0.00119 0.00095 -0.00057
Br14 0.00041 0.00019 -0.00137
Br15 0.00280 -0.00262 -0.00279
Br16 -0.00006 0.00040 0.00094
Br17 -0.00032 -0.00057 -0.00087
Br18 -0.00028 0.00023 -0.00107
Br19 0.00077 -0.00002 0.00048
Br20 -0.00084 -0.00330 -0.00154
Br21 -0.00287 -0.00119 -0.00206
Br22 0.00102 -0.00273 -0.00192
Br23 0.00009 -0.00179 -0.00131
Br24 -0.00089 -0.00037 0.00043
Sr1 -0.00089 0.00171 -0.00063
Sr2 -0.00008 0.00052 0.00208
Cs1 -0.00014 -0.00069 -0.00078
Cs2 -0.00010 0.00004 -0.00035
Cs3 -0.00011 -0.00014 -0.00051
Cs4 0.00035 0.00081 -0.00015
Cs5 0.00010 -0.00089 -0.00029
Cs6 0.00061 0.01054 0.01579
Cs7 -0.00025 -0.00070 0.00013
Cs8 -0.00025 0.00074 -0.00024
Hg1 -0.00021 0.00211 0.00059
Pb1 0.00006 0.00164 0.00353
Pb2 -0.00064 0.00147 0.00458
Pb3 0.00069 -0.00021 -0.00601

Cs7 moved by 0.01500 -0.00001 0.00002; energy -177021.629507
Mn1 -0.00068 0.00035 0.00034
Mn2 0.00026 0.00059 0.00091
Br1 0.00047 -0.00186 0.00118
Br2 -0.00003 -0.00056 -0.00152
Br3 0.00195 -0.00084 0.00078
Br4 -0.00093 -0.00064 0.00046
Br5 0.00003 0.00070 0.00130
Br6 0.00062 -0.00002 0.00014
Br7 -0.00020 0.00001 0.00350
Br8 0.00024 -0.00147 -0.00131
Br9 -0.00131 0.00086 -0.00133
Br10 0.00086 -0.00008 -0.00003
Br11 0.00179 -0.00169 -0.00219
Br12 0.00075 -0.00100 -0.00129
Br13 0.00167 0.00115 -0.00133
Br14 0.00032 0.00026 -0.00024
Br15 0.00028 -0.00040 0.00091
Br16 -0.00028 0.00024 0.00041
Br17 0.00096 -0.00073 -0.00043
Br18 0.00136 0.00125 0.00084
Br19 0.00050 -0.00025 -0.00059
Br20 -0.00053 -0.00153 0.00085
Br21 -0.00128 0.00040 -0.00081
Br22 -0.00058 0.00082 -0.00066
Br23 0.00062 -0.00283 -0.00196
Br24 0.00011 -0.00086 -0.00051
Sr1 -0.00160 0.00203 0.00001
Sr2 0.00317 0.00011 -0.00017
Cs1 0.00050 0.00036 -0.00011
Cs2 0.00013 -0.00048 0.00012
Cs3 -0.00008 0.00051 0.00080
Cs4 0.00010 -0.00015 -0.00004
Cs5 0.00075 0.00019 0.00029
Cs6 0.00037 -0.00006 -0.00073
Cs7 -0.01267 -0.00001 -0.00036
Cs8 -0.00048 -0.00022 -0.00047
Hg1 -0.00144 0.00199 0.00162
Pb1 -0.00068 0.00315 0.00096
Pb2 0.00354 0.00097 0.00147
Pb3 0.00142 -0.00029 -0.00082

Cs7 moved by -0.01500 0.00001 -0.00002; energy -177021.629514
Mn1 0.00123 0.00043 -0.00015
Mn2 0.00033 0.00056 0.00102
Br1 -0.00129 0.00170 0.00127
Br2 0.00023 -0.00062 -0.00156
Br3 0.00064 -0.00061 0.00129
Br4 -0.00091 -0.00067 0.00050
Br5 0.00003 0.00068 0.00126
Br6 0.00051 0.00000 0.00008
Br7 -0.00346 -0.00178 -0.00112
Br8 -0.00019 -0.00156 -0.00146
Br9 -0.00097 0.00050 -0.00088
Br10 0.00099 0.00004 -0.00020
Br11 0.00059 -0.00130 -0.00224
Br12 -0.00135 0.00097 0.00142
Br13 0.00190 0.00144 -0.00174
Br14 0.00058 0.00018 -0.00029
Br15 0.00054 -0.00055 0.00123
Br16 0.00025 0.00064 0.00151
Br17 -0.00168 -0.00073 -0.00059
Br18 -0.00141 -0.00193 -0.00055
Br19 0.00048 -0.00019 -0.00078
Br20 -0.00093 -0.00149 0.00090
Br21 -0.00094 0.00125 -0.00061
Br22 -0.00038 -0.00103 -0.00031
Br23 -0.00053 -0.00302 -0.00209
Br24 -0.00031 -0.00066 -0.00079
Sr1 -0.00027 0.00135 0.00047
Sr2 -0.00312 0.00024 0.00002
Cs1 -0.00086 0.00027 -0.00016
Cs2 -0.00034 -0.00049 0.00012
Cs3 -0.00008 0.00052 0.00082
Cs4 0.00046 0.00004 -0.00026
Cs5 -0.00040 0.00020 0.00045
Cs6 -0.00006 -0.00003 -0.00075
Cs7 0.01226 -0.00010 0.00021
Cs8 0.00004 -0.00032 -0.00034
Hg1 0.00110 0.00233 0.00152
Pb1 0.00164 0.00268 0.00204
Pb2 -0.00535 0.00125 0.00155
Pb3 0.00100 -0.00020 -0.00085

Cs7 moved by 0.00006 0.01500 -0.00001; energy -177021.629476
Mn1 0.00043 0.00369 -0.00165
Mn2 0.00010 0.00148 0.00059
Br1 -0.00167 0.00401 0.00118
Br2 0.00017 -0.00131 -0.00211
Br3 0.00063 0.00052 0.00028
Br4 -0.00153 -0.00136 0.00110
Br5 0.00005 0.00063 0.00156
Br6 0.00065 -0.00007 0.00015
Br7 -0.00021 0.00082 0.00170
Br8 0.00000 -0.00196 -0.00219
Br9 -0.00093 0.00078 -0.00096
Br10 0.00093 0.00004 -0.00007
Br11 0.00107 0.00011 -0.00237
Br12 -0.00155 0.00226 0.00157
Br13 0.00153 0.00133 -0.00137
Br14 0.00039 -0.00067 -0.00090
Br15 0.00091 -0.00121 0.00174
Br16 0.00010 0.00108 0.00018
Br17 -0.00032 0.00210 0.00027
Br18 0.00225 0.00364 0.00162
Br19 0.00015 -0.00086 -0.00013
Br20 -0.00074 -0.00346 0.00022
Br21 -0.00196 0.00018 -0.00076
Br22 -0.00024 -0.00157 -0.00008
Br23 0.00008 -0.00127 -0.00124
Br24 0.00057 -0.00160 0.00014
Sr1 -0.00062 -0.00017 0.00082
Sr2 0.00016 -0.00027 0.00144
Cs1 -0.00016 -0.00018 -0.00096
Cs2 -0.00011 -0.00040 0.00073
Cs3 -0.00007 0.00074 0.00018
Cs4 0.00022 0.00074 0.00051
Cs5 0.00017 -0.00027 -0.00040
Cs6 0.00013 0.00143 -0.00058
Cs7 -0.00013 -0.01714 -0.00435
Cs8 -0.00012 0.00073 0.00055
Hg1 -0.00030 -0.00006 0.00206
Pb1 0.00015 0.00707 -0.00091
Pb2 -0.00144 -0.00038 0.00369
Pb3 0.00121 0.00082 -0.00126

Cs7 moved by -0.00006 -0.01500 0.00001; energy -177021.629476
Mn1 0.00012 -0.00288 0.00183
Mn2 0.00048 -0.00035 0.00133
Br1 0.00074 -0.00393 0.00126
Br2 0.00003 0.00016 -0.00095
Br3 0.00199 -0.00197 0.00176
Br4 -0.00030 0.00006 -0.00016
Br5 0.00002 0.00075 0.00101
Br6 0.00048 0.00006 0.00007
Br7 -0.00347 -0.00262 0.00064
Br8 0.00004 -0.00107 -0.00057
Br9 -0.00136 0.00058 -0.00125
Br10 0.00092 -0.00007 -0.00016
Br11 0.00131 -0.00305 -0.00212
Br12 0.00097 -0.00230 -0.00148
Br13 0.00203 0.00126 -0.00170
Br14 0.00051 0.00110 0.00037
Br15 -0.00008 0.00025 0.00041
Br16 -0.00013 -0.00021 0.00173
Br17 -0.00031 -0.00353 -0.00125
Br18 -0.00244 -0.00459 -0.00138
Br19 0.00082 0.00041 -0.00125
Br20 -0.00071 0.00044 0.00154
Br21 -0.00028 0.00150 -0.00067
Br22 -0.00074 0.00135 -0.00089
Br23 0.00000 -0.00462 -0.00277
Br24 -0.00078 0.00008 -0.00144
Sr1 -0.00125 0.00354 -0.00034
Sr2 -0.00011 0.00071 -0.00156
Cs1 -0.00019 0.00083 0.00068
Cs2 -0.00010 -0.00056 -0.00048
Cs3 -0.00010 0.00028 0.00144
Cs4 0.00033 -0.00085 -0.00081
Cs5 0.00017 0.00064 0.00114
Cs6 0.00017 -0.00152 -0.00090
Cs7 -0.00011 0.01711 0.00437
Cs8 -0.00032 -0.00126 -0.00134
Hg1 -0.00005 0.00440 0.00107
Pb1 0.00083 -0.00129 0.00393
Pb2 -0.00038 0.00247 -0.00071
Pb3 0.00121 -0.00130 -0.00041

Cs7 moved by 0.00004 0.00533 0.01402; energy -177021.629452
Mn1 0.00037 -0.00045 -0.00214
Mn2 0.00023 0.00070 0.00168
Br1 -0.00166 0.00106 0.00258
Br2 0.00010 -0.00129 -0.00192
Br3 0.00085 -0.00036 0.00158
Br4 -0.00108 -0.00067 0.00067
Br5 0.00004 0.00089 0.00111
Br6 0.00029 0.00014 -0.00062
Br7 0.00077 0.00086 0.00552
Br8 -0.00002 -0.00281 -0.00305
Br9 -0.00148 0.00099 -0.00193
Br10 0.00132 0.00014 -0.00094
Br11 0.00122 -0.00040 -0.00032
Br12 -0.00184 0.00229 0.00420
Br13 0.00209 0.00160 -0.00233
Br14 0.00052 -0.00079 -0.00081
Br15 0.00019 -0.00024 0.00113
Br16 -0.00052 0.00011 -0.00031
Br17 -0.00011 0.00118 0.00197
Br18 0.00167 0.00136 0.00212
Br19 0.00087 0.00006 -0.00080
Br20 -0.00074 -0.00187 0.00112
Br21 -0.00070 0.00041 0.00066
Br22 -0.00072 -0.00070 0.00060
Br23 0.00007 -0.00175 -0.00087
Br24 0.00013 -0.00101 -0.00039
Sr1 -0.00061 0.00142 0.00436
Sr2 -0.00085 0.00159 -0.00098
Cs1 -0.00017 -0.00066 -0.00023
Cs2 -0.00010 0.00016 0.00148
Cs3 -0.00009 0.00002 0.00127
Cs4 0.00039 0.00089 0.00044
Cs5 0.00011 -0.00073 0.00040
Cs6 0.00015 0.00055 -0.00090
Cs7 -0.00062 -0.01016 -0.01780
Cs8 -0.00022 0.00098 0.00024
Hg1 -0.00025 0.00138 0.00533
Pb1 0.00004 0.00303 -0.00140
Pb2 -0.00075 0.00235 -0.00110
Pb3 0.00110 -0.00029 0.00044

Cs7 moved by -0.00004 -0.00533 -0.01402; energy -177021.629454
Mn1 0.00019 0.00124 0.00236
Mn2 0.00035 0.00045 0.00024
Br1 0.00084 -0.00123 -0.00014
Br2 0.00011 0.00013 -0.00114
Br3 0.00171 -0.00107 0.00057
Br4 -0.00075 -0.00063 0.00029
Br5 0.00003 0.00049 0.00145
Br6 0.00085 -0.00016 0.00085
Br7 -0.00430 -0.00257 -0.00294
Br8 0.00006 -0.00022 0.00029
Br9 -0.00080 0.00038 -0.00027
Br10 0.00052 -0.00018 0.00072
Br11 0.00116 -0.00255 -0.00419
Br12 0.00138 -0.00248 -0.00436
Br13 0.00148 0.00100 -0.00074
Br14 0.00038 0.00122 0.00028
Br15 0.00063 -0.00071 0.00101
Br16 0.00050 0.00077 0.00223
Br17 -0.00054 -0.00262 -0.00295
Br18 -0.00174 -0.00207 -0.00181
Br19 0.00010 -0.00051 -0.00058
Br20 -0.00072 -0.00115 0.00064
Br21 -0.00154 0.00125 -0.00208
Br22 -0.00025 0.00047 -0.00157
Br23 0.00002 -0.00413 -0.00313
Br24 -0.00033 -0.00050 -0.00090
Sr1 -0.00127 0.00197 -0.00392
Sr2 0.00092 -0.00119 0.00090
Cs1 -0.00019 0.00130 -0.00005
Cs2 -0.00011 -0.00113 -0.00124
Cs3 -0.00007 0.00101 0.00036
Cs4 0.00016 -0.00101 -0.00073
Cs5 0.00023 0.00112 0.00035
Cs6 0.00015 -0.00065 -0.00059
Cs7 -0.00009 0.01017 0.01769
Cs8 -0.00022 -0.00151 -0.00105
Hg1 -0.00009 0.00294 -0.00216
Pb1 0.00093 0.00279 0.00438
Pb2 -0.00106 -0.00021 0.00402
Pb3 0.00132 -0.00020 -0.00211

Cs8 moved by 0.01500 -0.00001 0.00002; energy -177021.629508
Mn1 -0.00068 0.00008 0.00039
Mn2 0.00324 0.00064 0.00105
Br1 0.00101 0.00088 0.00404
Br2 0.00178 -0.00048 -0.00156
Br3 0.00142 -0.00117 0.00105
Br4 -0.00120 0.00008 0.00041
Br5 -0.00022 0.00065 0.00126
Br6 0.00200 -0.00130 -0.00222
Br7 -0.00083 -0.00227 0.00111
Br8 0.00065 -0.00158 -0.00144
Br9 -0.00128 0.00080 -0.00131
Br10 0.00065 -0.00036 -0.00068
Br11 0.00140 -0.00154 -0.00227
Br12 -0.00025 -0.00001 0.00010
Br13 0.00169 0.00119 -0.00137
Br14 0.00045 0.00023 -0.00026
Br15 0.00028 -0.00036 0.00091
Br16 -0.00010 0.00036 0.00105
Br17 -0.00047 -0.00072 -0.00049
Br18 0.00014 -0.00046 0.00033
Br19 0.00049 -0.00028 -0.00062
Br20 -0.00020 -0.00136 0.00099
Br21 -0.00128 0.00109 -0.00019
Br22 -0.00048 -0.00014 -0.00044
Br23 0.00023 -0.00300 -0.00205
Br24 0.00184 0.00264 -0.00009
Sr1 -0.00202 0.00191 -0.00004
Sr2 0.00002 0.00023 -0.00009
Cs1 0.00005 0.00032 -0.00014
Cs2 0.00084 -0.00059 0.00018
Cs3 -0.00037 0.00045 0.00091
Cs4 0.00028 -0.00006 -0.00018
Cs5 0.00040 0.00021 0.00039
Cs6 0.00091 -0.00005 -0.00072
Cs7 -0.00050 0.00007 -0.00008
Cs8 -0.01266 -0.00232 -0.00113
Hg1 -0.00123 0.00224 0.00172
Pb1 -0.00079 0.00321 0.00096
Pb2 0.00341 0.00102 0.00133
Pb3 0.00139 -0.00026 -0.00079

Cs8 moved by -0.01500 0.00001 -0.00002; energy -177021.629514
Mn1 0.00123 0.00071 -0.00018
Mn2 -0.00265 0.00055 0.00091
Br1 -0.00183 -0.00111 -0.00167
Br2 -0.00156 -0.00065 -0.00149
Br3 0.00117 -0.00030 0.00098
Br4 -0.00064 -0.00139 0.00054
Br5 0.00028 0.00073 0.00130
Br6 -0.00091 0.00133 0.00250
Br7 -0.00284 0.00041 0.00120
Br8 -0.00061 -0.00145 -0.00132
Br9 -0.00100 0.00056 -0.00090
Br10 0.00122 0.00032 0.00045
Br11 0.00099 -0.00145 -0.00216
Br12 -0.00036 0.00000 0.00006
Br13 0.00187 0.00140 -0.00170
Br14 0.00046 0.00021 -0.00027
Br15 0.00054 -0.00059 0.00124
Br16 0.00007 0.00051 0.00086
Br17 -0.00018 -0.00072 -0.00048
Br18 -0.00017 -0.00017 -0.00002
Br19 0.00049 -0.00017 -0.00076
Br20 -0.00125 -0.00166 0.00076
Br21 -0.00095 0.00055 -0.00123
Br22 -0.00049 -0.00008 -0.00053
Br23 -0.00015 -0.00285 -0.00199
Br24 -0.00201 -0.00407 -0.00119
Sr1 0.00014 0.00147 0.00050
Sr2 0.00004 0.00018 -0.00002
Cs1 -0.00041 0.00032 -0.00014
Cs2 -0.00104 -0.00039 0.00007
Cs3 0.00021 0.00058 0.00071
Cs4 0.00027 -0.00006 -0.00012
Cs5 -0.00005 0.00017 0.00036
Cs6 -0.00061 -0.00004 -0.00078
Cs7 0.00002 -0.00013 -0.00001
Cs8 0.01222 0.00174 0.00034
Hg1 0.00089 0.00211 0.00143
Pb1 0.00177 0.00259 0.00203
Pb2 -0.00522 0.00106 0.00159
Pb3 0.00102 -0.00023 -0.00089

Cs8 moved by 0.00006 0.01500 -0.00001; energy -177021.629466
Mn1 0.00005 -0.00123 0.00072
Mn2 0.00079 -0.00038 0.00213
Br1 0.00113 0.00138 0.00245
Br2 -0.00002 0.00231 -0.00056
Br3 0.00105 -0.00136 0.00119
Br4 -0.00056 -0.00189 0.00072
Br5 -0.00003 -0.00047 0.00029
Br6 -0.00079 0.00198 0.00206
Br7 -0.00319 0.00173 0.00137
Br8 0.00006 0.00018 -0.00209
Br9 -0.00078 -0.00004 -0.00059
Br10 0.00103 0.00083 -0.00097
Br11 0.00118 -0.00168 -0.00282
Br12 -0.00022 0.00000 0.00013
Br13 0.00150 0.00062 -0.00108
Br14 0.00046 0.00004 -0.00011
Br15 0.00052 -0.00035 0.00111
Br16 -0.00004 0.00071 0.00100
Br17 -0.00032 -0.00116 -0.00096
Br18 0.00052 -0.00116 0.00100
Br19 0.00025 -0.00021 -0.00065
Br20 -0.00064 -0.00092 0.00209
Br21 -0.00136 0.00165 -0.00165
Br22 -0.00109 -0.00086 0.00008
Br23 0.00005 -0.00510 -0.00282
Br24 0.00355 0.00638 0.00029
Sr1 -0.00080 -0.00037 0.00095
Sr2 -0.00011 0.00097 -0.00040
Cs1 -0.00016 0.00182 -0.00002
Cs2 -0.00020 -0.00098 -0.00078
Cs3 -0.00013 0.00161 0.00159
Cs4 0.00029 0.00018 -0.00079
Cs5 0.00015 0.00027 0.00105
Cs6 0.00022 -0.00058 -0.00163
Cs7 -0.00019 0.00096 0.00090
Cs8 -0.00244 -0.01827 -0.00454
Hg1 -0.00004 0.00580 0.00007
Pb1 0.00020 0.00735 -0.00095
Pb2 -0.00117 -0.00070 0.00327
Pb3 0.00126 0.00093 -0.00103

Cs8 moved by -0.00006 -0.01500 0.00001; energy -177021.629474
Mn1 0.00050 0.00201 -0.00051
Mn2 -0.00020 0.00150 -0.00019
Br1 -0.00195 -0.00158 -0.00003
Br2 0.00021 -0.00347 -0.00250
Br3 0.00154 -0.00016 0.00086
Br4 -0.00127 0.00060 0.00023
Br5 0.00010 0.00186 0.00227
Br6 0.00188 -0.00197 -0.00178
Br7 -0.00040 -0.00375 0.00094
Br8 -0.00002 -0.00327 -0.00060
Br9 -0.00151 0.00141 -0.00162
Br10 0.00082 -0.00087 0.00075
Br11 0.00120 -0.00131 -0.00161
Br12 -0.00039 -0.00001 0.00003
Br13 0.00207 0.00197 -0.00199
Br14 0.00044 0.00039 -0.00042
Br15 0.00030 -0.00059 0.00103
Br16 0.00000 0.00016 0.00091
Br17 -0.00033 -0.00029 -0.00002
Br18 -0.00055 0.00053 -0.00069
Br19 0.00072 -0.00023 -0.00073
Br20 -0.00081 -0.00208 -0.00035
Br21 -0.00087 0.00000 0.00022
Br22 0.00012 0.00063 -0.00105
Br23 0.00004 -0.00075 -0.00123
Br24 -0.00353 -0.00751 -0.00153
Sr1 -0.00108 0.00375 -0.00049
Sr2 0.00017 -0.00056 0.00028
Cs1 -0.00019 -0.00118 -0.00026
Cs2 -0.00001 0.00002 0.00103
Cs3 -0.00003 -0.00058 0.00004
Cs4 0.00026 -0.00028 0.00050
Cs5 0.00020 0.00011 -0.00030
Cs6 0.00009 0.00047 0.00015
Cs7 -0.00030 -0.00103 -0.00101
Cs8 0.00172 0.01758 0.00360
Hg1 -0.00030 -0.00148 0.00309
Pb1 0.00078 -0.00150 0.00391
Pb2 -0.00063 0.00289 -0.00032
Pb3 0.00116 -0.00142 -0.00063

Cs8 moved by 0.00004 0.00533 0.01402; energy -177021.629450
Mn1 0.00008 -0.00007 0.00342
Mn2 -0.00029 0.00155 -0.00112
Br1 0.00217 0.00191 0.00709
Br2 0.00011 0.00130 0.00094
Br3 0.00173 -0.00135 0.00241
Br4 -0.00121 -0.00123 0.00164
Br5 0.00014 -0.00065 0.00063
Br6 -0.00136 0.00222 0.00512
Br7 -0.00311 -0.00037 0.00273
Br8 -0.00004 -0.00023 0.00133
Br9 -0.00134 0.00086 -0.00103
Br10 0.00005 -0.00051 -0.00091
Br11 0.00118 -0.00253 -0.00374
Br12 -0.00051 0.00016 -0.00066
Br13 0.00199 0.00143 -0.00153
Br14 0.00046 0.00024 -0.00054
Br15 -0.00012 -0.00016 0.00012
Br16 0.00032 0.00072 0.00015
Br17 -0.00038 -0.00137 -0.00086
Br18 0.00010 -0.00051 0.00037
Br19 0.00081 -0.00002 -0.00148
Br20 -0.00068 0.00003 0.00082
Br21 -0.00031 0.00054 -0.00173
Br22 -0.00064 -0.00019 -0.00026
Br23 0.00004 -0.00368 -0.00203
Br24 0.00189 0.00217 0.00064
Sr1 -0.00094 0.00122 0.00489
Sr2 0.00004 0.00031 0.00068
Cs1 -0.00017 0.00097 -0.00033
Cs2 -0.00008 -0.00155 -0.00018
Cs3 0.00001 0.00167 0.00128
Cs4 0.00028 -0.00052 0.00030
Cs5 0.00014 0.00082 0.00176
Cs6 0.00023 -0.00104 -0.00091
Cs7 -0.00028 0.00119 0.00060
Cs8 -0.00147 -0.01046 -0.01755
Hg1 -0.00003 0.00176 -0.00097
Pb1 0.00023 0.00294 -0.00098
Pb2 -0.00031 0.00244 -0.00057
Pb3 0.00125 0.00000 0.00046

Cs8 moved by -0.00004 -0.00533 -0.01402; energy -177021.629464
Mn1 0.00047 0.00086 -0.00325
Mn2 0.00086 -0.00041 0.00301
Br1 -0.00316 -0.00223 -0.00500
Br2 0.00011 -0.00246 -0.00401
Br3 0.00088 -0.00012 -0.00038
Br4 -0.00062 -0.00006 -0.00068
Br5 -0.00007 0.00203 0.00194
Br6 0.00232 -0.00208 -0.00463
Br7 -0.00057 -0.00146 -0.00042
Br8 0.00008 -0.00284 -0.00402
Br9 -0.00094 0.00050 -0.00117
Br10 0.00180 0.00048 0.00071
Br11 0.00120 -0.00046 -0.00069
Br12 -0.00010 -0.00017 0.00082
Br13 0.00157 0.00116 -0.00154
Br14 0.00044 0.00020 0.00001
Br15 0.00095 -0.00079 0.00203
Br16 -0.00034 0.00016 0.00176
Br17 -0.00027 -0.00008 -0.00013
Br18 -0.00013 -0.00012 -0.00007
Br19 0.00017 -0.00043 0.00011
Br20 -0.00078 -0.00305 0.00090
Br21 -0.00194 0.00110 0.00029
Br22 -0.00033 -0.00003 -0.00071
Br23 0.00004 -0.00218 -0.00201
Br24 -0.00206 -0.00362 -0.00195
Sr1 -0.00094 0.00215 -0.00437
Sr2 0.00002 0.00009 -0.00079
Cs1 -0.00018 -0.00033 0.00005
Cs2 -0.00013 0.00058 0.00042
Cs3 -0.00017 -0.00063 0.00035
Cs4 0.00027 0.00041 -0.00060
Cs5 0.00021 -0.00043 -0.00101
Cs6 0.00008 0.00095 -0.00056
Cs7 -0.00020 -0.00127 -0.00070
Cs8 0.00137 0.00990 0.01675
Hg1 -0.00032 0.00258 0.00410
Pb1 0.00075 0.00286 0.00399
Pb2 -0.00151 -0.00031 0.00358
Pb3 0.00117 -0.00049 -0.00214

Hg1 moved by 0.01500 -0.00001 0.00002; energy -177021.629083
Mn1 0.00165 0.00035 -0.00011
Mn2 0.00020 0.00040 0.00089
Br1 -0.00227 -0.00070 0.00217
Br2 -0.00029 -0.00036 -0.00142
Br3 0.01778 -0.00848 0.01386
Br4 -0.00090 -0.00060 0.00050
Br5 -0.00036 0.00092 0.00138
Br6 0.00059 -0.00001 0.00012
Br7 0.00634 0.00549 -0.00871
Br8 -0.00046 -0.00132 -0.00131
Br9 0.01638 -0.00804 0.01283
Br10 0.00100 0.00008 -0.00016
Br11 0.00106 -0.00153 -0.00220
Br12 -0.00028 -0.00002 0.00011
Br13 0.00957 0.00713 -0.01065
Br14 -0.00006 0.00017 -0.00048
Br15 -0.00218 0.00068 -0.00086
Br16 0.00005 0.00041 0.00081
Br17 -0.00084 -0.00076 -0.00072
Br18 -0.00001 -0.00030 0.00015
Br19 -0.00139 -0.00082 0.00024
Br20 -0.00085 -0.00155 0.00090
Br21 -0.00372 0.00199 -0.00266
Br22 -0.00047 -0.00019 -0.00061
Br23 -0.00032 -0.00273 -0.00196
Br24 -0.00012 -0.00075 -0.00068
Sr1 -0.00057 0.00169 0.00023
Sr2 -0.00001 0.00035 0.00006
Cs1 0.00312 0.00061 -0.00037
Cs2 0.00321 -0.00020 -0.00009
Cs3 -0.00120 0.00064 0.00092
Cs4 -0.00097 -0.00017 -0.00019
Cs5 0.00008 0.00016 0.00042
Cs6 0.00006 -0.00007 -0.00069
Cs7 -0.00151 -0.00015 -0.00009
Cs8 -0.00128 -0.00014 -0.00029
Hg1 -0.06934 0.00691 -0.00752
Pb1 0.00088 0.00296 0.00151
Pb2 0.01267 -0.00042 0.00347
Pb3 0.01472 -0.00165 0.00121

Hg1 moved by -0.01500 0.00001 -0.00002; energy -177021.629088
Mn1 -0.00110 0.00044 0.00032
Mn2 0.00039 0.00074 0.00104
Br1 0.00146 0.00049 0.00028
Br2 0.00049 -0.00081 -0.00164
Br3 -0.01619 0.00773 -0.01292
Br4 -0.00094 -0.00071 0.00047
Br5 0.00042 0.00047 0.00119
Br6 0.00054 0.00000 0.00010
Br7 -0.00957 -0.00679 0.01029
Br8 0.00050 -0.00177 -0.00149
Br9 -0.01764 0.00868 -0.01394
Br10 0.00086 -0.00012 -0.00007
Br11 0.00133 -0.00145 -0.00223
Br12 -0.00032 0.00001 0.00006
Br13 -0.00649 -0.00504 0.00832
Br14 0.00096 0.00026 -0.00005
Br15 0.00301 -0.00163 0.00300
Br16 -0.00009 0.00047 0.00110
Br17 0.00020 -0.00068 -0.00026
Br18 -0.00003 -0.00032 0.00015
Br19 0.00237 0.00038 -0.00163
Br20 -0.00061 -0.00150 0.00083
Br21 0.00148 -0.00034 0.00124
Br22 -0.00049 -0.00003 -0.00036
Br23 0.00040 -0.00308 -0.00205
Br24 -0.00007 -0.00077 -0.00060
Sr1 -0.00130 0.00165 0.00022
Sr2 0.00007 0.00005 -0.00017
Cs1 -0.00348 0.00000 0.00007
Cs2 -0.00342 -0.00073 0.00035
Cs3 0.00103 0.00038 0.00069
Cs4 0.00153 0.00007 -0.00010
Cs5 0.00027 0.00022 0.00032
Cs6 0.00024 -0.00002 -0.00079
Cs7 0.00103 0.00008 -0.00002
Cs8 0.00084 -0.00040 -0.00050
Hg1 0.06901 -0.00255 0.01067
Pb1 0.00009 0.00290 0.00151
Pb2 -0.01449 0.00258 -0.00053
Pb3 -0.01230 0.00114 -0.00286

Hg1 moved by 0.00006 0.01500 -0.00001; energy -177021.629199
Mn1 -0.00004 0.00462 -0.00239
Mn2 -0.00015 0.00492 -0.00040
Br1 -0.00282 -0.00196 0.00392
Br2 0.00012 -0.00297 -0.00212
Br3 -0.00896 0.00338 -0.00603
Br4 -0.00222 -0.00248 0.00143
Br5 0.00005 -0.00147 0.00076
Br6 0.00158 -0.00239 0.00074
Br7 0.00574 0.00365 -0.00552
Br8 -0.00010 0.01458 0.00929
Br9 -0.01190 0.00548 -0.00862
Br10 -0.00038 -0.00226 0.00060
Br11 0.00120 -0.00338 -0.00280
Br12 -0.00120 0.00065 -0.00188
Br13 0.00967 0.00629 -0.00852
Br14 0.00042 0.00174 0.00069
Br15 0.00187 -0.00197 0.00303
Br16 0.00121 0.00049 -0.00083
Br17 -0.00035 0.00080 0.00062
Br18 -0.00095 0.00065 -0.00156
Br19 -0.00139 -0.00176 0.00140
Br20 -0.00073 -0.00572 -0.00154
Br21 0.00086 -0.00096 0.00173
Br22 0.00071 0.00027 -0.00196
Br23 -0.00005 0.00871 0.00551
Br24 0.00102 -0.00287 0.00029
Sr1 -0.00099 0.00860 0.00463
Sr2 0.00053 -0.00330 0.00176
Cs1 -0.00011 -0.00130 0.00126
Cs2 -0.00002 -0.00198 0.00163
Cs3 0.00000 0.00384 -0.00069
Cs4 0.00011 -0.00246 0.00031
Cs5 0.00018 0.00135 0.00003
Cs6 0.00016 0.00107 -0.00111
Cs7 -0.00042 -0.00226 -0.00003
Cs8 -0.00015 0.00337 -0.00223
Hg1 0.00423 -0.05627 0.01280
Pb1 0.00029 0.01222 0.00767
Pb2 0.00054 0.00659 -0.00521
Pb3 0.00241 0.00448 -0.00663

Hg1 moved by -0.00006 -0.01500 0.00001; energy -177021.629134
Mn1 0.00059 -0.00383 0.00259
Mn2 0.00073 -0.00378 0.00232
Br1 0.00204 0.00176 -0.00149
Br2 0.00009 0.00183 -0.00093
Br3 0.01130 -0.00493 0.00786
Br4 0.00040 0.00119 -0.00047
Br5 0.00002 0.00283 0.00179
Br6 -0.00044 0.00237 -0.00052
Br7 -0.00916 -0.00546 0.00757
Br8 0.00015 -0.01654 -0.01110
Br9 0.00991 -0.00403 0.00663
Br10 0.00222 0.00221 -0.00082
Br11 0.00119 0.00037 -0.00165
Br12 0.00059 -0.00066 0.00203
Br13 -0.00638 -0.00368 0.00571
Br14 0.00048 -0.00128 -0.00121
Br15 -0.00102 0.00100 -0.00087
Br16 -0.00123 0.00039 0.00273
Br17 -0.00030 -0.00227 -0.00162
Br18 0.00092 -0.00128 0.00187
Br19 0.00234 0.00130 -0.00277
Br20 -0.00073 0.00273 0.00333
Br21 -0.00313 0.00262 -0.00317
Br22 -0.00169 -0.00049 0.00100
Br23 0.00013 -0.01555 -0.01044
Br24 -0.00123 0.00136 -0.00159
Sr1 -0.00088 -0.00517 -0.00412
Sr2 -0.00047 0.00371 -0.00187
Cs1 -0.00025 0.00196 -0.00153
Cs2 -0.00019 0.00099 -0.00139
Cs3 -0.00016 -0.00282 0.00234
Cs4 0.00044 0.00233 -0.00061
Cs5 0.00016 -0.00095 0.00073
Cs6 0.00014 -0.00118 -0.00038
Cs7 -0.00007 0.00221 -0.00006
Cs8 -0.00028 -0.00390 0.00140
Hg1 -0.00460 0.06054 -0.00971
Pb1 0.00069 -0.00648 -0.00472
Pb2 -0.00234 -0.00449 0.00822
Pb3 0.00000 -0.00493 0.00490

Hg1 moved by 0.00004 0.00533 0.01402; energy -177021.629192
Mn1 0.00104 0.00007 0.00503
Mn2 -0.00011 0.00071 -0.00331
Br1 0.00169 0.00138 -0.00104
Br2 0.00019 0.00081 0.00007
Br3 0.01299 -0.00584 0.00937
Br4 -0.00224 -0.00189 0.00184
Br5 0.00013 0.00231 0.00289
Br6 0.00163 -0.00135 0.00142
Br7 -0.00974 -0.00534 0.00855
Br8 -0.00017 0.01384 0.00962
Br9 0.01014 -0.00430 0.00657
Br10 -0.00040 -0.00164 0.00100
Br11 0.00114 -0.00250 -0.00396
Br12 -0.00113 -0.00034 -0.00243
Br13 -0.00576 -0.00284 0.00530
Br14 0.00039 -0.00084 -0.00203
Br15 -0.00189 0.00106 -0.00186
Br16 0.00115 0.00005 -0.00099
Br17 -0.00038 -0.00175 -0.00210
Br18 -0.00093 -0.00026 -0.00212
Br19 0.00313 0.00156 -0.00354
Br20 -0.00080 -0.00491 -0.00267
Br21 -0.00286 0.00205 -0.00315
Br22 0.00068 -0.00012 -0.00208
Br23 -0.00013 0.00799 0.00639
Br24 0.00102 -0.00184 0.00094
Sr1 -0.00098 0.00818 0.00492
Sr2 0.00061 0.00063 0.00395
Cs1 -0.00003 0.00101 -0.00272
Cs2 0.00004 0.00040 -0.00233
Cs3 0.00009 0.00002 -0.00158
Cs4 0.00027 -0.00056 0.00386
Cs5 0.00011 0.00021 0.00144
Cs6 0.00010 -0.00005 0.00026
Cs7 -0.00027 -0.00035 0.00351
Cs8 -0.00006 -0.00040 -0.00305
Hg1 -0.00709 -0.00808 -0.05806
Pb1 0.00034 0.01183 0.00796
Pb2 -0.00194 -0.00348 0.00771
Pb3 0.00002 -0.00545 0.00641

Hg1 moved by -0.00004 -0.00533 -0.01402; energy -177021.629125
Mn1 -0.00049 0.00072 -0.00483
Mn2 0.00070 0.00044 0.00523
Br1 -0.00247 -0.00158 0.00347
Br2 0.00001 -0.00194 -0.00312
Br3 -0.01073 0.00464 -0.00737
Br4 0.00041 0.00060 -0.00089
Br5 -0.00006 -0.00095 -0.00035
Br6 -0.00049 0.00133 -0.00120
Br7 0.00631 0.00379 -0.00632
Br8 0.00021 -0.01565 -0.01180
Br9 -0.01207 0.00541 -0.00874
Br10 0.00224 0.00159 -0.00123
Br11 0.00124 -0.00050 -0.00048
Br12 0.00051 0.00033 0.00258
Br13 0.00905 0.00518 -0.00829
Br14 0.00051 0.00129 0.00151
Br15 0.00273 -0.00202 0.00402
Br16 -0.00117 0.00082 0.00289
Br17 -0.00026 0.00029 0.00110
Br18 0.00090 -0.00037 0.00243
Br19 -0.00217 -0.00202 0.00217
Br20 -0.00066 0.00192 0.00444
Br21 0.00060 -0.00039 0.00170
Br22 -0.00165 -0.00010 0.00111
Br23 0.00022 -0.01501 -0.01101
Br24 -0.00123 0.00033 -0.00223
Sr1 -0.00089 -0.00475 -0.00441
Sr2 -0.00055 -0.00022 -0.00407
Cs1 -0.00033 -0.00036 0.00246
Cs2 -0.00025 -0.00138 0.00256
Cs3 -0.00026 0.00102 0.00322
Cs4 0.00029 0.00043 -0.00413
Cs5 0.00023 0.00018 -0.00068
Cs6 0.00021 -0.00006 -0.00175
Cs7 -0.00022 0.00030 -0.00363
Cs8 -0.00038 -0.00015 0.00224
Hg1 0.00675 0.01236 0.06121
Pb1 0.00064 -0.00608 -0.00502
Pb2 0.00014 0.00558 -0.00470
Pb3 0.00239 0.00499 -0.00813

Pb1 moved by 0.01500 -0.00001 0.00002; energy -177021.629155
Mn1 0.00090 0.00022 -0.00007
Mn2 0.01246 0.00422 -0.00371
Br1 -0.00025 0.00012 0.00107
Br2 -0.00114 -0.00178 -0.00182
Br3 0.00140 -0.00094 0.00108
Br4 0.00705 0.00008 -0.00146
Br5 -0.00116 0.00149 0.00248
Br6 0.00182 -0.00109 0.00173
Br7 -0.00163 -0.00072 0.00098
Br8 0.00010 -0.00154 -0.00145
Br9 -0.00076 0.00062 -0.00080
Br10 0.00065 0.00078 -0.00133
Br11 0.00126 -0.00145 -0.00219
Br12 0.00067 -0.00034 0.00067
Br13 0.00181 0.00129 -0.00178
Br14 -0.00039 0.00094 0.00084
Br15 0.00068 -0.00046 0.00144
Br16 -0.00084 0.00031 0.00119
Br17 -0.00117 -0.00188 -0.00057
Br18 0.00279 -0.00489 0.00661
Br19 0.00057 -0.00026 -0.00083
Br20 0.00135 -0.00204 0.00037
Br21 -0.00089 0.00059 -0.00058
Br22 0.02075 0.00616 -0.00621
Br23 0.00200 -0.00242 -0.00170
Br24 0.00265 -0.00517 0.00556
Sr1 -0.00185 0.00182 0.00010
Sr2 0.00883 0.00314 -0.00554
Cs1 0.00327 -0.00003 0.00135
Cs2 -0.00003 -0.00046 0.00006
Cs3 -0.00152 0.00072 0.00076
Cs4 -0.00066 0.00043 0.00030
Cs5 0.00025 0.00026 0.00029
Cs6 0.00459 -0.00104 0.00005
Cs7 -0.00141 -0.00037 -0.00039
Cs8 -0.00150 -0.00056 -0.00058
Hg1 0.00022 0.00193 0.00147
Pb1 -0.06050 0.00162 0.00202
Pb2 -0.00122 0.00178 0.00210
Pb3 0.00084 -0.00109 -0.00150

Pb1 moved by -0.01500 0.00001 -0.00002; energy -177021.629144
Mn1 -0.00033 0.00063 0.00031
Mn2 -0.01196 -0.00311 0.00568
Br1 -0.00056 -0.00033 0.00138
Br2 0.00135 0.00064 -0.00125
Br3 0.00120 -0.00051 0.00095
Br4 -0.00982 -0.00171 0.00298
Br5 0.00124 -0.00011 0.00007
Br6 -0.00069 0.00109 -0.00153
Br7 -0.00206 -0.00107 0.00133
Br8 -0.00005 -0.00148 -0.00131
Br9 -0.00150 0.00074 -0.00140
Br10 0.00120 -0.00082 0.00110
Br11 0.00113 -0.00154 -0.00225
Br12 -0.00128 0.00033 -0.00051
Br13 0.00174 0.00130 -0.00127
Br14 0.00128 -0.00051 -0.00135
Br15 0.00013 -0.00049 0.00070
Br16 0.00080 0.00056 0.00072
Br17 0.00052 0.00042 -0.00041
Br18 -0.00303 0.00451 -0.00665
Br19 0.00041 -0.00019 -0.00057
Br20 -0.00281 -0.00097 0.00140
Br21 -0.00134 0.00105 -0.00084
Br22 -0.02010 -0.00574 0.00457
Br23 -0.00191 -0.00348 -0.00237
Br24 -0.00257 0.00342 -0.00650
Sr1 -0.00002 0.00156 0.00039
Sr2 -0.00870 -0.00271 0.00538
Cs1 -0.00362 0.00072 -0.00159
Cs2 -0.00018 -0.00051 0.00018
Cs3 0.00136 0.00032 0.00087
Cs4 0.00121 -0.00055 -0.00058
Cs5 0.00009 0.00013 0.00046
Cs6 -0.00428 0.00088 -0.00158
Cs7 0.00091 0.00031 0.00030
Cs8 0.00107 0.00002 -0.00024
Hg1 -0.00057 0.00234 0.00163
Pb1 0.06074 0.00391 0.00111
Pb2 -0.00059 0.00035 0.00086
Pb3 0.00158 0.00061 -0.00017

Pb1 moved by 0.00006 0.01500 -0.00001; energy -177021.629200
Mn1 0.00079 0.00971 0.00529
Mn2 -0.00350 0.00451 -0.00433
Br1 -0.00262 -0.00297 0.00253
Br2 0.00035 -0.00391 -0.00261
Br3 0.00360 -0.00371 0.00235
Br4 0.00352 0.00301 -0.00152
Br5 0.00045 0.00395 0.00397
Br6 0.00102 -0.00070 0.00155
Br7 -0.00382 -0.00385 0.00240
Br8 -0.00001 -0.00182 -0.00082
Br9 -0.00361 0.00135 -0.00419
Br10 0.00029 -0.00153 0.00194
Br11 0.00119 -0.00264 -0.00228
Br12 0.00031 -0.00110 0.00201
Br13 0.00401 0.00218 -0.00457
Br14 0.00083 0.00288 0.00120
Br15 -0.00210 -0.00007 -0.00178
Br16 -0.00048 -0.00087 0.00259
Br17 -0.00014 -0.00373 -0.00125
Br18 -0.00560 0.00993 -0.01009
Br19 0.00277 0.00032 -0.00371
Br20 -0.00158 0.00602 0.00550
Br21 0.00114 -0.00187 0.00066
Br22 0.00923 0.00650 -0.00405
Br23 0.00001 0.00777 0.00287
Br24 -0.00289 0.00457 -0.00542
Sr1 -0.00062 0.00404 -0.00205
Sr2 -0.00281 0.00305 -0.00472
Cs1 -0.00019 -0.00081 0.00189
Cs2 -0.00016 0.00067 -0.00008
Cs3 0.00022 -0.00234 0.00117
Cs4 0.00075 -0.00262 0.00034
Cs5 0.00011 0.00112 -0.00008
Cs6 0.00017 -0.00118 0.00105
Cs7 -0.00001 0.00416 -0.00152
Cs8 0.00009 0.00414 -0.00203
Hg1 -0.00015 0.01152 0.00759
Pb1 -0.00095 -0.05687 0.00896
Pb2 -0.00045 0.00748 -0.00044
Pb3 0.00082 -0.00631 0.00163

Pb1 moved by -0.00006 -0.01500 0.00001; energy -177021.629115
Mn1 -0.00023 -0.00894 -0.00511
Mn2 0.00409 -0.00335 0.00622
Br1 0.00182 0.00277 -0.00009
Br2 -0.00015 0.00273 -0.00047
Br3 -0.00100 0.00226 -0.00033
Br4 -0.00542 -0.00431 0.00253
Br5 -0.00039 -0.00255 -0.00140
Br6 0.00012 0.00068 -0.00133
Br7 0.00014 0.00205 -0.00010
Br8 0.00005 -0.00121 -0.00195
Br9 0.00134 0.00000 0.00199
Br10 0.00155 0.00148 -0.00215
Br11 0.00120 -0.00035 -0.00215
Br12 -0.00093 0.00109 -0.00185
Br13 -0.00046 0.00039 0.00151
Br14 0.00007 -0.00245 -0.00173
Br15 0.00294 -0.00088 0.00393
Br16 0.00045 0.00175 -0.00069
Br17 -0.00050 0.00229 0.00027
Br18 0.00531 -0.01038 0.00998
Br19 -0.00180 -0.00076 0.00234
Br20 0.00015 -0.00984 -0.00446
Br21 -0.00338 0.00352 -0.00208
Br22 -0.01006 -0.00675 0.00302
Br23 0.00008 -0.01250 -0.00612
Br24 0.00290 -0.00618 0.00438
Sr1 -0.00126 -0.00066 0.00252
Sr2 0.00287 -0.00265 0.00462
Cs1 -0.00016 0.00144 -0.00216
Cs2 -0.00005 -0.00163 0.00032
Cs3 -0.00039 0.00335 0.00045
Cs4 -0.00019 0.00252 -0.00063
Cs5 0.00023 -0.00073 0.00082
Cs6 0.00013 0.00110 -0.00253
Cs7 -0.00048 -0.00420 0.00140
Cs8 -0.00053 -0.00471 0.00125
Hg1 -0.00020 -0.00718 -0.00445
Pb1 0.00188 0.06231 -0.00586
Pb2 -0.00136 -0.00535 0.00342
Pb3 0.00160 0.00583 -0.00332

Pb1 moved by 0.00004 0.00533 0.01402; energy -177021.629192
Mn1 0.00083 0.01048 0.00647
Mn2 0.00372 -0.00261 0.00655
Br1 -0.00321 -0.00284 0.00357
Br2 -0.00036 0.00265 0.00047
Br3 0.00389 -0.00342 0.00290
Br4 -0.00759 -0.00176 0.00613
Br5 -0.00016 -0.00124 -0.00136
Br6 0.00013 0.00107 -0.00122
Br7 -0.00408 -0.00335 0.00312
Br8 0.00004 -0.00104 -0.00180
Br9 -0.00345 0.00097 -0.00443
Br10 0.00159 0.00125 -0.00227
Br11 0.00118 -0.00203 -0.00318
Br12 -0.00084 0.00138 -0.00157
Br13 0.00382 0.00149 -0.00484
Br14 0.00031 -0.00173 -0.00300
Br15 -0.00222 -0.00043 -0.00219
Br16 0.00035 0.00145 -0.00087
Br17 -0.00061 0.00187 0.00119
Br18 0.00427 -0.00552 0.01131
Br19 0.00279 -0.00024 -0.00434
Br20 -0.00165 0.00483 0.00899
Br21 0.00168 -0.00193 0.00118
Br22 -0.00537 -0.00066 0.00451
Br23 0.00006 0.00470 0.00497
Br24 0.00362 -0.00409 0.00698
Sr1 -0.00122 0.00037 0.00344
Sr2 0.00333 -0.00258 0.00406
Cs1 -0.00034 0.00144 -0.00162
Cs2 -0.00005 -0.00036 0.00122
Cs3 -0.00035 0.00049 0.00586
Cs4 0.00010 -0.00006 0.00473
Cs5 0.00019 0.00027 0.00152
Cs6 0.00024 0.00145 -0.00287
Cs7 -0.00066 -0.00081 -0.00261
Cs8 -0.00061 -0.00097 -0.00260
Hg1 -0.00017 0.01128 0.00800
Pb1 0.00047 -0.01143 -0.05701
Pb2 -0.00047 0.00161 -0.00571
Pb3 0.00078 0.00006 0.00634

Pb1 moved by -0.00004 -0.00533 -0.01402; energy -177021.629119
Mn1 -0.00027 -0.00973 -0.00631
Mn2 -0.00314 0.00378 -0.00465
Br1 0.00242 0.00266 -0.00113
Br2 0.00056 -0.00381 -0.00355
Br3 -0.00129 0.00197 -0.00088
Br4 0.00564 0.00039 -0.00514
Br5 0.00023 0.00264 0.00395
Br6 0.00101 -0.00109 0.00145
Br7 0.00039 0.00156 -0.00082
Br8 0.00000 -0.00199 -0.00096
Br9 0.00119 0.00038 0.00224
Br10 0.00026 -0.00130 0.00206
Br11 0.00121 -0.00095 -0.00125
Br12 0.00022 -0.00139 0.00173
Br13 -0.00027 0.00109 0.00179
Br14 0.00059 0.00215 0.00246
Br15 0.00305 -0.00052 0.00434
Br16 -0.00037 -0.00057 0.00277
Br17 -0.00003 -0.00330 -0.00217
Br18 -0.00453 0.00518 -0.01127
Br19 -0.00182 -0.00021 0.00296
Br20 0.00022 -0.00890 -0.00803
Br21 -0.00394 0.00360 -0.00260
Br22 0.00439 0.00045 -0.00544
Br23 0.00003 -0.00941 -0.00830
Br24 -0.00359 0.00237 -0.00807
Sr1 -0.00065 0.00301 -0.00297
Sr2 -0.00328 0.00297 -0.00414
Cs1 -0.00002 -0.00080 0.00133
Cs2 -0.00016 -0.00061 -0.00097
Cs3 0.00018 0.00053 -0.00418
Cs4 0.00045 -0.00004 -0.00506
Cs5 0.00016 0.00011 -0.00078
Cs6 0.00007 -0.00153 0.00141
Cs7 0.00018 0.00074 0.00250
Cs8 0.00017 0.00044 0.00181
Hg1 -0.00018 -0.00695 -0.00486
Pb1 0.00062 0.01713 0.06009
Pb2 -0.00134 0.00051 0.00870
Pb3 0.00164 -0.00054 -0.00803

Pb2 moved by 0.01500 -0.00001 0.00002; energy -177021.629123
Mn1 0.01416 0.00240 -0.00477
Mn2 0.00091 0.00062 0.00108
Br1 0.01372 0.00542 -0.00400
Br2 0.00140 -0.00026 -0.00130
Br3 0.00486 -0.00524 0.00603
Br4 -0.00081 -0.00054 0.00035
Br5 0.00009 0.00070 0.00123
Br6 0.00076 0.00007 0.00034
Br7 0.00542 0.00275 -0.00296
Br8 -0.00127 -0.00135 -0.00104
Br9 0.00128 -0.00139 0.00192
Br10 0.00096 -0.00004 -0.00032
Br11 -0.00020 -0.00107 -0.00139
Br12 -0.00024 0.00005 0.00024
Br13 0.00333 0.00305 -0.00411
Br14 0.00054 0.00021 -0.00023
Br15 0.00219 -0.00174 0.00327
Br16 0.00000 0.00040 0.00098
Br17 0.00164 -0.00148 -0.00125
Br18 0.00010 -0.00047 0.00023
Br19 0.00066 0.00087 -0.00250
Br20 -0.00232 -0.00260 0.00090
Br21 0.00358 -0.00413 0.00731
Br22 -0.00050 -0.00015 -0.00051
Br23 -0.00121 -0.00328 -0.00210
Br24 0.00010 -0.00104 -0.00059
Sr1 -0.00122 0.00144 0.00004
Sr2 0.00051 0.00024 -0.00017
Cs1 -0.00151 0.00037 -0.00019
Cs2 -0.00162 -0.00050 -0.00007
Cs3 0.00011 0.00056 0.00083
Cs4 0.00049 -0.00005 -0.00026
Cs5 -0.00103 0.00053 0.00076
Cs6 -0.00156 -0.00010 -0.00100
Cs7 0.00420 -0.00061 0.00028
Cs8 0.00409 -0.00053 0.00036
Hg1 0.01341 0.00355 -0.00010
Pb1 0.00017 0.00336 0.00179
Pb2 -0.06332 -0.00015 0.00238
Pb3 -0.00188 0.00011 -0.00149

Pb2 moved by -0.01500 0.00001 -0.00002; energy -177021.629152
Mn1 -0.01352 -0.00159 0.00494
Mn2 -0.00032 0.00047 0.00081
Br1 -0.01342 -0.00509 0.00576
Br2 -0.00120 -0.00096 -0.00180
Br3 -0.00180 0.00340 -0.00350
Br4 -0.00101 -0.00075 0.00060
Br5 -0.00002 0.00068 0.00134
Br6 0.00039 -0.00009 -0.00012
Br7 -0.00996 -0.00507 0.00595
Br8 0.00132 -0.00166 -0.00171
Br9 -0.00355 0.00275 -0.00413
Br10 0.00089 0.00000 0.00010
Br11 0.00258 -0.00192 -0.00303
Br12 -0.00038 -0.00006 -0.00008
Br13 0.00023 -0.00046 0.00104
Br14 0.00036 0.00021 -0.00031
Br15 -0.00136 0.00078 -0.00110
Br16 -0.00002 0.00047 0.00092
Br17 -0.00229 0.00014 0.00035
Br18 -0.00012 -0.00016 0.00007
Br19 0.00032 -0.00132 0.00112
Br20 0.00086 -0.00044 0.00085
Br21 -0.00633 0.00613 -0.00932
Br22 -0.00047 -0.00008 -0.00045
Br23 0.00130 -0.00260 -0.00197
Br24 -0.00032 -0.00048 -0.00071
Sr1 -0.00065 0.00194 0.00044
Sr2 -0.00045 0.00021 0.00007
Cs1 0.00116 0.00025 -0.00010
Cs2 0.00141 -0.00045 0.00032
Cs3 -0.00027 0.00047 0.00079
Cs4 0.00007 -0.00006 -0.00004
Cs5 0.00137 -0.00016 -0.00001
Cs6 0.00186 0.00001 -0.00047
Cs7 -0.00469 0.00048 -0.00043
Cs8 -0.00453 0.00005 -0.00112
Hg1 -0.01376 0.00079 0.00322
Pb1 0.00080 0.00246 0.00121
Pb2 0.06123 0.00227 0.00068
Pb3 0.00429 -0.00059 -0.00018

Pb2 moved by 0.00006 0.01500 -0.00001; energy -177021.629087
Mn1 -0.00181 0.00513 -0.00661
Mn2 -0.00010 0.01052 0.00693
Br1 0.00765 0.00483 -0.00194
Br2 0.00043 0.01229 0.00699
Br3 -0.00475 0.00527 -0.00400
Br4 -0.00288 -0.00384 0.00157
Br5 0.00004 -0.00112 0.00052
Br6 -0.00128 -0.00018 -0.00238
Br7 0.00647 0.00546 -0.00368
Br8 0.00022 0.00153 0.00092
Br9 -0.00057 -0.00043 0.00045
Br10 0.00262 0.00047 -0.00299
Br11 0.00166 0.00118 -0.00027
Br12 -0.00155 -0.00002 -0.00176
Br13 0.00078 -0.00024 0.00045
Br14 0.00044 -0.00202 -0.00089
Br15 0.00163 -0.00160 0.00327
Br16 0.00097 0.00096 -0.00122
Br17 -0.00100 0.01747 0.01148
Br18 0.00173 -0.00308 0.00140
Br19 -0.00079 -0.00166 0.00144
Br20 -0.00060 -0.00464 0.00006
Br21 -0.00745 0.00716 -0.00747
Br22 -0.00208 -0.00309 0.00047
Br23 0.00012 -0.00664 -0.00292
Br24 0.00222 -0.00359 0.00042
Sr1 -0.00148 -0.00257 0.00211
Sr2 0.00029 0.00891 0.00424
Cs1 -0.00014 0.00418 -0.00203
Cs2 0.00000 -0.00327 0.00032
Cs3 -0.00007 0.00177 0.00055
Cs4 0.00027 0.00104 -0.00065
Cs5 0.00060 -0.00243 0.00130
Cs6 0.00025 0.00512 -0.00313
Cs7 -0.00037 -0.00145 0.00186
Cs8 -0.00023 -0.00207 0.00175
Hg1 -0.00161 0.00773 -0.00542
Pb1 0.00121 0.00932 -0.00035
Pb2 -0.00241 -0.06999 0.00270
Pb3 0.00156 0.00355 -0.00349

Pb2 moved by -0.00006 -0.01500 0.00001; energy -177021.629053
Mn1 0.00238 -0.00435 0.00686
Mn2 0.00068 -0.00934 -0.00499
Br1 -0.00828 -0.00504 0.00427
Br2 -0.00021 -0.01249 -0.00922
Br3 0.00764 -0.00684 0.00630
Br4 0.00105 0.00253 -0.00063
Br5 0.00003 0.00249 0.00204
Br6 0.00241 0.00016 0.00259
Br7 -0.01041 -0.00732 0.00618
Br8 -0.00018 -0.00453 -0.00366
Br9 -0.00170 0.00179 -0.00265
Br10 -0.00077 -0.00052 0.00275
Br11 0.00072 -0.00418 -0.00416
Br12 0.00095 0.00002 0.00193
Br13 0.00278 0.00282 -0.00351
Br14 0.00046 0.00246 0.00037
Br15 -0.00081 0.00065 -0.00112
Br16 -0.00101 -0.00008 0.00314
Br17 0.00038 -0.02012 -0.01348
Br18 -0.00177 0.00246 -0.00109
Br19 0.00177 0.00122 -0.00283
Br20 -0.00085 0.00165 0.00171
Br21 0.00497 -0.00546 0.00580
Br22 0.00113 0.00287 -0.00144
Br23 -0.00003 0.00074 -0.00115
Br24 -0.00242 0.00206 -0.00172
Sr1 -0.00039 0.00595 -0.00163
Sr2 -0.00023 -0.00855 -0.00438
Cs1 -0.00021 -0.00357 0.00177
Cs2 -0.00021 0.00229 -0.00008
Cs3 -0.00009 -0.00074 0.00107
Cs4 0.00029 -0.00116 0.00035
Cs5 -0.00026 0.00283 -0.00055
Cs6 0.00006 -0.00517 0.00161
Cs7 -0.00012 0.00140 -0.00196
Cs8 -0.00021 0.00152 -0.00256
Hg1 0.00127 -0.00337 0.00851
Pb1 -0.00023 -0.00351 0.00334
Pb2 0.00056 0.07248 0.00038
Pb3 0.00085 -0.00404 0.00182

Pb2 moved by 0.00004 0.00533 0.01402; energy -177021.629092
Mn1 0.00379 -0.00372 0.00661
Mn2 -0.00008 0.01085 0.00793
Br1 -0.00792 -0.00196 0.00690
Br2 0.00043 0.01157 0.00967
Br3 0.00561 -0.00317 0.00631
Br4 -0.00312 -0.00342 0.00239
Br5 0.00006 -0.00075 -0.00036
Br6 -0.00127 -0.00057 -0.00277
Br7 -0.00881 -0.00337 0.00772
Br8 -0.00003 -0.00231 -0.00346
Br9 -0.00163 0.00178 -0.00248
Br10 0.00246 -0.00049 -0.00356
Br11 0.00102 -0.00230 -0.00456
Br12 -0.00168 -0.00057 -0.00231
Br13 0.00277 0.00262 -0.00344
Br14 0.00042 -0.00159 -0.00188
Br15 -0.00066 0.00094 -0.00071
Br16 0.00095 -0.00016 -0.00221
Br17 -0.00115 0.01571 0.01435
Br18 0.00197 -0.00288 0.00185
Br19 0.00177 0.00129 -0.00314
Br20 -0.00100 0.00261 0.00297
Br21 0.00557 -0.00316 0.00895
Br22 -0.00242 -0.00228 0.00139
Br23 -0.00016 0.00050 0.00001
Br24 0.00249 -0.00357 0.00075
Sr1 -0.00151 0.00192 0.00533
Sr2 0.00029 0.00915 0.00503
Cs1 -0.00038 -0.00007 -0.00216
Cs2 -0.00013 -0.00138 0.00519
Cs3 -0.00002 0.00079 0.00203
Cs4 0.00031 -0.00003 0.00100
Cs5 0.00015 -0.00032 0.00575
Cs6 -0.00015 -0.00081 -0.00372
Cs7 -0.00032 0.00153 -0.00271
Cs8 -0.00034 0.00076 -0.00236
Hg1 0.00118 -0.00212 0.00765
Pb1 0.00133 0.00338 -0.00568
Pb2 -0.00056 -0.02306 -0.06618
Pb3 0.00074 -0.00133 0.00394

Pb2 moved by -0.00004 -0.00533 -0.01402; energy -177021.629038
Mn1 -0.00323 0.00448 -0.00636
Mn2 0.00067 -0.00966 -0.00596
Br1 0.00722 0.00183 -0.00448
Br2 -0.00021 -0.01154 -0.01191
Br3 -0.00281 0.00156 -0.00416
Br4 0.00128 0.00210 -0.00143
Br5 0.00001 0.00211 0.00292
Br6 0.00240 0.00056 0.00298
Br7 0.00497 0.00145 -0.00536
Br8 0.00008 -0.00068 0.00073
Br9 -0.00064 -0.00042 0.00028
Br10 -0.00061 0.00044 0.00333
Br11 0.00135 -0.00071 0.00011
Br12 0.00108 0.00057 0.00248
Br13 0.00078 -0.00004 0.00039
Br14 0.00048 0.00203 0.00135
Br15 0.00148 -0.00189 0.00285
Br16 -0.00099 0.00104 0.00412
Br17 0.00054 -0.01863 -0.01629
Br18 -0.00201 0.00226 -0.00154
Br19 -0.00079 -0.00173 0.00175
Br20 -0.00045 -0.00562 -0.00120
Br21 -0.00812 0.00506 -0.01060
Br22 0.00146 0.00206 -0.00236
Br23 0.00025 -0.00639 -0.00408
Br24 -0.00268 0.00204 -0.00205
Sr1 -0.00037 0.00145 -0.00485
Sr2 -0.00024 -0.00879 -0.00518
Cs1 0.00003 0.00072 0.00189
Cs2 -0.00008 0.00040 -0.00489
Cs3 -0.00014 0.00025 -0.00041
Cs4 0.00024 -0.00009 -0.00130
Cs5 0.00019 0.00072 -0.00504
Cs6 0.00046 0.00070 0.00222
Cs7 -0.00017 -0.00158 0.00262
Cs8 -0.00011 -0.00131 0.00154
Hg1 -0.00154 0.00649 -0.00457
Pb1 -0.00036 0.00245 0.00866
Pb2 -0.00112 0.02545 0.06935
Pb3 0.00168 0.00085 -0.00561

Pb3 moved by 0.01500 -0.00001 0.00002; energy -177021.629158
Mn1 0.01408 0.00220 -0.00493
Mn2 0.00091 0.00063 0.00109
Br1 -0.00022 0.00104 -0.00060
Br2 0.00016 -0.00058 -0.00159
Br3 0.00372 -0.00279 0.00405
Br4 -0.00086 -0.00066 0.00018
Br5 0.00126 0.00109 0.00159
Br6 0.00071 -0.00027 0.00011
Br7 -0.00030 0.00089 -0.00139
Br8 -0.00128 -0.00175 -0.00136
Br9 0.00172 -0.00322 0.00327
Br10 0.00102 0.00002 -0.00020
Br11 -0.00047 -0.00254 -0.00206
Br12 -0.00022 -0.00016 0.00012
Br13 0.00924 0.00528 -0.00587
Br14 0.00243 -0.00079 -0.00120
Br15 0.00577 -0.00576 0.00992
Br16 -0.00005 0.00039 0.00093
Br17 -0.00023 -0.00071 -0.00044
Br18 0.00008 -0.00032 0.00032
Br19 0.01413 0.00513 -0.00523
Br20 -0.00205 -0.00098 0.00171
Br21 0.00063 -0.00040 0.00145
Br22 -0.00043 -0.00014 -0.00049
Br23 -0.00115 -0.00266 -0.00167
Br24 0.00016 -0.00071 -0.00037
Sr1 -0.00117 0.00205 0.00046
Sr2 0.00049 0.00017 -0.00019
Cs1 -0.00169 0.00028 -0.00035
Cs2 -0.00144 -0.00040 0.00008
Cs3 0.00418 0.00017 0.00150
Cs4 0.00473 -0.00057 0.00020
Cs5 -0.00155 0.00010 0.00010
Cs6 -0.00101 0.00033 -0.00031
Cs7 -0.00003 -0.00003 -0.00016
Cs8 -0.00003 -0.00022 -0.00037
Hg1 0.01334 0.00330 -0.00014
Pb1 0.00012 0.00253 0.00120
Pb2 -0.00399 0.00143 0.00086
Pb3 -0.06072 -0.00139 -0.00022

Pb3 moved by -0.01500 0.00001 -0.00002; energy -177021.629120
Mn1 -0.01361 -0.00142 0.00517
Mn2 -0.00033 0.00057 0.00087
Br1 -0.00058 -0.00125 0.00304
Br2 0.00004 -0.00059 -0.00148
Br3 -0.00112 0.00133 -0.00200
Br4 -0.00096 -0.00064 0.00076
Br5 -0.00119 0.00035 0.00102
Br6 0.00044 0.00025 0.00011
Br7 -0.00340 -0.00270 0.00370
Br8 0.00132 -0.00125 -0.00138
Br9 -0.00444 0.00494 -0.00595
Br10 0.00083 -0.00007 -0.00002
Br11 0.00286 -0.00044 -0.00237
Br12 -0.00040 0.00015 0.00004
Br13 -0.00487 -0.00218 0.00214
Br14 -0.00151 0.00112 0.00059
Br15 -0.00443 0.00445 -0.00719
Br16 0.00002 0.00050 0.00098
Br17 -0.00041 -0.00073 -0.00054
Br18 -0.00011 -0.00031 -0.00002
Br19 -0.01429 -0.00613 0.00455
Br20 0.00060 -0.00205 0.00003
Br21 -0.00288 0.00206 -0.00290
Br22 -0.00054 -0.00009 -0.00047
Br23 0.00124 -0.00322 -0.00239
Br24 -0.00038 -0.00080 -0.00093
Sr1 -0.00071 0.00133 0.00000
Sr2 -0.00044 0.00020 0.00006
Cs1 0.00133 0.00034 0.00006
Cs2 0.00123 -0.00055 0.00017
Cs3 -0.00434 0.00080 0.00008
Cs4 -0.00418 0.00052 -0.00046
Cs5 0.00190 0.00028 0.00063
Cs6 0.00131 -0.00041 -0.00117
Cs7 -0.00046 -0.00004 0.00006
Cs8 -0.00041 -0.00031 -0.00043
Hg1 -0.01369 0.00102 0.00330
Pb1 0.00086 0.00329 0.00180
Pb2 0.00218 0.00070 0.00211
Pb3 0.06347 0.00097 -0.00160

Pb3 moved by 0.00006 0.01500 -0.00001; energy -177021.629066
Mn1 -0.00178 0.00436 -0.00697
Mn2 0.00025 0.01003 0.00768
Br1 -0.00166 -0.00144 0.00337
Br2 0.00007 -0.00235 -0.00236
Br3 0.00187 -0.00174 0.00261
Br4 0.00143 0.00006 -0.00296
Br5 0.00022 0.01299 0.00899
Br6 0.00230 -0.00256 0.00048
Br7 -0.00282 -0.00232 0.00312
Br8 0.00009 -0.00439 -0.00159
Br9 -0.00717 0.00659 -0.00607
Br10 -0.00045 -0.00303 0.00046
Br11 0.00133 -0.00376 -0.00220
Br12 0.00091 -0.00249 0.00052
Br13 0.00987 0.00758 -0.00616
Br14 -0.00046 0.01970 0.01267
Br15 -0.00584 0.00589 -0.00549
Br16 -0.00095 -0.00252 0.00155
Br17 -0.00037 -0.00294 -0.00115
Br18 -0.00184 0.00008 -0.00245
Br19 0.00863 0.00496 -0.00374
Br20 -0.00024 0.00202 0.00349
Br21 0.00008 -0.00020 0.00152
Br22 0.00127 0.00062 -0.00298
Br23 0.00023 0.00077 0.00076
Br24 -0.00258 -0.00058 -0.00377
Sr1 -0.00046 0.00630 -0.00098
Sr2 0.00059 0.00873 0.00480
Cs1 -0.00008 -0.00243 0.00003
Cs2 -0.00007 0.00342 -0.00189
Cs3 -0.00014 -0.00143 0.00305
Cs4 0.00009 -0.00157 0.00176
Cs5 0.00024 0.00536 -0.00210
Cs6 0.00059 -0.00259 0.00018
Cs7 -0.00029 0.00103 -0.00050
Cs8 -0.00024 0.00090 -0.00059
Hg1 -0.00151 0.00687 -0.00578
Pb1 -0.00037 -0.00316 0.00412
Pb2 -0.00056 0.00486 -0.00113
Pb3 -0.00023 -0.07165 -0.00030

Pb3 moved by -0.00006 -0.01500 0.00001; energy -177021.629074
Mn1 0.00231 -0.00356 0.00711
Mn2 0.00033 -0.00892 -0.00577
Br1 0.00086 0.00122 -0.00092
Br2 0.00013 0.00120 -0.00069
Br3 0.00074 0.00029 -0.00058
Br4 -0.00327 -0.00136 0.00393
Br5 -0.00017 -0.01259 -0.00728
Br6 -0.00117 0.00255 -0.00026
Br7 -0.00087 0.00052 -0.00082
Br8 -0.00005 0.00141 -0.00115
Br9 0.00464 -0.00513 0.00362
Br10 0.00230 0.00299 -0.00068
Br11 0.00105 0.00073 -0.00225
Br12 -0.00151 0.00247 -0.00037
Br13 -0.00608 -0.00494 0.00291
Br14 0.00132 -0.01806 -0.01217
Br15 0.00689 -0.00689 0.00787
Br16 0.00091 0.00339 0.00036
Br17 -0.00028 0.00149 0.00016
Br18 0.00179 -0.00071 0.00274
Br19 -0.00783 -0.00540 0.00248
Br20 -0.00122 -0.00502 -0.00173
Br21 -0.00232 0.00184 -0.00294
Br22 -0.00223 -0.00085 0.00200
Br23 -0.00014 -0.00665 -0.00482
Br24 0.00238 -0.00092 0.00249
Sr1 -0.00141 -0.00292 0.00146
Sr2 -0.00053 -0.00827 -0.00489
Cs1 -0.00027 0.00308 -0.00030
Cs2 -0.00013 -0.00436 0.00211
Cs3 -0.00002 0.00248 -0.00142
Cs4 0.00046 0.00144 -0.00206
Cs5 0.00011 -0.00502 0.00288
Cs6 -0.00028 0.00247 -0.00167
Cs7 -0.00020 -0.00109 0.00041
Cs8 -0.00020 -0.00145 -0.00022
Hg1 0.00115 -0.00256 0.00898
Pb1 0.00134 0.00898 -0.00112
Pb2 -0.00124 -0.00273 0.00409
Pb3 0.00269 0.07084 -0.00151

Pb3 moved by 0.00004 0.00533 0.01402; energy -177021.629047
Mn1 0.00399 -0.00289 0.00699
Mn2 0.00026 0.01032 0.00856
Br1 0.00091 0.00135 -0.00134
Br2 0.00010 -0.00195 -0.00320
Br3 0.00079 0.00033 -0.00044
Br4 0.00125 -0.00072 -0.00334
Br5 0.00022 0.01200 0.01154
Br6 0.00255 -0.00238 0.00099
Br7 -0.00080 0.00042 -0.00087
Br8 -0.00018 0.00123 0.00021
Br9 0.00301 -0.00166 0.00409
Br10 -0.00067 -0.00242 0.00145
Br11 0.00087 0.00153 -0.00084
Br12 0.00102 -0.00197 0.00097
Br13 -0.00502 -0.00110 0.00494
Br14 -0.00060 0.01837 0.01551
Br15 0.00751 -0.00476 0.01112
Br16 -0.00117 -0.00145 0.00259
Br17 -0.00039 -0.00252 -0.00218
Br18 -0.00202 -0.00019 -0.00295
Br19 -0.00720 -0.00231 0.00495
Br20 -0.00090 -0.00334 -0.00209
Br21 -0.00221 0.00215 -0.00257
Br22 0.00127 -0.00025 -0.00381
Br23 0.00000 -0.00469 -0.00464
Br24 -0.00250 -0.00079 -0.00399
Sr1 -0.00040 0.00201 -0.00481
Sr2 0.00065 0.00887 0.00568
Cs1 -0.00023 -0.00049 0.00480
Cs2 -0.00032 -0.00089 -0.00203
Cs3 -0.00026 0.00154 -0.00090
Cs4 0.00015 0.00143 -0.00270
Cs5 -0.00015 -0.00051 -0.00263
Cs6 0.00015 -0.00047 0.00458
Cs7 -0.00025 -0.00005 0.00122
Cs8 -0.00018 -0.00004 0.00090
Hg1 0.00126 -0.00157 0.00829
Pb1 -0.00044 0.00308 0.00874
Pb2 -0.00141 -0.00007 0.00628
Pb3 0.00129 -0.02516 -0.06907

Pb3 moved by -0.00004 -0.00533 -0.01402; energy -177021.629074
Mn1 -0.00343 0.00372 -0.00684
Mn2 0.00032 -0.00923 -0.00669
Br1 -0.00172 -0.00156 0.00380
Br2 0.00011 0.00080 0.00015
Br3 0.00182 -0.00179 0.00247
Br4 -0.00309 -0.00058 0.00430
Br5 -0.00017 -0.01182 -0.00980
Br6 -0.00143 0.00238 -0.00076
Br7 -0.00289 -0.00221 0.00317
Br8 0.00022 -0.00422 -0.00295
Br9 -0.00547 0.00318 -0.00641
Br10 0.00253 0.00240 -0.00168
Br11 0.00150 -0.00454 -0.00361
Br12 -0.00163 0.00195 -0.00081
Br13 0.00872 0.00380 -0.00806
Br14 0.00146 -0.01646 -0.01508
Br15 -0.00638 0.00356 -0.00874
Br16 0.00113 0.00231 -0.00068
Br17 -0.00026 0.00107 0.00119
Br18 0.00198 -0.00044 0.00325
Br19 0.00808 0.00178 -0.00631
Br20 -0.00056 0.00034 0.00386
Br21 -0.00003 -0.00050 0.00115
Br22 -0.00223 0.00002 0.00284
Br23 0.00008 -0.00121 0.00056
Br24 0.00230 -0.00072 0.00270
Sr1 -0.00147 0.00136 0.00528
Sr2 -0.00059 -0.00842 -0.00576
Cs1 -0.00012 0.00115 -0.00513
Cs2 0.00011 -0.00009 0.00226
Cs3 0.00009 -0.00049 0.00254
Cs4 0.00040 -0.00156 0.00239
Cs5 0.00050 0.00092 0.00339
Cs6 0.00016 0.00036 -0.00602
Cs7 -0.00024 -0.00001 -0.00131
Cs8 -0.00026 -0.00051 -0.00171
Hg1 -0.00160 0.00586 -0.00509
Pb1 0.00142 0.00275 -0.00574
Pb2 -0.00040 0.00220 -0.00331
Pb3 0.00100 0.02442 0.06718
```

The force constants are Φ(iα, jβ) = −ΔF(jβ)/Δu(iα), with the forces at rest taken off. In the first cell the force on Mn1 changes by -0.06606 eV/Å along its shift, so its spring that way is 0.06606/0.015 = 4.404 eV/Å² from this one sense. The two senses are averaged, and symmetry supplies the other atoms.

An exact Φ is symmetric, and each row sums to zero over the atoms, since moving the whole crystal costs nothing. The raw one is asymmetric by 9.5e-05 eV/Å² in root mean square and 0.0013 at most, and its sums miss zero by up to 0.0013. Both faults were taken out. That repair, weighted by the masses and applied to a mode's eigenvector, measures the mode's noise, which is taken as no less than the root-mean-square asymmetry divided by the mode's mean mass, weighted by the squared displacements. For the lowest mode its size is 3.75e-06 eV/Å²/amu, which is worth 521.47 × √3.75e-06 = 1.0 cm⁻¹. A mode whose frequency is under its own noise can't be told from zero.

Each site's own block of Φ gives the springs that hold it when all other atoms stand still, and the frequencies at which it would rattle alone:

| Site | Atoms | Principal springs (eV/Å²) | Lone frequencies (cm⁻¹) |
| --- | --- | --- | --- |
| Mn1 | 1 | 3.26 4.32 5.17 | 127 146 160 |
| Mn2 | 1 | 3.89 3.98 4.57 | 139 140 150 |
| Br1 | 1 | 1.01 1.33 5.54 | 59 67 137 |
| Br2 | 1 | 0.83 0.99 5.05 | 53 58 131 |
| Br3 | 1 | 0.89 1.01 5.25 | 55 59 134 |
| Br4 | 1 | 1.17 1.31 4.40 | 63 67 122 |
| Br5 | 1 | 0.82 0.99 5.11 | 53 58 132 |
| Br6 | 1 | 1.25 1.44 5.64 | 65 70 139 |
| Br7 | 1 | 0.76 1.09 4.90 | 51 61 129 |
| Br8 | 1 | 0.70 0.82 4.86 | 49 53 129 |
| Br9 | 1 | 0.88 1.01 5.22 | 55 59 133 |
| Br10 | 1 | 1.16 1.31 5.08 | 63 67 131 |
| Br11 | 1 | 0.90 0.93 5.02 | 55 56 131 |
| Br12 | 1 | 0.97 1.26 5.77 | 57 66 140 |
| Br13 | 1 | 0.81 1.07 4.82 | 52 60 128 |
| Br14 | 1 | 0.46 0.55 5.96 | 39 43 142 |
| Br15 | 1 | 1.05 1.13 5.24 | 60 62 133 |
| Br16 | 1 | 0.99 1.47 5.88 | 58 71 142 |
| Br17 | 1 | 0.47 0.55 5.94 | 40 43 142 |
| Br18 | 1 | 0.94 1.21 5.07 | 57 64 131 |
| Br19 | 1 | 1.02 1.30 5.60 | 59 67 138 |
| Br20 | 1 | 0.83 0.89 4.09 | 53 55 118 |
| Br21 | 1 | 1.04 1.13 5.23 | 59 62 133 |
| Br22 | 1 | 1.01 1.48 5.38 | 59 71 135 |
| Br23 | 1 | 0.73 0.91 4.17 | 50 56 119 |
| Br24 | 1 | 1.26 1.45 4.81 | 65 70 128 |
| Sr1 | 1 | 4.56 5.31 5.79 | 119 128 134 |
| Sr2 | 1 | 5.29 5.61 6.09 | 128 132 137 |
| Cs1 | 1 | 0.77 0.86 1.56 | 40 42 57 |
| Cs2 | 1 | 0.78 0.84 1.53 | 40 41 56 |
| Cs3 | 1 | 0.81 0.96 1.45 | 41 44 54 |
| Cs4 | 1 | 0.82 0.86 1.41 | 41 42 54 |
| Cs5 | 1 | 0.80 0.99 1.52 | 40 45 56 |
| Cs6 | 1 | 0.75 0.99 1.53 | 39 45 56 |
| Cs7 | 1 | 0.82 0.86 1.44 | 41 42 54 |
| Cs8 | 1 | 0.78 0.91 1.46 | 40 43 55 |
| Hg1 | 1 | 3.39 4.12 5.53 | 68 75 87 |
| Pb1 | 1 | 3.63 4.04 4.70 | 69 73 79 |
| Pb2 | 1 | 4.14 4.72 4.91 | 74 79 80 |
| Pb3 | 1 | 4.13 4.75 4.89 | 74 79 80 |

#### The modes

Dividing Φ by the square roots of the two masses gives the dynamical matrix, whose eigenvalues are the squared frequencies. Three are the crystal's rigid translations, which leaves 117 optical modes. The matrix was first split by the point group's representations, so that each mode has a label however close two frequencies lie. By symmetry the optical modes are 117A, allowed in both Raman and infrared spectra.

For the highest mode the eigenvalue is 0.1404 eV/Å²/amu, and 521.47 × √0.1404 = 195.4 cm⁻¹. These are transverse frequencies, without the field of a long polar wave. The number of atoms that take part is the inverse of the sum of the squares of their shares of the kinetic energy.

| Mode | cm⁻¹ | THz | Symmetry | Allowed in | Atoms taking part | Kinetic energy and motion |
| --- | --- | --- | --- | --- | --- | --- |
| 1 | 7.8 | 0.23 | A | Raman and infrared | 18.7 | Br 61%, Cs 31% |
| 2 | 16.2 | 0.48 | A | Raman and infrared | 29.4 | Br 64%, Cs 30% |
| 3 | 17.6 | 0.53 | A | Raman and infrared | 18.6 | Br 68%, Cs 29% |
| 4 | 18.3 | 0.55 | A | Raman and infrared | 21.4 | Br 87% |
| 5 | 19.1 | 0.57 | A | Raman and infrared | 18.6 | Br 61%, Cs 33% |
| 6 | 21.6 | 0.65 | A | Raman and infrared | 19.5 | Br 66%, Cs 28% |
| 7 | 22.1 | 0.66 | A | Raman and infrared | 20.9 | Br 59%, Cs 34% |
| 8 | 22.7 | 0.68 | A | Raman and infrared | 23.1 | Br 49%, Cs 37% |
| 9 | 24.0 | 0.72 | A | Raman and infrared | 22.2 | Br 52%, Cs 37% |
| 10 | 25.0 | 0.75 | A | Raman and infrared | 18.8 | Cs 51%, Br 44% |
| 11 | 25.8 | 0.77 | A | Raman and infrared | 12.3 | Cs 57%, Br 41% |
| 12 | 27.0 | 0.81 | A | Raman and infrared | 21.9 | Br 62%, Cs 36% |
| 13 | 29.4 | 0.88 | A | Raman and infrared | 16.8 | Cs 55%, Br 43% |
| 14 | 29.9 | 0.90 | A | Raman and infrared | 15.6 | Cs 61%, Br 37% |
| 15 | 31.0 | 0.93 | A | Raman and infrared | 13.4 | Cs 52%, Br 45% |
| 16 | 33.2 | 1.00 | A | Raman and infrared | 18.9 | Cs 51%, Br 44% |
| 17 | 34.4 | 1.03 | A | Raman and infrared | 12.6 | Cs 69%, Br 21% |
| 18 | 34.6 | 1.04 | A | Raman and infrared | 14.0 | Cs 59%, Br 29% |
| 19 | 35.1 | 1.05 | A | Raman and infrared | 21.5 | Br 55%, Cs 32% |
| 20 | 35.5 | 1.06 | A | Raman and infrared | 18.3 | Br 52%, Cs 37% |
| 21 | 36.0 | 1.08 | A | Raman and infrared | 19.2 | Cs 53%, Br 32% |
| 22 | 36.6 | 1.10 | A | Raman and infrared | 19.9 | Cs 34%, Br 32%, Pb 19% |
| 23 | 37.1 | 1.11 | A | Raman and infrared | 16.7 | Cs 43%, Br 42% |
| 24 | 37.8 | 1.13 | A | Raman and infrared | 11.7 | Br 55%, Cs 24% |
| 25 | 38.2 | 1.15 | A | Raman and infrared | 18.1 | Br 51%, Cs 35% |
| 26 | 39.2 | 1.18 | A | Raman and infrared | 16.5 | Br 43%, Cs 29% |
| 27 | 39.7 | 1.19 | A | Raman and infrared | 15.8 | Cs 48%, Br 31% |
| 28 | 40.6 | 1.22 | A | Raman and infrared | 10.7 | Cs 82%, Br 18% |
| 29 | 41.5 | 1.24 | A | Raman and infrared | 18.1 | Cs 47%, Br 36% |
| 30 | 41.9 | 1.26 | A | Raman and infrared | 14.0 | Cs 44%, Br 38% |
| 31 | 42.0 | 1.26 | A | Raman and infrared | 9.7 | Br 65%, Cs 28% |
| 32 | 42.5 | 1.27 | A | Raman and infrared | 13.8 | Cs 51%, Br 34% |
| 33 | 44.0 | 1.32 | A | Raman and infrared | 17.2 | Cs 32%, Br 30%, Pb 28% |
| 34 | 45.8 | 1.37 | A | Raman and infrared | 15.5 | Br 76%, Cs 23% |
| 35 | 46.1 | 1.38 | A | Raman and infrared | 15.1 | Br 71%, Cs 17% |
| 36 | 47.7 | 1.43 | A | Raman and infrared | 18.3 | Br 66%, Cs 31% |
| 37 | 48.0 | 1.44 | A | Raman and infrared | 20.0 | Br 67%, Cs 29% |
| 38 | 48.3 | 1.45 | A | Raman and infrared | 18.7 | Br 70%, Cs 27% |
| 39 | 49.0 | 1.47 | A | Raman and infrared | 16.5 | Cs 56%, Br 42% |
| 40 | 49.5 | 1.48 | A | Raman and infrared | 17.1 | Br 73%, Cs 21% |
| 41 | 50.4 | 1.51 | A | Raman and infrared | 18.4 | Br 63%, Cs 34% |
| 42 | 50.8 | 1.52 | A | Raman and infrared | 17.0 | Br 70%, Cs 24% |
| 43 | 51.4 | 1.54 | A | Raman and infrared | 17.6 | Cs 49%, Br 47% |
| 44 | 52.0 | 1.56 | A | Raman and infrared | 8.5 | Br 76%, Cs 18% |
| 45 | 52.5 | 1.57 | A | Raman and infrared | 18.3 | Br 75%, Cs 18% |
| 46 | 53.4 | 1.60 | A | Raman and infrared | 12.9 | Br 72%, Cs 25% |
| 47 | 54.2 | 1.62 | A | Raman and infrared | 19.0 | Br 75% |
| 48 | 54.5 | 1.63 | A | Raman and infrared | 11.7 | Br 74%, Cs 20% |
| 49 | 55.8 | 1.67 | A | Raman and infrared | 18.6 | Br 66%, Cs 21% |
| 50 | 56.2 | 1.69 | A | Raman and infrared | 22.2 | Br 57%, Cs 37% |
| 51 | 57.8 | 1.73 | A | Raman and infrared | 15.5 | Br 82% |
| 52 | 58.9 | 1.77 | A | Raman and infrared | 18.5 | Br 76% |
| 53 | 60.1 | 1.80 | A | Raman and infrared | 11.4 | Br 70%, Cs 16% |
| 54 | 61.3 | 1.84 | A | Raman and infrared | 11.3 | Br 47%, Pb 38% |
| 55 | 61.8 | 1.85 | A | Raman and infrared | 21.5 | Br 69%, Cs 15% |
| 56 | 62.4 | 1.87 | A | Raman and infrared | 18.8 | Br 70% |
| 57 | 63.1 | 1.89 | A | Raman and infrared | 18.6 | Br 82% |
| 58 | 64.6 | 1.94 | A | Raman and infrared | 16.0 | Br 59%, Pb 26% |
| 59 | 64.9 | 1.94 | A | Raman and infrared | 17.2 | Br 73% |
| 60 | 65.6 | 1.97 | A | Raman and infrared | 17.5 | Br 74%, Cs 19% |
| 61 | 65.9 | 1.98 | A | Raman and infrared | 19.8 | Br 47%, Pb 27%, Cs 17% |
| 62 | 66.5 | 1.99 | A | Raman and infrared | 12.4 | Br 55%, Pb 33% |
| 63 | 66.8 | 2.00 | A | Raman and infrared | 21.8 | Br 66%, Cs 24% |
| 64 | 67.1 | 2.01 | A | Raman and infrared | 18.3 | Br 71% |
| 65 | 67.3 | 2.02 | A | Raman and infrared | 18.2 | Br 66%, Cs 27% |
| 66 | 68.0 | 2.04 | A | Raman and infrared | 12.6 | Br 65%, Cs 17% |
| 67 | 69.2 | 2.07 | A | Raman and infrared | 21.4 | Br 72%, Cs 16% |
| 68 | 70.5 | 2.11 | A | Raman and infrared | 19.0 | Br 54%, Cs 28% |
| 69 | 71.5 | 2.14 | A | Raman and infrared | 20.0 | Br 51%, Cs 35% |
| 70 | 73.0 | 2.19 | A | Raman and infrared | 8.5 | Br 58%, Cs 30% |
| 71 | 73.5 | 2.20 | A | Raman and infrared | 17.4 | Br 78% |
| 72 | 74.5 | 2.23 | A | Raman and infrared | 14.9 | Br 64%, Cs 25% |
| 73 | 75.0 | 2.25 | A | Raman and infrared | 14.4 | Br 81% |
| 74 | 75.4 | 2.26 | A | Raman and infrared | 19.9 | Br 81% |
| 75 | 77.1 | 2.31 | A | Raman and infrared | 11.2 | Br 89% |
| 76 | 78.7 | 2.36 | A | Raman and infrared | 7.2 | Br 85% |
| 77 | 78.9 | 2.37 | A | Raman and infrared | 12.3 | Br 49%, Hg 23% |
| 78 | 79.5 | 2.38 | A | Raman and infrared | 6.5 | Br 35%, Hg 35%, Pb 20% |
| 79 | 81.4 | 2.44 | A | Raman and infrared | 12.1 | Br 90% |
| 80 | 82.5 | 2.47 | A | Raman and infrared | 9.4 | Br 79% |
| 81 | 84.2 | 2.52 | A | Raman and infrared | 6.1 | Hg 37%, Br 30%, Pb 21% |
| 82 | 85.7 | 2.57 | A | Raman and infrared | 21.6 | Br 72%, Pb 18% |
| 83 | 86.4 | 2.59 | A | Raman and infrared | 13.9 | Br 62%, Pb 29% |
| 84 | 88.5 | 2.65 | A | Raman and infrared | 9.5 | Br 70%, Pb 17% |
| 85 | 91.9 | 2.75 | A | Raman and infrared | 7.4 | Br 62%, Pb 22% |
| 86 | 94.7 | 2.84 | A | Raman and infrared | 10.6 | Br 62%, Sr 17% |
| 87 | 101.3 | 3.04 | A | Raman and infrared | 8.4 | Br 65%, Sr 17% |
| 88 | 104.8 | 3.14 | A | Raman and infrared | 5.4 | Br 39%, Sr 35% |
| 89 | 105.9 | 3.18 | A | Raman and infrared | 12.9 | Br 77% |
| 90 | 108.6 | 3.26 | A | Raman and infrared | 5.9 | Br 71%, Mn 17% |
| 91 | 110.4 | 3.31 | A | Raman and infrared | 3.6 | Br 76% |
| 92 | 121.3 | 3.64 | A | Raman and infrared | 12.1 | Br 59%, Mn 20%, Pb 19% |
| 93 | 121.7 | 3.65 | A | Raman and infrared | 12.2 | Br 88% |
| 94 | 121.8 | 3.65 | A | Raman and infrared | 13.0 | Br 60%, Mn 18% |
| 95 | 123.4 | 3.70 | A | Raman and infrared | 7.6 | Br 64%, Pb 18%, Mn 16% |
| 96 | 124.5 | 3.73 | A | Raman and infrared | 13.5 | Br 58%, Mn 21% |
| 97 | 124.7 | 3.74 | A | Raman and infrared | 9.1 | Br 90% |
| 98 | 130.7 | 3.92 | A | Raman and infrared | 7.2 | Br 91% |
| 99 | 137.4 | 4.12 | A | Raman and infrared | 3.9 | Br 78%; stretches Hg–Br |
| 100 | 138.5 | 4.15 | A | Raman and infrared | 9.0 | Br 51%, Sr 35% |
| 101 | 140.4 | 4.21 | A | Raman and infrared | 6.1 | Br 63%, Sr 31% |
| 102 | 145.0 | 4.35 | A | Raman and infrared | 4.8 | Br 60%, Mn 28%; stretches Hg–Br and Mn–Br |
| 103 | 146.3 | 4.39 | A | Raman and infrared | 5.7 | Mn 47%, Br 46%; stretches Mn–Br |
| 104 | 149.2 | 4.47 | A | Raman and infrared | 3.9 | Mn 49%, Br 28%, Sr 22%; stretches Mn–Br |
| 105 | 150.6 | 4.51 | A | Raman and infrared | 5.7 | Sr 51%, Br 27%, Mn 21% |
| 106 | 152.7 | 4.58 | A | Raman and infrared | 13.4 | Br 84% |
| 107 | 157.3 | 4.71 | A | Raman and infrared | 8.1 | Br 54%, Mn 24%, Sr 19%; stretches Mn–Br |
| 108 | 164.1 | 4.92 | A | Raman and infrared | 12.4 | Br 92% |
| 109 | 165.4 | 4.96 | A | Raman and infrared | 9.4 | Br 51%, Mn 32%, Sr 15%; stretches Mn–Br |
| 110 | 166.1 | 4.98 | A | Raman and infrared | 9.6 | Br 53%, Mn 30%, Sr 16%; stretches Mn–Br |
| 111 | 168.5 | 5.05 | A | Raman and infrared | 5.9 | Br 51%, Sr 38% |
| 112 | 171.2 | 5.13 | A | Raman and infrared | 9.8 | Br 93%; stretches Hg–Br |
| 113 | 172.4 | 5.17 | A | Raman and infrared | 4.7 | Mn 46%, Br 44%; stretches Mn–Br |
| 114 | 174.4 | 5.23 | A | Raman and infrared | 8.2 | Br 87% |
| 115 | 180.4 | 5.41 | A | Raman and infrared | 6.9 | Br 65%, Sr 29% |
| 116 | 188.8 | 5.66 | A | Raman and infrared | 8.1 | Br 51%, Mn 27%, Sr 21%; stretches Mn–Br |
| 117 | 195.4 | 5.86 | A | Raman and infrared | 6.7 | Br 52%, Mn 40%; stretches Mn–Br |

The eigenvectors of the lowest and highest modes follow, weighted by mass and of unit length, with one partner of any degenerate set:

| Atom | 8 cm⁻¹ (A) | 16 cm⁻¹ (A) | 18 cm⁻¹ (A) | 189 cm⁻¹ (A) | 195 cm⁻¹ (A) |
| --- | --- | --- | --- | --- | --- |
| Mn1 | 0.001 -0.003 0.000 | -0.003 0.004 0.006 | 0.008 -0.008 0.009 | 0.002 0.159 0.100 | 0.045 0.286 -0.510 |
| Mn2 | -0.003 0.001 0.001 | -0.002 -0.001 0.001 | 0.006 -0.002 0.007 | -0.193 0.254 -0.367 | 0.003 0.195 0.138 |
| Br1 | 0.222 0.048 0.199 | -0.078 0.150 0.067 | -0.082 0.118 0.012 | 0.001 -0.001 0.000 | -0.176 -0.109 0.186 |
| Br2 | 0.100 0.014 -0.006 | -0.008 -0.054 0.122 | -0.044 -0.042 0.045 | -0.004 0.005 0.012 | 0.005 -0.132 -0.097 |
| Br3 | 0.026 0.005 -0.011 | -0.071 0.023 0.122 | -0.080 -0.228 -0.111 | -0.012 0.010 -0.007 | -0.128 0.080 -0.112 |
| Br4 | 0.115 0.060 0.129 | 0.129 -0.119 -0.005 | 0.114 -0.127 -0.002 | -0.123 -0.080 0.117 | 0.000 -0.004 -0.002 |
| Br5 | -0.107 -0.015 0.013 | 0.004 0.043 -0.108 | 0.056 0.046 -0.033 | -0.003 -0.022 -0.006 | 0.006 -0.137 -0.099 |
| Br6 | -0.081 0.001 0.123 | -0.072 0.016 0.127 | -0.054 -0.017 0.069 | 0.167 -0.089 0.133 | -0.005 -0.005 -0.009 |
| Br7 | 0.061 0.040 -0.001 | -0.100 0.156 0.068 | -0.079 -0.014 -0.066 | 0.010 0.008 -0.007 | 0.135 0.080 -0.110 |
| Br8 | -0.022 -0.033 0.036 | -0.074 -0.060 0.173 | -0.104 0.098 -0.183 | -0.004 0.119 0.081 | 0.001 0.003 -0.003 |
| Br9 | -0.029 -0.001 0.017 | 0.068 -0.040 -0.121 | 0.033 0.178 0.109 | 0.007 -0.002 0.007 | -0.126 0.079 -0.111 |
| Br10 | -0.117 -0.056 -0.113 | -0.127 0.109 0.012 | -0.095 0.111 0.015 | -0.080 -0.053 0.079 | 0.002 -0.003 -0.004 |
| Br11 | -0.058 -0.079 0.116 | -0.075 -0.037 0.140 | -0.015 -0.082 0.091 | -0.005 -0.113 -0.078 | 0.001 0.007 0.010 |
| Br12 | -0.014 -0.018 0.032 | -0.044 -0.001 0.085 | -0.058 -0.167 -0.045 | -0.184 0.108 -0.149 | 0.003 0.006 0.007 |
| Br13 | -0.064 -0.038 0.005 | 0.091 -0.161 -0.061 | 0.054 0.029 0.052 | -0.007 -0.004 0.007 | 0.133 0.078 -0.108 |
| Br14 | -0.095 -0.082 0.123 | 0.060 0.093 -0.182 | 0.038 -0.156 0.254 | 0.001 -0.001 -0.007 | 0.002 0.176 0.116 |
| Br15 | -0.174 -0.121 0.156 | 0.044 0.027 -0.059 | 0.105 -0.004 -0.098 | -0.001 -0.008 -0.005 | 0.150 -0.073 0.103 |
| Br16 | -0.046 -0.113 -0.076 | -0.113 0.171 0.053 | -0.087 -0.036 -0.080 | 0.201 0.136 -0.202 | 0.001 0.001 -0.002 |
| Br17 | 0.090 0.075 -0.111 | -0.061 -0.078 0.170 | -0.068 0.162 -0.266 | 0.001 0.024 0.008 | 0.003 0.174 0.115 |
| Br18 | 0.010 0.016 -0.028 | 0.039 0.015 -0.082 | 0.005 0.108 0.047 | -0.152 0.091 -0.127 | 0.003 0.005 0.007 |
| Br19 | -0.224 -0.045 -0.195 | 0.065 -0.141 -0.058 | 0.109 -0.149 0.004 | 0.002 -0.002 -0.003 | -0.180 -0.112 0.191 |
| Br20 | 0.067 0.080 -0.111 | 0.074 0.045 -0.136 | 0.035 0.053 -0.055 | -0.003 -0.104 -0.069 | 0.000 0.004 0.008 |
| Br21 | 0.178 0.127 -0.151 | -0.057 -0.025 0.078 | -0.060 0.027 0.090 | 0.001 -0.007 -0.004 | 0.148 -0.071 0.102 |
| Br22 | 0.041 0.108 0.078 | 0.107 -0.162 -0.056 | 0.069 0.046 0.054 | 0.149 0.102 -0.155 | 0.001 0.001 -0.002 |
| Br23 | 0.019 0.035 -0.037 | 0.077 0.048 -0.149 | 0.083 -0.078 0.143 | -0.003 0.106 0.075 | 0.001 0.000 -0.004 |
| Br24 | 0.075 -0.005 -0.117 | 0.076 -0.021 -0.137 | 0.075 0.063 -0.039 | 0.183 -0.094 0.141 | -0.003 -0.006 -0.007 |
| Sr1 | -0.033 -0.028 0.059 | -0.043 -0.002 0.096 | -0.036 -0.053 0.035 | -0.055 -0.084 0.064 | -0.001 -0.002 0.001 |
| Sr2 | -0.003 -0.002 0.000 | -0.004 0.006 -0.002 | -0.010 0.009 -0.015 | 0.067 -0.245 0.356 | -0.013 -0.188 -0.112 |
| Cs1 | 0.027 0.057 0.101 | 0.112 -0.065 -0.153 | -0.012 -0.227 0.217 | 0.000 -0.017 -0.014 | -0.001 -0.011 0.019 |
| Cs2 | -0.032 -0.055 -0.095 | -0.101 0.025 0.173 | -0.021 0.158 -0.207 | 0.000 -0.022 -0.012 | -0.001 -0.012 0.019 |
| Cs3 | -0.099 -0.011 -0.259 | 0.123 -0.076 -0.196 | 0.043 -0.098 0.071 | 0.004 0.019 -0.022 | 0.001 0.012 0.015 |
| Cs4 | -0.067 0.007 -0.072 | 0.086 -0.091 -0.088 | 0.001 -0.169 0.105 | -0.002 -0.011 0.018 | 0.001 -0.018 -0.008 |
| Cs5 | -0.073 -0.123 -0.177 | -0.104 0.114 0.043 | -0.009 0.085 -0.019 | 0.000 0.020 0.017 | -0.001 0.017 -0.022 |
| Cs6 | 0.087 0.124 0.188 | 0.099 -0.116 -0.024 | 0.052 -0.049 0.006 | -0.001 0.021 0.011 | -0.001 0.017 -0.021 |
| Cs7 | 0.062 -0.005 0.069 | -0.090 0.116 0.078 | -0.032 0.091 -0.080 | -0.001 -0.014 0.018 | 0.001 -0.018 -0.008 |
| Cs8 | 0.096 -0.002 0.263 | -0.117 0.065 0.193 | -0.039 0.173 -0.061 | 0.004 0.011 -0.025 | 0.001 0.012 0.015 |
| Hg1 | -0.003 -0.008 -0.002 | -0.003 0.000 0.011 | -0.010 0.016 -0.008 | 0.000 -0.061 -0.039 | 0.021 -0.083 0.125 |
| Pb1 | 0.050 0.034 -0.103 | 0.066 0.027 -0.156 | 0.075 0.088 -0.048 | -0.007 -0.027 0.008 | -0.001 0.001 0.000 |
| Pb2 | 0.077 0.076 -0.126 | -0.036 0.008 0.107 | -0.029 -0.078 0.007 | 0.001 -0.009 -0.001 | -0.012 -0.036 0.013 |
| Pb3 | -0.082 -0.078 0.134 | 0.026 -0.016 -0.087 | 0.031 0.079 -0.002 | 0.002 0.011 0.003 | -0.011 -0.033 0.011 |

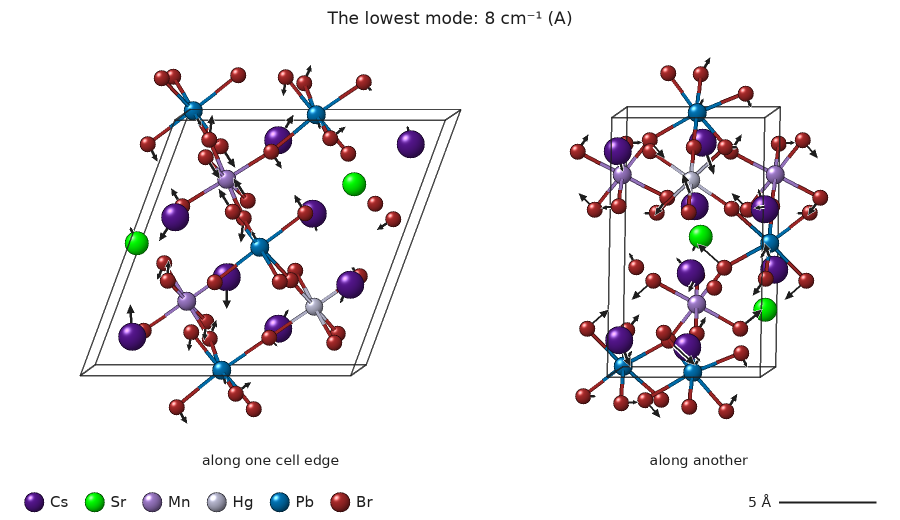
The lowest mode of ordering F2-6 (P1), at 8 cm⁻¹ (A). Its kinetic energy and motion: Br 61%, Cs 31%. The arrows give the atoms' displacements, much enlarged and seen along two edges of the cell. Those under 15% of the largest are left out.

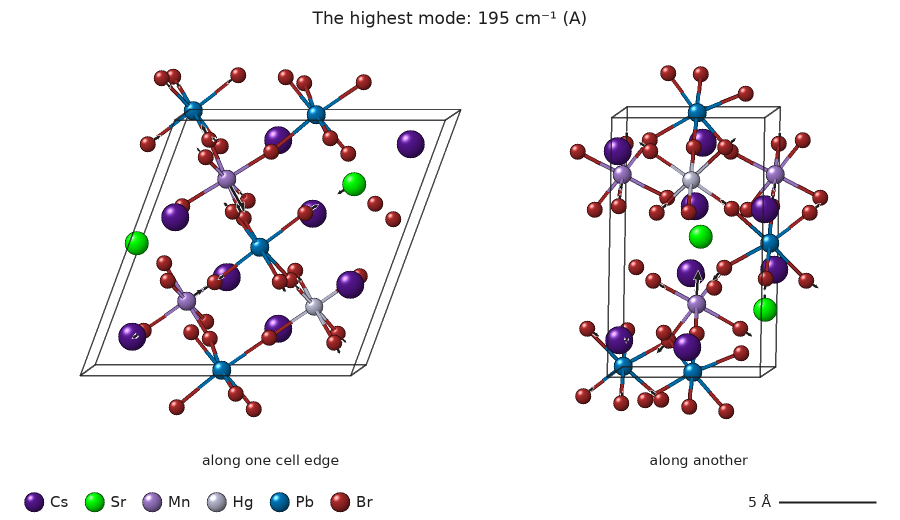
The highest mode of ordering F2-6 (P1), at 195 cm⁻¹ (A). Its kinetic energy and motion: Br 52%, Mn 40%; stretches Mn–Br. The arrows give the atoms' displacements, much enlarged and seen along two edges of the cell. Those under 15% of the largest are left out.

#### Convergence and error bars

To test the settings, a mode was frozen in, by 0.03 Å for the atom that moves most, in both senses. The table has its normal coordinate Q in Å √amu, and the returned forces projected on it, in eV/(Å √amu). The frequency is 521.47 times the root of (F₋ − F₊)/2Q.

| Mode | k-mesh | Cutoff (eV) | Q | F₊ | F₋ | cm⁻¹ |
| --- | --- | --- | --- | --- | --- | --- |
| 56 cm⁻¹ (A) | 4×3×3 | 500 | 0.71597 | -0.008150 | 0.008265 | 55.83 |
| 56 cm⁻¹ (A) | 6×4×4 | 500 | 0.71597 | -0.008151 | 0.008264 | 55.83 |
| 56 cm⁻¹ (A) | 4×3×3 | 650 | 0.71597 | -0.008143 | 0.008275 | 55.84 |
| 195 cm⁻¹ (A) | 4×3×3 | 500 | 0.37920 | -0.053341 | 0.053325 | 195.57 |
| 195 cm⁻¹ (A) | 6×4×4 | 500 | 0.37920 | -0.053338 | 0.053324 | 195.56 |
| 195 cm⁻¹ (A) | 4×3×3 | 650 | 0.37920 | -0.053359 | 0.053340 | 195.60 |

So the mode at 56 cm⁻¹ (A) moves by 0.00 for the finer mesh, 0.01 for the higher cutoff, 0.03 for freezing the mode in place of single atoms and 0.02 for the noise in the force constants, which add in quadrature to ±0.1 cm⁻¹.

So the mode at 195 cm⁻¹ (A) moves by 0.00 for the finer mesh, 0.03 for the higher cutoff, 0.17 for freezing the mode in place of single atoms and 0.01 for the noise in the force constants, which add in quadrature to ±0.2 cm⁻¹.

The error bars are numerical, and rounded up. They leave out the functional's own error, which is usually the larger, and all effects of temperature.

#### Against the learned potential

The search kept no frequencies for this cell, so they can't be compared.

### Ordering F2-60 (P1)

#### The relaxed cell

A calculation with spin can converge on a state that isn't the lowest. With a U, here 2.91 eV on Mn, several fillings of a partly filled shell can each be self-consistent too. So a single point in r²SCAN+rVV10+U came before the relaxation, on a coarse k-mesh and with scf.lower_state_search set to standard. At that setting our DFT code can try other magnetic orders of the same cell and keep a lower one. It doesn't always try any, and no setting proves that a state is the lowest.

That run ended at an energy of -177021.4612 eV, with a net moment of 10.00 μB in its cell. The magnetic atoms kept the relative signs that they started with. The relaxed cell has a net moment of 10.00 μB, with parallel moments on 2 Mn. The table has each atom that was given a starting moment or ended either run with at least 0.3 μB. These moments needn't add up to the cell's.

| Atom | Start (μB) | After the single point (μB) | Relaxed (μB) |
|---|---:|---:|---:|
| Mn1 | 4.36 | 4.56 | 4.58 |
| Mn2 | 4.36 | 4.56 | 4.58 |

Frequencies are curvatures of the energy at its minimum, and a low one moves a lot with a small error in the structure. So the cell and the atoms were relaxed again with the settings that give the forces: r²SCAN+rVV10 with a Hubbard U of 2.91 eV on Mn in our DFT code, with projector-augmented waves up to 500 eV and a mesh of 4×3×3 k-points through Γ. All the runs here are without spin–orbit coupling. Our DFT code's steps follow, between which the energy can also shift slightly as the basis follows the cell. The aim was forces under 0.004 eV/Å and stresses under 0.01 GPa.

| Step | Energy above the lowest (meV/atom) | Largest force component (eV/Å) | Pressure (GPa) |
| --- | --- | --- | --- |
| 1 | 0.424 | 0.1186 | 0.076 |
| 2 | 0.044 | 0.0247 | 0.039 |
| 3 | 0.027 | 0.0120 | 0.005 |
| 4 | 0.021 | 0.0090 | -0.007 |
| 5 | 0.015 | 0.0057 | -0.003 |
| 6 | 0.014 | 0.0105 | 0.002 |
| 7 | 0.012 | 0.0052 | -0.002 |
| 8 | 0.010 | 0.0015 | -0.001 |
| 9 | 0.010 | 0.0014 | 0.000 |
| 10 | 0.000 | 0.0014 | 0.000 |

The volume went from 36.627 to 36.711 Å³ per atom. The total energy at rest is -4425.5376 eV per atom, which compares only with runs of the same build and settings and the same U. The space group is P1 and the point group 1. The gap on this mesh is 2.01 eV. The primitive cell that it returned, averaged over that symmetry, has these vectors, as rows in Å. They fix the Cartesian axes x, y and z of every tensor below:

```
 7.8974  -0.0037   0.0046
 0.0561  14.0516   0.0057
 0.0159   4.9849  13.2348
```

| Atom | Fractional coordinates in the primitive cell | Moment (μB) |
| --- | --- | --- |
| Mn1 | 0.49919 0.50078 0.99966 | 4.58 |
| Mn2 | 0.99679 0.50076 0.49860 | 4.58 |
| Br1 | 0.73940 0.11138 0.88508 | 0.00 |
| Br2 | 0.00611 0.87717 0.87789 | 0.00 |
| Br3 | 0.77148 0.86246 0.13233 | 0.00 |
| Br4 | 0.83211 0.91237 0.58988 | 0.00 |
| Br5 | 0.01553 0.63247 0.60328 | 0.01 |
| Br6 | 0.69523 0.64263 0.86543 | 0.01 |
| Br7 | 0.26453 0.89273 0.11223 | 0.00 |
| Br8 | 0.48786 0.61840 0.11570 | 0.01 |
| Br9 | 0.17746 0.62652 0.34820 | 0.01 |
| Br10 | 0.21891 0.58986 0.90209 | 0.01 |
| Br11 | 0.51095 0.38283 0.88335 | 0.01 |
| Br12 | 0.30290 0.35907 0.13420 | 0.01 |
| Br13 | 0.71149 0.58930 0.40736 | 0.01 |
| Br14 | 0.98070 0.36735 0.39577 | 0.01 |
| Br15 | 0.81830 0.37360 0.65128 | 0.01 |
| Br16 | 0.77866 0.40935 0.09652 | 0.01 |
| Br17 | 0.99481 0.12305 0.12136 | 0.00 |
| Br18 | 0.66783 0.15571 0.32650 | 0.00 |
| Br19 | 0.28310 0.40841 0.59211 | 0.01 |
| Br20 | 0.51515 0.14264 0.61319 | 0.00 |
| Br21 | 0.23147 0.13620 0.86753 | 0.00 |
| Br22 | 0.17073 0.09065 0.41008 | 0.00 |
| Br23 | 0.48602 0.85655 0.38816 | 0.00 |
| Br24 | 0.33307 0.84205 0.67334 | 0.00 |
| Sr1 | 0.49139 0.73555 0.25460 | 0.01 |
| Sr2 | 0.50008 0.99929 0.50025 | 0.00 |
| Cs1 | 0.99295 0.86874 0.36189 | 0.00 |
| Cs2 | 0.99063 0.63224 0.10898 | 0.00 |
| Cs3 | 0.51383 0.61730 0.63546 | 0.00 |
| Cs4 | 0.48388 0.37841 0.36618 | 0.00 |
| Cs5 | 0.00882 0.36620 0.88924 | 0.00 |
| Cs6 | 0.00760 0.13440 0.63812 | 0.00 |
| Cs7 | 0.49285 0.12776 0.10366 | 0.00 |
| Cs8 | 0.50912 0.87724 0.89237 | 0.00 |
| Hg1 | 0.99940 0.00033 0.99922 | 0.00 |
| Pb1 | 0.50551 0.26497 0.74412 | 0.01 |
| Pb2 | 0.00671 0.74648 0.74896 | 0.01 |
| Pb3 | 0.99207 0.25380 0.25026 | 0.01 |

The spins are collinear and parallel, with 10.0 μB in the cell: parallel moments on 2 Mn; the magnetic calculations found this polymorph's lowest order in another arrangement of its atoms, so it isn't used here.

The U is the same as in the magnetic calculations, where it is calculated by linear response. A U belongs to its program's projectors, so this one is our DFT code's alone.

#### Displaced cells and force constants

Each atom that symmetry doesn't relate to an earlier one was moved by 0.015 Å, in as many directions as its site's symmetry needs, and in both senses unless symmetry turns one into the other. That takes 240 cells, where there would be 240 without symmetry. Our DFT code returned these energies in eV (at zero smearing) and forces along x, y and z in eV/Å, with the shifts in Å:

```
at rest; energy -177021.503631
Mn1 0.00013 0.00066 -0.00089
Mn2 -0.00021 0.00062 0.00019
Br1 -0.00025 0.00068 -0.00083
Br2 0.00012 -0.00006 -0.00035
Br3 -0.00048 -0.00002 0.00044
Br4 0.00015 -0.00048 -0.00006
Br5 0.00018 -0.00054 -0.00038
Br6 -0.00019 -0.00006 -0.00028
Br7 0.00132 -0.00097 0.00128
Br8 -0.00002 0.00043 0.00020
Br9 0.00041 0.00088 0.00083
Br10 -0.00047 0.00033 0.00027
Br11 0.00031 -0.00029 -0.00017
Br12 -0.00052 -0.00098 0.00073
Br13 -0.00038 0.00029 -0.00074
Br14 0.00038 -0.00040 -0.00029
Br15 -0.00030 -0.00077 0.00052
Br16 0.00072 0.00067 0.00000
Br17 0.00030 0.00027 0.00006
Br18 -0.00042 -0.00058 -0.00028
Br19 0.00040 -0.00018 0.00040
Br20 -0.00001 0.00022 0.00051
Br21 0.00046 -0.00015 0.00010
Br22 0.00012 -0.00028 0.00063
Br23 -0.00028 0.00024 -0.00076
Br24 0.00019 0.00034 0.00103
Sr1 -0.00016 -0.00034 0.00102
Sr2 0.00049 -0.00001 -0.00008
Cs1 0.00035 0.00013 0.00028
Cs2 -0.00026 -0.00141 -0.00054
Cs3 0.00009 0.00014 0.00042
Cs4 0.00003 0.00005 -0.00013
Cs5 -0.00039 0.00038 -0.00033
Cs6 -0.00008 0.00037 -0.00015
Cs7 -0.00007 0.00096 0.00080
Cs8 -0.00028 -0.00109 -0.00121
Hg1 -0.00122 -0.00018 -0.00105
Pb1 -0.00011 0.00044 -0.00089
Pb2 -0.00009 0.00016 0.00077
Pb3 0.00001 0.00052 -0.00107

Mn1 moved by 0.01500 -0.00001 0.00001; energy -177021.503143
Mn1 -0.06518 0.00332 -0.00652
Mn2 -0.00023 0.00119 0.00043
Br1 -0.00033 0.00071 -0.00093
Br2 -0.00041 0.00051 -0.00008
Br3 -0.00036 0.00013 0.00037
Br4 -0.00176 0.00119 -0.00232
Br5 -0.00017 -0.00087 -0.00088
Br6 0.00450 0.00516 -0.00657
Br7 0.00131 -0.00096 0.00127
Br8 0.00155 -0.00012 -0.00004
Br9 0.00042 0.00084 0.00071
Br10 0.01511 -0.00338 0.00701
Br11 0.00171 -0.00055 -0.00023
Br12 0.00376 0.00370 -0.00496
Br13 -0.00032 0.00024 -0.00068
Br14 0.00004 -0.00073 -0.00078
Br15 -0.00036 -0.00088 0.00046
Br16 0.01749 -0.00389 0.00756
Br17 -0.00023 0.00084 0.00032
Br18 -0.00120 -0.00070 -0.00028
Br19 0.00039 -0.00019 0.00039
Br20 -0.00004 0.00041 0.00067
Br21 0.00050 -0.00007 0.00012
Br22 -0.00180 0.00132 -0.00160
Br23 -0.00033 0.00031 -0.00071
Br24 -0.00054 0.00027 0.00102
Sr1 0.00021 -0.00055 0.00087
Sr2 0.00118 -0.00017 0.00003
Cs1 0.00025 0.00004 0.00040
Cs2 0.00286 -0.00079 -0.00110
Cs3 -0.00093 -0.00010 0.00021
Cs4 -0.00098 -0.00016 -0.00037
Cs5 0.00260 0.00101 -0.00091
Cs6 -0.00017 0.00028 -0.00004
Cs7 -0.00096 0.00125 0.00104
Cs8 -0.00112 -0.00075 -0.00096
Hg1 -0.00133 -0.00066 -0.00126
Pb1 0.00048 0.00008 -0.00116
Pb2 0.01209 -0.00394 0.00568
Pb3 0.01228 -0.00333 0.00381

Mn1 moved by -0.01500 0.00001 -0.00001; energy -177021.503139
Mn1 0.06544 -0.00198 0.00477
Mn2 -0.00018 0.00006 -0.00006
Br1 -0.00016 0.00065 -0.00073
Br2 0.00066 -0.00064 -0.00061
Br3 -0.00059 -0.00017 0.00050
Br4 0.00206 -0.00214 0.00219
Br5 0.00053 -0.00022 0.00012
Br6 -0.00456 -0.00491 0.00551
Br7 0.00133 -0.00097 0.00130
Br8 -0.00156 0.00081 0.00032
Br9 0.00039 0.00093 0.00094
Br10 -0.01747 0.00464 -0.00746
Br11 -0.00110 0.00012 -0.00002
Br12 -0.00512 -0.00604 0.00693
Br13 -0.00043 0.00033 -0.00080
Br14 0.00072 -0.00008 0.00019
Br15 -0.00024 -0.00066 0.00058
Br16 -0.01465 0.00462 -0.00658
Br17 0.00082 -0.00028 -0.00020
Br18 0.00035 -0.00047 -0.00029
Br19 0.00040 -0.00016 0.00041
Br20 0.00002 0.00001 0.00034
Br21 0.00042 -0.00023 0.00009
Br22 0.00204 -0.00189 0.00286
Br23 -0.00024 0.00018 -0.00082
Br24 0.00093 0.00042 0.00105
Sr1 -0.00053 -0.00015 0.00116
Sr2 -0.00019 0.00015 -0.00018
Cs1 0.00045 0.00023 0.00016
Cs2 -0.00337 -0.00198 0.00005
Cs3 0.00112 0.00037 0.00062
Cs4 0.00103 0.00027 0.00013
Cs5 -0.00338 -0.00028 0.00023
Cs6 0.00002 0.00047 -0.00027
Cs7 0.00082 0.00067 0.00055
Cs8 0.00056 -0.00141 -0.00146
Hg1 -0.00112 0.00029 -0.00084
Pb1 -0.00070 0.00084 -0.00059
Pb2 -0.01233 0.00426 -0.00415
Pb3 -0.01219 0.00437 -0.00595

Mn1 moved by 0.00006 0.01500 0.00001; energy -177021.503179
Mn1 0.00246 -0.06094 0.00139
Mn2 0.00005 -0.00281 0.00206
Br1 0.00074 -0.00121 -0.00009
Br2 0.00006 -0.00251 -0.00093
Br3 -0.00173 -0.00221 0.00113
Br4 0.00130 -0.00206 0.00192
Br5 0.00015 0.00088 0.00040
Br6 0.00382 0.00722 -0.00581
Br7 0.00238 -0.00318 0.00199
Br8 -0.00094 0.01614 0.00900
Br9 0.00166 0.00132 -0.00105
Br10 -0.00663 0.00446 -0.00261
Br11 -0.00062 0.01097 0.00522
Br12 0.00363 0.00642 -0.00492
Br13 -0.00130 0.00094 -0.00239
Br14 0.00035 0.00101 0.00040
Br15 0.00074 -0.00019 -0.00096
Br16 -0.00624 0.00539 -0.00346
Br17 0.00024 -0.00176 -0.00037
Br18 -0.00241 -0.00197 0.00152
Br19 -0.00049 0.00067 -0.00099
Br20 0.00004 -0.00357 -0.00170
Br21 -0.00067 -0.00196 0.00089
Br22 0.00103 -0.00167 0.00236
Br23 -0.00030 -0.00147 -0.00142
Br24 -0.00207 -0.00122 0.00312
Sr1 -0.00012 0.00588 0.00552
Sr2 0.00023 0.00303 -0.00223
Cs1 0.00038 0.00104 0.00000
Cs2 -0.00020 -0.00238 0.00081
Cs3 -0.00016 -0.00218 0.00065
Cs4 -0.00021 -0.00240 0.00044
Cs5 -0.00033 -0.00068 0.00094
Cs6 -0.00005 0.00123 -0.00045
Cs7 -0.00012 0.00419 -0.00033
Cs8 -0.00033 0.00244 -0.00259
Hg1 -0.00139 0.00421 -0.00229
Pb1 0.00007 0.00976 0.00604
Pb2 0.00359 0.00467 -0.00500
Pb3 0.00340 0.00452 -0.00621

Mn1 moved by -0.00006 -0.01500 -0.00001; energy -177021.503159
Mn1 -0.00223 0.06222 -0.00323
Mn2 -0.00046 0.00406 -0.00168
Br1 -0.00124 0.00258 -0.00157
Br2 0.00018 0.00240 0.00025
Br3 0.00077 0.00216 -0.00025
Br4 -0.00100 0.00112 -0.00206
Br5 0.00021 -0.00198 -0.00116
Br6 -0.00390 -0.00723 0.00492
Br7 0.00028 0.00124 0.00058
Br8 0.00085 -0.01405 -0.00761
Br9 -0.00083 0.00044 0.00269
Br10 0.00567 -0.00389 0.00312
Br11 0.00131 -0.01274 -0.00652
Br12 -0.00496 -0.00850 0.00671
Br13 0.00054 -0.00037 0.00090
Br14 0.00041 -0.00180 -0.00098
Br15 -0.00135 -0.00135 0.00202
Br16 0.00773 -0.00396 0.00350
Br17 0.00035 0.00230 0.00048
Br18 0.00156 0.00080 -0.00208
Br19 0.00130 -0.00103 0.00180
Br20 -0.00005 0.00400 0.00272
Br21 0.00160 0.00167 -0.00068
Br22 -0.00078 0.00110 -0.00109
Br23 -0.00027 0.00194 -0.00011
Br24 0.00245 0.00191 -0.00106
Sr1 -0.00020 -0.00653 -0.00344
Sr2 0.00076 -0.00305 0.00208
Cs1 0.00032 -0.00077 0.00056
Cs2 -0.00031 -0.00045 -0.00189
Cs3 0.00035 0.00248 0.00019
Cs4 0.00027 0.00249 -0.00070
Cs5 -0.00045 0.00146 -0.00159
Cs6 -0.00010 -0.00049 0.00014
Cs7 -0.00002 -0.00229 0.00194
Cs8 -0.00023 -0.00459 0.00014
Hg1 -0.00106 -0.00457 0.00018
Pb1 -0.00029 -0.00891 -0.00783
Pb2 -0.00377 -0.00438 0.00658
Pb3 -0.00337 -0.00345 0.00402

Mn1 moved by 0.00002 0.00529 0.01404; energy -177021.503161
Mn1 -0.00424 -0.01887 -0.05914
Mn2 0.00023 0.00106 0.00428
Br1 0.00068 -0.00047 0.00037
Br2 0.00034 0.00117 0.00091
Br3 -0.00174 -0.00164 0.00156
Br4 -0.00088 0.00075 -0.00211
Br5 0.00011 -0.00169 -0.00216
Br6 -0.00415 -0.00318 0.00765
Br7 0.00241 -0.00244 0.00254
Br8 -0.00084 0.01436 0.01128
Br9 0.00165 0.00074 -0.00125
Br10 0.00746 -0.00096 0.00664
Br11 -0.00056 0.00918 0.00762
Br12 -0.00417 -0.00387 0.00818
Br13 -0.00132 0.00005 -0.00292
Br14 0.00032 -0.00159 -0.00217
Br15 0.00077 -0.00073 -0.00114
Br16 0.00795 -0.00048 0.00571
Br17 0.00051 0.00188 0.00147
Br18 0.00155 0.00107 -0.00210
Br19 -0.00062 -0.00011 -0.00159
Br20 0.00000 -0.00299 -0.00247
Br21 -0.00064 -0.00139 0.00127
Br22 -0.00117 0.00111 -0.00170
Br23 -0.00032 -0.00090 -0.00227
Br24 0.00189 0.00178 -0.00048
Sr1 -0.00006 0.00580 0.00589
Sr2 0.00100 -0.00050 0.00333
Cs1 0.00029 0.00016 0.00116
Cs2 -0.00020 -0.00048 -0.00270
Cs3 0.00011 0.00003 0.00400
Cs4 0.00007 -0.00025 0.00383
Cs5 -0.00030 0.00116 -0.00250
Cs6 -0.00014 0.00038 0.00070
Cs7 0.00021 0.00063 -0.00152
Cs8 0.00000 -0.00113 -0.00372
Hg1 -0.00134 -0.00003 -0.00531
Pb1 0.00017 0.00950 0.00654
Pb2 -0.00247 -0.00347 0.00674
Pb3 -0.00256 -0.00362 0.00557

Mn1 moved by -0.00002 -0.00529 -0.01404; energy -177021.503180
Mn1 0.00452 0.02013 0.05732
Mn2 -0.00065 0.00019 -0.00390
Br1 -0.00118 0.00184 -0.00203
Br2 -0.00010 -0.00128 -0.00159
Br3 0.00078 0.00158 -0.00069
Br4 0.00118 -0.00169 0.00197
Br5 0.00024 0.00060 0.00140
Br6 0.00400 0.00328 -0.00834
Br7 0.00024 0.00049 0.00003
Br8 0.00076 -0.01213 -0.01010
Br9 -0.00083 0.00102 0.00290
Br10 -0.00854 0.00173 -0.00608
Br11 0.00124 -0.01107 -0.00873
Br12 0.00291 0.00168 -0.00658
Br13 0.00057 0.00052 0.00143
Br14 0.00044 0.00079 0.00160
Br15 -0.00138 -0.00080 0.00219
Br16 -0.00639 0.00173 -0.00573
Br17 0.00008 -0.00134 -0.00136
Br18 -0.00240 -0.00224 0.00154
Br19 0.00143 -0.00024 0.00239
Br20 -0.00002 0.00343 0.00349
Br21 0.00157 0.00110 -0.00106
Br22 0.00142 -0.00168 0.00297
Br23 -0.00025 0.00137 0.00075
Br24 -0.00150 -0.00109 0.00253
Sr1 -0.00026 -0.00645 -0.00382
Sr2 -0.00002 0.00049 -0.00348
Cs1 0.00041 0.00011 -0.00060
Cs2 -0.00031 -0.00234 0.00161
Cs3 0.00008 0.00026 -0.00319
Cs4 -0.00001 0.00034 -0.00406
Cs5 -0.00047 -0.00038 0.00186
Cs6 -0.00001 0.00036 -0.00100
Cs7 -0.00034 0.00130 0.00313
Cs8 -0.00057 -0.00104 0.00128
Hg1 -0.00110 -0.00033 0.00321
Pb1 -0.00040 -0.00865 -0.00833
Pb2 0.00228 0.00376 -0.00516
Pb3 0.00260 0.00470 -0.00775

Mn2 moved by 0.01500 -0.00001 0.00001; energy -177021.503129
Mn1 0.00011 0.00092 -0.00052
Mn2 -0.06663 0.00007 0.00483
Br1 -0.00297 0.00177 -0.00251
Br2 0.00009 -0.00003 -0.00036
Br3 0.00016 0.00060 -0.00057
Br4 0.00022 -0.00055 0.00001
Br5 0.00244 0.00008 -0.00003
Br6 -0.00013 -0.00002 -0.00027
Br7 0.00085 -0.00126 0.00151
Br8 -0.00080 0.00019 -0.00033
Br9 0.00835 0.00703 -0.01192
Br10 -0.00059 0.00042 0.00014
Br11 -0.00017 -0.00084 -0.00055
Br12 -0.00048 -0.00097 0.00066
Br13 0.01811 -0.00529 0.00698
Br14 0.00262 -0.00021 -0.00033
Br15 0.00409 0.00310 -0.00846
Br16 0.00058 0.00077 -0.00016
Br17 0.00028 -0.00035 -0.00039
Br18 -0.00048 -0.00050 -0.00016
Br19 0.01297 -0.00333 0.00404
Br20 -0.00057 0.00093 0.00079
Br21 -0.00019 -0.00058 0.00058
Br22 0.00017 -0.00038 0.00067
Br23 -0.00119 0.00118 -0.00069
Br24 0.00007 0.00049 0.00122
Sr1 0.00817 -0.00200 0.00442
Sr2 0.00026 -0.00055 -0.00055
Cs1 -0.00068 0.00027 0.00046
Cs2 -0.00125 -0.00174 -0.00067
Cs3 0.00281 0.00015 -0.00070
Cs4 0.00276 0.00053 -0.00086
Cs5 -0.00125 0.00017 -0.00055
Cs6 -0.00100 0.00056 -0.00014
Cs7 -0.00004 0.00100 0.00097
Cs8 -0.00026 -0.00119 -0.00114
Hg1 -0.00093 -0.00029 -0.00026
Pb1 0.01326 -0.00188 0.00422
Pb2 0.00057 0.00046 0.00103
Pb3 0.00065 0.00130 -0.00039

Mn2 moved by -0.01500 0.00001 -0.00001; energy -177021.503134
Mn1 0.00016 0.00040 -0.00127
Mn2 0.06646 0.00105 -0.00423
Br1 0.00247 -0.00040 0.00084
Br2 0.00015 -0.00008 -0.00032
Br3 -0.00112 -0.00065 0.00145
Br4 0.00008 -0.00040 -0.00014
Br5 -0.00211 -0.00129 -0.00078
Br6 -0.00024 -0.00011 -0.00029
Br7 0.00180 -0.00068 0.00107
Br8 0.00078 0.00067 0.00073
Br9 -0.00729 -0.00495 0.01297
Br10 -0.00033 0.00024 0.00040
Br11 0.00080 0.00026 0.00020
Br12 -0.00056 -0.00099 0.00081
Br13 -0.02041 0.00650 -0.00943
Br14 -0.00185 -0.00048 -0.00019
Br15 -0.00494 -0.00492 0.01004
Br16 0.00085 0.00058 0.00017
Br17 0.00031 0.00089 0.00050
Br18 -0.00035 -0.00066 -0.00040
Br19 -0.01089 0.00243 -0.00243
Br20 0.00055 -0.00049 0.00023
Br21 0.00110 0.00028 -0.00037
Br22 0.00008 -0.00019 0.00058
Br23 0.00062 -0.00071 -0.00083
Br24 0.00031 0.00020 0.00084
Sr1 -0.00854 0.00133 -0.00241
Sr2 0.00073 0.00053 0.00040
Cs1 0.00139 0.00000 0.00010
Cs2 0.00074 -0.00107 -0.00041
Cs3 -0.00263 0.00017 0.00156
Cs4 -0.00270 -0.00046 0.00058
Cs5 0.00047 0.00060 -0.00010
Cs6 0.00084 0.00018 -0.00017
Cs7 -0.00010 0.00093 0.00063
Cs8 -0.00031 -0.00098 -0.00128
Hg1 -0.00151 -0.00008 -0.00185
Pb1 -0.01341 0.00276 -0.00597
Pb2 -0.00075 -0.00018 0.00048
Pb3 -0.00062 -0.00022 -0.00172

Mn2 moved by 0.00006 0.01500 0.00001; energy -177021.503254
Mn1 0.00070 -0.00277 0.00087
Mn2 -0.00103 -0.05083 0.01440
Br1 0.00070 -0.00076 0.00048
Br2 0.00014 -0.00476 -0.00291
Br3 -0.00120 -0.00123 0.00179
Br4 0.00105 -0.00258 0.00074
Br5 0.00127 0.00836 0.00143
Br6 0.00096 0.00076 -0.00179
Br7 0.00204 -0.00242 0.00254
Br8 -0.00035 0.00189 0.00114
Br9 0.00654 0.00715 -0.00842
Br10 -0.00155 0.00132 -0.00127
Br11 0.00003 0.00124 0.00052
Br12 0.00063 -0.00010 -0.00074
Br13 -0.00714 0.00471 -0.00400
Br14 0.00137 0.00824 0.00112
Br15 0.00367 0.00444 -0.00730
Br16 -0.00034 0.00170 -0.00150
Br17 0.00030 -0.00363 -0.00199
Br18 -0.00157 -0.00206 0.00028
Br19 -0.00462 0.00342 -0.00168
Br20 -0.00008 -0.00126 0.00038
Br21 -0.00105 -0.00166 0.00191
Br22 0.00103 -0.00238 0.00147
Br23 -0.00042 -0.00146 -0.00068
Br24 -0.00095 -0.00118 0.00152
Sr1 0.00121 0.00235 -0.00262
Sr2 -0.00014 0.00361 -0.00147
Cs1 0.00029 0.00343 -0.00178
Cs2 -0.00064 -0.00292 -0.00048
Cs3 0.00000 -0.00131 0.00191
Cs4 0.00001 -0.00160 0.00116
Cs5 -0.00072 -0.00122 -0.00003
Cs6 -0.00014 0.00341 -0.00203
Cs7 -0.00004 0.00167 0.00061
Cs8 -0.00026 -0.00019 -0.00131
Hg1 -0.00137 0.00464 -0.00155
Pb1 0.00212 0.00427 -0.00572
Pb2 -0.00026 0.00998 0.00861
Pb3 -0.00019 0.00972 0.00636

Mn2 moved by -0.00006 -0.01500 -0.00001; energy -177021.503235
Mn1 -0.00043 0.00410 -0.00266
Mn2 0.00058 0.05215 -0.01403
Br1 -0.00118 0.00211 -0.00213
Br2 0.00010 0.00462 0.00220
Br3 0.00025 0.00119 -0.00092
Br4 -0.00074 0.00162 -0.00087
Br5 -0.00083 -0.00824 -0.00138
Br6 -0.00133 -0.00089 0.00122
Br7 0.00060 0.00049 0.00003
Br8 0.00032 -0.00104 -0.00075
Br9 -0.00557 -0.00544 0.00986
Br10 0.00061 -0.00066 0.00180
Br11 0.00059 -0.00180 -0.00086
Br12 -0.00168 -0.00187 0.00221
Br13 0.00635 -0.00422 0.00249
Br14 -0.00069 -0.01029 -0.00251
Br15 -0.00444 -0.00595 0.00855
Br16 0.00178 -0.00035 0.00152
Br17 0.00030 0.00419 0.00212
Br18 0.00074 0.00090 -0.00084
Br19 0.00548 -0.00372 0.00252
Br20 0.00007 0.00168 0.00064
Br21 0.00196 0.00135 -0.00170
Br22 -0.00079 0.00182 -0.00022
Br23 -0.00015 0.00195 -0.00084
Br24 0.00132 0.00186 0.00053
Sr1 -0.00154 -0.00305 0.00469
Sr2 0.00113 -0.00363 0.00132
Cs1 0.00042 -0.00315 0.00231
Cs2 0.00012 0.00012 -0.00059
Cs3 0.00018 0.00158 -0.00108
Cs4 0.00005 0.00171 -0.00140
Cs5 -0.00006 0.00198 -0.00063
Cs6 -0.00002 -0.00269 0.00175
Cs7 -0.00009 0.00025 0.00098
Cs8 -0.00031 -0.00197 -0.00111
Hg1 -0.00107 -0.00500 -0.00056
Pb1 -0.00233 -0.00336 0.00391
Pb2 0.00007 -0.00962 -0.00704
Pb3 0.00022 -0.00872 -0.00854

Mn2 moved by 0.00002 0.00529 0.01404; energy -177021.503199
Mn1 0.00056 0.00120 0.00316
Mn2 0.00381 -0.00423 -0.06044
Br1 -0.00108 0.00172 -0.00279
Br2 0.00012 -0.00248 -0.00273
Br3 0.00051 0.00113 -0.00147
Br4 0.00103 -0.00172 0.00112
Br5 0.00114 0.00687 0.00474
Br6 0.00090 0.00014 -0.00217
Br7 0.00044 0.00025 -0.00094
Br8 0.00018 -0.00059 -0.00195
Br9 -0.00822 -0.00495 0.01578
Br10 -0.00138 0.00036 -0.00167
Br11 0.00039 -0.00148 -0.00203
Br12 0.00058 -0.00081 -0.00120
Br13 0.00743 -0.00149 0.00525
Br14 0.00115 0.00513 0.00359
Br15 -0.00618 -0.00571 0.01383
Br16 -0.00024 0.00068 -0.00195
Br17 0.00029 -0.00321 -0.00305
Br18 -0.00130 -0.00174 0.00023
Br19 0.00633 -0.00147 0.00494
Br20 0.00003 0.00175 0.00195
Br21 0.00285 0.00169 -0.00271
Br22 0.00101 -0.00158 0.00177
Br23 -0.00010 0.00200 0.00050
Br24 -0.00073 -0.00073 0.00161
Sr1 -0.00271 -0.00384 0.00563
Sr2 -0.00020 0.00017 -0.00339
Cs1 0.00066 -0.00075 -0.00177
Cs2 0.00002 -0.00138 0.00295
Cs3 -0.00008 0.00100 -0.00098
Cs4 -0.00009 0.00129 -0.00134
Cs5 -0.00018 0.00048 0.00276
Cs6 0.00016 -0.00025 -0.00245
Cs7 -0.00006 0.00108 0.00190
Cs8 -0.00029 -0.00117 -0.00026
Hg1 -0.00126 0.00011 0.00390
Pb1 -0.00490 -0.00417 0.00543
Pb2 -0.00032 0.00779 0.00774
Pb3 -0.00028 0.00891 0.00653

Mn2 moved by -0.00002 -0.00529 -0.01404; energy -177021.503187
Mn1 -0.00029 0.00013 -0.00495
Mn2 -0.00426 0.00543 0.06079
Br1 0.00059 -0.00037 0.00114
Br2 0.00012 0.00235 0.00203
Br3 -0.00147 -0.00118 0.00234
Br4 -0.00072 0.00076 -0.00126
Br5 -0.00071 -0.00692 -0.00498
Br6 -0.00127 -0.00027 0.00161
Br7 0.00221 -0.00218 0.00351
Br8 -0.00021 0.00144 0.00234
Br9 0.00954 0.00715 -0.01460
Br10 0.00045 0.00031 0.00220
Br11 0.00023 0.00091 0.00169
Br12 -0.00162 -0.00116 0.00268
Br13 -0.00827 0.00213 -0.00667
Br14 -0.00046 -0.00697 -0.00467
Br15 0.00510 0.00376 -0.01231
Br16 0.00167 0.00067 0.00196
Br17 0.00030 0.00377 0.00317
Br18 0.00047 0.00058 -0.00079
Br19 -0.00544 0.00105 -0.00417
Br20 -0.00004 -0.00133 -0.00094
Br21 -0.00193 -0.00199 0.00292
Br22 -0.00077 0.00102 -0.00051
Br23 -0.00047 -0.00152 -0.00201
Br24 0.00110 0.00141 0.00045
Sr1 0.00239 0.00314 -0.00357
Sr2 0.00119 -0.00019 0.00324
Cs1 0.00003 0.00101 0.00232
Cs2 -0.00053 -0.00142 -0.00404
Cs3 0.00026 -0.00072 0.00181
Cs4 0.00015 -0.00119 0.00109
Cs5 -0.00060 0.00028 -0.00340
Cs6 -0.00031 0.00100 0.00216
Cs7 -0.00008 0.00084 -0.00031
Cs8 -0.00028 -0.00100 -0.00216
Hg1 -0.00119 -0.00047 -0.00601
Pb1 0.00467 0.00508 -0.00722
Pb2 0.00014 -0.00746 -0.00617
Pb3 0.00031 -0.00789 -0.00869

Br1 moved by 0.01500 -0.00001 0.00001; energy -177021.503282
Mn1 0.00004 0.00165 -0.00027
Mn2 -0.00291 0.00157 -0.00106
Br1 -0.04629 0.01849 -0.02513
Br2 0.00234 -0.00911 -0.00386
Br3 -0.00383 -0.00302 0.00463
Br4 -0.00020 -0.00021 -0.00034
Br5 0.00038 -0.00247 -0.00157
Br6 -0.00070 -0.00034 -0.00009
Br7 -0.00275 0.00111 -0.00187
Br8 -0.00015 0.00042 0.00022
Br9 0.00031 0.00032 0.00170
Br10 0.00008 -0.00010 0.00048
Br11 0.00048 -0.00266 -0.00160
Br12 -0.00005 -0.00093 0.00045
Br13 -0.00048 0.00010 -0.00048
Br14 0.00061 0.00135 0.00117
Br15 -0.00008 0.00006 -0.00069
Br16 0.00020 0.00078 -0.00044
Br17 0.00222 0.00676 0.00684
Br18 -0.00092 -0.00061 -0.00009
Br19 0.00781 -0.00430 0.00734
Br20 0.00038 0.00180 0.00249
Br21 0.01868 0.00435 -0.00603
Br22 0.00050 -0.00028 0.00097
Br23 -0.00041 0.00027 -0.00067
Br24 0.00067 0.00050 0.00087
Sr1 0.00133 -0.00012 0.00069
Sr2 0.00041 -0.00090 -0.00054
Cs1 0.00014 0.00039 -0.00006
Cs2 -0.00043 -0.00110 -0.00092
Cs3 0.00029 0.00086 0.00039
Cs4 0.00021 -0.00014 -0.00078
Cs5 -0.00022 0.00020 0.00017
Cs6 0.00059 -0.00027 -0.00044
Cs7 0.00152 0.00002 -0.00102
Cs8 0.00119 0.00086 -0.00122
Hg1 0.01734 -0.01184 0.01672
Pb1 0.00127 -0.00395 0.00401
Pb2 0.00003 0.00251 0.00272
Pb3 0.00042 -0.00201 -0.00270

Br1 moved by -0.01500 0.00001 -0.00001; energy -177021.503294
Mn1 0.00022 -0.00033 -0.00152
Mn2 0.00253 -0.00033 0.00145
Br1 0.04500 -0.01676 0.02284
Br2 -0.00209 0.00886 0.00311
Br3 0.00285 0.00298 -0.00376
Br4 0.00050 -0.00074 0.00021
Br5 -0.00003 0.00138 0.00081
Br6 0.00033 0.00022 -0.00046
Br7 0.00532 -0.00301 0.00439
Br8 0.00012 0.00045 0.00018
Br9 0.00052 0.00145 -0.00006
Br10 -0.00101 0.00077 0.00006
Br11 0.00015 0.00209 0.00128
Br12 -0.00099 -0.00104 0.00101
Br13 -0.00027 0.00048 -0.00101
Br14 0.00015 -0.00216 -0.00175
Br15 -0.00051 -0.00162 0.00176
Br16 0.00123 0.00057 0.00044
Br17 -0.00163 -0.00612 -0.00663
Br18 0.00009 -0.00056 -0.00048
Br19 -0.00710 0.00399 -0.00661
Br20 -0.00039 -0.00138 -0.00148
Br21 -0.01759 -0.00455 0.00613
Br22 -0.00025 -0.00029 0.00028
Br23 -0.00016 0.00020 -0.00086
Br24 -0.00029 0.00019 0.00119
Sr1 -0.00165 -0.00058 0.00137
Sr2 0.00058 0.00089 0.00039
Cs1 0.00056 -0.00012 0.00063
Cs2 -0.00008 -0.00172 -0.00016
Cs3 -0.00011 -0.00058 0.00045
Cs4 -0.00015 0.00024 0.00053
Cs5 -0.00053 0.00060 -0.00083
Cs6 -0.00070 0.00100 0.00008
Cs7 -0.00170 0.00195 0.00271
Cs8 -0.00179 -0.00313 -0.00121
Hg1 -0.01866 0.01075 -0.01772
Pb1 -0.00188 0.00513 -0.00614
Pb2 -0.00021 -0.00219 -0.00116
Pb3 -0.00039 0.00305 0.00056

Br1 moved by 0.00006 0.01500 0.00001; energy -177021.503457
Mn1 0.00016 -0.00123 -0.00141
Mn2 0.00087 -0.00081 0.00185
Br1 0.01723 -0.02395 0.01347
Br2 -0.00319 0.00848 0.00244
Br3 0.00148 0.00316 -0.00506
Br4 0.00035 -0.00062 0.00029
Br5 0.00012 0.00149 0.00069
Br6 0.00023 0.00082 -0.00055
Br7 0.00362 -0.00265 0.00281
Br8 0.00007 0.00096 0.00001
Br9 0.00064 0.00145 -0.00002
Br10 -0.00096 0.00150 0.00001
Br11 -0.00071 0.00259 0.00050
Br12 -0.00069 -0.00080 0.00094
Br13 -0.00056 0.00077 -0.00145
Br14 0.00028 -0.00121 -0.00105
Br15 0.00018 0.00040 -0.00148
Br16 0.00085 0.00099 0.00030
Br17 0.00085 -0.00158 0.00030
Br18 -0.00037 -0.00069 -0.00011
Br19 -0.00425 0.00262 -0.00424
Br20 0.00059 -0.00155 0.00055
Br21 -0.00296 -0.00331 0.00273
Br22 0.00015 -0.00044 0.00084
Br23 -0.00018 0.00014 -0.00091
Br24 0.00006 0.00053 0.00161
Sr1 -0.00148 -0.00097 0.00207
Sr2 0.00050 0.00068 -0.00048
Cs1 0.00056 0.00024 0.00051
Cs2 -0.00011 -0.00212 -0.00006
Cs3 0.00003 -0.00075 0.00055
Cs4 -0.00006 0.00016 0.00029
Cs5 -0.00088 -0.00031 -0.00076
Cs6 -0.00018 0.00162 -0.00026
Cs7 -0.00113 0.00232 0.00196
Cs8 0.00208 0.00363 -0.00154
Hg1 -0.00945 0.00461 -0.00861
Pb1 -0.00335 0.00554 -0.00475
Pb2 -0.00032 -0.00289 -0.00106
Pb3 -0.00006 0.00120 -0.00094

Br1 moved by -0.00006 -0.01500 -0.00001; energy -177021.503435
Mn1 0.00010 0.00255 -0.00039
Mn2 -0.00127 0.00206 -0.00146
Br1 -0.01758 0.02552 -0.01512
Br2 0.00351 -0.00875 -0.00317
Br3 -0.00245 -0.00322 0.00599
Br4 -0.00005 -0.00032 -0.00042
Br5 0.00023 -0.00258 -0.00145
Br6 -0.00060 -0.00095 0.00000
Br7 -0.00096 0.00073 -0.00024
Br8 -0.00010 -0.00010 0.00038
Br9 0.00018 0.00032 0.00166
Br10 0.00002 -0.00083 0.00053
Br11 0.00131 -0.00311 -0.00084
Br12 -0.00036 -0.00117 0.00054
Br13 -0.00019 -0.00019 -0.00004
Br14 0.00048 0.00039 0.00045
Br15 -0.00078 -0.00193 0.00249
Br16 0.00059 0.00035 -0.00029
Br17 -0.00026 0.00208 -0.00021
Br18 -0.00046 -0.00047 -0.00046
Br19 0.00501 -0.00295 0.00500
Br20 -0.00059 0.00197 0.00049
Br21 0.00384 0.00298 -0.00249
Br22 0.00009 -0.00013 0.00041
Br23 -0.00039 0.00034 -0.00062
Br24 0.00032 0.00016 0.00044
Sr1 0.00117 0.00027 -0.00002
Sr2 0.00049 -0.00072 0.00033
Cs1 0.00014 0.00002 0.00005
Cs2 -0.00040 -0.00069 -0.00102
Cs3 0.00016 0.00104 0.00029
Cs4 0.00011 -0.00006 -0.00054
Cs5 0.00013 0.00114 0.00010
Cs6 0.00003 -0.00088 -0.00006
Cs7 0.00097 -0.00040 -0.00033
Cs8 -0.00282 -0.00609 -0.00087
Hg1 0.00722 -0.00490 0.00665
Pb1 0.00295 -0.00457 0.00280
Pb2 0.00014 0.00321 0.00262
Pb3 0.00008 -0.00012 -0.00120

Br1 moved by 0.00002 0.00529 0.01404; energy -177021.503438
Mn1 0.00005 0.00068 -0.00013
Mn2 -0.00139 0.00134 -0.00165
Br1 -0.01652 0.00541 -0.02901
Br2 -0.00044 -0.00058 -0.00220
Br3 -0.00251 -0.00431 0.00534
Br4 0.00003 -0.00006 0.00002
Br5 0.00022 -0.00154 -0.00078
Br6 -0.00018 0.00005 -0.00049
Br7 -0.00099 -0.00019 -0.00089
Br8 -0.00013 0.00035 0.00010
Br9 0.00017 0.00037 0.00166
Br10 -0.00051 0.00052 0.00005
Br11 -0.00028 -0.00085 -0.00190
Br12 -0.00027 -0.00043 0.00051
Br13 -0.00021 -0.00009 -0.00007
Br14 0.00052 0.00118 0.00138
Br15 -0.00065 -0.00208 0.00185
Br16 0.00038 0.00093 -0.00033
Br17 0.00340 0.00623 0.00701
Br18 -0.00066 -0.00041 0.00050
Br19 0.00469 -0.00274 0.00469
Br20 0.00139 0.00105 0.00324
Br21 0.00414 0.00132 -0.00380
Br22 0.00049 -0.00008 0.00175
Br23 -0.00037 0.00032 -0.00030
Br24 0.00040 0.00055 0.00102
Sr1 0.00116 0.00037 0.00010
Sr2 0.00039 -0.00111 -0.00145
Cs1 0.00017 0.00036 -0.00051
Cs2 -0.00044 -0.00119 -0.00049
Cs3 0.00015 0.00062 0.00044
Cs4 0.00013 -0.00010 -0.00096
Cs5 -0.00051 0.00032 0.00082
Cs6 -0.00021 0.00010 0.00024
Cs7 -0.00290 0.00280 0.00554
Cs8 0.00057 0.00019 -0.00046
Hg1 0.00865 -0.00603 0.00746
Pb1 0.00186 -0.00137 0.00355
Pb2 -0.00010 0.00037 0.00156
Pb3 0.00029 -0.00229 -0.00344

Br1 moved by -0.00002 -0.00529 -0.01404; energy -177021.503455
Mn1 0.00022 0.00064 -0.00165
Mn2 0.00098 -0.00010 0.00203
Br1 0.01599 -0.00410 0.02712
Br2 0.00068 0.00051 0.00154
Br3 0.00155 0.00422 -0.00443
Br4 0.00028 -0.00090 -0.00014
Br5 0.00013 0.00047 0.00003
Br6 -0.00019 -0.00018 -0.00007
Br7 0.00365 -0.00175 0.00345
Br8 0.00010 0.00051 0.00029
Br9 0.00064 0.00140 -0.00001
Br10 -0.00042 0.00015 0.00049
Br11 0.00092 0.00027 0.00157
Br12 -0.00077 -0.00153 0.00095
Br13 -0.00054 0.00067 -0.00142
Br14 0.00023 -0.00198 -0.00196
Br15 0.00004 0.00055 -0.00081
Br16 0.00105 0.00041 0.00033
Br17 -0.00273 -0.00559 -0.00677
Br18 -0.00017 -0.00076 -0.00107
Br19 -0.00392 0.00241 -0.00392
Br20 -0.00145 -0.00063 -0.00229
Br21 -0.00326 -0.00163 0.00404
Br22 -0.00025 -0.00049 -0.00049
Br23 -0.00020 0.00016 -0.00122
Br24 -0.00003 0.00013 0.00105
Sr1 -0.00148 -0.00106 0.00195
Sr2 0.00059 0.00110 0.00129
Cs1 0.00053 -0.00009 0.00107
Cs2 -0.00007 -0.00163 -0.00058
Cs3 0.00003 -0.00034 0.00039
Cs4 -0.00007 0.00020 0.00071
Cs5 -0.00026 0.00047 -0.00148
Cs6 0.00013 0.00062 -0.00065
Cs7 0.00258 -0.00077 -0.00369
Cs8 -0.00115 -0.00237 -0.00195
Hg1 -0.01082 0.00546 -0.00955
Pb1 -0.00219 0.00235 -0.00540
Pb2 -0.00009 -0.00007 -0.00004
Pb3 -0.00026 0.00332 0.00130

Br2 moved by 0.01500 -0.00001 0.00001; energy -177021.503547
Mn1 -0.00040 0.00061 -0.00064
Mn2 -0.00023 0.00065 0.00018
Br1 0.00197 -0.00267 -0.00016
Br2 -0.01133 0.00084 0.00067
Br3 0.00081 -0.00044 -0.00223
Br4 0.00025 0.00019 0.00090
Br5 0.00023 -0.00055 -0.00039
Br6 0.00055 0.00142 -0.00002
Br7 0.00308 -0.00021 0.00415
Br8 0.00010 0.00041 0.00018
Br9 0.00039 0.00083 0.00086
Br10 -0.00032 -0.00061 0.00008
Br11 0.00052 -0.00023 -0.00018
Br12 -0.00051 -0.00099 0.00077
Br13 -0.00033 0.00030 -0.00075
Br14 0.00038 -0.00039 -0.00029
Br15 -0.00019 -0.00071 0.00045
Br16 0.00065 0.00070 -0.00008
Br17 0.00010 0.00033 0.00009
Br18 -0.00038 -0.00058 -0.00030
Br19 0.00066 -0.00032 0.00060
Br20 0.00009 0.00028 0.00055
Br21 0.00171 0.00236 -0.00050
Br22 0.00006 -0.00026 0.00058
Br23 -0.00008 0.00020 -0.00081
Br24 0.00136 -0.00106 -0.00087
Sr1 -0.00098 -0.00020 0.00091
Sr2 0.00000 -0.00027 0.00016
Cs1 0.00055 0.00013 0.00027
Cs2 0.00033 -0.00134 -0.00067
Cs3 -0.00003 0.00025 0.00035
Cs4 0.00003 0.00005 -0.00014
Cs5 -0.00020 0.00039 -0.00033
Cs6 0.00049 0.00039 -0.00013
Cs7 -0.00031 0.00091 0.00086
Cs8 0.00170 -0.00113 -0.00135
Hg1 -0.00132 -0.00070 -0.00158
Pb1 -0.00134 0.00055 -0.00119
Pb2 0.00187 0.00039 0.00104
Pb3 0.00006 0.00048 -0.00105

Br2 moved by -0.01500 0.00001 -0.00001; energy -177021.503543
Mn1 0.00067 0.00072 -0.00115
Mn2 -0.00018 0.00060 0.00019
Br1 -0.00246 0.00406 -0.00149
Br2 0.01161 -0.00099 -0.00138
Br3 -0.00175 0.00041 0.00311
Br4 0.00006 -0.00115 -0.00104
Br5 0.00013 -0.00054 -0.00036
Br6 -0.00093 -0.00157 -0.00053
Br7 -0.00045 -0.00170 -0.00156
Br8 -0.00013 0.00045 0.00022
Br9 0.00043 0.00094 0.00079
Br10 -0.00062 0.00127 0.00046
Br11 0.00011 -0.00035 -0.00017
Br12 -0.00054 -0.00098 0.00070
Br13 -0.00042 0.00027 -0.00074
Br14 0.00037 -0.00042 -0.00029
Br15 -0.00043 -0.00083 0.00059
Br16 0.00078 0.00064 0.00008
Br17 0.00049 0.00024 0.00004
Br18 -0.00045 -0.00059 -0.00027
Br19 0.00015 -0.00004 0.00021
Br20 -0.00011 0.00015 0.00048
Br21 -0.00079 -0.00264 0.00072
Br22 0.00018 -0.00031 0.00068
Br23 -0.00049 0.00027 -0.00071
Br24 -0.00097 0.00173 0.00289
Sr1 0.00066 -0.00049 0.00113
Sr2 0.00099 0.00025 -0.00031
Cs1 0.00015 0.00014 0.00029
Cs2 -0.00084 -0.00147 -0.00042
Cs3 0.00021 0.00004 0.00049
Cs4 0.00003 0.00005 -0.00011
Cs5 -0.00058 0.00038 -0.00033
Cs6 -0.00065 0.00035 -0.00017
Cs7 0.00017 0.00101 0.00074
Cs8 -0.00230 -0.00103 -0.00106
Hg1 -0.00112 0.00020 -0.00062
Pb1 0.00111 0.00034 -0.00059
Pb2 -0.00206 0.00002 0.00057
Pb3 -0.00003 0.00057 -0.00109

Br2 moved by 0.00006 0.01500 0.00001; energy -177021.503282
Mn1 0.00070 -0.00180 0.00133
Mn2 -0.00018 -0.00405 -0.00061
Br1 -0.00933 0.00941 -0.00470
Br2 0.00101 -0.04645 -0.02338
Br3 -0.00428 -0.00205 0.00574
Br4 0.00182 -0.00274 0.00232
Br5 0.00024 0.01062 0.00802
Br6 0.00276 0.00239 -0.00190
Br7 0.00727 -0.00253 0.00781
Br8 -0.00009 -0.00082 -0.00086
Br9 -0.00054 0.00072 0.00182
Br10 -0.00269 0.00312 -0.00172
Br11 0.00026 0.00263 0.00081
Br12 -0.00036 -0.00026 0.00020
Br13 0.00043 0.00028 0.00022
Br14 0.00033 -0.00021 -0.00072
Br15 0.00201 0.00114 -0.00135
Br16 0.00049 0.00132 -0.00040
Br17 0.00030 -0.00118 -0.00083
Br18 -0.00035 -0.00062 0.00011
Br19 -0.00191 0.00182 -0.00178
Br20 -0.00001 -0.00118 -0.00043
Br21 0.00652 0.00748 -0.00354
Br22 0.00023 -0.00055 0.00077
Br23 -0.00024 0.00071 0.00068
Br24 -0.00273 -0.00105 0.00303
Sr1 0.00007 0.00244 -0.00130
Sr2 0.00002 0.00162 -0.00170
Cs1 0.00038 0.00010 -0.00155
Cs2 -0.00029 0.00097 -0.00098
Cs3 0.00008 -0.00104 -0.00017
Cs4 0.00001 -0.00004 0.00033
Cs5 -0.00045 -0.00183 -0.00029
Cs6 0.00003 0.00207 0.00052
Cs7 -0.00011 -0.00037 -0.00032
Cs8 -0.00025 0.00210 -0.00014
Hg1 -0.00119 0.01233 0.00778
Pb1 -0.00056 -0.00339 0.00443
Pb2 0.00064 0.00914 0.00370
Pb3 -0.00002 -0.00025 -0.00095

Br2 moved by -0.00006 -0.01500 -0.00001; energy -177021.503285
Mn1 -0.00044 0.00311 -0.00314
Mn2 -0.00022 0.00533 0.00102
Br1 0.00862 -0.00787 0.00295
Br2 -0.00072 0.04612 0.02253
Br3 0.00330 0.00196 -0.00485
Br4 -0.00151 0.00183 -0.00243
Br5 0.00012 -0.01185 -0.00888
Br6 -0.00317 -0.00254 0.00135
Br7 -0.00455 0.00054 -0.00518
Br8 0.00006 0.00168 0.00125
Br9 0.00137 0.00105 -0.00018
Br10 0.00179 -0.00250 0.00227
Br11 0.00037 -0.00320 -0.00114
Br12 -0.00069 -0.00172 0.00128
Br13 -0.00119 0.00030 -0.00172
Br14 0.00043 -0.00061 0.00012
Br15 -0.00261 -0.00269 0.00239
Br16 0.00094 0.00003 0.00042
Br17 0.00029 0.00163 0.00090
Br18 -0.00048 -0.00055 -0.00067
Br19 0.00270 -0.00217 0.00257
Br20 -0.00001 0.00159 0.00145
Br21 -0.00545 -0.00762 0.00367
Br22 0.00002 -0.00002 0.00048
Br23 -0.00033 -0.00023 -0.00220
Br24 0.00311 0.00178 -0.00096
Sr1 -0.00040 -0.00313 0.00337
Sr2 0.00097 -0.00163 0.00154
Cs1 0.00032 0.00016 0.00212
Cs2 -0.00022 -0.00386 0.00002
Cs3 0.00010 0.00131 0.00101
Cs4 0.00005 0.00014 -0.00057
Cs5 -0.00032 0.00260 -0.00038
Cs6 -0.00018 -0.00125 -0.00090
Cs7 -0.00002 0.00230 0.00190
Cs8 -0.00032 -0.00426 -0.00228
Hg1 -0.00127 -0.01157 -0.00893
Pb1 0.00034 0.00426 -0.00616
Pb2 -0.00084 -0.00979 -0.00283
Pb3 0.00005 0.00133 -0.00118

Br2 moved by 0.00002 0.00529 0.01404; energy -177021.503271
Mn1 0.00058 -0.00076 0.00136
Mn2 -0.00022 -0.00339 -0.00157
Br1 -0.00671 0.00638 -0.00508
Br2 0.00139 -0.03793 -0.03662
Br3 -0.00629 -0.00075 0.00860
Br4 0.00214 -0.00107 0.00378
Br5 0.00021 0.01035 0.00800
Br6 0.00231 0.00124 -0.00276
Br7 0.00926 -0.00096 0.00991
Br8 -0.00008 -0.00109 -0.00088
Br9 -0.00067 0.00061 0.00255
Br10 -0.00256 0.00183 -0.00254
Br11 0.00029 0.00154 0.00029
Br12 -0.00050 -0.00061 0.00039
Br13 0.00061 0.00009 0.00071
Br14 0.00035 -0.00052 -0.00005
Br15 0.00168 0.00060 -0.00096
Br16 0.00053 0.00070 -0.00028
Br17 0.00029 -0.00093 -0.00104
Br18 -0.00052 -0.00074 0.00043
Br19 -0.00155 0.00137 -0.00126
Br20 0.00002 -0.00129 -0.00029
Br21 0.00445 0.00440 -0.00352
Br22 0.00038 -0.00059 0.00139
Br23 -0.00019 0.00125 0.00137
Br24 -0.00335 0.00049 0.00380
Sr1 0.00026 0.00260 -0.00248
Sr2 -0.00026 0.00132 -0.00263
Cs1 0.00039 -0.00031 -0.00211
Cs2 -0.00042 -0.00122 0.00214
Cs3 0.00008 -0.00103 -0.00006
Cs4 0.00002 0.00023 -0.00014
Cs5 -0.00044 -0.00118 -0.00003
Cs6 0.00002 0.00163 0.00103
Cs7 -0.00011 -0.00055 0.00011
Cs8 -0.00025 0.00104 0.00142
Hg1 -0.00133 0.01190 0.00882
Pb1 -0.00036 -0.00191 0.00359
Pb2 0.00063 0.00695 0.00654
Pb3 -0.00010 0.00032 -0.00191

Br2 moved by -0.00002 -0.00529 -0.01404; energy -177021.503283
Mn1 -0.00031 0.00208 -0.00314
Mn2 -0.00019 0.00469 0.00196
Br1 0.00614 -0.00499 0.00334
Br2 -0.00116 0.03765 0.03574
Br3 0.00519 0.00069 -0.00754
Br4 -0.00187 0.00010 -0.00398
Br5 0.00014 -0.01157 -0.00886
Br6 -0.00268 -0.00134 0.00224
Br7 -0.00642 -0.00097 -0.00715
Br8 0.00005 0.00195 0.00126
Br9 0.00148 0.00115 -0.00091
Br10 0.00164 -0.00114 0.00312
Br11 0.00034 -0.00211 -0.00063
Br12 -0.00055 -0.00136 0.00108
Br13 -0.00136 0.00047 -0.00219
Br14 0.00041 -0.00031 -0.00054
Br15 -0.00230 -0.00215 0.00201
Br16 0.00090 0.00065 0.00029
Br17 0.00030 0.00140 0.00110
Br18 -0.00031 -0.00042 -0.00100
Br19 0.00236 -0.00173 0.00207
Br20 -0.00004 0.00172 0.00132
Br21 -0.00350 -0.00469 0.00369
Br22 -0.00014 0.00003 -0.00014
Br23 -0.00038 -0.00077 -0.00289
Br24 0.00378 0.00018 -0.00178
Sr1 -0.00058 -0.00326 0.00453
Sr2 0.00126 -0.00136 0.00248
Cs1 0.00031 0.00057 0.00267
Cs2 -0.00009 -0.00166 -0.00311
Cs3 0.00010 0.00132 0.00089
Cs4 0.00004 -0.00013 -0.00010
Cs5 -0.00034 0.00195 -0.00064
Cs6 -0.00018 -0.00085 -0.00140
Cs7 -0.00002 0.00247 0.00149
Cs8 -0.00032 -0.00321 -0.00384
Hg1 -0.00115 -0.01099 -0.01023
Pb1 0.00014 0.00280 -0.00538
Pb2 -0.00083 -0.00761 -0.00561
Pb3 0.00013 0.00075 -0.00021

Br3 moved by 0.01500 -0.00001 0.00001; energy -177021.503280
Mn1 0.00025 -0.00058 -0.00177
Mn2 0.00044 -0.00010 0.00151
Br1 -0.00358 0.00265 -0.00373
Br2 0.00140 -0.00389 -0.00508
Br3 -0.04624 -0.01976 0.02517
Br4 -0.00015 -0.00045 -0.00026
Br5 0.00012 -0.00146 -0.00118
Br6 -0.00057 -0.00008 0.00004
Br7 0.01931 -0.00412 0.00609
Br8 0.00111 0.00356 0.00136
Br9 0.00311 0.00199 -0.00072
Br10 -0.00006 0.00028 0.00060
Br11 0.00031 -0.00010 -0.00004
Br12 -0.00010 -0.00057 0.00061
Br13 -0.00124 0.00114 -0.00213
Br14 0.00033 0.00068 0.00027
Br15 -0.00033 -0.00061 0.00030
Br16 0.00029 0.00094 -0.00013
Br17 0.00135 0.00553 0.00181
Br18 -0.00072 -0.00076 -0.00017
Br19 -0.00020 0.00026 -0.00032
Br20 -0.00003 0.00001 0.00032
Br21 -0.00150 -0.00153 0.00201
Br22 0.00036 -0.00043 0.00076
Br23 0.00074 -0.00139 -0.00296
Br24 0.00061 0.00035 0.00083
Sr1 0.01437 0.00981 -0.01283
Sr2 0.00059 0.00098 0.00047
Cs1 0.00240 0.00165 0.00294
Cs2 0.00137 -0.00366 -0.00114
Cs3 0.00006 0.00008 0.00085
Cs4 -0.00003 -0.00039 0.00008
Cs5 -0.00046 0.00020 -0.00014
Cs6 -0.00016 0.00023 0.00007
Cs7 -0.00022 0.00175 0.00049
Cs8 0.00014 -0.00083 -0.00137
Hg1 0.00591 0.00772 -0.01196
Pb1 0.00097 -0.00008 -0.00013
Pb2 -0.00011 0.00180 0.00167
Pb3 0.00019 -0.00081 -0.00220

Br3 moved by -0.01500 0.00001 -0.00001; energy -177021.503293
Mn1 0.00002 0.00191 -0.00001
Mn2 -0.00084 0.00136 -0.00115
Br1 0.00308 -0.00130 0.00208
Br2 -0.00116 0.00370 0.00432
Br3 0.04563 0.01990 -0.02453
Br4 0.00045 -0.00050 0.00013
Br5 0.00023 0.00037 0.00042
Br6 0.00020 -0.00005 -0.00060
Br7 -0.01648 0.00220 -0.00351
Br8 -0.00114 -0.00273 -0.00097
Br9 -0.00233 -0.00023 0.00239
Br10 -0.00087 0.00038 -0.00006
Br11 0.00032 -0.00048 -0.00031
Br12 -0.00095 -0.00140 0.00086
Br13 0.00051 -0.00056 0.00063
Br14 0.00042 -0.00148 -0.00085
Br15 -0.00028 -0.00093 0.00075
Br16 0.00114 0.00041 0.00014
Br17 -0.00077 -0.00491 -0.00166
Br18 -0.00011 -0.00040 -0.00040
Br19 0.00101 -0.00062 0.00113
Br20 0.00002 0.00042 0.00070
Br21 0.00239 0.00121 -0.00178
Br22 -0.00012 -0.00015 0.00050
Br23 -0.00130 0.00187 0.00145
Br24 -0.00024 0.00034 0.00123
Sr1 -0.01554 -0.01106 0.01565
Sr2 0.00040 -0.00100 -0.00062
Cs1 -0.00166 -0.00135 -0.00229
Cs2 -0.00185 0.00077 0.00005
Cs3 0.00013 0.00021 -0.00002
Cs4 0.00009 0.00049 -0.00033
Cs5 -0.00031 0.00057 -0.00051
Cs6 0.00001 0.00051 -0.00038
Cs7 0.00006 0.00019 0.00110
Cs8 -0.00074 -0.00136 -0.00110
Hg1 -0.00797 -0.00766 0.00927
Pb1 -0.00119 0.00097 -0.00165
Pb2 -0.00008 -0.00148 -0.00012
Pb3 -0.00016 0.00185 0.00004

Br3 moved by 0.00006 0.01500 0.00001; energy -177021.503454
Mn1 0.00028 -0.00153 -0.00179
Mn2 0.00042 -0.00059 0.00188
Br1 -0.00327 0.00391 -0.00663
Br2 -0.00031 -0.00206 -0.00037
Br3 -0.02057 -0.02342 0.01463
Br4 0.00023 -0.00065 0.00022
Br5 0.00012 -0.00098 -0.00078
Br6 -0.00041 0.00011 0.00019
Br7 0.00527 -0.00375 0.00336
Br8 0.00177 0.00402 0.00114
Br9 0.00187 0.00165 -0.00074
Br10 -0.00031 0.00061 0.00098
Br11 0.00031 0.00041 -0.00001
Br12 0.00002 0.00027 0.00043
Br13 -0.00074 0.00122 -0.00274
Br14 0.00034 0.00108 0.00030
Br15 -0.00014 -0.00037 -0.00002
Br16 0.00037 0.00166 -0.00028
Br17 0.00273 0.00758 0.00194
Br18 -0.00049 -0.00040 -0.00003
Br19 -0.00045 0.00049 -0.00067
Br20 -0.00006 0.00006 0.00032
Br21 -0.00090 -0.00127 0.00118
Br22 0.00020 -0.00027 0.00079
Br23 -0.00061 -0.00095 -0.00049
Br24 0.00012 0.00026 0.00132
Sr1 0.00747 0.00599 -0.00570
Sr2 0.00050 0.00043 -0.00043
Cs1 0.00158 0.00194 0.00193
Cs2 -0.00151 0.00162 -0.00079
Cs3 0.00003 0.00015 0.00062
Cs4 -0.00002 -0.00070 0.00025
Cs5 -0.00049 -0.00027 -0.00003
Cs6 -0.00021 0.00048 0.00003
Cs7 0.00026 0.00043 0.00077
Cs8 -0.00026 0.00002 -0.00157
Hg1 0.00547 0.00504 -0.00793
Pb1 0.00135 -0.00082 0.00068
Pb2 -0.00011 0.00091 0.00031
Pb3 0.00015 -0.00226 -0.00227

Br3 moved by -0.00006 -0.01500 -0.00001; energy -177021.503454
Mn1 -0.00002 0.00285 0.00002
Mn2 -0.00084 0.00183 -0.00151
Br1 0.00274 -0.00252 0.00490
Br2 0.00054 0.00196 -0.00030
Br3 0.01946 0.02350 -0.01365
Br4 0.00008 -0.00031 -0.00035
Br5 0.00023 -0.00010 0.00003
Br6 0.00004 -0.00023 -0.00076
Br7 -0.00260 0.00179 -0.00077
Br8 -0.00184 -0.00321 -0.00075
Br9 -0.00105 0.00012 0.00239
Br10 -0.00063 0.00005 -0.00045
Br11 0.00032 -0.00099 -0.00034
Br12 -0.00107 -0.00224 0.00104
Br13 -0.00001 -0.00064 0.00127
Br14 0.00042 -0.00188 -0.00088
Br15 -0.00048 -0.00117 0.00107
Br16 0.00106 -0.00031 0.00029
Br17 -0.00207 -0.00688 -0.00179
Br18 -0.00034 -0.00077 -0.00053
Br19 0.00125 -0.00085 0.00147
Br20 0.00005 0.00037 0.00070
Br21 0.00181 0.00095 -0.00096
Br22 0.00004 -0.00030 0.00047
Br23 0.00006 0.00142 -0.00106
Br24 0.00025 0.00043 0.00074
Sr1 -0.00801 -0.00670 0.00791
Sr2 0.00049 -0.00043 0.00028
Cs1 -0.00086 -0.00168 -0.00134
Cs2 0.00113 -0.00467 -0.00030
Cs3 0.00016 0.00014 0.00022
Cs4 0.00008 0.00080 -0.00051
Cs5 -0.00029 0.00104 -0.00062
Cs6 0.00006 0.00026 -0.00034
Cs7 -0.00042 0.00156 0.00082
Cs8 -0.00032 -0.00220 -0.00086
Hg1 -0.00767 -0.00540 0.00557
Pb1 -0.00156 0.00171 -0.00245
Pb2 -0.00008 -0.00061 0.00124
Pb3 -0.00012 0.00330 0.00010

Br3 moved by 0.00002 0.00529 0.01404; energy -177021.503446
Mn1 0.00012 0.00053 -0.00034
Mn2 -0.00093 0.00147 -0.00160
Br1 0.00260 -0.00335 0.00395
Br2 -0.00249 0.00415 0.00578
Br3 0.01567 0.00482 -0.02858
Br4 0.00045 -0.00038 0.00101
Br5 0.00023 0.00038 0.00103
Br6 -0.00001 0.00031 -0.00035
Br7 -0.00215 -0.00010 -0.00202
Br8 0.00046 0.00054 -0.00099
Br9 -0.00098 -0.00028 0.00197
Br10 -0.00059 0.00050 0.00019
Br11 0.00034 -0.00044 -0.00032
Br12 -0.00038 -0.00072 0.00047
Br13 -0.00003 -0.00112 0.00091
Br14 0.00042 -0.00094 -0.00045
Br15 -0.00051 -0.00116 0.00112
Br16 0.00063 0.00087 -0.00026
Br17 0.00074 -0.00009 -0.00150
Br18 -0.00019 -0.00019 -0.00037
Br19 0.00125 -0.00081 0.00146
Br20 0.00002 0.00054 0.00104
Br21 0.00172 0.00045 -0.00123
Br22 0.00000 0.00042 0.00059
Br23 -0.00192 0.00162 0.00193
Br24 -0.00017 0.00068 0.00219
Sr1 -0.00724 -0.00432 0.00864
Sr2 0.00039 -0.00143 -0.00161
Cs1 0.00250 0.00145 0.00448
Cs2 -0.00121 0.00044 0.00072
Cs3 0.00014 0.00020 -0.00042
Cs4 0.00010 0.00034 -0.00011
Cs5 -0.00029 0.00050 -0.00028
Cs6 0.00003 0.00050 -0.00082
Cs7 0.00013 0.00064 0.00187
Cs8 0.00043 -0.00089 0.00020
Hg1 -0.00745 -0.00484 0.00586
Pb1 -0.00149 0.00152 -0.00252
Pb2 -0.00028 -0.00205 -0.00149
Pb3 -0.00006 0.00023 -0.00018

Br3 moved by -0.00002 -0.00529 -0.01404; energy -177021.503434
Mn1 0.00014 0.00078 -0.00147
Mn2 0.00052 -0.00022 0.00197
Br1 -0.00313 0.00476 -0.00565
Br2 0.00281 -0.00435 -0.00661
Br3 -0.01678 -0.00496 0.02943
Br4 -0.00014 -0.00057 -0.00114
Br5 0.00013 -0.00147 -0.00179
Br6 -0.00037 -0.00044 -0.00020
Br7 0.00481 -0.00185 0.00461
Br8 -0.00048 0.00034 0.00139
Br9 0.00179 0.00204 -0.00031
Br10 -0.00034 0.00016 0.00036
Br11 0.00029 -0.00014 -0.00003
Br12 -0.00066 -0.00125 0.00100
Br13 -0.00073 0.00169 -0.00239
Br14 0.00034 0.00013 -0.00014
Br15 -0.00010 -0.00038 -0.00007
Br16 0.00080 0.00047 0.00027
Br17 -0.00015 0.00061 0.00160
Br18 -0.00064 -0.00097 -0.00021
Br19 -0.00045 0.00046 -0.00066
Br20 -0.00004 -0.00010 -0.00002
Br21 -0.00080 -0.00075 0.00145
Br22 0.00024 -0.00098 0.00066
Br23 0.00131 -0.00114 -0.00341
Br24 0.00053 0.00001 -0.00013
Sr1 0.00676 0.00352 -0.00654
Sr2 0.00059 0.00140 0.00146
Cs1 -0.00163 -0.00108 -0.00366
Cs2 0.00073 -0.00330 -0.00179
Cs3 0.00004 0.00009 0.00125
Cs4 -0.00004 -0.00024 -0.00014
Cs5 -0.00049 0.00027 -0.00039
Cs6 -0.00018 0.00024 0.00052
Cs7 -0.00026 0.00129 -0.00027
Cs8 -0.00109 -0.00132 -0.00277
Hg1 0.00521 0.00468 -0.00802
Pb1 0.00127 -0.00064 0.00075
Pb2 0.00010 0.00239 0.00304
Pb3 0.00009 0.00082 -0.00195

Br4 moved by 0.01500 -0.00001 0.00001; energy -177021.503270
Mn1 -0.00178 0.00182 -0.00243
Mn2 -0.00013 0.00151 0.00078
Br1 -0.00060 0.00088 -0.00104
Br2 0.00022 0.00160 0.00117
Br3 -0.00078 0.00006 0.00072
Br4 -0.04804 0.01595 -0.02434
Br5 0.00018 -0.00249 -0.00149
Br6 -0.00147 -0.00011 -0.00012
Br7 0.00171 -0.00091 0.00170
Br8 0.00015 0.00092 0.00083
Br9 0.00062 0.00097 0.00075
Br10 0.00484 -0.00285 0.00499
Br11 0.00049 -0.00143 -0.00077
Br12 -0.00108 -0.00174 0.00187
Br13 -0.00064 0.00040 -0.00088
Br14 0.00033 -0.00069 -0.00041
Br15 -0.00056 -0.00095 0.00051
Br16 0.00106 0.00024 0.00060
Br17 0.00024 0.00041 0.00031
Br18 -0.00123 -0.00188 0.00162
Br19 0.00067 -0.00045 0.00039
Br20 0.00110 -0.00328 -0.00082
Br21 0.00070 -0.00003 -0.00003
Br22 0.00512 -0.00014 0.00035
Br23 0.00113 0.00244 0.00143
Br24 0.00845 0.00169 -0.00073
Sr1 -0.00012 -0.00151 0.00004
Sr2 0.02523 -0.00776 0.01230
Cs1 0.00151 -0.00144 -0.00149
Cs2 -0.00010 -0.00152 -0.00107
Cs3 -0.00033 -0.00080 0.00112
Cs4 -0.00008 0.00047 -0.00040
Cs5 -0.00023 0.00090 -0.00045
Cs6 0.00135 0.00290 0.00082
Cs7 -0.00017 0.00098 0.00034
Cs8 -0.00062 -0.00129 -0.00031
Hg1 -0.00121 -0.00113 -0.00168
Pb1 0.00001 0.00217 0.00059
Pb2 0.00285 -0.00559 0.00791
Pb3 0.00121 0.00168 -0.00270

Br4 moved by -0.01500 0.00001 -0.00001; energy -177021.503258
Mn1 0.00205 -0.00050 0.00064
Mn2 -0.00028 -0.00027 -0.00041
Br1 0.00011 0.00048 -0.00062
Br2 0.00002 -0.00173 -0.00187
Br3 -0.00017 -0.00010 0.00015
Br4 0.04982 -0.01730 0.02482
Br5 0.00016 0.00140 0.00073
Br6 0.00108 -0.00003 -0.00043
Br7 0.00093 -0.00102 0.00086
Br8 -0.00018 -0.00006 -0.00043
Br9 0.00020 0.00080 0.00090
Br10 -0.00577 0.00351 -0.00445
Br11 0.00013 0.00085 0.00042
Br12 0.00004 -0.00023 -0.00040
Br13 -0.00011 0.00018 -0.00061
Br14 0.00042 -0.00011 -0.00017
Br15 -0.00004 -0.00059 0.00054
Br16 0.00037 0.00111 -0.00060
Br17 0.00036 0.00014 -0.00019
Br18 0.00041 0.00072 -0.00219
Br19 0.00013 0.00010 0.00041
Br20 -0.00112 0.00374 0.00186
Br21 0.00022 -0.00027 0.00024
Br22 -0.00490 -0.00038 0.00083
Br23 -0.00170 -0.00198 -0.00298
Br24 -0.00809 -0.00105 0.00287
Sr1 -0.00020 0.00083 0.00201
Sr2 -0.02577 0.00830 -0.01330
Cs1 -0.00081 0.00168 0.00201
Cs2 -0.00041 -0.00130 -0.00001
Cs3 0.00051 0.00108 -0.00028
Cs4 0.00014 -0.00037 0.00015
Cs5 -0.00055 -0.00013 -0.00021
Cs6 -0.00150 -0.00210 -0.00112
Cs7 0.00003 0.00095 0.00126
Cs8 0.00004 -0.00089 -0.00212
Hg1 -0.00124 0.00077 -0.00042
Pb1 -0.00024 -0.00130 -0.00237
Pb2 -0.00289 0.00571 -0.00609
Pb3 -0.00118 -0.00064 0.00057

Br4 moved by 0.00006 0.01500 0.00001; energy -177021.503428
Mn1 0.00179 -0.00094 0.00100
Mn2 -0.00028 -0.00147 -0.00033
Br1 0.00002 0.00053 -0.00033
Br2 0.00079 -0.00234 -0.00011
Br3 -0.00046 -0.00019 0.00061
Br4 0.01630 -0.02665 0.01564
Br5 -0.00092 0.00281 0.00004
Br6 0.00081 0.00030 -0.00113
Br7 0.00132 -0.00113 0.00155
Br8 -0.00014 0.00012 -0.00033
Br9 0.00036 0.00114 0.00088
Br10 -0.00557 0.00373 -0.00461
Br11 0.00015 0.00125 0.00049
Br12 0.00012 -0.00009 -0.00060
Br13 -0.00032 0.00062 -0.00062
Br14 0.00040 0.00029 -0.00045
Br15 -0.00013 0.00015 0.00035
Br16 0.00014 0.00133 -0.00090
Br17 0.00033 0.00002 -0.00014
Br18 -0.00025 0.00030 -0.00234
Br19 0.00007 0.00085 0.00023
Br20 -0.00188 0.00388 0.00168
Br21 0.00039 -0.00014 0.00074
Br22 0.00039 0.00088 -0.00204
Br23 0.00053 -0.00050 -0.00006
Br24 -0.00145 -0.00184 0.00254
Sr1 -0.00015 -0.00020 0.00090
Sr2 -0.00517 0.00384 -0.00324
Cs1 -0.00075 0.00259 0.00249
Cs2 -0.00037 -0.00124 -0.00008
Cs3 -0.00046 -0.00105 0.00030
Cs4 0.00008 -0.00069 0.00032
Cs5 -0.00054 -0.00044 -0.00018
Cs6 0.00180 0.00512 0.00034
Cs7 -0.00001 0.00109 0.00104
Cs8 0.00007 -0.00033 -0.00196
Hg1 -0.00123 0.00082 -0.00129
Pb1 -0.00030 -0.00228 -0.00255
Pb2 -0.00498 0.01077 -0.00924
Pb3 -0.00047 -0.00092 0.00140

Br4 moved by -0.00006 -0.01500 -0.00001; energy -177021.503443
Mn1 -0.00153 0.00225 -0.00279
Mn2 -0.00013 0.00272 0.00072
Br1 -0.00051 0.00083 -0.00133
Br2 -0.00055 0.00222 -0.00059
Br3 -0.00050 0.00015 0.00027
Br4 -0.01649 0.02561 -0.01616
Br5 0.00132 -0.00398 -0.00078
Br6 -0.00117 -0.00042 0.00057
Br7 0.00133 -0.00081 0.00103
Br8 0.00011 0.00074 0.00073
Br9 0.00046 0.00063 0.00077
Br10 0.00465 -0.00308 0.00515
Br11 0.00048 -0.00183 -0.00083
Br12 -0.00117 -0.00188 0.00207
Br13 -0.00043 -0.00004 -0.00087
Br14 0.00036 -0.00110 -0.00013
Br15 -0.00048 -0.00168 0.00070
Br16 0.00129 0.00002 0.00090
Br17 0.00027 0.00053 0.00026
Br18 -0.00059 -0.00147 0.00176
Br19 0.00073 -0.00121 0.00057
Br20 0.00182 -0.00341 -0.00065
Br21 0.00053 -0.00016 -0.00052
Br22 -0.00012 -0.00147 0.00330
Br23 -0.00110 0.00099 -0.00146
Br24 0.00185 0.00254 -0.00050
Sr1 -0.00016 -0.00050 0.00114
Sr2 0.00615 -0.00390 0.00308
Cs1 0.00148 -0.00235 -0.00202
Cs2 -0.00014 -0.00158 -0.00100
Cs3 0.00064 0.00132 0.00054
Cs4 -0.00002 0.00079 -0.00057
Cs5 -0.00023 0.00120 -0.00048
Cs6 -0.00180 -0.00404 -0.00057
Cs7 -0.00012 0.00083 0.00055
Cs8 -0.00064 -0.00183 -0.00046
Hg1 -0.00122 -0.00117 -0.00083
Pb1 0.00007 0.00315 0.00076
Pb2 0.00506 -0.01059 0.01121
Pb3 0.00050 0.00197 -0.00355

Br4 moved by 0.00002 0.00529 0.01404; energy -177021.503441
Mn1 -0.00139 0.00197 -0.00297
Mn2 -0.00016 0.00064 0.00090
Br1 -0.00041 0.00096 -0.00070
Br2 0.00128 0.00136 0.00282
Br3 -0.00065 0.00018 0.00147
Br4 -0.01722 0.00547 -0.02877
Br5 -0.00064 -0.00065 -0.00264
Br6 -0.00118 -0.00067 0.00048
Br7 0.00166 -0.00078 0.00248
Br8 0.00012 0.00102 0.00110
Br9 0.00049 0.00144 0.00073
Br10 0.00437 -0.00274 0.00500
Br11 0.00045 -0.00104 -0.00042
Br12 -0.00121 -0.00190 0.00210
Br13 -0.00057 0.00062 -0.00093
Br14 0.00037 -0.00065 -0.00055
Br15 -0.00022 -0.00056 0.00024
Br16 0.00132 0.00000 0.00098
Br17 0.00026 0.00036 0.00074
Br18 -0.00062 -0.00231 0.00158
Br19 0.00023 0.00009 0.00009
Br20 -0.00065 0.00024 -0.00062
Br21 0.00059 0.00005 0.00022
Br22 -0.00002 -0.00244 0.00272
Br23 0.00160 0.00205 0.00124
Br24 0.00157 0.00102 -0.00110
Sr1 -0.00007 -0.00190 -0.00050
Sr2 0.00705 -0.00140 0.00529
Cs1 -0.00106 0.00198 0.00408
Cs2 -0.00013 -0.00154 -0.00141
Cs3 -0.00029 -0.00026 0.00163
Cs4 -0.00002 0.00039 -0.00011
Cs5 -0.00026 0.00085 -0.00043
Cs6 0.00131 0.00352 0.00138
Cs7 -0.00014 0.00100 -0.00001
Cs8 0.00025 -0.00167 -0.00228
Hg1 -0.00121 -0.00147 -0.00280
Pb1 -0.00010 0.00057 -0.00024
Pb2 0.00467 -0.00621 0.01264
Pb3 0.00061 0.00239 -0.00340

Br4 moved by -0.00002 -0.00529 -0.01404; energy -177021.503447
Mn1 0.00165 -0.00065 0.00119
Mn2 -0.00025 0.00061 -0.00054
Br1 -0.00009 0.00040 -0.00097
Br2 -0.00100 -0.00147 -0.00343
Br3 -0.00030 -0.00023 -0.00060
Br4 0.01712 -0.00607 0.02868
Br5 0.00099 -0.00044 0.00188
Br6 0.00082 0.00054 -0.00104
Br7 0.00099 -0.00115 0.00009
Br8 -0.00015 -0.00016 -0.00071
Br9 0.00033 0.00031 0.00093
Br10 -0.00530 0.00340 -0.00446
Br11 0.00017 0.00046 0.00007
Br12 0.00016 -0.00007 -0.00063
Br13 -0.00018 -0.00005 -0.00055
Br14 0.00039 -0.00016 -0.00003
Br15 -0.00039 -0.00098 0.00081
Br16 0.00011 0.00134 -0.00098
Br17 0.00034 0.00019 -0.00062
Br18 -0.00022 0.00116 -0.00215
Br19 0.00057 -0.00045 0.00071
Br20 0.00064 0.00018 0.00164
Br21 0.00034 -0.00034 -0.00002
Br22 0.00029 0.00188 -0.00146
Br23 -0.00220 -0.00159 -0.00278
Br24 -0.00118 -0.00033 0.00315
Sr1 -0.00025 0.00123 0.00255
Sr2 -0.00610 0.00142 -0.00540
Cs1 0.00189 -0.00189 -0.00382
Cs2 -0.00038 -0.00127 0.00033
Cs3 0.00047 0.00054 -0.00080
Cs4 0.00008 -0.00028 -0.00014
Cs5 -0.00051 -0.00009 -0.00023
Cs6 -0.00141 -0.00269 -0.00169
Cs7 0.00000 0.00092 0.00161
Cs8 -0.00081 -0.00050 -0.00014
Hg1 -0.00123 0.00109 0.00071
Pb1 -0.00013 0.00032 -0.00153
Pb2 -0.00464 0.00621 -0.01090
Pb3 -0.00059 -0.00134 0.00125

Br5 moved by 0.01500 -0.00001 0.00001; energy -177021.503542
Mn1 -0.00022 0.00063 -0.00096
Mn2 0.00208 0.00170 0.00080
Br1 -0.00004 0.00062 -0.00076
Br2 0.00017 -0.00001 -0.00034
Br3 -0.00053 -0.00008 0.00051
Br4 0.00016 -0.00159 -0.00051
Br5 -0.01202 -0.00135 -0.00101
Br6 -0.00022 -0.00059 -0.00049
Br7 0.00136 -0.00094 0.00130
Br8 0.00018 0.00048 0.00029
Br9 0.00083 -0.00010 -0.00170
Br10 -0.00045 0.00080 0.00086
Br11 0.00040 -0.00029 -0.00016
Br12 -0.00053 -0.00103 0.00078
Br13 0.00249 0.00200 0.00277
Br14 0.00024 -0.00032 -0.00021
Br15 0.00130 0.00312 -0.00057
Br16 0.00070 0.00068 0.00001
Br17 0.00030 0.00028 0.00008
Br18 -0.00040 -0.00056 -0.00028
Br19 0.00291 -0.00420 0.00076
Br20 0.00019 0.00017 0.00051
Br21 0.00060 -0.00005 -0.00002
Br22 0.00008 -0.00026 0.00061
Br23 -0.00005 0.00020 -0.00086
Br24 0.00028 0.00138 0.00175
Sr1 -0.00104 0.00001 0.00073
Sr2 0.00005 -0.00014 0.00009
Cs1 0.00089 0.00000 0.00044
Cs2 -0.00009 -0.00141 -0.00056
Cs3 0.00148 0.00022 0.00054
Cs4 -0.00019 -0.00005 -0.00004
Cs5 0.00007 0.00046 -0.00030
Cs6 0.00011 0.00034 -0.00015
Cs7 -0.00007 0.00096 0.00080
Cs8 -0.00038 -0.00109 -0.00129
Hg1 -0.00124 -0.00023 -0.00108
Pb1 -0.00165 0.00054 -0.00125
Pb2 0.00216 -0.00082 0.00003
Pb3 0.00004 0.00048 -0.00113

Br5 moved by -0.01500 0.00001 -0.00001; energy -177021.503537
Mn1 0.00048 0.00069 -0.00083
Mn2 -0.00247 -0.00037 -0.00038
Br1 -0.00046 0.00074 -0.00090
Br2 0.00007 -0.00013 -0.00037
Br3 -0.00042 0.00003 0.00036
Br4 0.00015 0.00065 0.00038
Br5 0.01232 0.00039 0.00029
Br6 -0.00015 0.00047 -0.00006
Br7 0.00129 -0.00099 0.00126
Br8 -0.00022 0.00038 0.00011
Br9 -0.00004 0.00185 0.00336
Br10 -0.00048 -0.00013 -0.00032
Br11 0.00022 -0.00030 -0.00018
Br12 -0.00052 -0.00094 0.00069
Br13 -0.00325 -0.00147 -0.00431
Br14 0.00052 -0.00049 -0.00037
Br15 -0.00189 -0.00468 0.00161
Br16 0.00073 0.00066 0.00000
Br17 0.00029 0.00026 0.00004
Br18 -0.00043 -0.00061 -0.00029
Br19 -0.00211 0.00380 0.00004
Br20 -0.00020 0.00027 0.00051
Br21 0.00033 -0.00025 0.00023
Br22 0.00017 -0.00031 0.00065
Br23 -0.00052 0.00028 -0.00067
Br24 0.00009 -0.00067 0.00032
Sr1 0.00072 -0.00069 0.00132
Sr2 0.00094 0.00011 -0.00024
Cs1 -0.00019 0.00026 0.00013
Cs2 -0.00043 -0.00140 -0.00052
Cs3 -0.00129 0.00006 0.00033
Cs4 0.00025 0.00015 -0.00021
Cs5 -0.00084 0.00031 -0.00036
Cs6 -0.00026 0.00040 -0.00015
Cs7 -0.00007 0.00096 0.00080
Cs8 -0.00020 -0.00108 -0.00114
Hg1 -0.00120 -0.00013 -0.00102
Pb1 0.00141 0.00034 -0.00053
Pb2 -0.00232 0.00102 0.00142
Pb3 -0.00001 0.00056 -0.00101

Br5 moved by 0.00006 0.01500 0.00001; energy -177021.503273
Mn1 -0.00019 0.00209 -0.00265
Mn2 0.00045 0.00829 0.00401
Br1 -0.00218 0.00273 -0.00267
Br2 0.00012 0.01122 0.00717
Br3 -0.00140 -0.00047 0.00160
Br4 -0.00181 0.00296 -0.00146
Br5 -0.00068 -0.04697 -0.02147
Br6 -0.00261 -0.00209 0.00147
Br7 0.00244 -0.00134 0.00268
Br8 -0.00010 0.00090 0.00151
Br9 -0.00273 0.00048 0.00683
Br10 0.00130 -0.00173 0.00205
Br11 0.00041 -0.00168 -0.00112
Br12 -0.00065 -0.00118 0.00123
Br13 0.00431 0.00030 0.00384
Br14 0.00040 0.00179 0.00117
Br15 0.00691 0.00872 -0.00411
Br16 0.00091 0.00045 0.00030
Br17 0.00030 0.00045 -0.00028
Br18 -0.00020 0.00004 -0.00068
Br19 -0.00709 0.00733 -0.00202
Br20 -0.00009 0.00211 0.00076
Br21 0.00250 0.00187 -0.00179
Br22 -0.00017 0.00045 0.00009
Br23 -0.00031 -0.00075 -0.00127
Br24 0.00265 0.00202 0.00034
Sr1 0.00034 0.00221 -0.00136
Sr2 0.00124 -0.00183 0.00178
Cs1 0.00011 0.00249 -0.00068
Cs2 -0.00034 -0.00130 -0.00211
Cs3 -0.00003 0.00301 0.00140
Cs4 0.00007 -0.00102 -0.00096
Cs5 -0.00023 0.00077 0.00121
Cs6 -0.00009 -0.00161 0.00026
Cs7 -0.00007 0.00074 0.00095
Cs8 -0.00029 -0.00170 -0.00177
Hg1 -0.00109 -0.00483 -0.00280
Pb1 -0.00144 -0.00280 0.00469
Pb2 -0.00076 0.00895 0.00561
Pb3 0.00008 -0.00108 -0.00176

Br5 moved by -0.00006 -0.01500 -0.00001; energy -177021.503286
Mn1 0.00046 -0.00077 0.00087
Mn2 -0.00095 -0.00831 -0.00449
Br1 0.00167 -0.00135 0.00100
Br2 0.00012 -0.01125 -0.00780
Br3 0.00043 0.00041 -0.00071
Br4 0.00207 -0.00383 0.00133
Br5 0.00118 0.04655 0.02090
Br6 0.00222 0.00194 -0.00203
Br7 0.00023 -0.00061 -0.00008
Br8 0.00006 -0.00004 -0.00112
Br9 0.00355 0.00132 -0.00518
Br10 -0.00223 0.00236 -0.00152
Br11 0.00022 0.00111 0.00077
Br12 -0.00040 -0.00079 0.00024
Br13 -0.00508 0.00030 -0.00533
Br14 0.00035 -0.00259 -0.00174
Br15 -0.00767 -0.01045 0.00522
Br16 0.00052 0.00090 -0.00030
Br17 0.00029 0.00010 0.00040
Br18 -0.00063 -0.00120 0.00012
Br19 0.00803 -0.00782 0.00283
Br20 0.00007 -0.00168 0.00026
Br21 -0.00157 -0.00216 0.00200
Br22 0.00042 -0.00102 0.00116
Br23 -0.00026 0.00122 -0.00025
Br24 -0.00225 -0.00131 0.00173
Sr1 -0.00066 -0.00289 0.00338
Sr2 -0.00024 0.00183 -0.00192
Cs1 0.00059 -0.00217 0.00113
Cs2 -0.00017 -0.00151 0.00103
Cs3 0.00021 -0.00274 -0.00056
Cs4 -0.00001 0.00111 0.00072
Cs5 -0.00054 -0.00003 -0.00185
Cs6 -0.00006 0.00235 -0.00056
Cs7 -0.00007 0.00118 0.00064
Cs8 -0.00028 -0.00046 -0.00066
Hg1 -0.00135 0.00443 0.00066
Pb1 0.00123 0.00366 -0.00648
Pb2 0.00055 -0.00792 -0.00342
Pb3 -0.00005 0.00212 -0.00039

Br5 moved by 0.00002 0.00529 0.01404; energy -177021.503296
Mn1 -0.00045 0.00191 -0.00357
Mn2 0.00035 0.00429 0.00576
Br1 -0.00206 0.00242 -0.00227
Br2 0.00010 0.01189 0.00780
Br3 -0.00156 -0.00056 0.00240
Br4 -0.00157 0.00110 -0.00299
Br5 -0.00071 -0.03680 -0.03321
Br6 -0.00258 -0.00134 0.00175
Br7 0.00269 -0.00155 0.00338
Br8 -0.00012 0.00146 0.00226
Br9 -0.00442 0.00267 0.01036
Br10 0.00151 -0.00074 0.00302
Br11 0.00043 -0.00158 -0.00086
Br12 -0.00081 -0.00128 0.00162
Br13 0.00611 0.00217 0.00515
Br14 0.00042 0.00191 0.00093
Br15 0.00334 0.00290 -0.00343
Br16 0.00105 0.00044 0.00074
Br17 0.00029 0.00013 0.00040
Br18 -0.00034 -0.00027 -0.00051
Br19 -0.00463 0.00428 -0.00289
Br20 -0.00009 0.00119 0.00036
Br21 0.00208 0.00135 -0.00124
Br22 -0.00010 -0.00017 0.00024
Br23 -0.00041 -0.00094 -0.00122
Br24 0.00297 0.00158 -0.00076
Sr1 0.00069 0.00215 -0.00264
Sr2 0.00102 -0.00073 0.00208
Cs1 0.00028 0.00083 0.00190
Cs2 -0.00037 -0.00164 -0.00269
Cs3 -0.00002 0.00200 0.00301
Cs4 0.00008 -0.00123 -0.00069
Cs5 -0.00022 0.00170 -0.00047
Cs6 -0.00011 -0.00098 0.00052
Cs7 -0.00008 0.00098 0.00052
Cs8 -0.00030 -0.00174 -0.00181
Hg1 -0.00105 -0.00449 -0.00408
Pb1 -0.00056 -0.00162 0.00358
Pb2 -0.00091 0.00880 0.01006
Pb3 0.00006 -0.00050 -0.00251

Br5 moved by -0.00002 -0.00529 -0.01404; energy -177021.503312
Mn1 0.00071 -0.00057 0.00178
Mn2 -0.00084 -0.00418 -0.00596
Br1 0.00153 -0.00103 0.00059
Br2 0.00014 -0.01185 -0.00838
Br3 0.00059 0.00051 -0.00151
Br4 0.00187 -0.00207 0.00281
Br5 0.00114 0.03578 0.03257
Br6 0.00218 0.00120 -0.00230
Br7 -0.00002 -0.00038 -0.00079
Br8 0.00009 -0.00060 -0.00187
Br9 0.00534 -0.00097 -0.00892
Br10 -0.00241 0.00139 -0.00245
Br11 0.00020 0.00099 0.00050
Br12 -0.00024 -0.00070 -0.00015
Br13 -0.00697 -0.00164 -0.00670
Br14 0.00034 -0.00271 -0.00150
Br15 -0.00390 -0.00437 0.00447
Br16 0.00039 0.00090 -0.00073
Br17 0.00030 0.00042 -0.00028
Br18 -0.00049 -0.00090 -0.00005
Br19 0.00542 -0.00460 0.00371
Br20 0.00007 -0.00075 0.00066
Br21 -0.00112 -0.00162 0.00143
Br22 0.00034 -0.00041 0.00102
Br23 -0.00016 0.00141 -0.00029
Br24 -0.00257 -0.00090 0.00279
Sr1 -0.00101 -0.00285 0.00466
Sr2 -0.00003 0.00072 -0.00223
Cs1 0.00042 -0.00049 -0.00146
Cs2 -0.00014 -0.00117 0.00161
Cs3 0.00020 -0.00171 -0.00216
Cs4 -0.00003 0.00134 0.00043
Cs5 -0.00055 -0.00094 -0.00015
Cs6 -0.00004 0.00171 -0.00081
Cs7 -0.00006 0.00094 0.00107
Cs8 -0.00027 -0.00043 -0.00061
Hg1 -0.00139 0.00405 0.00193
Pb1 0.00032 0.00247 -0.00530
Pb2 0.00069 -0.00754 -0.00778
Pb3 -0.00004 0.00155 0.00035

Br6 moved by 0.01500 -0.00001 0.00001; energy -177021.503327
Mn1 0.00447 0.00429 -0.00641
Mn2 -0.00015 0.00178 0.00092
Br1 -0.00077 0.00109 -0.00098
Br2 0.00086 0.00292 0.00121
Br3 -0.00086 -0.00025 0.00071
Br4 -0.00114 0.00053 -0.00152
Br5 0.00014 -0.00297 -0.00203
Br6 -0.04041 -0.01439 0.01917
Br7 0.00178 -0.00116 0.00159
Br8 0.00154 -0.00257 -0.00531
Br9 0.00080 0.00072 0.00039
Br10 0.01426 -0.00091 0.00306
Br11 0.00131 0.00535 0.00131
Br12 0.00028 -0.00051 0.00013
Br13 -0.00077 0.00018 -0.00104
Br14 0.00037 -0.00053 -0.00055
Br15 -0.00059 -0.00093 0.00076
Br16 -0.00146 0.00108 -0.00057
Br17 0.00031 0.00047 0.00002
Br18 0.00012 -0.00007 -0.00096
Br19 0.00068 -0.00027 0.00052
Br20 -0.00002 0.00150 0.00106
Br21 0.00088 0.00034 0.00001
Br22 -0.00044 0.00040 -0.00034
Br23 -0.00029 -0.00031 -0.00130
Br24 0.01059 0.00371 -0.00215
Sr1 -0.00010 0.00117 0.00190
Sr2 0.00070 -0.00136 0.00206
Cs1 0.00032 0.00022 0.00084
Cs2 -0.00011 -0.00101 -0.00079
Cs3 0.00122 0.00191 0.00203
Cs4 0.00004 -0.00012 0.00035
Cs5 -0.00063 0.00074 -0.00073
Cs6 -0.00010 -0.00023 -0.00005
Cs7 -0.00006 0.00059 0.00104
Cs8 0.00060 -0.00257 -0.00230
Hg1 -0.00117 -0.00157 -0.00194
Pb1 -0.00002 -0.00146 -0.00243
Pb2 0.00796 0.00480 -0.00829
Pb3 -0.00013 -0.00062 0.00059

Br6 moved by -0.01500 0.00001 -0.00001; energy -177021.503334
Mn1 -0.00459 -0.00339 0.00519
Mn2 -0.00026 -0.00051 -0.00054
Br1 0.00027 0.00027 -0.00068
Br2 -0.00061 -0.00300 -0.00189
Br3 -0.00009 0.00020 0.00016
Br4 0.00140 -0.00146 0.00136
Br5 0.00021 0.00185 0.00125
Br6 0.03976 0.01426 -0.01966
Br7 0.00087 -0.00078 0.00098
Br8 -0.00155 0.00344 0.00572
Br9 0.00002 0.00104 0.00126
Br10 -0.01538 0.00152 -0.00248
Br11 -0.00065 -0.00593 -0.00166
Br12 -0.00132 -0.00145 0.00134
Br13 0.00002 0.00039 -0.00044
Br14 0.00039 -0.00028 -0.00004
Br15 -0.00002 -0.00061 0.00029
Br16 0.00285 0.00031 0.00051
Br17 0.00029 0.00009 0.00010
Br18 -0.00094 -0.00109 0.00039
Br19 0.00013 -0.00008 0.00029
Br20 0.00000 -0.00106 -0.00003
Br21 0.00005 -0.00064 0.00020
Br22 0.00067 -0.00095 0.00157
Br23 -0.00028 0.00078 -0.00023
Br24 -0.01006 -0.00295 0.00414
Sr1 -0.00021 -0.00184 0.00015
Sr2 0.00029 0.00132 -0.00218
Cs1 0.00038 0.00004 -0.00028
Cs2 -0.00037 -0.00179 -0.00025
Cs3 -0.00106 -0.00165 -0.00126
Cs4 0.00001 0.00022 -0.00059
Cs5 -0.00013 0.00002 0.00007
Cs6 -0.00006 0.00096 -0.00026
Cs7 -0.00008 0.00133 0.00056
Cs8 -0.00119 0.00046 -0.00013
Hg1 -0.00127 0.00119 -0.00018
Pb1 -0.00020 0.00232 0.00065
Pb2 -0.00745 -0.00420 0.00931
Pb3 0.00018 0.00165 -0.00270

Br6 moved by 0.00006 0.01500 0.00001; energy -177021.503435
Mn1 0.00502 0.00782 -0.00690
Mn2 -0.00016 0.00145 0.00010
Br1 -0.00053 0.00157 -0.00104
Br2 0.00164 0.00243 0.00010
Br3 -0.00049 0.00015 0.00077
Br4 0.00012 -0.00012 -0.00085
Br5 -0.00035 -0.00257 -0.00098
Br6 -0.01444 -0.02594 0.01171
Br7 0.00129 -0.00072 0.00171
Br8 -0.00081 -0.00108 0.00124
Br9 0.00037 0.00074 0.00103
Br10 0.00304 -0.00187 0.00201
Br11 0.00350 0.00864 0.00117
Br12 -0.00011 -0.00096 0.00030
Br13 -0.00046 0.00013 -0.00060
Br14 0.00033 -0.00060 -0.00052
Br15 -0.00046 -0.00072 0.00081
Br16 -0.00226 0.00395 -0.00643
Br17 0.00029 0.00097 0.00016
Br18 0.00008 -0.00004 -0.00099
Br19 0.00057 -0.00016 0.00056
Br20 -0.00001 0.00168 0.00101
Br21 0.00088 0.00105 -0.00016
Br22 -0.00061 0.00061 -0.00064
Br23 -0.00028 0.00003 -0.00094
Br24 0.00380 0.00238 -0.00161
Sr1 -0.00013 0.00006 0.00061
Sr2 0.00059 -0.00129 0.00192
Cs1 0.00033 0.00014 0.00050
Cs2 -0.00037 -0.00035 -0.00103
Cs3 0.00110 0.00235 0.00225
Cs4 -0.00005 0.00020 0.00010
Cs5 0.00032 -0.00085 -0.00040
Cs6 -0.00008 -0.00031 0.00016
Cs7 -0.00010 0.00021 0.00107
Cs8 -0.00205 0.00313 -0.00133
Hg1 -0.00114 -0.00216 -0.00169
Pb1 -0.00005 -0.00261 -0.00257
Pb2 0.00071 0.00382 -0.00174
Pb3 0.00096 -0.00115 0.00111

Br6 moved by -0.00006 -0.01500 -0.00001; energy -177021.503437
Mn1 -0.00509 -0.00662 0.00549
Mn2 -0.00025 -0.00021 0.00027
Br1 0.00003 -0.00021 -0.00062
Br2 -0.00136 -0.00251 -0.00080
Br3 -0.00046 -0.00019 0.00010
Br4 0.00021 -0.00084 0.00072
Br5 0.00070 0.00147 0.00022
Br6 0.01454 0.02583 -0.01264
Br7 0.00136 -0.00122 0.00086
Br8 0.00079 0.00191 -0.00089
Br9 0.00044 0.00102 0.00062
Br10 -0.00395 0.00255 -0.00147
Br11 -0.00297 -0.00942 -0.00152
Br12 -0.00093 -0.00101 0.00116
Br13 -0.00029 0.00044 -0.00089
Br14 0.00042 -0.00021 -0.00006
Br15 -0.00014 -0.00081 0.00023
Br16 0.00371 -0.00262 0.00651
Br17 0.00031 -0.00041 -0.00004
Br18 -0.00091 -0.00112 0.00043
Br19 0.00023 -0.00019 0.00023
Br20 -0.00001 -0.00126 0.00000
Br21 0.00004 -0.00135 0.00037
Br22 0.00086 -0.00118 0.00190
Br23 -0.00029 0.00045 -0.00059
Br24 -0.00344 -0.00170 0.00367
Sr1 -0.00018 -0.00074 0.00144
Sr2 0.00040 0.00128 -0.00208
Cs1 0.00037 0.00012 0.00005
Cs2 -0.00013 -0.00245 -0.00004
Cs3 -0.00095 -0.00207 -0.00148
Cs4 0.00010 -0.00011 -0.00034
Cs5 -0.00109 0.00160 -0.00026
Cs6 -0.00007 0.00105 -0.00046
Cs7 -0.00004 0.00172 0.00052
Cs8 0.00135 -0.00500 -0.00106
Hg1 -0.00130 0.00180 -0.00043
Pb1 -0.00018 0.00350 0.00082
Pb2 -0.00089 -0.00350 0.00326
Pb3 -0.00093 0.00220 -0.00325

Br6 moved by 0.00002 0.00529 0.01404; energy -177021.503423
Mn1 -0.00387 -0.00193 0.00690
Mn2 -0.00018 -0.00049 -0.00120
Br1 -0.00017 0.00074 -0.00102
Br2 0.00088 -0.00071 -0.00211
Br3 -0.00018 0.00048 0.00031
Br4 0.00029 -0.00115 0.00072
Br5 -0.00020 0.00039 0.00081
Br6 0.01309 0.00229 -0.03016
Br7 0.00101 -0.00060 0.00112
Br8 -0.00402 0.00398 0.00860
Br9 -0.00001 0.00117 0.00200
Br10 -0.00363 0.00102 -0.00289
Br11 0.00108 0.00025 -0.00188
Br12 -0.00098 -0.00148 0.00089
Br13 -0.00022 0.00057 0.00018
Br14 0.00040 -0.00001 0.00033
Br15 -0.00018 -0.00039 0.00045
Br16 0.00377 -0.00417 0.00549
Br17 0.00032 -0.00002 -0.00007
Br18 -0.00098 -0.00121 0.00052
Br19 0.00044 0.00038 0.00047
Br20 -0.00002 -0.00034 0.00039
Br21 0.00054 0.00005 -0.00014
Br22 0.00095 -0.00125 0.00201
Br23 -0.00028 0.00057 0.00016
Br24 -0.00435 -0.00249 0.00366
Sr1 -0.00032 -0.00231 -0.00090
Sr2 0.00037 0.00145 -0.00220
Cs1 0.00038 0.00013 -0.00049
Cs2 -0.00066 -0.00186 -0.00075
Cs3 0.00246 0.00203 0.00558
Cs4 0.00006 0.00017 -0.00098
Cs5 -0.00020 0.00018 0.00065
Cs6 -0.00007 0.00068 -0.00016
Cs7 -0.00002 0.00118 0.00087
Cs8 -0.00098 0.00073 0.00031
Hg1 -0.00121 0.00009 -0.00020
Pb1 -0.00020 0.00026 -0.00007
Pb2 -0.00215 -0.00055 0.00642
Pb3 -0.00095 0.00218 -0.00359

Br6 moved by -0.00002 -0.00529 -0.01404; energy -177021.503431
Mn1 0.00388 0.00299 -0.00851
Mn2 -0.00023 0.00174 0.00157
Br1 -0.00032 0.00063 -0.00064
Br2 -0.00065 0.00058 0.00142
Br3 -0.00077 -0.00053 0.00056
Br4 0.00003 0.00019 -0.00084
Br5 0.00057 -0.00147 -0.00158
Br6 -0.01309 -0.00214 0.02953
Br7 0.00164 -0.00133 0.00144
Br8 0.00386 -0.00306 -0.00801
Br9 0.00082 0.00060 -0.00035
Br10 0.00274 -0.00036 0.00343
Br11 -0.00044 -0.00079 0.00156
Br12 -0.00006 -0.00049 0.00057
Br13 -0.00052 0.00000 -0.00167
Br14 0.00036 -0.00080 -0.00091
Br15 -0.00044 -0.00115 0.00060
Br16 -0.00233 0.00546 -0.00545
Br17 0.00027 0.00057 0.00019
Br18 0.00015 0.00005 -0.00109
Br19 0.00036 -0.00074 0.00034
Br20 0.00001 0.00077 0.00064
Br21 0.00039 -0.00034 0.00035
Br22 -0.00070 0.00068 -0.00075
Br23 -0.00029 -0.00009 -0.00169
Br24 0.00475 0.00319 -0.00161
Sr1 0.00000 0.00161 0.00295
Sr2 0.00062 -0.00148 0.00205
Cs1 0.00032 0.00013 0.00105
Cs2 0.00019 -0.00093 -0.00026
Cs3 -0.00245 -0.00191 -0.00507
Cs4 0.00000 -0.00006 0.00073
Cs5 -0.00057 0.00058 -0.00131
Cs6 -0.00008 0.00006 -0.00014
Cs7 -0.00012 0.00074 0.00073
Cs8 0.00039 -0.00285 -0.00274
Hg1 -0.00124 -0.00046 -0.00190
Pb1 -0.00003 0.00061 -0.00172
Pb2 0.00202 0.00091 -0.00491
Pb3 0.00097 -0.00113 0.00145

Br7 moved by 0.01500 -0.00001 0.00001; energy -177021.503279
Mn1 0.00012 0.00171 -0.00013
Mn2 -0.00069 0.00135 -0.00103
Br1 -0.00424 0.00297 -0.00415
Br2 0.00188 0.00579 0.00576
Br3 0.01735 0.00380 -0.00472
Br4 0.00054 -0.00049 0.00030
Br5 0.00021 0.00055 0.00065
Br6 0.00027 -0.00010 -0.00060
Br7 -0.04805 0.01985 -0.02717
Br8 0.00060 -0.00223 -0.00070
Br9 -0.00049 0.00067 0.00118
Br10 -0.00089 0.00039 -0.00014
Br11 0.00028 -0.00036 -0.00039
Br12 -0.00102 -0.00120 0.00093
Br13 0.00196 -0.00100 0.00140
Br14 0.00042 -0.00176 -0.00108
Br15 -0.00095 -0.00126 0.00121
Br16 0.00125 0.00022 0.00020
Br17 0.00244 -0.00829 -0.00323
Br18 0.00007 -0.00033 -0.00039
Br19 0.00012 -0.00018 0.00040
Br20 -0.00003 0.00050 0.00062
Br21 -0.00304 -0.00301 0.00417
Br22 -0.00021 0.00003 0.00041
Br23 0.00060 0.00163 0.00188
Br24 -0.00035 0.00022 0.00119
Sr1 0.00756 -0.00880 0.01163
Sr2 0.00043 -0.00108 -0.00060
Cs1 0.00117 -0.00033 -0.00014
Cs2 0.00004 -0.00149 -0.00020
Cs3 0.00011 0.00025 0.00001
Cs4 0.00007 0.00043 -0.00031
Cs5 -0.00049 0.00064 -0.00051
Cs6 -0.00022 0.00045 -0.00038
Cs7 0.00115 0.00239 0.00086
Cs8 0.00102 -0.00181 -0.00244
Hg1 0.01901 -0.01112 0.01623
Pb1 0.00175 0.00038 -0.00082
Pb2 0.00021 -0.00174 -0.00042
Pb3 0.00004 0.00235 0.00051

Br7 moved by -0.01500 0.00001 -0.00001; energy -177021.503235
Mn1 0.00014 -0.00039 -0.00165
Mn2 0.00026 -0.00010 0.00141
Br1 0.00383 -0.00165 0.00254
Br2 -0.00164 -0.00601 -0.00655
Br3 -0.01846 -0.00393 0.00568
Br4 -0.00024 -0.00047 -0.00043
Br5 0.00014 -0.00165 -0.00142
Br6 -0.00065 -0.00003 0.00005
Br7 0.05153 -0.02206 0.03029
Br8 -0.00065 0.00309 0.00109
Br9 0.00132 0.00112 0.00043
Br10 -0.00003 0.00027 0.00068
Br11 0.00035 -0.00023 0.00004
Br12 -0.00002 -0.00076 0.00054
Br13 -0.00268 0.00157 -0.00287
Br14 0.00034 0.00096 0.00051
Br15 0.00034 -0.00028 -0.00016
Br16 0.00018 0.00112 -0.00020
Br17 -0.00186 0.00898 0.00341
Br18 -0.00091 -0.00083 -0.00018
Br19 0.00069 -0.00017 0.00041
Br20 0.00002 -0.00006 0.00041
Br21 0.00400 0.00272 -0.00397
Br22 0.00046 -0.00060 0.00085
Br23 -0.00118 -0.00115 -0.00340
Br24 0.00072 0.00046 0.00087
Sr1 -0.00750 0.00769 -0.00906
Sr2 0.00056 0.00106 0.00045
Cs1 -0.00051 0.00061 0.00074
Cs2 -0.00058 -0.00134 -0.00088
Cs3 0.00008 0.00003 0.00083
Cs4 -0.00001 -0.00033 0.00006
Cs5 -0.00028 0.00013 -0.00014
Cs6 0.00007 0.00029 0.00007
Cs7 -0.00126 -0.00038 0.00073
Cs8 -0.00155 -0.00041 -0.00006
Hg1 -0.02261 0.01146 -0.01945
Pb1 -0.00199 0.00052 -0.00097
Pb2 -0.00039 0.00207 0.00197
Pb3 -0.00001 -0.00132 -0.00267

Br7 moved by 0.00006 0.01500 0.00001; energy -177021.503413
Mn1 0.00014 -0.00155 -0.00161
Mn2 -0.00050 -0.00083 0.00202
Br1 0.00179 -0.00101 0.00063
Br2 0.00087 -0.00155 0.00028
Br3 -0.00355 -0.00275 0.00238
Br4 0.00021 -0.00064 0.00019
Br5 0.00020 -0.00090 -0.00086
Br6 -0.00037 0.00019 0.00001
Br7 0.02190 -0.02821 0.01932
Br8 -0.00144 0.00415 0.00095
Br9 0.00178 0.00269 -0.00226
Br10 -0.00035 0.00069 0.00059
Br11 0.00032 0.00028 -0.00021
Br12 -0.00009 -0.00007 0.00043
Br13 -0.00180 0.00127 -0.00242
Br14 0.00041 0.00128 0.00052
Br15 0.00047 -0.00016 -0.00034
Br16 0.00018 0.00190 -0.00028
Br17 -0.00320 0.00883 0.00276
Br18 -0.00053 -0.00044 0.00025
Br19 0.00021 0.00025 -0.00023
Br20 0.00002 -0.00004 0.00039
Br21 0.00271 0.00325 -0.00590
Br22 0.00029 -0.00044 0.00096
Br23 -0.00009 -0.00103 -0.00083
Br24 0.00021 0.00027 0.00127
Sr1 -0.00801 0.00711 -0.00733
Sr2 0.00046 0.00073 -0.00051
Cs1 0.00011 0.00136 0.00032
Cs2 -0.00117 -0.00268 -0.00092
Cs3 0.00010 0.00005 0.00067
Cs4 0.00006 -0.00068 0.00015
Cs5 -0.00029 -0.00032 0.00003
Cs6 0.00009 0.00061 -0.00001
Cs7 0.00255 0.00615 0.00046
Cs8 -0.00113 0.00022 -0.00053
Hg1 -0.01043 0.00408 -0.00842
Pb1 -0.00187 -0.00024 0.00026
Pb2 -0.00009 0.00045 0.00053
Pb3 -0.00019 -0.00227 -0.00269

Br7 moved by -0.00006 -0.01500 -0.00001; energy -177021.503443
Mn1 0.00013 0.00287 -0.00016
Mn2 0.00009 0.00207 -0.00166
Br1 -0.00230 0.00236 -0.00229
Br2 -0.00063 0.00147 -0.00094
Br3 0.00263 0.00274 -0.00153
Br4 0.00009 -0.00032 -0.00032
Br5 0.00015 -0.00018 0.00011
Br6 0.00001 -0.00031 -0.00057
Br7 -0.01952 0.02608 -0.01689
Br8 0.00144 -0.00335 -0.00056
Br9 -0.00098 -0.00094 0.00395
Br10 -0.00059 -0.00002 -0.00006
Br11 0.00031 -0.00086 -0.00014
Br12 -0.00096 -0.00190 0.00104
Br13 0.00106 -0.00070 0.00095
Br14 0.00034 -0.00209 -0.00109
Br15 -0.00108 -0.00138 0.00138
Br16 0.00125 -0.00056 0.00028
Br17 0.00370 -0.00814 -0.00261
Br18 -0.00030 -0.00073 -0.00082
Br19 0.00059 -0.00060 0.00104
Br20 -0.00004 0.00047 0.00064
Br21 -0.00177 -0.00353 0.00605
Br22 -0.00004 -0.00014 0.00030
Br23 -0.00049 0.00150 -0.00072
Br24 0.00016 0.00041 0.00079
Sr1 0.00797 -0.00789 0.00968
Sr2 0.00053 -0.00073 0.00036
Cs1 0.00058 -0.00109 0.00024
Cs2 0.00064 -0.00017 -0.00015
Cs3 0.00008 0.00023 0.00017
Cs4 -0.00001 0.00078 -0.00040
Cs5 -0.00048 0.00109 -0.00068
Cs6 -0.00024 0.00014 -0.00030
Cs7 -0.00252 -0.00394 0.00112
Cs8 0.00057 -0.00239 -0.00192
Hg1 0.00783 -0.00454 0.00620
Pb1 0.00164 0.00113 -0.00203
Pb2 -0.00009 -0.00016 0.00101
Pb3 0.00021 0.00331 0.00053

Br7 moved by 0.00002 0.00529 0.01404; energy -177021.503450
Mn1 0.00012 0.00054 -0.00015
Mn2 -0.00010 0.00129 -0.00183
Br1 -0.00245 0.00153 -0.00302
Br2 0.00302 0.00543 0.00605
Br3 0.00293 0.00093 -0.00292
Br4 0.00057 -0.00029 0.00113
Br5 0.00021 0.00062 0.00105
Br6 0.00003 0.00042 -0.00048
Br7 -0.01822 0.00657 -0.02901
Br8 -0.00035 0.00029 -0.00093
Br9 -0.00073 -0.00117 0.00303
Br10 -0.00070 0.00058 0.00001
Br11 0.00027 -0.00037 -0.00041
Br12 -0.00045 -0.00078 0.00049
Br13 0.00094 -0.00068 0.00075
Br14 0.00033 -0.00102 -0.00041
Br15 -0.00108 -0.00134 0.00139
Br16 0.00061 0.00090 -0.00025
Br17 -0.00056 0.00021 -0.00178
Br18 -0.00017 -0.00026 -0.00027
Br19 0.00056 -0.00050 0.00099
Br20 -0.00002 0.00050 0.00099
Br21 -0.00180 -0.00470 0.00543
Br22 -0.00002 0.00020 0.00074
Br23 0.00150 0.00153 0.00285
Br24 -0.00010 0.00046 0.00184
Sr1 0.00618 -0.00556 0.00849
Sr2 0.00039 -0.00139 -0.00164
Cs1 0.00067 -0.00021 0.00014
Cs2 -0.00029 -0.00141 0.00053
Cs3 0.00009 0.00022 -0.00032
Cs4 0.00000 0.00030 -0.00019
Cs5 -0.00053 0.00056 -0.00014
Cs6 -0.00021 0.00047 -0.00087
Cs7 0.00064 0.00187 0.00163
Cs8 -0.00294 0.00073 0.00336
Hg1 0.00995 -0.00575 0.00746
Pb1 0.00168 0.00119 -0.00189
Pb2 0.00014 -0.00221 -0.00137
Pb3 -0.00007 0.00032 -0.00047

Br7 moved by -0.00002 -0.00529 -0.01404; energy -177021.503423
Mn1 0.00014 0.00078 -0.00165
Mn2 -0.00031 -0.00004 0.00221
Br1 0.00195 -0.00017 0.00137
Br2 -0.00285 -0.00564 -0.00686
Br3 -0.00387 -0.00096 0.00377
Br4 -0.00026 -0.00066 -0.00126
Br5 0.00015 -0.00171 -0.00181
Br6 -0.00040 -0.00055 -0.00007
Br7 0.02084 -0.00840 0.03179
Br8 0.00032 0.00059 0.00132
Br9 0.00154 0.00292 -0.00137
Br10 -0.00022 0.00009 0.00054
Br11 0.00036 -0.00021 0.00007
Br12 -0.00059 -0.00119 0.00098
Br13 -0.00169 0.00125 -0.00223
Br14 0.00043 0.00020 -0.00018
Br15 0.00048 -0.00020 -0.00035
Br16 0.00082 0.00045 0.00026
Br17 0.00116 0.00031 0.00187
Br18 -0.00066 -0.00090 -0.00030
Br19 0.00025 0.00014 -0.00019
Br20 0.00000 -0.00006 0.00004
Br21 0.00274 0.00446 -0.00527
Br22 0.00026 -0.00077 0.00051
Br23 -0.00202 -0.00104 -0.00430
Br24 0.00047 0.00022 0.00022
Sr1 -0.00633 0.00470 -0.00635
Sr2 0.00061 0.00135 0.00149
Cs1 -0.00002 0.00049 0.00050
Cs2 -0.00023 -0.00142 -0.00161
Cs3 0.00009 0.00007 0.00116
Cs4 0.00006 -0.00020 -0.00006
Cs5 -0.00024 0.00021 -0.00052
Cs6 0.00006 0.00027 0.00057
Cs7 -0.00077 0.00006 -0.00004
Cs8 0.00255 -0.00301 -0.00604
Hg1 -0.01265 0.00558 -0.00956
Pb1 -0.00191 -0.00031 0.00011
Pb2 -0.00033 0.00255 0.00292
Pb3 0.00010 0.00074 -0.00166

Br8 moved by 0.01500 -0.00001 0.00001; energy -177021.503528
Mn1 0.00168 -0.00018 -0.00138
Mn2 -0.00100 0.00029 0.00052
Br1 -0.00038 0.00076 -0.00099
Br2 0.00024 -0.00014 -0.00039
Br3 0.00065 0.00179 0.00026
Br4 0.00032 -0.00060 0.00013
Br5 0.00038 -0.00062 -0.00046
Br6 0.00135 -0.00087 -0.00420
Br7 0.00195 -0.00241 0.00147
Br8 -0.01373 0.00159 0.00176
Br9 0.00176 0.00034 -0.00108
Br10 0.00220 0.00183 0.00419
Br11 0.00019 -0.00031 -0.00018
Br12 0.00052 0.00238 0.00029
Br13 0.00006 0.00060 0.00036
Br14 0.00049 -0.00028 -0.00022
Br15 -0.00031 -0.00082 0.00059
Br16 0.00410 -0.00408 0.00012
Br17 0.00054 0.00025 0.00006
Br18 -0.00037 -0.00057 -0.00028
Br19 0.00028 -0.00010 0.00029
Br20 0.00000 0.00023 0.00051
Br21 0.00038 -0.00023 0.00023
Br22 0.00031 -0.00046 0.00084
Br23 -0.00026 0.00026 -0.00076
Br24 0.00029 0.00037 0.00100
Sr1 0.00032 -0.00012 0.00124
Sr2 0.00044 -0.00001 -0.00008
Cs1 0.00019 0.00022 0.00022
Cs2 0.00136 -0.00150 -0.00055
Cs3 0.00030 0.00016 0.00042
Cs4 0.00066 0.00008 -0.00006
Cs5 -0.00066 0.00031 -0.00021
Cs6 -0.00008 0.00037 -0.00017
Cs7 0.00015 0.00093 0.00078
Cs8 0.00032 -0.00107 -0.00129
Hg1 -0.00202 -0.00021 -0.00083
Pb1 0.00004 0.00042 -0.00085
Pb2 -0.00141 0.00057 0.00039
Pb3 -0.00126 0.00081 -0.00170

Br8 moved by -0.01500 0.00001 -0.00001; energy -177021.503528
Mn1 -0.00143 0.00162 -0.00033
Mn2 0.00059 0.00096 -0.00015
Br1 -0.00011 0.00060 -0.00068
Br2 0.00001 0.00001 -0.00030
Br3 -0.00160 -0.00181 0.00062
Br4 -0.00001 -0.00035 -0.00026
Br5 -0.00002 -0.00046 -0.00030
Br6 -0.00174 0.00073 0.00362
Br7 0.00070 0.00048 0.00110
Br8 0.01374 -0.00062 -0.00127
Br9 -0.00095 0.00144 0.00276
Br10 -0.00314 -0.00120 -0.00370
Br11 0.00044 -0.00026 -0.00016
Br12 -0.00155 -0.00436 0.00117
Br13 -0.00081 -0.00002 -0.00184
Br14 0.00027 -0.00053 -0.00036
Br15 -0.00030 -0.00072 0.00046
Br16 -0.00265 0.00535 -0.00013
Br17 0.00005 0.00030 0.00006
Br18 -0.00046 -0.00060 -0.00028
Br19 0.00052 -0.00026 0.00052
Br20 -0.00001 0.00020 0.00051
Br21 0.00054 -0.00007 -0.00002
Br22 -0.00007 -0.00011 0.00042
Br23 -0.00031 0.00021 -0.00077
Br24 0.00008 0.00031 0.00106
Sr1 -0.00064 -0.00071 0.00070
Sr2 0.00055 -0.00001 -0.00007
Cs1 0.00051 0.00004 0.00033
Cs2 -0.00190 -0.00130 -0.00054
Cs3 -0.00011 0.00012 0.00042
Cs4 -0.00061 0.00002 -0.00019
Cs5 -0.00012 0.00046 -0.00045
Cs6 -0.00008 0.00037 -0.00014
Cs7 -0.00029 0.00100 0.00081
Cs8 -0.00089 -0.00111 -0.00113
Hg1 -0.00043 -0.00015 -0.00127
Pb1 -0.00027 0.00046 -0.00093
Pb2 0.00123 -0.00025 0.00115
Pb3 0.00128 0.00024 -0.00045

Br8 moved by 0.00006 0.01500 0.00001; energy -177021.503168
Mn1 -0.00030 0.01515 0.00706
Mn2 -0.00045 0.00209 -0.00144
Br1 -0.00026 0.00121 -0.00112
Br2 0.00010 -0.00132 -0.00150
Br3 0.00270 0.00361 -0.00082
Br4 0.00064 -0.00079 0.00069
Br5 0.00023 -0.00008 0.00055
Br6 -0.00320 -0.00154 0.00405
Br7 -0.00135 0.00281 -0.00029
Br8 0.00097 -0.06207 -0.03450
Br9 -0.00159 -0.00005 0.00298
Br10 0.00388 -0.00011 0.00490
Br11 0.00030 0.00128 0.00112
Br12 0.00471 0.00750 -0.00177
Br13 0.00089 -0.00073 0.00117
Br14 0.00035 -0.00158 -0.00096
Br15 -0.00028 -0.00088 0.00089
Br16 -0.00656 0.00756 -0.00125
Br17 0.00034 0.00301 0.00089
Br18 0.00057 0.00035 -0.00096
Br19 0.00056 -0.00040 0.00060
Br20 -0.00003 0.00066 0.00041
Br21 0.00063 0.00046 -0.00033
Br22 -0.00060 0.00075 -0.00041
Br23 -0.00028 0.00396 0.00187
Br24 -0.00063 -0.00011 0.00136
Sr1 0.00023 0.02116 0.01730
Sr2 0.00047 -0.00144 -0.00025
Cs1 0.00036 -0.00072 -0.00043
Cs2 -0.00020 0.00141 0.00034
Cs3 0.00010 0.00002 -0.00069
Cs4 0.00017 0.00194 -0.00008
Cs5 -0.00045 -0.00053 -0.00111
Cs6 -0.00009 0.00041 0.00022
Cs7 -0.00001 -0.00079 0.00078
Cs8 -0.00027 0.00057 -0.00080
Hg1 -0.00097 -0.00245 0.00156
Pb1 -0.00017 -0.00084 -0.00131
Pb2 0.00040 0.00261 -0.00126
Pb3 -0.00094 -0.00207 0.00258

Br8 moved by -0.00006 -0.01500 -0.00001; energy -177021.503154
Mn1 0.00062 -0.01506 -0.00988
Mn2 0.00004 -0.00085 0.00183
Br1 -0.00023 0.00015 -0.00055
Br2 0.00014 0.00118 0.00081
Br3 -0.00361 -0.00361 0.00169
Br4 -0.00034 -0.00016 -0.00081
Br5 0.00013 -0.00101 -0.00131
Br6 0.00282 0.00144 -0.00458
Br7 0.00396 -0.00469 0.00285
Br8 -0.00110 0.06321 0.03485
Br9 0.00242 0.00179 -0.00135
Br10 -0.00483 0.00080 -0.00437
Br11 0.00033 -0.00185 -0.00146
Br12 -0.00588 -0.00967 0.00328
Br13 -0.00164 0.00128 -0.00267
Br14 0.00040 0.00079 0.00038
Br15 -0.00033 -0.00065 0.00016
Br16 0.00814 -0.00634 0.00126
Br17 0.00025 -0.00245 -0.00077
Br18 -0.00140 -0.00152 0.00040
Br19 0.00024 0.00005 0.00020
Br20 0.00001 -0.00023 0.00061
Br21 0.00030 -0.00076 0.00054
Br22 0.00085 -0.00132 0.00167
Br23 -0.00029 -0.00345 -0.00337
Br24 0.00100 0.00079 0.00070
Sr1 -0.00053 -0.02072 -0.01418
Sr2 0.00052 0.00141 0.00008
Cs1 0.00034 0.00099 0.00098
Cs2 -0.00031 -0.00422 -0.00142
Cs3 0.00008 0.00027 0.00152
Cs4 -0.00011 -0.00189 -0.00010
Cs5 -0.00033 0.00130 0.00046
Cs6 -0.00006 0.00033 -0.00052
Cs7 -0.00013 0.00272 0.00082
Cs8 -0.00030 -0.00267 -0.00171
Hg1 -0.00147 0.00209 -0.00365
Pb1 -0.00006 0.00172 -0.00046
Pb2 -0.00058 -0.00228 0.00280
Pb3 0.00098 0.00311 -0.00476

Br8 moved by 0.00002 0.00529 0.01404; energy -177021.503138
Mn1 -0.00017 0.01306 0.00947
Mn2 -0.00079 0.00204 -0.00287
Br1 -0.00023 0.00069 -0.00096
Br2 0.00010 -0.00149 -0.00145
Br3 0.00173 0.00212 -0.00153
Br4 0.00091 -0.00108 0.00129
Br5 0.00028 0.00085 0.00155
Br6 -0.00634 0.00041 0.00907
Br7 -0.00045 0.00105 -0.00066
Br8 0.00175 -0.05413 -0.05015
Br9 -0.00291 0.00109 0.00435
Br10 0.00629 0.00203 0.00729
Br11 0.00030 0.00145 0.00096
Br12 0.00231 0.00271 -0.00207
Br13 0.00167 0.00009 0.00264
Br14 0.00039 -0.00176 -0.00084
Br15 -0.00054 -0.00104 0.00137
Br16 -0.00379 0.00450 -0.00239
Br17 0.00031 0.00172 0.00033
Br18 0.00034 -0.00025 -0.00071
Br19 0.00077 -0.00041 0.00125
Br20 0.00000 0.00030 0.00107
Br21 0.00046 0.00003 -0.00007
Br22 -0.00039 0.00032 0.00003
Br23 -0.00029 0.00423 0.00211
Br24 -0.00097 -0.00022 0.00212
Sr1 0.00030 0.02214 0.01992
Sr2 0.00041 -0.00084 -0.00126
Cs1 0.00037 -0.00087 -0.00024
Cs2 -0.00027 0.00036 0.00202
Cs3 0.00009 -0.00050 -0.00135
Cs4 0.00011 0.00131 0.00098
Cs5 -0.00044 -0.00070 -0.00076
Cs6 -0.00007 0.00073 -0.00026
Cs7 -0.00004 -0.00007 0.00105
Cs8 -0.00042 -0.00070 0.00083
Hg1 -0.00113 -0.00113 0.00131
Pb1 -0.00019 -0.00031 -0.00232
Pb2 0.00102 0.00290 -0.00302
Pb3 -0.00047 -0.00059 0.00194

Br8 moved by -0.00002 -0.00529 -0.01404; energy -177021.503129
Mn1 0.00049 -0.01314 -0.01204
Mn2 0.00037 -0.00077 0.00324
Br1 -0.00026 0.00067 -0.00069
Br2 0.00014 0.00137 0.00077
Br3 -0.00268 -0.00218 0.00239
Br4 -0.00061 0.00014 -0.00142
Br5 0.00008 -0.00194 -0.00230
Br6 0.00611 -0.00057 -0.00983
Br7 0.00310 -0.00301 0.00322
Br8 -0.00184 0.05490 0.05050
Br9 0.00368 0.00069 -0.00266
Br10 -0.00736 -0.00142 -0.00688
Br11 0.00032 -0.00202 -0.00129
Br12 -0.00335 -0.00466 0.00356
Br13 -0.00239 0.00049 -0.00409
Br14 0.00037 0.00094 0.00025
Br15 -0.00008 -0.00051 -0.00032
Br16 0.00523 -0.00314 0.00243
Br17 0.00028 -0.00117 -0.00021
Br18 -0.00117 -0.00091 0.00014
Br19 0.00004 0.00005 -0.00045
Br20 -0.00002 0.00014 -0.00004
Br21 0.00046 -0.00033 0.00028
Br22 0.00063 -0.00088 0.00122
Br23 -0.00028 -0.00370 -0.00360
Br24 0.00136 0.00092 -0.00006
Sr1 -0.00059 -0.02130 -0.01685
Sr2 0.00058 0.00080 0.00110
Cs1 0.00033 0.00113 0.00080
Cs2 -0.00024 -0.00317 -0.00309
Cs3 0.00010 0.00079 0.00219
Cs4 -0.00006 -0.00125 -0.00116
Cs5 -0.00033 0.00147 0.00009
Cs6 -0.00008 0.00001 -0.00005
Cs7 -0.00010 0.00200 0.00055
Cs8 -0.00015 -0.00142 -0.00332
Hg1 -0.00132 0.00077 -0.00343
Pb1 -0.00004 0.00119 0.00054
Pb2 -0.00123 -0.00262 0.00457
Pb3 0.00049 0.00163 -0.00407

Br9 moved by 0.01500 -0.00001 0.00001; energy -177021.503230
Mn1 0.00015 0.00191 -0.00003
Mn2 0.00747 0.00648 -0.01124
Br1 -0.00036 0.00092 -0.00117
Br2 0.00010 -0.00102 -0.00114
Br3 0.00226 0.00144 -0.00161
Br4 0.00037 -0.00053 0.00004
Br5 0.00062 -0.00368 -0.00441
Br6 0.00021 -0.00010 -0.00071
Br7 0.00041 0.00041 -0.00044
Br8 0.00134 -0.00159 -0.00259
Br9 -0.05398 -0.02068 0.03081
Br10 -0.00085 0.00035 -0.00001
Br11 0.00033 -0.00040 -0.00034
Br12 -0.00082 -0.00122 0.00086
Br13 0.01517 -0.00078 0.00028
Br14 0.00169 0.00562 0.00045
Br15 0.00023 -0.00049 0.00005
Br16 0.00108 0.00046 0.00016
Br17 0.00027 0.00128 0.00060
Br18 -0.00014 -0.00038 -0.00028
Br19 -0.00097 -0.00036 0.00074
Br20 0.00001 0.00042 0.00061
Br21 0.00065 0.00012 -0.00031
Br22 -0.00014 -0.00012 0.00062
Br23 0.00071 0.00261 0.00023
Br24 -0.00001 0.00026 0.00115
Sr1 0.02342 0.01099 -0.01278
Sr2 0.00050 -0.00086 -0.00059
Cs1 0.00157 -0.00152 -0.00023
Cs2 0.00143 -0.00009 0.00226
Cs3 -0.00031 0.00027 -0.00022
Cs4 -0.00014 0.00074 -0.00057
Cs5 -0.00036 0.00032 -0.00009
Cs6 -0.00003 0.00016 0.00013
Cs7 -0.00012 0.00065 0.00093
Cs8 -0.00034 -0.00114 -0.00076
Hg1 -0.00101 -0.00110 0.00040
Pb1 -0.00047 -0.00014 -0.00005
Pb2 -0.00005 0.00159 0.00183
Pb3 0.00009 -0.00079 -0.00256

Br9 moved by -0.01500 0.00001 -0.00001; energy -177021.503222
Mn1 0.00011 -0.00058 -0.00175
Mn2 -0.00818 -0.00557 0.01227
Br1 -0.00015 0.00045 -0.00050
Br2 0.00014 0.00089 0.00044
Br3 -0.00317 -0.00145 0.00244
Br4 -0.00006 -0.00043 -0.00016
Br5 -0.00025 0.00259 0.00365
Br6 -0.00057 -0.00003 0.00015
Br7 0.00222 -0.00235 0.00302
Br8 -0.00136 0.00242 0.00295
Br9 0.05400 0.02213 -0.02896
Br10 -0.00008 0.00031 0.00055
Br11 0.00030 -0.00019 -0.00001
Br12 -0.00023 -0.00075 0.00061
Br13 -0.01618 0.00133 -0.00168
Br14 -0.00092 -0.00645 -0.00103
Br15 -0.00084 -0.00105 0.00099
Br16 0.00035 0.00089 -0.00016
Br17 0.00033 -0.00072 -0.00048
Br18 -0.00069 -0.00078 -0.00029
Br19 0.00173 0.00003 0.00001
Br20 -0.00003 0.00002 0.00041
Br21 0.00028 -0.00041 0.00052
Br22 0.00038 -0.00045 0.00064
Br23 -0.00128 -0.00210 -0.00174
Br24 0.00038 0.00042 0.00091
Sr1 -0.02247 -0.01102 0.01405
Sr2 0.00049 0.00083 0.00044
Cs1 -0.00088 0.00184 0.00079
Cs2 -0.00195 -0.00275 -0.00340
Cs3 0.00050 0.00001 0.00106
Cs4 0.00023 -0.00065 0.00032
Cs5 -0.00042 0.00045 -0.00057
Cs6 -0.00012 0.00058 -0.00043
Cs7 -0.00001 0.00127 0.00067
Cs8 -0.00023 -0.00103 -0.00166
Hg1 -0.00144 0.00073 -0.00248
Pb1 0.00025 0.00101 -0.00171
Pb2 -0.00013 -0.00127 -0.00028
Pb3 -0.00006 0.00183 0.00042

Br9 moved by 0.00006 0.01500 0.00001; energy -177021.503434
Mn1 0.00009 0.00110 -0.00121
Mn2 0.00572 0.00694 -0.00855
Br1 -0.00081 0.00125 -0.00159
Br2 0.00007 -0.00024 -0.00058
Br3 0.00064 0.00074 -0.00110
Br4 0.00024 -0.00022 0.00045
Br5 -0.00080 -0.00099 0.00171
Br6 -0.00035 -0.00020 0.00008
Br7 0.00110 0.00086 -0.00161
Br8 -0.00057 -0.00049 0.00075
Br9 -0.02113 -0.02700 0.01786
Br10 -0.00031 0.00016 0.00056
Br11 0.00030 -0.00047 -0.00031
Br12 -0.00065 -0.00093 0.00106
Br13 0.00181 -0.00178 0.00015
Br14 0.00421 0.00893 -0.00019
Br15 0.00000 -0.00082 0.00019
Br16 0.00080 0.00067 0.00019
Br17 0.00026 0.00164 0.00044
Br18 -0.00008 0.00042 -0.00036
Br19 -0.00229 0.00197 -0.00478
Br20 0.00002 0.00082 0.00055
Br21 0.00078 0.00034 -0.00059
Br22 -0.00012 0.00070 0.00044
Br23 0.00133 0.00275 -0.00007
Br24 0.00009 0.00041 0.00124
Sr1 0.00988 0.00542 -0.00427
Sr2 0.00058 -0.00182 -0.00061
Cs1 -0.00107 0.00389 0.00021
Cs2 0.00089 0.00011 0.00150
Cs3 -0.00011 0.00077 -0.00024
Cs4 0.00036 -0.00033 -0.00034
Cs5 -0.00041 0.00044 -0.00024
Cs6 -0.00008 -0.00021 0.00030
Cs7 -0.00013 0.00034 0.00104
Cs8 -0.00035 -0.00097 -0.00094
Hg1 -0.00064 -0.00159 0.00058
Pb1 0.00068 -0.00070 0.00080
Pb2 -0.00014 0.00035 0.00015
Pb3 0.00017 -0.00224 -0.00271

Br9 moved by -0.00006 -0.01500 -0.00001; energy -177021.503408
Mn1 0.00018 0.00021 -0.00058
Mn2 -0.00633 -0.00565 0.00919
Br1 0.00032 0.00011 -0.00007
Br2 0.00018 0.00011 -0.00012
Br3 -0.00160 -0.00079 0.00197
Br4 0.00007 -0.00074 -0.00057
Br5 0.00115 -0.00013 -0.00248
Br6 -0.00003 0.00008 -0.00063
Br7 0.00156 -0.00277 0.00414
Br8 0.00053 0.00136 -0.00034
Br9 0.02212 0.02867 -0.01643
Br10 -0.00062 0.00051 -0.00002
Br11 0.00032 -0.00011 -0.00004
Br12 -0.00040 -0.00104 0.00041
Br13 -0.00252 0.00236 -0.00164
Br14 -0.00357 -0.00995 -0.00035
Br15 -0.00060 -0.00071 0.00085
Br16 0.00062 0.00068 -0.00019
Br17 0.00033 -0.00109 -0.00033
Br18 -0.00075 -0.00158 -0.00021
Br19 0.00310 -0.00232 0.00561
Br20 -0.00004 -0.00038 0.00047
Br21 0.00015 -0.00063 0.00080
Br22 0.00036 -0.00127 0.00081
Br23 -0.00187 -0.00224 -0.00145
Br24 0.00027 0.00028 0.00083
Sr1 -0.01003 -0.00614 0.00623
Sr2 0.00041 0.00179 0.00044
Cs1 0.00164 -0.00334 0.00036
Cs2 -0.00142 -0.00291 -0.00260
Cs3 0.00029 -0.00048 0.00108
Cs4 -0.00027 0.00037 0.00009
Cs5 -0.00036 0.00033 -0.00042
Cs6 -0.00007 0.00095 -0.00061
Cs7 0.00000 0.00158 0.00056
Cs8 -0.00022 -0.00119 -0.00149
Hg1 -0.00180 0.00123 -0.00268
Pb1 -0.00091 0.00158 -0.00257
Pb2 -0.00004 -0.00002 0.00139
Pb3 -0.00015 0.00328 0.00059

Br9 moved by 0.00002 0.00529 0.01404; energy -177021.503384
Mn1 0.00001 -0.00093 -0.00242
Mn2 -0.01001 -0.00592 0.01572
Br1 0.00038 0.00009 0.00004
Br2 0.00014 0.00082 0.00095
Br3 -0.00154 -0.00122 0.00159
Br4 0.00011 -0.00034 -0.00001
Br5 -0.00258 0.00498 0.00798
Br6 -0.00065 0.00008 0.00095
Br7 0.00159 -0.00322 0.00356
Br8 -0.00198 0.00213 0.00311
Br9 0.02114 0.00726 -0.03902
Br10 -0.00017 0.00046 0.00125
Br11 0.00031 0.00022 0.00046
Br12 -0.00032 -0.00056 0.00071
Br13 -0.00385 0.00043 -0.00298
Br14 0.00096 -0.00064 -0.00236
Br15 -0.00070 -0.00112 0.00079
Br16 0.00057 0.00140 -0.00004
Br17 0.00035 -0.00012 -0.00009
Br18 -0.00028 -0.00032 -0.00053
Br19 0.00382 -0.00441 0.00622
Br20 0.00003 -0.00003 0.00035
Br21 0.00012 -0.00061 0.00082
Br22 -0.00002 -0.00004 0.00033
Br23 0.00038 0.00072 -0.00165
Br24 0.00028 0.00053 0.00115
Sr1 -0.00653 -0.00278 0.00625
Sr2 0.00059 -0.00022 0.00020
Cs1 -0.00052 0.00200 0.00144
Cs2 0.00212 0.00026 0.00500
Cs3 -0.00038 -0.00035 -0.00055
Cs4 0.00031 -0.00027 0.00103
Cs5 -0.00037 0.00031 -0.00099
Cs6 -0.00002 0.00062 -0.00015
Cs7 0.00000 0.00114 0.00073
Cs8 -0.00024 -0.00088 -0.00194
Hg1 -0.00178 0.00082 -0.00293
Pb1 -0.00107 0.00165 -0.00302
Pb2 -0.00018 -0.00215 -0.00193
Pb3 -0.00001 0.00021 -0.00003

Br9 moved by -0.00002 -0.00529 -0.01404; energy -177021.503353
Mn1 0.00026 0.00226 0.00063
Mn2 0.00906 0.00669 -0.01486
Br1 -0.00087 0.00127 -0.00170
Br2 0.00011 -0.00093 -0.00164
Br3 0.00058 0.00117 -0.00071
Br4 0.00019 -0.00061 -0.00013
Br5 0.00284 -0.00597 -0.00854
Br6 0.00027 -0.00021 -0.00151
Br7 0.00106 0.00131 -0.00100
Br8 0.00200 -0.00129 -0.00276
Br9 -0.01962 -0.00503 0.04035
Br10 -0.00076 0.00020 -0.00072
Br11 0.00032 -0.00080 -0.00081
Br12 -0.00073 -0.00141 0.00076
Br13 0.00312 0.00014 0.00147
Br14 -0.00019 -0.00013 0.00180
Br15 0.00010 -0.00042 0.00024
Br16 0.00087 -0.00007 0.00005
Br17 0.00024 0.00067 0.00021
Br18 -0.00055 -0.00085 -0.00003
Br19 -0.00298 0.00399 -0.00536
Br20 -0.00004 0.00047 0.00067
Br21 0.00080 0.00032 -0.00061
Br22 0.00026 -0.00053 0.00093
Br23 -0.00096 -0.00026 0.00011
Br24 0.00010 0.00015 0.00090
Sr1 0.00624 0.00213 -0.00418
Sr2 0.00040 0.00021 -0.00034
Cs1 0.00120 -0.00169 -0.00090
Cs2 -0.00282 -0.00319 -0.00643
Cs3 0.00057 0.00064 0.00140
Cs4 -0.00025 0.00036 -0.00129
Cs5 -0.00041 0.00046 0.00033
Cs6 -0.00013 0.00012 -0.00015
Cs7 -0.00014 0.00079 0.00086
Cs8 -0.00033 -0.00129 -0.00048
Hg1 -0.00066 -0.00119 0.00082
Pb1 0.00084 -0.00077 0.00125
Pb2 -0.00001 0.00244 0.00348
Pb3 0.00004 0.00084 -0.00213

Br10 moved by 0.01500 -0.00001 0.00001; energy -177021.503257
Mn1 0.01714 -0.00587 0.01051
Mn2 -0.00034 -0.00046 -0.00039
Br1 0.00030 0.00019 -0.00069
Br2 0.00028 -0.00230 -0.00174
Br3 -0.00007 0.00014 0.00024
Br4 0.00543 -0.00560 0.00701
Br5 0.00020 0.00122 0.00105
Br6 0.01474 0.00342 -0.00504
Br7 0.00089 -0.00085 0.00098
Br8 0.00266 0.00480 0.00589
Br9 0.00002 0.00104 0.00108
Br10 -0.04961 0.01563 -0.02330
Br11 0.00376 -0.00856 -0.00282
Br12 -0.00271 -0.00403 0.00518
Br13 -0.00001 0.00044 -0.00040
Br14 0.00037 -0.00019 -0.00002
Br15 0.00004 -0.00065 0.00037
Br16 0.00192 0.00046 0.00027
Br17 0.00023 0.00004 -0.00005
Br18 -0.00097 -0.00127 0.00058
Br19 0.00005 0.00007 0.00022
Br20 0.00017 -0.00106 -0.00016
Br21 0.00001 -0.00046 0.00023
Br22 0.00046 -0.00091 0.00148
Br23 -0.00014 0.00068 -0.00034
Br24 -0.00011 0.00147 -0.00045
Sr1 -0.00004 -0.00185 0.00007
Sr2 -0.00135 0.00084 -0.00109
Cs1 0.00054 -0.00004 -0.00038
Cs2 0.00179 -0.00343 -0.00316
Cs3 -0.00012 -0.00015 0.00139
Cs4 -0.00007 0.00008 -0.00073
Cs5 0.00168 0.00422 0.00024
Cs6 0.00014 0.00105 -0.00018
Cs7 -0.00015 0.00155 0.00058
Cs8 -0.00054 -0.00184 -0.00072
Hg1 -0.00129 0.00101 -0.00034
Pb1 0.00010 0.00274 0.00100
Pb2 0.00317 -0.00318 0.00624
Pb3 0.00145 0.00162 -0.00264

Br10 moved by -0.01500 0.00001 -0.00001; energy -177021.503277
Mn1 -0.01544 0.00658 -0.01127
Mn2 -0.00008 0.00170 0.00076
Br1 -0.00079 0.00117 -0.00097
Br2 -0.00003 0.00218 0.00106
Br3 -0.00088 -0.00018 0.00063
Br4 -0.00517 0.00468 -0.00719
Br5 0.00016 -0.00231 -0.00181
Br6 -0.01491 -0.00346 0.00439
Br7 0.00175 -0.00109 0.00159
Br8 -0.00268 -0.00389 -0.00542
Br9 0.00080 0.00073 0.00057
Br10 0.04738 -0.01461 0.02318
Br11 -0.00310 0.00787 0.00245
Br12 0.00163 0.00208 -0.00374
Br13 -0.00074 0.00013 -0.00109
Br14 0.00039 -0.00061 -0.00057
Br15 -0.00065 -0.00089 0.00068
Br16 -0.00051 0.00089 -0.00027
Br17 0.00036 0.00051 0.00017
Br18 0.00014 0.00010 -0.00115
Br19 0.00075 -0.00042 0.00058
Br20 -0.00019 0.00149 0.00118
Br21 0.00091 0.00017 -0.00002
Br22 -0.00021 0.00034 -0.00023
Br23 -0.00043 -0.00021 -0.00119
Br24 0.00051 -0.00079 0.00253
Sr1 -0.00028 0.00116 0.00198
Sr2 0.00236 -0.00085 0.00094
Cs1 0.00016 0.00031 0.00094
Cs2 -0.00235 0.00068 0.00218
Cs3 0.00033 0.00044 -0.00057
Cs4 0.00013 0.00002 0.00048
Cs5 -0.00248 -0.00357 -0.00091
Cs6 -0.00030 -0.00031 -0.00013
Cs7 0.00002 0.00037 0.00102
Cs8 -0.00002 -0.00033 -0.00171
Hg1 -0.00115 -0.00138 -0.00177
Pb1 -0.00033 -0.00185 -0.00277
Pb2 -0.00366 0.00374 -0.00504
Pb3 -0.00142 -0.00058 0.00051

Br10 moved by 0.00006 0.01500 0.00001; energy -177021.503408
Mn1 -0.00375 0.00485 -0.00383
Mn2 -0.00012 0.00160 -0.00016
Br1 -0.00068 0.00184 -0.00107
Br2 -0.00083 0.00277 0.00017
Br3 -0.00052 0.00026 0.00051
Br4 -0.00301 0.00293 -0.00461
Br5 0.00064 -0.00259 -0.00074
Br6 -0.00137 -0.00227 0.00128
Br7 0.00138 -0.00061 0.00141
Br8 0.00151 -0.00003 0.00223
Br9 0.00043 0.00071 0.00103
Br10 0.01458 -0.02997 0.01483
Br11 -0.00443 0.00733 0.00182
Br12 -0.00022 0.00222 -0.00558
Br13 -0.00033 0.00011 -0.00045
Br14 0.00039 -0.00063 -0.00044
Br15 -0.00040 -0.00076 0.00115
Br16 0.00058 0.00035 -0.00052
Br17 0.00033 0.00085 -0.00019
Br18 0.00014 0.00007 -0.00119
Br19 0.00064 -0.00035 0.00078
Br20 -0.00009 0.00164 0.00117
Br21 0.00075 0.00075 -0.00012
Br22 -0.00027 0.00036 -0.00027
Br23 -0.00033 0.00007 -0.00103
Br24 0.00096 0.00181 -0.00153
Sr1 -0.00015 -0.00030 0.00079
Sr2 0.00133 -0.00122 0.00136
Cs1 0.00026 0.00020 0.00071
Cs2 -0.00204 0.00086 0.00185
Cs3 0.00044 0.00112 -0.00033
Cs4 0.00014 0.00035 0.00011
Cs5 0.00316 0.00756 -0.00020
Cs6 -0.00018 -0.00047 -0.00009
Cs7 0.00001 0.00014 0.00118
Cs8 -0.00096 -0.00233 -0.00148
Hg1 -0.00118 -0.00234 -0.00142
Pb1 -0.00040 -0.00230 -0.00279
Pb2 -0.00518 0.00586 -0.00515
Pb3 -0.00122 -0.00045 0.00079

Br10 moved by -0.00006 -0.01500 -0.00001; energy -177021.503396
Mn1 0.00411 -0.00348 0.00210
Mn2 -0.00029 -0.00036 0.00054
Br1 0.00018 -0.00048 -0.00059
Br2 0.00104 -0.00284 -0.00087
Br3 -0.00043 -0.00031 0.00036
Br4 0.00330 -0.00386 0.00446
Br5 -0.00028 0.00149 -0.00002
Br6 0.00094 0.00211 -0.00181
Br7 0.00127 -0.00132 0.00116
Br8 -0.00155 0.00086 -0.00185
Br9 0.00039 0.00106 0.00062
Br10 -0.01519 0.03106 -0.01416
Br11 0.00518 -0.00804 -0.00218
Br12 -0.00081 -0.00420 0.00712
Br13 -0.00042 0.00047 -0.00104
Br14 0.00037 -0.00018 -0.00014
Br15 -0.00021 -0.00078 -0.00011
Br16 0.00084 0.00100 0.00052
Br17 0.00026 -0.00029 0.00032
Br18 -0.00097 -0.00124 0.00062
Br19 0.00016 -0.00001 0.00002
Br20 0.00007 -0.00121 -0.00015
Br21 0.00018 -0.00105 0.00033
Br22 0.00051 -0.00093 0.00152
Br23 -0.00024 0.00040 -0.00050
Br24 -0.00059 -0.00111 0.00355
Sr1 -0.00017 -0.00037 0.00126
Sr2 -0.00033 0.00120 -0.00151
Cs1 0.00044 0.00006 -0.00016
Cs2 0.00148 -0.00366 -0.00286
Cs3 -0.00025 -0.00084 0.00116
Cs4 -0.00008 -0.00026 -0.00035
Cs5 -0.00417 -0.00719 -0.00048
Cs6 0.00003 0.00121 -0.00021
Cs7 -0.00014 0.00178 0.00042
Cs8 0.00039 0.00018 -0.00095
Hg1 -0.00126 0.00198 -0.00070
Pb1 0.00018 0.00318 0.00103
Pb2 0.00481 -0.00552 0.00649
Pb3 0.00125 0.00148 -0.00292

Br10 moved by 0.00002 0.00529 0.01404; energy -177021.503425
Mn1 0.00561 -0.00064 0.00544
Mn2 -0.00030 -0.00046 -0.00133
Br1 -0.00021 0.00085 -0.00104
Br2 -0.00039 -0.00094 -0.00229
Br3 -0.00018 0.00075 0.00012
Br4 0.00344 -0.00386 0.00477
Br5 0.00088 0.00041 0.00158
Br6 0.00197 0.00077 -0.00349
Br7 0.00096 -0.00053 0.00095
Br8 0.00427 0.00463 0.00643
Br9 0.00016 0.00109 0.00178
Br10 -0.01684 0.00311 -0.03094
Br11 -0.00130 0.00091 -0.00172
Br12 -0.00091 -0.00609 0.00652
Br13 -0.00001 0.00057 0.00027
Br14 0.00038 -0.00020 0.00030
Br15 -0.00017 -0.00057 0.00063
Br16 0.00097 -0.00002 0.00005
Br17 0.00023 0.00005 -0.00019
Br18 -0.00101 -0.00132 0.00066
Br19 0.00035 0.00010 0.00064
Br20 0.00005 -0.00033 0.00042
Br21 0.00042 -0.00008 -0.00009
Br22 0.00056 -0.00096 0.00162
Br23 -0.00019 0.00075 -0.00002
Br24 -0.00046 -0.00144 0.00256
Sr1 0.00000 -0.00227 -0.00057
Sr2 -0.00046 0.00089 -0.00167
Cs1 0.00046 -0.00004 -0.00056
Cs2 -0.00353 0.00134 0.00497
Cs3 0.00078 -0.00044 -0.00039
Cs4 -0.00006 0.00014 -0.00111
Cs5 0.00127 0.00353 0.00060
Cs6 0.00002 0.00081 -0.00017
Cs7 -0.00019 0.00132 0.00102
Cs8 -0.00060 -0.00162 -0.00017
Hg1 -0.00131 -0.00001 0.00004
Pb1 -0.00015 0.00044 -0.00050
Pb2 0.00416 -0.00267 0.00786
Pb3 0.00132 0.00201 -0.00298

Br10 moved by -0.00002 -0.00529 -0.01404; energy -177021.503416
Mn1 -0.00512 0.00184 -0.00720
Mn2 -0.00012 0.00172 0.00170
Br1 -0.00029 0.00051 -0.00062
Br2 0.00063 0.00081 0.00160
Br3 -0.00077 -0.00079 0.00074
Br4 -0.00316 0.00292 -0.00493
Br5 -0.00055 -0.00149 -0.00238
Br6 -0.00240 -0.00092 0.00297
Br7 0.00168 -0.00140 0.00162
Br8 -0.00419 -0.00370 -0.00591
Br9 0.00066 0.00067 -0.00013
Br10 0.01605 -0.00270 0.03112
Br11 0.00192 -0.00144 0.00141
Br12 -0.00012 0.00405 -0.00501
Br13 -0.00074 0.00000 -0.00176
Br14 0.00038 -0.00061 -0.00088
Br15 -0.00045 -0.00098 0.00043
Br16 0.00046 0.00137 -0.00006
Br17 0.00036 0.00050 0.00031
Br18 0.00018 0.00016 -0.00123
Br19 0.00046 -0.00046 0.00017
Br20 -0.00007 0.00077 0.00061
Br21 0.00050 -0.00021 0.00029
Br22 -0.00032 0.00039 -0.00036
Br23 -0.00038 -0.00027 -0.00150
Br24 0.00083 0.00215 -0.00051
Sr1 -0.00032 0.00158 0.00262
Sr2 0.00146 -0.00092 0.00152
Cs1 0.00024 0.00030 0.00112
Cs2 0.00280 -0.00398 -0.00576
Cs3 -0.00058 0.00072 0.00120
Cs4 0.00012 -0.00004 0.00086
Cs5 -0.00207 -0.00280 -0.00124
Cs6 -0.00018 -0.00007 -0.00013
Cs7 0.00005 0.00060 0.00058
Cs8 0.00003 -0.00054 -0.00225
Hg1 -0.00114 -0.00036 -0.00214
Pb1 -0.00008 0.00042 -0.00129
Pb2 -0.00450 0.00315 -0.00641
Pb3 -0.00129 -0.00096 0.00084

Br11 moved by 0.01500 -0.00001 0.00001; energy -177021.503539
Mn1 0.00155 -0.00037 -0.00152
Mn2 -0.00069 0.00034 0.00038
Br1 -0.00008 -0.00034 -0.00109
Br2 0.00033 -0.00012 -0.00036
Br3 -0.00048 -0.00003 0.00046
Br4 0.00033 -0.00065 0.00015
Br5 0.00027 -0.00044 -0.00029
Br6 0.00078 0.00317 -0.00068
Br7 0.00129 -0.00096 0.00123
Br8 -0.00014 0.00042 0.00019
Br9 0.00043 0.00087 0.00082
Br10 0.00296 -0.00445 0.00036
Br11 -0.01254 0.00099 0.00101
Br12 0.00087 -0.00175 -0.00290
Br13 -0.00044 0.00034 -0.00081
Br14 0.00055 -0.00048 -0.00036
Br15 0.00033 -0.00166 -0.00081
Br16 0.00336 0.00224 0.00403
Br17 0.00038 0.00020 0.00002
Br18 -0.00032 -0.00056 -0.00030
Br19 0.00038 0.00039 0.00087
Br20 0.00011 0.00034 0.00060
Br21 0.00087 0.00104 0.00050
Br22 0.00029 -0.00041 0.00083
Br23 -0.00028 0.00026 -0.00076
Br24 0.00023 0.00036 0.00103
Sr1 -0.00012 -0.00035 0.00104
Sr2 0.00044 -0.00003 -0.00010
Cs1 0.00036 0.00013 0.00026
Cs2 -0.00052 -0.00147 -0.00042
Cs3 0.00066 0.00013 0.00050
Cs4 0.00021 0.00008 -0.00012
Cs5 0.00150 0.00023 -0.00030
Cs6 -0.00020 0.00045 -0.00020
Cs7 0.00047 0.00101 0.00070
Cs8 -0.00009 -0.00112 -0.00122
Hg1 -0.00163 -0.00015 -0.00094
Pb1 0.00111 0.00098 -0.00054
Pb2 -0.00133 0.00043 0.00015
Pb3 -0.00120 0.00091 -0.00143

Br11 moved by -0.01500 0.00001 -0.00001; energy -177021.503530
Mn1 -0.00126 0.00158 -0.00034
Mn2 0.00028 0.00090 0.00000
Br1 -0.00041 0.00169 -0.00057
Br2 -0.00009 -0.00001 -0.00034
Br3 -0.00047 -0.00002 0.00041
Br4 -0.00003 -0.00031 -0.00028
Br5 0.00009 -0.00064 -0.00047
Br6 -0.00117 -0.00328 0.00013
Br7 0.00136 -0.00098 0.00134
Br8 0.00011 0.00044 0.00020
Br9 0.00039 0.00089 0.00083
Br10 -0.00390 0.00519 0.00019
Br11 0.01311 -0.00166 -0.00145
Br12 -0.00190 -0.00021 0.00439
Br13 -0.00031 0.00023 -0.00068
Br14 0.00021 -0.00033 -0.00023
Br15 -0.00093 0.00011 0.00183
Br16 -0.00192 -0.00087 -0.00397
Br17 0.00021 0.00035 0.00010
Br18 -0.00050 -0.00061 -0.00027
Br19 0.00042 -0.00075 -0.00008
Br20 -0.00013 0.00011 0.00043
Br21 0.00005 -0.00136 -0.00029
Br22 -0.00005 -0.00016 0.00043
Br23 -0.00029 0.00022 -0.00076
Br24 0.00014 0.00033 0.00103
Sr1 -0.00020 -0.00033 0.00101
Sr2 0.00055 0.00001 -0.00005
Cs1 0.00034 0.00013 0.00030
Cs2 0.00000 -0.00134 -0.00066
Cs3 -0.00048 0.00014 0.00035
Cs4 -0.00015 0.00002 -0.00013
Cs5 -0.00226 0.00051 -0.00035
Cs6 0.00004 0.00029 -0.00011
Cs7 -0.00061 0.00093 0.00088
Cs8 -0.00048 -0.00104 -0.00120
Hg1 -0.00081 -0.00021 -0.00117
Pb1 -0.00133 0.00004 -0.00112
Pb2 0.00115 -0.00012 0.00140
Pb3 0.00123 0.00013 -0.00071

Br11 moved by 0.00006 0.01500 0.00001; energy -177021.503215
Mn1 -0.00022 0.01312 0.00596
Mn2 -0.00075 0.00215 -0.00166
Br1 -0.00260 0.00351 -0.00251
Br2 0.00018 0.00285 0.00050
Br3 -0.00029 0.00068 0.00001
Br4 -0.00098 0.00107 -0.00145
Br5 0.00018 -0.00195 -0.00122
Br6 0.00553 0.00906 -0.00314
Br7 0.00126 -0.00040 0.00099
Br8 -0.00004 0.00198 0.00146
Br9 0.00030 0.00070 0.00144
Br10 -0.00874 0.00810 -0.00138
Br11 0.00163 -0.05525 -0.02802
Br12 -0.00407 -0.00257 0.00582
Br13 -0.00012 0.00001 -0.00044
Br14 0.00042 0.00006 0.00082
Br15 -0.00262 -0.00248 0.00216
Br16 0.00582 0.00009 0.00555
Br17 0.00027 -0.00137 -0.00125
Br18 -0.00161 -0.00114 0.00063
Br19 0.00249 -0.00232 0.00249
Br20 -0.00014 0.01117 0.00823
Br21 0.00308 0.00237 -0.00146
Br22 0.00106 -0.00071 0.00195
Br23 -0.00028 0.00082 -0.00086
Br24 0.00151 0.00171 0.00004
Sr1 -0.00014 -0.00139 0.00062
Sr2 0.00036 -0.00292 -0.00104
Cs1 0.00034 0.00011 0.00060
Cs2 -0.00032 -0.00252 -0.00146
Cs3 0.00026 0.00200 0.00057
Cs4 0.00001 0.00016 -0.00180
Cs5 -0.00034 0.00323 0.00052
Cs6 -0.00004 -0.00042 -0.00069
Cs7 0.00000 0.00345 0.00007
Cs8 -0.00019 -0.00307 -0.00094
Hg1 -0.00097 -0.00241 0.00131
Pb1 0.00026 0.01198 0.00628
Pb2 -0.00116 -0.00315 0.00548
Pb3 0.00069 0.00368 -0.00421

Br11 moved by -0.00006 -0.01500 -0.00001; energy -177021.503226
Mn1 0.00044 -0.01058 -0.00674
Mn2 0.00035 -0.00089 0.00203
Br1 0.00214 -0.00220 0.00084
Br2 0.00006 -0.00298 -0.00120
Br3 -0.00067 -0.00072 0.00086
Br4 0.00129 -0.00202 0.00131
Br5 0.00017 0.00085 0.00047
Br6 -0.00578 -0.00899 0.00255
Br7 0.00139 -0.00153 0.00159
Br8 0.00001 -0.00114 -0.00108
Br9 0.00051 0.00106 0.00021
Br10 0.00766 -0.00731 0.00191
Br11 -0.00090 0.05423 0.02753
Br12 0.00304 0.00057 -0.00439
Br13 -0.00063 0.00056 -0.00104
Br14 0.00033 -0.00087 -0.00140
Br15 0.00202 0.00097 -0.00110
Br16 -0.00437 0.00122 -0.00554
Br17 0.00033 0.00193 0.00137
Br18 0.00079 -0.00002 -0.00121
Br19 -0.00171 0.00200 -0.00169
Br20 0.00013 -0.01088 -0.00730
Br21 -0.00219 -0.00270 0.00167
Br22 -0.00082 0.00015 -0.00071
Br23 -0.00029 -0.00035 -0.00067
Br24 -0.00114 -0.00103 0.00202
Sr1 -0.00018 0.00071 0.00143
Sr2 0.00063 0.00292 0.00091
Cs1 0.00036 0.00015 -0.00004
Cs2 -0.00019 -0.00029 0.00037
Cs3 -0.00007 -0.00166 0.00019
Cs4 0.00005 -0.00006 0.00156
Cs5 -0.00043 -0.00246 -0.00117
Cs6 -0.00011 0.00115 0.00039
Cs7 -0.00014 -0.00162 0.00164
Cs8 -0.00037 0.00090 -0.00150
Hg1 -0.00148 0.00204 -0.00344
Pb1 -0.00051 -0.01195 -0.00880
Pb2 0.00096 0.00348 -0.00391
Pb3 -0.00067 -0.00265 0.00209

Br11 moved by 0.00002 0.00529 0.01404; energy -177021.503200
Mn1 -0.00011 0.01102 0.00785
Mn2 -0.00075 0.00180 -0.00257
Br1 -0.00243 0.00233 -0.00338
Br2 0.00014 0.00187 0.00007
Br3 -0.00029 0.00038 0.00008
Br4 -0.00080 0.00068 -0.00103
Br5 0.00019 -0.00192 -0.00102
Br6 0.00319 0.00435 -0.00348
Br7 0.00110 -0.00080 0.00095
Br8 -0.00003 0.00218 0.00131
Br9 0.00022 0.00069 0.00172
Br10 -0.00582 0.00491 -0.00260
Br11 0.00195 -0.04566 -0.04395
Br12 -0.00718 -0.00066 0.01081
Br13 -0.00014 0.00015 0.00000
Br14 0.00045 0.00081 0.00164
Br15 -0.00313 -0.00128 0.00305
Br16 0.00849 0.00234 0.00822
Br17 0.00025 -0.00175 -0.00138
Br18 -0.00196 -0.00128 0.00140
Br19 0.00230 -0.00126 0.00295
Br20 -0.00016 0.01172 0.00887
Br21 0.00294 0.00135 -0.00257
Br22 0.00134 -0.00101 0.00257
Br23 -0.00026 0.00042 -0.00020
Br24 0.00132 0.00116 0.00027
Sr1 -0.00019 -0.00109 -0.00003
Sr2 0.00030 -0.00238 -0.00205
Cs1 0.00036 0.00041 0.00015
Cs2 -0.00031 -0.00273 -0.00108
Cs3 0.00016 0.00053 0.00267
Cs4 -0.00003 -0.00029 -0.00240
Cs5 -0.00040 0.00225 0.00205
Cs6 -0.00004 -0.00049 -0.00058
Cs7 -0.00021 0.00148 0.00271
Cs8 -0.00024 -0.00245 -0.00066
Hg1 -0.00100 -0.00148 0.00162
Pb1 0.00025 0.01140 0.00912
Pb2 -0.00074 -0.00191 0.00476
Pb3 0.00123 0.00419 -0.00588

Br11 moved by -0.00002 -0.00529 -0.01404; energy -177021.503209
Mn1 0.00032 -0.00832 -0.00883
Mn2 0.00034 -0.00057 0.00294
Br1 0.00194 -0.00095 0.00174
Br2 0.00010 -0.00201 -0.00076
Br3 -0.00067 -0.00043 0.00079
Br4 0.00111 -0.00164 0.00091
Br5 0.00016 0.00083 0.00027
Br6 -0.00358 -0.00452 0.00291
Br7 0.00155 -0.00114 0.00162
Br8 0.00000 -0.00134 -0.00093
Br9 0.00060 0.00108 -0.00007
Br10 0.00489 -0.00428 0.00310
Br11 -0.00128 0.04490 0.04344
Br12 0.00600 -0.00128 -0.00914
Br13 -0.00061 0.00043 -0.00148
Br14 0.00031 -0.00162 -0.00222
Br15 0.00257 -0.00027 -0.00205
Br16 -0.00691 -0.00094 -0.00808
Br17 0.00034 0.00231 0.00149
Br18 0.00112 0.00011 -0.00198
Br19 -0.00151 0.00091 -0.00218
Br20 0.00015 -0.01146 -0.00798
Br21 -0.00203 -0.00163 0.00281
Br22 -0.00110 0.00044 -0.00132
Br23 -0.00031 0.00005 -0.00133
Br24 -0.00096 -0.00048 0.00180
Sr1 -0.00013 0.00041 0.00209
Sr2 0.00069 0.00240 0.00191
Cs1 0.00034 -0.00015 0.00041
Cs2 -0.00020 -0.00008 0.00002
Cs3 0.00002 -0.00018 -0.00193
Cs4 0.00008 0.00039 0.00215
Cs5 -0.00037 -0.00149 -0.00270
Cs6 -0.00012 0.00123 0.00027
Cs7 0.00007 0.00038 -0.00104
Cs8 -0.00033 0.00029 -0.00178
Hg1 -0.00145 0.00113 -0.00372
Pb1 -0.00051 -0.01162 -0.01165
Pb2 0.00056 0.00225 -0.00324
Pb3 -0.00119 -0.00312 0.00374

Br12 moved by 0.01500 -0.00001 0.00001; energy -177021.503323
Mn1 0.00477 0.00514 -0.00657
Mn2 -0.00016 0.00177 0.00092
Br1 0.00022 0.00052 -0.00050
Br2 0.00013 0.00010 -0.00038
Br3 -0.00005 0.00052 0.00038
Br4 -0.00040 0.00016 -0.00103
Br5 0.00017 -0.00066 -0.00064
Br6 0.00061 0.00034 -0.00093
Br7 0.00083 -0.00054 0.00120
Br8 0.00101 0.00572 0.00122
Br9 0.00012 0.00076 0.00109
Br10 -0.00261 0.00061 -0.00022
Br11 0.00169 -0.00385 -0.00588
Br12 -0.04042 -0.01544 0.01984
Br13 -0.00008 0.00022 -0.00058
Br14 0.00037 -0.00277 -0.00192
Br15 0.00004 -0.00089 0.00016
Br16 0.01582 -0.00066 0.00265
Br17 0.00101 0.00322 0.00167
Br18 0.00970 0.00285 -0.00358
Br19 0.00004 -0.00021 0.00017
Br20 0.00000 -0.00092 -0.00043
Br21 0.00005 -0.00035 0.00044
Br22 -0.00110 0.00061 -0.00080
Br23 -0.00028 0.00098 -0.00062
Br24 0.00072 0.00081 0.00035
Sr1 -0.00009 -0.00159 0.00000
Sr2 0.00069 -0.00108 0.00218
Cs1 0.00033 -0.00046 0.00038
Cs2 -0.00051 -0.00103 -0.00094
Cs3 0.00011 -0.00001 0.00089
Cs4 0.00122 0.00185 0.00172
Cs5 -0.00031 0.00074 -0.00065
Cs6 -0.00010 0.00047 0.00041
Cs7 0.00089 -0.00068 -0.00032
Cs8 -0.00027 -0.00145 -0.00097
Hg1 -0.00119 -0.00146 -0.00200
Pb1 -0.00003 0.00270 0.00052
Pb2 -0.00027 -0.00096 0.00241
Pb3 0.00733 0.00489 -0.00965

Br12 moved by -0.01500 0.00001 -0.00001; energy -177021.503338
Mn1 -0.00412 -0.00340 0.00421
Mn2 -0.00025 -0.00054 -0.00055
Br1 -0.00072 0.00085 -0.00116
Br2 0.00011 -0.00023 -0.00031
Br3 -0.00091 -0.00057 0.00049
Br4 0.00072 -0.00113 0.00092
Br5 0.00018 -0.00042 -0.00011
Br6 -0.00099 -0.00047 0.00037
Br7 0.00182 -0.00140 0.00137
Br8 -0.00106 -0.00485 -0.00083
Br9 0.00070 0.00101 0.00056
Br10 0.00172 0.00001 0.00083
Br11 -0.00108 0.00326 0.00552
Br12 0.03964 0.01347 -0.01844
Br13 -0.00067 0.00035 -0.00091
Br14 0.00040 0.00200 0.00136
Br15 -0.00065 -0.00065 0.00089
Br16 -0.01420 0.00205 -0.00270
Br17 -0.00042 -0.00272 -0.00157
Br18 -0.01070 -0.00409 0.00308
Br19 0.00076 -0.00015 0.00063
Br20 -0.00002 0.00136 0.00146
Br21 0.00088 0.00005 -0.00023
Br22 0.00138 -0.00120 0.00208
Br23 -0.00029 -0.00052 -0.00091
Br24 -0.00035 -0.00014 0.00173
Sr1 -0.00023 0.00092 0.00206
Sr2 0.00030 0.00108 -0.00237
Cs1 0.00037 0.00073 0.00018
Cs2 -0.00003 -0.00177 -0.00013
Cs3 0.00008 0.00030 -0.00006
Cs4 -0.00115 -0.00173 -0.00190
Cs5 -0.00050 0.00001 -0.00004
Cs6 -0.00005 0.00027 -0.00072
Cs7 -0.00101 0.00254 0.00192
Cs8 -0.00030 -0.00072 -0.00146
Hg1 -0.00126 0.00111 -0.00010
Pb1 -0.00020 -0.00183 -0.00230
Pb2 0.00007 0.00130 -0.00089
Pb3 -0.00799 -0.00414 0.00802

Br12 moved by 0.00006 0.01500 0.00001; energy -177021.503420
Mn1 0.00518 0.00818 -0.00687
Mn2 -0.00020 0.00152 0.00004
Br1 -0.00020 0.00086 -0.00032
Br2 0.00012 0.00067 -0.00022
Br3 -0.00006 0.00123 0.00025
Br4 -0.00061 0.00043 -0.00138
Br5 0.00014 -0.00074 -0.00062
Br6 0.00029 -0.00004 -0.00081
Br7 0.00110 -0.00005 0.00115
Br8 0.00341 0.00912 0.00090
Br9 0.00017 0.00094 0.00126
Br10 -0.00353 0.00356 -0.00639
Br11 -0.00046 -0.00185 0.00075
Br12 -0.01538 -0.02707 0.01319
Br13 -0.00014 0.00031 -0.00044
Br14 -0.00014 -0.00246 -0.00092
Br15 -0.00038 -0.00091 0.00076
Br16 0.00422 -0.00168 0.00176
Br17 0.00171 0.00269 0.00056
Br18 0.00327 0.00147 -0.00291
Br19 0.00039 -0.00034 0.00061
Br20 -0.00001 -0.00018 0.00021
Br21 0.00036 -0.00003 0.00052
Br22 0.00011 0.00003 -0.00017
Br23 -0.00027 0.00106 -0.00075
Br24 0.00071 0.00089 0.00027
Sr1 -0.00013 -0.00257 -0.00012
Sr2 0.00060 -0.00110 0.00203
Cs1 0.00035 -0.00056 0.00059
Cs2 0.00046 -0.00260 -0.00061
Cs3 0.00002 0.00030 0.00068
Cs4 0.00107 0.00224 0.00178
Cs5 -0.00053 0.00141 -0.00085
Cs6 -0.00010 0.00039 0.00008
Cs7 -0.00182 0.00510 0.00067
Cs8 -0.00031 -0.00187 -0.00091
Hg1 -0.00118 -0.00206 -0.00180
Pb1 -0.00011 0.00111 -0.00126
Pb2 0.00081 -0.00163 0.00303
Pb3 0.00104 0.00426 -0.00372

Br12 moved by -0.00006 -0.01500 -0.00001; energy -177021.503450
Mn1 -0.00459 -0.00674 0.00472
Mn2 -0.00022 -0.00027 0.00033
Br1 -0.00030 0.00050 -0.00135
Br2 0.00012 -0.00079 -0.00048
Br3 -0.00089 -0.00128 0.00062
Br4 0.00091 -0.00138 0.00125
Br5 0.00022 -0.00035 -0.00014
Br6 -0.00066 -0.00009 0.00026
Br7 0.00154 -0.00189 0.00141
Br8 -0.00334 -0.00806 -0.00052
Br9 0.00064 0.00082 0.00040
Br10 0.00258 -0.00289 0.00686
Br11 0.00108 0.00130 -0.00106
Br12 0.01386 0.02508 -0.01134
Br13 -0.00061 0.00026 -0.00104
Br14 0.00090 0.00166 0.00035
Br15 -0.00023 -0.00063 0.00029
Br16 -0.00282 0.00301 -0.00176
Br17 -0.00116 -0.00218 -0.00043
Br18 -0.00408 -0.00263 0.00234
Br19 0.00041 -0.00001 0.00019
Br20 -0.00001 0.00062 0.00081
Br21 0.00056 -0.00026 -0.00031
Br22 0.00011 -0.00060 0.00143
Br23 -0.00030 -0.00058 -0.00077
Br24 -0.00034 -0.00020 0.00179
Sr1 -0.00019 0.00188 0.00216
Sr2 0.00039 0.00108 -0.00218
Cs1 0.00035 0.00083 -0.00004
Cs2 -0.00098 -0.00018 -0.00047
Cs3 0.00016 -0.00001 0.00016
Cs4 -0.00099 -0.00214 -0.00198
Cs5 -0.00025 -0.00065 0.00018
Cs6 -0.00005 0.00035 -0.00038
Cs7 0.00183 -0.00348 0.00089
Cs8 -0.00026 -0.00030 -0.00151
Hg1 -0.00127 0.00169 -0.00030
Pb1 -0.00012 -0.00025 -0.00051
Pb2 -0.00099 0.00194 -0.00148
Pb3 -0.00102 -0.00321 0.00160

Br12 moved by 0.00002 0.00529 0.01404; energy -177021.503433
Mn1 -0.00358 -0.00200 0.00641
Mn2 -0.00027 -0.00045 -0.00128
Br1 -0.00049 0.00093 -0.00093
Br2 0.00015 -0.00031 -0.00046
Br3 -0.00045 0.00014 0.00021
Br4 0.00095 -0.00142 0.00131
Br5 0.00020 -0.00015 0.00025
Br6 -0.00059 -0.00046 -0.00015
Br7 0.00143 -0.00093 0.00110
Br8 0.00076 0.00107 -0.00149
Br9 0.00044 0.00121 0.00084
Br10 0.00262 -0.00446 0.00592
Br11 -0.00331 0.00391 0.00823
Br12 0.01207 0.00111 -0.02896
Br13 -0.00023 0.00080 -0.00058
Br14 -0.00003 0.00043 0.00088
Br15 -0.00068 -0.00056 0.00159
Br16 -0.00250 0.00139 -0.00310
Br17 0.00103 -0.00043 -0.00173
Br18 -0.00505 -0.00344 0.00239
Br19 0.00064 -0.00004 0.00134
Br20 -0.00002 0.00127 0.00193
Br21 0.00074 0.00025 -0.00005
Br22 0.00023 -0.00095 0.00146
Br23 -0.00030 -0.00011 -0.00075
Br24 -0.00035 -0.00024 0.00182
Sr1 -0.00022 -0.00065 0.00158
Sr2 0.00034 0.00124 -0.00231
Cs1 0.00036 0.00044 0.00028
Cs2 -0.00008 -0.00160 0.00048
Cs3 0.00013 0.00022 -0.00042
Cs4 0.00270 0.00215 0.00561
Cs5 -0.00089 -0.00011 -0.00070
Cs6 -0.00005 0.00037 -0.00092
Cs7 -0.00081 0.00286 0.00233
Cs8 -0.00024 -0.00090 -0.00114
Hg1 -0.00122 0.00010 -0.00025
Pb1 -0.00042 -0.00235 -0.00355
Pb2 -0.00108 0.00179 -0.00168
Pb3 -0.00194 -0.00012 0.00448

Br12 moved by -0.00002 -0.00529 -0.01404; energy -177021.503423
Mn1 0.00411 0.00359 -0.00837
Mn2 -0.00014 0.00169 0.00166
Br1 0.00000 0.00042 -0.00072
Br2 0.00009 0.00018 -0.00023
Br3 -0.00050 -0.00018 0.00066
Br4 -0.00064 0.00046 -0.00144
Br5 0.00015 -0.00094 -0.00100
Br6 0.00021 0.00033 -0.00040
Br7 0.00122 -0.00100 0.00147
Br8 -0.00080 -0.00025 0.00186
Br9 0.00038 0.00056 0.00081
Br10 -0.00356 0.00518 -0.00542
Br11 0.00405 -0.00455 -0.00876
Br12 -0.01350 -0.00335 0.03048
Br13 -0.00052 -0.00022 -0.00091
Br14 0.00077 -0.00125 -0.00146
Br15 0.00007 -0.00098 -0.00055
Br16 0.00389 -0.00004 0.00311
Br17 -0.00043 0.00099 0.00185
Br18 0.00420 0.00226 -0.00294
Br19 0.00016 -0.00031 -0.00053
Br20 0.00000 -0.00085 -0.00091
Br21 0.00019 -0.00055 0.00027
Br22 0.00000 0.00038 -0.00021
Br23 -0.00027 0.00059 -0.00078
Br24 0.00072 0.00093 0.00024
Sr1 -0.00010 -0.00003 0.00048
Sr2 0.00065 -0.00125 0.00215
Cs1 0.00034 -0.00017 0.00028
Cs2 -0.00044 -0.00120 -0.00155
Cs3 0.00005 0.00005 0.00125
Cs4 -0.00246 -0.00189 -0.00551
Cs5 0.00007 0.00086 -0.00002
Cs6 -0.00010 0.00037 0.00062
Cs7 0.00070 -0.00099 -0.00073
Cs8 -0.00033 -0.00127 -0.00129
Hg1 -0.00123 -0.00046 -0.00187
Pb1 0.00020 0.00325 0.00177
Pb2 0.00090 -0.00147 0.00322
Pb3 0.00191 0.00112 -0.00658

Br13 moved by 0.01500 -0.00001 0.00001; energy -177021.503197
Mn1 0.00019 -0.00026 -0.00156
Mn2 0.01982 -0.00654 0.01164
Br1 -0.00035 0.00049 -0.00058
Br2 0.00017 0.00075 0.00040
Br3 -0.00135 -0.00039 0.00096
Br4 -0.00011 -0.00042 -0.00029
Br5 0.00306 0.00417 0.00488
Br6 -0.00058 -0.00015 -0.00009
Br7 0.00363 -0.00240 0.00323
Br8 0.00043 0.00169 0.00189
Br9 0.01622 0.00301 -0.00376
Br10 -0.00010 0.00038 0.00065
Br11 0.00025 -0.00003 -0.00001
Br12 -0.00023 -0.00075 0.00080
Br13 -0.05764 0.02093 -0.03118
Br14 0.00280 -0.00735 -0.00238
Br15 -0.00208 -0.00311 0.00460
Br16 0.00041 0.00092 -0.00009
Br17 0.00035 -0.00067 -0.00039
Br18 -0.00082 -0.00067 -0.00019
Br19 0.00162 -0.00012 0.00031
Br20 -0.00006 -0.00006 0.00022
Br21 0.00010 -0.00052 0.00065
Br22 0.00045 -0.00064 0.00064
Br23 0.00046 -0.00274 -0.00121
Br24 0.00050 0.00037 0.00087
Sr1 0.01052 -0.00934 0.01478
Sr2 0.00055 0.00090 0.00059
Cs1 0.00037 -0.00045 0.00064
Cs2 -0.00021 -0.00144 -0.00002
Cs3 0.00122 -0.00087 -0.00069
Cs4 0.00158 0.00211 0.00057
Cs5 -0.00050 0.00032 -0.00070
Cs6 -0.00018 0.00072 -0.00032
Cs7 -0.00004 0.00115 0.00055
Cs8 -0.00024 -0.00096 -0.00152
Hg1 -0.00173 0.00057 -0.00228
Pb1 0.00121 0.00097 -0.00143
Pb2 0.00010 -0.00155 -0.00056
Pb3 0.00021 0.00197 0.00037

Br13 moved by -0.01500 0.00001 -0.00001; energy -177021.503216
Mn1 0.00008 0.00158 -0.00023
Mn2 -0.01869 0.00713 -0.01026
Br1 -0.00014 0.00087 -0.00108
Br2 0.00007 -0.00088 -0.00109
Br3 0.00040 0.00034 -0.00007
Br4 0.00041 -0.00053 0.00016
Br5 -0.00268 -0.00520 -0.00557
Br6 0.00021 0.00002 -0.00047
Br7 -0.00100 0.00048 -0.00067
Br8 -0.00045 -0.00083 -0.00150
Br9 -0.01514 -0.00120 0.00531
Br10 -0.00083 0.00028 -0.00010
Br11 0.00038 -0.00055 -0.00033
Br12 -0.00082 -0.00122 0.00067
Br13 0.05545 -0.02007 0.02935
Br14 -0.00204 0.00646 0.00178
Br15 0.00144 0.00158 -0.00357
Br16 0.00102 0.00042 0.00009
Br17 0.00025 0.00121 0.00051
Br18 -0.00001 -0.00050 -0.00038
Br19 -0.00084 -0.00024 0.00050
Br20 0.00004 0.00049 0.00080
Br21 0.00083 0.00022 -0.00045
Br22 -0.00021 0.00007 0.00061
Br23 -0.00102 0.00322 -0.00032
Br24 -0.00013 0.00032 0.00119
Sr1 -0.01121 0.00905 -0.01336
Sr2 0.00044 -0.00092 -0.00074
Cs1 0.00035 0.00074 -0.00009
Cs2 -0.00029 -0.00137 -0.00106
Cs3 -0.00105 0.00118 0.00158
Cs4 -0.00156 -0.00210 -0.00084
Cs5 -0.00028 0.00045 0.00004
Cs6 0.00003 0.00003 0.00001
Cs7 -0.00010 0.00078 0.00104
Cs8 -0.00033 -0.00121 -0.00091
Hg1 -0.00070 -0.00094 0.00017
Pb1 -0.00145 -0.00009 -0.00035
Pb2 -0.00028 0.00186 0.00210
Pb3 -0.00018 -0.00092 -0.00250

Br13 moved by 0.00006 0.01500 0.00001; energy -177021.503418
Mn1 0.00009 0.00131 -0.00139
Mn2 -0.00596 0.00512 -0.00335
Br1 -0.00044 0.00116 -0.00142
Br2 0.00013 -0.00007 -0.00054
Br3 0.00037 0.00090 -0.00142
Br4 0.00026 -0.00015 0.00017
Br5 0.00193 -0.00054 0.00168
Br6 -0.00029 -0.00022 0.00008
Br7 0.00005 0.00002 -0.00011
Br8 0.00030 -0.00057 0.00037
Br9 -0.00061 -0.00119 0.00175
Br10 -0.00031 0.00015 0.00064
Br11 0.00037 -0.00056 -0.00022
Br12 -0.00059 -0.00096 0.00127
Br13 0.02001 -0.02866 0.01488
Br14 -0.00376 0.00699 0.00139
Br15 -0.00032 0.00130 -0.00482
Br16 0.00087 0.00055 0.00032
Br17 0.00028 0.00159 0.00055
Br18 -0.00019 0.00025 -0.00045
Br19 0.00035 -0.00035 -0.00014
Br20 0.00002 0.00080 0.00041
Br21 0.00084 0.00030 -0.00050
Br22 -0.00024 0.00086 0.00044
Br23 -0.00245 0.00459 -0.00067
Br24 0.00006 0.00057 0.00121
Sr1 -0.00943 0.00766 -0.00953
Sr2 0.00047 -0.00217 -0.00058
Cs1 -0.00045 -0.00107 0.00035
Cs2 -0.00013 -0.00070 -0.00094
Cs3 -0.00097 0.00191 0.00175
Cs4 0.00289 0.00535 0.00043
Cs5 -0.00029 0.00059 -0.00019
Cs6 -0.00002 -0.00030 0.00026
Cs7 -0.00007 0.00044 0.00105
Cs8 -0.00026 -0.00112 -0.00101
Hg1 -0.00128 -0.00162 0.00023
Pb1 -0.00103 -0.00030 0.00051
Pb2 0.00003 0.00004 0.00017
Pb3 -0.00023 -0.00190 -0.00264

Br13 moved by -0.00006 -0.01500 -0.00001; energy -177021.503408
Mn1 0.00018 0.00001 -0.00039
Mn2 0.00564 -0.00380 0.00379
Br1 -0.00006 0.00020 -0.00025
Br2 0.00011 -0.00006 -0.00015
Br3 -0.00132 -0.00095 0.00228
Br4 0.00005 -0.00081 -0.00030
Br5 -0.00157 -0.00058 -0.00244
Br6 -0.00008 0.00009 -0.00064
Br7 0.00260 -0.00195 0.00268
Br8 -0.00033 0.00143 0.00003
Br9 0.00138 0.00294 -0.00008
Br10 -0.00062 0.00051 -0.00010
Br11 0.00026 -0.00002 -0.00013
Br12 -0.00046 -0.00101 0.00019
Br13 -0.02045 0.02950 -0.01619
Br14 0.00464 -0.00794 -0.00199
Br15 -0.00027 -0.00284 0.00590
Br16 0.00055 0.00080 -0.00031
Br17 0.00031 -0.00105 -0.00044
Br18 -0.00064 -0.00141 -0.00011
Br19 0.00044 0.00000 0.00094
Br20 -0.00003 -0.00036 0.00062
Br21 0.00009 -0.00060 0.00071
Br22 0.00048 -0.00143 0.00082
Br23 0.00182 -0.00403 -0.00087
Br24 0.00030 0.00012 0.00085
Sr1 0.00889 -0.00834 0.01131
Sr2 0.00052 0.00214 0.00042
Cs1 0.00116 0.00136 0.00020
Cs2 -0.00038 -0.00212 -0.00014
Cs3 0.00113 -0.00162 -0.00087
Cs4 -0.00303 -0.00555 -0.00074
Cs5 -0.00048 0.00018 -0.00046
Cs6 -0.00013 0.00104 -0.00057
Cs7 -0.00007 0.00149 0.00055
Cs8 -0.00031 -0.00105 -0.00142
Hg1 -0.00116 0.00126 -0.00234
Pb1 0.00080 0.00118 -0.00227
Pb2 -0.00022 0.00028 0.00138
Pb3 0.00027 0.00295 0.00052

Br13 moved by 0.00002 0.00529 0.01404; energy -177021.503401
Mn1 0.00017 -0.00064 -0.00267
Mn2 0.00548 -0.00092 0.00602
Br1 -0.00007 0.00019 -0.00011
Br2 0.00012 0.00084 0.00069
Br3 -0.00147 -0.00156 0.00214
Br4 0.00006 -0.00024 -0.00022
Br5 0.00415 0.00377 0.00469
Br6 -0.00050 0.00002 0.00072
Br7 0.00287 -0.00220 0.00288
Br8 0.00111 0.00186 0.00293
Br9 0.00095 0.00098 -0.00137
Br10 -0.00009 0.00054 0.00131
Br11 0.00027 -0.00011 0.00045
Br12 -0.00040 -0.00070 0.00098
Br13 -0.02135 0.00456 -0.03383
Br14 -0.00106 0.00098 -0.00166
Br15 -0.00029 -0.00511 0.00658
Br16 0.00062 0.00103 0.00025
Br17 0.00029 -0.00008 0.00005
Br18 -0.00039 -0.00031 -0.00046
Br19 0.00043 -0.00071 0.00039
Br20 -0.00005 0.00000 0.00020
Br21 -0.00001 -0.00065 0.00085
Br22 -0.00001 0.00001 0.00034
Br23 -0.00089 0.00043 -0.00203
Br24 0.00019 0.00086 0.00106
Sr1 0.00980 -0.00693 0.01342
Sr2 0.00055 -0.00029 0.00057
Cs1 0.00027 0.00009 0.00134
Cs2 0.00059 -0.00190 -0.00200
Cs3 -0.00208 0.00214 0.00498
Cs4 0.00145 0.00218 0.00116
Cs5 -0.00049 0.00033 -0.00111
Cs6 -0.00018 0.00068 0.00005
Cs7 -0.00009 0.00112 0.00062
Cs8 -0.00031 -0.00101 -0.00188
Hg1 -0.00115 0.00066 -0.00300
Pb1 0.00121 0.00178 -0.00225
Pb2 0.00026 -0.00185 -0.00129
Pb3 0.00002 0.00016 -0.00082

Br13 moved by -0.00002 -0.00529 -0.01404; energy -177021.503420
Mn1 0.00009 0.00197 0.00088
Mn2 -0.00574 0.00207 -0.00567
Br1 -0.00043 0.00117 -0.00155
Br2 0.00012 -0.00096 -0.00139
Br3 0.00052 0.00153 -0.00127
Br4 0.00024 -0.00071 0.00008
Br5 -0.00371 -0.00480 -0.00537
Br6 0.00013 -0.00014 -0.00128
Br7 -0.00023 0.00027 -0.00032
Br8 -0.00117 -0.00101 -0.00257
Br9 -0.00019 0.00077 0.00306
Br10 -0.00084 0.00012 -0.00078
Br11 0.00036 -0.00047 -0.00079
Br12 -0.00065 -0.00127 0.00049
Br13 0.02092 -0.00426 0.03212
Br14 0.00181 -0.00176 0.00111
Br15 -0.00030 0.00350 -0.00547
Br16 0.00081 0.00031 -0.00024
Br17 0.00030 0.00064 0.00007
Br18 -0.00044 -0.00085 -0.00011
Br19 0.00036 0.00036 0.00040
Br20 0.00003 0.00043 0.00082
Br21 0.00094 0.00035 -0.00064
Br22 0.00026 -0.00058 0.00091
Br23 0.00032 0.00002 0.00050
Br24 0.00019 -0.00017 0.00099
Sr1 -0.01043 0.00653 -0.01157
Sr2 0.00044 0.00028 -0.00071
Cs1 0.00043 0.00018 -0.00078
Cs2 -0.00110 -0.00092 0.00091
Cs3 0.00210 -0.00171 -0.00386
Cs4 -0.00143 -0.00214 -0.00141
Cs5 -0.00029 0.00044 0.00045
Cs6 0.00003 0.00006 -0.00035
Cs7 -0.00005 0.00080 0.00098
Cs8 -0.00026 -0.00116 -0.00054
Hg1 -0.00129 -0.00103 0.00089
Pb1 -0.00143 -0.00090 0.00049
Pb2 -0.00043 0.00215 0.00284
Pb3 0.00001 0.00088 -0.00134

Br14 moved by 0.01500 -0.00001 0.00001; energy -177021.503544
Mn1 -0.00021 0.00063 -0.00094
Mn2 0.00201 0.00160 0.00064
Br1 -0.00002 0.00058 -0.00064
Br2 0.00013 -0.00011 -0.00036
Br3 -0.00052 -0.00006 0.00049
Br4 0.00011 -0.00046 -0.00008
Br5 0.00004 -0.00052 -0.00034
Br6 -0.00020 -0.00011 -0.00024
Br7 0.00137 -0.00093 0.00122
Br8 0.00010 0.00041 0.00022
Br9 0.00170 0.00477 -0.00002
Br10 -0.00048 0.00034 0.00027
Br11 0.00048 -0.00025 -0.00012
Br12 -0.00054 -0.00151 0.00050
Br13 0.00204 -0.00390 -0.00069
Br14 -0.01197 -0.00066 -0.00084
Br15 0.00028 -0.00162 -0.00207
Br16 0.00072 0.00115 0.00058
Br17 0.00035 0.00034 0.00008
Br18 -0.00034 0.00044 0.00044
Br19 0.00357 0.00131 0.00422
Br20 0.00021 0.00014 0.00035
Br21 0.00049 -0.00013 0.00007
Br22 0.00018 -0.00155 0.00020
Br23 -0.00005 0.00015 -0.00076
Br24 0.00020 0.00036 0.00103
Sr1 -0.00119 -0.00020 0.00072
Sr2 0.00003 -0.00011 0.00008
Cs1 0.00055 0.00011 0.00027
Cs2 0.00021 -0.00133 -0.00051
Cs3 -0.00013 0.00009 0.00054
Cs4 0.00150 0.00009 -0.00004
Cs5 -0.00023 0.00037 -0.00034
Cs6 0.00045 0.00020 0.00005
Cs7 -0.00016 0.00095 0.00071
Cs8 -0.00029 -0.00107 -0.00120
Hg1 -0.00123 -0.00018 -0.00112
Pb1 -0.00137 0.00098 -0.00126
Pb2 -0.00006 0.00017 0.00075
Pb3 0.00225 -0.00048 -0.00186

Br14 moved by -0.01500 0.00001 -0.00001; energy -177021.503532
Mn1 0.00047 0.00069 -0.00084
Mn2 -0.00245 -0.00043 -0.00031
Br1 -0.00048 0.00078 -0.00102
Br2 0.00012 -0.00001 -0.00034
Br3 -0.00043 0.00002 0.00038
Br4 0.00020 -0.00050 -0.00004
Br5 0.00031 -0.00057 -0.00042
Br6 -0.00018 -0.00002 -0.00032
Br7 0.00128 -0.00100 0.00135
Br8 -0.00013 0.00046 0.00017
Br9 -0.00091 -0.00298 0.00168
Br10 -0.00045 0.00032 0.00027
Br11 0.00015 -0.00034 -0.00023
Br12 -0.00051 -0.00047 0.00096
Br13 -0.00280 0.00453 -0.00078
Br14 0.01280 -0.00028 0.00022
Br15 -0.00087 0.00009 0.00311
Br16 0.00072 0.00019 -0.00058
Br17 0.00025 0.00023 0.00005
Br18 -0.00049 -0.00163 -0.00102
Br19 -0.00275 -0.00163 -0.00336
Br20 -0.00023 0.00029 0.00068
Br21 0.00043 -0.00017 0.00013
Br22 0.00005 0.00097 0.00105
Br23 -0.00052 0.00032 -0.00077
Br24 0.00017 0.00033 0.00103
Sr1 0.00087 -0.00049 0.00133
Sr2 0.00096 0.00010 -0.00024
Cs1 0.00015 0.00016 0.00029
Cs2 -0.00072 -0.00149 -0.00057
Cs3 0.00031 0.00020 0.00030
Cs4 -0.00147 0.00001 -0.00024
Cs5 -0.00055 0.00040 -0.00032
Cs6 -0.00061 0.00054 -0.00037
Cs7 0.00003 0.00098 0.00088
Cs8 -0.00028 -0.00110 -0.00122
Hg1 -0.00122 -0.00019 -0.00099
Pb1 0.00113 -0.00010 -0.00052
Pb2 -0.00012 0.00015 0.00079
Pb3 -0.00225 0.00164 -0.00018

Br14 moved by 0.00006 0.01500 0.00001; energy -177021.503259
Mn1 -0.00019 0.00207 -0.00269
Mn2 -0.00002 0.01055 0.00359
Br1 0.00150 -0.00013 0.00115
Br2 0.00014 0.00014 -0.00053
Br3 0.00060 0.00145 -0.00069
Br4 -0.00013 0.00023 -0.00059
Br5 0.00026 0.00164 0.00126
Br6 -0.00032 -0.00026 0.00022
Br7 -0.00003 0.00072 0.00000
Br8 0.00011 -0.00076 -0.00080
Br9 0.00653 0.01042 -0.00304
Br10 -0.00025 0.00010 0.00058
Br11 0.00024 0.00017 0.00095
Br12 -0.00290 -0.00303 0.00241
Br13 -0.00734 0.00783 -0.00209
Br14 0.00006 -0.04928 -0.02165
Br15 -0.00420 -0.00164 0.00690
Br16 0.00245 -0.00139 0.00174
Br17 0.00034 0.01133 0.00760
Br18 0.00203 0.00110 -0.00100
Br19 0.00593 -0.00086 0.00579
Br20 -0.00002 -0.00082 -0.00019
Br21 -0.00113 -0.00098 0.00181
Br22 -0.00193 0.00320 -0.00082
Br23 -0.00033 0.00231 -0.00064
Br24 0.00040 0.00095 0.00065
Sr1 -0.00092 -0.00264 0.00474
Sr2 0.00124 -0.00176 0.00180
Cs1 0.00036 -0.00196 0.00076
Cs2 -0.00009 -0.00100 0.00111
Cs3 0.00018 -0.00085 -0.00055
Cs4 -0.00005 0.00302 0.00082
Cs5 -0.00046 0.00049 -0.00183
Cs6 -0.00033 0.00272 -0.00118
Cs7 -0.00008 0.00043 0.00017
Cs8 -0.00028 -0.00128 -0.00115
Hg1 -0.00118 -0.00408 -0.00383
Pb1 0.00053 0.00419 -0.00450
Pb2 -0.00002 -0.00150 0.00006
Pb3 -0.00068 0.00915 0.00366

Br14 moved by -0.00006 -0.01500 -0.00001; energy -177021.503275
Mn1 0.00045 -0.00074 0.00091
Mn2 -0.00032 -0.00800 -0.00237
Br1 -0.00201 0.00149 -0.00284
Br2 0.00010 -0.00026 -0.00016
Br3 -0.00156 -0.00151 0.00157
Br4 0.00044 -0.00117 0.00046
Br5 0.00009 -0.00274 -0.00202
Br6 -0.00006 0.00013 -0.00077
Br7 0.00269 -0.00266 0.00258
Br8 -0.00015 0.00161 0.00120
Br9 -0.00558 -0.00845 0.00462
Br10 -0.00068 0.00056 -0.00003
Br11 0.00039 -0.00075 -0.00129
Br12 0.00188 0.00109 -0.00093
Br13 0.00645 -0.00712 0.00060
Br14 0.00056 0.04777 0.02090
Br15 0.00359 0.00007 -0.00586
Br16 -0.00103 0.00276 -0.00172
Br17 0.00025 -0.01088 -0.00755
Br18 -0.00289 -0.00229 0.00043
Br19 -0.00512 0.00047 -0.00499
Br20 0.00000 0.00126 0.00120
Br21 0.00207 0.00070 -0.00162
Br22 0.00222 -0.00386 0.00207
Br23 -0.00024 -0.00182 -0.00088
Br24 -0.00003 -0.00026 0.00141
Sr1 0.00059 0.00197 -0.00268
Sr2 -0.00026 0.00173 -0.00197
Cs1 0.00034 0.00222 -0.00021
Cs2 -0.00043 -0.00179 -0.00221
Cs3 0.00001 0.00114 0.00138
Cs4 0.00011 -0.00291 -0.00107
Cs5 -0.00031 0.00028 0.00118
Cs6 0.00019 -0.00203 0.00098
Cs7 -0.00006 0.00149 0.00143
Cs8 -0.00029 -0.00089 -0.00127
Hg1 -0.00126 0.00375 0.00176
Pb1 -0.00076 -0.00332 0.00275
Pb2 -0.00016 0.00182 0.00149
Pb3 0.00074 -0.00884 -0.00647

Br14 moved by 0.00002 0.00529 0.01404; energy -177021.503296
Mn1 -0.00043 0.00180 -0.00366
Mn2 -0.00019 0.00615 0.00502
Br1 0.00172 -0.00031 0.00179
Br2 0.00013 -0.00039 -0.00002
Br3 0.00042 0.00104 -0.00031
Br4 -0.00006 -0.00038 -0.00045
Br5 0.00028 0.00158 0.00090
Br6 -0.00047 -0.00035 0.00059
Br7 0.00011 0.00037 0.00044
Br8 0.00009 -0.00061 -0.00046
Br9 0.00322 0.00425 -0.00264
Br10 -0.00013 0.00011 0.00102
Br11 0.00023 0.00091 0.00176
Br12 -0.00289 -0.00229 0.00271
Br13 -0.00474 0.00450 -0.00321
Br14 -0.00024 -0.03741 -0.03320
Br15 -0.00616 0.00043 0.01062
Br16 0.00265 -0.00040 0.00269
Br17 0.00033 0.01220 0.00836
Br18 0.00235 0.00069 -0.00207
Br19 0.00801 0.00096 0.00734
Br20 -0.00011 -0.00080 -0.00004
Br21 -0.00138 -0.00112 0.00263
Br22 -0.00163 0.00132 -0.00227
Br23 -0.00035 0.00142 -0.00094
Br24 0.00027 0.00065 0.00080
Sr1 -0.00041 -0.00162 0.00390
Sr2 0.00102 -0.00075 0.00204
Cs1 0.00032 -0.00127 0.00097
Cs2 -0.00008 -0.00008 -0.00066
Cs3 0.00019 -0.00104 -0.00022
Cs4 0.00000 0.00197 0.00237
Cs5 -0.00049 0.00013 -0.00236
Cs6 -0.00012 0.00082 0.00178
Cs7 -0.00009 0.00034 0.00010
Cs8 -0.00029 -0.00101 -0.00155
Hg1 -0.00118 -0.00377 -0.00506
Pb1 0.00102 0.00413 -0.00604
Pb2 -0.00004 -0.00079 -0.00056
Pb3 -0.00088 0.00862 0.00787

Br14 moved by -0.00002 -0.00529 -0.01404; energy -177021.503309
Mn1 0.00070 -0.00049 0.00187
Mn2 -0.00016 -0.00377 -0.00407
Br1 -0.00224 0.00168 -0.00348
Br2 0.00011 0.00026 -0.00068
Br3 -0.00139 -0.00111 0.00121
Br4 0.00037 -0.00057 0.00032
Br5 0.00007 -0.00268 -0.00167
Br6 0.00010 0.00022 -0.00115
Br7 0.00256 -0.00233 0.00215
Br8 -0.00012 0.00148 0.00086
Br9 -0.00244 -0.00255 0.00429
Br10 -0.00080 0.00055 -0.00048
Br11 0.00040 -0.00149 -0.00211
Br12 0.00187 0.00033 -0.00125
Br13 0.00400 -0.00396 0.00170
Br14 0.00091 0.03659 0.03255
Br15 0.00545 -0.00191 -0.00938
Br16 -0.00124 0.00175 -0.00271
Br17 0.00026 -0.01182 -0.00835
Br18 -0.00321 -0.00185 0.00154
Br19 -0.00710 -0.00128 -0.00647
Br20 0.00010 0.00123 0.00104
Br21 0.00232 0.00083 -0.00244
Br22 0.00188 -0.00186 0.00357
Br23 -0.00022 -0.00095 -0.00059
Br24 0.00010 0.00003 0.00126
Sr1 0.00009 0.00096 -0.00189
Sr2 -0.00003 0.00072 -0.00219
Cs1 0.00037 0.00155 -0.00043
Cs2 -0.00044 -0.00272 -0.00046
Cs3 0.00000 0.00132 0.00107
Cs4 0.00006 -0.00187 -0.00263
Cs5 -0.00029 0.00064 0.00171
Cs6 -0.00003 -0.00015 -0.00196
Cs7 -0.00005 0.00158 0.00149
Cs8 -0.00028 -0.00115 -0.00087
Hg1 -0.00127 0.00347 0.00299
Pb1 -0.00124 -0.00322 0.00430
Pb2 -0.00014 0.00111 0.00212
Pb3 0.00095 -0.00855 -0.01077

Br15 moved by 0.01500 -0.00001 0.00001; energy -177021.503282
Mn1 0.00008 0.00170 -0.00014
Mn2 0.00448 0.00482 -0.00767
Br1 -0.00003 0.00116 -0.00138
Br2 0.00024 0.00223 0.00090
Br3 -0.00050 0.00014 0.00016
Br4 -0.00011 -0.00030 -0.00004
Br5 0.00176 0.00673 0.00074
Br6 -0.00047 -0.00022 -0.00008
Br7 0.00069 -0.00020 0.00017
Br8 -0.00002 0.00045 -0.00005
Br9 0.00094 0.00118 0.00029
Br10 -0.00012 0.00023 0.00045
Br11 0.00094 -0.00259 -0.00232
Br12 -0.00018 -0.00106 0.00036
Br13 -0.00211 0.00024 -0.00068
Br14 0.00094 -0.00429 -0.00501
Br15 -0.04617 -0.01805 0.02429
Br16 0.00033 0.00069 -0.00026
Br17 0.00043 -0.00184 -0.00165
Br18 -0.00059 -0.00073 -0.00024
Br19 0.01646 -0.00232 0.00271
Br20 0.00016 0.00241 0.00222
Br21 0.00957 0.00512 -0.00718
Br22 0.00031 -0.00038 0.00063
Br23 -0.00029 0.00052 -0.00083
Br24 0.00044 0.00062 0.00112
Sr1 -0.00012 -0.00113 0.00215
Sr2 0.00046 -0.00083 -0.00050
Cs1 0.00036 -0.00020 0.00081
Cs2 -0.00025 -0.00163 -0.00014
Cs3 0.00026 0.00006 -0.00002
Cs4 -0.00023 0.00036 -0.00042
Cs5 0.00094 0.00192 0.00209
Cs6 0.00082 -0.00106 -0.00102
Cs7 0.00002 0.00117 0.00146
Cs8 -0.00023 -0.00168 -0.00119
Hg1 -0.00308 -0.00221 0.00194
Pb1 0.01376 0.00821 -0.01082
Pb2 0.00003 -0.00207 -0.00144
Pb3 0.00009 0.00281 0.00059

Br15 moved by -0.01500 0.00001 -0.00001; energy -177021.503288
Mn1 0.00019 -0.00039 -0.00165
Mn2 -0.00455 -0.00325 0.00740
Br1 -0.00046 0.00021 -0.00029
Br2 0.00000 -0.00239 -0.00161
Br3 -0.00045 -0.00019 0.00072
Br4 0.00041 -0.00065 -0.00009
Br5 -0.00144 -0.00782 -0.00150
Br6 0.00010 0.00009 -0.00048
Br7 0.00198 -0.00175 0.00242
Br8 -0.00002 0.00041 0.00045
Br9 -0.00013 0.00058 0.00137
Br10 -0.00081 0.00043 0.00008
Br11 -0.00031 0.00205 0.00201
Br12 -0.00087 -0.00090 0.00111
Br13 0.00141 0.00029 -0.00073
Br14 -0.00021 0.00350 0.00445
Br15 0.04612 0.01675 -0.02339
Br16 0.00110 0.00065 0.00026
Br17 0.00016 0.00242 0.00179
Br18 -0.00024 -0.00043 -0.00033
Br19 -0.01540 0.00198 -0.00199
Br20 -0.00017 -0.00201 -0.00122
Br21 -0.00879 -0.00551 0.00751
Br22 -0.00007 -0.00019 0.00063
Br23 -0.00028 -0.00005 -0.00069
Br24 -0.00007 0.00006 0.00094
Sr1 -0.00021 0.00046 -0.00013
Sr2 0.00054 0.00082 0.00036
Cs1 0.00034 0.00047 -0.00026
Cs2 -0.00026 -0.00118 -0.00094
Cs3 -0.00011 0.00027 0.00086
Cs4 0.00028 -0.00027 0.00017
Cs5 -0.00170 -0.00113 -0.00266
Cs6 -0.00096 0.00173 0.00073
Cs7 -0.00016 0.00075 0.00013
Cs8 -0.00034 -0.00049 -0.00124
Hg1 0.00067 0.00188 -0.00410
Pb1 -0.01502 -0.00784 0.00966
Pb2 -0.00021 0.00241 0.00300
Pb3 -0.00006 -0.00179 -0.00275

Br15 moved by 0.00006 0.01500 0.00001; energy -177021.503422
Mn1 0.00002 0.00125 -0.00107
Mn2 0.00391 0.00581 -0.00697
Br1 0.00058 0.00183 -0.00266
Br2 0.00018 0.00186 0.00041
Br3 -0.00032 0.00038 -0.00013
Br4 -0.00002 0.00044 -0.00018
Br5 0.00414 0.00916 -0.00012
Br6 -0.00035 -0.00002 0.00011
Br7 0.00084 -0.00035 0.00044
Br8 -0.00006 0.00032 -0.00004
Br9 0.00069 0.00082 0.00048
Br10 -0.00034 0.00034 0.00049
Br11 -0.00056 -0.00202 -0.00008
Br12 -0.00064 -0.00113 0.00101
Br13 -0.00273 0.00236 -0.00614
Br14 -0.00048 -0.00125 0.00127
Br15 -0.01800 -0.02697 0.01583
Br16 0.00078 0.00051 0.00019
Br17 0.00034 -0.00050 -0.00062
Br18 -0.00045 -0.00055 -0.00019
Br19 0.00352 -0.00279 0.00248
Br20 0.00111 0.00189 0.00089
Br21 0.00456 0.00242 -0.00373
Br22 0.00016 -0.00006 0.00102
Br23 -0.00031 0.00085 -0.00087
Br24 0.00045 0.00130 0.00103
Sr1 0.00037 -0.00126 0.00243
Sr2 0.00055 -0.00157 -0.00048
Cs1 0.00031 -0.00050 0.00085
Cs2 -0.00031 -0.00143 -0.00033
Cs3 0.00039 -0.00015 0.00005
Cs4 -0.00007 0.00075 -0.00057
Cs5 0.00062 0.00184 0.00148
Cs6 -0.00202 0.00487 -0.00035
Cs7 -0.00006 0.00118 0.00118
Cs8 -0.00028 -0.00179 -0.00107
Hg1 -0.00195 -0.00186 0.00096
Pb1 0.00532 0.00577 -0.00456
Pb2 0.00012 -0.00286 -0.00121
Pb3 -0.00003 0.00110 -0.00123

Br15 moved by -0.00006 -0.01500 -0.00001; energy -177021.503445
Mn1 0.00024 0.00008 -0.00072
Mn2 -0.00414 -0.00458 0.00710
Br1 -0.00110 -0.00049 0.00103
Br2 0.00006 -0.00198 -0.00110
Br3 -0.00063 -0.00042 0.00101
Br4 0.00033 -0.00139 0.00006
Br5 -0.00368 -0.01004 -0.00067
Br6 -0.00003 -0.00011 -0.00067
Br7 0.00181 -0.00158 0.00213
Br8 0.00003 0.00054 0.00044
Br9 0.00013 0.00094 0.00118
Br10 -0.00058 0.00032 0.00006
Br11 0.00120 0.00144 -0.00028
Br12 -0.00040 -0.00084 0.00046
Br13 0.00197 -0.00180 0.00461
Br14 0.00124 0.00048 -0.00183
Br15 0.01718 0.02556 -0.01457
Br16 0.00065 0.00084 -0.00019
Br17 0.00025 0.00106 0.00074
Br18 -0.00038 -0.00062 -0.00038
Br19 -0.00277 0.00243 -0.00168
Br20 -0.00117 -0.00149 0.00014
Br21 -0.00364 -0.00272 0.00395
Br22 0.00008 -0.00050 0.00022
Br23 -0.00026 -0.00038 -0.00066
Br24 -0.00008 -0.00062 0.00103
Sr1 -0.00069 0.00058 -0.00039
Sr2 0.00043 0.00155 0.00034
Cs1 0.00039 0.00077 -0.00029
Cs2 -0.00020 -0.00138 -0.00075
Cs3 -0.00025 0.00050 0.00078
Cs4 0.00013 -0.00065 0.00031
Cs5 -0.00138 -0.00109 -0.00212
Cs6 0.00201 -0.00444 0.00003
Cs7 -0.00008 0.00074 0.00042
Cs8 -0.00029 -0.00038 -0.00136
Hg1 -0.00050 0.00149 -0.00308
Pb1 -0.00564 -0.00488 0.00286
Pb2 -0.00030 0.00318 0.00274
Pb3 0.00006 -0.00007 -0.00091

Br15 moved by 0.00002 0.00529 0.01404; energy -177021.503384
Mn1 0.00004 -0.00053 -0.00210
Mn2 -0.00721 -0.00471 0.01334
Br1 -0.00111 -0.00078 0.00055
Br2 0.00008 -0.00113 -0.00091
Br3 -0.00063 -0.00040 0.00102
Br4 0.00007 -0.00032 -0.00033
Br5 0.00053 -0.00155 -0.00259
Br6 -0.00003 0.00022 -0.00032
Br7 0.00179 -0.00156 0.00216
Br8 0.00003 0.00073 0.00083
Br9 0.00006 0.00056 0.00110
Br10 -0.00057 0.00092 0.00022
Br11 -0.00126 0.00063 0.00186
Br12 -0.00091 -0.00081 0.00182
Br13 0.00260 -0.00398 0.00524
Br14 -0.00231 0.00522 0.00791
Br15 0.01549 0.00390 -0.03691
Br16 0.00095 0.00080 0.00087
Br17 0.00021 0.00178 0.00177
Br18 -0.00029 -0.00034 -0.00018
Br19 -0.00405 0.00096 -0.00279
Br20 0.00112 -0.00006 -0.00120
Br21 -0.00346 -0.00289 0.00361
Br22 0.00005 -0.00012 0.00069
Br23 -0.00020 -0.00016 -0.00083
Br24 0.00029 0.00049 0.00078
Sr1 -0.00078 0.00069 -0.00061
Sr2 0.00063 -0.00003 0.00024
Cs1 0.00043 0.00047 0.00011
Cs2 -0.00020 -0.00138 -0.00127
Cs3 0.00015 0.00021 0.00157
Cs4 -0.00055 -0.00063 -0.00113
Cs5 0.00278 0.00225 0.00644
Cs6 -0.00085 0.00211 0.00109
Cs7 -0.00011 0.00099 0.00003
Cs8 -0.00028 -0.00075 -0.00121
Hg1 -0.00047 0.00114 -0.00325
Pb1 -0.00179 -0.00020 0.00419
Pb2 -0.00015 0.00044 0.00211
Pb3 -0.00011 -0.00221 -0.00394

Br15 moved by -0.00002 -0.00529 -0.01404; energy -177021.503377
Mn1 0.00023 0.00184 0.00031
Mn2 0.00729 0.00640 -0.01342
Br1 0.00060 0.00211 -0.00220
Br2 0.00017 0.00101 0.00021
Br3 -0.00032 0.00035 -0.00015
Br4 0.00023 -0.00064 0.00020
Br5 -0.00019 0.00041 0.00183
Br6 -0.00034 -0.00035 -0.00024
Br7 0.00086 -0.00038 0.00041
Br8 -0.00006 0.00013 -0.00043
Br9 0.00075 0.00121 0.00057
Br10 -0.00037 -0.00025 0.00031
Br11 0.00183 -0.00121 -0.00216
Br12 -0.00014 -0.00116 -0.00035
Br13 -0.00338 0.00462 -0.00680
Br14 0.00315 -0.00613 -0.00868
Br15 -0.01679 -0.00590 0.03821
Br16 0.00047 0.00055 -0.00086
Br17 0.00038 -0.00125 -0.00166
Br18 -0.00054 -0.00083 -0.00039
Br19 0.00483 -0.00131 0.00362
Br20 -0.00113 0.00049 0.00222
Br21 0.00443 0.00262 -0.00343
Br22 0.00019 -0.00045 0.00057
Br23 -0.00037 0.00063 -0.00069
Br24 0.00009 0.00019 0.00128
Sr1 0.00046 -0.00138 0.00266
Sr2 0.00036 0.00001 -0.00040
Cs1 0.00027 -0.00021 0.00044
Cs2 -0.00031 -0.00144 0.00020
Cs3 0.00003 0.00008 -0.00072
Cs4 0.00061 0.00072 0.00087
Cs5 -0.00335 -0.00136 -0.00673
Cs6 0.00072 -0.00140 -0.00139
Cs7 -0.00003 0.00094 0.00157
Cs8 -0.00029 -0.00142 -0.00122
Hg1 -0.00198 -0.00150 0.00116
Pb1 0.00155 0.00107 -0.00594
Pb2 -0.00003 -0.00013 -0.00055
Pb3 0.00014 0.00329 0.00180

Br16 moved by 0.01500 -0.00001 0.00001; energy -177021.503283
Mn1 0.01549 -0.00609 0.00891
Mn2 -0.00034 -0.00044 -0.00043
Br1 -0.00076 0.00081 -0.00124
Br2 0.00006 -0.00029 -0.00046
Br3 -0.00090 -0.00036 0.00047
Br4 0.00050 -0.00106 0.00081
Br5 0.00016 -0.00035 -0.00010
Br6 -0.00233 -0.00305 0.00413
Br7 0.00186 -0.00151 0.00138
Br8 0.00334 -0.00688 -0.00184
Br9 0.00077 0.00097 0.00063
Br10 0.00076 0.00019 0.00060
Br11 0.00295 0.00477 0.00610
Br12 0.01439 0.00244 -0.00396
Br13 -0.00068 0.00045 -0.00091
Br14 0.00038 0.00134 0.00113
Br15 -0.00069 -0.00070 0.00075
Br16 -0.04691 0.01551 -0.02295
Br17 0.00046 -0.00203 -0.00139
Br18 -0.00079 0.00052 -0.00169
Br19 0.00074 -0.00009 0.00069
Br20 0.00012 0.00139 0.00146
Br21 0.00087 -0.00003 -0.00013
Br22 0.00553 -0.00525 0.00780
Br23 -0.00012 -0.00037 -0.00094
Br24 -0.00037 -0.00030 0.00190
Sr1 -0.00005 0.00114 0.00220
Sr2 -0.00136 0.00057 -0.00126
Cs1 0.00057 0.00080 0.00025
Cs2 0.00192 0.00265 0.00004
Cs3 -0.00001 0.00017 -0.00019
Cs4 -0.00023 -0.00025 0.00085
Cs5 0.00158 -0.00157 -0.00283
Cs6 0.00012 0.00018 -0.00081
Cs7 -0.00031 0.00018 0.00129
Cs8 -0.00036 -0.00050 -0.00142
Hg1 -0.00127 0.00092 -0.00022
Pb1 0.00011 -0.00199 -0.00250
Pb2 0.00133 0.00124 -0.00079
Pb3 0.00348 -0.00314 0.00470

Br16 moved by -0.01500 0.00001 -0.00001; energy -177021.503255
Mn1 -0.01664 0.00804 -0.01171
Mn2 -0.00007 0.00169 0.00081
Br1 0.00026 0.00055 -0.00043
Br2 0.00018 0.00016 -0.00023
Br3 -0.00005 0.00032 0.00040
Br4 -0.00019 0.00010 -0.00093
Br5 0.00019 -0.00074 -0.00066
Br6 0.00199 0.00291 -0.00466
Br7 0.00079 -0.00043 0.00119
Br8 -0.00340 0.00785 0.00226
Br9 0.00004 0.00079 0.00102
Br10 -0.00167 0.00047 -0.00005
Br11 -0.00233 -0.00540 -0.00652
Br12 -0.01564 -0.00449 0.00553
Br13 -0.00007 0.00012 -0.00058
Br14 0.00037 -0.00214 -0.00171
Br15 0.00008 -0.00084 0.00029
Br16 0.04963 -0.01455 0.02359
Br17 0.00013 0.00258 0.00150
Br18 -0.00007 -0.00168 0.00111
Br19 0.00006 -0.00026 0.00011
Br20 -0.00014 -0.00096 -0.00044
Br21 0.00005 -0.00027 0.00034
Br22 -0.00524 0.00465 -0.00650
Br23 -0.00045 0.00085 -0.00058
Br24 0.00074 0.00098 0.00017
Sr1 -0.00027 -0.00183 -0.00015
Sr2 0.00234 -0.00059 0.00111
Cs1 0.00013 -0.00053 0.00031
Cs2 -0.00241 -0.00535 -0.00111
Cs3 0.00019 0.00011 0.00103
Cs4 0.00026 0.00035 -0.00109
Cs5 -0.00231 0.00228 0.00208
Cs6 -0.00026 0.00056 0.00051
Cs7 0.00016 0.00174 0.00031
Cs8 -0.00021 -0.00167 -0.00100
Hg1 -0.00117 -0.00128 -0.00188
Pb1 -0.00034 0.00288 0.00073
Pb2 -0.00151 -0.00092 0.00233
Pb3 -0.00314 0.00394 -0.00650

Br16 moved by 0.00006 0.01500 0.00001; energy -177021.503413
Mn1 -0.00410 0.00531 -0.00383
Mn2 -0.00011 0.00165 -0.00020
Br1 -0.00015 0.00100 -0.00068
Br2 0.00015 0.00058 -0.00056
Br3 -0.00021 0.00096 0.00028
Br4 -0.00028 0.00018 -0.00102
Br5 0.00019 -0.00077 -0.00053
Br6 0.00019 0.00321 -0.00667
Br7 0.00088 0.00026 0.00106
Br8 -0.00478 0.00743 0.00166
Br9 0.00019 0.00088 0.00162
Br10 -0.00067 0.00000 -0.00035
Br11 0.00188 -0.00082 0.00183
Br12 -0.00179 -0.00330 0.00235
Br13 -0.00013 0.00016 -0.00031
Br14 0.00086 -0.00247 -0.00065
Br15 -0.00029 -0.00093 0.00072
Br16 0.01536 -0.02986 0.01443
Br17 -0.00063 0.00303 0.00060
Br18 0.00029 0.00077 -0.00270
Br19 0.00046 -0.00036 0.00068
Br20 -0.00006 -0.00006 0.00017
Br21 0.00038 0.00010 0.00022
Br22 -0.00306 0.00298 -0.00391
Br23 -0.00035 0.00109 -0.00054
Br24 0.00077 0.00100 0.00009
Sr1 -0.00031 -0.00234 -0.00031
Sr2 0.00132 -0.00108 0.00146
Cs1 0.00024 -0.00071 0.00035
Cs2 0.00363 0.00627 -0.00039
Cs3 0.00020 0.00045 0.00069
Cs4 0.00037 0.00107 -0.00088
Cs5 -0.00200 0.00257 0.00179
Cs6 -0.00017 0.00044 0.00028
Cs7 -0.00078 -0.00026 0.00049
Cs8 -0.00021 -0.00195 -0.00081
Hg1 -0.00120 -0.00228 -0.00149
Pb1 -0.00006 0.00062 -0.00100
Pb2 -0.00136 -0.00089 0.00273
Pb3 -0.00467 0.00608 -0.00667

Br16 moved by -0.00006 -0.01500 -0.00001; energy -177021.503395
Mn1 0.00424 -0.00403 0.00197
Mn2 -0.00030 -0.00040 0.00057
Br1 -0.00035 0.00036 -0.00099
Br2 0.00009 -0.00071 -0.00013
Br3 -0.00074 -0.00100 0.00059
Br4 0.00059 -0.00113 0.00090
Br5 0.00017 -0.00032 -0.00022
Br6 -0.00058 -0.00333 0.00605
Br7 0.00177 -0.00220 0.00150
Br8 0.00463 -0.00645 -0.00125
Br9 0.00062 0.00089 0.00005
Br10 -0.00025 0.00065 0.00089
Br11 -0.00125 0.00028 -0.00216
Br12 0.00081 0.00136 -0.00091
Br13 -0.00062 0.00041 -0.00118
Br14 -0.00010 0.00167 0.00007
Br15 -0.00032 -0.00061 0.00033
Br16 -0.01422 0.03076 -0.01453
Br17 0.00125 -0.00253 -0.00047
Br18 -0.00113 -0.00195 0.00218
Br19 0.00034 0.00000 0.00012
Br20 0.00005 0.00050 0.00086
Br21 0.00055 -0.00039 -0.00001
Br22 0.00332 -0.00357 0.00519
Br23 -0.00022 -0.00062 -0.00099
Br24 -0.00041 -0.00032 0.00197
Sr1 -0.00001 0.00166 0.00235
Sr2 -0.00034 0.00106 -0.00162
Cs1 0.00046 0.00098 0.00020
Cs2 -0.00390 -0.00867 -0.00066
Cs3 -0.00002 -0.00016 0.00014
Cs4 -0.00032 -0.00096 0.00064
Cs5 0.00127 -0.00181 -0.00251
Cs6 0.00002 0.00029 -0.00058
Cs7 0.00064 0.00217 0.00111
Cs8 -0.00036 -0.00022 -0.00161
Hg1 -0.00124 0.00191 -0.00061
Pb1 -0.00016 0.00024 -0.00079
Pb2 0.00117 0.00122 -0.00119
Pb3 0.00486 -0.00506 0.00473

Br16 moved by 0.00002 0.00529 0.01404; energy -177021.503430
Mn1 0.00516 -0.00092 0.00502
Mn2 -0.00033 -0.00043 -0.00137
Br1 -0.00062 0.00107 -0.00121
Br2 0.00006 -0.00022 -0.00056
Br3 -0.00051 0.00006 0.00022
Br4 0.00056 -0.00109 0.00090
Br5 0.00018 -0.00034 0.00020
Br6 -0.00057 -0.00493 0.00521
Br7 0.00135 -0.00080 0.00105
Br8 -0.00155 0.00169 -0.00127
Br9 0.00049 0.00106 0.00098
Br10 -0.00028 -0.00027 0.00030
Br11 0.00455 0.00465 0.00666
Br12 0.00155 -0.00016 -0.00243
Br13 -0.00037 0.00054 -0.00046
Br14 0.00110 0.00048 0.00169
Br15 -0.00054 -0.00065 0.00139
Br16 -0.01587 0.00375 -0.03014
Br17 -0.00022 -0.00070 -0.00194
Br18 -0.00107 -0.00233 0.00127
Br19 0.00077 0.00002 0.00134
Br20 0.00008 0.00146 0.00176
Br21 0.00068 0.00048 -0.00016
Br22 0.00352 -0.00359 0.00555
Br23 -0.00023 -0.00012 -0.00072
Br24 -0.00037 -0.00034 0.00193
Sr1 -0.00015 -0.00053 0.00125
Sr2 -0.00047 0.00071 -0.00178
Cs1 0.00045 0.00057 0.00026
Cs2 0.00147 0.00180 0.00037
Cs3 0.00001 0.00021 -0.00053
Cs4 0.00071 -0.00050 -0.00102
Cs5 -0.00324 0.00278 0.00451
Cs6 0.00004 0.00019 -0.00099
Cs7 -0.00040 0.00044 0.00184
Cs8 -0.00040 -0.00077 -0.00099
Hg1 -0.00127 -0.00002 0.00004
Pb1 0.00013 -0.00238 -0.00320
Pb2 0.00116 0.00153 -0.00104
Pb3 0.00444 -0.00238 0.00608

Br16 moved by -0.00002 -0.00529 -0.01404; energy -177021.503421
Mn1 -0.00510 0.00236 -0.00683
Mn2 -0.00009 0.00167 0.00175
Br1 0.00013 0.00029 -0.00045
Br2 0.00019 0.00009 -0.00013
Br3 -0.00044 -0.00010 0.00066
Br4 -0.00025 0.00014 -0.00102
Br5 0.00017 -0.00074 -0.00095
Br6 0.00018 0.00487 -0.00581
Br7 0.00129 -0.00114 0.00152
Br8 0.00153 -0.00086 0.00164
Br9 0.00033 0.00070 0.00066
Br10 -0.00064 0.00093 0.00025
Br11 -0.00404 -0.00531 -0.00713
Br12 -0.00254 -0.00179 0.00386
Br13 -0.00038 0.00004 -0.00103
Br14 -0.00032 -0.00129 -0.00224
Br15 -0.00007 -0.00089 -0.00035
Br16 0.01715 -0.00216 0.03048
Br17 0.00081 0.00125 0.00205
Br18 0.00024 0.00114 -0.00182
Br19 0.00003 -0.00038 -0.00053
Br20 -0.00009 -0.00103 -0.00074
Br21 0.00025 -0.00078 0.00038
Br22 -0.00325 0.00301 -0.00427
Br23 -0.00034 0.00059 -0.00080
Br24 0.00074 0.00102 0.00013
Sr1 -0.00017 -0.00015 0.00081
Sr2 0.00145 -0.00072 0.00163
Cs1 0.00025 -0.00030 0.00030
Cs2 -0.00196 -0.00457 -0.00147
Cs3 0.00017 0.00007 0.00136
Cs4 -0.00067 0.00060 0.00080
Cs5 0.00266 -0.00218 -0.00544
Cs6 -0.00019 0.00055 0.00068
Cs7 0.00026 0.00148 -0.00024
Cs8 -0.00017 -0.00140 -0.00145
Hg1 -0.00117 -0.00034 -0.00215
Pb1 -0.00037 0.00328 0.00143
Pb2 -0.00135 -0.00121 0.00257
Pb3 -0.00425 0.00326 -0.00812

Br17 moved by 0.01500 -0.00001 0.00001; energy -177021.503549
Mn1 -0.00040 0.00061 -0.00064
Mn2 -0.00022 0.00063 0.00018
Br1 0.00168 0.00122 0.00223
Br2 -0.00007 -0.00007 -0.00036
Br3 0.00059 0.00236 0.00001
Br4 0.00009 -0.00045 -0.00012
Br5 0.00018 -0.00054 -0.00039
Br6 -0.00018 -0.00007 -0.00024
Br7 0.00347 -0.00444 0.00166
Br8 0.00023 0.00047 0.00020
Br9 0.00038 0.00085 0.00090
Br10 -0.00053 0.00036 0.00019
Br11 0.00040 -0.00032 -0.00021
Br12 0.00020 0.00046 0.00098
Br13 -0.00033 0.00027 -0.00074
Br14 0.00043 -0.00036 -0.00027
Br15 -0.00017 -0.00073 0.00042
Br16 0.00088 -0.00027 -0.00019
Br17 -0.01117 0.00159 0.00115
Br18 0.00073 -0.00200 -0.00218
Br19 0.00061 -0.00027 0.00056
Br20 0.00016 0.00017 0.00046
Br21 0.00188 -0.00043 -0.00262
Br22 0.00021 0.00037 0.00153
Br23 -0.00016 0.00028 -0.00072
Br24 0.00022 0.00035 0.00101
Sr1 -0.00097 -0.00024 0.00081
Sr2 0.00001 -0.00025 0.00016
Cs1 0.00093 0.00017 0.00029
Cs2 -0.00005 -0.00141 -0.00055
Cs3 0.00009 0.00015 0.00042
Cs4 -0.00009 0.00014 -0.00020
Cs5 0.00018 0.00045 -0.00042
Cs6 0.00011 0.00036 -0.00017
Cs7 0.00189 0.00091 0.00065
Cs8 -0.00053 -0.00112 -0.00114
Hg1 -0.00128 -0.00041 -0.00136
Pb1 -0.00132 0.00062 -0.00101
Pb2 -0.00005 0.00013 0.00081
Pb3 0.00195 0.00045 -0.00105

Br17 moved by -0.01500 0.00001 -0.00001; energy -177021.503540
Mn1 0.00066 0.00071 -0.00114
Mn2 -0.00019 0.00062 0.00019
Br1 -0.00216 0.00012 -0.00391
Br2 0.00032 -0.00007 -0.00035
Br3 -0.00153 -0.00242 0.00085
Br4 0.00021 -0.00051 -0.00001
Br5 0.00017 -0.00055 -0.00037
Br6 -0.00020 -0.00005 -0.00031
Br7 -0.00083 0.00248 0.00090
Br8 -0.00026 0.00039 0.00020
Br9 0.00044 0.00092 0.00076
Br10 -0.00040 0.00030 0.00035
Br11 0.00023 -0.00026 -0.00014
Br12 -0.00124 -0.00240 0.00049
Br13 -0.00043 0.00030 -0.00074
Br14 0.00033 -0.00045 -0.00032
Br15 -0.00044 -0.00082 0.00063
Br16 0.00055 0.00162 0.00020
Br17 0.01175 -0.00102 -0.00101
Br18 -0.00158 0.00086 0.00165
Br19 0.00019 -0.00009 0.00025
Br20 -0.00018 0.00026 0.00057
Br21 -0.00096 0.00011 0.00282
Br22 0.00003 -0.00094 -0.00027
Br23 -0.00041 0.00019 -0.00080
Br24 0.00015 0.00034 0.00105
Sr1 0.00065 -0.00045 0.00124
Sr2 0.00098 0.00024 -0.00032
Cs1 -0.00023 0.00010 0.00026
Cs2 -0.00046 -0.00141 -0.00053
Cs3 0.00009 0.00014 0.00042
Cs4 0.00015 -0.00004 -0.00005
Cs5 -0.00095 0.00031 -0.00022
Cs6 -0.00027 0.00038 -0.00013
Cs7 -0.00200 0.00101 0.00092
Cs8 -0.00004 -0.00105 -0.00128
Hg1 -0.00117 0.00018 -0.00065
Pb1 0.00109 0.00027 -0.00077
Pb2 -0.00013 0.00019 0.00074
Pb3 -0.00192 0.00050 -0.00117

Br17 moved by 0.00006 0.01500 0.00001; energy -177021.503288
Mn1 0.00069 -0.00136 0.00160
Mn2 -0.00083 -0.00330 -0.00209
Br1 0.00616 -0.00114 0.00616
Br2 0.00016 -0.00142 -0.00104
Br3 0.00469 0.00712 -0.00263
Br4 0.00028 -0.00073 0.00012
Br5 0.00019 -0.00036 -0.00059
Br6 0.00001 0.00063 -0.00086
Br7 -0.00719 0.00745 -0.00193
Br8 -0.00004 0.00316 0.00071
Br9 0.00141 0.00225 -0.00011
Br10 -0.00070 0.00090 -0.00019
Br11 0.00024 -0.00195 -0.00172
Br12 0.00247 0.00146 -0.00094
Br13 -0.00132 0.00161 -0.00162
Br14 0.00043 0.01077 0.00842
Br15 -0.00244 -0.00154 0.00245
Br16 -0.00160 0.00348 -0.00210
Br17 0.00152 -0.04599 -0.02242
Br18 -0.00330 -0.00205 0.00168
Br19 0.00241 -0.00086 0.00253
Br20 0.00006 0.00086 0.00183
Br21 -0.00374 -0.00223 0.00569
Br22 0.00181 -0.00254 0.00303
Br23 -0.00028 -0.00077 -0.00172
Br24 0.00024 0.00033 0.00143
Sr1 -0.00050 -0.00316 0.00468
Sr2 0.00000 0.00144 -0.00182
Cs1 0.00046 0.00173 0.00099
Cs2 -0.00029 -0.00363 -0.00033
Cs3 0.00011 0.00016 0.00068
Cs4 0.00006 -0.00093 -0.00087
Cs5 -0.00040 0.00290 -0.00089
Cs6 -0.00004 0.00026 -0.00199
Cs7 -0.00003 0.00414 0.00188
Cs8 -0.00032 -0.00243 -0.00236
Hg1 -0.00116 0.01158 0.00530
Pb1 0.00022 0.00431 -0.00450
Pb2 -0.00012 -0.00071 0.00086
Pb3 0.00067 0.01057 0.00266

Br17 moved by -0.00006 -0.01500 -0.00001; energy -177021.503278
Mn1 -0.00042 0.00270 -0.00337
Mn2 0.00041 0.00451 0.00243
Br1 -0.00673 0.00256 -0.00788
Br2 0.00008 0.00139 0.00039
Br3 -0.00577 -0.00732 0.00357
Br4 0.00002 -0.00023 -0.00025
Br5 0.00017 -0.00071 -0.00015
Br6 -0.00038 -0.00075 0.00029
Br7 0.01005 -0.00957 0.00458
Br8 0.00001 -0.00231 -0.00032
Br9 -0.00059 -0.00048 0.00176
Br10 -0.00023 -0.00024 0.00072
Br11 0.00039 0.00136 0.00138
Br12 -0.00348 -0.00340 0.00241
Br13 0.00056 -0.00103 0.00014
Br14 0.00032 -0.01144 -0.00889
Br15 0.00182 0.00000 -0.00139
Br16 0.00300 -0.00209 0.00209
Br17 -0.00098 0.04673 0.02268
Br18 0.00246 0.00084 -0.00227
Br19 -0.00160 0.00051 -0.00172
Br20 -0.00008 -0.00044 -0.00081
Br21 0.00469 0.00198 -0.00550
Br22 -0.00157 0.00193 -0.00179
Br23 -0.00029 0.00126 0.00020
Br24 0.00013 0.00036 0.00063
Sr1 0.00019 0.00247 -0.00266
Sr2 0.00099 -0.00147 0.00168
Cs1 0.00023 -0.00154 -0.00036
Cs2 -0.00023 0.00082 -0.00073
Cs3 0.00007 0.00012 0.00016
Cs4 0.00000 0.00104 0.00061
Cs5 -0.00037 -0.00206 0.00012
Cs6 -0.00011 0.00049 0.00168
Cs7 -0.00011 -0.00222 -0.00028
Cs8 -0.00025 0.00026 -0.00005
Hg1 -0.00128 -0.01305 -0.00834
Pb1 -0.00044 -0.00342 0.00272
Pb2 -0.00006 0.00100 0.00067
Pb3 -0.00063 -0.00856 -0.00414

Br17 moved by 0.00002 0.00529 0.01404; energy -177021.503282
Mn1 0.00057 -0.00046 0.00154
Mn2 -0.00084 -0.00270 -0.00300
Br1 0.00822 0.00025 0.00835
Br2 0.00016 -0.00133 -0.00133
Br3 0.00298 0.00425 -0.00284
Br4 0.00043 -0.00076 0.00075
Br5 0.00020 -0.00079 0.00001
Br6 -0.00015 0.00028 -0.00065
Br7 -0.00478 0.00454 -0.00259
Br8 -0.00003 0.00217 0.00035
Br9 0.00127 0.00173 0.00020
Br10 -0.00065 0.00030 -0.00005
Br11 0.00025 -0.00209 -0.00168
Br12 0.00205 0.00031 -0.00183
Br13 -0.00113 0.00122 -0.00124
Br14 0.00041 0.01066 0.00850
Br15 -0.00266 -0.00167 0.00316
Br16 -0.00145 0.00215 -0.00293
Br17 0.00177 -0.03709 -0.03579
Br18 -0.00401 -0.00039 0.00259
Br19 0.00268 -0.00107 0.00305
Br20 0.00011 0.00154 0.00255
Br21 -0.00576 -0.00114 0.00838
Br22 0.00208 -0.00084 0.00441
Br23 -0.00026 -0.00080 -0.00146
Br24 0.00007 0.00019 0.00176
Sr1 -0.00035 -0.00199 0.00413
Sr2 -0.00026 0.00110 -0.00281
Cs1 0.00046 0.00121 0.00164
Cs2 -0.00028 -0.00296 -0.00011
Cs3 0.00012 0.00047 0.00024
Cs4 0.00006 -0.00101 -0.00077
Cs5 -0.00051 0.00058 0.00242
Cs6 -0.00002 -0.00017 -0.00251
Cs7 -0.00003 0.00305 0.00343
Cs8 -0.00032 -0.00258 -0.00193
Hg1 -0.00127 0.01113 0.00678
Pb1 0.00042 0.00454 -0.00594
Pb2 -0.00020 -0.00002 -0.00004
Pb3 0.00065 0.00819 0.00528

Br17 moved by -0.00002 -0.00529 -0.01404; energy -177021.503277
Mn1 -0.00030 0.00178 -0.00334
Mn2 0.00043 0.00389 0.00336
Br1 -0.00892 0.00113 -0.01021
Br2 0.00008 0.00128 0.00070
Br3 -0.00396 -0.00431 0.00375
Br4 -0.00012 -0.00020 -0.00088
Br5 0.00015 -0.00028 -0.00075
Br6 -0.00022 -0.00040 0.00009
Br7 0.00750 -0.00651 0.00524
Br8 0.00000 -0.00131 0.00004
Br9 -0.00045 0.00005 0.00144
Br10 -0.00028 0.00037 0.00059
Br11 0.00038 0.00152 0.00136
Br12 -0.00309 -0.00231 0.00327
Br13 0.00037 -0.00064 -0.00025
Br14 0.00035 -0.01134 -0.00898
Br15 0.00206 0.00014 -0.00211
Br16 0.00287 -0.00083 0.00291
Br17 -0.00115 0.03777 0.03608
Br18 0.00311 -0.00076 -0.00311
Br19 -0.00188 0.00073 -0.00225
Br20 -0.00013 -0.00112 -0.00153
Br21 0.00683 0.00087 -0.00835
Br22 -0.00181 0.00028 -0.00309
Br23 -0.00031 0.00128 -0.00007
Br24 0.00029 0.00049 0.00031
Sr1 0.00003 0.00129 -0.00207
Sr2 0.00124 -0.00110 0.00266
Cs1 0.00024 -0.00099 -0.00101
Cs2 -0.00023 0.00015 -0.00095
Cs3 0.00007 -0.00019 0.00060
Cs4 0.00000 0.00111 0.00053
Cs5 -0.00026 0.00026 -0.00319
Cs6 -0.00013 0.00092 0.00220
Cs7 -0.00011 -0.00113 -0.00184
Cs8 -0.00025 0.00041 -0.00050
Hg1 -0.00116 -0.01276 -0.00959
Pb1 -0.00064 -0.00370 0.00418
Pb2 0.00002 0.00032 0.00156
Pb3 -0.00061 -0.00617 -0.00681

Br18 moved by 0.01500 -0.00001 0.00001; energy -177021.503259
Mn1 -0.00065 -0.00134 0.00198
Mn2 -0.00027 -0.00053 -0.00032
Br1 -0.00075 0.00073 -0.00111
Br2 0.00015 0.00000 -0.00048
Br3 -0.00078 -0.00010 0.00071
Br4 -0.00068 -0.00029 -0.00035
Br5 0.00019 -0.00032 -0.00038
Br6 0.00035 0.00043 -0.00107
Br7 0.00182 -0.00108 0.00159
Br8 0.00003 0.00142 0.00064
Br9 0.00069 0.00122 0.00085
Br10 -0.00102 0.00089 -0.00058
Br11 0.00040 -0.00150 -0.00137
Br12 0.00974 0.00269 -0.00565
Br13 -0.00078 0.00052 -0.00080
Br14 0.00045 0.00207 0.00177
Br15 -0.00048 -0.00080 0.00067
Br16 0.00034 0.00138 -0.00096
Br17 0.00146 -0.00263 -0.00268
Br18 -0.04943 -0.02018 0.02445
Br19 0.00067 -0.00024 0.00043
Br20 0.00012 -0.00173 -0.00170
Br21 0.00087 -0.00018 -0.00018
Br22 0.00859 -0.00201 0.00270
Br23 0.00011 0.00272 -0.00052
Br24 0.00207 0.00165 -0.00103
Sr1 -0.00016 -0.00140 0.00002
Sr2 0.00564 0.00586 -0.00953
Cs1 0.00025 0.00041 -0.00006
Cs2 -0.00024 -0.00199 -0.00045
Cs3 0.00015 -0.00019 0.00076
Cs4 0.00082 -0.00162 -0.00118
Cs5 -0.00034 0.00055 0.00028
Cs6 -0.00021 0.00064 -0.00040
Cs7 0.00094 0.00293 0.00290
Cs8 -0.00023 -0.00118 -0.00086
Hg1 -0.00124 0.00101 -0.00024
Pb1 -0.00003 0.00212 0.00029
Pb2 -0.00082 -0.00083 0.00212
Pb3 0.02223 0.01092 -0.01025

Br18 moved by -0.01500 0.00001 -0.00001; energy -177021.503279
Mn1 0.00090 0.00263 -0.00373
Mn2 -0.00014 0.00177 0.00069
Br1 0.00026 0.00063 -0.00055
Br2 0.00009 -0.00012 -0.00021
Br3 -0.00017 0.00005 0.00017
Br4 0.00097 -0.00065 0.00020
Br5 0.00016 -0.00076 -0.00038
Br6 -0.00072 -0.00055 0.00050
Br7 0.00084 -0.00085 0.00098
Br8 -0.00006 -0.00055 -0.00024
Br9 0.00013 0.00055 0.00080
Br10 0.00008 -0.00022 0.00111
Br11 0.00023 0.00090 0.00101
Br12 -0.01066 -0.00458 0.00699
Br13 0.00003 0.00006 -0.00068
Br14 0.00030 -0.00284 -0.00232
Br15 -0.00013 -0.00074 0.00038
Br16 0.00106 -0.00003 0.00096
Br17 -0.00085 0.00313 0.00275
Br18 0.04710 0.01849 -0.02458
Br19 0.00014 -0.00012 0.00038
Br20 -0.00013 0.00214 0.00270
Br21 0.00006 -0.00012 0.00038
Br22 -0.00837 0.00141 -0.00137
Br23 -0.00067 -0.00223 -0.00101
Br24 -0.00170 -0.00096 0.00308
Sr1 -0.00016 0.00070 0.00202
Sr2 -0.00475 -0.00609 0.00975
Cs1 0.00047 -0.00016 0.00062
Cs2 -0.00027 -0.00083 -0.00063
Cs3 0.00003 0.00048 0.00008
Cs4 -0.00078 0.00179 0.00093
Cs5 -0.00043 0.00023 -0.00093
Cs6 0.00006 0.00010 0.00010
Cs7 -0.00109 -0.00103 -0.00137
Cs8 -0.00034 -0.00099 -0.00156
Hg1 -0.00121 -0.00136 -0.00186
Pb1 -0.00020 -0.00122 -0.00205
Pb2 0.00064 0.00113 -0.00056
Pb3 -0.02071 -0.00919 0.00744

Br18 moved by 0.00006 0.01500 0.00001; energy -177021.503421
Mn1 0.00002 -0.00073 0.00140
Mn2 -0.00013 -0.00086 -0.00050
Br1 -0.00027 0.00057 -0.00060
Br2 0.00013 -0.00009 -0.00051
Br3 -0.00066 0.00016 0.00079
Br4 -0.00115 0.00041 -0.00225
Br5 0.00020 0.00008 -0.00027
Br6 0.00033 0.00048 -0.00116
Br7 0.00157 -0.00082 0.00157
Br8 0.00000 0.00137 0.00019
Br9 0.00061 0.00188 0.00073
Br10 -0.00115 0.00099 -0.00077
Br11 0.00034 -0.00086 -0.00071
Br12 0.00297 0.00106 -0.00310
Br13 -0.00046 0.00111 -0.00077
Br14 0.00143 0.00131 0.00044
Br15 -0.00046 -0.00074 0.00078
Br16 0.00183 0.00204 -0.00239
Br17 -0.00113 -0.00117 0.00078
Br18 -0.01981 -0.02738 0.01533
Br19 0.00052 -0.00001 0.00098
Br20 -0.00045 -0.00081 0.00115
Br21 0.00039 -0.00027 0.00056
Br22 0.00162 -0.00258 0.00224
Br23 0.00104 0.00383 -0.00100
Br24 0.00152 0.00139 -0.00066
Sr1 -0.00021 -0.00254 0.00022
Sr2 0.00717 0.00805 -0.01139
Cs1 0.00126 -0.00129 0.00025
Cs2 -0.00029 -0.00214 -0.00030
Cs3 0.00013 -0.00047 0.00078
Cs4 -0.00276 0.00664 0.00044
Cs5 -0.00040 0.00071 -0.00001
Cs6 -0.00018 0.00098 -0.00056
Cs7 0.00142 0.00337 0.00370
Cs8 -0.00027 -0.00113 -0.00103
Hg1 -0.00134 0.00021 -0.00126
Pb1 -0.00012 0.00114 -0.00135
Pb2 -0.00016 -0.00133 0.00260
Pb3 0.00688 0.00742 -0.00433

Br18 moved by -0.00006 -0.01500 -0.00001; energy -177021.503440
Mn1 0.00026 0.00206 -0.00320
Mn2 -0.00028 0.00211 0.00086
Br1 -0.00022 0.00079 -0.00106
Br2 0.00011 -0.00003 -0.00018
Br3 -0.00029 -0.00021 0.00008
Br4 0.00146 -0.00136 0.00213
Br5 0.00015 -0.00117 -0.00048
Br6 -0.00070 -0.00061 0.00061
Br7 0.00107 -0.00111 0.00100
Br8 -0.00003 -0.00051 0.00020
Br9 0.00021 -0.00012 0.00092
Br10 0.00022 -0.00033 0.00131
Br11 0.00029 0.00028 0.00037
Br12 -0.00405 -0.00304 0.00458
Br13 -0.00029 -0.00054 -0.00072
Br14 -0.00064 -0.00209 -0.00102
Br15 -0.00015 -0.00081 0.00027
Br16 -0.00037 -0.00068 0.00235
Br17 0.00173 0.00173 -0.00067
Br18 0.01925 0.02590 -0.01612
Br19 0.00029 -0.00035 -0.00017
Br20 0.00043 0.00124 -0.00013
Br21 0.00053 -0.00003 -0.00035
Br22 -0.00138 0.00202 -0.00099
Br23 -0.00164 -0.00341 -0.00051
Br24 -0.00115 -0.00071 0.00272
Sr1 -0.00011 0.00186 0.00185
Sr2 -0.00637 -0.00809 0.01156
Cs1 -0.00057 0.00155 0.00031
Cs2 -0.00022 -0.00067 -0.00078
Cs3 0.00006 0.00075 0.00006
Cs4 0.00264 -0.00616 -0.00063
Cs5 -0.00037 0.00006 -0.00065
Cs6 0.00003 -0.00023 0.00027
Cs7 -0.00159 -0.00145 -0.00218
Cs8 -0.00030 -0.00104 -0.00139
Hg1 -0.00110 -0.00058 -0.00085
Pb1 -0.00011 -0.00025 -0.00042
Pb2 -0.00002 0.00164 -0.00106
Pb3 -0.00672 -0.00642 0.00212

Br18 moved by 0.00002 0.00529 0.01404; energy -177021.503375
Mn1 0.00010 0.00186 -0.00255
Mn2 -0.00007 0.00062 0.00026
Br1 -0.00007 0.00080 -0.00003
Br2 0.00011 0.00029 0.00017
Br3 -0.00043 0.00028 0.00039
Br4 0.00148 -0.00209 0.00176
Br5 0.00019 -0.00070 -0.00043
Br6 -0.00064 -0.00054 0.00047
Br7 0.00132 -0.00042 0.00122
Br8 -0.00001 0.00012 0.00001
Br9 0.00048 0.00116 0.00057
Br10 0.00011 -0.00029 0.00117
Br11 0.00031 0.00038 0.00101
Br12 -0.00244 -0.00272 0.00300
Br13 -0.00032 0.00042 -0.00087
Br14 0.00143 -0.00047 -0.00159
Br15 -0.00031 -0.00067 0.00068
Br16 -0.00020 -0.00111 0.00157
Br17 -0.00197 0.00161 0.00245
Br18 0.01601 0.00495 -0.03780
Br19 0.00038 -0.00007 0.00062
Br20 -0.00126 0.00279 0.00461
Br21 0.00020 0.00000 0.00132
Br22 -0.00115 0.00039 -0.00147
Br23 -0.00004 -0.00004 -0.00190
Br24 -0.00125 -0.00083 0.00288
Sr1 -0.00019 -0.00062 0.00177
Sr2 -0.00889 -0.00898 0.01695
Cs1 0.00053 -0.00006 0.00118
Cs2 -0.00022 -0.00116 -0.00050
Cs3 0.00008 0.00037 0.00031
Cs4 -0.00115 0.00290 0.00131
Cs5 -0.00037 0.00050 -0.00105
Cs6 -0.00062 -0.00015 -0.00121
Cs7 0.00346 0.00463 0.00850
Cs8 -0.00031 -0.00121 -0.00185
Hg1 -0.00139 -0.00145 -0.00228
Pb1 -0.00012 -0.00150 -0.00341
Pb2 0.00001 0.00132 -0.00116
Pb3 -0.00278 -0.00031 0.00392

Br18 moved by -0.00002 -0.00529 -0.01404; energy -177021.503388
Mn1 0.00018 -0.00053 0.00074
Mn2 -0.00035 0.00063 0.00012
Br1 -0.00042 0.00056 -0.00163
Br2 0.00013 -0.00042 -0.00087
Br3 -0.00052 -0.00032 0.00048
Br4 -0.00117 0.00113 -0.00188
Br5 0.00016 -0.00039 -0.00033
Br6 0.00026 0.00041 -0.00102
Br7 0.00133 -0.00152 0.00136
Br8 -0.00002 0.00073 0.00039
Br9 0.00033 0.00060 0.00108
Br10 -0.00103 0.00095 -0.00062
Br11 0.00032 -0.00094 -0.00134
Br12 0.00133 0.00073 -0.00148
Br13 -0.00044 0.00015 -0.00062
Br14 -0.00067 -0.00033 0.00100
Br15 -0.00029 -0.00087 0.00036
Br16 0.00165 0.00249 -0.00157
Br17 0.00262 -0.00108 -0.00238
Br18 -0.01617 -0.00555 0.03724
Br19 0.00042 -0.00029 0.00017
Br20 0.00121 -0.00233 -0.00350
Br21 0.00072 -0.00030 -0.00112
Br22 0.00139 -0.00096 0.00270
Br23 -0.00053 0.00053 0.00037
Br24 0.00162 0.00151 -0.00081
Sr1 -0.00013 -0.00006 0.00027
Sr2 0.00953 0.00853 -0.01672
Cs1 0.00017 0.00031 -0.00063
Cs2 -0.00030 -0.00165 -0.00058
Cs3 0.00011 -0.00009 0.00053
Cs4 0.00117 -0.00273 -0.00156
Cs5 -0.00040 0.00027 0.00039
Cs6 0.00047 0.00089 0.00091
Cs7 -0.00383 -0.00294 -0.00733
Cs8 -0.00026 -0.00096 -0.00058
Hg1 -0.00105 0.00110 0.00017
Pb1 -0.00012 0.00236 0.00164
Pb2 -0.00019 -0.00100 0.00270
Pb3 0.00277 0.00136 -0.00604

Br19 moved by 0.01500 -0.00001 0.00001; energy -177021.503291
Mn1 0.00013 -0.00024 -0.00165
Mn2 0.01107 -0.00420 0.00797
Br1 0.00722 -0.00399 0.00553
Br2 0.00037 -0.00238 -0.00157
Br3 -0.00109 -0.00087 0.00167
Br4 0.00042 -0.00081 -0.00012
Br5 0.00269 -0.00808 -0.00290
Br6 0.00009 0.00010 -0.00030
Br7 0.00104 -0.00116 0.00153
Br8 -0.00014 0.00059 0.00053
Br9 -0.00093 -0.00181 0.00549
Br10 -0.00082 0.00058 0.00012
Br11 0.00029 0.00182 0.00107
Br12 -0.00088 -0.00099 0.00100
Br13 0.00086 0.00024 -0.00069
Br14 0.00353 0.00508 0.00567
Br15 0.01549 0.00228 -0.00533
Br16 0.00105 0.00073 0.00038
Br17 0.00051 0.00228 0.00175
Br18 -0.00015 -0.00047 -0.00034
Br19 -0.04552 0.01543 -0.02259
Br20 0.00025 -0.00229 -0.00062
Br21 -0.00024 0.00012 -0.00032
Br22 -0.00012 -0.00018 0.00047
Br23 -0.00040 -0.00013 -0.00087
Br24 -0.00013 0.00017 0.00100
Sr1 0.00115 0.00045 0.00001
Sr2 0.00053 0.00084 0.00052
Cs1 0.00019 0.00066 -0.00013
Cs2 -0.00043 -0.00133 -0.00117
Cs3 0.00206 0.00323 0.00136
Cs4 0.00150 -0.00150 -0.00215
Cs5 -0.00059 0.00014 0.00057
Cs6 -0.00030 -0.00051 0.00061
Cs7 0.00008 0.00086 0.00023
Cs8 -0.00012 -0.00058 -0.00135
Hg1 -0.00386 0.00135 -0.00355
Pb1 0.00473 -0.00581 0.00832
Pb2 0.00016 0.00244 0.00296
Pb3 0.00030 -0.00208 -0.00308

Br19 moved by -0.01500 0.00001 -0.00001; energy -177021.503273
Mn1 0.00014 0.00156 -0.00013
Mn2 -0.01277 0.00602 -0.00845
Br1 -0.00769 0.00534 -0.00717
Br2 -0.00013 0.00224 0.00087
Br3 0.00013 0.00082 -0.00079
Br4 -0.00012 -0.00015 -0.00001
Br5 -0.00234 0.00706 0.00216
Br6 -0.00046 -0.00023 -0.00026
Br7 0.00161 -0.00078 0.00105
Br8 0.00011 0.00027 -0.00013
Br9 0.00178 0.00357 -0.00382
Br10 -0.00011 0.00009 0.00042
Br11 0.00033 -0.00239 -0.00142
Br12 -0.00016 -0.00098 0.00047
Br13 -0.00160 0.00034 -0.00080
Br14 -0.00279 -0.00595 -0.00632
Br15 -0.01638 -0.00389 0.00653
Br16 0.00038 0.00061 -0.00037
Br17 0.00009 -0.00172 -0.00162
Br18 -0.00068 -0.00070 -0.00022
Br19 0.04746 -0.01605 0.02370
Br20 -0.00028 0.00271 0.00163
Br21 0.00112 -0.00043 0.00054
Br22 0.00036 -0.00038 0.00079
Br23 -0.00017 0.00060 -0.00065
Br24 0.00050 0.00051 0.00106
Sr1 -0.00146 -0.00113 0.00203
Sr2 0.00046 -0.00086 -0.00068
Cs1 0.00051 -0.00040 0.00068
Cs2 -0.00009 -0.00148 0.00009
Cs3 -0.00183 -0.00284 -0.00050
Cs4 -0.00142 0.00156 0.00183
Cs5 -0.00020 0.00062 -0.00121
Cs6 0.00012 0.00123 -0.00090
Cs7 -0.00022 0.00106 0.00136
Cs8 -0.00045 -0.00158 -0.00108
Hg1 0.00140 -0.00170 0.00142
Pb1 -0.00453 0.00640 -0.00960
Pb2 -0.00034 -0.00212 -0.00141
Pb3 -0.00028 0.00312 0.00094

Br19 moved by 0.00006 0.01500 0.00001; energy -177021.503435
Mn1 0.00012 0.00151 -0.00115
Mn2 -0.00308 0.00417 -0.00250
Br1 -0.00435 0.00346 -0.00460
Br2 -0.00001 0.00192 0.00055
Br3 -0.00004 0.00064 -0.00049
Br4 -0.00012 0.00055 -0.00017
Br5 -0.00386 0.00708 0.00151
Br6 -0.00028 -0.00005 0.00032
Br7 0.00132 -0.00054 0.00078
Br8 0.00006 0.00021 0.00003
Br9 0.00020 0.00302 -0.00447
Br10 -0.00022 0.00016 0.00064
Br11 0.00089 -0.00244 -0.00051
Br12 -0.00056 -0.00115 0.00094
Br13 -0.00030 0.00011 -0.00125
Br14 0.00186 -0.00103 0.00119
Br15 -0.00236 -0.00335 0.00268
Br16 0.00080 0.00049 0.00029
Br17 0.00021 -0.00040 -0.00063
Br18 -0.00047 -0.00041 -0.00023
Br19 0.01579 -0.02606 0.01215
Br20 -0.00166 0.00326 0.00037
Br21 0.00073 0.00024 -0.00077
Br22 0.00018 0.00002 0.00078
Br23 -0.00023 0.00089 -0.00095
Br24 0.00032 0.00113 0.00097
Sr1 -0.00099 -0.00106 0.00239
Sr2 0.00049 -0.00186 -0.00046
Cs1 0.00043 -0.00061 0.00080
Cs2 -0.00014 -0.00128 -0.00025
Cs3 0.00307 0.00538 0.00091
Cs4 -0.00122 0.00200 0.00174
Cs5 -0.00013 0.00114 -0.00094
Cs6 -0.00057 -0.00038 -0.00031
Cs7 -0.00011 0.00104 0.00115
Cs8 -0.00036 -0.00174 -0.00106
Hg1 -0.00001 -0.00180 0.00070
Pb1 -0.00510 0.00743 -0.00783
Pb2 -0.00033 -0.00257 -0.00121
Pb3 0.00004 0.00090 -0.00113

Br19 moved by -0.00006 -0.01500 -0.00001; energy -177021.503442
Mn1 0.00015 -0.00018 -0.00065
Mn2 0.00256 -0.00295 0.00282
Br1 0.00387 -0.00210 0.00295
Br2 0.00026 -0.00204 -0.00124
Br3 -0.00091 -0.00069 0.00136
Br4 0.00043 -0.00151 0.00004
Br5 0.00411 -0.00803 -0.00225
Br6 -0.00009 -0.00008 -0.00087
Br7 0.00133 -0.00139 0.00179
Br8 -0.00010 0.00065 0.00036
Br9 0.00060 -0.00125 0.00608
Br10 -0.00071 0.00050 -0.00009
Br11 -0.00026 0.00187 0.00016
Br12 -0.00049 -0.00082 0.00053
Br13 -0.00044 0.00046 -0.00024
Br14 -0.00110 0.00026 -0.00175
Br15 0.00182 0.00183 -0.00167
Br16 0.00063 0.00085 -0.00028
Br17 0.00038 0.00096 0.00076
Br18 -0.00036 -0.00075 -0.00034
Br19 -0.01525 0.02539 -0.01146
Br20 0.00170 -0.00291 0.00067
Br21 0.00020 -0.00054 0.00098
Br22 0.00006 -0.00058 0.00047
Br23 -0.00034 -0.00041 -0.00058
Br24 0.00005 -0.00044 0.00109
Sr1 0.00067 0.00039 -0.00035
Sr2 0.00050 0.00184 0.00032
Cs1 0.00027 0.00088 -0.00024
Cs2 -0.00038 -0.00153 -0.00083
Cs3 -0.00269 -0.00481 -0.00001
Cs4 0.00130 -0.00191 -0.00204
Cs5 -0.00065 -0.00037 0.00029
Cs6 0.00040 0.00108 0.00002
Cs7 -0.00003 0.00089 0.00044
Cs8 -0.00021 -0.00043 -0.00137
Hg1 -0.00244 0.00143 -0.00282
Pb1 0.00502 -0.00656 0.00624
Pb2 0.00014 0.00288 0.00274
Pb3 -0.00001 0.00012 -0.00102

Br19 moved by 0.00002 0.00529 0.01404; energy -177021.503442
Mn1 0.00012 -0.00035 -0.00248
Mn2 0.00174 -0.00006 0.00453
Br1 0.00484 -0.00270 0.00379
Br2 0.00026 -0.00141 -0.00093
Br3 -0.00100 -0.00079 0.00155
Br4 0.00005 -0.00027 -0.00035
Br5 -0.00088 -0.00017 -0.00217
Br6 -0.00011 0.00010 -0.00007
Br7 0.00131 -0.00141 0.00192
Br8 -0.00010 0.00054 0.00092
Br9 0.00066 -0.00320 0.00656
Br10 -0.00055 0.00063 0.00050
Br11 0.00097 0.00090 0.00155
Br12 -0.00075 -0.00084 0.00167
Br13 -0.00044 -0.00028 -0.00073
Br14 0.00440 0.00436 0.00519
Br15 0.00120 0.00027 -0.00267
Br16 0.00102 0.00087 0.00094
Br17 0.00041 0.00202 0.00172
Br18 -0.00041 0.00001 -0.00024
Br19 -0.01589 0.00202 -0.02785
Br20 -0.00098 -0.00027 -0.00180
Br21 -0.00005 -0.00096 0.00099
Br22 0.00000 -0.00002 0.00047
Br23 -0.00036 -0.00008 -0.00095
Br24 0.00020 0.00048 0.00082
Sr1 0.00093 0.00096 -0.00034
Sr2 0.00053 -0.00012 0.00060
Cs1 0.00022 0.00056 0.00027
Cs2 -0.00039 -0.00134 -0.00145
Cs3 0.00181 0.00298 0.00175
Cs4 -0.00202 0.00173 0.00401
Cs5 0.00021 -0.00020 -0.00140
Cs6 -0.00034 0.00009 0.00114
Cs7 -0.00001 0.00083 0.00001
Cs8 -0.00022 -0.00068 -0.00132
Hg1 -0.00269 0.00108 -0.00360
Pb1 0.00599 -0.00376 0.00938
Pb2 -0.00003 0.00060 0.00155
Pb3 0.00038 -0.00211 -0.00348

Br19 moved by -0.00002 -0.00529 -0.01404; energy -177021.503431
Mn1 0.00015 0.00166 0.00070
Mn2 -0.00229 0.00138 -0.00418
Br1 -0.00530 0.00405 -0.00543
Br2 -0.00001 0.00126 0.00023
Br3 0.00005 0.00074 -0.00067
Br4 0.00026 -0.00069 0.00023
Br5 0.00125 -0.00096 0.00139
Br6 -0.00026 -0.00022 -0.00050
Br7 0.00133 -0.00052 0.00065
Br8 0.00007 0.00032 -0.00052
Br9 0.00013 0.00503 -0.00497
Br10 -0.00038 0.00004 0.00004
Br11 -0.00032 -0.00148 -0.00187
Br12 -0.00029 -0.00112 -0.00020
Br13 -0.00031 0.00086 -0.00075
Br14 -0.00374 -0.00523 -0.00586
Br15 -0.00173 -0.00179 0.00367
Br16 0.00042 0.00048 -0.00093
Br17 0.00018 -0.00147 -0.00159
Br18 -0.00042 -0.00118 -0.00032
Br19 0.01639 -0.00213 0.02897
Br20 0.00095 0.00071 0.00281
Br21 0.00098 0.00065 -0.00078
Br22 0.00024 -0.00055 0.00079
Br23 -0.00021 0.00055 -0.00057
Br24 0.00017 0.00021 0.00124
Sr1 -0.00125 -0.00164 0.00238
Sr2 0.00046 0.00011 -0.00076
Cs1 0.00048 -0.00029 0.00028
Cs2 -0.00012 -0.00148 0.00037
Cs3 -0.00158 -0.00263 -0.00092
Cs4 0.00224 -0.00177 -0.00455
Cs5 -0.00099 0.00097 0.00076
Cs6 0.00019 0.00064 -0.00145
Cs7 -0.00012 0.00110 0.00158
Cs8 -0.00035 -0.00149 -0.00111
Hg1 0.00024 -0.00143 0.00149
Pb1 -0.00599 0.00443 -0.01098
Pb2 -0.00015 -0.00027 0.00002
Pb3 -0.00036 0.00317 0.00134

Br20 moved by 0.01500 -0.00001 0.00001; energy -177021.503572
Mn1 0.00010 0.00071 -0.00089
Mn2 -0.00077 0.00055 0.00025
Br1 0.00013 0.00128 0.00047
Br2 0.00022 -0.00007 -0.00031
Br3 -0.00050 -0.00008 0.00049
Br4 0.00126 -0.00235 -0.00005
Br5 0.00037 -0.00063 -0.00043
Br6 -0.00019 -0.00007 -0.00029
Br7 0.00130 -0.00094 0.00127
Br8 -0.00001 0.00041 0.00021
Br9 0.00043 0.00091 0.00085
Br10 -0.00028 0.00025 0.00037
Br11 0.00043 -0.00046 -0.00031
Br12 -0.00051 -0.00098 0.00072
Br13 -0.00043 0.00031 -0.00079
Br14 0.00060 -0.00042 -0.00040
Br15 -0.00013 0.00038 0.00130
Br16 0.00084 0.00062 0.00011
Br17 0.00046 0.00034 0.00016
Br18 -0.00029 -0.00102 -0.00144
Br19 0.00067 -0.00185 0.00001
Br20 -0.00782 0.00037 -0.00040
Br21 0.00079 -0.00100 -0.00082
Br22 0.00151 0.00050 0.00232
Br23 -0.00025 0.00036 -0.00068
Br24 0.00052 0.00157 0.00082
Sr1 -0.00010 -0.00035 0.00099
Sr2 0.00112 0.00150 0.00079
Cs1 0.00022 0.00006 0.00036
Cs2 -0.00026 -0.00140 -0.00054
Cs3 0.00026 0.00013 0.00042
Cs4 0.00061 -0.00007 0.00000
Cs5 -0.00052 0.00039 -0.00040
Cs6 0.00148 0.00035 0.00006
Cs7 0.00009 0.00096 0.00081
Cs8 0.00021 -0.00104 -0.00117
Hg1 -0.00171 -0.00018 -0.00112
Pb1 0.00189 -0.00041 -0.00172
Pb2 -0.00094 0.00039 0.00035
Pb3 -0.00081 0.00094 -0.00139

Br20 moved by -0.01500 0.00001 -0.00001; energy -177021.503573
Mn1 0.00017 0.00062 -0.00088
Mn2 0.00035 0.00069 0.00012
Br1 -0.00063 0.00009 -0.00212
Br2 0.00002 -0.00006 -0.00038
Br3 -0.00045 0.00003 0.00038
Br4 -0.00095 0.00137 -0.00008
Br5 -0.00002 -0.00046 -0.00032
Br6 -0.00018 -0.00006 -0.00026
Br7 0.00135 -0.00100 0.00130
Br8 -0.00002 0.00045 0.00018
Br9 0.00039 0.00086 0.00080
Br10 -0.00064 0.00041 0.00017
Br11 0.00019 -0.00018 -0.00008
Br12 -0.00053 -0.00099 0.00074
Br13 -0.00032 0.00026 -0.00069
Br14 0.00016 -0.00039 -0.00019
Br15 -0.00047 -0.00189 -0.00024
Br16 0.00058 0.00073 -0.00011
Br17 0.00013 0.00021 -0.00004
Br18 -0.00054 -0.00015 0.00087
Br19 0.00014 0.00151 0.00080
Br20 0.00768 0.00006 0.00139
Br21 0.00013 0.00071 0.00105
Br22 -0.00128 -0.00109 -0.00110
Br23 -0.00032 0.00013 -0.00084
Br24 -0.00015 -0.00089 0.00124
Sr1 -0.00021 -0.00034 0.00106
Sr2 -0.00011 -0.00135 -0.00084
Cs1 0.00048 0.00020 0.00019
Cs2 -0.00026 -0.00141 -0.00054
Cs3 -0.00008 0.00015 0.00041
Cs4 -0.00055 0.00017 -0.00024
Cs5 -0.00026 0.00038 -0.00026
Cs6 -0.00155 0.00039 -0.00034
Cs7 -0.00023 0.00096 0.00079
Cs8 -0.00078 -0.00113 -0.00126
Hg1 -0.00073 -0.00018 -0.00099
Pb1 -0.00209 0.00114 -0.00017
Pb2 0.00075 -0.00007 0.00119
Pb3 0.00085 0.00010 -0.00074

Br20 moved by 0.00006 0.01500 0.00001; energy -177021.503158
Mn1 0.00033 -0.00314 -0.00291
Mn2 0.00050 -0.00084 0.00239
Br1 0.00134 -0.00109 0.00073
Br2 0.00019 -0.00144 -0.00143
Br3 -0.00068 -0.00018 0.00084
Br4 -0.00333 0.00316 -0.00141
Br5 0.00013 0.00135 -0.00005
Br6 0.00110 0.00141 -0.00142
Br7 0.00160 -0.00122 0.00168
Br8 0.00000 0.00087 0.00012
Br9 0.00061 0.00148 0.00033
Br10 -0.00174 0.00176 -0.00086
Br11 0.00043 0.01080 0.00811
Br12 -0.00166 -0.00138 0.00202
Br13 -0.00065 0.00086 -0.00119
Br14 0.00031 -0.00145 -0.00098
Br15 0.00192 0.00093 -0.00040
Br16 0.00189 0.00038 0.00145
Br17 0.00025 0.00093 0.00124
Br18 -0.00236 -0.00159 0.00284
Br19 -0.00213 0.00295 -0.00129
Br20 0.00018 -0.06321 -0.03618
Br21 -0.00182 -0.00239 0.00189
Br22 0.00289 -0.00112 0.00365
Br23 -0.00014 0.00424 0.00159
Br24 0.00304 0.00438 -0.00097
Sr1 -0.00018 -0.00171 0.00045
Sr2 0.00156 0.02241 0.01229
Cs1 0.00036 -0.00070 -0.00039
Cs2 -0.00025 -0.00155 -0.00039
Cs3 0.00013 -0.00177 0.00101
Cs4 -0.00023 0.00229 -0.00109
Cs5 -0.00040 -0.00005 -0.00092
Cs6 -0.00004 0.00316 0.00075
Cs7 -0.00014 0.00124 -0.00057
Cs8 -0.00015 -0.00096 0.00079
Hg1 -0.00126 0.00140 -0.00273
Pb1 -0.00105 0.01945 0.01047
Pb2 -0.00121 -0.00288 0.00464
Pb3 0.00066 0.00321 -0.00410

Br20 moved by -0.00006 -0.01500 -0.00001; energy -177021.503150
Mn1 -0.00007 0.00444 0.00109
Mn2 -0.00091 0.00211 -0.00201
Br1 -0.00184 0.00243 -0.00241
Br2 0.00006 0.00132 0.00073
Br3 -0.00027 0.00013 0.00003
Br4 0.00367 -0.00414 0.00128
Br5 0.00022 -0.00244 -0.00070
Br6 -0.00147 -0.00153 0.00087
Br7 0.00104 -0.00071 0.00089
Br8 -0.00003 -0.00001 0.00028
Br9 0.00021 0.00028 0.00132
Br10 0.00081 -0.00110 0.00140
Br11 0.00020 -0.01125 -0.00836
Br12 0.00061 -0.00059 -0.00054
Br13 -0.00010 -0.00030 -0.00029
Br14 0.00045 0.00064 0.00040
Br15 -0.00250 -0.00244 0.00146
Br16 -0.00045 0.00096 -0.00143
Br17 0.00034 -0.00038 -0.00112
Br18 0.00152 0.00045 -0.00339
Br19 0.00287 -0.00323 0.00208
Br20 -0.00005 0.06393 0.03727
Br21 0.00273 0.00206 -0.00169
Br22 -0.00265 0.00057 -0.00239
Br23 -0.00043 -0.00381 -0.00315
Br24 -0.00270 -0.00374 0.00305
Sr1 -0.00014 0.00103 0.00161
Sr2 -0.00065 -0.02392 -0.01348
Cs1 0.00034 0.00096 0.00095
Cs2 -0.00026 -0.00126 -0.00069
Cs3 0.00006 0.00206 -0.00016
Cs4 0.00028 -0.00214 0.00075
Cs5 -0.00038 0.00082 0.00026
Cs6 -0.00011 -0.00243 -0.00105
Cs7 0.00000 0.00069 0.00216
Cs8 -0.00042 -0.00123 -0.00319
Hg1 -0.00118 -0.00178 0.00062
Pb1 0.00079 -0.01748 -0.01128
Pb2 0.00104 0.00319 -0.00311
Pb3 -0.00063 -0.00216 0.00193

Br20 moved by 0.00002 0.00529 0.01404; energy -177021.503189
Mn1 0.00036 -0.00277 -0.00381
Mn2 0.00030 -0.00002 0.00245
Br1 0.00219 0.00008 0.00251
Br2 0.00018 -0.00143 -0.00121
Br3 -0.00072 -0.00026 0.00118
Br4 -0.00234 0.00192 -0.00207
Br5 0.00016 0.00035 -0.00050
Br6 0.00078 0.00093 -0.00099
Br7 0.00152 -0.00118 0.00194
Br8 -0.00001 0.00049 0.00076
Br9 0.00057 0.00113 0.00048
Br10 -0.00154 0.00146 -0.00046
Br11 0.00044 0.01093 0.00847
Br12 -0.00181 -0.00140 0.00272
Br13 -0.00074 0.00039 -0.00118
Br14 0.00020 -0.00142 -0.00082
Br15 0.00210 0.00017 -0.00166
Br16 0.00202 0.00025 0.00188
Br17 0.00023 0.00174 0.00205
Br18 -0.00314 -0.00035 0.00461
Br19 -0.00154 0.00076 -0.00246
Br20 -0.00075 -0.05661 -0.04228
Br21 -0.00206 -0.00099 0.00270
Br22 0.00353 -0.00002 0.00400
Br23 -0.00014 0.00391 0.00140
Br24 0.00182 0.00204 -0.00096
Sr1 -0.00016 -0.00106 -0.00009
Sr2 0.00141 0.01884 0.01210
Cs1 0.00036 -0.00072 -0.00025
Cs2 -0.00026 -0.00130 -0.00080
Cs3 0.00011 -0.00115 0.00125
Cs4 -0.00013 0.00112 0.00068
Cs5 -0.00041 -0.00022 -0.00084
Cs6 0.00005 0.00205 0.00231
Cs7 -0.00018 0.00085 -0.00107
Cs8 -0.00020 -0.00006 -0.00096
Hg1 -0.00148 0.00130 -0.00361
Pb1 -0.00138 0.01903 0.01389
Pb2 -0.00053 -0.00158 0.00404
Pb3 0.00118 0.00277 -0.00540

Br20 moved by -0.00002 -0.00529 -0.01404; energy -177021.503173
Mn1 -0.00009 0.00404 0.00200
Mn2 -0.00071 0.00127 -0.00208
Br1 -0.00264 0.00129 -0.00411
Br2 0.00006 0.00130 0.00050
Br3 -0.00023 0.00021 -0.00031
Br4 0.00264 -0.00285 0.00196
Br5 0.00019 -0.00144 -0.00025
Br6 -0.00114 -0.00104 0.00042
Br7 0.00113 -0.00076 0.00063
Br8 -0.00002 0.00037 -0.00037
Br9 0.00024 0.00064 0.00118
Br10 0.00060 -0.00079 0.00099
Br11 0.00019 -0.01137 -0.00871
Br12 0.00076 -0.00057 -0.00124
Br13 -0.00001 0.00018 -0.00031
Br14 0.00056 0.00062 0.00025
Br15 -0.00269 -0.00172 0.00268
Br16 -0.00058 0.00110 -0.00187
Br17 0.00036 -0.00119 -0.00193
Br18 0.00234 -0.00084 -0.00525
Br19 0.00233 -0.00114 0.00323
Br20 0.00084 0.05690 0.04308
Br21 0.00295 0.00069 -0.00246
Br22 -0.00332 -0.00056 -0.00275
Br23 -0.00043 -0.00346 -0.00295
Br24 -0.00143 -0.00132 0.00303
Sr1 -0.00016 0.00038 0.00214
Sr2 -0.00049 -0.02018 -0.01286
Cs1 0.00034 0.00099 0.00080
Cs2 -0.00025 -0.00152 -0.00028
Cs3 0.00008 0.00142 -0.00041
Cs4 0.00018 -0.00096 -0.00102
Cs5 -0.00037 0.00099 0.00018
Cs6 -0.00020 -0.00130 -0.00262
Cs7 0.00004 0.00108 0.00266
Cs8 -0.00037 -0.00213 -0.00142
Hg1 -0.00097 -0.00165 0.00151
Pb1 0.00109 -0.01680 -0.01486
Pb2 0.00034 0.00187 -0.00247
Pb3 -0.00116 -0.00174 0.00325

Br21 moved by 0.01500 -0.00001 0.00001; energy -177021.503324
Mn1 0.00017 -0.00047 -0.00164
Mn2 -0.00086 -0.00089 0.00332
Br1 0.01778 -0.00278 0.00439
Br2 0.00137 0.00588 0.00163
Br3 -0.00240 -0.00136 0.00227
Br4 0.00040 -0.00055 0.00009
Br5 0.00031 0.00150 0.00057
Br6 0.00023 0.00036 -0.00036
Br7 -0.00218 0.00129 -0.00199
Br8 -0.00010 0.00060 0.00014
Br9 0.00060 0.00120 0.00034
Br10 -0.00092 0.00062 0.00012
Br11 0.00072 0.00235 0.00150
Br12 -0.00094 -0.00109 0.00107
Br13 -0.00074 0.00067 -0.00140
Br14 0.00041 -0.00200 -0.00167
Br15 0.00893 0.00332 -0.00526
Br16 0.00113 0.00058 0.00026
Br17 0.00172 -0.00391 -0.00504
Br18 -0.00001 -0.00065 -0.00053
Br19 -0.00031 0.00010 -0.00026
Br20 0.00032 -0.00207 -0.00131
Br21 -0.04134 -0.01731 0.02064
Br22 -0.00019 -0.00028 0.00041
Br23 -0.00040 0.00018 -0.00105
Br24 -0.00013 0.00025 0.00122
Sr1 0.00074 -0.00108 0.00200
Sr2 0.00055 0.00089 0.00047
Cs1 0.00022 -0.00015 0.00066
Cs2 -0.00037 -0.00166 -0.00019
Cs3 0.00018 -0.00065 0.00050
Cs4 0.00007 0.00019 0.00048
Cs5 0.00079 -0.00137 -0.00124
Cs6 0.00159 0.00207 0.00210
Cs7 0.00075 0.00156 0.00150
Cs8 -0.00014 -0.00096 -0.00147
Hg1 0.00434 0.00642 -0.01023
Pb1 0.00753 0.00828 -0.01149
Pb2 0.00012 -0.00183 -0.00086
Pb3 0.00004 0.00278 0.00031

Br21 moved by -0.01500 0.00001 -0.00001; energy -177021.503312
Mn1 0.00009 0.00179 -0.00015
Mn2 0.00044 0.00212 -0.00291
Br1 -0.01847 0.00416 -0.00609
Br2 -0.00112 -0.00607 -0.00236
Br3 0.00149 0.00134 -0.00144
Br4 -0.00009 -0.00040 -0.00022
Br5 0.00004 -0.00257 -0.00132
Br6 -0.00060 -0.00048 -0.00020
Br7 0.00484 -0.00321 0.00454
Br8 0.00006 0.00027 0.00026
Br9 0.00022 0.00057 0.00130
Br10 -0.00001 0.00005 0.00042
Br11 -0.00010 -0.00291 -0.00183
Br12 -0.00011 -0.00089 0.00040
Br13 -0.00002 -0.00009 -0.00010
Br14 0.00035 0.00119 0.00108
Br15 -0.00942 -0.00481 0.00624
Br16 0.00031 0.00076 -0.00026
Br17 -0.00112 0.00452 0.00522
Br18 -0.00082 -0.00051 -0.00003
Br19 0.00105 -0.00044 0.00104
Br20 -0.00034 0.00247 0.00232
Br21 0.04208 0.01689 -0.02031
Br22 0.00043 -0.00029 0.00085
Br23 -0.00017 0.00029 -0.00048
Br24 0.00050 0.00044 0.00084
Sr1 -0.00106 0.00038 0.00007
Sr2 0.00044 -0.00090 -0.00063
Cs1 0.00048 0.00042 -0.00010
Cs2 -0.00014 -0.00116 -0.00088
Cs3 0.00001 0.00092 0.00033
Cs4 -0.00002 -0.00009 -0.00073
Cs5 -0.00161 0.00223 0.00058
Cs6 -0.00179 -0.00137 -0.00250
Cs7 -0.00085 0.00040 0.00016
Cs8 -0.00040 -0.00125 -0.00095
Hg1 -0.00722 -0.00722 0.00873
Pb1 -0.00705 -0.00695 0.00913
Pb2 -0.00031 0.00214 0.00240
Pb3 -0.00001 -0.00173 -0.00245

Br21 moved by 0.00006 0.01500 0.00001; energy -177021.503459
Mn1 0.00021 -0.00116 -0.00155
Mn2 -0.00064 -0.00088 0.00274
Br1 0.00427 -0.00249 0.00195
Br2 0.00259 0.00742 0.00166
Br3 -0.00185 -0.00113 0.00149
Br4 0.00027 -0.00047 0.00014
Br5 0.00028 0.00148 0.00045
Br6 0.00031 0.00113 -0.00052
Br7 -0.00153 0.00243 -0.00486
Br8 -0.00009 0.00104 0.00016
Br9 0.00068 0.00137 0.00015
Br10 -0.00078 0.00124 0.00000
Br11 0.00154 0.00227 0.00047
Br12 -0.00073 -0.00087 0.00112
Br13 -0.00075 0.00074 -0.00145
Br14 0.00040 -0.00125 -0.00102
Br15 0.00506 0.00180 -0.00342
Br16 0.00084 0.00091 0.00059
Br17 0.00003 -0.00186 -0.00025
Br18 -0.00044 -0.00070 -0.00008
Br19 0.00068 0.00021 -0.00061
Br20 -0.00087 -0.00202 0.00045
Br21 -0.01673 -0.02276 0.01230
Br22 0.00014 -0.00045 0.00082
Br23 -0.00042 0.00012 -0.00109
Br24 0.00008 0.00054 0.00135
Sr1 0.00089 -0.00143 0.00238
Sr2 0.00047 0.00052 -0.00033
Cs1 0.00018 0.00014 0.00058
Cs2 -0.00038 -0.00208 -0.00014
Cs3 0.00014 -0.00076 0.00066
Cs4 0.00003 0.00018 0.00020
Cs5 -0.00221 0.00408 -0.00071
Cs6 0.00091 0.00219 0.00119
Cs7 0.00024 0.00219 0.00096
Cs8 0.00004 -0.00158 -0.00134
Hg1 0.00370 0.00452 -0.00687
Pb1 0.00336 0.00666 -0.00569
Pb2 0.00009 -0.00288 -0.00075
Pb3 0.00002 0.00158 -0.00113

Br21 moved by -0.00006 -0.01500 -0.00001; energy -177021.503464
Mn1 0.00006 0.00248 -0.00025
Mn2 0.00022 0.00214 -0.00235
Br1 -0.00476 0.00387 -0.00362
Br2 -0.00242 -0.00770 -0.00238
Br3 0.00090 0.00110 -0.00063
Br4 0.00003 -0.00048 -0.00027
Br5 0.00008 -0.00257 -0.00121
Br6 -0.00068 -0.00126 -0.00004
Br7 0.00421 -0.00439 0.00751
Br8 0.00006 -0.00018 0.00024
Br9 0.00014 0.00040 0.00151
Br10 -0.00015 -0.00057 0.00054
Br11 -0.00087 -0.00281 -0.00082
Br12 -0.00032 -0.00110 0.00035
Br13 -0.00001 -0.00017 -0.00004
Br14 0.00036 0.00044 0.00043
Br15 -0.00565 -0.00333 0.00445
Br16 0.00060 0.00043 -0.00057
Br17 0.00057 0.00238 0.00035
Br18 -0.00039 -0.00047 -0.00049
Br19 0.00014 -0.00057 0.00141
Br20 0.00084 0.00244 0.00058
Br21 0.01780 0.02234 -0.01221
Br22 0.00010 -0.00011 0.00044
Br23 -0.00015 0.00036 -0.00044
Br24 0.00029 0.00015 0.00071
Sr1 -0.00121 0.00075 -0.00033
Sr2 0.00052 -0.00055 0.00018
Cs1 0.00052 0.00012 -0.00002
Cs2 -0.00013 -0.00074 -0.00094
Cs3 0.00004 0.00104 0.00018
Cs4 0.00002 -0.00008 -0.00046
Cs5 0.00130 -0.00306 0.00007
Cs6 -0.00108 -0.00145 -0.00153
Cs7 -0.00037 -0.00026 0.00065
Cs8 -0.00057 -0.00067 -0.00108
Hg1 -0.00639 -0.00490 0.00499
Pb1 -0.00341 -0.00572 0.00378
Pb2 -0.00028 0.00321 0.00232
Pb3 0.00001 -0.00052 -0.00101

Br21 moved by 0.00002 0.00529 0.01404; energy -177021.503445
Mn1 0.00017 0.00075 -0.00023
Mn2 0.00009 0.00177 -0.00237
Br1 -0.00434 0.00203 -0.00470
Br2 0.00043 -0.00075 -0.00196
Br3 0.00082 0.00058 -0.00091
Br4 0.00007 0.00011 -0.00009
Br5 0.00009 -0.00160 -0.00075
Br6 -0.00010 0.00011 -0.00052
Br7 0.00413 -0.00540 0.00659
Br8 0.00008 0.00024 0.00016
Br9 0.00011 0.00041 0.00155
Br10 -0.00046 0.00044 0.00006
Br11 0.00111 -0.00086 -0.00208
Br12 -0.00028 -0.00056 0.00056
Br13 0.00001 -0.00012 -0.00004
Br14 0.00036 0.00091 0.00138
Br15 -0.00529 -0.00343 0.00400
Br16 0.00053 0.00087 -0.00011
Br17 -0.00238 0.00481 0.00641
Br18 -0.00069 -0.00020 0.00085
Br19 0.00011 -0.00085 0.00124
Br20 -0.00116 0.00111 0.00241
Br21 0.01364 0.00336 -0.02780
Br22 0.00038 -0.00016 0.00163
Br23 -0.00017 0.00039 -0.00019
Br24 0.00037 0.00061 0.00094
Sr1 -0.00117 0.00067 -0.00033
Sr2 0.00044 -0.00117 -0.00145
Cs1 0.00050 0.00036 -0.00049
Cs2 -0.00012 -0.00123 -0.00058
Cs3 0.00006 0.00064 0.00048
Cs4 0.00002 -0.00006 -0.00097
Cs5 -0.00113 0.00196 0.00103
Cs6 0.00252 0.00163 0.00454
Cs7 0.00083 0.00115 0.00250
Cs8 -0.00025 -0.00104 -0.00018
Hg1 -0.00623 -0.00432 0.00520
Pb1 -0.00266 -0.00142 0.00588
Pb2 -0.00018 0.00033 0.00181
Pb3 -0.00024 -0.00208 -0.00347

Br21 moved by -0.00002 -0.00529 -0.01404; energy -177021.503443
Mn1 0.00009 0.00057 -0.00155
Mn2 -0.00050 -0.00054 0.00274
Br1 0.00386 -0.00067 0.00303
Br2 -0.00019 0.00066 0.00129
Br3 -0.00176 -0.00063 0.00177
Br4 0.00024 -0.00107 -0.00003
Br5 0.00026 0.00052 0.00000
Br6 -0.00027 -0.00024 -0.00004
Br7 -0.00146 0.00341 -0.00397
Br8 -0.00011 0.00062 0.00023
Br9 0.00070 0.00136 0.00010
Br10 -0.00047 0.00023 0.00047
Br11 -0.00049 0.00028 0.00175
Br12 -0.00077 -0.00141 0.00090
Br13 -0.00076 0.00069 -0.00145
Br14 0.00040 -0.00171 -0.00196
Br15 0.00470 0.00190 -0.00297
Br16 0.00089 0.00048 0.00011
Br17 0.00290 -0.00419 -0.00616
Br18 -0.00014 -0.00096 -0.00141
Br19 0.00071 0.00050 -0.00044
Br20 0.00119 -0.00068 -0.00143
Br21 -0.01255 -0.00356 0.02804
Br22 -0.00014 -0.00041 -0.00037
Br23 -0.00040 0.00008 -0.00134
Br24 0.00000 0.00007 0.00113
Sr1 0.00085 -0.00136 0.00239
Sr2 0.00055 0.00116 0.00130
Cs1 0.00020 -0.00009 0.00104
Cs2 -0.00039 -0.00158 -0.00049
Cs3 0.00012 -0.00036 0.00035
Cs4 0.00003 0.00015 0.00072
Cs5 0.00033 -0.00115 -0.00170
Cs6 -0.00285 -0.00100 -0.00513
Cs7 -0.00087 0.00082 -0.00075
Cs8 -0.00031 -0.00115 -0.00224
Hg1 0.00358 0.00376 -0.00724
Pb1 0.00255 0.00239 -0.00772
Pb2 0.00000 -0.00002 -0.00029
Pb3 0.00026 0.00311 0.00133

Br22 moved by 0.01500 -0.00001 0.00001; energy -177021.503263
Mn1 -0.00179 0.00157 -0.00262
Mn2 -0.00016 0.00154 0.00080
Br1 0.00013 0.00071 -0.00045
Br2 0.00006 0.00004 -0.00010
Br3 -0.00024 0.00006 0.00028
Br4 0.00518 -0.00027 -0.00028
Br5 0.00013 -0.00084 -0.00050
Br6 -0.00075 -0.00080 0.00088
Br7 0.00099 -0.00080 0.00107
Br8 0.00017 -0.00029 -0.00008
Br9 0.00014 0.00065 0.00077
Br10 -0.00013 -0.00006 0.00089
Br11 0.00049 0.00065 0.00078
Br12 -0.00175 -0.00098 0.00085
Br13 -0.00005 -0.00008 -0.00075
Br14 0.00045 -0.00248 -0.00139
Br15 -0.00011 -0.00073 0.00043
Br16 0.00610 -0.00254 0.00483
Br17 0.00039 0.00197 0.00151
Br18 0.00808 0.00091 -0.00224
Br19 0.00016 -0.00012 0.00025
Br20 0.00139 0.00300 0.00314
Br21 0.00015 -0.00013 0.00037
Br22 -0.04941 0.01727 -0.02433
Br23 0.00077 -0.00267 -0.00172
Br24 -0.00067 -0.00091 0.00290
Sr1 -0.00010 0.00080 0.00200
Sr2 0.02611 -0.00921 0.01295
Cs1 0.00178 0.00256 0.00125
Cs2 -0.00009 -0.00088 -0.00067
Cs3 -0.00001 0.00057 0.00013
Cs4 -0.00040 -0.00096 0.00057
Cs5 -0.00023 0.00027 -0.00086
Cs6 0.00108 -0.00117 -0.00183
Cs7 -0.00038 0.00074 0.00165
Cs8 -0.00038 -0.00107 -0.00168
Hg1 -0.00120 -0.00110 -0.00173
Pb1 -0.00002 -0.00137 -0.00233
Pb2 0.00111 0.00133 -0.00085
Pb3 0.00300 -0.00513 0.00609

Br22 moved by -0.01500 0.00001 -0.00001; energy -177021.503266
Mn1 0.00205 -0.00025 0.00083
Mn2 -0.00025 -0.00029 -0.00042
Br1 -0.00062 0.00065 -0.00121
Br2 0.00018 -0.00017 -0.00059
Br3 -0.00071 -0.00010 0.00059
Br4 -0.00485 -0.00073 0.00022
Br5 0.00022 -0.00025 -0.00026
Br6 0.00037 0.00067 -0.00144
Br7 0.00166 -0.00113 0.00150
Br8 -0.00020 0.00116 0.00047
Br9 0.00067 0.00112 0.00089
Br10 -0.00080 0.00072 -0.00035
Br11 0.00014 -0.00123 -0.00113
Br12 0.00073 -0.00099 0.00061
Br13 -0.00070 0.00065 -0.00073
Br14 0.00032 0.00168 0.00081
Br15 -0.00049 -0.00081 0.00061
Br16 -0.00467 0.00389 -0.00482
Br17 0.00021 -0.00142 -0.00138
Br18 -0.00889 -0.00203 0.00160
Br19 0.00064 -0.00024 0.00055
Br20 -0.00140 -0.00254 -0.00210
Br21 0.00077 -0.00017 -0.00016
Br22 0.04823 -0.01742 0.02500
Br23 -0.00134 0.00313 0.00019
Br24 0.00103 0.00160 -0.00084
Sr1 -0.00022 -0.00148 0.00005
Sr2 -0.02364 0.00861 -0.01226
Cs1 -0.00109 -0.00236 -0.00071
Cs2 -0.00042 -0.00193 -0.00041
Cs3 0.00020 -0.00028 0.00071
Cs4 0.00046 0.00107 -0.00082
Cs5 -0.00054 0.00051 0.00020
Cs6 -0.00124 0.00193 0.00157
Cs7 0.00025 0.00119 -0.00006
Cs8 -0.00018 -0.00110 -0.00075
Hg1 -0.00124 0.00074 -0.00038
Pb1 -0.00020 0.00225 0.00055
Pb2 -0.00130 -0.00100 0.00239
Pb3 -0.00312 0.00638 -0.00853

Br22 moved by 0.00006 0.01500 0.00001; energy -177021.503434
Mn1 0.00172 -0.00072 0.00111
Mn2 -0.00031 -0.00147 -0.00042
Br1 -0.00024 0.00053 -0.00055
Br2 0.00015 -0.00033 -0.00057
Br3 -0.00062 -0.00001 0.00117
Br4 0.00028 0.00070 -0.00282
Br5 0.00021 0.00019 -0.00052
Br6 0.00049 0.00082 -0.00164
Br7 0.00164 -0.00112 0.00186
Br8 -0.00019 0.00146 0.00044
Br9 0.00057 0.00186 0.00072
Br10 -0.00109 0.00098 -0.00069
Br11 0.00019 -0.00072 -0.00078
Br12 0.00038 -0.00067 -0.00009
Br13 -0.00073 0.00143 -0.00086
Br14 -0.00090 0.00317 0.00007
Br15 -0.00040 -0.00055 0.00061
Br16 -0.00421 0.00395 -0.00474
Br17 0.00095 -0.00196 0.00031
Br18 -0.00210 -0.00288 0.00131
Br19 0.00050 0.00012 0.00058
Br20 0.00079 -0.00063 0.00112
Br21 0.00046 -0.00032 0.00030
Br22 0.01746 -0.02604 0.01678
Br23 -0.00207 0.00313 -0.00012
Br24 0.00044 0.00123 -0.00099
Sr1 -0.00024 -0.00231 -0.00012
Sr2 -0.00570 0.00443 -0.00340
Cs1 0.00201 0.00443 0.00063
Cs2 -0.00041 -0.00222 -0.00036
Cs3 0.00015 -0.00062 0.00089
Cs4 -0.00056 -0.00109 -0.00027
Cs5 -0.00050 0.00055 0.00011
Cs6 -0.00118 0.00279 0.00203
Cs7 0.00026 0.00171 0.00005
Cs8 -0.00023 -0.00095 -0.00095
Hg1 -0.00123 0.00083 -0.00133
Pb1 -0.00010 0.00078 -0.00096
Pb2 -0.00059 -0.00136 0.00333
Pb3 -0.00506 0.01087 -0.01126

Br22 moved by -0.00006 -0.01500 -0.00001; energy -177021.503442
Mn1 -0.00146 0.00205 -0.00290
Mn2 -0.00011 0.00272 0.00077
Br1 -0.00025 0.00083 -0.00112
Br2 0.00009 0.00021 -0.00012
Br3 -0.00034 -0.00004 -0.00031
Br4 0.00000 -0.00165 0.00269
Br5 0.00015 -0.00128 -0.00023
Br6 -0.00086 -0.00095 0.00108
Br7 0.00101 -0.00081 0.00071
Br8 0.00016 -0.00060 -0.00005
Br9 0.00025 -0.00010 0.00094
Br10 0.00016 -0.00031 0.00123
Br11 0.00044 0.00014 0.00043
Br12 -0.00143 -0.00130 0.00156
Br13 -0.00002 -0.00086 -0.00063
Br14 0.00161 -0.00389 -0.00066
Br15 -0.00021 -0.00099 0.00044
Br16 0.00563 -0.00260 0.00474
Br17 -0.00036 0.00250 -0.00019
Br18 0.00125 0.00170 -0.00186
Br19 0.00030 -0.00048 0.00023
Br20 -0.00081 0.00105 -0.00011
Br21 0.00046 0.00002 -0.00010
Br22 -0.01677 0.02556 -0.01517
Br23 0.00155 -0.00269 -0.00141
Br24 -0.00006 -0.00054 0.00306
Sr1 -0.00007 0.00163 0.00218
Sr2 0.00673 -0.00440 0.00327
Cs1 -0.00146 -0.00449 -0.00015
Cs2 -0.00011 -0.00059 -0.00071
Cs3 0.00004 0.00091 -0.00005
Cs4 0.00062 0.00121 0.00001
Cs5 -0.00028 0.00022 -0.00077
Cs6 0.00099 -0.00203 -0.00226
Cs7 -0.00040 0.00021 0.00155
Cs8 -0.00034 -0.00122 -0.00148
Hg1 -0.00121 -0.00120 -0.00077
Pb1 -0.00013 0.00011 -0.00081
Pb2 0.00041 0.00167 -0.00178
Pb3 0.00484 -0.00971 0.00872

Br22 moved by 0.00002 0.00529 0.01404; energy -177021.503453
Mn1 -0.00139 0.00180 -0.00314
Mn2 -0.00020 0.00067 0.00083
Br1 0.00008 0.00083 0.00032
Br2 0.00008 -0.00002 0.00029
Br3 -0.00040 0.00014 0.00060
Br4 -0.00004 -0.00257 0.00199
Br5 0.00017 -0.00079 -0.00063
Br6 -0.00084 -0.00094 0.00107
Br7 0.00123 -0.00071 0.00149
Br8 0.00012 -0.00018 0.00006
Br9 0.00046 0.00106 0.00055
Br10 0.00011 -0.00029 0.00124
Br11 0.00046 0.00080 0.00109
Br12 -0.00156 -0.00162 0.00156
Br13 -0.00049 0.00051 -0.00100
Br14 -0.00046 -0.00051 -0.00257
Br15 -0.00034 -0.00031 0.00047
Br16 0.00566 -0.00246 0.00484
Br17 0.00135 0.00173 0.00301
Br18 0.00089 0.00011 -0.00237
Br19 0.00029 0.00007 0.00025
Br20 0.00189 0.00275 0.00305
Br21 0.00026 -0.00003 0.00111
Br22 -0.01666 0.00549 -0.02785
Br23 -0.00088 0.00036 -0.00182
Br24 -0.00002 -0.00130 0.00277
Sr1 -0.00013 -0.00037 0.00142
Sr2 0.00680 -0.00180 0.00506
Cs1 0.00166 0.00310 0.00182
Cs2 -0.00013 -0.00092 -0.00064
Cs3 0.00005 0.00045 0.00043
Cs4 -0.00038 -0.00034 0.00111
Cs5 -0.00026 0.00023 -0.00119
Cs6 -0.00156 0.00227 0.00380
Cs7 0.00043 0.00039 -0.00030
Cs8 -0.00035 -0.00105 -0.00201
Hg1 -0.00122 -0.00140 -0.00288
Pb1 0.00006 -0.00179 -0.00302
Pb2 0.00048 0.00199 -0.00147
Pb3 0.00481 -0.00534 0.01067

Br22 moved by -0.00002 -0.00529 -0.01404; energy -177021.503440
Mn1 0.00166 -0.00048 0.00134
Mn2 -0.00021 0.00057 -0.00044
Br1 -0.00057 0.00053 -0.00197
Br2 0.00016 -0.00011 -0.00098
Br3 -0.00055 -0.00018 0.00027
Br4 0.00032 0.00160 -0.00213
Br5 0.00019 -0.00030 -0.00013
Br6 0.00047 0.00081 -0.00163
Br7 0.00142 -0.00122 0.00109
Br8 -0.00015 0.00104 0.00034
Br9 0.00036 0.00071 0.00110
Br10 -0.00104 0.00095 -0.00070
Br11 0.00017 -0.00138 -0.00143
Br12 0.00050 -0.00035 -0.00009
Br13 -0.00027 0.00006 -0.00048
Br14 0.00122 -0.00030 0.00199
Br15 -0.00027 -0.00122 0.00057
Br16 -0.00423 0.00380 -0.00484
Br17 -0.00079 -0.00119 -0.00296
Br18 -0.00174 -0.00128 0.00182
Br19 0.00051 -0.00043 0.00055
Br20 -0.00187 -0.00230 -0.00200
Br21 0.00067 -0.00027 -0.00089
Br22 0.01733 -0.00642 0.02908
Br23 0.00031 0.00013 0.00030
Br24 0.00040 0.00197 -0.00070
Sr1 -0.00019 -0.00032 0.00062
Sr2 -0.00577 0.00174 -0.00525
Cs1 -0.00101 -0.00292 -0.00126
Cs2 -0.00038 -0.00189 -0.00044
Cs3 0.00014 -0.00016 0.00041
Cs4 0.00044 0.00045 -0.00135
Cs5 -0.00051 0.00053 0.00054
Cs6 0.00127 -0.00135 -0.00382
Cs7 -0.00057 0.00153 0.00189
Cs8 -0.00022 -0.00112 -0.00042
Hg1 -0.00122 0.00104 0.00077
Pb1 -0.00028 0.00266 0.00124
Pb2 -0.00066 -0.00167 0.00302
Pb3 -0.00501 0.00671 -0.01303

Br23 moved by 0.01500 -0.00001 0.00001; energy -177021.503567
Mn1 0.00009 0.00065 -0.00093
Mn2 -0.00111 0.00050 0.00044
Br1 -0.00038 0.00079 -0.00096
Br2 0.00033 -0.00002 -0.00026
Br3 0.00055 -0.00036 -0.00117
Br4 0.00157 0.00034 0.00168
Br5 0.00041 -0.00057 -0.00050
Br6 -0.00019 -0.00006 -0.00027
Br7 0.00222 -0.00077 0.00308
Br8 0.00000 0.00045 0.00019
Br9 0.00140 0.00247 0.00094
Br10 -0.00032 0.00028 0.00038
Br11 0.00032 -0.00029 -0.00014
Br12 -0.00052 -0.00097 0.00071
Br13 0.00036 -0.00187 -0.00059
Br14 0.00062 -0.00045 -0.00035
Br15 -0.00031 -0.00079 0.00063
Br16 0.00088 0.00061 0.00008
Br17 0.00042 0.00028 0.00009
Br18 -0.00003 0.00076 -0.00052
Br19 0.00029 -0.00012 0.00030
Br20 0.00002 0.00035 0.00061
Br21 0.00035 -0.00028 0.00028
Br22 0.00118 -0.00208 0.00068
Br23 -0.00818 -0.00012 -0.00181
Br24 0.00032 -0.00014 -0.00026
Sr1 0.00062 -0.00074 0.00067
Sr2 0.00142 0.00128 0.00067
Cs1 0.00131 0.00013 0.00044
Cs2 -0.00042 -0.00139 -0.00062
Cs3 0.00073 0.00004 0.00046
Cs4 0.00023 0.00004 -0.00011
Cs5 -0.00039 0.00039 -0.00033
Cs6 -0.00021 0.00029 -0.00007
Cs7 0.00043 0.00100 0.00085
Cs8 -0.00010 -0.00107 -0.00120
Hg1 -0.00213 -0.00028 -0.00104
Pb1 0.00007 0.00040 -0.00093
Pb2 -0.00096 0.00061 0.00041
Pb3 -0.00089 0.00074 -0.00149

Br23 moved by -0.01500 0.00001 -0.00001; energy -177021.503575
Mn1 0.00017 0.00067 -0.00086
Mn2 0.00070 0.00075 -0.00006
Br1 -0.00012 0.00058 -0.00070
Br2 -0.00008 -0.00011 -0.00043
Br3 -0.00150 0.00031 0.00202
Br4 -0.00126 -0.00128 -0.00178
Br5 -0.00006 -0.00052 -0.00025
Br6 -0.00018 -0.00007 -0.00028
Br7 0.00043 -0.00117 -0.00053
Br8 -0.00004 0.00043 0.00021
Br9 -0.00059 -0.00072 0.00071
Br10 -0.00061 0.00038 0.00016
Br11 0.00031 -0.00029 -0.00020
Br12 -0.00052 -0.00100 0.00076
Br13 -0.00112 0.00242 -0.00090
Br14 0.00014 -0.00035 -0.00024
Br15 -0.00030 -0.00075 0.00042
Br16 0.00055 0.00074 -0.00008
Br17 0.00017 0.00027 0.00003
Br18 -0.00081 -0.00192 -0.00004
Br19 0.00051 -0.00023 0.00051
Br20 -0.00004 0.00006 0.00041
Br21 0.00058 -0.00001 -0.00007
Br22 -0.00094 0.00154 0.00058
Br23 0.00771 0.00059 0.00031
Br24 0.00006 0.00083 0.00232
Sr1 -0.00095 0.00022 0.00151
Sr2 -0.00045 -0.00147 -0.00092
Cs1 -0.00068 0.00014 0.00009
Cs2 -0.00010 -0.00142 -0.00045
Cs3 -0.00055 0.00025 0.00037
Cs4 -0.00018 0.00006 -0.00014
Cs5 -0.00038 0.00038 -0.00032
Cs6 0.00006 0.00045 -0.00024
Cs7 -0.00057 0.00093 0.00074
Cs8 -0.00047 -0.00110 -0.00122
Hg1 -0.00032 -0.00009 -0.00107
Pb1 -0.00029 0.00048 -0.00084
Pb2 0.00077 -0.00029 0.00113
Pb3 0.00092 0.00030 -0.00065

Br23 moved by 0.00006 0.01500 0.00001; energy -177021.503098
Mn1 0.00020 -0.00104 -0.00146
Mn2 0.00073 -0.00109 0.00270
Br1 -0.00021 0.00058 -0.00071
Br2 0.00009 0.00041 0.00056
Br3 -0.00211 -0.00119 0.00236
Br4 0.00237 -0.00124 0.00217
Br5 0.00014 -0.00152 -0.00127
Br6 -0.00073 -0.00027 0.00015
Br7 0.00272 -0.00223 0.00316
Br8 0.00001 0.00412 0.00303
Br9 0.00275 0.00336 0.00041
Br10 -0.00002 0.00016 0.00088
Br11 0.00034 0.00030 -0.00019
Br12 0.00023 -0.00017 0.00005
Br13 -0.00332 0.00456 -0.00214
Br14 0.00030 0.00166 0.00020
Br15 -0.00002 -0.00015 -0.00013
Br16 0.00011 0.00153 -0.00070
Br17 0.00034 -0.00075 -0.00067
Br18 0.00208 0.00306 -0.00196
Br19 0.00004 0.00048 -0.00018
Br20 0.00011 0.00427 0.00295
Br21 0.00040 -0.00027 0.00032
Br22 -0.00279 0.00264 -0.00035
Br23 -0.00075 -0.07131 -0.04278
Br24 -0.00127 -0.00062 0.00342
Sr1 -0.00066 0.02455 0.01763
Sr2 0.00176 0.02860 0.01583
Cs1 0.00029 0.00304 0.00099
Cs2 -0.00028 -0.00200 -0.00125
Cs3 -0.00010 0.00176 0.00075
Cs4 0.00003 -0.00166 -0.00002
Cs5 -0.00038 0.00035 -0.00005
Cs6 -0.00006 -0.00035 -0.00068
Cs7 0.00004 0.00135 0.00231
Cs8 -0.00034 -0.00110 -0.00216
Hg1 -0.00133 0.00130 -0.00239
Pb1 -0.00010 -0.00154 -0.00146
Pb2 0.00036 0.00227 -0.00091
Pb3 -0.00096 -0.00186 0.00158

Br23 moved by -0.00006 -0.01500 -0.00001; energy -177021.503092
Mn1 0.00007 0.00237 -0.00032
Mn2 -0.00115 0.00233 -0.00235
Br1 -0.00028 0.00078 -0.00095
Br2 0.00015 -0.00053 -0.00125
Br3 0.00115 0.00117 -0.00147
Br4 -0.00206 0.00026 -0.00230
Br5 0.00021 0.00044 0.00051
Br6 0.00036 0.00015 -0.00072
Br7 -0.00007 0.00031 -0.00057
Br8 -0.00004 -0.00330 -0.00266
Br9 -0.00197 -0.00162 0.00124
Br10 -0.00091 0.00050 -0.00035
Br11 0.00029 -0.00087 -0.00015
Br12 -0.00127 -0.00181 0.00142
Br13 0.00262 -0.00407 0.00067
Br14 0.00046 -0.00247 -0.00078
Br15 -0.00059 -0.00139 0.00118
Br16 0.00132 -0.00019 0.00070
Br17 0.00025 0.00129 0.00079
Br18 -0.00288 -0.00417 0.00138
Br19 0.00076 -0.00083 0.00098
Br20 -0.00013 -0.00378 -0.00190
Br21 0.00052 -0.00003 -0.00010
Br22 0.00300 -0.00318 0.00160
Br23 0.00004 0.07151 0.04125
Br24 0.00164 0.00128 -0.00137
Sr1 0.00037 -0.02648 -0.01674
Sr2 -0.00068 -0.02705 -0.01488
Cs1 0.00042 -0.00277 -0.00044
Cs2 -0.00023 -0.00082 0.00018
Cs3 0.00029 -0.00152 0.00016
Cs4 0.00003 0.00176 -0.00023
Cs5 -0.00040 0.00042 -0.00061
Cs6 -0.00009 0.00109 0.00037
Cs7 -0.00017 0.00060 -0.00073
Cs8 -0.00023 -0.00107 -0.00027
Hg1 -0.00112 -0.00165 0.00027
Pb1 -0.00012 0.00241 -0.00033
Pb2 -0.00055 -0.00196 0.00247
Pb3 0.00098 0.00291 -0.00371

Br23 moved by 0.00002 0.00529 0.01404; energy -177021.503113
Mn1 0.00021 -0.00054 -0.00237
Mn2 0.00019 0.00009 0.00231
Br1 -0.00014 0.00051 -0.00028
Br2 0.00006 0.00145 0.00159
Br3 -0.00310 -0.00017 0.00367
Br4 0.00301 -0.00008 0.00249
Br5 0.00008 -0.00137 -0.00098
Br6 -0.00088 -0.00030 0.00086
Br7 0.00426 -0.00148 0.00551
Br8 0.00000 0.00416 0.00312
Br9 0.00216 0.00241 -0.00044
Br10 0.00009 0.00002 0.00131
Br11 0.00032 -0.00018 0.00042
Br12 -0.00012 -0.00069 0.00051
Br13 -0.00184 0.00192 -0.00254
Br14 0.00035 0.00044 -0.00033
Br15 -0.00027 -0.00065 0.00026
Br16 0.00034 0.00118 -0.00028
Br17 0.00035 -0.00098 -0.00055
Br18 0.00068 0.00045 -0.00193
Br19 0.00017 -0.00012 0.00007
Br20 0.00011 0.00387 0.00272
Br21 0.00017 -0.00049 0.00087
Br22 -0.00179 0.00134 -0.00101
Br23 -0.00146 -0.06410 -0.04886
Br24 -0.00225 0.00079 0.00557
Sr1 -0.00078 0.02490 0.02030
Sr2 0.00162 0.02440 0.01531
Cs1 0.00040 0.00180 0.00274
Cs2 -0.00028 -0.00221 -0.00110
Cs3 -0.00002 0.00093 0.00182
Cs4 0.00003 -0.00090 0.00023
Cs5 -0.00038 0.00064 -0.00049
Cs6 -0.00007 -0.00036 -0.00056
Cs7 0.00003 0.00249 0.00034
Cs8 -0.00039 -0.00155 -0.00274
Hg1 -0.00169 0.00153 -0.00390
Pb1 0.00000 -0.00055 -0.00231
Pb2 0.00101 0.00171 -0.00235
Pb3 -0.00017 -0.00033 0.00101

Br23 moved by -0.00002 -0.00529 -0.01404; energy -177021.503130
Mn1 0.00006 0.00188 0.00059
Mn2 -0.00060 0.00115 -0.00193
Br1 -0.00035 0.00085 -0.00138
Br2 0.00018 -0.00158 -0.00229
Br3 0.00218 0.00012 -0.00283
Br4 -0.00268 -0.00086 -0.00261
Br5 0.00028 0.00028 0.00021
Br6 0.00050 0.00017 -0.00142
Br7 -0.00166 -0.00046 -0.00300
Br8 -0.00003 -0.00334 -0.00275
Br9 -0.00135 -0.00064 0.00211
Br10 -0.00102 0.00064 -0.00078
Br11 0.00030 -0.00040 -0.00076
Br12 -0.00093 -0.00129 0.00097
Br13 0.00109 -0.00132 0.00106
Br14 0.00040 -0.00125 -0.00025
Br15 -0.00034 -0.00088 0.00079
Br16 0.00110 0.00016 0.00029
Br17 0.00025 0.00153 0.00068
Br18 -0.00152 -0.00164 0.00135
Br19 0.00063 -0.00023 0.00073
Br20 -0.00013 -0.00340 -0.00167
Br21 0.00075 0.00020 -0.00066
Br22 0.00204 -0.00193 0.00225
Br23 0.00080 0.06484 0.04766
Br24 0.00259 -0.00008 -0.00342
Sr1 0.00049 -0.02720 -0.01921
Sr2 -0.00056 -0.02303 -0.01486
Cs1 0.00030 -0.00154 -0.00219
Cs2 -0.00023 -0.00060 0.00002
Cs3 0.00021 -0.00069 -0.00091
Cs4 0.00003 0.00100 -0.00048
Cs5 -0.00039 0.00013 -0.00017
Cs6 -0.00009 0.00110 0.00026
Cs7 -0.00017 -0.00056 0.00123
Cs8 -0.00018 -0.00062 0.00031
Hg1 -0.00075 -0.00192 0.00179
Pb1 -0.00022 0.00141 0.00053
Pb2 -0.00119 -0.00137 0.00390
Pb3 0.00021 0.00138 -0.00317

Br24 moved by 0.01500 -0.00001 0.00001; energy -177021.503275
Mn1 -0.00059 -0.00158 0.00175
Mn2 -0.00032 -0.00050 -0.00036
Br1 0.00023 0.00055 -0.00056
Br2 0.00128 -0.00296 -0.00303
Br3 -0.00005 -0.00009 0.00009
Br4 0.00843 -0.00214 0.00199
Br5 0.00028 0.00188 0.00165
Br6 0.01008 0.00348 -0.00643
Br7 0.00079 -0.00094 0.00097
Br8 0.00009 -0.00038 -0.00074
Br9 0.00021 0.00079 0.00096
Br10 -0.00077 0.00111 -0.00071
Br11 0.00036 0.00102 0.00054
Br12 0.00001 -0.00046 -0.00003
Br13 -0.00006 0.00017 -0.00070
Br14 0.00040 -0.00019 -0.00028
Br15 -0.00005 -0.00051 0.00053
Br16 0.00017 0.00126 -0.00080
Br17 0.00033 0.00033 -0.00008
Br18 0.00147 0.00074 -0.00231
Br19 0.00009 -0.00004 0.00036
Br20 0.00032 0.00308 0.00116
Br21 0.00015 -0.00025 0.00034
Br22 -0.00072 -0.00004 0.00033
Br23 -0.00016 -0.00121 -0.00279
Br24 -0.04737 -0.01845 0.02530
Sr1 -0.00009 0.00078 0.00180
Sr2 0.00575 0.00589 -0.01011
Cs1 0.00021 0.00039 0.00001
Cs2 -0.00022 -0.00125 0.00007
Cs3 0.00084 -0.00150 -0.00065
Cs4 0.00009 -0.00028 0.00019
Cs5 -0.00038 -0.00019 -0.00024
Cs6 -0.00019 0.00064 -0.00047
Cs7 -0.00002 0.00085 0.00115
Cs8 0.00076 0.00099 0.00092
Hg1 -0.00122 0.00101 -0.00025
Pb1 -0.00013 -0.00110 -0.00233
Pb2 0.02074 0.00958 -0.00750
Pb3 -0.00070 -0.00047 0.00026

Br24 moved by -0.01500 0.00001 -0.00001; energy -177021.503262
Mn1 0.00088 0.00293 -0.00357
Mn2 -0.00009 0.00176 0.00074
Br1 -0.00073 0.00081 -0.00111
Br2 -0.00105 0.00288 0.00238
Br3 -0.00091 0.00005 0.00079
Br4 -0.00811 0.00122 -0.00218
Br5 0.00008 -0.00300 -0.00243
Br6 -0.01058 -0.00368 0.00601
Br7 0.00186 -0.00099 0.00160
Br8 -0.00012 0.00125 0.00114
Br9 0.00060 0.00097 0.00070
Br10 -0.00014 -0.00044 0.00125
Br11 0.00027 -0.00162 -0.00090
Br12 -0.00106 -0.00151 0.00151
Br13 -0.00069 0.00041 -0.00079
Br14 0.00036 -0.00062 -0.00030
Br15 -0.00056 -0.00103 0.00051
Br16 0.00127 0.00008 0.00083
Br17 0.00026 0.00022 0.00020
Br18 -0.00230 -0.00191 0.00176
Br19 0.00072 -0.00032 0.00044
Br20 -0.00035 -0.00266 -0.00014
Br21 0.00078 -0.00004 -0.00014
Br22 0.00098 -0.00054 0.00095
Br23 -0.00043 0.00170 0.00128
Br24 0.04928 0.01963 -0.02368
Sr1 -0.00023 -0.00148 0.00024
Sr2 -0.00466 -0.00569 0.00958
Cs1 0.00048 -0.00013 0.00054
Cs2 -0.00030 -0.00157 -0.00115
Cs3 -0.00064 0.00172 0.00149
Cs4 -0.00003 0.00038 -0.00045
Cs5 -0.00039 0.00096 -0.00042
Cs6 0.00002 0.00012 0.00017
Cs7 -0.00012 0.00107 0.00044
Cs8 -0.00132 -0.00313 -0.00328
Hg1 -0.00122 -0.00138 -0.00186
Pb1 -0.00009 0.00200 0.00056
Pb2 -0.02245 -0.00994 0.00971
Pb3 0.00072 0.00153 -0.00243

Br24 moved by 0.00006 0.01500 0.00001; energy -177021.503436
Mn1 0.00005 -0.00092 0.00125
Mn2 -0.00006 -0.00090 -0.00039
Br1 -0.00009 0.00086 -0.00067
Br2 -0.00127 -0.00148 0.00034
Br3 -0.00047 -0.00011 0.00083
Br4 0.00156 -0.00268 0.00149
Br5 0.00119 0.00111 0.00033
Br6 0.00321 0.00199 -0.00411
Br7 0.00120 -0.00104 0.00144
Br8 0.00001 -0.00002 -0.00025
Br9 0.00033 0.00095 0.00100
Br10 0.00065 0.00178 -0.00218
Br11 0.00033 0.00109 0.00019
Br12 -0.00004 -0.00044 -0.00010
Br13 -0.00035 0.00051 -0.00028
Br14 0.00039 0.00020 -0.00019
Br15 -0.00003 0.00019 0.00032
Br16 0.00007 0.00134 -0.00098
Br17 0.00030 0.00026 -0.00009
Br18 0.00090 0.00047 -0.00194
Br19 0.00023 0.00061 0.00025
Br20 0.00124 0.00431 0.00077
Br21 0.00036 0.00005 0.00032
Br22 -0.00114 0.00060 -0.00146
Br23 -0.00077 -0.00071 0.00005
Br24 -0.01920 -0.02623 0.01684
Sr1 -0.00016 0.00010 0.00059
Sr2 0.00760 0.00821 -0.01218
Cs1 0.00024 0.00075 -0.00014
Cs2 -0.00027 -0.00108 -0.00022
Cs3 -0.00241 0.00621 0.00093
Cs4 0.00005 -0.00054 0.00020
Cs5 -0.00043 -0.00034 -0.00010
Cs6 0.00080 -0.00103 -0.00017
Cs7 -0.00005 0.00091 0.00097
Cs8 0.00136 0.00151 0.00194
Hg1 -0.00131 0.00013 -0.00114
Pb1 -0.00016 -0.00248 -0.00203
Pb2 0.00615 0.00679 -0.00214
Pb3 -0.00003 -0.00090 0.00068

Br24 moved by -0.00006 -0.01500 -0.00001; energy -177021.503424
Mn1 0.00021 0.00223 -0.00302
Mn2 -0.00035 0.00215 0.00077
Br1 -0.00041 0.00049 -0.00099
Br2 0.00151 0.00135 -0.00103
Br3 -0.00049 0.00007 0.00005
Br4 -0.00125 0.00171 -0.00162
Br5 -0.00087 -0.00223 -0.00108
Br6 -0.00355 -0.00210 0.00353
Br7 0.00145 -0.00090 0.00113
Br8 -0.00004 0.00088 0.00064
Br9 0.00049 0.00082 0.00065
Br10 -0.00161 -0.00114 0.00277
Br11 0.00030 -0.00166 -0.00053
Br12 -0.00100 -0.00153 0.00156
Br13 -0.00040 0.00006 -0.00121
Br14 0.00037 -0.00101 -0.00040
Br15 -0.00058 -0.00173 0.00073
Br16 0.00135 0.00001 0.00098
Br17 0.00029 0.00029 0.00021
Br18 -0.00173 -0.00163 0.00137
Br19 0.00057 -0.00096 0.00055
Br20 -0.00123 -0.00382 0.00024
Br21 0.00056 -0.00035 -0.00011
Br22 0.00138 -0.00117 0.00270
Br23 0.00020 0.00120 -0.00157
Br24 0.01927 0.02722 -0.01455
Sr1 -0.00016 -0.00079 0.00146
Sr2 -0.00641 -0.00820 0.01169
Cs1 0.00046 -0.00048 0.00069
Cs2 -0.00024 -0.00173 -0.00085
Cs3 0.00277 -0.00631 -0.00016
Cs4 0.00000 0.00064 -0.00045
Cs5 -0.00035 0.00110 -0.00056
Cs6 -0.00095 0.00178 -0.00013
Cs7 -0.00009 0.00102 0.00063
Cs8 -0.00189 -0.00367 -0.00428
Hg1 -0.00114 -0.00048 -0.00097
Pb1 -0.00006 0.00335 0.00023
Pb2 -0.00645 -0.00643 0.00374
Pb3 0.00006 0.00195 -0.00282

Br24 moved by 0.00002 0.00529 0.01404; energy -177021.503397
Mn1 0.00009 0.00206 -0.00237
Mn2 0.00002 0.00055 0.00039
Br1 -0.00034 0.00130 -0.00100
Br2 -0.00216 0.00132 0.00200
Br3 -0.00066 0.00022 0.00163
Br4 -0.00104 0.00017 -0.00217
Br5 0.00120 -0.00062 -0.00165
Br6 -0.00191 -0.00179 0.00192
Br7 0.00142 -0.00077 0.00206
Br8 -0.00003 0.00058 0.00101
Br9 0.00049 0.00109 0.00095
Br10 -0.00147 -0.00154 0.00184
Br11 0.00032 -0.00073 -0.00046
Br12 -0.00100 -0.00150 0.00149
Br13 -0.00052 0.00054 -0.00060
Br14 0.00039 -0.00055 -0.00035
Br15 -0.00012 -0.00043 0.00021
Br16 0.00130 0.00002 0.00089
Br17 0.00028 0.00065 0.00059
Br18 -0.00187 -0.00178 0.00157
Br19 0.00031 0.00004 0.00016
Br20 0.00023 -0.00024 -0.00068
Br21 0.00060 0.00022 -0.00003
Br22 0.00142 -0.00187 0.00234
Br23 -0.00165 0.00214 0.00313
Br24 0.01603 0.00525 -0.03654
Sr1 -0.00015 -0.00167 -0.00085
Sr2 -0.00851 -0.00846 0.01671
Cs1 -0.00021 -0.00037 -0.00082
Cs2 -0.00024 -0.00130 -0.00126
Cs3 -0.00100 0.00281 0.00189
Cs4 0.00001 0.00029 -0.00023
Cs5 -0.00035 0.00063 -0.00029
Cs6 0.00010 0.00020 0.00071
Cs7 -0.00010 0.00085 0.00015
Cs8 0.00353 0.00303 0.00686
Hg1 -0.00138 -0.00153 -0.00213
Pb1 -0.00016 0.00022 0.00021
Pb2 -0.00303 -0.00073 0.00576
Pb3 0.00014 0.00168 -0.00304

Br24 moved by -0.00002 -0.00529 -0.01404; energy -177021.503365
Mn1 0.00017 -0.00075 0.00061
Mn2 -0.00043 0.00070 -0.00002
Br1 -0.00016 0.00007 -0.00067
Br2 0.00234 -0.00143 -0.00265
Br3 -0.00029 -0.00027 -0.00076
Br4 0.00135 -0.00113 0.00206
Br5 -0.00086 -0.00048 0.00090
Br6 0.00160 0.00169 -0.00252
Br7 0.00122 -0.00116 0.00050
Br8 0.00000 0.00027 -0.00062
Br9 0.00032 0.00067 0.00071
Br10 0.00052 0.00217 -0.00128
Br11 0.00031 0.00016 0.00012
Br12 -0.00004 -0.00047 -0.00003
Br13 -0.00023 0.00004 -0.00088
Br14 0.00037 -0.00026 -0.00024
Br15 -0.00049 -0.00111 0.00084
Br16 0.00013 0.00133 -0.00089
Br17 0.00031 -0.00009 -0.00047
Br18 0.00105 0.00062 -0.00214
Br19 0.00049 -0.00040 0.00064
Br20 -0.00025 0.00066 0.00171
Br21 0.00032 -0.00052 0.00023
Br22 -0.00119 0.00131 -0.00109
Br23 0.00112 -0.00169 -0.00474
Br24 -0.01632 -0.00514 0.03860
Sr1 -0.00017 0.00100 0.00290
Sr2 0.00985 0.00887 -0.01723
Cs1 0.00091 0.00063 0.00138
Cs2 -0.00027 -0.00151 0.00019
Cs3 0.00122 -0.00259 -0.00104
Cs4 0.00004 -0.00019 -0.00002
Cs5 -0.00043 0.00014 -0.00037
Cs6 -0.00025 0.00054 -0.00101
Cs7 -0.00004 0.00107 0.00145
Cs8 -0.00386 -0.00496 -0.00887
Hg1 -0.00107 0.00116 0.00003
Pb1 -0.00007 0.00066 -0.00198
Pb2 0.00289 0.00104 -0.00425
Pb3 -0.00011 -0.00064 0.00091

Sr1 moved by 0.01500 -0.00001 0.00001; energy -177021.503045
Mn1 0.00050 0.00071 -0.00079
Mn2 0.00813 0.00196 -0.00304
Br1 0.00124 -0.00065 0.00108
Br2 -0.00070 0.00016 0.00001
Br3 0.01491 0.00795 -0.01035
Br4 0.00019 -0.00047 0.00003
Br5 -0.00070 -0.00005 0.00033
Br6 -0.00013 -0.00004 -0.00046
Br7 0.00869 -0.00881 0.01075
Br8 0.00047 0.00090 0.00060
Br9 0.02269 0.01041 -0.00933
Br10 -0.00034 0.00034 0.00044
Br11 0.00036 -0.00027 -0.00021
Br12 -0.00045 -0.00096 0.00066
Br13 0.01067 -0.00913 0.01385
Br14 -0.00065 -0.00115 -0.00028
Br15 -0.00026 -0.00024 -0.00034
Br16 0.00083 0.00052 0.00007
Br17 -0.00052 -0.00006 0.00000
Br18 -0.00041 -0.00063 -0.00030
Br19 0.00170 -0.00101 0.00187
Br20 0.00005 0.00019 0.00052
Br21 0.00136 0.00090 -0.00137
Br22 0.00018 -0.00037 0.00069
Br23 0.00050 -0.00038 -0.00132
Br24 0.00025 0.00034 0.00104
Sr1 -0.07784 -0.00187 0.00063
Sr2 0.00074 0.00002 -0.00012
Cs1 0.00465 -0.00027 0.00058
Cs2 0.00357 -0.00171 -0.00006
Cs3 -0.00068 0.00041 0.00073
Cs4 -0.00125 0.00002 -0.00033
Cs5 -0.00028 0.00041 -0.00033
Cs6 0.00005 0.00039 -0.00023
Cs7 -0.00099 0.00101 0.00073
Cs8 -0.00144 -0.00110 -0.00146
Hg1 0.00747 0.00114 -0.00262
Pb1 -0.00199 0.00072 -0.00134
Pb2 -0.00038 -0.00021 0.00052
Pb3 -0.00018 0.00086 -0.00086

Sr1 moved by -0.01500 0.00001 -0.00001; energy -177021.503048
Mn1 -0.00024 0.00063 -0.00098
Mn2 -0.00859 -0.00072 0.00343
Br1 -0.00174 0.00201 -0.00274
Br2 0.00094 -0.00031 -0.00071
Br3 -0.01499 -0.00741 0.01043
Br4 0.00012 -0.00048 -0.00016
Br5 0.00106 -0.00104 -0.00110
Br6 -0.00024 -0.00009 -0.00010
Br7 -0.00637 0.00726 -0.00866
Br8 -0.00049 0.00014 -0.00006
Br9 -0.02320 -0.00933 0.01181
Br10 -0.00059 0.00032 0.00010
Br11 0.00027 -0.00031 -0.00014
Br12 -0.00060 -0.00102 0.00081
Br13 -0.01106 0.00931 -0.01471
Br14 0.00141 0.00034 -0.00031
Br15 -0.00035 -0.00131 0.00139
Br16 0.00061 0.00083 -0.00006
Br17 0.00111 0.00062 0.00014
Br18 -0.00042 -0.00054 -0.00027
Br19 -0.00090 0.00066 -0.00109
Br20 -0.00006 0.00024 0.00050
Br21 -0.00043 -0.00119 0.00158
Br22 0.00006 -0.00020 0.00056
Br23 -0.00107 0.00065 -0.00036
Br24 0.00011 0.00034 0.00103
Sr1 0.07797 0.00132 0.00126
Sr2 0.00025 -0.00006 -0.00004
Cs1 -0.00395 0.00060 0.00001
Cs2 -0.00408 -0.00115 -0.00106
Cs3 0.00086 -0.00012 0.00010
Cs4 0.00131 0.00008 0.00007
Cs5 -0.00050 0.00036 -0.00033
Cs6 -0.00020 0.00035 -0.00008
Cs7 0.00085 0.00092 0.00087
Cs8 0.00087 -0.00108 -0.00097
Hg1 -0.00991 -0.00152 0.00054
Pb1 0.00177 0.00016 -0.00043
Pb2 0.00020 0.00053 0.00103
Pb3 0.00021 0.00018 -0.00129

Sr1 moved by 0.00006 0.01500 0.00001; energy -177021.502976
Mn1 -0.00006 0.00687 0.00332
Mn2 -0.00185 0.00335 -0.00459
Br1 -0.00001 0.00006 0.00017
Br2 0.00026 0.00271 0.00173
Br3 0.01010 0.00630 -0.00625
Br4 -0.00102 -0.00032 -0.00180
Br5 0.00052 0.00201 0.00134
Br6 0.00132 0.00033 -0.00253
Br7 -0.00702 0.00658 -0.00713
Br8 0.00027 0.02081 0.01499
Br9 0.01143 0.00669 -0.00397
Br10 -0.00197 0.00038 -0.00180
Br11 0.00030 -0.00134 -0.00057
Br12 -0.00178 -0.00321 0.00125
Br13 -0.00939 0.00828 -0.01075
Br14 0.00052 -0.00272 -0.00081
Br15 -0.00110 -0.00168 0.00197
Br16 0.00220 -0.00133 0.00056
Br17 0.00039 -0.00253 -0.00063
Br18 -0.00147 -0.00278 0.00024
Br19 0.00120 -0.00091 0.00207
Br20 -0.00002 -0.00115 0.00026
Br21 -0.00026 -0.00123 0.00159
Br22 0.00126 -0.00226 0.00134
Br23 -0.00077 0.02638 0.01804
Br24 0.00132 0.00079 -0.00056
Sr1 -0.00206 -0.08702 -0.00142
Sr2 0.00072 0.00599 0.00318
Cs1 0.00019 -0.00043 0.00197
Cs2 -0.00025 -0.00243 0.00146
Cs3 0.00042 -0.00173 0.00101
Cs4 0.00017 0.00483 -0.00210
Cs5 -0.00039 0.00120 -0.00048
Cs6 -0.00009 0.00109 -0.00055
Cs7 0.00000 0.00410 -0.00068
Cs8 -0.00023 -0.00316 -0.00120
Hg1 -0.00284 0.00357 -0.00614
Pb1 0.00011 0.00285 -0.00287
Pb2 -0.00060 -0.00405 0.00246
Pb3 0.00046 0.00513 -0.00210

Sr1 moved by -0.00006 -0.01500 -0.00001; energy -177021.502987
Mn1 0.00033 -0.00554 -0.00511
Mn2 0.00142 -0.00208 0.00493
Br1 -0.00049 0.00131 -0.00184
Br2 -0.00002 -0.00285 -0.00244
Br3 -0.01087 -0.00636 0.00698
Br4 0.00132 -0.00064 0.00166
Br5 -0.00017 -0.00309 -0.00209
Br6 -0.00169 -0.00045 0.00197
Br7 0.00938 -0.00842 0.00940
Br8 -0.00032 -0.02107 -0.01566
Br9 -0.01075 -0.00486 0.00571
Br10 0.00103 0.00029 0.00234
Br11 0.00032 0.00076 0.00023
Br12 0.00073 0.00124 0.00023
Br13 0.00888 -0.00772 0.00953
Br14 0.00024 0.00190 0.00022
Br15 0.00049 0.00014 -0.00092
Br16 -0.00077 0.00268 -0.00055
Br17 0.00020 0.00310 0.00076
Br18 0.00063 0.00161 -0.00081
Br19 -0.00039 0.00055 -0.00126
Br20 0.00000 0.00158 0.00076
Br21 0.00119 0.00094 -0.00139
Br22 -0.00102 0.00169 -0.00009
Br23 0.00018 -0.02465 -0.01842
Br24 -0.00095 -0.00010 0.00262
Sr1 0.00181 0.08608 0.00344
Sr2 0.00027 -0.00599 -0.00330
Cs1 0.00051 0.00068 -0.00141
Cs2 -0.00026 -0.00037 -0.00253
Cs3 -0.00024 0.00201 -0.00018
Cs4 -0.00011 -0.00477 0.00188
Cs5 -0.00039 -0.00043 -0.00018
Cs6 -0.00006 -0.00035 0.00025
Cs7 -0.00014 -0.00215 0.00226
Cs8 -0.00034 0.00099 -0.00122
Hg1 0.00039 -0.00396 0.00406
Pb1 -0.00034 -0.00197 0.00110
Pb2 0.00041 0.00436 -0.00091
Pb3 -0.00042 -0.00409 -0.00005

Sr1 moved by 0.00002 0.00529 0.01404; energy -177021.502974
Mn1 -0.00007 0.00703 0.00387
Mn2 0.00240 -0.00185 0.00438
Br1 -0.00048 0.00144 -0.00177
Br2 0.00007 -0.00128 -0.00230
Br3 -0.01005 -0.00406 0.00810
Br4 -0.00118 -0.00053 -0.00216
Br5 0.00002 -0.00186 -0.00258
Br6 0.00117 -0.00031 -0.00285
Br7 0.00801 -0.00624 0.00876
Br8 0.00033 0.02177 0.01792
Br9 -0.00824 -0.00197 0.00615
Br10 -0.00189 0.00014 -0.00197
Br11 0.00032 -0.00104 -0.00123
Br12 -0.00193 -0.00283 0.00187
Br13 0.00971 -0.00684 0.01195
Br14 0.00014 0.00225 0.00112
Br15 0.00048 0.00022 -0.00109
Br16 0.00234 -0.00128 0.00089
Br17 0.00013 0.00273 0.00163
Br18 -0.00173 -0.00212 0.00094
Br19 -0.00026 0.00085 -0.00086
Br20 -0.00005 -0.00081 -0.00049
Br21 0.00112 0.00074 -0.00121
Br22 0.00144 -0.00206 0.00169
Br23 -0.00086 0.02612 0.01986
Br24 0.00132 0.00008 -0.00125
Sr1 -0.00120 -0.03314 -0.08200
Sr2 0.00075 0.00622 0.00373
Cs1 0.00025 0.00169 -0.00148
Cs2 -0.00028 -0.00018 -0.00130
Cs3 0.00014 -0.00007 0.00484
Cs4 -0.00021 -0.00045 -0.00241
Cs5 -0.00035 0.00053 0.00050
Cs6 -0.00007 0.00032 0.00065
Cs7 -0.00023 0.00061 -0.00059
Cs8 -0.00039 -0.00174 0.00317
Hg1 -0.00018 -0.00295 0.00347
Pb1 -0.00037 -0.00050 0.00229
Pb2 -0.00064 0.00053 0.00581
Pb3 0.00051 0.00083 -0.00603

Sr1 moved by -0.00002 -0.00529 -0.01404; energy -177021.502949
Mn1 0.00033 -0.00572 -0.00565
Mn2 -0.00282 0.00311 -0.00404
Br1 -0.00001 -0.00008 0.00011
Br2 0.00017 0.00113 0.00159
Br3 0.00922 0.00413 -0.00722
Br4 0.00148 -0.00043 0.00203
Br5 0.00033 0.00078 0.00184
Br6 -0.00154 0.00019 0.00229
Br7 -0.00553 0.00447 -0.00625
Br8 -0.00038 -0.02244 -0.01856
Br9 0.00906 0.00370 -0.00457
Br10 0.00095 0.00053 0.00251
Br11 0.00030 0.00047 0.00089
Br12 0.00088 0.00087 -0.00040
Br13 -0.01014 0.00713 -0.01323
Br14 0.00061 -0.00307 -0.00170
Br15 -0.00109 -0.00177 0.00215
Br16 -0.00091 0.00263 -0.00088
Br17 0.00046 -0.00216 -0.00149
Br18 0.00089 0.00095 -0.00151
Br19 0.00107 -0.00121 0.00166
Br20 0.00003 0.00124 0.00151
Br21 -0.00018 -0.00103 0.00141
Br22 -0.00119 0.00149 -0.00043
Br23 0.00027 -0.02403 -0.02039
Br24 -0.00094 0.00060 0.00331
Sr1 0.00064 0.03236 0.08400
Sr2 0.00024 -0.00620 -0.00387
Cs1 0.00045 -0.00143 0.00202
Cs2 -0.00023 -0.00263 0.00024
Cs3 0.00005 0.00034 -0.00396
Cs4 0.00026 0.00057 0.00216
Cs5 -0.00042 0.00023 -0.00116
Cs6 -0.00008 0.00043 -0.00095
Cs7 0.00009 0.00131 0.00218
Cs8 -0.00018 -0.00041 -0.00564
Hg1 -0.00226 0.00256 -0.00554
Pb1 0.00014 0.00138 -0.00407
Pb2 0.00046 -0.00021 -0.00426
Pb3 -0.00048 0.00021 0.00389

Sr2 moved by 0.01500 -0.00001 0.00001; energy -177021.503047
Mn1 0.00082 0.00039 -0.00025
Mn2 -0.00044 -0.00001 -0.00032
Br1 -0.00033 0.00068 -0.00094
Br2 -0.00038 -0.00054 -0.00098
Br3 -0.00038 -0.00001 0.00033
Br4 0.02647 -0.00653 0.00954
Br5 -0.00027 0.00021 -0.00010
Br6 0.00002 0.00003 -0.00045
Br7 0.00126 -0.00101 0.00118
Br8 -0.00007 0.00041 0.00011
Br9 0.00041 0.00097 0.00089
Br10 -0.00232 0.00117 -0.00107
Br11 0.00026 -0.00042 -0.00032
Br12 -0.00032 -0.00088 0.00052
Br13 -0.00032 0.00026 -0.00067
Br14 -0.00008 0.00035 -0.00001
Br15 -0.00034 -0.00071 0.00064
Br16 -0.00113 0.00151 -0.00134
Br17 -0.00018 -0.00022 -0.00055
Br18 0.00481 0.00626 -0.01281
Br19 0.00043 -0.00018 0.00044
Br20 0.00059 0.00122 0.00106
Br21 0.00051 -0.00017 0.00005
Br22 0.02421 -0.00632 0.00929
Br23 0.00066 0.00155 0.00000
Br24 0.00537 0.00722 -0.01123
Sr1 0.00008 -0.00011 0.00122
Sr2 -0.07831 -0.00034 -0.00061
Cs1 0.00342 0.00040 -0.00054
Cs2 -0.00031 -0.00149 -0.00038
Cs3 -0.00060 0.00022 0.00051
Cs4 -0.00071 0.00007 0.00000
Cs5 -0.00044 0.00030 -0.00018
Cs6 0.00284 0.00068 -0.00095
Cs7 -0.00070 0.00075 0.00075
Cs8 -0.00096 -0.00130 -0.00125
Hg1 -0.00129 0.00036 -0.00056
Pb1 0.00036 0.00083 -0.00061
Pb2 0.00865 -0.00307 0.00570
Pb3 0.00873 -0.00253 0.00386

Sr2 moved by -0.01500 0.00001 -0.00001; energy -177021.503033
Mn1 -0.00055 0.00093 -0.00154
Mn2 0.00002 0.00126 0.00069
Br1 -0.00016 0.00067 -0.00072
Br2 0.00061 0.00041 0.00028
Br3 -0.00057 -0.00003 0.00054
Br4 -0.02454 0.00502 -0.00882
Br5 0.00062 -0.00129 -0.00066
Br6 -0.00040 -0.00015 -0.00010
Br7 0.00138 -0.00093 0.00138
Br8 0.00004 0.00045 0.00028
Br9 0.00040 0.00080 0.00076
Br10 0.00139 -0.00051 0.00161
Br11 0.00037 -0.00015 -0.00002
Br12 -0.00072 -0.00109 0.00094
Br13 -0.00043 0.00031 -0.00081
Br14 0.00085 -0.00117 -0.00057
Br15 -0.00026 -0.00083 0.00040
Br16 0.00256 -0.00017 0.00134
Br17 0.00078 0.00077 0.00068
Br18 -0.00559 -0.00724 0.01193
Br19 0.00037 -0.00017 0.00036
Br20 -0.00063 -0.00097 -0.00014
Br21 0.00041 -0.00012 0.00016
Br22 -0.02554 0.00634 -0.00888
Br23 -0.00121 -0.00087 -0.00141
Br24 -0.00505 -0.00673 0.01362
Sr1 -0.00040 -0.00056 0.00084
Sr2 0.07925 0.00029 0.00044
Cs1 -0.00272 -0.00018 0.00106
Cs2 -0.00020 -0.00132 -0.00070
Cs3 0.00078 0.00007 0.00032
Cs4 0.00078 0.00003 -0.00025
Cs5 -0.00034 0.00047 -0.00048
Cs6 -0.00299 0.00010 0.00068
Cs7 0.00057 0.00117 0.00085
Cs8 0.00038 -0.00087 -0.00118
Hg1 -0.00115 -0.00073 -0.00155
Pb1 -0.00058 0.00002 -0.00119
Pb2 -0.00876 0.00338 -0.00413
Pb3 -0.00877 0.00358 -0.00602

Sr2 moved by 0.00006 0.01500 0.00001; energy -177021.502963
Mn1 -0.00002 0.00370 -0.00256
Mn2 -0.00074 0.00424 -0.00099
Br1 -0.00114 0.00138 -0.00228
Br2 -0.00014 0.00157 0.00048
Br3 0.00051 0.00040 -0.00123
Br4 -0.00777 0.00344 -0.00299
Br5 0.00005 -0.00238 -0.00046
Br6 -0.00153 -0.00134 0.00177
Br7 0.00026 -0.00023 -0.00045
Br8 -0.00002 -0.00099 -0.00014
Br9 -0.00044 -0.00092 0.00128
Br10 0.00037 -0.00088 0.00169
Br11 0.00030 -0.00320 -0.00163
Br12 -0.00160 -0.00207 0.00247
Br13 0.00053 -0.00187 -0.00023
Br14 0.00027 -0.00214 -0.00041
Br15 -0.00113 -0.00233 0.00108
Br16 0.00128 -0.00039 0.00116
Br17 0.00005 0.00172 0.00069
Br18 0.00569 0.00750 -0.01287
Br19 0.00125 -0.00204 0.00098
Br20 0.00147 0.02413 0.01316
Br21 0.00136 0.00038 -0.00135
Br22 -0.00867 0.00410 -0.00289
Br23 0.00105 0.02726 0.01356
Br24 0.00590 0.00854 -0.01120
Sr1 -0.00012 0.00563 0.00539
Sr2 -0.00017 -0.08898 0.00221
Cs1 0.00033 -0.00044 0.00196
Cs2 -0.00023 -0.00068 -0.00077
Cs3 -0.00008 0.00396 -0.00159
Cs4 -0.00014 0.00375 -0.00191
Cs5 -0.00036 0.00107 -0.00058
Cs6 -0.00012 -0.00020 0.00138
Cs7 -0.00034 -0.00071 0.00120
Cs8 -0.00057 -0.00273 -0.00098
Hg1 -0.00097 -0.00374 0.00059
Pb1 -0.00010 0.00901 0.00515
Pb2 0.00298 0.00318 -0.00369
Pb3 0.00274 0.00325 -0.00495

Sr2 moved by -0.00006 -0.01500 -0.00001; energy -177021.502963
Mn1 0.00029 -0.00238 0.00077
Mn2 0.00033 -0.00299 0.00136
Br1 0.00064 -0.00002 0.00061
Br2 0.00039 -0.00168 -0.00116
Br3 -0.00147 -0.00045 0.00211
Br4 0.00805 -0.00432 0.00286
Br5 0.00030 0.00128 -0.00030
Br6 0.00115 0.00121 -0.00232
Br7 0.00239 -0.00170 0.00303
Br8 -0.00001 0.00186 0.00054
Br9 0.00126 0.00268 0.00038
Br10 -0.00130 0.00154 -0.00114
Br11 0.00033 0.00263 0.00129
Br12 0.00056 0.00010 -0.00100
Br13 -0.00129 0.00245 -0.00125
Br14 0.00048 0.00134 -0.00016
Br15 0.00052 0.00078 -0.00004
Br16 0.00014 0.00175 -0.00116
Br17 0.00054 -0.00118 -0.00057
Br18 -0.00633 -0.00864 0.01200
Br19 -0.00045 0.00168 -0.00018
Br20 -0.00140 -0.02220 -0.01110
Br21 -0.00044 -0.00069 0.00155
Br22 0.00892 -0.00475 0.00414
Br23 -0.00171 -0.02839 -0.01619
Br24 -0.00573 -0.00789 0.01358
Sr1 -0.00020 -0.00635 -0.00337
Sr2 0.00120 0.08908 -0.00228
Cs1 0.00037 0.00072 -0.00141
Cs2 -0.00028 -0.00214 -0.00031
Cs3 0.00026 -0.00371 0.00246
Cs4 0.00020 -0.00361 0.00163
Cs5 -0.00041 -0.00030 -0.00008
Cs6 -0.00003 0.00093 -0.00168
Cs7 0.00021 0.00264 0.00041
Cs8 0.00000 0.00055 -0.00145
Hg1 -0.00148 0.00337 -0.00270
Pb1 -0.00012 -0.00812 -0.00691
Pb2 -0.00316 -0.00283 0.00521
Pb3 -0.00272 -0.00224 0.00283

Sr2 moved by 0.00002 0.00529 0.01404; energy -177021.502981
Mn1 0.00018 -0.00029 0.00268
Mn2 -0.00084 0.00060 -0.00305
Br1 -0.00100 0.00055 -0.00257
Br2 0.00025 -0.00100 -0.00204
Br3 0.00038 -0.00020 -0.00156
Br4 0.00932 -0.00213 0.00532
Br5 0.00029 0.00054 0.00109
Br6 0.00132 0.00135 -0.00239
Br7 0.00046 -0.00111 -0.00074
Br8 -0.00002 -0.00023 -0.00104
Br9 -0.00037 -0.00024 0.00144
Br10 -0.00112 0.00125 -0.00133
Br11 0.00029 -0.00222 -0.00232
Br12 0.00123 0.00059 -0.00163
Br13 0.00057 -0.00094 0.00026
Br14 0.00049 0.00075 0.00112
Br15 -0.00100 -0.00170 0.00119
Br16 -0.00019 0.00175 -0.00184
Br17 0.00043 -0.00086 -0.00184
Br18 -0.00716 -0.00825 0.01601
Br19 0.00126 -0.00120 0.00142
Br20 0.00130 0.02108 0.01302
Br21 0.00130 -0.00020 -0.00169
Br22 0.00880 -0.00188 0.00576
Br23 0.00091 0.02370 0.01385
Br24 -0.00717 -0.00811 0.01804
Sr1 -0.00018 0.00478 0.00522
Sr2 -0.00016 -0.02919 -0.08142
Cs1 0.00025 0.00148 -0.00037
Cs2 -0.00027 -0.00142 0.00037
Cs3 0.00032 -0.00028 -0.00177
Cs4 0.00026 -0.00058 -0.00210
Cs5 -0.00041 0.00036 0.00054
Cs6 -0.00018 0.00166 -0.00093
Cs7 0.00015 0.00107 0.00442
Cs8 -0.00006 -0.00085 0.00236
Hg1 -0.00100 0.00037 0.00290
Pb1 -0.00025 0.00766 0.00486
Pb2 -0.00416 -0.00335 0.00499
Pb3 -0.00422 -0.00331 0.00376

Sr2 moved by -0.00002 -0.00529 -0.01404; energy -177021.502983
Mn1 0.00009 0.00161 -0.00447
Mn2 0.00043 0.00065 0.00343
Br1 0.00050 0.00080 0.00091
Br2 -0.00001 0.00089 0.00135
Br3 -0.00134 0.00016 0.00244
Br4 -0.00901 0.00114 -0.00553
Br5 0.00007 -0.00164 -0.00186
Br6 -0.00170 -0.00148 0.00183
Br7 0.00220 -0.00082 0.00331
Br8 -0.00001 0.00109 0.00144
Br9 0.00119 0.00201 0.00022
Br10 0.00019 -0.00060 0.00188
Br11 0.00034 0.00165 0.00198
Br12 -0.00227 -0.00256 0.00309
Br13 -0.00132 0.00152 -0.00174
Br14 0.00026 -0.00155 -0.00170
Br15 0.00039 0.00016 -0.00014
Br16 0.00162 -0.00040 0.00184
Br17 0.00016 0.00140 0.00195
Br18 0.00669 0.00749 -0.01699
Br19 -0.00046 0.00084 -0.00062
Br20 -0.00125 -0.01934 -0.01141
Br21 -0.00037 -0.00010 0.00190
Br22 -0.00856 0.00135 -0.00443
Br23 -0.00155 -0.02462 -0.01599
Br24 0.00719 0.00838 -0.01558
Sr1 -0.00014 -0.00550 -0.00318
Sr2 0.00114 0.02927 0.08130
Cs1 0.00045 -0.00122 0.00093
Cs2 -0.00024 -0.00140 -0.00145
Cs3 -0.00014 0.00057 0.00261
Cs4 -0.00020 0.00067 0.00185
Cs5 -0.00037 0.00042 -0.00120
Cs6 0.00003 -0.00092 0.00061
Cs7 -0.00029 0.00087 -0.00285
Cs8 -0.00051 -0.00132 -0.00475
Hg1 -0.00145 -0.00074 -0.00501
Pb1 0.00002 -0.00677 -0.00664
Pb2 0.00398 0.00368 -0.00347
Pb3 0.00425 0.00435 -0.00588

Cs1 moved by 0.01500 -0.00001 0.00001; energy -177021.503540
Mn1 0.00004 0.00069 -0.00096
Mn2 -0.00124 0.00057 0.00055
Br1 -0.00046 0.00089 -0.00110
Br2 0.00032 -0.00003 -0.00031
Br3 0.00153 0.00117 0.00214
Br4 0.00131 -0.00159 -0.00120
Br5 0.00072 -0.00078 -0.00037
Br6 -0.00021 -0.00008 -0.00024
Br7 0.00218 -0.00121 0.00173
Br8 -0.00017 0.00045 0.00022
Br9 0.00164 -0.00050 0.00042
Br10 -0.00028 0.00024 0.00042
Br11 0.00032 -0.00030 -0.00016
Br12 -0.00054 -0.00099 0.00074
Br13 -0.00038 -0.00051 -0.00053
Br14 0.00058 -0.00040 -0.00032
Br15 -0.00030 -0.00081 0.00063
Br16 0.00094 0.00057 0.00015
Br17 0.00088 0.00039 0.00013
Br18 -0.00053 0.00033 -0.00043
Br19 0.00024 -0.00010 0.00023
Br20 -0.00013 0.00023 0.00052
Br21 0.00033 -0.00032 0.00033
Br22 0.00156 0.00147 0.00140
Br23 0.00075 0.00017 -0.00067
Br24 0.00005 0.00024 0.00046
Sr1 0.00414 -0.00055 0.00095
Sr2 0.00357 -0.00001 -0.00015
Cs1 -0.01241 -0.00006 -0.00041
Cs2 -0.00050 -0.00134 -0.00063
Cs3 0.00060 0.00014 0.00033
Cs4 0.00024 0.00005 -0.00012
Cs5 -0.00038 0.00039 -0.00033
Cs6 -0.00024 0.00030 -0.00003
Cs7 0.00059 0.00101 0.00082
Cs8 -0.00005 -0.00109 -0.00120
Hg1 -0.00269 -0.00041 -0.00093
Pb1 0.00012 0.00041 -0.00085
Pb2 -0.00097 0.00066 0.00042
Pb3 -0.00116 0.00075 -0.00166

Cs1 moved by -0.01500 0.00001 -0.00001; energy -177021.503530
Mn1 0.00023 0.00063 -0.00082
Mn2 0.00083 0.00069 -0.00017
Br1 -0.00003 0.00047 -0.00056
Br2 -0.00008 -0.00009 -0.00038
Br3 -0.00252 -0.00125 -0.00134
Br4 -0.00101 0.00065 0.00110
Br5 -0.00037 -0.00030 -0.00040
Br6 -0.00016 -0.00004 -0.00031
Br7 0.00050 -0.00074 0.00082
Br8 0.00014 0.00042 0.00018
Br9 -0.00081 0.00222 0.00123
Br10 -0.00065 0.00042 0.00012
Br11 0.00031 -0.00028 -0.00018
Br12 -0.00051 -0.00098 0.00073
Br13 -0.00039 0.00109 -0.00096
Br14 0.00018 -0.00041 -0.00026
Br15 -0.00031 -0.00073 0.00042
Br16 0.00049 0.00078 -0.00014
Br17 -0.00029 0.00016 -0.00001
Br18 -0.00031 -0.00150 -0.00013
Br19 0.00056 -0.00026 0.00057
Br20 0.00012 0.00020 0.00050
Br21 0.00060 0.00003 -0.00012
Br22 -0.00131 -0.00199 -0.00014
Br23 -0.00125 0.00031 -0.00083
Br24 0.00032 0.00045 0.00159
Sr1 -0.00446 -0.00020 0.00105
Sr2 -0.00257 0.00005 0.00004
Cs1 0.01303 0.00037 0.00102
Cs2 -0.00001 -0.00147 -0.00045
Cs3 -0.00042 0.00014 0.00052
Cs4 -0.00018 0.00006 -0.00013
Cs5 -0.00039 0.00038 -0.00033
Cs6 0.00008 0.00044 -0.00027
Cs7 -0.00072 0.00092 0.00076
Cs8 -0.00052 -0.00108 -0.00123
Hg1 0.00024 0.00006 -0.00118
Pb1 -0.00035 0.00047 -0.00093
Pb2 0.00078 -0.00035 0.00111
Pb3 0.00120 0.00029 -0.00048

Cs1 moved by 0.00006 0.01500 0.00001; energy -177021.503498
Mn1 0.00004 0.00156 -0.00121
Mn2 -0.00007 0.00390 -0.00198
Br1 0.00000 0.00079 -0.00063
Br2 0.00012 -0.00010 -0.00081
Br3 0.00103 0.00178 0.00110
Br4 -0.00142 0.00201 0.00110
Br5 0.00005 0.00176 -0.00052
Br6 -0.00010 -0.00005 -0.00028
Br7 0.00085 0.00026 0.00045
Br8 0.00007 -0.00042 -0.00055
Br9 -0.00120 0.00435 0.00143
Br10 -0.00064 0.00040 0.00007
Br11 0.00032 -0.00031 0.00013
Br12 -0.00112 -0.00168 0.00133
Br13 -0.00097 -0.00094 -0.00033
Br14 0.00035 -0.00249 -0.00101
Br15 -0.00064 -0.00140 0.00112
Br16 0.00139 -0.00018 0.00079
Br17 0.00034 0.00194 0.00060
Br18 -0.00013 -0.00200 0.00006
Br19 0.00093 -0.00092 0.00113
Br20 -0.00008 -0.00061 -0.00009
Br21 0.00018 -0.00014 0.00034
Br22 0.00267 0.00434 0.00220
Br23 -0.00029 0.00315 -0.00007
Br24 0.00045 0.00096 0.00026
Sr1 -0.00057 -0.00088 0.00290
Sr2 0.00080 -0.00060 0.00159
Cs1 -0.00005 -0.01784 -0.00396
Cs2 -0.00015 -0.00047 0.00041
Cs3 0.00012 -0.00028 -0.00037
Cs4 0.00001 0.00157 0.00005
Cs5 -0.00038 0.00060 -0.00095
Cs6 -0.00015 0.00109 0.00047
Cs7 -0.00006 0.00049 -0.00001
Cs8 -0.00028 -0.00102 -0.00066
Hg1 -0.00139 -0.00248 -0.00076
Pb1 -0.00011 0.00149 -0.00142
Pb2 0.00042 -0.00250 0.00146
Pb3 -0.00035 0.00487 -0.00337

Cs1 moved by -0.00006 -0.01500 -0.00001; energy -177021.503494
Mn1 0.00023 -0.00024 -0.00058
Mn2 -0.00034 -0.00268 0.00238
Br1 -0.00050 0.00058 -0.00103
Br2 0.00012 -0.00003 0.00011
Br3 -0.00200 -0.00183 -0.00026
Br4 0.00169 -0.00293 -0.00116
Br5 0.00031 -0.00290 -0.00017
Br6 -0.00028 -0.00007 -0.00027
Br7 0.00179 -0.00220 0.00211
Br8 -0.00011 0.00128 0.00094
Br9 0.00215 -0.00288 0.00021
Br10 -0.00029 0.00026 0.00048
Br11 0.00031 -0.00027 -0.00048
Br12 0.00007 -0.00030 0.00015
Br13 0.00022 0.00149 -0.00115
Br14 0.00040 0.00168 0.00043
Br15 0.00003 -0.00014 -0.00008
Br16 0.00005 0.00152 -0.00078
Br17 0.00026 -0.00134 -0.00052
Br18 -0.00070 0.00084 -0.00062
Br19 -0.00013 0.00057 -0.00033
Br20 0.00006 0.00105 0.00111
Br21 0.00075 -0.00016 -0.00013
Br22 -0.00227 -0.00457 -0.00088
Br23 -0.00029 -0.00267 -0.00145
Br24 -0.00008 -0.00027 0.00180
Sr1 0.00026 0.00023 -0.00086
Sr2 0.00020 0.00055 -0.00173
Cs1 0.00050 0.01805 0.00440
Cs2 -0.00036 -0.00234 -0.00150
Cs3 0.00006 0.00057 0.00121
Cs4 0.00005 -0.00147 -0.00030
Cs5 -0.00040 0.00017 0.00029
Cs6 -0.00001 -0.00035 -0.00077
Cs7 -0.00008 0.00142 0.00161
Cs8 -0.00029 -0.00115 -0.00176
Hg1 -0.00106 0.00210 -0.00134
Pb1 -0.00012 -0.00061 -0.00035
Pb2 -0.00060 0.00282 0.00008
Pb3 0.00038 -0.00379 0.00120

Cs1 moved by 0.00002 0.00529 0.01404; energy -177021.503485
Mn1 0.00021 0.00071 -0.00002
Mn2 0.00001 -0.00012 -0.00191
Br1 -0.00048 0.00093 -0.00163
Br2 0.00011 -0.00179 -0.00225
Br3 0.00241 0.00207 0.00403
Br4 -0.00211 0.00260 0.00364
Br5 0.00027 -0.00059 0.00160
Br6 0.00037 0.00015 -0.00113
Br7 0.00077 -0.00051 0.00075
Br8 -0.00004 -0.00053 -0.00034
Br9 -0.00065 0.00207 0.00224
Br10 -0.00115 0.00077 -0.00079
Br11 0.00030 0.00000 -0.00030
Br12 -0.00064 -0.00093 0.00083
Br13 -0.00025 -0.00008 0.00043
Br14 0.00036 -0.00068 -0.00002
Br15 0.00007 -0.00046 0.00037
Br16 0.00092 0.00045 0.00023
Br17 0.00032 0.00149 0.00132
Br18 -0.00063 -0.00111 0.00075
Br19 0.00021 0.00005 0.00047
Br20 0.00005 -0.00070 0.00001
Br21 0.00072 0.00013 -0.00068
Br22 0.00192 0.00169 0.00257
Br23 -0.00012 0.00193 0.00169
Br24 0.00002 0.00017 -0.00020
Sr1 -0.00004 0.00105 -0.00064
Sr2 -0.00015 0.00137 -0.00075
Cs1 -0.00029 -0.01013 -0.01734
Cs2 -0.00028 -0.00021 0.00014
Cs3 0.00002 -0.00070 0.00050
Cs4 0.00002 0.00062 -0.00027
Cs5 -0.00041 -0.00014 0.00011
Cs6 0.00001 0.00122 0.00040
Cs7 -0.00006 -0.00003 0.00074
Cs8 -0.00027 -0.00042 0.00012
Hg1 -0.00132 -0.00094 0.00311
Pb1 -0.00026 0.00031 0.00028
Pb2 0.00052 -0.00022 0.00588
Pb3 -0.00048 0.00052 -0.00395

Cs1 moved by -0.00002 -0.00529 -0.01404; energy -177021.503475
Mn1 0.00006 0.00061 -0.00176
Mn2 -0.00043 0.00138 0.00227
Br1 -0.00001 0.00042 -0.00003
Br2 0.00013 0.00166 0.00156
Br3 -0.00354 -0.00223 -0.00344
Br4 0.00227 -0.00337 -0.00347
Br5 0.00008 -0.00054 -0.00227
Br6 -0.00074 -0.00027 0.00057
Br7 0.00193 -0.00145 0.00174
Br8 0.00000 0.00139 0.00073
Br9 0.00149 -0.00034 -0.00058
Br10 0.00021 -0.00010 0.00133
Br11 0.00033 -0.00058 -0.00004
Br12 -0.00041 -0.00104 0.00064
Br13 -0.00051 0.00065 -0.00192
Br14 0.00040 -0.00013 -0.00056
Br15 -0.00069 -0.00108 0.00068
Br16 0.00051 0.00090 -0.00023
Br17 0.00027 -0.00092 -0.00125
Br18 -0.00020 -0.00005 -0.00132
Br19 0.00059 -0.00040 0.00033
Br20 -0.00006 0.00113 0.00102
Br21 0.00020 -0.00043 0.00089
Br22 -0.00165 -0.00217 -0.00132
Br23 -0.00044 -0.00145 -0.00322
Br24 0.00034 0.00051 0.00225
Sr1 -0.00029 -0.00173 0.00273
Sr2 0.00113 -0.00138 0.00057
Cs1 0.00122 0.01033 0.01790
Cs2 -0.00023 -0.00261 -0.00122
Cs3 0.00017 0.00098 0.00034
Cs4 0.00003 -0.00051 0.00002
Cs5 -0.00036 0.00091 -0.00076
Cs6 -0.00016 -0.00048 -0.00070
Cs7 -0.00008 0.00196 0.00086
Cs8 -0.00030 -0.00175 -0.00255
Hg1 -0.00112 0.00059 -0.00524
Pb1 0.00004 0.00057 -0.00206
Pb2 -0.00071 0.00052 -0.00430
Pb3 0.00051 0.00052 0.00182

Cs2 moved by 0.01500 -0.00001 0.00001; energy -177021.503522
Mn1 0.00325 0.00068 -0.00087
Mn2 -0.00120 0.00025 0.00063
Br1 -0.00042 0.00083 -0.00108
Br2 0.00070 -0.00010 -0.00050
Br3 0.00112 -0.00132 -0.00010
Br4 0.00031 -0.00059 0.00011
Br5 0.00035 -0.00063 -0.00047
Br6 -0.00007 -0.00019 -0.00069
Br7 0.00164 -0.00187 0.00159
Br8 0.00163 0.00047 0.00017
Br9 0.00211 0.00204 0.00306
Br10 0.00163 -0.00146 -0.00249
Br11 0.00006 -0.00036 -0.00021
Br12 -0.00076 -0.00026 0.00065
Br13 -0.00034 0.00041 0.00011
Br14 0.00085 -0.00024 -0.00016
Br15 -0.00030 -0.00082 0.00060
Br16 0.00286 0.00438 0.00041
Br17 0.00050 0.00024 0.00004
Br18 -0.00040 -0.00062 -0.00023
Br19 0.00023 -0.00006 0.00022
Br20 -0.00001 0.00022 0.00051
Br21 0.00035 -0.00028 0.00029
Br22 0.00028 -0.00044 0.00082
Br23 -0.00045 0.00021 -0.00078
Br24 0.00023 0.00033 0.00105
Sr1 0.00367 -0.00032 0.00102
Sr2 0.00044 0.00001 -0.00010
Cs1 0.00010 0.00024 0.00021
Cs2 -0.01423 -0.00295 -0.00061
Cs3 0.00031 0.00017 0.00044
Cs4 0.00072 0.00002 -0.00007
Cs5 -0.00071 0.00032 -0.00023
Cs6 -0.00007 0.00038 -0.00018
Cs7 0.00017 0.00096 0.00079
Cs8 0.00073 -0.00122 -0.00113
Hg1 -0.00247 -0.00019 -0.00077
Pb1 0.00009 0.00043 -0.00081
Pb2 -0.00162 0.00049 0.00038
Pb3 -0.00129 0.00083 -0.00163

Cs2 moved by -0.01500 0.00001 -0.00001; energy -177021.503530
Mn1 -0.00298 0.00059 -0.00095
Mn2 0.00079 0.00100 -0.00026
Br1 -0.00007 0.00053 -0.00058
Br2 -0.00046 -0.00003 -0.00018
Br3 -0.00210 0.00133 0.00098
Br4 0.00000 -0.00036 -0.00024
Br5 0.00001 -0.00046 -0.00028
Br6 -0.00033 0.00005 0.00012
Br7 0.00102 -0.00006 0.00098
Br8 -0.00163 0.00038 0.00024
Br9 -0.00127 -0.00026 -0.00135
Br10 -0.00251 0.00207 0.00295
Br11 0.00057 -0.00022 -0.00014
Br12 -0.00028 -0.00170 0.00081
Br13 -0.00042 0.00017 -0.00160
Br14 -0.00009 -0.00058 -0.00041
Br15 -0.00031 -0.00072 0.00045
Br16 -0.00147 -0.00313 -0.00042
Br17 0.00009 0.00031 0.00008
Br18 -0.00043 -0.00055 -0.00034
Br19 0.00057 -0.00030 0.00059
Br20 -0.00001 0.00021 0.00052
Br21 0.00058 -0.00002 -0.00008
Br22 -0.00004 -0.00013 0.00044
Br23 -0.00012 0.00026 -0.00075
Br24 0.00014 0.00036 0.00101
Sr1 -0.00399 -0.00031 0.00108
Sr2 0.00055 -0.00003 -0.00005
Cs1 0.00060 0.00003 0.00034
Cs2 0.01369 0.00022 -0.00046
Cs3 -0.00012 0.00012 0.00039
Cs4 -0.00066 0.00007 -0.00017
Cs5 -0.00007 0.00045 -0.00043
Cs6 -0.00008 0.00036 -0.00013
Cs7 -0.00031 0.00097 0.00080
Cs8 -0.00130 -0.00094 -0.00131
Hg1 0.00002 -0.00019 -0.00134
Pb1 -0.00032 0.00046 -0.00096
Pb2 0.00144 -0.00017 0.00118
Pb3 0.00131 0.00022 -0.00051

Cs2 moved by 0.00006 0.01500 0.00001; energy -177021.503464
Mn1 0.00073 -0.00029 0.00046
Mn2 -0.00054 -0.00089 0.00077
Br1 0.00006 -0.00004 -0.00032
Br2 0.00019 0.00239 -0.00106
Br3 -0.00276 0.00325 0.00126
Br4 0.00004 -0.00031 -0.00027
Br5 0.00017 -0.00044 -0.00067
Br6 0.00021 0.00098 -0.00118
Br7 0.00125 -0.00221 0.00176
Br8 -0.00010 0.00325 0.00102
Br9 0.00175 0.00239 0.00213
Br10 -0.00249 0.00258 0.00222
Br11 0.00025 -0.00141 -0.00116
Br12 -0.00015 -0.00220 0.00098
Br13 -0.00041 0.00100 -0.00153
Br14 0.00046 -0.00002 0.00097
Br15 -0.00053 -0.00079 0.00056
Br16 0.00461 0.00793 0.00058
Br17 0.00030 -0.00195 -0.00076
Br18 -0.00100 -0.00131 0.00025
Br19 0.00048 -0.00006 0.00043
Br20 0.00000 0.00007 0.00068
Br21 0.00021 -0.00082 0.00055
Br22 0.00065 -0.00110 0.00145
Br23 -0.00027 -0.00035 -0.00140
Br24 0.00034 0.00067 0.00102
Sr1 -0.00043 -0.00139 0.00272
Sr2 0.00041 0.00072 -0.00036
Cs1 0.00041 0.00107 0.00122
Cs2 -0.00174 -0.02074 -0.00497
Cs3 0.00007 0.00022 0.00105
Cs4 0.00009 -0.00044 -0.00101
Cs5 -0.00044 0.00157 0.00052
Cs6 -0.00007 0.00058 -0.00079
Cs7 -0.00005 0.00248 0.00093
Cs8 -0.00043 -0.00157 -0.00221
Hg1 -0.00103 0.00352 -0.00287
Pb1 -0.00004 0.00158 -0.00109
Pb2 0.00009 -0.00271 0.00163
Pb3 -0.00029 0.00478 -0.00352

Cs2 moved by -0.00006 -0.01500 -0.00001; energy -177021.503506
Mn1 -0.00048 0.00164 -0.00226
Mn2 0.00013 0.00215 -0.00041
Br1 -0.00056 0.00140 -0.00133
Br2 0.00005 -0.00244 0.00028
Br3 0.00167 -0.00305 -0.00036
Br4 0.00026 -0.00065 0.00014
Br5 0.00018 -0.00065 -0.00008
Br6 -0.00058 -0.00111 0.00062
Br7 0.00140 0.00030 0.00081
Br8 0.00008 -0.00239 -0.00063
Br9 -0.00092 -0.00063 -0.00045
Br10 0.00161 -0.00194 -0.00175
Br11 0.00038 0.00083 0.00082
Br12 -0.00090 0.00022 0.00049
Br13 -0.00034 -0.00042 0.00005
Br14 0.00030 -0.00081 -0.00155
Br15 -0.00008 -0.00075 0.00049
Br16 -0.00342 -0.00700 -0.00060
Br17 0.00030 0.00250 0.00088
Br18 0.00017 0.00015 -0.00082
Br19 0.00033 -0.00030 0.00038
Br20 -0.00002 0.00036 0.00034
Br21 0.00071 0.00052 -0.00033
Br22 -0.00041 0.00053 -0.00020
Br23 -0.00029 0.00083 -0.00013
Br24 0.00003 0.00002 0.00104
Sr1 0.00010 0.00067 -0.00066
Sr2 0.00058 -0.00074 0.00021
Cs1 0.00029 -0.00080 -0.00065
Cs2 0.00155 0.01807 0.00402
Cs3 0.00011 0.00006 -0.00022
Cs4 -0.00004 0.00055 0.00076
Cs5 -0.00033 -0.00081 -0.00119
Cs6 -0.00008 0.00016 0.00049
Cs7 -0.00009 -0.00055 0.00067
Cs8 -0.00014 -0.00061 -0.00022
Hg1 -0.00141 -0.00387 0.00074
Pb1 -0.00019 -0.00070 -0.00069
Pb2 -0.00027 0.00301 -0.00007
Pb3 0.00031 -0.00376 0.00141

Cs2 moved by 0.00002 0.00529 0.01404; energy -177021.503460
Mn1 -0.00018 0.00159 -0.00303
Mn2 -0.00045 0.00014 0.00388
Br1 -0.00049 0.00088 -0.00078
Br2 0.00003 0.00035 0.00218
Br3 -0.00182 0.00088 0.00207
Br4 -0.00038 0.00001 -0.00117
Br5 0.00015 -0.00198 -0.00208
Br6 -0.00031 -0.00017 -0.00069
Br7 0.00161 -0.00177 0.00267
Br8 -0.00006 0.00224 0.00273
Br9 0.00362 0.00339 0.00646
Br10 -0.00359 0.00326 0.00536
Br11 0.00040 -0.00154 -0.00075
Br12 -0.00077 -0.00148 0.00186
Br13 0.00011 0.00016 -0.00233
Br14 0.00044 0.00130 -0.00052
Br15 -0.00001 -0.00058 -0.00027
Br16 0.00266 0.00340 0.00109
Br17 0.00029 -0.00032 0.00012
Br18 -0.00054 -0.00062 -0.00014
Br19 -0.00016 0.00014 -0.00060
Br20 -0.00001 0.00031 0.00026
Br21 0.00070 -0.00001 0.00007
Br22 0.00019 -0.00041 0.00076
Br23 -0.00036 -0.00064 -0.00129
Br24 0.00081 0.00075 0.00019
Sr1 0.00022 0.00116 0.00013
Sr2 0.00061 0.00003 0.00081
Cs1 0.00029 0.00136 0.00095
Cs2 -0.00107 -0.01245 -0.01856
Cs3 0.00005 0.00081 0.00179
Cs4 0.00013 -0.00098 -0.00025
Cs5 -0.00031 0.00159 0.00012
Cs6 -0.00007 -0.00014 0.00028
Cs7 -0.00007 0.00158 0.00062
Cs8 -0.00025 -0.00215 -0.00162
Hg1 -0.00099 -0.00042 -0.00349
Pb1 -0.00005 0.00059 0.00038
Pb2 -0.00013 -0.00059 0.00615
Pb3 -0.00023 0.00032 -0.00334

Cs2 moved by -0.00002 -0.00529 -0.01404; energy -177021.503490
Mn1 0.00046 -0.00027 0.00127
Mn2 0.00004 0.00110 -0.00348
Br1 0.00000 0.00048 -0.00088
Br2 0.00022 -0.00042 -0.00294
Br3 0.00085 -0.00088 -0.00120
Br4 0.00069 -0.00097 0.00104
Br5 0.00020 0.00089 0.00132
Br6 -0.00009 0.00002 0.00008
Br7 0.00103 -0.00016 -0.00009
Br8 0.00002 -0.00138 -0.00234
Br9 -0.00261 -0.00149 -0.00444
Br10 0.00286 -0.00277 -0.00510
Br11 0.00023 0.00096 0.00040
Br12 -0.00027 -0.00050 -0.00039
Br13 -0.00085 0.00042 0.00085
Br14 0.00032 -0.00209 -0.00004
Br15 -0.00060 -0.00095 0.00132
Br16 -0.00125 -0.00210 -0.00107
Br17 0.00031 0.00087 0.00000
Br18 -0.00030 -0.00055 -0.00043
Br19 0.00096 -0.00050 0.00140
Br20 -0.00001 0.00012 0.00077
Br21 0.00023 -0.00029 0.00014
Br22 0.00006 -0.00016 0.00050
Br23 -0.00021 0.00111 -0.00023
Br24 -0.00044 -0.00007 0.00187
Sr1 -0.00053 -0.00184 0.00189
Sr2 0.00038 -0.00005 -0.00097
Cs1 0.00041 -0.00108 -0.00040
Cs2 0.00021 0.00963 0.01752
Cs3 0.00013 -0.00053 -0.00095
Cs4 -0.00007 0.00107 0.00000
Cs5 -0.00046 -0.00083 -0.00077
Cs6 -0.00008 0.00088 -0.00059
Cs7 -0.00007 0.00035 0.00098
Cs8 -0.00032 -0.00002 -0.00080
Hg1 -0.00146 0.00005 0.00140
Pb1 -0.00018 0.00029 -0.00214
Pb2 -0.00005 0.00092 -0.00465
Pb3 0.00026 0.00074 0.00117

Cs3 moved by 0.01500 -0.00001 0.00001; energy -177021.503548
Mn1 -0.00089 0.00041 -0.00078
Mn2 0.00252 0.00050 0.00002
Br1 -0.00004 0.00061 -0.00074
Br2 0.00000 -0.00008 -0.00036
Br3 -0.00051 -0.00009 0.00051
Br4 -0.00026 -0.00103 -0.00026
Br5 0.00155 -0.00068 -0.00047
Br6 0.00096 0.00097 0.00199
Br7 0.00134 -0.00095 0.00128
Br8 0.00019 0.00044 0.00019
Br9 0.00000 0.00069 0.00040
Br10 -0.00070 0.00068 0.00087
Br11 0.00088 -0.00013 -0.00016
Br12 -0.00051 -0.00106 0.00080
Br13 0.00077 -0.00078 -0.00260
Br14 0.00016 -0.00032 -0.00022
Br15 -0.00010 -0.00046 0.00047
Br16 0.00062 0.00078 -0.00013
Br17 0.00030 0.00030 0.00008
Br18 -0.00036 -0.00055 -0.00031
Br19 0.00233 0.00264 0.00112
Br20 0.00016 0.00025 0.00052
Br21 0.00055 -0.00010 0.00005
Br22 0.00002 -0.00023 0.00056
Br23 0.00035 0.00004 -0.00081
Br24 0.00092 -0.00223 0.00083
Sr1 -0.00093 0.00000 0.00095
Sr2 -0.00020 -0.00018 0.00023
Cs1 0.00086 0.00017 0.00018
Cs2 -0.00004 -0.00143 -0.00057
Cs3 -0.01106 0.00002 -0.00027
Cs4 -0.00020 -0.00001 -0.00002
Cs5 0.00033 0.00045 -0.00023
Cs6 0.00013 0.00033 -0.00015
Cs7 -0.00006 0.00096 0.00082
Cs8 -0.00048 -0.00104 -0.00133
Hg1 -0.00125 -0.00019 -0.00109
Pb1 -0.00188 0.00057 -0.00127
Pb2 0.00446 0.00027 0.00097
Pb3 0.00008 0.00044 -0.00106

Cs3 moved by -0.01500 0.00001 -0.00001; energy -177021.503546
Mn1 0.00116 0.00091 -0.00101
Mn2 -0.00293 0.00070 0.00032
Br1 -0.00045 0.00075 -0.00092
Br2 0.00024 -0.00006 -0.00034
Br3 -0.00044 0.00004 0.00036
Br4 0.00058 0.00007 0.00013
Br5 -0.00122 -0.00042 -0.00033
Br6 -0.00132 -0.00107 -0.00249
Br7 0.00131 -0.00098 0.00129
Br8 -0.00022 0.00042 0.00021
Br9 0.00081 0.00108 0.00126
Br10 -0.00025 -0.00002 -0.00033
Br11 -0.00025 -0.00045 -0.00019
Br12 -0.00054 -0.00091 0.00067
Br13 -0.00150 0.00132 0.00107
Br14 0.00060 -0.00049 -0.00036
Br15 -0.00048 -0.00110 0.00057
Br16 0.00081 0.00056 0.00013
Br17 0.00029 0.00025 0.00004
Br18 -0.00047 -0.00062 -0.00026
Br19 -0.00157 -0.00309 -0.00033
Br20 -0.00018 0.00018 0.00051
Br21 0.00037 -0.00020 0.00016
Br22 0.00023 -0.00034 0.00070
Br23 -0.00092 0.00044 -0.00071
Br24 -0.00057 0.00297 0.00124
Sr1 0.00061 -0.00068 0.00111
Sr2 0.00118 0.00015 -0.00038
Cs1 -0.00016 0.00011 0.00037
Cs2 -0.00047 -0.00138 -0.00051
Cs3 0.01126 0.00030 0.00113
Cs4 0.00026 0.00011 -0.00023
Cs5 -0.00111 0.00032 -0.00041
Cs6 -0.00028 0.00041 -0.00016
Cs7 -0.00008 0.00097 0.00078
Cs8 -0.00009 -0.00113 -0.00110
Hg1 -0.00120 -0.00017 -0.00102
Pb1 0.00164 0.00033 -0.00050
Pb2 -0.00464 0.00011 0.00062
Pb3 -0.00005 0.00061 -0.00109

Cs3 moved by 0.00006 0.01500 0.00001; energy -177021.503468
Mn1 -0.00011 -0.00166 -0.00014
Mn2 -0.00021 -0.00080 0.00164
Br1 0.00047 -0.00022 0.00001
Br2 0.00023 -0.00123 -0.00116
Br3 -0.00054 -0.00002 0.00049
Br4 -0.00080 -0.00166 -0.00005
Br5 0.00027 0.00233 0.00053
Br6 0.00161 0.00215 0.00103
Br7 0.00143 -0.00105 0.00139
Br8 0.00001 0.00030 -0.00044
Br9 0.00054 0.00151 0.00006
Br10 -0.00076 0.00132 -0.00071
Br11 0.00031 0.00152 -0.00045
Br12 -0.00068 -0.00083 0.00077
Br13 -0.00139 0.00205 0.00062
Br14 0.00032 -0.00140 -0.00117
Br15 -0.00039 -0.00112 0.00072
Br16 0.00075 0.00097 -0.00003
Br17 0.00030 0.00029 0.00041
Br18 -0.00075 -0.00119 0.00019
Br19 0.00335 0.00477 0.00145
Br20 -0.00002 -0.00170 -0.00014
Br21 -0.00032 -0.00105 0.00097
Br22 0.00054 -0.00105 0.00124
Br23 -0.00039 0.00190 -0.00054
Br24 -0.00150 0.00679 0.00159
Sr1 0.00010 -0.00222 0.00152
Sr2 0.00057 0.00384 -0.00199
Cs1 0.00035 -0.00029 -0.00046
Cs2 -0.00023 -0.00132 0.00015
Cs3 0.00005 -0.02187 -0.00296
Cs4 0.00000 0.00081 0.00066
Cs5 -0.00041 -0.00013 -0.00118
Cs6 -0.00008 0.00183 -0.00008
Cs7 -0.00007 0.00123 0.00023
Cs8 -0.00017 -0.00016 -0.00047
Hg1 -0.00132 0.00108 -0.00154
Pb1 -0.00011 0.00577 -0.00365
Pb2 -0.00102 -0.00099 0.00276
Pb3 0.00007 0.00150 -0.00125

Cs3 moved by -0.00006 -0.01500 -0.00001; energy -177021.503464
Mn1 0.00037 0.00299 -0.00165
Mn2 -0.00021 0.00208 -0.00128
Br1 -0.00097 0.00158 -0.00168
Br2 0.00001 0.00111 0.00047
Br3 -0.00041 -0.00003 0.00038
Br4 0.00109 0.00071 -0.00009
Br5 0.00009 -0.00342 -0.00128
Br6 -0.00195 -0.00226 -0.00153
Br7 0.00121 -0.00088 0.00117
Br8 -0.00004 0.00056 0.00084
Br9 0.00028 0.00025 0.00159
Br10 -0.00017 -0.00065 0.00125
Br11 0.00031 -0.00214 0.00017
Br12 -0.00037 -0.00114 0.00070
Br13 0.00066 -0.00149 -0.00215
Br14 0.00043 0.00059 0.00059
Br15 -0.00018 -0.00048 0.00033
Br16 0.00069 0.00037 0.00004
Br17 0.00029 0.00026 -0.00029
Br18 -0.00008 0.00003 -0.00076
Br19 -0.00274 -0.00542 -0.00071
Br20 0.00000 0.00213 0.00116
Br21 0.00125 0.00075 -0.00077
Br22 -0.00030 0.00048 0.00002
Br23 -0.00019 -0.00138 -0.00104
Br24 0.00171 -0.00572 0.00053
Sr1 -0.00042 0.00153 0.00055
Sr2 0.00042 -0.00383 0.00181
Cs1 0.00035 0.00055 0.00102
Cs2 -0.00028 -0.00149 -0.00123
Cs3 0.00044 0.02213 0.00376
Cs4 0.00006 -0.00071 -0.00092
Cs5 -0.00037 0.00091 0.00053
Cs6 -0.00007 -0.00109 -0.00022
Cs7 -0.00007 0.00070 0.00137
Cs8 -0.00040 -0.00201 -0.00195
Hg1 -0.00112 -0.00145 -0.00056
Pb1 -0.00012 -0.00494 0.00191
Pb2 0.00082 0.00126 -0.00120
Pb3 -0.00004 -0.00044 -0.00089

Cs3 moved by 0.00002 0.00529 0.01404; energy -177021.503486
Mn1 -0.00015 0.00005 0.00290
Mn2 -0.00126 0.00152 -0.00120
Br1 -0.00002 0.00048 -0.00055
Br2 0.00009 -0.00103 -0.00090
Br3 -0.00009 0.00017 -0.00045
Br4 0.00048 -0.00101 0.00120
Br5 0.00030 0.00139 0.00218
Br6 0.00206 0.00253 0.00501
Br7 0.00098 -0.00076 0.00049
Br8 -0.00001 -0.00065 -0.00141
Br9 -0.00014 0.00049 -0.00019
Br10 0.00035 -0.00002 -0.00060
Br11 0.00039 0.00051 0.00199
Br12 -0.00013 -0.00069 -0.00018
Br13 -0.00173 0.00207 0.00356
Br14 0.00047 -0.00165 -0.00091
Br15 -0.00076 -0.00122 0.00186
Br16 0.00015 0.00104 -0.00106
Br17 0.00030 0.00053 -0.00009
Br18 -0.00021 -0.00046 -0.00035
Br19 0.00233 0.00201 0.00195
Br20 -0.00001 0.00009 0.00090
Br21 0.00026 -0.00024 0.00039
Br22 0.00000 -0.00011 0.00068
Br23 -0.00028 0.00111 0.00055
Br24 -0.00140 0.00309 0.00249
Sr1 0.00022 -0.00044 0.00537
Sr2 0.00061 -0.00055 -0.00222
Cs1 0.00026 -0.00075 0.00038
Cs2 -0.00023 -0.00078 0.00085
Cs3 -0.00075 -0.01076 -0.01712
Cs4 0.00013 0.00110 0.00055
Cs5 -0.00036 -0.00062 -0.00047
Cs6 -0.00007 0.00105 -0.00035
Cs7 -0.00007 0.00047 0.00128
Cs8 -0.00032 -0.00007 -0.00064
Hg1 -0.00126 0.00005 -0.00029
Pb1 -0.00039 0.00021 -0.00425
Pb2 0.00031 0.00135 -0.00169
Pb3 -0.00005 0.00053 0.00030

Cs3 moved by -0.00002 -0.00529 -0.01404; energy -177021.503473
Mn1 0.00041 0.00126 -0.00466
Mn2 0.00086 -0.00027 0.00161
Br1 -0.00047 0.00088 -0.00111
Br2 0.00015 0.00090 0.00021
Br3 -0.00086 -0.00021 0.00132
Br4 -0.00017 0.00006 -0.00132
Br5 0.00005 -0.00247 -0.00293
Br6 -0.00227 -0.00250 -0.00523
Br7 0.00167 -0.00118 0.00208
Br8 -0.00002 0.00151 0.00180
Br9 0.00097 0.00128 0.00184
Br10 -0.00128 0.00069 0.00116
Br11 0.00024 -0.00113 -0.00226
Br12 -0.00091 -0.00128 0.00165
Br13 0.00112 -0.00164 -0.00533
Br14 0.00029 0.00085 0.00032
Br15 0.00015 -0.00032 -0.00082
Br16 0.00128 0.00031 0.00106
Br17 0.00029 0.00002 0.00021
Br18 -0.00062 -0.00070 -0.00022
Br19 -0.00156 -0.00244 -0.00115
Br20 -0.00001 0.00034 0.00012
Br21 0.00066 -0.00006 -0.00018
Br22 0.00024 -0.00045 0.00057
Br23 -0.00029 -0.00060 -0.00215
Br24 0.00173 -0.00234 -0.00043
Sr1 -0.00054 -0.00023 -0.00336
Sr2 0.00038 0.00053 0.00207
Cs1 0.00044 0.00102 0.00018
Cs2 -0.00029 -0.00203 -0.00192
Cs3 0.00067 0.01101 0.01790
Cs4 -0.00008 -0.00101 -0.00080
Cs5 -0.00041 0.00138 -0.00020
Cs6 -0.00008 -0.00030 0.00005
Cs7 -0.00006 0.00146 0.00032
Cs8 -0.00025 -0.00209 -0.00179
Hg1 -0.00118 -0.00041 -0.00183
Pb1 0.00017 0.00069 0.00246
Pb2 -0.00048 -0.00103 0.00319
Pb3 0.00008 0.00052 -0.00244

Cs4 moved by 0.01500 -0.00001 0.00001; energy -177021.503547
Mn1 -0.00088 0.00043 -0.00075
Mn2 0.00253 0.00062 0.00008
Br1 -0.00007 0.00059 -0.00069
Br2 0.00012 -0.00008 -0.00035
Br3 -0.00053 -0.00007 0.00053
Br4 0.00004 -0.00042 -0.00013
Br5 -0.00004 -0.00050 -0.00034
Br6 -0.00017 -0.00014 -0.00022
Br7 0.00136 -0.00093 0.00124
Br8 0.00062 0.00057 0.00024
Br9 0.00021 0.00120 0.00101
Br10 -0.00057 0.00044 0.00013
Br11 0.00049 -0.00031 -0.00022
Br12 0.00065 0.00002 0.00308
Br13 0.00122 0.00328 -0.00030
Br14 0.00187 -0.00048 -0.00027
Br15 -0.00055 -0.00087 -0.00006
Br16 0.00048 0.00101 0.00061
Br17 0.00017 0.00031 0.00008
Br18 0.00039 -0.00332 -0.00051
Br19 0.00185 -0.00143 -0.00138
Br20 0.00057 -0.00004 0.00044
Br21 0.00051 -0.00015 0.00010
Br22 -0.00031 -0.00087 0.00041
Br23 -0.00008 0.00024 -0.00077
Br24 0.00024 0.00037 0.00100
Sr1 -0.00144 -0.00021 0.00072
Sr2 -0.00025 -0.00017 0.00024
Cs1 0.00056 0.00011 0.00028
Cs2 0.00044 -0.00134 -0.00046
Cs3 -0.00014 0.00011 0.00054
Cs4 -0.01124 0.00000 -0.00088
Cs5 -0.00018 0.00036 -0.00035
Cs6 0.00048 0.00039 -0.00025
Cs7 -0.00028 0.00100 0.00068
Cs8 -0.00028 -0.00108 -0.00119
Hg1 -0.00123 -0.00018 -0.00111
Pb1 -0.00122 0.00090 -0.00105
Pb2 -0.00003 0.00011 0.00081
Pb3 0.00469 0.00053 -0.00094

Cs4 moved by -0.01500 0.00001 -0.00001; energy -177021.503546
Mn1 0.00114 0.00090 -0.00103
Mn2 -0.00294 0.00067 0.00032
Br1 -0.00042 0.00077 -0.00097
Br2 0.00012 -0.00004 -0.00034
Br3 -0.00042 0.00003 0.00034
Br4 0.00026 -0.00053 0.00001
Br5 0.00040 -0.00059 -0.00042
Br6 -0.00020 0.00001 -0.00034
Br7 0.00128 -0.00100 0.00133
Br8 -0.00065 0.00029 0.00016
Br9 0.00058 0.00058 0.00064
Br10 -0.00037 0.00022 0.00041
Br11 0.00014 -0.00027 -0.00012
Br12 -0.00171 -0.00202 -0.00166
Br13 -0.00192 -0.00262 -0.00116
Br14 -0.00109 -0.00032 -0.00027
Br15 -0.00005 -0.00067 0.00110
Br16 0.00097 0.00033 -0.00060
Br17 0.00042 0.00025 0.00004
Br18 -0.00120 0.00209 -0.00007
Br19 -0.00107 0.00110 0.00223
Br20 -0.00059 0.00048 0.00058
Br21 0.00042 -0.00015 0.00011
Br22 0.00054 0.00031 0.00084
Br23 -0.00049 0.00024 -0.00076
Br24 0.00013 0.00032 0.00106
Sr1 0.00112 -0.00050 0.00133
Sr2 0.00124 0.00017 -0.00039
Cs1 0.00014 0.00016 0.00028
Cs2 -0.00095 -0.00146 -0.00063
Cs3 0.00032 0.00017 0.00030
Cs4 0.01127 0.00007 0.00061
Cs5 -0.00059 0.00041 -0.00031
Cs6 -0.00063 0.00034 -0.00004
Cs7 0.00014 0.00092 0.00092
Cs8 -0.00029 -0.00109 -0.00123
Hg1 -0.00121 -0.00019 -0.00100
Pb1 0.00099 -0.00003 -0.00073
Pb2 -0.00016 0.00020 0.00073
Pb3 -0.00466 0.00045 -0.00126

Cs4 moved by 0.00006 0.01500 0.00001; energy -177021.503464
Mn1 -0.00009 -0.00179 -0.00028
Mn2 0.00030 -0.00105 0.00214
Br1 -0.00044 0.00079 -0.00103
Br2 0.00012 -0.00015 -0.00012
Br3 -0.00092 -0.00077 0.00103
Br4 0.00057 -0.00121 0.00057
Br5 0.00008 -0.00161 -0.00135
Br6 -0.00035 0.00009 -0.00022
Br7 0.00170 -0.00170 0.00183
Br8 0.00002 0.00236 0.00082
Br9 0.00109 0.00056 0.00062
Br10 -0.00043 0.00064 0.00025
Br11 0.00035 -0.00018 -0.00058
Br12 0.00126 0.00119 0.00206
Br13 0.00183 0.00589 -0.00046
Br14 0.00042 0.00256 0.00064
Br15 0.00001 -0.00007 -0.00046
Br16 0.00042 0.00169 -0.00097
Br17 0.00039 -0.00072 -0.00070
Br18 -0.00203 0.00562 0.00028
Br19 -0.00114 0.00179 0.00155
Br20 -0.00012 0.00241 0.00082
Br21 0.00060 -0.00002 -0.00006
Br22 -0.00089 -0.00143 0.00064
Br23 -0.00030 -0.00147 -0.00113
Br24 -0.00014 -0.00025 0.00151
Sr1 -0.00019 0.00448 -0.00134
Sr2 0.00052 0.00365 -0.00212
Cs1 0.00035 0.00165 0.00031
Cs2 -0.00028 -0.00191 -0.00145
Cs3 0.00003 0.00090 0.00126
Cs4 -0.00022 -0.02230 -0.00360
Cs5 -0.00036 0.00045 0.00034
Cs6 -0.00006 -0.00010 -0.00088
Cs7 0.00003 0.00182 0.00158
Cs8 -0.00029 -0.00081 -0.00174
Hg1 -0.00119 0.00081 -0.00116
Pb1 0.00027 -0.00222 -0.00013
Pb2 -0.00004 0.00122 0.00063
Pb3 -0.00085 -0.00084 0.00090

Cs4 moved by -0.00006 -0.01500 -0.00001; energy -177021.503462
Mn1 0.00035 0.00310 -0.00150
Mn2 -0.00070 0.00227 -0.00175
Br1 -0.00005 0.00057 -0.00063
Br2 0.00012 0.00003 -0.00057
Br3 -0.00003 0.00073 -0.00015
Br4 -0.00027 0.00026 -0.00070
Br5 0.00027 0.00052 0.00059
Br6 -0.00002 -0.00022 -0.00034
Br7 0.00095 -0.00024 0.00074
Br8 -0.00005 -0.00146 -0.00047
Br9 -0.00030 0.00126 0.00103
Br10 -0.00050 0.00003 0.00029
Br11 0.00028 -0.00040 0.00023
Br12 -0.00233 -0.00318 -0.00064
Br13 -0.00240 -0.00501 -0.00098
Br14 0.00033 -0.00337 -0.00123
Br15 -0.00062 -0.00146 0.00151
Br16 0.00102 -0.00035 0.00097
Br17 0.00021 0.00126 0.00082
Br18 0.00137 -0.00717 -0.00091
Br19 0.00191 -0.00213 -0.00070
Br20 0.00011 -0.00202 0.00026
Br21 0.00032 -0.00028 0.00027
Br22 0.00115 0.00086 0.00062
Br23 -0.00028 0.00195 -0.00039
Br24 0.00052 0.00093 0.00055
Sr1 -0.00013 -0.00512 0.00336
Sr2 0.00047 -0.00370 0.00199
Cs1 0.00035 -0.00139 0.00025
Cs2 -0.00023 -0.00091 0.00037
Cs3 0.00015 -0.00061 -0.00042
Cs4 -0.00004 0.02241 0.00337
Cs5 -0.00041 0.00032 -0.00100
Cs6 -0.00009 0.00084 0.00057
Cs7 -0.00017 0.00010 0.00001
Cs8 -0.00028 -0.00136 -0.00069
Hg1 -0.00125 -0.00117 -0.00095
Pb1 -0.00050 0.00310 -0.00165
Pb2 -0.00014 -0.00091 0.00092
Pb3 0.00089 0.00193 -0.00306

Cs4 moved by 0.00002 0.00529 0.01404; energy -177021.503479
Mn1 -0.00018 0.00034 0.00305
Mn2 -0.00071 0.00124 -0.00081
Br1 -0.00093 0.00111 -0.00188
Br2 0.00011 0.00032 -0.00044
Br3 -0.00044 0.00007 0.00052
Br4 0.00005 -0.00032 0.00002
Br5 0.00022 -0.00171 -0.00098
Br6 0.00020 0.00020 -0.00119
Br7 0.00128 -0.00097 0.00131
Br8 0.00006 0.00112 0.00146
Br9 0.00023 0.00056 0.00199
Br10 -0.00101 0.00066 -0.00080
Br11 0.00033 -0.00182 -0.00200
Br12 0.00172 0.00145 0.00593
Br13 0.00105 0.00279 0.00043
Br14 0.00049 0.00152 0.00220
Br15 -0.00047 -0.00093 -0.00067
Br16 0.00152 0.00031 -0.00099
Br17 0.00026 -0.00077 -0.00060
Br18 -0.00198 0.00214 0.00117
Br19 -0.00208 0.00236 0.00455
Br20 0.00006 0.00012 0.00182
Br21 0.00108 0.00021 -0.00092
Br22 0.00041 -0.00082 0.00190
Br23 -0.00028 -0.00027 -0.00057
Br24 0.00037 0.00043 0.00098
Sr1 -0.00036 -0.00052 -0.00138
Sr2 0.00062 -0.00036 -0.00216
Cs1 0.00035 0.00083 0.00008
Cs2 -0.00022 -0.00240 -0.00067
Cs3 0.00017 0.00115 0.00111
Cs4 -0.00055 -0.01106 -0.01732
Cs5 -0.00035 0.00102 0.00101
Cs6 -0.00018 -0.00050 -0.00009
Cs7 -0.00011 0.00199 0.00147
Cs8 -0.00030 -0.00161 -0.00072
Hg1 -0.00113 -0.00017 0.00008
Pb1 0.00046 0.00043 0.00440
Pb2 -0.00016 0.00012 0.00204
Pb3 0.00041 0.00174 -0.00334

Cs4 moved by -0.00002 -0.00529 -0.01404; energy -177021.503482
Mn1 0.00045 0.00100 -0.00487
Mn2 0.00028 0.00001 0.00115
Br1 0.00043 0.00025 0.00022
Br2 0.00013 -0.00045 -0.00025
Br3 -0.00051 -0.00011 0.00034
Br4 0.00026 -0.00064 -0.00014
Br5 0.00013 0.00062 0.00023
Br6 -0.00057 -0.00033 0.00064
Br7 0.00137 -0.00096 0.00125
Br8 -0.00009 -0.00024 -0.00113
Br9 0.00058 0.00121 -0.00033
Br10 0.00009 0.00000 0.00134
Br11 0.00030 0.00124 0.00166
Br12 -0.00293 -0.00358 -0.00481
Br13 -0.00176 -0.00215 -0.00191
Br14 0.00028 -0.00233 -0.00279
Br15 -0.00014 -0.00061 0.00172
Br16 -0.00009 0.00103 0.00097
Br17 0.00034 0.00131 0.00072
Br18 0.00120 -0.00338 -0.00174
Br19 0.00273 -0.00257 -0.00347
Br20 -0.00008 0.00028 -0.00072
Br21 -0.00015 -0.00050 0.00112
Br22 -0.00017 0.00025 -0.00066
Br23 -0.00030 0.00075 -0.00095
Br24 0.00000 0.00025 0.00108
Sr1 0.00004 -0.00018 0.00344
Sr2 0.00037 0.00035 0.00200
Cs1 0.00034 -0.00057 0.00048
Cs2 -0.00030 -0.00040 -0.00040
Cs3 0.00002 -0.00086 -0.00027
Cs4 0.00088 0.01121 0.01714
Cs5 -0.00042 -0.00026 -0.00167
Cs6 0.00002 0.00124 -0.00022
Cs7 -0.00003 -0.00007 0.00013
Cs8 -0.00027 -0.00056 -0.00171
Hg1 -0.00131 -0.00019 -0.00218
Pb1 -0.00069 0.00044 -0.00614
Pb2 -0.00002 0.00020 -0.00050
Pb3 -0.00040 -0.00069 0.00125

Cs5 moved by 0.01500 -0.00001 0.00001; energy -177021.503525
Mn1 0.00312 0.00073 -0.00081
Mn2 -0.00107 0.00030 0.00054
Br1 -0.00010 0.00017 -0.00077
Br2 0.00031 -0.00012 -0.00037
Br3 -0.00055 -0.00012 0.00058
Br4 0.00031 -0.00063 0.00013
Br5 0.00063 -0.00039 -0.00026
Br6 -0.00044 0.00064 -0.00035
Br7 0.00122 -0.00087 0.00109
Br8 -0.00028 0.00037 0.00016
Br9 0.00044 0.00086 0.00086
Br10 0.00163 0.00403 0.00068
Br11 0.00218 -0.00024 -0.00020
Br12 -0.00041 -0.00112 0.00028
Br13 -0.00049 0.00038 -0.00089
Br14 0.00054 -0.00048 -0.00037
Br15 0.00100 0.00021 0.00339
Br16 0.00264 -0.00095 -0.00249
Br17 0.00086 0.00026 -0.00007
Br18 -0.00037 -0.00060 -0.00026
Br19 0.00021 0.00008 0.00094
Br20 -0.00014 0.00021 0.00050
Br21 0.00168 -0.00194 -0.00002
Br22 0.00028 -0.00039 0.00080
Br23 -0.00029 0.00025 -0.00076
Br24 0.00019 0.00030 0.00109
Sr1 -0.00005 -0.00035 0.00106
Sr2 0.00044 0.00001 -0.00011
Cs1 0.00036 0.00014 0.00025
Cs2 -0.00057 -0.00146 -0.00044
Cs3 0.00081 0.00012 0.00045
Cs4 0.00024 0.00008 -0.00009
Cs5 -0.01372 -0.00138 -0.00079
Cs6 -0.00032 0.00047 -0.00020
Cs7 0.00102 0.00083 0.00089
Cs8 -0.00006 -0.00108 -0.00122
Hg1 -0.00233 -0.00010 -0.00088
Pb1 0.00391 0.00048 -0.00107
Pb2 -0.00135 0.00048 0.00021
Pb3 -0.00149 0.00082 -0.00147

Cs5 moved by -0.01500 0.00001 -0.00001; energy -177021.503537
Mn1 -0.00285 0.00064 -0.00095
Mn2 0.00065 0.00095 -0.00016
Br1 -0.00041 0.00118 -0.00089
Br2 -0.00007 0.00000 -0.00032
Br3 -0.00040 0.00008 0.00029
Br4 -0.00001 -0.00032 -0.00025
Br5 -0.00028 -0.00070 -0.00050
Br6 0.00006 -0.00078 -0.00021
Br7 0.00143 -0.00106 0.00147
Br8 0.00025 0.00049 0.00023
Br9 0.00038 0.00091 0.00080
Br10 -0.00253 -0.00327 -0.00013
Br11 -0.00158 -0.00032 -0.00014
Br12 -0.00061 -0.00084 0.00120
Br13 -0.00027 0.00019 -0.00060
Br14 0.00022 -0.00033 -0.00021
Br15 -0.00163 -0.00178 -0.00241
Br16 -0.00125 0.00234 0.00257
Br17 -0.00027 0.00029 0.00019
Br18 -0.00046 -0.00057 -0.00030
Br19 0.00060 -0.00044 -0.00014
Br20 0.00012 0.00023 0.00053
Br21 -0.00072 0.00158 0.00022
Br22 -0.00003 -0.00018 0.00045
Br23 -0.00028 0.00023 -0.00076
Br24 0.00018 0.00038 0.00097
Sr1 -0.00027 -0.00034 0.00099
Sr2 0.00055 -0.00003 -0.00005
Cs1 0.00034 0.00012 0.00030
Cs2 0.00006 -0.00135 -0.00064
Cs3 -0.00063 0.00017 0.00038
Cs4 -0.00018 0.00003 -0.00016
Cs5 0.01295 0.00208 0.00013
Cs6 0.00017 0.00028 -0.00010
Cs7 -0.00116 0.00109 0.00072
Cs8 -0.00052 -0.00108 -0.00121
Hg1 -0.00011 -0.00025 -0.00122
Pb1 -0.00414 0.00034 -0.00075
Pb2 0.00117 -0.00018 0.00133
Pb3 0.00151 0.00022 -0.00069

Cs5 moved by 0.00006 0.01500 0.00001; energy -177021.503491
Mn1 0.00079 -0.00043 0.00034
Mn2 -0.00043 -0.00098 0.00090
Br1 -0.00046 -0.00007 -0.00064
Br2 0.00013 -0.00227 -0.00119
Br3 -0.00067 -0.00068 0.00081
Br4 0.00067 -0.00130 0.00075
Br5 0.00026 -0.00014 0.00088
Br6 0.00018 -0.00128 -0.00003
Br7 0.00158 -0.00167 0.00173
Br8 -0.00009 -0.00049 -0.00062
Br9 0.00034 0.00094 0.00072
Br10 0.00357 0.00791 0.00090
Br11 0.00018 0.00255 0.00075
Br12 -0.00016 0.00004 -0.00017
Br13 -0.00044 0.00049 -0.00088
Br14 0.00036 -0.00030 -0.00060
Br15 0.00122 0.00070 0.00191
Br16 -0.00123 0.00287 0.00185
Br17 0.00037 0.00272 -0.00066
Br18 -0.00026 -0.00026 -0.00028
Br19 0.00016 0.00058 -0.00050
Br20 -0.00001 -0.00022 0.00003
Br21 -0.00127 0.00329 0.00042
Br22 0.00000 -0.00012 0.00041
Br23 -0.00028 0.00021 -0.00048
Br24 -0.00039 -0.00038 0.00157
Sr1 -0.00013 0.00047 0.00088
Sr2 0.00041 0.00068 -0.00037
Cs1 0.00036 0.00035 -0.00036
Cs2 -0.00032 -0.00021 0.00031
Cs3 0.00016 -0.00038 -0.00046
Cs4 0.00000 0.00012 0.00053
Cs5 -0.00233 -0.01901 -0.00447
Cs6 -0.00002 0.00133 0.00079
Cs7 -0.00019 0.00045 -0.00018
Cs8 -0.00027 0.00041 -0.00108
Hg1 -0.00109 0.00328 -0.00256
Pb1 -0.00048 -0.00132 0.00094
Pb2 -0.00042 0.00441 -0.00168
Pb3 0.00019 -0.00229 -0.00021

Cs5 moved by -0.00006 -0.01500 -0.00001; energy -177021.503480
Mn1 -0.00051 0.00172 -0.00211
Mn2 0.00001 0.00222 -0.00052
Br1 -0.00006 0.00138 -0.00102
Br2 0.00011 0.00215 0.00049
Br3 -0.00029 0.00064 0.00006
Br4 -0.00036 0.00034 -0.00087
Br5 0.00010 -0.00093 -0.00164
Br6 -0.00054 0.00116 -0.00052
Br7 0.00107 -0.00026 0.00083
Br8 0.00006 0.00135 0.00101
Br9 0.00047 0.00083 0.00093
Br10 -0.00425 -0.00683 -0.00033
Br11 0.00044 -0.00313 -0.00110
Br12 -0.00089 -0.00200 0.00164
Br13 -0.00031 0.00008 -0.00060
Br14 0.00040 -0.00051 0.00002
Br15 -0.00184 -0.00223 -0.00088
Br16 0.00262 -0.00151 -0.00177
Br17 0.00022 -0.00224 0.00087
Br18 -0.00058 -0.00091 -0.00028
Br19 0.00064 -0.00094 0.00130
Br20 -0.00001 0.00065 0.00099
Br21 0.00233 -0.00384 -0.00023
Br22 0.00024 -0.00045 0.00085
Br23 -0.00029 0.00027 -0.00105
Br24 0.00076 0.00106 0.00050
Sr1 -0.00019 -0.00116 0.00118
Sr2 0.00058 -0.00069 0.00021
Cs1 0.00034 -0.00008 0.00092
Cs2 -0.00019 -0.00260 -0.00138
Cs3 0.00003 0.00066 0.00129
Cs4 0.00006 -0.00002 -0.00078
Cs5 0.00124 0.01966 0.00368
Cs6 -0.00013 -0.00060 -0.00111
Cs7 0.00006 0.00148 0.00178
Cs8 -0.00030 -0.00258 -0.00134
Hg1 -0.00136 -0.00366 0.00047
Pb1 0.00027 0.00225 -0.00273
Pb2 0.00023 -0.00407 0.00320
Pb3 -0.00016 0.00335 -0.00195

Cs5 moved by 0.00002 0.00529 0.01404; energy -177021.503475
Mn1 -0.00017 0.00147 -0.00310
Mn2 -0.00050 0.00035 0.00340
Br1 0.00015 0.00002 0.00054
Br2 0.00012 -0.00080 -0.00035
Br3 -0.00037 0.00002 0.00052
Br4 0.00022 -0.00062 0.00006
Br5 0.00023 0.00102 -0.00064
Br6 -0.00043 -0.00056 0.00082
Br7 0.00124 -0.00088 0.00151
Br8 0.00007 -0.00063 -0.00024
Br9 0.00061 0.00099 0.00010
Br10 0.00146 0.00308 0.00134
Br11 0.00030 0.00150 0.00223
Br12 -0.00067 -0.00110 0.00029
Br13 -0.00074 0.00048 -0.00162
Br14 0.00036 -0.00177 -0.00191
Br15 0.00236 0.00136 0.00677
Br16 -0.00236 0.00355 0.00499
Br17 0.00022 0.00065 0.00281
Br18 0.00021 -0.00017 -0.00112
Br19 0.00114 -0.00049 -0.00078
Br20 -0.00007 -0.00049 0.00004
Br21 -0.00101 0.00073 0.00172
Br22 -0.00042 0.00019 -0.00047
Br23 -0.00029 0.00049 -0.00092
Br24 0.00006 0.00030 0.00118
Sr1 -0.00015 -0.00019 0.00185
Sr2 0.00061 0.00000 0.00078
Cs1 0.00035 -0.00038 0.00071
Cs2 -0.00019 -0.00018 -0.00010
Cs3 0.00020 -0.00084 0.00028
Cs4 0.00000 0.00070 0.00121
Cs5 -0.00126 -0.01023 -0.01814
Cs6 -0.00013 0.00159 0.00058
Cs7 -0.00003 -0.00013 0.00037
Cs8 -0.00028 -0.00045 -0.00141
Hg1 -0.00105 -0.00032 -0.00368
Pb1 0.00058 0.00190 -0.00249
Pb2 -0.00035 0.00007 -0.00141
Pb3 -0.00003 -0.00024 0.00427

Cs5 moved by -0.00002 -0.00529 -0.01404; energy -177021.503480
Mn1 0.00043 -0.00015 0.00128
Mn2 0.00008 0.00091 -0.00305
Br1 -0.00065 0.00134 -0.00221
Br2 0.00012 0.00067 -0.00034
Br3 -0.00058 -0.00006 0.00035
Br4 0.00008 -0.00033 -0.00020
Br5 0.00012 -0.00212 -0.00013
Br6 0.00006 0.00044 -0.00137
Br7 0.00141 -0.00105 0.00106
Br8 -0.00010 0.00149 0.00063
Br9 0.00020 0.00078 0.00156
Br10 -0.00237 -0.00237 -0.00082
Br11 0.00034 -0.00208 -0.00258
Br12 -0.00035 -0.00086 0.00124
Br13 -0.00001 0.00009 0.00014
Br14 0.00039 0.00096 0.00133
Br15 -0.00317 -0.00302 -0.00611
Br16 0.00359 -0.00204 -0.00472
Br17 0.00037 -0.00016 -0.00262
Br18 -0.00104 -0.00099 0.00055
Br19 -0.00035 0.00014 0.00158
Br20 0.00005 0.00092 0.00098
Br21 0.00196 -0.00106 -0.00151
Br22 0.00066 -0.00076 0.00172
Br23 -0.00028 -0.00001 -0.00060
Br24 0.00031 0.00038 0.00088
Sr1 -0.00017 -0.00049 0.00020
Sr2 0.00038 -0.00002 -0.00093
Cs1 0.00035 0.00064 -0.00015
Cs2 -0.00033 -0.00262 -0.00098
Cs3 -0.00001 0.00113 0.00056
Cs4 0.00006 -0.00060 -0.00146
Cs5 0.00083 0.01101 0.01747
Cs6 -0.00002 -0.00086 -0.00088
Cs7 -0.00010 0.00206 0.00122
Cs8 -0.00029 -0.00172 -0.00102
Hg1 -0.00139 -0.00004 0.00157
Pb1 -0.00082 -0.00102 0.00076
Pb2 0.00016 0.00023 0.00297
Pb3 0.00006 0.00127 -0.00636

Cs6 moved by 0.01500 -0.00001 0.00001; energy -177021.503534
Mn1 0.00004 0.00069 -0.00097
Mn2 -0.00113 0.00056 0.00046
Br1 0.00038 0.00058 -0.00096
Br2 0.00069 0.00005 -0.00028
Br3 -0.00056 -0.00015 0.00060
Br4 0.00157 0.00129 0.00071
Br5 0.00036 -0.00056 -0.00041
Br6 -0.00021 -0.00007 -0.00027
Br7 0.00118 -0.00080 0.00108
Br8 -0.00002 0.00042 0.00021
Br9 0.00045 0.00088 0.00089
Br10 -0.00024 0.00022 0.00042
Br11 0.00019 -0.00026 -0.00015
Br12 -0.00055 -0.00101 0.00077
Br13 -0.00048 0.00034 -0.00087
Br14 0.00091 -0.00067 -0.00023
Br15 0.00058 -0.00276 0.00044
Br16 0.00090 0.00058 0.00016
Br17 0.00048 0.00030 0.00011
Br18 -0.00055 -0.00069 -0.00082
Br19 0.00020 -0.00066 0.00030
Br20 0.00147 0.00023 0.00062
Br21 0.00217 0.00085 0.00264
Br22 0.00129 -0.00138 -0.00049
Br23 -0.00042 0.00026 -0.00076
Br24 0.00009 0.00123 0.00089
Sr1 -0.00004 -0.00036 0.00104
Sr2 0.00340 -0.00009 -0.00019
Cs1 0.00019 0.00006 0.00040
Cs2 -0.00025 -0.00140 -0.00054
Cs3 0.00029 0.00013 0.00043
Cs4 0.00058 0.00007 -0.00024
Cs5 -0.00063 0.00044 -0.00040
Cs6 -0.01276 0.00029 -0.00104
Cs7 0.00015 0.00096 0.00081
Cs8 0.00039 -0.00104 -0.00119
Hg1 -0.00251 -0.00035 -0.00100
Pb1 0.00444 0.00037 -0.00092
Pb2 -0.00122 0.00042 0.00019
Pb3 -0.00085 0.00103 -0.00141

Cs6 moved by -0.01500 0.00001 -0.00001; energy -177021.503536
Mn1 0.00023 0.00063 -0.00082
Mn2 0.00071 0.00068 -0.00009
Br1 -0.00091 0.00079 -0.00068
Br2 -0.00045 -0.00017 -0.00041
Br3 -0.00039 0.00011 0.00027
Br4 -0.00128 -0.00229 -0.00085
Br5 -0.00001 -0.00053 -0.00035
Br6 -0.00017 -0.00006 -0.00029
Br7 0.00147 -0.00113 0.00149
Br8 -0.00002 0.00044 0.00019
Br9 0.00037 0.00089 0.00077
Br10 -0.00068 0.00044 0.00012
Br11 0.00043 -0.00033 -0.00021
Br12 -0.00050 -0.00096 0.00070
Br13 -0.00027 0.00023 -0.00061
Br14 -0.00015 -0.00014 -0.00034
Br15 -0.00120 0.00127 0.00061
Br16 0.00052 0.00077 -0.00016
Br17 0.00011 0.00024 0.00001
Br18 -0.00028 -0.00047 0.00026
Br19 0.00062 0.00030 0.00051
Br20 -0.00157 0.00018 0.00037
Br21 -0.00121 -0.00111 -0.00236
Br22 -0.00104 0.00080 0.00171
Br23 -0.00015 0.00022 -0.00077
Br24 0.00029 -0.00053 0.00117
Sr1 -0.00028 -0.00033 0.00101
Sr2 -0.00242 0.00002 0.00000
Cs1 0.00051 0.00020 0.00016
Cs2 -0.00026 -0.00141 -0.00054
Cs3 -0.00011 0.00015 0.00041
Cs4 -0.00053 0.00004 -0.00002
Cs5 -0.00014 0.00033 -0.00025
Cs6 0.01268 0.00041 0.00068
Cs7 -0.00029 0.00096 0.00079
Cs8 -0.00096 -0.00113 -0.00123
Hg1 0.00007 -0.00003 -0.00111
Pb1 -0.00467 0.00059 -0.00081
Pb2 0.00103 -0.00009 0.00136
Pb3 0.00089 0.00002 -0.00072

Cs6 moved by 0.00006 0.01500 0.00001; energy -177021.503498
Mn1 0.00004 0.00152 -0.00120
Mn2 -0.00002 0.00368 -0.00164
Br1 -0.00088 0.00194 -0.00158
Br2 0.00014 0.00157 0.00037
Br3 -0.00061 0.00008 0.00054
Br4 0.00258 0.00393 0.00150
Br5 0.00015 -0.00253 -0.00107
Br6 -0.00078 -0.00074 0.00031
Br7 0.00140 -0.00073 0.00131
Br8 -0.00001 0.00047 0.00057
Br9 0.00020 0.00030 0.00131
Br10 0.00022 -0.00051 0.00105
Br11 0.00039 -0.00107 -0.00080
Br12 -0.00042 -0.00097 0.00072
Br13 -0.00003 -0.00039 -0.00016
Br14 0.00021 0.00200 -0.00070
Br15 -0.00176 0.00404 0.00065
Br16 0.00053 0.00075 -0.00022
Br17 0.00029 0.00016 -0.00048
Br18 -0.00015 0.00002 -0.00107
Br19 -0.00047 -0.00089 0.00038
Br20 -0.00002 0.00302 0.00125
Br21 0.00220 0.00167 0.00085
Br22 -0.00141 0.00212 0.00161
Br23 -0.00036 -0.00048 -0.00127
Br24 0.00044 -0.00106 0.00138
Sr1 -0.00014 0.00037 0.00069
Sr2 0.00079 -0.00056 0.00151
Cs1 0.00028 0.00086 0.00091
Cs2 -0.00025 -0.00120 -0.00116
Cs3 0.00006 0.00160 0.00059
Cs4 0.00005 -0.00042 -0.00088
Cs5 -0.00029 0.00135 0.00062
Cs6 -0.00006 -0.01809 -0.00416
Cs7 -0.00006 0.00103 0.00137
Cs8 -0.00027 -0.00157 -0.00202
Hg1 -0.00132 -0.00260 -0.00060
Pb1 -0.00071 -0.00098 0.00133
Pb2 -0.00048 0.00437 -0.00152
Pb3 0.00054 -0.00205 -0.00029

Cs6 moved by -0.00006 -0.01500 -0.00001; energy -177021.503486
Mn1 0.00023 -0.00020 -0.00058
Mn2 -0.00040 -0.00242 0.00199
Br1 0.00039 -0.00057 -0.00008
Br2 0.00009 -0.00175 -0.00103
Br3 -0.00034 -0.00013 0.00034
Br4 -0.00243 -0.00522 -0.00170
Br5 0.00021 0.00144 0.00032
Br6 0.00041 0.00062 -0.00087
Br7 0.00125 -0.00120 0.00126
Br8 -0.00002 0.00039 -0.00018
Br9 0.00062 0.00146 0.00034
Br10 -0.00115 0.00118 -0.00052
Br11 0.00023 0.00050 0.00045
Br12 -0.00062 -0.00100 0.00074
Br13 -0.00072 0.00096 -0.00132
Br14 0.00054 -0.00276 0.00005
Br15 0.00102 -0.00526 0.00040
Br16 0.00090 0.00060 0.00022
Br17 0.00030 0.00039 0.00060
Br18 -0.00068 -0.00119 0.00051
Br19 0.00128 0.00057 0.00042
Br20 0.00001 -0.00258 -0.00022
Br21 -0.00126 -0.00196 -0.00061
Br22 0.00168 -0.00271 -0.00043
Br23 -0.00021 0.00096 -0.00025
Br24 -0.00008 0.00175 0.00068
Sr1 -0.00018 -0.00106 0.00135
Sr2 0.00019 0.00057 -0.00167
Cs1 0.00042 -0.00059 -0.00036
Cs2 -0.00027 -0.00161 0.00008
Cs3 0.00013 -0.00132 0.00025
Cs4 0.00000 0.00052 0.00063
Cs5 -0.00048 -0.00058 -0.00126
Cs6 0.00018 0.01887 0.00398
Cs7 -0.00008 0.00090 0.00023
Cs8 -0.00030 -0.00059 -0.00040
Hg1 -0.00112 0.00225 -0.00152
Pb1 0.00047 0.00181 -0.00308
Pb2 0.00029 -0.00409 0.00310
Pb3 -0.00051 0.00309 -0.00184

Cs6 moved by 0.00002 0.00529 0.01404; energy -177021.503476
Mn1 0.00021 0.00069 -0.00005
Mn2 -0.00013 -0.00007 -0.00209
Br1 -0.00074 0.00104 -0.00056
Br2 0.00015 0.00117 0.00089
Br3 -0.00031 0.00019 -0.00027
Br4 0.00193 0.00151 0.00188
Br5 0.00017 -0.00086 -0.00010
Br6 -0.00030 -0.00001 -0.00019
Br7 0.00114 -0.00074 0.00052
Br8 -0.00003 0.00079 0.00009
Br9 0.00059 0.00111 0.00084
Br10 -0.00025 0.00009 0.00051
Br11 0.00030 -0.00107 -0.00063
Br12 0.00004 -0.00077 -0.00011
Br13 -0.00041 0.00044 -0.00048
Br14 0.00051 -0.00055 0.00178
Br15 -0.00163 0.00071 0.00187
Br16 0.00003 0.00110 -0.00106
Br17 0.00027 -0.00148 -0.00184
Br18 -0.00055 -0.00076 -0.00147
Br19 0.00080 -0.00059 0.00175
Br20 0.00017 0.00205 0.00292
Br21 0.00331 0.00181 0.00486
Br22 -0.00195 0.00249 0.00389
Br23 -0.00023 -0.00051 -0.00117
Br24 -0.00002 -0.00017 0.00202
Sr1 -0.00022 -0.00046 0.00185
Sr2 -0.00015 0.00123 -0.00081
Cs1 0.00044 0.00096 0.00084
Cs2 -0.00028 -0.00193 -0.00010
Cs3 0.00009 0.00072 0.00025
Cs4 -0.00006 -0.00079 -0.00006
Cs5 -0.00040 0.00162 0.00040
Cs6 -0.00102 -0.00991 -0.01824
Cs7 -0.00005 0.00162 0.00210
Cs8 -0.00027 -0.00207 -0.00130
Hg1 -0.00131 -0.00079 0.00276
Pb1 0.00012 0.00171 -0.00340
Pb2 -0.00059 0.00023 -0.00206
Pb3 0.00065 0.00025 0.00398

Cs6 moved by -0.00002 -0.00529 -0.01404; energy -177021.503477
Mn1 0.00006 0.00064 -0.00174
Mn2 -0.00028 0.00131 0.00247
Br1 0.00019 0.00035 -0.00100
Br2 0.00009 -0.00132 -0.00154
Br3 -0.00064 -0.00023 0.00114
Br4 -0.00166 -0.00255 -0.00201
Br5 0.00019 -0.00023 -0.00065
Br6 -0.00008 -0.00012 -0.00037
Br7 0.00150 -0.00119 0.00205
Br8 0.00000 0.00007 0.00030
Br9 0.00022 0.00066 0.00081
Br10 -0.00068 0.00057 0.00004
Br11 0.00033 0.00049 0.00029
Br12 -0.00109 -0.00120 0.00159
Br13 -0.00034 0.00014 -0.00101
Br14 0.00024 -0.00021 -0.00245
Br15 0.00099 -0.00221 -0.00083
Br16 0.00140 0.00024 0.00107
Br17 0.00032 0.00203 0.00196
Br18 -0.00027 -0.00041 0.00091
Br19 0.00001 0.00024 -0.00094
Br20 -0.00019 -0.00161 -0.00189
Br21 -0.00221 -0.00200 -0.00436
Br22 0.00233 -0.00324 -0.00293
Br23 -0.00034 0.00098 -0.00036
Br24 0.00039 0.00085 0.00004
Sr1 -0.00010 -0.00023 0.00020
Sr2 0.00115 -0.00125 0.00069
Cs1 0.00026 -0.00070 -0.00028
Cs2 -0.00024 -0.00088 -0.00098
Cs3 0.00010 -0.00044 0.00059
Cs4 0.00012 0.00090 -0.00018
Cs5 -0.00037 -0.00084 -0.00106
Cs6 0.00065 0.01070 0.01791
Cs7 -0.00009 0.00031 -0.00050
Cs8 -0.00030 -0.00010 -0.00113
Hg1 -0.00113 0.00041 -0.00485
Pb1 -0.00034 -0.00083 0.00157
Pb2 0.00041 0.00009 0.00359
Pb3 -0.00062 0.00081 -0.00616

Cs7 moved by 0.01500 -0.00001 0.00001; energy -177021.503535
Mn1 -0.00076 0.00060 -0.00058
Mn2 -0.00017 0.00065 0.00019
Br1 0.00139 -0.00040 -0.00340
Br2 -0.00012 -0.00011 -0.00038
Br3 -0.00061 0.00031 0.00052
Br4 0.00005 -0.00042 -0.00016
Br5 0.00017 -0.00055 -0.00039
Br6 -0.00017 -0.00009 -0.00021
Br7 0.00251 0.00152 0.00108
Br8 0.00021 0.00049 0.00020
Br9 0.00035 0.00082 0.00092
Br10 -0.00055 0.00041 0.00011
Br11 0.00086 -0.00023 -0.00034
Br12 0.00042 -0.00279 0.00062
Br13 -0.00034 0.00029 -0.00076
Br14 0.00029 -0.00042 -0.00031
Br15 -0.00022 -0.00076 0.00048
Br16 0.00048 -0.00004 -0.00008
Br17 0.00223 0.00031 0.00011
Br18 0.00061 0.00093 0.00308
Br19 0.00055 -0.00022 0.00048
Br20 0.00015 0.00015 0.00042
Br21 0.00124 0.00014 0.00088
Br22 -0.00020 0.00005 0.00103
Br23 0.00021 0.00034 -0.00070
Br24 0.00024 0.00036 0.00099
Sr1 -0.00108 -0.00027 0.00083
Sr2 -0.00014 -0.00028 0.00026
Cs1 0.00100 0.00013 0.00029
Cs2 -0.00002 -0.00139 -0.00054
Cs3 0.00010 0.00014 0.00042
Cs4 -0.00018 0.00015 -0.00021
Cs5 0.00071 0.00026 -0.00025
Cs6 0.00015 0.00038 -0.00013
Cs7 -0.01275 -0.00037 -0.00106
Cs8 -0.00063 -0.00111 -0.00117
Hg1 0.00224 -0.00020 -0.00092
Pb1 -0.00165 0.00049 -0.00097
Pb2 -0.00003 0.00012 0.00085
Pb3 0.00345 0.00058 -0.00119

Cs7 moved by -0.01500 0.00001 -0.00001; energy -177021.503536
Mn1 0.00102 0.00071 -0.00121
Mn2 -0.00024 0.00060 0.00019
Br1 -0.00183 0.00172 0.00165
Br2 0.00036 -0.00002 -0.00032
Br3 -0.00032 -0.00036 0.00035
Br4 0.00025 -0.00053 0.00003
Br5 0.00018 -0.00054 -0.00037
Br6 -0.00020 -0.00003 -0.00034
Br7 0.00010 -0.00353 0.00149
Br8 -0.00024 0.00037 0.00019
Br9 0.00046 0.00095 0.00073
Br10 -0.00038 0.00026 0.00042
Br11 -0.00023 -0.00036 0.00000
Br12 -0.00148 0.00087 0.00085
Br13 -0.00041 0.00028 -0.00072
Br14 0.00047 -0.00040 -0.00028
Br15 -0.00039 -0.00078 0.00057
Br16 0.00096 0.00138 0.00008
Br17 -0.00166 0.00025 0.00004
Br18 -0.00142 -0.00207 -0.00359
Br19 0.00025 -0.00014 0.00033
Br20 -0.00017 0.00029 0.00060
Br21 -0.00035 -0.00046 -0.00072
Br22 0.00043 -0.00062 0.00022
Br23 -0.00078 0.00013 -0.00082
Br24 0.00013 0.00032 0.00107
Sr1 0.00076 -0.00041 0.00122
Sr2 0.00113 0.00026 -0.00042
Cs1 -0.00030 0.00012 0.00027
Cs2 -0.00049 -0.00142 -0.00053
Cs3 0.00008 0.00014 0.00042
Cs4 0.00024 -0.00005 -0.00005
Cs5 -0.00148 0.00052 -0.00042
Cs6 -0.00030 0.00036 -0.00017
Cs7 0.01265 0.00236 0.00269
Cs8 0.00006 -0.00106 -0.00126
Hg1 -0.00469 -0.00021 -0.00122
Pb1 0.00142 0.00040 -0.00079
Pb2 -0.00016 0.00019 0.00069
Pb3 -0.00343 0.00052 -0.00091

Cs7 moved by 0.00006 0.01500 0.00001; energy -177021.503515
Mn1 0.00042 0.00391 -0.00248
Mn2 -0.00017 0.00133 0.00005
Br1 -0.00120 0.00204 0.00054
Br2 0.00007 -0.00139 -0.00145
Br3 0.00031 -0.00061 0.00031
Br4 0.00017 -0.00035 -0.00007
Br5 0.00018 -0.00076 -0.00028
Br6 -0.00056 -0.00082 0.00024
Br7 0.00264 0.00394 0.00036
Br8 -0.00005 -0.00132 -0.00025
Br9 0.00010 0.00027 0.00125
Br10 0.00013 -0.00049 0.00097
Br11 0.00036 0.00229 -0.00058
Br12 -0.00220 0.00345 0.00119
Br13 -0.00019 -0.00024 -0.00038
Br14 0.00036 -0.00094 -0.00075
Br15 -0.00010 -0.00055 0.00047
Br16 -0.00007 -0.00054 -0.00010
Br17 0.00026 0.00346 0.00110
Br18 0.00159 0.00184 0.00291
Br19 0.00030 -0.00010 0.00023
Br20 -0.00001 0.00049 0.00029
Br21 0.00105 0.00107 -0.00018
Br22 -0.00010 0.00047 -0.00026
Br23 -0.00025 0.00060 0.00073
Br24 0.00007 0.00029 0.00094
Sr1 -0.00011 0.00277 -0.00052
Sr2 0.00028 -0.00168 0.00066
Cs1 0.00040 -0.00033 -0.00061
Cs2 -0.00026 0.00011 -0.00045
Cs3 0.00009 0.00040 -0.00021
Cs4 0.00007 0.00091 0.00066
Cs5 -0.00051 -0.00014 -0.00130
Cs6 -0.00007 0.00044 0.00053
Cs7 -0.00137 -0.01641 -0.00437
Cs8 -0.00032 0.00019 -0.00019
Hg1 -0.00069 -0.00177 0.00058
Pb1 -0.00025 -0.00239 -0.00068
Pb2 -0.00007 0.00139 0.00052
Pb3 -0.00028 -0.00085 0.00061

Cs7 moved by -0.00006 -0.01500 -0.00001; energy -177021.503486
Mn1 -0.00016 -0.00257 0.00068
Mn2 -0.00024 -0.00009 0.00033
Br1 0.00072 -0.00068 -0.00224
Br2 0.00017 0.00127 0.00077
Br3 -0.00125 0.00052 0.00057
Br4 0.00014 -0.00061 -0.00005
Br5 0.00018 -0.00033 -0.00048
Br6 0.00019 0.00069 -0.00080
Br7 -0.00015 -0.00616 0.00223
Br8 0.00002 0.00218 0.00064
Br9 0.00072 0.00150 0.00041
Br10 -0.00106 0.00115 -0.00042
Br11 0.00027 -0.00279 0.00015
Br12 0.00102 -0.00512 0.00031
Br13 -0.00056 0.00082 -0.00111
Br14 0.00040 0.00013 0.00017
Br15 -0.00051 -0.00099 0.00058
Br16 0.00149 0.00189 0.00010
Br17 0.00034 -0.00291 -0.00098
Br18 -0.00238 -0.00299 -0.00340
Br19 0.00050 -0.00025 0.00057
Br20 -0.00001 -0.00006 0.00074
Br21 -0.00012 -0.00137 0.00038
Br22 0.00034 -0.00104 0.00152
Br23 -0.00032 -0.00014 -0.00226
Br24 0.00030 0.00039 0.00112
Sr1 -0.00021 -0.00348 0.00259
Sr2 0.00071 0.00167 -0.00082
Cs1 0.00030 0.00060 0.00116
Cs2 -0.00025 -0.00292 -0.00063
Cs3 0.00010 -0.00012 0.00105
Cs4 -0.00001 -0.00081 -0.00090
Cs5 -0.00026 0.00089 0.00065
Cs6 -0.00008 0.00031 -0.00083
Cs7 0.00148 0.01829 0.00596
Cs8 -0.00025 -0.00237 -0.00225
Hg1 -0.00176 0.00144 -0.00271
Pb1 0.00002 0.00326 -0.00108
Pb2 -0.00011 -0.00108 0.00102
Pb3 0.00030 0.00186 -0.00273

Cs7 moved by 0.00002 0.00529 0.01404; energy -177021.503472
Mn1 0.00047 0.00074 -0.00337
Mn2 -0.00003 0.00070 0.00130
Br1 -0.00225 0.00219 0.00375
Br2 0.00016 -0.00157 -0.00104
Br3 -0.00049 -0.00025 0.00147
Br4 -0.00028 -0.00020 -0.00097
Br5 0.00018 -0.00047 -0.00068
Br6 -0.00009 -0.00007 -0.00013
Br7 0.00187 0.00050 0.00191
Br8 -0.00004 -0.00021 0.00030
Br9 0.00042 0.00089 0.00082
Br10 -0.00046 0.00040 0.00060
Br11 0.00024 -0.00011 0.00182
Br12 -0.00215 0.00045 0.00246
Br13 -0.00054 0.00033 -0.00088
Br14 0.00029 -0.00118 -0.00093
Br15 0.00039 -0.00034 -0.00040
Br16 0.00090 -0.00005 0.00112
Br17 0.00015 0.00241 0.00268
Br18 0.00239 0.00312 0.00793
Br19 -0.00016 0.00018 -0.00057
Br20 0.00000 -0.00096 -0.00095
Br21 0.00125 0.00040 0.00150
Br22 0.00085 -0.00072 -0.00052
Br23 -0.00022 0.00180 -0.00121
Br24 0.00048 0.00048 0.00029
Sr1 -0.00021 -0.00061 -0.00039
Sr2 0.00037 -0.00023 0.00370
Cs1 0.00039 -0.00079 0.00019
Cs2 -0.00026 -0.00075 -0.00074
Cs3 0.00011 -0.00030 0.00088
Cs4 -0.00007 0.00109 0.00055
Cs5 -0.00036 -0.00071 -0.00075
Cs6 -0.00007 0.00093 0.00118
Cs7 -0.00247 -0.01006 -0.01993
Cs8 -0.00026 0.00030 -0.00074
Hg1 -0.00129 0.00059 -0.00356
Pb1 -0.00045 -0.00039 0.00406
Pb2 -0.00012 0.00046 0.00182
Pb3 0.00133 0.00203 -0.00261

Cs7 moved by -0.00002 -0.00529 -0.01404; energy -177021.503440
Mn1 -0.00020 0.00058 0.00159
Mn2 -0.00038 0.00055 -0.00093
Br1 0.00192 -0.00093 -0.00566
Br2 0.00008 0.00145 0.00035
Br3 -0.00046 0.00020 -0.00060
Br4 0.00058 -0.00075 0.00084
Br5 0.00017 -0.00062 -0.00008
Br6 -0.00028 -0.00005 -0.00043
Br7 0.00077 -0.00244 0.00066
Br8 0.00001 0.00107 0.00009
Br9 0.00039 0.00087 0.00083
Br10 -0.00047 0.00027 -0.00006
Br11 0.00039 -0.00043 -0.00222
Br12 0.00108 -0.00237 -0.00099
Br13 -0.00021 0.00024 -0.00060
Br14 0.00046 0.00038 0.00035
Br15 -0.00100 -0.00120 0.00145
Br16 0.00053 0.00139 -0.00111
Br17 0.00043 -0.00186 -0.00257
Br18 -0.00300 -0.00406 -0.00806
Br19 0.00096 -0.00054 0.00138
Br20 -0.00002 0.00139 0.00197
Br21 -0.00041 -0.00074 -0.00143
Br22 -0.00059 0.00015 0.00177
Br23 -0.00035 -0.00131 -0.00030
Br24 -0.00011 0.00021 0.00177
Sr1 -0.00011 -0.00006 0.00243
Sr2 0.00062 0.00021 -0.00382
Cs1 0.00031 0.00105 0.00036
Cs2 -0.00025 -0.00206 -0.00034
Cs3 0.00008 0.00058 -0.00004
Cs4 0.00013 -0.00098 -0.00080
Cs5 -0.00042 0.00148 0.00010
Cs6 -0.00009 -0.00018 -0.00149
Cs7 0.00202 0.01181 0.02151
Cs8 -0.00031 -0.00248 -0.00168
Hg1 -0.00114 -0.00096 0.00149
Pb1 0.00022 0.00129 -0.00588
Pb2 -0.00006 -0.00015 -0.00027
Pb3 -0.00129 -0.00097 0.00044

Cs8 moved by 0.01500 -0.00001 0.00001; energy -177021.503532
Mn1 -0.00070 0.00062 -0.00057
Mn2 -0.00018 0.00065 0.00017
Br1 0.00126 0.00316 -0.00083
Br2 0.00214 -0.00005 -0.00033
Br3 -0.00002 0.00001 0.00126
Br4 -0.00017 -0.00013 0.00037
Br5 0.00009 -0.00055 -0.00039
Br6 0.00072 -0.00179 -0.00037
Br7 0.00258 -0.00180 -0.00128
Br8 0.00059 0.00044 0.00005
Br9 0.00035 0.00082 0.00090
Br10 -0.00073 -0.00034 0.00019
Br11 0.00050 -0.00020 -0.00016
Br12 -0.00051 -0.00101 0.00079
Br13 -0.00033 0.00031 -0.00078
Br14 0.00038 -0.00040 -0.00030
Br15 -0.00025 -0.00077 0.00052
Br16 0.00064 0.00075 -0.00015
Br17 0.00005 0.00024 0.00004
Br18 -0.00036 -0.00056 -0.00032
Br19 0.00056 -0.00026 0.00050
Br20 0.00049 0.00035 0.00055
Br21 0.00058 0.00016 0.00002
Br22 0.00002 -0.00023 0.00053
Br23 -0.00010 0.00018 -0.00085
Br24 0.00122 0.00194 0.00434
Sr1 -0.00131 -0.00029 0.00089
Sr2 -0.00018 -0.00029 0.00027
Cs1 0.00058 0.00014 0.00029
Cs2 0.00076 -0.00156 -0.00044
Cs3 -0.00011 0.00025 0.00034
Cs4 0.00004 0.00005 -0.00014
Cs5 -0.00016 0.00040 -0.00033
Cs6 0.00060 0.00039 -0.00015
Cs7 -0.00042 0.00092 0.00084
Cs8 -0.01292 -0.00258 -0.00306
Hg1 0.00232 -0.00008 -0.00090
Pb1 -0.00141 0.00049 -0.00114
Pb2 0.00330 0.00010 0.00058
Pb3 0.00007 0.00049 -0.00100

Cs8 moved by -0.01500 0.00001 -0.00001; energy -177021.503540
Mn1 0.00098 0.00072 -0.00122
Mn2 -0.00024 0.00060 0.00020
Br1 -0.00172 -0.00172 -0.00083
Br2 -0.00185 -0.00009 -0.00038
Br3 -0.00090 -0.00004 -0.00035
Br4 0.00048 -0.00083 -0.00050
Br5 0.00027 -0.00054 -0.00036
Br6 -0.00108 0.00162 -0.00019
Br7 0.00001 -0.00009 0.00393
Br8 -0.00062 0.00042 0.00034
Br9 0.00046 0.00095 0.00076
Br10 -0.00021 0.00101 0.00035
Br11 0.00012 -0.00038 -0.00019
Br12 -0.00054 -0.00096 0.00067
Br13 -0.00042 0.00026 -0.00071
Br14 0.00038 -0.00041 -0.00028
Br15 -0.00036 -0.00077 0.00052
Br16 0.00080 0.00060 0.00015
Br17 0.00054 0.00031 0.00008
Br18 -0.00047 -0.00060 -0.00025
Br19 0.00024 -0.00010 0.00030
Br20 -0.00051 0.00009 0.00047
Br21 0.00032 -0.00045 0.00019
Br22 0.00022 -0.00034 0.00072
Br23 -0.00047 0.00029 -0.00068
Br24 -0.00086 -0.00129 -0.00234
Sr1 0.00099 -0.00040 0.00115
Sr2 0.00116 0.00027 -0.00041
Cs1 0.00012 0.00012 0.00026
Cs2 -0.00127 -0.00127 -0.00063
Cs3 0.00029 0.00003 0.00050
Cs4 0.00002 0.00005 -0.00011
Cs5 -0.00062 0.00037 -0.00032
Cs6 -0.00075 0.00036 -0.00017
Cs7 0.00028 0.00100 0.00076
Cs8 0.01231 0.00035 0.00060
Hg1 -0.00476 -0.00024 -0.00118
Pb1 0.00119 0.00038 -0.00065
Pb2 -0.00348 0.00016 0.00092
Pb3 -0.00005 0.00056 -0.00114

Cs8 moved by 0.00006 0.01500 0.00001; energy -177021.503487
Mn1 0.00046 0.00416 -0.00225
Mn2 -0.00031 0.00151 -0.00024
Br1 0.00184 0.00568 -0.00130
Br2 0.00007 0.00312 0.00073
Br3 -0.00020 0.00109 0.00026
Br4 -0.00004 0.00027 -0.00097
Br5 0.00017 -0.00116 -0.00085
Br6 -0.00163 0.00385 0.00009
Br7 0.00062 0.00034 0.00280
Br8 0.00001 0.00201 0.00001
Br9 0.00035 0.00099 0.00100
Br10 -0.00121 -0.00092 0.00017
Br11 0.00027 -0.00227 -0.00089
Br12 -0.00089 -0.00176 0.00122
Br13 -0.00025 0.00025 -0.00065
Br14 0.00039 -0.00060 -0.00014
Br15 -0.00090 -0.00147 0.00115
Br16 0.00130 -0.00019 0.00066
Br17 0.00026 -0.00107 -0.00104
Br18 -0.00051 -0.00063 -0.00040
Br19 0.00090 -0.00084 0.00108
Br20 0.00004 0.00036 0.00157
Br21 0.00059 -0.00057 0.00033
Br22 0.00013 -0.00014 0.00061
Br23 -0.00027 0.00022 -0.00126
Br24 0.00222 0.00292 0.00430
Sr1 -0.00018 -0.00241 0.00109
Sr2 0.00027 -0.00165 0.00080
Cs1 0.00035 0.00019 0.00096
Cs2 -0.00039 -0.00188 -0.00150
Cs3 0.00014 0.00107 0.00115
Cs4 0.00003 0.00032 -0.00079
Cs5 -0.00039 0.00188 -0.00021
Cs6 -0.00003 -0.00012 -0.00102
Cs7 -0.00010 0.00225 0.00180
Cs8 -0.00192 -0.01808 -0.00678
Hg1 -0.00083 -0.00166 0.00019
Pb1 0.00000 0.00423 -0.00278
Pb2 -0.00039 -0.00101 0.00240
Pb3 0.00003 0.00172 -0.00131

Cs8 moved by -0.00006 -0.01500 -0.00001; energy -177021.503519
Mn1 -0.00019 -0.00286 0.00049
Mn2 -0.00010 -0.00026 0.00061
Br1 -0.00217 -0.00404 -0.00038
Br2 0.00016 -0.00324 -0.00142
Br3 -0.00074 -0.00113 0.00062
Br4 0.00035 -0.00123 0.00084
Br5 0.00018 0.00007 0.00009
Br6 0.00139 -0.00428 -0.00068
Br7 0.00201 -0.00227 -0.00020
Br8 -0.00004 -0.00122 0.00046
Br9 0.00046 0.00077 0.00065
Br10 0.00030 0.00159 0.00038
Br11 0.00035 0.00170 0.00054
Br12 -0.00016 -0.00021 0.00024
Br13 -0.00050 0.00032 -0.00083
Br14 0.00036 -0.00021 -0.00044
Br15 0.00029 -0.00007 -0.00010
Br16 0.00013 0.00154 -0.00066
Br17 0.00033 0.00162 0.00115
Br18 -0.00032 -0.00053 -0.00017
Br19 -0.00010 0.00048 -0.00028
Br20 -0.00006 0.00009 -0.00055
Br21 0.00031 0.00034 -0.00013
Br22 0.00011 -0.00042 0.00064
Br23 -0.00030 0.00025 -0.00027
Br24 -0.00190 -0.00226 -0.00232
Sr1 -0.00014 0.00174 0.00094
Sr2 0.00072 0.00163 -0.00094
Cs1 0.00035 0.00007 -0.00041
Cs2 -0.00012 -0.00093 0.00042
Cs3 0.00005 -0.00079 -0.00032
Cs4 0.00003 -0.00022 0.00054
Cs5 -0.00039 -0.00111 -0.00045
Cs6 -0.00012 0.00086 0.00071
Cs7 -0.00004 -0.00032 -0.00020
Cs8 0.00112 0.01594 0.00440
Hg1 -0.00160 0.00126 -0.00228
Pb1 -0.00022 -0.00333 0.00099
Pb2 0.00022 0.00136 -0.00087
Pb3 0.00000 -0.00068 -0.00083

Cs8 moved by 0.00002 0.00529 0.01404; energy -177021.503435
Mn1 0.00048 0.00062 -0.00340
Mn2 -0.00018 0.00084 0.00102
Br1 0.00046 0.00209 -0.00014
Br2 -0.00003 0.00206 0.00229
Br3 -0.00048 0.00006 0.00205
Br4 0.00092 -0.00092 -0.00119
Br5 0.00011 -0.00128 -0.00094
Br6 -0.00172 0.00122 0.00143
Br7 -0.00012 0.00019 0.00640
Br8 -0.00008 0.00141 0.00205
Br9 0.00081 0.00118 0.00006
Br10 -0.00027 -0.00036 0.00136
Br11 0.00029 -0.00073 0.00004
Br12 -0.00042 -0.00098 0.00088
Br13 -0.00062 0.00047 -0.00145
Br14 0.00039 -0.00041 -0.00060
Br15 -0.00049 -0.00088 0.00069
Br16 0.00072 0.00074 0.00033
Br17 0.00035 -0.00128 -0.00064
Br18 -0.00012 -0.00043 -0.00103
Br19 0.00045 -0.00026 0.00048
Br20 0.00005 0.00212 0.00040
Br21 0.00027 -0.00043 0.00127
Br22 -0.00031 0.00001 -0.00027
Br23 -0.00027 -0.00065 -0.00213
Br24 0.00276 0.00404 0.00875
Sr1 -0.00040 -0.00108 0.00548
Sr2 0.00038 -0.00037 0.00369
Cs1 0.00036 0.00067 0.00166
Cs2 -0.00022 -0.00250 -0.00094
Cs3 0.00000 0.00115 0.00099
Cs4 0.00005 -0.00034 0.00032
Cs5 -0.00039 0.00103 -0.00053
Cs6 -0.00004 -0.00056 -0.00025
Cs7 -0.00004 0.00238 0.00126
Cs8 -0.00236 -0.01221 -0.02169
Hg1 -0.00138 0.00084 -0.00395
Pb1 -0.00009 0.00005 -0.00294
Pb2 0.00118 0.00162 -0.00086
Pb3 -0.00002 0.00087 0.00003

Cs8 moved by -0.00002 -0.00529 -0.01404; energy -177021.503480
Mn1 -0.00022 0.00070 0.00160
Mn2 -0.00023 0.00040 -0.00065
Br1 -0.00095 -0.00071 -0.00153
Br2 0.00028 -0.00218 -0.00298
Br3 -0.00041 -0.00006 -0.00105
Br4 -0.00063 -0.00003 0.00106
Br5 0.00025 0.00020 0.00019
Br6 0.00137 -0.00139 -0.00199
Br7 0.00261 -0.00203 -0.00358
Br8 0.00005 -0.00058 -0.00161
Br9 0.00001 0.00059 0.00159
Br10 -0.00066 0.00102 -0.00083
Br11 0.00034 0.00015 -0.00038
Br12 -0.00063 -0.00099 0.00059
Br13 -0.00013 0.00011 -0.00004
Br14 0.00036 -0.00040 0.00002
Br15 -0.00012 -0.00065 0.00035
Br16 0.00071 0.00060 -0.00032
Br17 0.00024 0.00182 0.00076
Br18 -0.00071 -0.00073 0.00046
Br19 0.00035 -0.00009 0.00032
Br20 -0.00007 -0.00170 0.00060
Br21 0.00066 0.00014 -0.00105
Br22 0.00056 -0.00058 0.00152
Br23 -0.00030 0.00112 0.00061
Br24 -0.00262 -0.00359 -0.00712
Sr1 0.00008 0.00038 -0.00338
Sr2 0.00061 0.00035 -0.00388
Cs1 0.00034 -0.00040 -0.00110
Cs2 -0.00029 -0.00031 -0.00015
Cs3 0.00019 -0.00088 -0.00016
Cs4 0.00001 0.00045 -0.00057
Cs5 -0.00039 -0.00026 -0.00013
Cs6 -0.00011 0.00130 -0.00005
Cs7 -0.00010 -0.00045 0.00034
Cs8 0.00211 0.01022 0.01928
Hg1 -0.00107 -0.00121 0.00180
Pb1 -0.00014 0.00082 0.00119
Pb2 -0.00138 -0.00131 0.00244
Pb3 0.00004 0.00018 -0.00218

Hg1 moved by 0.01500 -0.00001 0.00001; energy -177021.503095
Mn1 0.00003 0.00049 -0.00096
Mn2 0.00009 0.00047 0.00021
Br1 0.01721 -0.00737 0.01218
Br2 0.00001 0.00000 -0.00044
Br3 0.00629 0.00631 -0.00849
Br4 0.00017 -0.00048 -0.00006
Br5 0.00016 -0.00043 -0.00026
Br6 -0.00014 0.00002 -0.00029
Br7 0.02271 -0.01056 0.01740
Br8 -0.00081 0.00070 0.00021
Br9 0.00063 0.00147 0.00000
Br10 -0.00053 0.00037 0.00017
Br11 -0.00010 -0.00004 -0.00003
Br12 -0.00048 -0.00094 0.00072
Br13 -0.00090 0.00023 -0.00065
Br14 0.00037 -0.00035 -0.00025
Br15 -0.00218 -0.00149 0.00160
Br16 0.00066 0.00069 -0.00006
Br17 0.00024 0.00031 -0.00003
Br18 -0.00043 -0.00070 -0.00042
Br19 -0.00223 0.00105 -0.00162
Br20 -0.00050 0.00018 0.00025
Br21 0.00643 0.00509 -0.00734
Br22 0.00015 -0.00029 0.00063
Br23 -0.00119 0.00014 -0.00123
Br24 0.00019 0.00026 0.00090
Sr1 0.00853 -0.00201 0.00277
Sr2 0.00042 0.00025 0.00007
Cs1 -0.00111 -0.00002 0.00024
Cs2 -0.00150 -0.00122 -0.00037
Cs3 0.00007 0.00004 0.00042
Cs4 0.00002 0.00008 -0.00004
Cs5 -0.00150 0.00052 -0.00019
Cs6 -0.00137 0.00027 -0.00021
Cs7 0.00340 0.00150 0.00053
Cs8 0.00326 -0.00073 -0.00153
Hg1 -0.07028 0.00701 -0.01455
Pb1 0.01339 -0.00127 0.00124
Pb2 0.00037 -0.00004 0.00065
Pb3 0.00046 0.00048 -0.00114

Hg1 moved by -0.01500 0.00001 -0.00001; energy -177021.503132
Mn1 0.00024 0.00083 -0.00082
Mn2 -0.00050 0.00078 0.00017
Br1 -0.01880 0.00948 -0.01497
Br2 0.00022 -0.00009 -0.00022
Br3 -0.00759 -0.00679 0.00997
Br4 0.00013 -0.00047 -0.00008
Br5 0.00020 -0.00069 -0.00052
Br6 -0.00024 -0.00015 -0.00026
Br7 -0.01892 0.00790 -0.01368
Br8 0.00078 0.00018 0.00019
Br9 0.00019 0.00030 0.00164
Br10 -0.00039 0.00029 0.00038
Br11 0.00073 -0.00055 -0.00032
Br12 -0.00055 -0.00103 0.00074
Br13 0.00014 0.00034 -0.00084
Br14 0.00038 -0.00043 -0.00031
Br15 0.00156 -0.00005 -0.00055
Br16 0.00076 0.00065 0.00006
Br17 0.00035 0.00020 0.00013
Br18 -0.00041 -0.00047 -0.00015
Br19 0.00303 -0.00141 0.00243
Br20 0.00048 0.00026 0.00078
Br21 -0.00512 -0.00495 0.00693
Br22 0.00010 -0.00028 0.00063
Br23 0.00062 0.00033 -0.00031
Br24 0.00019 0.00043 0.00116
Sr1 -0.00885 0.00130 -0.00069
Sr2 0.00057 -0.00027 -0.00022
Cs1 0.00181 0.00030 0.00033
Cs2 0.00099 -0.00160 -0.00072
Cs3 0.00012 0.00024 0.00042
Cs4 0.00004 0.00002 -0.00021
Cs5 0.00072 0.00025 -0.00046
Cs6 0.00122 0.00046 -0.00010
Cs7 -0.00353 0.00046 0.00109
Cs8 -0.00383 -0.00148 -0.00091
Hg1 0.06774 -0.00740 0.01244
Pb1 -0.01361 0.00217 -0.00304
Pb2 -0.00055 0.00040 0.00093
Pb3 -0.00043 0.00051 -0.00104

Hg1 moved by 0.00006 0.01500 0.00001; energy -177021.503206
Mn1 -0.00034 0.00505 -0.00239
Mn2 -0.00031 0.00544 -0.00131
Br1 -0.01160 0.00540 -0.00882
Br2 -0.00032 0.01138 0.00693
Br3 0.00710 0.00519 -0.00651
Br4 -0.00080 0.00052 -0.00180
Br5 0.00013 -0.00516 -0.00319
Br6 -0.00156 -0.00203 0.00076
Br7 -0.00974 0.00340 -0.00623
Br8 -0.00005 -0.00184 0.00003
Br9 -0.00051 -0.00053 0.00243
Br10 0.00072 -0.00183 0.00127
Br11 0.00034 -0.00250 -0.00072
Br12 -0.00181 -0.00286 0.00174
Br13 0.00038 -0.00116 0.00071
Br14 0.00038 -0.00433 -0.00270
Br15 -0.00235 -0.00243 0.00256
Br16 0.00182 -0.00143 0.00097
Br17 0.00000 0.01308 0.00864
Br18 0.00077 -0.00019 -0.00180
Br19 0.00190 -0.00179 0.00233
Br20 -0.00001 0.00180 0.00148
Br21 0.00744 0.00455 -0.00614
Br22 -0.00080 0.00074 -0.00107
Br23 -0.00038 0.00172 0.00053
Br24 0.00138 0.00064 -0.00052
Sr1 0.00120 0.00342 -0.00335
Sr2 0.00104 -0.00356 0.00186
Cs1 0.00011 -0.00217 0.00032
Cs2 -0.00026 0.00228 -0.00217
Cs3 0.00008 0.00141 0.00019
Cs4 0.00004 0.00104 -0.00048
Cs5 -0.00031 0.00386 -0.00180
Cs6 -0.00024 -0.00205 0.00013
Cs7 -0.00005 -0.00065 0.00222
Cs8 -0.00019 -0.00253 0.00044
Hg1 0.00568 -0.05653 0.01000
Pb1 0.00151 0.00522 -0.00681
Pb2 -0.00022 0.00986 0.00724
Pb3 -0.00018 0.00957 0.00504

Hg1 moved by -0.00006 -0.01500 -0.00001; energy -177021.503211
Mn1 0.00061 -0.00373 0.00060
Mn2 -0.00010 -0.00420 0.00169
Br1 0.01080 -0.00413 0.00693
Br2 0.00058 -0.01252 -0.00854
Br3 -0.00833 -0.00524 0.00766
Br4 0.00111 -0.00148 0.00168
Br5 0.00023 0.00410 0.00245
Br6 0.00120 0.00191 -0.00132
Br7 0.01263 -0.00523 0.00899
Br8 0.00002 0.00268 0.00035
Br9 0.00132 0.00229 -0.00077
Br10 -0.00166 0.00250 -0.00073
Br11 0.00028 0.00195 0.00039
Br12 0.00076 0.00088 -0.00027
Br13 -0.00112 0.00172 -0.00218
Br14 0.00037 0.00350 0.00210
Br15 0.00176 0.00090 -0.00153
Br16 -0.00038 0.00277 -0.00096
Br17 0.00059 -0.01154 -0.00762
Br18 -0.00160 -0.00098 0.00123
Br19 -0.00112 0.00145 -0.00155
Br20 -0.00001 -0.00138 -0.00047
Br21 -0.00625 -0.00485 0.00609
Br22 0.00104 -0.00131 0.00231
Br23 -0.00019 -0.00123 -0.00204
Br24 -0.00101 0.00004 0.00259
Sr1 -0.00153 -0.00408 0.00536
Sr2 -0.00005 0.00355 -0.00201
Cs1 0.00059 0.00241 0.00023
Cs2 -0.00025 -0.00510 0.00112
Cs3 0.00010 -0.00113 0.00065
Cs4 0.00002 -0.00094 0.00024
Cs5 -0.00046 -0.00308 0.00112
Cs6 0.00009 0.00281 -0.00042
Cs7 -0.00009 0.00255 -0.00064
Cs8 -0.00038 0.00038 -0.00285
Hg1 -0.00808 0.05617 -0.01207
Pb1 -0.00172 -0.00437 0.00508
Pb2 0.00003 -0.00961 -0.00574
Pb3 0.00021 -0.00846 -0.00714

Hg1 moved by 0.00002 0.00529 0.01404; energy -177021.503184
Mn1 -0.00023 0.00105 -0.00524
Mn2 0.00050 0.00186 0.00479
Br1 0.01171 -0.00471 0.00757
Br2 -0.00047 0.01136 0.00865
Br3 -0.00781 -0.00459 0.00728
Br4 -0.00077 -0.00034 -0.00235
Br5 0.00013 -0.00378 -0.00376
Br6 -0.00149 -0.00134 0.00116
Br7 0.01422 -0.00649 0.00971
Br8 0.00018 0.00206 0.00159
Br9 0.00143 0.00190 -0.00105
Br10 0.00062 -0.00077 0.00184
Br11 0.00043 0.00116 0.00147
Br12 -0.00187 -0.00235 0.00217
Br13 -0.00125 0.00098 -0.00263
Br14 0.00032 -0.00441 -0.00419
Br15 0.00181 0.00053 -0.00168
Br16 0.00188 -0.00049 0.00159
Br17 -0.00015 0.01159 0.00902
Br18 0.00077 -0.00064 -0.00198
Br19 -0.00140 0.00092 -0.00209
Br20 -0.00007 -0.00080 -0.00112
Br21 -0.00588 -0.00390 0.00623
Br22 -0.00084 -0.00018 -0.00170
Br23 -0.00030 -0.00048 -0.00268
Br24 0.00136 0.00037 -0.00056
Sr1 -0.00117 -0.00377 0.00577
Sr2 0.00115 0.00027 0.00398
Cs1 0.00038 -0.00042 0.00438
Cs2 0.00001 -0.00179 -0.00292
Cs3 0.00005 0.00012 0.00128
Cs4 -0.00002 0.00031 0.00092
Cs5 -0.00020 0.00018 -0.00294
Cs6 -0.00008 -0.00004 0.00358
Cs7 0.00008 0.00193 -0.00181
Cs8 -0.00012 -0.00043 -0.00393
Hg1 -0.01135 -0.00963 -0.05885
Pb1 -0.00126 -0.00407 0.00531
Pb2 -0.00017 0.00886 0.00722
Pb3 -0.00012 0.00997 0.00598

Hg1 moved by -0.00002 -0.00529 -0.01404; energy -177021.503216
Mn1 0.00050 0.00027 0.00346
Mn2 -0.00091 -0.00061 -0.00441
Br1 -0.01257 0.00634 -0.00927
Br2 0.00074 -0.01270 -0.00996
Br3 0.00663 0.00431 -0.00636
Br4 0.00108 -0.00062 0.00223
Br5 0.00022 0.00272 0.00302
Br6 0.00113 0.00122 -0.00172
Br7 -0.01122 0.00429 -0.00711
Br8 -0.00021 -0.00122 -0.00121
Br9 -0.00062 -0.00014 0.00271
Br10 -0.00156 0.00144 -0.00130
Br11 0.00020 -0.00172 -0.00180
Br12 0.00081 0.00037 -0.00069
Br13 0.00051 -0.00042 0.00115
Br14 0.00044 0.00357 0.00359
Br15 -0.00240 -0.00206 0.00271
Br16 -0.00044 0.00182 -0.00158
Br17 0.00072 -0.00985 -0.00828
Br18 -0.00159 -0.00053 0.00140
Br19 0.00218 -0.00126 0.00287
Br20 0.00005 0.00122 0.00213
Br21 0.00704 0.00382 -0.00608
Br22 0.00107 -0.00039 0.00295
Br23 -0.00026 0.00097 0.00117
Br24 -0.00099 0.00032 0.00263
Sr1 0.00084 0.00312 -0.00376
Sr2 -0.00016 -0.00029 -0.00413
Cs1 0.00032 0.00066 -0.00380
Cs2 -0.00052 -0.00101 0.00186
Cs3 0.00013 0.00015 -0.00045
Cs4 0.00008 -0.00020 -0.00116
Cs5 -0.00057 0.00058 0.00227
Cs6 -0.00007 0.00081 -0.00390
Cs7 -0.00022 -0.00002 0.00339
Cs8 -0.00045 -0.00172 0.00153
Hg1 0.00891 0.00929 0.05676
Pb1 0.00104 0.00492 -0.00703
Pb2 -0.00001 -0.00860 -0.00571
Pb3 0.00015 -0.00886 -0.00809

Pb1 moved by 0.01500 -0.00001 0.00001; energy -177021.503181
Mn1 0.00072 0.00081 -0.00067
Mn2 0.01319 0.00280 -0.00577
Br1 0.00151 -0.00264 0.00272
Br2 -0.00110 -0.00051 -0.00046
Br3 0.00061 0.00143 -0.00159
Br4 0.00028 -0.00066 0.00003
Br5 -0.00136 -0.00188 -0.00034
Br6 -0.00009 0.00000 -0.00040
Br7 0.00319 -0.00273 0.00386
Br8 0.00014 0.00038 0.00014
Br9 0.00005 0.00168 -0.00050
Br10 -0.00025 0.00004 0.00034
Br11 0.00153 0.00006 0.00006
Br12 -0.00044 -0.00098 0.00040
Br13 0.00096 -0.00064 0.00102
Br14 -0.00088 0.00024 0.00068
Br15 0.01467 0.00493 -0.00365
Br16 0.00095 0.00072 0.00025
Br17 -0.00091 0.00062 0.00051
Br18 -0.00033 -0.00059 -0.00029
Br19 0.00479 -0.00510 0.00844
Br20 0.00198 -0.00066 -0.00042
Br21 0.00733 0.00296 -0.00362
Br22 0.00021 -0.00027 0.00080
Br23 -0.00011 0.00024 -0.00065
Br24 0.00016 0.00029 0.00101
Sr1 -0.00204 -0.00011 0.00067
Sr2 0.00097 0.00002 -0.00021
Cs1 0.00058 0.00014 0.00012
Cs2 -0.00005 -0.00133 -0.00050
Cs3 -0.00167 0.00015 0.00012
Cs4 -0.00108 0.00043 0.00035
Cs5 0.00364 0.00002 0.00058
Cs6 0.00448 -0.00026 0.00029
Cs7 -0.00160 0.00085 0.00050
Cs8 -0.00158 -0.00098 -0.00123
Hg1 0.01228 0.00138 -0.00289
Pb1 -0.05992 -0.00162 0.00057
Pb2 -0.00040 0.00077 0.00117
Pb3 -0.00038 -0.00001 -0.00143

Pb1 moved by -0.01500 0.00001 -0.00001; energy -177021.503186
Mn1 -0.00045 0.00046 -0.00115
Mn2 -0.01349 -0.00153 0.00610
Br1 -0.00165 0.00370 -0.00399
Br2 0.00135 0.00036 -0.00026
Br3 -0.00156 -0.00147 0.00246
Br4 0.00003 -0.00029 -0.00015
Br5 0.00170 0.00077 -0.00042
Br6 -0.00027 -0.00012 -0.00017
Br7 -0.00054 0.00080 -0.00129
Br8 -0.00017 0.00049 0.00026
Br9 0.00077 0.00009 0.00214
Br10 -0.00069 0.00062 0.00020
Br11 -0.00091 -0.00070 -0.00046
Br12 -0.00061 -0.00099 0.00108
Br13 -0.00170 0.00120 -0.00249
Br14 0.00163 -0.00104 -0.00124
Br15 -0.01410 -0.00593 0.00405
Br16 0.00049 0.00062 -0.00024
Br17 0.00150 -0.00004 -0.00037
Br18 -0.00050 -0.00058 -0.00029
Br19 -0.00447 0.00509 -0.00821
Br20 -0.00200 0.00119 0.00152
Br21 -0.00724 -0.00375 0.00450
Br22 0.00003 -0.00030 0.00045
Br23 -0.00046 0.00022 -0.00088
Br24 0.00020 0.00039 0.00106
Sr1 0.00172 -0.00057 0.00138
Sr2 0.00003 0.00000 0.00008
Cs1 0.00012 0.00013 0.00044
Cs2 -0.00046 -0.00148 -0.00058
Cs3 0.00185 0.00014 0.00073
Cs4 0.00113 -0.00035 -0.00060
Cs5 -0.00441 0.00080 -0.00119
Cs6 -0.00463 0.00094 -0.00063
Cs7 0.00147 0.00110 0.00111
Cs8 0.00101 -0.00121 -0.00120
Hg1 -0.01472 -0.00174 0.00077
Pb1 0.05938 0.00238 -0.00219
Pb2 0.00022 -0.00044 0.00039
Pb3 0.00041 0.00105 -0.00072

Pb1 moved by 0.00006 0.01500 0.00001; energy -177021.503114
Mn1 -0.00024 0.01001 0.00530
Mn2 -0.00245 0.00445 -0.00619
Br1 -0.00465 0.00569 -0.00460
Br2 0.00022 -0.00391 -0.00144
Br3 -0.00100 -0.00128 0.00207
Br4 0.00188 -0.00320 0.00109
Br5 0.00027 -0.00376 -0.00134
Br6 -0.00208 -0.00311 0.00068
Br7 0.00127 -0.00166 0.00236
Br8 -0.00003 -0.00085 -0.00013
Br9 -0.00017 -0.00025 0.00254
Br10 0.00183 -0.00242 0.00131
Br11 0.00080 0.01214 0.00805
Br12 0.00175 -0.00031 -0.00252
Br13 0.00016 -0.00046 0.00098
Br14 0.00091 0.00334 0.00222
Br15 0.00785 0.00454 -0.00222
Br16 -0.00172 0.00086 -0.00309
Br17 0.00047 0.00416 0.00301
Br18 0.00126 0.00011 -0.00261
Br19 -0.00580 0.00685 -0.00671
Br20 -0.00076 0.01809 0.01220
Br21 0.00800 0.00600 -0.00419
Br22 -0.00169 0.00006 -0.00187
Br23 -0.00032 -0.00173 -0.00107
Br24 -0.00137 -0.00256 0.00189
Sr1 0.00011 0.00207 -0.00089
Sr2 0.00090 0.00853 0.00439
Cs1 0.00032 0.00118 -0.00026
Cs2 -0.00027 -0.00026 -0.00081
Cs3 0.00021 0.00552 -0.00188
Cs4 0.00049 -0.00260 0.00088
Cs5 -0.00030 -0.00141 0.00191
Cs6 -0.00017 -0.00101 0.00173
Cs7 -0.00003 -0.00187 0.00096
Cs8 -0.00023 0.00269 -0.00303
Hg1 -0.00288 0.00464 -0.00769
Pb1 -0.00239 -0.06934 -0.00145
Pb2 0.00054 0.00661 -0.00088
Pb3 -0.00069 -0.00554 0.00129

Pb1 moved by -0.00006 -0.01500 -0.00001; energy -177021.503099
Mn1 0.00051 -0.00866 -0.00707
Mn2 0.00207 -0.00322 0.00661
Br1 0.00439 -0.00443 0.00316
Br2 0.00002 0.00374 0.00072
Br3 0.00004 0.00123 -0.00118
Br4 -0.00159 0.00226 -0.00122
Br5 0.00009 0.00270 0.00060
Br6 0.00171 0.00298 -0.00125
Br7 0.00139 -0.00028 0.00022
Br8 0.00000 0.00171 0.00051
Br9 0.00099 0.00202 -0.00090
Br10 -0.00276 0.00308 -0.00078
Br11 -0.00015 -0.01178 -0.00755
Br12 -0.00279 -0.00166 0.00398
Br13 -0.00092 0.00103 -0.00247
Br14 -0.00016 -0.00417 -0.00281
Br15 -0.00830 -0.00609 0.00317
Br16 0.00315 0.00047 0.00309
Br17 0.00012 -0.00357 -0.00288
Br18 -0.00209 -0.00127 0.00205
Br19 0.00635 -0.00714 0.00724
Br20 0.00077 -0.01885 -0.01218
Br21 -0.00728 -0.00634 0.00456
Br22 0.00194 -0.00063 0.00314
Br23 -0.00024 0.00221 -0.00045
Br24 0.00175 0.00326 0.00017
Sr1 -0.00043 -0.00275 0.00294
Sr2 0.00009 -0.00860 -0.00457
Cs1 0.00038 -0.00092 0.00081
Cs2 -0.00024 -0.00254 -0.00026
Cs3 -0.00002 -0.00519 0.00268
Cs4 -0.00043 0.00272 -0.00112
Cs5 -0.00047 0.00216 -0.00257
Cs6 0.00002 0.00177 -0.00204
Cs7 -0.00011 0.00378 0.00063
Cs8 -0.00034 -0.00488 0.00063
Hg1 0.00044 -0.00498 0.00554
Pb1 0.00214 0.07054 -0.00015
Pb2 -0.00073 -0.00630 0.00243
Pb3 0.00072 0.00659 -0.00344

Pb1 moved by 0.00002 0.00529 0.01404; energy -177021.503088
Mn1 -0.00026 0.01047 0.00630
Mn2 0.00375 -0.00257 0.00598
Br1 0.00298 -0.00116 0.00367
Br2 -0.00013 0.00353 0.00188
Br3 0.00005 0.00099 -0.00117
Br4 0.00214 -0.00299 0.00157
Br5 -0.00012 0.00355 0.00175
Br6 -0.00230 -0.00273 0.00149
Br7 0.00137 -0.00014 0.00026
Br8 0.00001 -0.00042 -0.00120
Br9 0.00098 0.00206 -0.00130
Br10 0.00211 -0.00244 0.00170
Br11 0.00076 0.01157 0.01072
Br12 0.00160 -0.00110 -0.00294
Br13 -0.00070 0.00133 -0.00200
Br14 0.00022 -0.00248 -0.00331
Br15 -0.00701 -0.00231 0.00594
Br16 -0.00165 0.00065 -0.00337
Br17 0.00025 -0.00171 -0.00267
Br18 0.00127 -0.00078 -0.00346
Br19 0.00647 -0.00420 0.01048
Br20 -0.00098 0.01618 0.01488
Br21 -0.00657 -0.00243 0.00706
Br22 -0.00186 -0.00022 -0.00235
Br23 -0.00034 -0.00098 -0.00209
Br24 -0.00171 -0.00173 0.00283
Sr1 -0.00049 -0.00135 0.00423
Sr2 0.00091 0.00863 0.00511
Cs1 0.00038 0.00000 0.00145
Cs2 -0.00019 -0.00119 0.00070
Cs3 -0.00022 -0.00058 -0.00277
Cs4 0.00004 -0.00017 0.00521
Cs5 -0.00051 0.00147 -0.00182
Cs6 -0.00016 0.00195 -0.00274
Cs7 -0.00014 0.00014 0.00578
Cs8 -0.00049 -0.00151 -0.00325
Hg1 0.00018 -0.00404 0.00486
Pb1 0.00052 -0.02469 -0.06727
Pb2 0.00063 0.00051 -0.00639
Pb3 -0.00078 0.00090 0.00625

Pb1 moved by -0.00002 -0.00529 -0.01404; energy -177021.503107
Mn1 0.00053 -0.00909 -0.00804
Mn2 -0.00416 0.00378 -0.00555
Br1 -0.00331 0.00238 -0.00522
Br2 0.00037 -0.00369 -0.00260
Br3 -0.00101 -0.00105 0.00206
Br4 -0.00184 0.00204 -0.00170
Br5 0.00048 -0.00462 -0.00250
Br6 0.00192 0.00258 -0.00204
Br7 0.00128 -0.00180 0.00232
Br8 -0.00005 0.00127 0.00159
Br9 -0.00016 -0.00029 0.00294
Br10 -0.00303 0.00308 -0.00117
Br11 -0.00011 -0.01097 -0.01024
Br12 -0.00264 -0.00087 0.00440
Br13 -0.00007 -0.00075 0.00051
Br14 0.00053 0.00165 0.00271
Br15 0.00646 0.00083 -0.00491
Br16 0.00308 0.00069 0.00336
Br17 0.00035 0.00231 0.00282
Br18 -0.00211 -0.00039 0.00290
Br19 -0.00599 0.00410 -0.00993
Br20 0.00101 -0.01719 -0.01479
Br21 0.00734 0.00202 -0.00679
Br22 0.00211 -0.00034 0.00362
Br23 -0.00023 0.00146 0.00057
Br24 0.00209 0.00243 -0.00077
Sr1 0.00017 0.00067 -0.00218
Sr2 0.00008 -0.00869 -0.00530
Cs1 0.00032 0.00026 -0.00089
Cs2 -0.00032 -0.00162 -0.00177
Cs3 0.00041 0.00084 0.00359
Cs4 0.00002 0.00029 -0.00550
Cs5 -0.00027 -0.00071 0.00114
Cs6 0.00001 -0.00119 0.00245
Cs7 0.00000 0.00176 -0.00413
Cs8 -0.00008 -0.00065 0.00084
Hg1 -0.00263 0.00371 -0.00701
Pb1 -0.00056 0.02580 0.06567
Pb2 -0.00081 -0.00018 0.00793
Pb3 0.00081 0.00014 -0.00839

Pb2 moved by 0.01500 -0.00001 0.00001; energy -177021.503163
Mn1 0.01232 0.00427 -0.00479
Mn2 0.00046 0.00049 0.00002
Br1 -0.00014 0.00045 -0.00075
Br2 0.00209 0.00064 0.00014
Br3 -0.00050 -0.00004 0.00024
Br4 0.00292 -0.00539 0.00664
Br5 0.00241 -0.00121 -0.00098
Br6 0.00708 0.00055 -0.00252
Br7 0.00163 -0.00097 0.00154
Br8 -0.00133 0.00093 0.00120
Br9 0.00045 0.00083 0.00075
Br10 0.00309 -0.00482 0.00698
Br11 -0.00092 -0.00133 -0.00047
Br12 -0.00069 -0.00008 -0.00067
Br13 -0.00019 0.00041 -0.00042
Br14 0.00041 -0.00034 -0.00027
Br15 -0.00019 -0.00057 0.00039
Br16 0.00213 -0.00059 0.00180
Br17 0.00034 0.00025 -0.00005
Br18 -0.00114 -0.00065 -0.00016
Br19 0.00066 -0.00042 0.00056
Br20 -0.00086 -0.00091 0.00047
Br21 0.00068 0.00005 -0.00007
Br22 0.00132 -0.00079 0.00143
Br23 -0.00116 0.00070 0.00025
Br24 0.02262 0.00689 -0.00484
Sr1 -0.00045 -0.00084 0.00063
Sr2 0.00924 0.00304 -0.00560
Cs1 -0.00053 0.00064 0.00075
Cs2 -0.00179 -0.00121 -0.00065
Cs3 0.00464 -0.00082 0.00116
Cs4 0.00009 0.00010 -0.00021
Cs5 -0.00165 0.00006 -0.00049
Cs6 -0.00120 -0.00001 -0.00054
Cs7 -0.00001 0.00098 0.00076
Cs8 0.00311 -0.00138 0.00029
Hg1 -0.00076 -0.00034 -0.00111
Pb1 -0.00043 0.00107 -0.00036
Pb2 -0.06245 -0.00055 0.00045
Pb3 -0.00132 0.00090 -0.00152

Pb2 moved by -0.01500 0.00001 -0.00001; energy -177021.503170
Mn1 -0.01212 -0.00298 0.00304
Mn2 -0.00087 0.00083 0.00039
Br1 -0.00037 0.00092 -0.00092
Br2 -0.00184 -0.00081 -0.00087
Br3 -0.00047 -0.00001 0.00064
Br4 -0.00282 0.00469 -0.00712
Br5 -0.00206 0.00012 0.00024
Br6 -0.00832 -0.00099 0.00253
Br7 0.00103 -0.00097 0.00104
Br8 0.00130 -0.00007 -0.00082
Br9 0.00037 0.00093 0.00089
Br10 -0.00374 0.00522 -0.00606
Br11 0.00155 0.00077 0.00012
Br12 -0.00035 -0.00189 0.00214
Br13 -0.00058 0.00016 -0.00107
Br14 0.00035 -0.00048 -0.00032
Br15 -0.00043 -0.00098 0.00067
Br16 -0.00070 0.00195 -0.00182
Br17 0.00026 0.00031 0.00017
Br18 0.00031 -0.00052 -0.00041
Br19 0.00016 0.00006 0.00025
Br20 0.00083 0.00133 0.00055
Br21 0.00025 -0.00033 0.00027
Br22 -0.00108 0.00021 -0.00017
Br23 0.00058 -0.00022 -0.00175
Br24 -0.02056 -0.00554 0.00622
Sr1 0.00013 0.00016 0.00142
Sr2 -0.00818 -0.00303 0.00540
Cs1 0.00122 -0.00039 -0.00018
Cs2 0.00128 -0.00159 -0.00043
Cs3 -0.00446 0.00105 -0.00037
Cs4 -0.00004 0.00000 -0.00003
Cs5 0.00087 0.00070 -0.00018
Cs6 0.00104 0.00075 0.00024
Cs7 -0.00013 0.00094 0.00084
Cs8 -0.00367 -0.00074 -0.00268
Hg1 -0.00168 -0.00009 -0.00104
Pb1 0.00020 -0.00019 -0.00142
Pb2 0.06138 0.00056 0.00122
Pb3 0.00135 0.00014 -0.00061

Pb2 moved by 0.00006 0.01500 0.00001; energy -177021.503185
Mn1 -0.00391 0.00522 -0.00649
Mn2 0.00012 0.01041 0.00464
Br1 0.00209 -0.00237 0.00055
Br2 0.00032 0.00993 0.00425
Br3 0.00116 0.00073 -0.00222
Br4 -0.00561 0.01031 -0.01091
Br5 -0.00072 0.00749 0.00482
Br6 0.00431 0.00358 -0.00241
Br7 -0.00057 -0.00066 -0.00137
Br8 0.00039 0.00288 0.00223
Br9 0.00184 0.00107 -0.00170
Br10 -0.00379 0.00596 -0.00482
Br11 0.00058 -0.00362 -0.00115
Br12 -0.00166 -0.00277 0.00314
Br13 -0.00208 0.00018 -0.00283
Br14 0.00039 -0.00206 -0.00068
Br15 -0.00254 -0.00378 0.00197
Br16 0.00181 -0.00040 0.00188
Br17 0.00027 -0.00058 0.00020
Br18 -0.00140 -0.00206 0.00151
Br19 0.00268 -0.00291 0.00190
Br20 0.00021 -0.00282 -0.00019
Br21 -0.00152 -0.00318 0.00143
Br22 0.00129 -0.00181 0.00316
Br23 0.00016 0.00235 0.00009
Br24 0.01009 0.00693 -0.00245
Sr1 -0.00053 -0.00455 0.00300
Sr2 -0.00269 0.00302 -0.00498
Cs1 0.00085 -0.00252 0.00089
Cs2 0.00007 -0.00427 -0.00027
Cs3 0.00019 -0.00098 0.00212
Cs4 -0.00002 0.00112 -0.00057
Cs5 -0.00006 0.00461 -0.00200
Cs6 0.00018 0.00461 -0.00169
Cs7 -0.00010 0.00220 0.00066
Cs8 -0.00030 -0.00228 0.00081
Hg1 -0.00144 0.00956 0.00461
Pb1 0.00049 0.00690 -0.00294
Pb2 -0.00095 -0.05958 0.00992
Pb3 0.00041 0.00416 -0.00409

Pb2 moved by -0.00006 -0.01500 -0.00001; energy -177021.503182
Mn1 0.00418 -0.00388 0.00467
Mn2 -0.00053 -0.00918 -0.00428
Br1 -0.00260 0.00374 -0.00223
Br2 -0.00007 -0.00901 -0.00419
Br3 -0.00212 -0.00078 0.00310
Br4 0.00565 -0.01106 0.01034
Br5 0.00110 -0.00938 -0.00629
Br6 -0.00475 -0.00370 0.00191
Br7 0.00323 -0.00129 0.00394
Br8 -0.00042 -0.00201 -0.00183
Br9 -0.00103 0.00070 0.00335
Br10 0.00309 -0.00540 0.00563
Br11 0.00005 0.00302 0.00079
Br12 0.00061 0.00079 -0.00166
Br13 0.00133 0.00040 0.00135
Br14 0.00037 0.00126 0.00010
Br15 0.00194 0.00225 -0.00092
Br16 -0.00037 0.00173 -0.00187
Br17 0.00033 0.00112 -0.00008
Br18 0.00057 0.00090 -0.00208
Br19 -0.00188 0.00256 -0.00109
Br20 -0.00023 0.00325 0.00122
Br21 0.00246 0.00289 -0.00124
Br22 -0.00105 0.00124 -0.00190
Br23 -0.00073 -0.00188 -0.00161
Br24 -0.00959 -0.00627 0.00445
Sr1 0.00021 0.00386 -0.00096
Sr2 0.00368 -0.00304 0.00485
Cs1 -0.00015 0.00280 -0.00033
Cs2 -0.00058 0.00144 -0.00082
Cs3 0.00000 0.00128 -0.00127
Cs4 0.00007 -0.00102 0.00032
Cs5 -0.00072 -0.00386 0.00137
Cs6 -0.00033 -0.00384 0.00136
Cs7 -0.00004 -0.00027 0.00094
Cs8 -0.00027 0.00010 -0.00323
Hg1 -0.00101 -0.00991 -0.00672
Pb1 -0.00072 -0.00602 0.00118
Pb2 0.00070 0.05958 -0.00821
Pb3 -0.00038 -0.00311 0.00195

Pb2 moved by 0.00002 0.00529 0.01404; energy -177021.503195
Mn1 0.00329 -0.00316 0.00512
Mn2 0.00017 0.01137 0.00594
Br1 0.00238 -0.00212 0.00109
Br2 0.00041 0.00687 0.00641
Br3 0.00094 -0.00020 -0.00259
Br4 0.00460 -0.00616 0.01144
Br5 -0.00078 0.00612 0.00849
Br6 -0.00690 -0.00113 0.00552
Br7 -0.00045 -0.00108 -0.00170
Br8 -0.00023 -0.00059 -0.00216
Br9 0.00190 0.00037 -0.00255
Br10 0.00370 -0.00324 0.00770
Br11 -0.00018 0.00293 0.00182
Br12 0.00062 0.00049 -0.00166
Br13 -0.00222 -0.00031 -0.00333
Br14 0.00036 -0.00165 -0.00151
Br15 -0.00317 -0.00366 0.00306
Br16 -0.00036 0.00214 -0.00183
Br17 0.00032 0.00006 -0.00073
Br18 0.00050 0.00061 -0.00223
Br19 0.00324 -0.00300 0.00239
Br20 -0.00032 0.00278 0.00216
Br21 -0.00176 -0.00265 0.00216
Br22 -0.00098 0.00158 -0.00163
Br23 -0.00047 -0.00060 -0.00300
Br24 -0.00442 -0.00005 0.00586
Sr1 -0.00053 -0.00025 0.00616
Sr2 0.00396 -0.00314 0.00401
Cs1 0.00020 -0.00015 0.00532
Cs2 -0.00052 -0.00162 0.00469
Cs3 0.00029 0.00161 -0.00211
Cs4 0.00005 0.00028 0.00104
Cs5 -0.00079 -0.00040 -0.00225
Cs6 -0.00053 -0.00030 -0.00270
Cs7 -0.00001 0.00116 0.00189
Cs8 -0.00045 0.00002 -0.00274
Hg1 -0.00142 0.00932 0.00512
Pb1 0.00047 0.00116 -0.00818
Pb2 -0.00063 -0.01235 -0.05825
Pb3 -0.00028 -0.00105 0.00376

Pb2 moved by -0.00002 -0.00529 -0.01404; energy -177021.503171
Mn1 -0.00304 0.00451 -0.00693
Mn2 -0.00058 -0.01017 -0.00560
Br1 -0.00290 0.00349 -0.00278
Br2 -0.00016 -0.00591 -0.00641
Br3 -0.00190 0.00014 0.00348
Br4 -0.00451 0.00551 -0.01183
Br5 0.00117 -0.00829 -0.01007
Br6 0.00639 0.00092 -0.00604
Br7 0.00312 -0.00087 0.00429
Br8 0.00020 0.00147 0.00257
Br9 -0.00109 0.00140 0.00420
Br10 -0.00441 0.00369 -0.00698
Br11 0.00080 -0.00352 -0.00218
Br12 -0.00167 -0.00247 0.00314
Br13 0.00147 0.00089 0.00185
Br14 0.00039 0.00086 0.00094
Br15 0.00257 0.00214 -0.00202
Br16 0.00180 -0.00080 0.00184
Br17 0.00027 0.00048 0.00085
Br18 -0.00132 -0.00177 0.00166
Br19 -0.00245 0.00266 -0.00159
Br20 0.00031 -0.00234 -0.00113
Br21 0.00270 0.00235 -0.00197
Br22 0.00122 -0.00214 0.00288
Br23 -0.00010 0.00106 0.00147
Br24 0.00477 0.00075 -0.00377
Sr1 0.00021 -0.00043 -0.00412
Sr2 -0.00297 0.00310 -0.00413
Cs1 0.00050 0.00043 -0.00480
Cs2 0.00000 -0.00120 -0.00571
Cs3 -0.00010 -0.00131 0.00297
Cs4 0.00001 -0.00019 -0.00130
Cs5 0.00002 0.00118 0.00160
Cs6 0.00038 0.00104 0.00239
Cs7 -0.00013 0.00076 -0.00029
Cs8 -0.00012 -0.00220 0.00030
Hg1 -0.00102 -0.00968 -0.00723
Pb1 -0.00070 -0.00029 0.00643
Pb2 0.00057 0.01263 0.05994
Pb3 0.00031 0.00210 -0.00591

Pb3 moved by 0.01500 -0.00001 0.00001; energy -177021.503168
Mn1 0.01241 0.00401 -0.00494
Mn2 0.00042 0.00038 -0.00006
Br1 0.00014 0.00061 -0.00052
Br2 0.00016 -0.00010 -0.00046
Br3 -0.00031 0.00011 0.00031
Br4 0.00135 -0.00096 0.00076
Br5 0.00020 -0.00048 -0.00035
Br6 -0.00034 0.00089 -0.00166
Br7 0.00136 -0.00117 0.00127
Br8 -0.00129 -0.00053 0.00004
Br9 0.00049 0.00105 0.00073
Br10 0.00097 -0.00092 0.00214
Br11 -0.00090 0.00039 0.00087
Br12 0.00756 0.00018 -0.00199
Br13 -0.00018 0.00004 -0.00064
Br14 0.00263 -0.00113 -0.00101
Br15 -0.00024 -0.00081 0.00041
Br16 0.00388 -0.00399 0.00626
Br17 0.00223 0.00094 0.00051
Br18 0.02022 0.00580 -0.00547
Br19 0.00070 -0.00015 0.00079
Br20 -0.00084 0.00086 0.00151
Br21 0.00049 -0.00014 -0.00017
Br22 0.00329 -0.00539 0.00794
Br23 -0.00119 -0.00072 -0.00060
Br24 -0.00053 0.00030 0.00118
Sr1 -0.00035 0.00010 0.00139
Sr2 0.00921 0.00267 -0.00559
Cs1 -0.00083 -0.00023 -0.00012
Cs2 -0.00156 -0.00170 -0.00068
Cs3 0.00016 0.00020 0.00032
Cs4 0.00470 -0.00081 0.00065
Cs5 -0.00189 0.00056 -0.00044
Cs6 -0.00095 0.00090 0.00033
Cs7 0.00337 0.00064 0.00229
Cs8 -0.00023 -0.00107 -0.00125
Hg1 -0.00078 -0.00035 -0.00111
Pb1 -0.00051 -0.00026 -0.00147
Pb2 -0.00143 0.00056 0.00030
Pb3 -0.06162 -0.00025 -0.00149

Pb3 moved by -0.01500 0.00001 -0.00001; energy -177021.503163
Mn1 -0.01207 -0.00266 0.00311
Mn2 -0.00084 0.00080 0.00040
Br1 -0.00066 0.00075 -0.00116
Br2 0.00008 -0.00003 -0.00024
Br3 -0.00065 -0.00017 0.00057
Br4 -0.00104 0.00001 -0.00089
Br5 0.00015 -0.00060 -0.00040
Br6 -0.00003 -0.00101 0.00111
Br7 0.00131 -0.00077 0.00130
Br8 0.00125 0.00137 0.00035
Br9 0.00034 0.00073 0.00091
Br10 -0.00189 0.00157 -0.00157
Br11 0.00153 -0.00097 -0.00120
Br12 -0.00775 -0.00182 0.00290
Br13 -0.00058 0.00054 -0.00085
Br14 -0.00187 0.00031 0.00041
Br15 -0.00038 -0.00072 0.00065
Br16 -0.00274 0.00559 -0.00664
Br17 -0.00164 -0.00034 -0.00036
Br18 -0.02271 -0.00764 0.00558
Br19 0.00012 -0.00020 0.00002
Br20 0.00083 -0.00043 -0.00050
Br21 0.00045 -0.00015 0.00037
Br22 -0.00284 0.00456 -0.00632
Br23 0.00063 0.00121 -0.00093
Br24 0.00090 0.00038 0.00088
Sr1 0.00003 -0.00078 0.00067
Sr2 -0.00830 -0.00272 0.00549
Cs1 0.00154 0.00049 0.00067
Cs2 0.00104 -0.00110 -0.00038
Cs3 0.00003 0.00008 0.00051
Cs4 -0.00464 0.00097 -0.00086
Cs5 0.00111 0.00019 -0.00022
Cs6 0.00080 -0.00015 -0.00064
Cs7 -0.00351 0.00124 -0.00073
Cs8 -0.00034 -0.00109 -0.00118
Hg1 -0.00167 0.00004 -0.00096
Pb1 0.00028 0.00114 -0.00031
Pb2 0.00124 -0.00024 0.00123
Pb3 0.06251 0.00162 -0.00080

Pb3 moved by 0.00006 0.01500 0.00001; energy -177021.503191
Mn1 -0.00366 0.00466 -0.00684
Mn2 0.00056 0.00985 0.00570
Br1 -0.00278 0.00136 -0.00408
Br2 0.00007 -0.00085 -0.00028
Br3 -0.00181 -0.00280 0.00118
Br4 0.00132 -0.00193 0.00248
Br5 0.00013 -0.00215 -0.00087
Br6 -0.00132 -0.00173 0.00211
Br7 0.00317 -0.00377 0.00212
Br8 0.00026 -0.00215 -0.00001
Br9 -0.00090 -0.00187 0.00152
Br10 0.00063 -0.00064 0.00222
Br11 0.00070 0.00286 0.00254
Br12 0.00405 0.00274 -0.00138
Br13 0.00107 -0.00214 -0.00021
Br14 -0.00069 0.00900 0.00587
Br15 0.00200 -0.00020 -0.00264
Br16 -0.00292 0.00629 -0.00521
Br17 0.00028 0.00932 0.00375
Br18 0.00965 0.00634 -0.00376
Br19 -0.00220 0.00022 -0.00257
Br20 0.00040 0.00291 0.00191
Br21 0.00272 0.00090 -0.00307
Br22 -0.00548 0.00992 -0.00945
Br23 -0.00007 -0.00215 -0.00078
Br24 -0.00082 -0.00108 0.00281
Sr1 0.00018 0.00427 -0.00038
Sr2 -0.00252 0.00276 -0.00523
Cs1 0.00058 0.00445 -0.00134
Cs2 0.00005 0.00287 -0.00238
Cs3 0.00001 0.00111 0.00006
Cs4 0.00009 -0.00135 0.00169
Cs5 -0.00009 -0.00243 -0.00007
Cs6 0.00043 -0.00221 0.00052
Cs7 -0.00003 -0.00039 0.00292
Cs8 -0.00032 0.00011 -0.00130
Hg1 -0.00124 0.00883 0.00561
Pb1 -0.00065 -0.00563 0.00181
Pb2 0.00028 0.00379 -0.00228
Pb3 -0.00115 -0.05910 0.00730

Pb3 moved by -0.00006 -0.01500 -0.00001; energy -177021.503174
Mn1 0.00392 -0.00336 0.00509
Mn2 -0.00098 -0.00858 -0.00531
Br1 0.00227 0.00002 0.00241
Br2 0.00017 0.00073 -0.00041
Br3 0.00085 0.00274 -0.00029
Br4 -0.00101 0.00097 -0.00261
Br5 0.00022 0.00106 0.00011
Br6 0.00096 0.00161 -0.00268
Br7 -0.00050 0.00183 0.00046
Br8 -0.00029 0.00303 0.00042
Br9 0.00172 0.00363 0.00012
Br10 -0.00157 0.00131 -0.00169
Br11 -0.00007 -0.00346 -0.00289
Br12 -0.00503 -0.00471 0.00278
Br13 -0.00182 0.00272 -0.00128
Br14 0.00142 -0.00899 -0.00570
Br15 -0.00261 -0.00135 0.00368
Br16 0.00413 -0.00485 0.00496
Br17 0.00031 -0.00982 -0.00439
Br18 -0.01063 -0.00748 0.00327
Br19 0.00300 -0.00058 0.00336
Br20 -0.00042 -0.00247 -0.00089
Br21 -0.00179 -0.00118 0.00327
Br22 0.00598 -0.01066 0.01112
Br23 -0.00050 0.00262 -0.00075
Br24 0.00119 0.00176 -0.00074
Sr1 -0.00050 -0.00495 0.00243
Sr2 0.00351 -0.00278 0.00506
Cs1 0.00012 -0.00421 0.00193
Cs2 -0.00056 -0.00566 0.00128
Cs3 0.00017 -0.00083 0.00078
Cs4 -0.00003 0.00143 -0.00195
Cs5 -0.00068 0.00321 -0.00058
Cs6 -0.00058 0.00294 -0.00083
Cs7 -0.00011 0.00233 -0.00132
Cs8 -0.00025 -0.00229 -0.00113
Hg1 -0.00121 -0.00920 -0.00772
Pb1 0.00042 0.00651 -0.00357
Pb2 -0.00047 -0.00348 0.00383
Pb3 0.00126 0.06043 -0.00961

Pb3 moved by 0.00002 0.00529 0.01404; energy -177021.503164
Mn1 0.00336 -0.00275 0.00548
Mn2 0.00068 0.01086 0.00713
Br1 -0.00267 0.00105 -0.00440
Br2 0.00012 -0.00023 -0.00121
Br3 -0.00200 -0.00210 0.00200
Br4 -0.00096 0.00133 -0.00237
Br5 0.00010 -0.00175 -0.00174
Br6 0.00096 0.00139 -0.00273
Br7 0.00347 -0.00347 0.00275
Br8 -0.00050 0.00296 0.00184
Br9 -0.00145 -0.00163 0.00270
Br10 -0.00155 0.00173 -0.00161
Br11 0.00011 -0.00213 -0.00292
Br12 -0.00712 -0.00209 0.00645
Br13 0.00148 -0.00206 0.00026
Br14 -0.00080 0.00806 0.00971
Br15 0.00208 -0.00072 -0.00340
Br16 0.00459 -0.00262 0.00722
Br17 0.00034 0.00629 0.00600
Br18 -0.00511 -0.00115 0.00458
Br19 -0.00240 -0.00008 -0.00304
Br20 -0.00017 -0.00165 -0.00226
Br21 0.00256 0.00016 -0.00340
Br22 0.00504 -0.00619 0.01251
Br23 -0.00060 0.00187 0.00039
Br24 0.00109 0.00147 -0.00093
Sr1 0.00017 0.00033 -0.00407
Sr2 0.00405 -0.00269 0.00429
Cs1 -0.00012 -0.00047 -0.00237
Cs2 -0.00067 -0.00221 -0.00258
Cs3 0.00008 0.00032 0.00173
Cs4 0.00020 0.00140 -0.00249
Cs5 -0.00065 0.00021 0.00474
Cs6 -0.00022 0.00018 0.00490
Cs7 -0.00018 0.00205 -0.00056
Cs8 -0.00023 -0.00089 -0.00005
Hg1 -0.00128 0.00869 0.00618
Pb1 -0.00064 0.00051 0.00655
Pb2 -0.00039 -0.00139 0.00560
Pb3 -0.00076 -0.01260 -0.06088

Pb3 moved by -0.00002 -0.00529 -0.01404; energy -177021.503190
Mn1 -0.00308 0.00404 -0.00724
Mn2 -0.00110 -0.00957 -0.00671
Br1 0.00216 0.00032 0.00272
Br2 0.00012 0.00011 0.00052
Br3 0.00104 0.00205 -0.00112
Br4 0.00127 -0.00229 0.00224
Br5 0.00025 0.00066 0.00098
Br6 -0.00133 -0.00150 0.00216
Br7 -0.00081 0.00153 -0.00016
Br8 0.00047 -0.00209 -0.00143
Br9 0.00226 0.00338 -0.00105
Br10 0.00061 -0.00107 0.00214
Br11 0.00051 0.00153 0.00256
Br12 0.00621 0.00020 -0.00502
Br13 -0.00222 0.00262 -0.00175
Br14 0.00152 -0.00777 -0.00944
Br15 -0.00268 -0.00082 0.00445
Br16 -0.00338 0.00417 -0.00740
Br17 0.00025 -0.00682 -0.00657
Br18 0.00430 -0.00003 -0.00518
Br19 0.00319 -0.00028 0.00383
Br20 0.00015 0.00210 0.00328
Br21 -0.00162 -0.00045 0.00359
Br22 -0.00457 0.00532 -0.01098
Br23 0.00003 -0.00140 -0.00192
Br24 -0.00072 -0.00079 0.00300
Sr1 -0.00048 -0.00100 0.00611
Sr2 -0.00305 0.00269 -0.00447
Cs1 0.00082 0.00075 0.00294
Cs2 0.00016 -0.00061 0.00149
Cs3 0.00011 -0.00003 -0.00088
Cs4 -0.00014 -0.00132 0.00221
Cs5 -0.00012 0.00057 -0.00545
Cs6 0.00008 0.00054 -0.00517
Cs7 0.00005 -0.00012 0.00217
Cs8 -0.00034 -0.00129 -0.00238
Hg1 -0.00117 -0.00905 -0.00829
Pb1 0.00041 0.00036 -0.00831
Pb2 0.00021 0.00170 -0.00405
Pb3 0.00065 0.01365 0.05857
```

The force constants are Φ(iα, jβ) = −ΔF(jβ)/Δu(iα), with the forces at rest taken off. In the first cell the force on Mn1 changes by -0.06531 eV/Å along its shift, so its spring that way is 0.06531/0.015 = 4.354 eV/Å² from this one sense. The two senses are averaged, and symmetry supplies the other atoms.

An exact Φ is symmetric, and each row sums to zero over the atoms, since moving the whole crystal costs nothing. The raw one is asymmetric by 7.7e-05 eV/Å² in root mean square and 0.0014 at most, and its sums miss zero by up to 0.0014. Both faults were taken out. That repair, weighted by the masses and applied to a mode's eigenvector, measures the mode's noise, which is taken as no less than the root-mean-square asymmetry divided by the mode's mean mass, weighted by the squared displacements. For the lowest mode its size is 3.01e-06 eV/Å²/amu, which is worth 521.47 × √3.01e-06 = 0.9 cm⁻¹. A mode whose frequency is under its own noise can't be told from zero.

Each site's own block of Φ gives the springs that hold it when all other atoms stand still, and the frequencies at which it would rattle alone:

| Site | Atoms | Principal springs (eV/Å²) | Lone frequencies (cm⁻¹) |
| --- | --- | --- | --- |
| Mn1 | 1 | 3.90 4.02 4.75 | 139 141 153 |
| Mn2 | 1 | 2.91 4.35 5.29 | 120 147 162 |
| Br1 | 1 | 0.97 1.07 5.02 | 57 60 131 |
| Br2 | 1 | 0.76 0.92 4.17 | 51 56 119 |
| Br3 | 1 | 0.79 1.10 5.16 | 52 61 132 |
| Br4 | 1 | 0.97 1.27 5.22 | 57 66 133 |
| Br5 | 1 | 0.81 0.91 4.02 | 52 56 117 |
| Br6 | 1 | 1.13 1.27 4.43 | 62 66 123 |
| Br7 | 1 | 0.94 1.04 5.78 | 56 59 140 |
| Br8 | 1 | 0.90 1.03 5.87 | 55 59 141 |
| Br9 | 1 | 1.05 1.46 6.20 | 60 71 145 |
| Br10 | 1 | 1.24 1.48 5.12 | 65 71 132 |
| Br11 | 1 | 0.85 1.08 4.99 | 54 61 130 |
| Br12 | 1 | 1.13 1.28 4.42 | 62 66 123 |
| Br13 | 1 | 1.17 1.23 6.05 | 63 65 144 |
| Br14 | 1 | 0.82 0.94 4.11 | 53 57 118 |
| Br15 | 1 | 1.07 1.50 5.32 | 60 71 135 |
| Br16 | 1 | 1.20 1.47 5.09 | 64 71 132 |
| Br17 | 1 | 0.76 0.94 4.15 | 51 57 119 |
| Br18 | 1 | 1.01 1.54 5.51 | 59 72 137 |
| Br19 | 1 | 1.12 1.17 4.85 | 62 63 128 |
| Br20 | 1 | 0.46 0.57 5.84 | 40 44 141 |
| Br21 | 1 | 0.83 1.18 4.56 | 53 63 125 |
| Br22 | 1 | 0.95 1.22 5.24 | 57 65 134 |
| Br23 | 1 | 0.48 0.57 6.61 | 41 44 150 |
| Br24 | 1 | 1.03 1.54 5.50 | 59 72 137 |
| Sr1 | 1 | 5.17 5.66 5.98 | 127 133 136 |
| Sr2 | 1 | 5.25 5.74 6.05 | 128 133 137 |
| Cs1 | 1 | 0.83 0.90 1.46 | 41 43 55 |
| Cs2 | 1 | 0.86 0.99 1.55 | 42 45 56 |
| Cs3 | 1 | 0.74 1.05 1.59 | 39 46 57 |
| Cs4 | 1 | 0.74 1.03 1.61 | 39 46 57 |
| Cs5 | 1 | 0.85 0.97 1.52 | 42 45 56 |
| Cs6 | 1 | 0.83 0.95 1.48 | 41 44 55 |
| Cs7 | 1 | 0.82 0.89 1.64 | 41 43 58 |
| Cs8 | 1 | 0.81 0.84 1.64 | 41 42 58 |
| Hg1 | 1 | 3.26 3.73 5.76 | 66 71 88 |
| Pb1 | 1 | 3.94 4.68 4.74 | 72 78 79 |
| Pb2 | 1 | 3.55 4.13 4.85 | 68 74 80 |
| Pb3 | 1 | 3.60 4.15 4.84 | 69 74 80 |

#### The modes

Dividing Φ by the square roots of the two masses gives the dynamical matrix, whose eigenvalues are the squared frequencies. Three are the crystal's rigid translations, which leaves 117 optical modes. The matrix was first split by the point group's representations, so that each mode has a label however close two frequencies lie. By symmetry the optical modes are 117A, allowed in both Raman and infrared spectra.

For the highest mode the eigenvalue is 0.1416 eV/Å²/amu, and 521.47 × √0.1416 = 196.2 cm⁻¹. These are transverse frequencies, without the field of a long polar wave. The number of atoms that take part is the inverse of the sum of the squares of their shares of the kinetic energy.

| Mode | cm⁻¹ | THz | Symmetry | Allowed in | Atoms taking part | Kinetic energy and motion |
| --- | --- | --- | --- | --- | --- | --- |
| 1 | 12.4 | 0.37 | A | Raman and infrared | 23.0 | Br 59%, Cs 34% |
| 2 | 14.8 | 0.44 | A | Raman and infrared | 22.7 | Br 61%, Cs 30% |
| 3 | 16.7 | 0.50 | A | Raman and infrared | 17.8 | Br 58%, Cs 37% |
| 4 | 17.7 | 0.53 | A | Raman and infrared | 19.7 | Br 57%, Cs 38% |
| 5 | 21.1 | 0.63 | A | Raman and infrared | 23.0 | Br 52%, Cs 35% |
| 6 | 21.5 | 0.64 | A | Raman and infrared | 24.2 | Br 83% |
| 7 | 21.8 | 0.65 | A | Raman and infrared | 17.1 | Br 49%, Cs 41% |
| 8 | 23.1 | 0.69 | A | Raman and infrared | 19.7 | Br 65%, Cs 29% |
| 9 | 23.8 | 0.71 | A | Raman and infrared | 19.5 | Br 69%, Cs 27% |
| 10 | 25.7 | 0.77 | A | Raman and infrared | 13.2 | Cs 59%, Br 39% |
| 11 | 26.0 | 0.78 | A | Raman and infrared | 19.4 | Br 46%, Cs 46% |
| 12 | 27.9 | 0.84 | A | Raman and infrared | 18.3 | Br 50%, Cs 46% |
| 13 | 29.0 | 0.87 | A | Raman and infrared | 19.3 | Cs 55%, Br 42% |
| 14 | 30.9 | 0.93 | A | Raman and infrared | 12.3 | Cs 54%, Br 43% |
| 15 | 31.9 | 0.96 | A | Raman and infrared | 11.4 | Cs 58%, Br 38% |
| 16 | 33.5 | 1.00 | A | Raman and infrared | 20.0 | Br 46%, Cs 45% |
| 17 | 34.0 | 1.02 | A | Raman and infrared | 14.6 | Cs 60%, Br 27% |
| 18 | 34.6 | 1.04 | A | Raman and infrared | 15.0 | Cs 61%, Br 30% |
| 19 | 35.0 | 1.05 | A | Raman and infrared | 12.7 | Cs 33%, Br 25%, Hg 21% |
| 20 | 36.3 | 1.09 | A | Raman and infrared | 20.1 | Cs 44%, Br 42% |
| 21 | 36.4 | 1.09 | A | Raman and infrared | 16.6 | Br 33%, Cs 26%, Pb 22% |
| 22 | 36.6 | 1.10 | A | Raman and infrared | 22.6 | Br 71%, Cs 20% |
| 23 | 37.2 | 1.12 | A | Raman and infrared | 23.6 | Cs 41%, Br 39% |
| 24 | 38.2 | 1.15 | A | Raman and infrared | 15.3 | Br 69%, Cs 25% |
| 25 | 38.6 | 1.16 | A | Raman and infrared | 20.5 | Br 42%, Cs 38% |
| 26 | 39.4 | 1.18 | A | Raman and infrared | 15.2 | Cs 43%, Br 39% |
| 27 | 40.4 | 1.21 | A | Raman and infrared | 16.9 | Cs 55%, Br 41% |
| 28 | 41.2 | 1.23 | A | Raman and infrared | 13.0 | Cs 55%, Br 21%, Pb 16% |
| 29 | 41.5 | 1.24 | A | Raman and infrared | 11.8 | Cs 66%, Br 25% |
| 30 | 42.1 | 1.26 | A | Raman and infrared | 16.9 | Cs 44%, Br 38% |
| 31 | 42.4 | 1.27 | A | Raman and infrared | 15.2 | Br 66%, Cs 23% |
| 32 | 42.9 | 1.29 | A | Raman and infrared | 12.4 | Cs 51%, Br 44% |
| 33 | 45.6 | 1.37 | A | Raman and infrared | 15.8 | Br 73%, Cs 23% |
| 34 | 46.4 | 1.39 | A | Raman and infrared | 14.6 | Br 69%, Cs 23% |
| 35 | 47.2 | 1.42 | A | Raman and infrared | 16.3 | Br 47%, Cs 23%, Pb 20% |
| 36 | 48.2 | 1.45 | A | Raman and infrared | 19.1 | Br 61%, Cs 34% |
| 37 | 48.7 | 1.46 | A | Raman and infrared | 18.8 | Br 69%, Cs 24% |
| 38 | 49.1 | 1.47 | A | Raman and infrared | 17.2 | Br 64%, Cs 32% |
| 39 | 49.7 | 1.49 | A | Raman and infrared | 22.8 | Br 72%, Cs 21% |
| 40 | 50.0 | 1.50 | A | Raman and infrared | 16.8 | Br 56%, Cs 40% |
| 41 | 50.7 | 1.52 | A | Raman and infrared | 12.4 | Br 77%, Cs 15% |
| 42 | 52.0 | 1.56 | A | Raman and infrared | 14.4 | Br 56%, Cs 41% |
| 43 | 53.2 | 1.60 | A | Raman and infrared | 19.0 | Br 62%, Cs 34% |
| 44 | 53.2 | 1.60 | A | Raman and infrared | 24.7 | Br 66%, Cs 27% |
| 45 | 53.9 | 1.62 | A | Raman and infrared | 16.9 | Br 74%, Cs 20% |
| 46 | 54.7 | 1.64 | A | Raman and infrared | 24.9 | Br 71%, Cs 15% |
| 47 | 54.8 | 1.64 | A | Raman and infrared | 16.2 | Br 72%, Cs 20% |
| 48 | 55.8 | 1.67 | A | Raman and infrared | 17.3 | Cs 47%, Br 41% |
| 49 | 56.3 | 1.69 | A | Raman and infrared | 9.6 | Br 70%, Cs 24% |
| 50 | 57.2 | 1.72 | A | Raman and infrared | 17.3 | Br 73% |
| 51 | 57.9 | 1.74 | A | Raman and infrared | 17.8 | Br 76% |
| 52 | 59.2 | 1.78 | A | Raman and infrared | 19.1 | Br 66%, Pb 17% |
| 53 | 59.6 | 1.79 | A | Raman and infrared | 16.8 | Br 63%, Pb 19%, Cs 17% |
| 54 | 60.4 | 1.81 | A | Raman and infrared | 13.4 | Br 50%, Pb 28%, Cs 20% |
| 55 | 62.0 | 1.86 | A | Raman and infrared | 28.3 | Br 69%, Cs 15% |
| 56 | 63.3 | 1.90 | A | Raman and infrared | 18.9 | Br 75% |
| 57 | 64.1 | 1.92 | A | Raman and infrared | 17.5 | Br 65%, Pb 18% |
| 58 | 64.4 | 1.93 | A | Raman and infrared | 19.6 | Br 64%, Cs 16%, Pb 15% |
| 59 | 65.8 | 1.97 | A | Raman and infrared | 11.5 | Br 79%, Cs 17% |
| 60 | 66.3 | 1.99 | A | Raman and infrared | 21.6 | Br 54%, Cs 28% |
| 61 | 66.8 | 2.00 | A | Raman and infrared | 21.1 | Br 59%, Pb 15% |
| 62 | 67.3 | 2.02 | A | Raman and infrared | 17.2 | Br 70%, Cs 17% |
| 63 | 67.9 | 2.03 | A | Raman and infrared | 18.1 | Br 58%, Cs 16% |
| 64 | 68.6 | 2.06 | A | Raman and infrared | 18.1 | Br 68%, Cs 28% |
| 65 | 69.3 | 2.08 | A | Raman and infrared | 23.1 | Br 71%, Cs 16% |
| 66 | 69.8 | 2.09 | A | Raman and infrared | 16.9 | Br 75% |
| 67 | 69.9 | 2.09 | A | Raman and infrared | 26.2 | Br 59%, Cs 29% |
| 68 | 71.9 | 2.15 | A | Raman and infrared | 19.8 | Br 58%, Cs 29% |
| 69 | 72.7 | 2.18 | A | Raman and infrared | 16.6 | Br 67%, Pb 22% |
| 70 | 74.2 | 2.23 | A | Raman and infrared | 17.8 | Br 66%, Cs 20% |
| 71 | 75.0 | 2.25 | A | Raman and infrared | 11.7 | Br 79%, Cs 16% |
| 72 | 76.1 | 2.28 | A | Raman and infrared | 16.2 | Br 66%, Cs 27% |
| 73 | 76.6 | 2.30 | A | Raman and infrared | 21.7 | Br 71% |
| 74 | 76.7 | 2.30 | A | Raman and infrared | 15.8 | Br 80%, Cs 15% |
| 75 | 77.7 | 2.33 | A | Raman and infrared | 17.8 | Br 57%, Cs 17% |
| 76 | 78.6 | 2.36 | A | Raman and infrared | 17.4 | Br 81% |
| 77 | 79.1 | 2.37 | A | Raman and infrared | 16.6 | Br 67% |
| 78 | 79.9 | 2.40 | A | Raman and infrared | 18.3 | Br 56%, Pb 18% |
| 79 | 81.8 | 2.45 | A | Raman and infrared | 22.6 | Br 71% |
| 80 | 84.3 | 2.53 | A | Raman and infrared | 14.6 | Br 59% |
| 81 | 85.0 | 2.55 | A | Raman and infrared | 21.2 | Br 70% |
| 82 | 85.8 | 2.57 | A | Raman and infrared | 12.6 | Br 78% |
| 83 | 86.2 | 2.59 | A | Raman and infrared | 12.2 | Br 79% |
| 84 | 89.2 | 2.67 | A | Raman and infrared | 13.3 | Br 69%, Pb 23% |
| 85 | 97.0 | 2.91 | A | Raman and infrared | 7.6 | Br 49%, Sr 26% |
| 86 | 101.1 | 3.03 | A | Raman and infrared | 9.3 | Br 53%, Sr 23%, Pb 16% |
| 87 | 101.2 | 3.03 | A | Raman and infrared | 14.0 | Br 61%, Sr 16%, Pb 16% |
| 88 | 102.8 | 3.08 | A | Raman and infrared | 7.1 | Br 84% |
| 89 | 105.2 | 3.15 | A | Raman and infrared | 10.2 | Br 59%, Sr 20% |
| 90 | 108.2 | 3.24 | A | Raman and infrared | 7.0 | Br 59%, Sr 20% |
| 91 | 110.8 | 3.32 | A | Raman and infrared | 6.9 | Br 87% |
| 92 | 112.1 | 3.36 | A | Raman and infrared | 9.4 | Br 71%, Pb 18% |
| 93 | 113.1 | 3.39 | A | Raman and infrared | 8.6 | Br 72% |
| 94 | 117.3 | 3.52 | A | Raman and infrared | 7.1 | Br 48%, Mn 36% |
| 95 | 117.7 | 3.53 | A | Raman and infrared | 8.2 | Br 51%, Mn 33% |
| 96 | 120.6 | 3.62 | A | Raman and infrared | 5.6 | Br 93% |
| 97 | 122.6 | 3.68 | A | Raman and infrared | 14.1 | Br 92% |
| 98 | 132.2 | 3.96 | A | Raman and infrared | 7.6 | Br 65%, Mn 17%; stretches Hg–Br |
| 99 | 135.1 | 4.05 | A | Raman and infrared | 5.6 | Br 95% |
| 100 | 138.2 | 4.14 | A | Raman and infrared | 7.9 | Br 44%, Sr 25%, Mn 19% |
| 101 | 141.2 | 4.23 | A | Raman and infrared | 7.0 | Br 60%, Mn 34%; stretches Mn–Br |
| 102 | 144.6 | 4.34 | A | Raman and infrared | 7.8 | Sr 39%, Br 34%, Mn 19% |
| 103 | 148.7 | 4.46 | A | Raman and infrared | 10.3 | Br 65%; stretches Hg–Br |
| 104 | 151.8 | 4.55 | A | Raman and infrared | 5.2 | Br 41%, Mn 38%, Sr 19%; stretches Mn–Br |
| 105 | 152.5 | 4.57 | A | Raman and infrared | 11.4 | Br 76% |
| 106 | 156.8 | 4.70 | A | Raman and infrared | 4.3 | Br 40%, Sr 39%, Mn 20% |
| 107 | 157.3 | 4.72 | A | Raman and infrared | 7.9 | Br 54%, Mn 30%; stretches Mn–Br |
| 108 | 159.4 | 4.78 | A | Raman and infrared | 6.9 | Br 58%, Sr 28% |
| 109 | 164.5 | 4.93 | A | Raman and infrared | 18.5 | Br 88% |
| 110 | 167.3 | 5.02 | A | Raman and infrared | 10.7 | Br 62%, Mn 20%, Sr 17%; stretches Mn–Br |
| 111 | 168.9 | 5.06 | A | Raman and infrared | 5.8 | Br 45%, Mn 34%, Sr 21%; stretches Mn–Br |
| 112 | 170.3 | 5.10 | A | Raman and infrared | 16.6 | Br 98% |
| 113 | 174.9 | 5.24 | A | Raman and infrared | 5.4 | Br 49%, Mn 41%; stretches Mn–Br |
| 114 | 182.3 | 5.47 | A | Raman and infrared | 5.0 | Br 62%, Sr 32% |
| 115 | 183.2 | 5.49 | A | Raman and infrared | 7.3 | Br 68%, Sr 28% |
| 116 | 190.4 | 5.71 | A | Raman and infrared | 7.2 | Br 51%, Mn 31%, Sr 16%; stretches Mn–Br |
| 117 | 196.2 | 5.88 | A | Raman and infrared | 5.5 | Br 49%, Mn 43%; stretches Mn–Br |

The eigenvectors of the lowest and highest modes follow, weighted by mass and of unit length, with one partner of any degenerate set:

| Atom | 12 cm⁻¹ (A) | 15 cm⁻¹ (A) | 17 cm⁻¹ (A) | 190 cm⁻¹ (A) | 196 cm⁻¹ (A) |
| --- | --- | --- | --- | --- | --- |
| Mn1 | -0.001 0.004 -0.003 | 0.010 -0.005 0.012 | -0.047 0.026 -0.039 | -0.226 0.275 -0.401 | 0.003 0.184 0.132 |
| Mn2 | 0.011 0.003 -0.002 | -0.001 -0.002 0.005 | -0.025 0.017 -0.026 | 0.004 0.134 0.081 | 0.061 0.291 -0.540 |
| Br1 | -0.086 -0.046 0.059 | 0.081 0.057 -0.078 | 0.030 -0.021 -0.048 | -0.002 0.005 0.001 | -0.098 0.066 -0.091 |
| Br2 | 0.027 -0.028 0.016 | -0.123 -0.015 0.061 | 0.062 -0.042 0.157 | -0.003 0.107 0.075 | 0.001 0.011 0.000 |
| Br3 | 0.171 -0.056 0.015 | -0.152 0.197 0.012 | 0.082 -0.036 0.096 | 0.003 0.004 0.000 | 0.086 0.054 -0.074 |
| Br4 | -0.010 -0.003 0.018 | -0.055 -0.070 0.062 | 0.145 0.172 0.016 | -0.168 0.101 -0.142 | 0.001 0.006 0.005 |
| Br5 | -0.044 -0.081 0.105 | -0.070 -0.060 0.139 | -0.074 0.021 0.021 | -0.004 -0.094 -0.065 | 0.000 -0.007 0.002 |
| Br6 | -0.056 -0.077 -0.099 | -0.185 0.130 -0.038 | -0.027 0.024 0.010 | -0.119 -0.074 0.106 | 0.003 -0.003 -0.006 |
| Br7 | 0.125 0.071 -0.076 | -0.129 -0.106 0.067 | 0.118 0.240 0.105 | -0.002 0.006 0.001 | -0.108 0.077 -0.105 |
| Br8 | 0.117 0.011 -0.008 | 0.023 -0.051 0.106 | -0.044 -0.007 0.033 | -0.004 -0.007 0.001 | 0.010 -0.115 -0.090 |
| Br9 | 0.200 0.050 0.136 | -0.022 0.128 0.094 | -0.081 0.110 -0.003 | 0.003 -0.002 -0.004 | -0.234 -0.141 0.247 |
| Br10 | -0.048 0.043 0.094 | -0.112 0.002 0.189 | -0.077 0.019 0.023 | 0.200 -0.101 0.154 | -0.008 -0.004 -0.011 |
| Br11 | -0.126 0.002 -0.010 | 0.003 0.036 -0.073 | -0.089 0.050 -0.110 | -0.004 -0.006 0.001 | 0.007 -0.123 -0.091 |
| Br12 | 0.055 0.094 0.100 | 0.218 -0.150 0.057 | -0.095 0.033 -0.068 | -0.118 -0.073 0.104 | -0.002 -0.007 -0.001 |
| Br13 | 0.144 0.113 -0.134 | -0.003 0.021 0.025 | -0.087 -0.130 0.009 | -0.003 -0.008 -0.007 | 0.174 -0.080 0.116 |
| Br14 | 0.053 0.087 -0.116 | 0.077 0.052 -0.119 | 0.005 0.031 -0.135 | -0.003 -0.098 -0.067 | 0.001 0.015 0.015 |
| Br15 | -0.196 -0.050 -0.158 | 0.016 -0.134 -0.086 | -0.005 -0.022 -0.040 | 0.000 -0.003 0.000 | -0.142 -0.094 0.173 |
| Br16 | 0.042 -0.056 -0.111 | 0.161 0.028 -0.179 | -0.137 -0.141 -0.026 | 0.199 -0.102 0.152 | 0.000 -0.009 -0.005 |
| Br17 | -0.018 0.031 -0.019 | 0.111 0.022 -0.077 | -0.016 0.034 -0.105 | -0.003 0.106 0.074 | 0.002 -0.005 -0.010 |
| Br18 | 0.001 0.151 0.077 | 0.118 -0.077 -0.012 | 0.068 -0.185 0.022 | 0.155 0.105 -0.159 | -0.001 -0.001 0.000 |
| Br19 | -0.133 -0.100 0.125 | 0.008 -0.002 -0.017 | -0.040 -0.063 -0.070 | 0.001 -0.009 -0.004 | 0.111 -0.053 0.076 |
| Br20 | -0.124 -0.084 0.127 | 0.039 0.003 -0.025 | 0.058 0.029 -0.081 | 0.002 0.012 0.000 | 0.003 0.155 0.102 |
| Br21 | -0.142 0.044 -0.012 | 0.106 -0.164 -0.023 | 0.007 -0.016 -0.032 | 0.001 0.003 0.001 | 0.105 0.063 -0.086 |
| Br22 | -0.005 0.006 -0.016 | 0.031 0.040 -0.054 | 0.157 0.072 -0.079 | -0.172 0.104 -0.144 | 0.005 0.004 0.008 |
| Br23 | 0.114 0.081 -0.126 | -0.055 0.008 0.016 | 0.060 -0.162 0.280 | 0.001 0.014 0.000 | 0.006 0.202 0.130 |
| Br24 | -0.008 -0.138 -0.087 | -0.122 0.085 -0.005 | 0.050 0.018 0.130 | 0.154 0.105 -0.159 | 0.004 0.002 -0.006 |
| Sr1 | 0.066 0.063 -0.092 | -0.016 -0.004 0.034 | -0.009 0.014 0.035 | 0.001 0.000 0.004 | 0.020 -0.044 -0.040 |
| Sr2 | -0.003 0.003 -0.008 | -0.002 0.007 -0.007 | 0.047 -0.065 0.089 | 0.085 -0.225 0.327 | -0.013 -0.193 -0.112 |
| Cs1 | 0.085 -0.029 0.081 | -0.058 0.090 0.061 | 0.044 0.152 0.018 | -0.002 -0.013 0.017 | 0.002 -0.020 -0.009 |
| Cs2 | 0.094 -0.099 0.244 | -0.099 0.195 0.167 | -0.112 -0.219 0.177 | 0.005 0.014 -0.023 | 0.002 0.013 0.017 |
| Cs3 | -0.037 -0.132 -0.152 | -0.103 0.089 -0.036 | -0.086 -0.079 0.013 | -0.001 0.019 0.013 | -0.001 0.017 -0.021 |
| Cs4 | 0.042 0.149 0.160 | 0.129 -0.068 0.051 | -0.018 -0.189 -0.070 | -0.001 0.019 0.014 | -0.001 0.019 -0.022 |
| Cs5 | -0.103 0.071 -0.264 | 0.124 -0.131 -0.189 | -0.048 0.008 -0.103 | 0.005 0.014 -0.023 | 0.001 0.012 0.015 |
| Cs6 | -0.088 0.029 -0.077 | 0.041 -0.117 -0.065 | 0.123 0.137 -0.099 | -0.002 -0.012 0.017 | 0.002 -0.018 -0.007 |
| Cs7 | 0.004 0.147 0.081 | 0.115 -0.189 0.002 | 0.080 0.255 -0.195 | 0.000 -0.018 -0.012 | -0.002 -0.011 0.017 |
| Cs8 | 0.007 -0.113 -0.111 | -0.129 0.122 0.003 | 0.015 0.044 0.183 | 0.000 -0.018 -0.013 | -0.002 -0.012 0.020 |
| Hg1 | 0.008 -0.010 0.015 | -0.015 0.014 -0.014 | 0.030 -0.053 0.044 | 0.001 -0.061 -0.039 | 0.030 -0.069 0.102 |
| Pb1 | -0.091 -0.102 0.152 | 0.011 0.011 -0.039 | -0.010 -0.047 -0.056 | 0.002 0.002 0.000 | -0.018 -0.030 0.015 |
| Pb2 | -0.022 0.000 0.065 | -0.090 -0.066 0.170 | -0.015 0.065 0.017 | -0.009 -0.035 0.021 | -0.002 -0.002 0.004 |
| Pb3 | 0.024 0.008 -0.073 | 0.107 0.062 -0.164 | -0.034 -0.060 -0.053 | -0.009 -0.035 0.024 | -0.001 0.002 -0.003 |

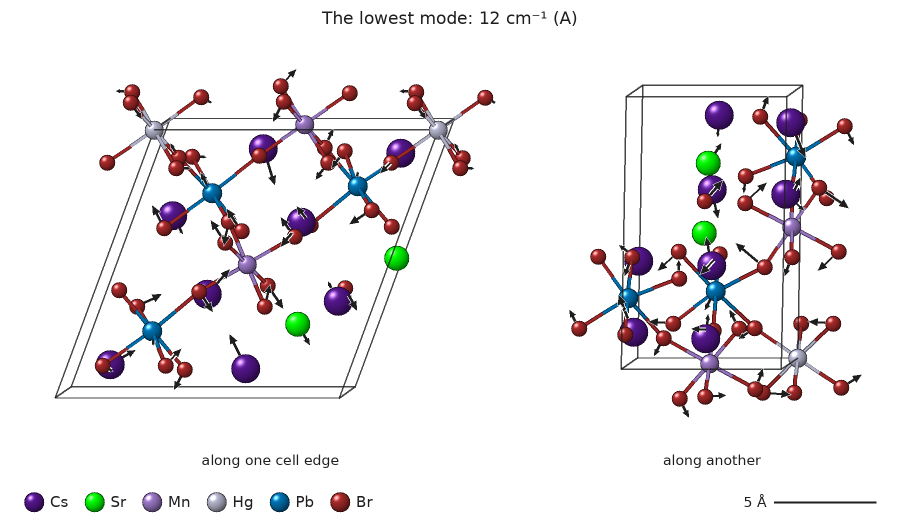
The lowest mode of ordering F2-60 (P1), at 12 cm⁻¹ (A). Its kinetic energy and motion: Br 59%, Cs 34%. The arrows give the atoms' displacements, much enlarged and seen along two edges of the cell. Those under 15% of the largest are left out.

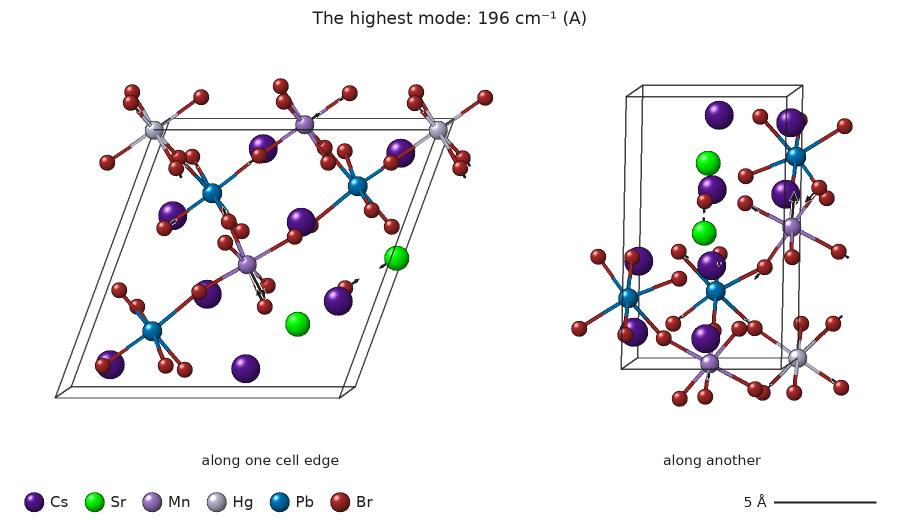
The highest mode of ordering F2-60 (P1), at 196 cm⁻¹ (A). Its kinetic energy and motion: Br 49%, Mn 43%; stretches Mn–Br. The arrows give the atoms' displacements, much enlarged and seen along two edges of the cell. Those under 15% of the largest are left out.

#### Convergence and error bars

To test the settings, a mode was frozen in, by 0.03 Å for the atom that moves most, in both senses. The table has its normal coordinate Q in Å √amu, and the returned forces projected on it, in eV/(Å √amu). The frequency is 521.47 times the root of (F₋ − F₊)/2Q.

| Mode | k-mesh | Cutoff (eV) | Q | F₊ | F₋ | cm⁻¹ |
| --- | --- | --- | --- | --- | --- | --- |
| 57 cm⁻¹ (A) | 4×3×3 | 500 | 0.79304 | -0.009495 | 0.009614 | 57.24 |
| 57 cm⁻¹ (A) | 5×3×3 | 500 | 0.79304 | -0.009497 | 0.009612 | 57.24 |
| 57 cm⁻¹ (A) | 4×3×3 | 650 | 0.79304 | -0.009496 | 0.009619 | 57.25 |
| 196 cm⁻¹ (A) | 4×3×3 | 500 | 0.36056 | -0.051703 | 0.050625 | 196.44 |
| 196 cm⁻¹ (A) | 5×3×3 | 500 | 0.36056 | -0.051699 | 0.050628 | 196.44 |
| 196 cm⁻¹ (A) | 4×3×3 | 650 | 0.36056 | -0.051735 | 0.050624 | 196.47 |

So the mode at 57 cm⁻¹ (A) moves by 0.00 for the finer mesh, 0.01 for the higher cutoff, 0.03 for freezing the mode in place of single atoms and 0.01 for the noise in the force constants, which add in quadrature to ±0.1 cm⁻¹.

So the mode at 196 cm⁻¹ (A) moves by 0.00 for the finer mesh, 0.03 for the higher cutoff, 0.21 for freezing the mode in place of single atoms and 0.01 for the noise in the force constants, which add in quadrature to ±0.3 cm⁻¹.

The error bars are numerical, and rounded up. They leave out the functional's own error, which is usually the larger, and all effects of temperature.

#### Against the learned potential

The search kept no frequencies for this cell, so they can't be compared.

```
Our DFT code, r²SCAN+rVV10+U with spin, the search for a lower electronic state: 40 atoms (P-1 at rest), 2×2×2 k-points, 500 eV, 20 s on one NVIDIA GB200 GPU
Our DFT code, r²SCAN+rVV10+U with spin, a relaxation of the cell and the atoms: 40 atoms (P-1 at rest), 4×3×3 k-points, 500 eV, 104 s on one NVIDIA GB200 GPU
Our DFT code, r²SCAN+rVV10+U with spin, the forces and stress at rest: 40 atoms (P-1 at rest), 4×3×3 k-points, 500 eV, 20 s on one NVIDIA GB200 GPU
Our DFT code, r²SCAN+rVV10+U with spin, the forces of a displaced cell: 40 atoms (P-1 at rest), 4×3×3 k-points, 500 eV, 19 s (median of 120 runs) on one NVIDIA GB200 GPU
Our DFT code, r²SCAN+rVV10+U with spin, the forces of a frozen mode: 40 atoms (P-1 at rest), 4×3×3 k-points, 500 eV, 19 s (median of 4 runs) on one NVIDIA GB200 GPU
Our DFT code, r²SCAN+rVV10+U with spin, the forces of a frozen mode: 40 atoms (P-1 at rest), 6×4×4 k-points, 500 eV, 41 s (median of 4 runs) on one NVIDIA GB200 GPU
Our DFT code, r²SCAN+rVV10+U with spin, the forces of a frozen mode: 40 atoms (P-1 at rest), 4×3×3 k-points, 650 eV, 28 s (median of 4 runs) on one NVIDIA GB200 GPU
Our DFT code, r²SCAN+rVV10+U with spin, the search for a lower electronic state: 40 atoms (P1 at rest), 2×2×2 k-points, 500 eV, 30 s on one NVIDIA GB200 GPU
Our DFT code, r²SCAN+rVV10+U with spin, a relaxation of the cell and the atoms: 40 atoms (P1 at rest), 4×3×3 k-points, 500 eV, 3.2 min on one NVIDIA GB200 GPU
Our DFT code, r²SCAN+rVV10+U with spin, the forces and stress at rest: 40 atoms (P1 at rest), 4×3×3 k-points, 500 eV, 22 s on one NVIDIA GB200 GPU
Our DFT code, r²SCAN+rVV10+U with spin, the forces of a displaced cell: 40 atoms (P1 at rest), 4×3×3 k-points, 500 eV, 21 s (median of 240 runs) on one NVIDIA GB200 GPU
Our DFT code, r²SCAN+rVV10+U with spin, the forces of a frozen mode: 40 atoms (P1 at rest), 4×3×3 k-points, 500 eV, 22 s (median of 4 runs) on one NVIDIA GB200 GPU
Our DFT code, r²SCAN+rVV10+U with spin, the forces of a frozen mode: 40 atoms (P1 at rest), 6×4×4 k-points, 500 eV, 51 s (median of 4 runs) on one NVIDIA GB200 GPU
Our DFT code, r²SCAN+rVV10+U with spin, the forces of a frozen mode: 40 atoms (P1 at rest), 4×3×3 k-points, 650 eV, 31 s (median of 4 runs) on one NVIDIA GB200 GPU
Our DFT code, r²SCAN+rVV10+U with spin, the search for a lower electronic state: 40 atoms (P1 at rest), 2×2×2 k-points, 500 eV, 28 s on one NVIDIA GB200 GPU
Our DFT code, r²SCAN+rVV10+U with spin, a relaxation of the cell and the atoms: 40 atoms (P1 at rest), 4×3×3 k-points, 500 eV, 148 s on one NVIDIA GB200 GPU
Our DFT code, r²SCAN+rVV10+U with spin, the forces and stress at rest: 40 atoms (P1 at rest), 4×3×3 k-points, 500 eV, 22 s on one NVIDIA GB200 GPU
Our DFT code, r²SCAN+rVV10+U with spin, the forces of a displaced cell: 40 atoms (P1 at rest), 4×3×3 k-points, 500 eV, 21 s (median of 240 runs) on one NVIDIA GB200 GPU
Our DFT code, r²SCAN+rVV10+U with spin, the forces of a frozen mode: 40 atoms (P1 at rest), 4×3×3 k-points, 500 eV, 21 s (median of 4 runs) on one NVIDIA GB200 GPU
Our DFT code, r²SCAN+rVV10+U with spin, the forces of a frozen mode: 40 atoms (P1 at rest), 5×3×3 k-points, 500 eV, 24 s (median of 4 runs) on one NVIDIA GB200 GPU
Our DFT code, r²SCAN+rVV10+U with spin, the forces of a frozen mode: 40 atoms (P1 at rest), 4×3×3 k-points, 650 eV, 29 s (median of 4 runs) on one NVIDIA GB200 GPU
```

### Limits

Only Γ was calculated, so these modes say nothing of distortions that enlarge the cell. They are harmonic, at 0 K.

## Permittivity and Born charges: polymorph F2 of Cs8Sr2Mn2HgPb3Br24

Polymorph F2 of Cs8Sr2Mn2HgPb3Br24 has several orderings, and each that is calculated stands for those nearest to it. At 300 K, ordering F2-1 (P-1) stands for 65%, ordering F2-6 (P1) stands for 18% and ordering F2-60 (P1) stands for 15% of the polymorph. Orderings that stand for the other 3% weren't taken further.

### Ordering F2-1 (P-1)

#### The electrons' response

A steady field polarises the electrons while the nuclei stay where they are. Density-functional perturbation theory gives that response, local fields included, here in HSE06 in our DFT code, starting from a mesh of 3×2×2 k-points. The cell is the one that was relaxed for the vibrations, in r²SCAN+rVV10 with a Hubbard U of 2.55 eV on Mn, and the axes are its Cartesian ones. The gap in this run is 2.35 eV. Our DFT code warns that this mesh is coarse for a field, which can put ε∞ off by several percent.

It printed the following, with the sites numbered from 0 in the order Mn1, Mn2, Br1, Br2, Br3, Br4, Br5, Br6, Br7, Br8, Br9, Br10, Br11, Br12, Br13, Br14, Br15, Br16, Br17, Br18, Br19, Br20, Br21, Br22, Br23, Br24, Sr1, Sr2, Cs1, Cs2, Cs3, Cs4, Cs5, Cs6, Cs7, Cs8, Hg1, Pb1, Pb2, Pb3.

```
  ε∞ (high-frequency dielectric tensor):
        3.436159     0.000369     0.001246
        0.000369     3.643749     0.142282
        0.001246     0.142282     3.539100
  Born effective charges Z* (e; rows j = field, columns β = displacement):
    site 0:
         3.06883   -0.01006    0.01408
         0.01033    2.65828   -0.28015
        -0.01173   -0.28841    2.86806
    site 1:
         3.06883   -0.01006    0.01408
         0.01033    2.65828   -0.28015
        -0.01172   -0.28841    2.86806
    site 2:
        -1.71941    0.41199   -0.58986
         0.42814   -1.14194    0.40461
        -0.61582    0.40683   -1.44025
    site 3:
        -0.81390    0.00098   -0.00220
        -0.00008   -2.17427   -0.93036
         0.00105   -0.93571   -1.48207
    site 4:
        -1.72344   -0.40801    0.58340
        -0.42515   -1.14092    0.39777
         0.60956    0.39890   -1.43448
    site 5:
        -1.50764    0.42213   -0.66359
         0.46448   -1.20864    0.45909
        -0.70342    0.44510   -1.60515
    site 6:
        -0.70283    0.00399   -0.00873
        -0.00528   -3.06151   -1.65817
         0.00186   -1.65672   -1.84423
    site 7:
        -1.89985   -0.51473    0.66941
        -0.46635   -1.12298    0.28177
         0.63379    0.28997   -1.29862
    site 8:
        -1.71941    0.41199   -0.58986
         0.42814   -1.14194    0.40461
        -0.61582    0.40683   -1.44025
    site 9:
        -0.96932   -0.00908    0.01985
         0.01151   -1.73059   -0.49656
        -0.01827   -0.55303   -1.32932
    site 10:
        -1.95120   -0.61644    0.88241
        -0.59365   -1.15765    0.55443
         0.85134    0.55588   -1.56607
    site 11:
        -1.50717    0.47567   -0.62519
         0.49887   -1.26926    0.46813
        -0.67847    0.48065   -1.54424
    site 12:
        -0.96932   -0.00908    0.01985
         0.01151   -1.73059   -0.49656
        -0.01827   -0.55303   -1.32932
    site 13:
        -1.89985   -0.51473    0.66941
        -0.46635   -1.12298    0.28177
         0.63379    0.28997   -1.29862
    site 14:
        -1.94570    0.61217   -0.87806
         0.58905   -1.15896    0.55026
        -0.84551    0.55089   -1.56297
    site 15:
        -0.70283    0.00399   -0.00873
        -0.00528   -3.06151   -1.65818
         0.00186   -1.65672   -1.84423
    site 16:
        -1.95120   -0.61644    0.88241
        -0.59365   -1.15765    0.55443
         0.85134    0.55588   -1.56607
    site 17:
        -1.50717    0.47567   -0.62519
         0.49887   -1.26926    0.46813
        -0.67847    0.48065   -1.54424
    site 18:
        -0.81390    0.00098   -0.00220
        -0.00008   -2.17427   -0.93036
         0.00105   -0.93571   -1.48207
    site 19:
        -1.90022   -0.45416    0.71124
        -0.43654   -1.09264    0.27839
         0.65407    0.26981   -1.32894
    site 20:
        -1.94570    0.61217   -0.87806
         0.58905   -1.15896    0.55026
        -0.84551    0.55089   -1.56297
    site 21:
        -0.96878   -0.01650    0.01472
         0.01110   -1.71474   -0.55792
        -0.01842   -0.50294   -1.34432
    site 22:
        -1.72344   -0.40801    0.58340
        -0.42515   -1.14092    0.39777
         0.60956    0.39890   -1.43448
    site 23:
        -1.50764    0.42213   -0.66359
         0.46448   -1.20864    0.45909
        -0.70342    0.44510   -1.60515
    site 24:
        -0.96878   -0.01650    0.01472
         0.01110   -1.71474   -0.55792
        -0.01842   -0.50294   -1.34432
    site 25:
        -1.90022   -0.45416    0.71124
        -0.43654   -1.09264    0.27839
         0.65407    0.26981   -1.32894
    site 26:
         2.68037    0.21301   -0.26882
        -0.19547    2.65066   -0.03466
         0.28269   -0.01969    2.65954
    site 27:
         2.68159    0.18181   -0.29125
        -0.19737    2.64028   -0.02364
         0.28189   -0.02461    2.66843
    site 28:
         1.26079    0.02473   -0.02910
         0.04001    1.34182    0.06253
        -0.05565    0.01626    1.35430
    site 29:
         1.26131    0.01979   -0.03258
         0.03986    1.37814    0.00400
        -0.05588    0.04985    1.31783
    site 30:
         1.32071   -0.03768    0.05526
        -0.02095    1.33667    0.06513
         0.03127    0.06507    1.28763
    site 31:
         1.32071   -0.03768    0.05526
        -0.02095    1.33667    0.06513
         0.03127    0.06507    1.28763
    site 32:
         1.26131    0.01979   -0.03258
         0.03986    1.37814    0.00400
        -0.05588    0.04985    1.31783
    site 33:
         1.26079    0.02473   -0.02910
         0.04001    1.34182    0.06253
        -0.05565    0.01626    1.35430
    site 34:
         1.30732   -0.03903    0.05770
        -0.02226    1.34687    0.04612
         0.03340    0.04578    1.31258
    site 35:
         1.30732   -0.03903    0.05770
        -0.02226    1.34687    0.04612
         0.03340    0.04578    1.31258
    site 36:
         2.87819   -0.00191    0.00577
        -0.01518    3.25319    0.21596
         0.01664    0.22537    3.08488
    site 37:
         3.44475   -0.07055    0.10666
         0.08038    3.62250    0.12684
        -0.10510    0.11834    3.53431
    site 38:
         3.65137    0.01664   -0.01650
         0.00108    4.03549    0.29050
         0.00260    0.30588    3.79907
    site 39:
         3.44475   -0.07055    0.10666
         0.08037    3.62250    0.12684
        -0.10510    0.11834    3.53430
  Z* charge neutrality: 5.686e-4 e pre-enforcement
```

The principal values of the electronic permittivity ε∞ are 3.436, 3.440 and 3.743, with a mean of 3.540. Their square roots, 1.854, 1.855 and 1.935, are the refractive indices well below the gap and above the vibrations.

The log of the vibrations tells of the spins and the U.

With spin, this code has no perturbation theory for an electric field in r²SCAN, so that is in the hybrid HSE06, without a U, on the same structure and in the same spin order.

#### Born charges

A Born charge Z*(αβ) is the dipole along α that appears for each Å that the atom moves along β, which is also the force along β in a field along α. The charges have to sum to zero over the cell. Our DFT code's raw ones missed that by 0.00057 e, which it took off itself. The printed tensors come to the following in e, for one atom of each site:

| Site | Atoms | Mean | Principal values of the symmetric part |
| --- | --- | --- | --- |
| Mn1 | 2 | 2.865 | 2.46 3.07 3.07 |
| Br1 | 2 | -1.434 | -2.46 -0.99 -0.86 |
| Br2 | 2 | -1.490 | -2.82 -0.83 -0.81 |
| Br3 | 2 | -1.433 | -2.45 -0.99 -0.86 |
| Br4 | 2 | -1.440 | -2.54 -0.91 -0.87 |
| Br5 | 2 | -1.870 | -4.22 -0.70 -0.69 |
| Br6 | 2 | -1.440 | -2.54 -0.91 -0.87 |
| Br8 | 2 | -1.343 | -2.09 -0.97 -0.97 |
| Br9 | 2 | -1.558 | -3.01 -0.90 -0.77 |
| Br10 | 2 | -1.440 | -2.54 -0.91 -0.87 |
| Br13 | 2 | -1.556 | -3.00 -0.90 -0.77 |
| Br18 | 2 | -1.441 | -2.54 -0.91 -0.87 |
| Br20 | 2 | -1.343 | -2.09 -0.97 -0.97 |
| Sr1 | 1 | 2.664 | 2.63 2.68 2.68 |
| Sr2 | 1 | 2.663 | 2.62 2.68 2.68 |
| Cs1 | 2 | 1.319 | 1.23 1.34 1.39 |
| Cs2 | 2 | 1.319 | 1.23 1.34 1.39 |
| Cs3 | 2 | 1.315 | 1.22 1.35 1.38 |
| Cs7 | 2 | 1.322 | 1.24 1.35 1.38 |
| Hg1 | 1 | 3.072 | 2.87 2.94 3.41 |
| Pb1 | 2 | 3.534 | 3.44 3.45 3.71 |
| Pb2 | 1 | 3.829 | 3.59 3.65 4.24 |

The mean Born charges are +2.87 on Mn (nominally +2), -1.48 on Br (nominally -1), +2.66 on Sr (nominally +2), +1.32 on Cs (nominally +1), +3.07 on Hg (nominally +2) and +3.63 on Pb (nominally +2). A Born charge differs from the ion's own charge because electrons shift along the bonds as their lengths change. The nominal charges are only those assumed for the formula, and needn't be the ions' own.

#### The lattice's part

In a slow field the ions move too, along the modes that were calculated for the vibrations at Γ. A mode with the mass-weighted eigenvector e has the dipole p(α) = Σ Z*(αβ) e(β)/√m, summed over the atoms, and adds 4π(e²/4πε₀) p(α) p(β)/(V ω²) to the permittivity, where e²/4πε₀ = 14.400 eV Å.

For the mode that adds most, at 44 cm⁻¹ (Au), |p|² is 0.13626 e²/amu, ω² is 0.00698 eV/Å²/amu and V is 1465.99 Å³. So it adds 4π × 14.400 × 0.13626/(1465.99 × 0.00698) = 2.408 to the trace, or 0.803 to the mean. All the real modes that carry a dipole follow.

| cm⁻¹ | Symmetry | Dipole p (e/√amu) | Δε xx | yy | zz | yz | xz | xy | Mean |
| --- | --- | --- | --- | --- | --- | --- | --- | --- | --- |
| 24.1 | Au | 0.0227 0.0375 -0.0628 | 0.030 | 0.082 | 0.229 | -0.137 | -0.083 | 0.049 | 0.113 |
| 24.7 | Au | -0.0102 -0.0218 -0.0008 | 0.006 | 0.026 | 0.000 | 0.001 | 0.000 | 0.012 | 0.011 |
| 25.2 | Au | 0.0660 -0.0259 0.0299 | 0.230 | 0.035 | 0.047 | -0.041 | 0.104 | -0.090 | 0.104 |
| 25.9 | Au | 0.0472 0.0198 -0.0299 | 0.112 | 0.020 | 0.045 | -0.030 | -0.071 | 0.047 | 0.059 |
| 28.7 | Au | 0.0040 0.0003 0.0011 | 0.001 | 0.000 | 0.000 | 0.000 | 0.000 | 0.000 | 0.000 |
| 29.9 | Au | -0.0028 -0.0061 -0.0011 | 0.000 | 0.001 | 0.000 | 0.000 | 0.000 | 0.001 | 0.001 |
| 30.2 | Au | -0.0197 0.0052 -0.0083 | 0.014 | 0.001 | 0.003 | -0.002 | 0.006 | -0.004 | 0.006 |
| 31.4 | Au | -0.0026 0.0175 0.0055 | 0.000 | 0.010 | 0.001 | 0.003 | 0.000 | -0.002 | 0.004 |
| 33.0 | Au | 0.0008 0.0037 0.0044 | 0.000 | 0.000 | 0.001 | 0.001 | 0.000 | 0.000 | 0.000 |
| 34.3 | Au | -0.0039 0.0458 -0.0630 | 0.000 | 0.060 | 0.113 | -0.082 | 0.007 | -0.005 | 0.058 |
| 34.6 | Au | 0.0765 0.0096 -0.0133 | 0.164 | 0.003 | 0.005 | -0.004 | -0.029 | 0.021 | 0.057 |
| 36.2 | Au | 0.0034 -0.0597 -0.0430 | 0.000 | 0.091 | 0.047 | 0.066 | -0.004 | -0.005 | 0.046 |
| 37.3 | Au | -0.0003 -0.0348 -0.0246 | 0.000 | 0.029 | 0.015 | 0.021 | 0.000 | 0.000 | 0.015 |
| 38.6 | Au | -0.0381 0.0092 -0.0169 | 0.033 | 0.002 | 0.006 | -0.004 | 0.014 | -0.008 | 0.014 |
| 39.6 | Au | -0.0640 0.0256 -0.0357 | 0.088 | 0.014 | 0.027 | -0.020 | 0.049 | -0.035 | 0.043 |
| 39.7 | Au | 0.0744 0.0737 -0.1043 | 0.118 | 0.116 | 0.232 | -0.164 | -0.165 | 0.117 | 0.155 |
| 43.6 | Au | -0.3608 0.0448 -0.0641 | 2.300 | 0.035 | 0.073 | -0.051 | 0.409 | -0.285 | 0.803 |
| 44.0 | Au | 0.1787 0.0508 -0.0732 | 0.554 | 0.045 | 0.093 | -0.064 | -0.227 | 0.157 | 0.230 |
| 47.2 | Au | -0.0106 -0.2129 0.2884 | 0.002 | 0.683 | 1.253 | -0.926 | -0.046 | 0.034 | 0.646 |
| 47.6 | Au | -0.0052 -0.1057 0.1821 | 0.000 | 0.166 | 0.491 | -0.285 | -0.014 | 0.008 | 0.219 |
| 48.2 | Au | 0.1305 -0.0859 0.1236 | 0.246 | 0.107 | 0.221 | -0.154 | 0.233 | -0.162 | 0.191 |
| 49.2 | Au | 0.1969 0.1078 -0.1550 | 0.538 | 0.161 | 0.334 | -0.232 | -0.424 | 0.295 | 0.344 |
| 51.2 | Au | -0.1765 0.0217 -0.0291 | 0.398 | 0.006 | 0.011 | -0.008 | 0.066 | -0.049 | 0.138 |
| 54.0 | Au | -0.1318 -0.1350 0.1968 | 0.200 | 0.210 | 0.446 | -0.306 | -0.299 | 0.205 | 0.285 |
| 54.1 | Au | -0.2607 0.0977 -0.1321 | 0.779 | 0.109 | 0.200 | -0.148 | 0.395 | -0.292 | 0.363 |
| 55.0 | Au | 0.0036 0.0433 0.0449 | 0.000 | 0.021 | 0.022 | 0.022 | 0.002 | 0.002 | 0.014 |
| 55.5 | Au | -0.0104 0.0229 0.0364 | 0.001 | 0.006 | 0.014 | 0.009 | -0.004 | -0.003 | 0.007 |
| 58.2 | Au | 0.0355 0.0632 -0.0986 | 0.013 | 0.040 | 0.096 | -0.062 | -0.035 | 0.022 | 0.049 |
| 59.0 | Au | 0.1390 -0.0534 0.0664 | 0.187 | 0.028 | 0.043 | -0.034 | 0.089 | -0.072 | 0.086 |
| 60.7 | Au | -0.0500 -0.0170 0.0373 | 0.023 | 0.003 | 0.013 | -0.006 | -0.017 | 0.008 | 0.013 |
| 60.7 | Au | -0.0706 -0.0312 0.0382 | 0.045 | 0.009 | 0.013 | -0.011 | -0.025 | 0.020 | 0.022 |
| 63.1 | Au | -0.0541 0.2074 -0.3046 | 0.025 | 0.363 | 0.782 | -0.533 | 0.139 | -0.095 | 0.390 |
| 64.7 | Au | 0.0153 -0.2866 -0.1918 | 0.002 | 0.658 | 0.295 | 0.440 | -0.024 | -0.035 | 0.318 |
| 65.2 | Au | 0.0146 0.0853 0.0462 | 0.002 | 0.057 | 0.017 | 0.031 | 0.005 | 0.010 | 0.025 |
| 65.5 | Au | 0.3458 0.0462 -0.0423 | 0.936 | 0.017 | 0.014 | -0.015 | -0.115 | 0.125 | 0.322 |
| 66.2 | Au | 0.0080 -0.0512 -0.0375 | 0.000 | 0.020 | 0.011 | 0.015 | -0.002 | -0.003 | 0.010 |
| 67.9 | Au | -0.0064 -0.1424 -0.1032 | 0.000 | 0.148 | 0.077 | 0.107 | 0.005 | 0.007 | 0.075 |
| 73.1 | Au | 0.0295 -0.1598 -0.0743 | 0.005 | 0.160 | 0.035 | 0.075 | -0.014 | -0.030 | 0.067 |
| 73.2 | Au | -0.0160 -0.4010 -0.2938 | 0.002 | 1.007 | 0.540 | 0.738 | 0.029 | 0.040 | 0.516 |
| 75.3 | Au | 0.0002 -0.0223 -0.0149 | 0.000 | 0.003 | 0.001 | 0.002 | 0.000 | 0.000 | 0.001 |
| 80.0 | Au | 0.0144 -0.0346 0.0542 | 0.001 | 0.006 | 0.015 | -0.010 | 0.004 | -0.003 | 0.008 |
| 80.7 | Au | 0.0003 0.1319 0.0924 | 0.000 | 0.090 | 0.044 | 0.063 | 0.000 | 0.000 | 0.045 |
| 89.6 | Au | -0.0090 -0.0122 0.0155 | 0.000 | 0.001 | 0.001 | -0.001 | -0.001 | 0.000 | 0.001 |
| 96.0 | Au | 0.0019 -0.1106 -0.0800 | 0.000 | 0.045 | 0.023 | 0.032 | -0.001 | -0.001 | 0.023 |
| 98.9 | Au | -0.2840 -0.0008 0.0008 | 0.277 | 0.000 | 0.000 | 0.000 | -0.001 | 0.001 | 0.092 |
| 100.3 | Au | -0.0019 -0.0269 -0.0208 | 0.000 | 0.002 | 0.001 | 0.002 | 0.000 | 0.000 | 0.001 |
| 107.5 | Au | -0.0041 0.0432 0.0359 | 0.000 | 0.005 | 0.004 | 0.005 | 0.000 | -0.001 | 0.003 |
| 108.0 | Au | 0.1983 -0.1989 0.2787 | 0.113 | 0.114 | 0.224 | -0.160 | 0.159 | -0.114 | 0.150 |
| 108.1 | Au | -0.3328 -0.1189 0.1653 | 0.318 | 0.041 | 0.079 | -0.056 | -0.158 | 0.114 | 0.146 |
| 118.4 | Au | -0.1919 -0.0558 0.0839 | 0.088 | 0.007 | 0.017 | -0.011 | -0.039 | 0.026 | 0.038 |
| 118.7 | Au | 0.2051 -0.0624 0.0902 | 0.100 | 0.009 | 0.019 | -0.013 | 0.044 | -0.030 | 0.043 |
| 123.4 | Au | -0.0198 -0.1709 0.2484 | 0.001 | 0.064 | 0.136 | -0.094 | -0.011 | 0.007 | 0.067 |
| 126.8 | Au | 0.0003 0.6605 0.4606 | 0.000 | 0.910 | 0.443 | 0.635 | 0.000 | 0.000 | 0.451 |
| 142.3 | Au | -0.0021 0.2330 0.1631 | 0.000 | 0.090 | 0.044 | 0.063 | -0.001 | -0.001 | 0.045 |
| 156.5 | Au | -0.2023 0.3127 -0.4406 | 0.056 | 0.134 | 0.266 | -0.189 | 0.122 | -0.087 | 0.152 |
| 156.6 | Au | 0.3930 0.3586 -0.5138 | 0.211 | 0.176 | 0.361 | -0.252 | -0.276 | 0.193 | 0.249 |
| 156.9 | Au | -0.5020 0.2406 -0.3435 | 0.344 | 0.079 | 0.161 | -0.113 | 0.235 | -0.165 | 0.195 |
| 158.8 | Au | 0.6475 0.0594 -0.0984 | 0.558 | 0.005 | 0.013 | -0.008 | -0.085 | 0.051 | 0.192 |
| 160.6 | Au | 0.0111 0.5149 0.3625 | 0.000 | 0.345 | 0.171 | 0.243 | 0.005 | 0.007 | 0.172 |
| 167.1 | Au | 0.0028 -0.0017 0.0026 | 0.000 | 0.000 | 0.000 | 0.000 | 0.000 | 0.000 | 0.000 |
| 173.6 | Au | 0.0109 -0.0459 0.0695 | 0.000 | 0.002 | 0.005 | -0.004 | 0.001 | -0.001 | 0.003 |
| 177.1 | Au | -0.0012 -0.2824 -0.1975 | 0.000 | 0.085 | 0.042 | 0.060 | 0.000 | 0.000 | 0.042 |
| 194.3 | Au | -0.0004 0.1565 0.1082 | 0.000 | 0.022 | 0.010 | 0.015 | 0.000 | 0.000 | 0.011 |

With ε∞, the static permittivity is:

```
12.558   0.005  -0.040
 0.005  10.427  -1.437
-0.040  -1.437  11.485
```

Its principal values are 9.43, 12.47 and 12.57, with a mean of 11.49, of which the lattice gives 69%. It is the value at fixed cell shape, harmonic and at 0 K.

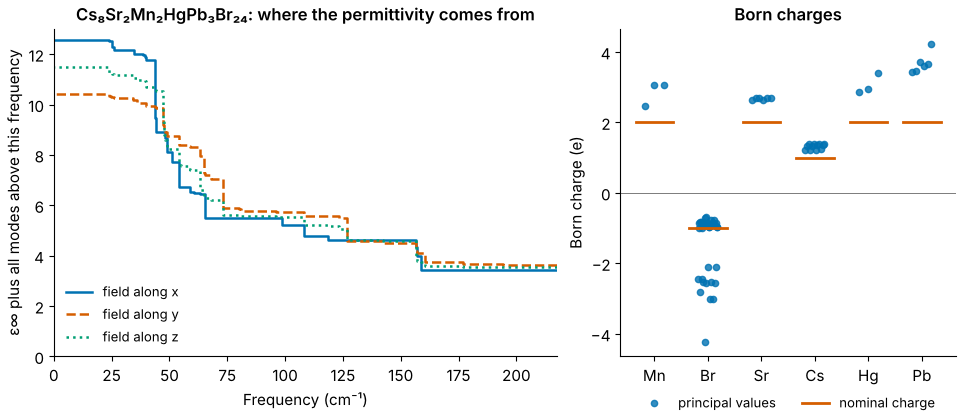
Left: the diagonal entries of the permittivity of ordering F2-1 (P-1), as ε∞ plus what each real polar mode adds, summed from the highest mode down, so that they reach the static values at zero frequency. Right: the three principal values of the Born charge of each site, by element.

#### Longitudinal modes

A long longitudinal wave of polarisation carries its own field, which stiffens it. For a wave along the unit vector q, the dynamical matrix gains 4π(e²/4πε₀) (q·p)(q·p)′/(V q·ε∞·q) between any two polar modes. The table has the polar modes' frequencies in cm⁻¹, in order, without that field and for waves along each axis. A row needn't be one mode throughout, since the field mixes them.

| No field | q along x | q along y | q along z |
| --- | --- | --- | --- |
| 24.1 | 24.1 | 24.1 | 24.3 |
| 24.7 | 24.7 | 24.7 | 24.7 |
| 25.2 | 25.4 | 25.3 | 25.3 |
| 25.9 | 26.0 | 25.9 | 25.9 |
| 28.7 | 28.7 | 28.7 | 28.7 |
| 29.9 | 29.9 | 29.9 | 29.9 |
| 30.2 | 30.2 | 30.2 | 30.2 |
| 31.4 | 31.4 | 31.4 | 31.4 |
| 33.0 | 33.0 | 33.0 | 33.0 |
| 34.3 | 34.3 | 34.4 | 34.4 |
| 34.6 | 34.8 | 34.6 | 34.6 |
| 36.2 | 36.2 | 36.3 | 36.2 |
| 37.3 | 37.3 | 37.3 | 37.3 |
| 38.6 | 38.6 | 38.6 | 38.6 |
| 39.6 | 39.6 | 39.6 | 39.6 |
| 39.7 | 39.8 | 39.9 | 40.0 |
| 43.6 | 43.9 | 43.6 | 43.6 |
| 44.0 | 46.4 | 44.1 | 44.1 |
| 47.2 | 47.2 | 47.5 | 47.5 |
| 47.6 | 47.6 | 48.0 | 48.0 |
| 48.2 | 48.4 | 48.6 | 48.8 |
| 49.2 | 50.2 | 50.0 | 51.0 |
| 51.2 | 52.2 | 51.2 | 51.4 |
| 54.0 | 54.0 | 54.1 | 54.1 |
| 54.1 | 55.0 | 54.7 | 54.9 |
| 55.0 | 55.5 | 55.2 | 55.4 |
| 55.5 | 57.5 | 55.5 | 56.3 |
| 58.2 | 58.2 | 58.3 | 58.5 |
| 59.0 | 60.1 | 59.0 | 59.2 |
| 60.7 | 60.7 | 60.7 | 60.7 |
| 60.7 | 61.4 | 60.7 | 60.8 |
| 63.1 | 63.2 | 63.5 | 64.2 |
| 64.7 | 64.7 | 65.2 | 65.2 |
| 65.2 | 65.2 | 65.5 | 65.5 |
| 65.5 | 66.2 | 66.1 | 66.2 |
| 66.2 | 67.9 | 66.8 | 67.3 |
| 67.9 | 73.0 | 68.7 | 69.3 |
| 73.1 | 73.2 | 73.1 | 73.1 |
| 73.2 | 75.3 | 75.3 | 75.3 |
| 75.3 | 75.9 | 79.4 | 78.9 |
| 80.0 | 80.1 | 80.1 | 80.2 |
| 80.7 | 80.7 | 84.4 | 82.8 |
| 89.6 | 89.6 | 89.6 | 89.6 |
| 96.0 | 96.0 | 96.4 | 96.2 |
| 98.9 | 100.3 | 98.9 | 98.9 |
| 100.3 | 100.8 | 100.3 | 100.3 |
| 107.5 | 107.5 | 107.5 | 107.5 |
| 108.0 | 108.0 | 108.1 | 108.1 |
| 108.1 | 112.6 | 109.2 | 110.6 |
| 118.4 | 118.5 | 118.4 | 118.4 |
| 118.7 | 122.3 | 118.7 | 118.9 |
| 123.4 | 123.5 | 123.6 | 124.0 |
| 126.8 | 126.8 | 136.2 | 132.9 |
| 142.3 | 142.3 | 144.1 | 142.9 |
| 156.5 | 156.5 | 156.5 | 156.5 |
| 156.6 | 156.7 | 156.8 | 156.8 |
| 156.9 | 157.8 | 158.5 | 158.7 |
| 158.8 | 160.6 | 158.9 | 159.8 |
| 160.6 | 167.1 | 167.1 | 167.1 |
| 167.1 | 173.6 | 173.1 | 173.3 |
| 173.6 | 177.1 | 174.0 | 175.5 |
| 177.1 | 191.1 | 188.5 | 189.3 |
| 194.3 | 194.3 | 197.7 | 196.4 |

The Lyddane–Sachs–Teller relation checks the bookkeeping: the product of the squared frequencies with the field, over that without it, has to equal ε(0)/ε∞ along q. Along x the product is 3.655, and 12.558/3.436 = 3.655. Along y the product is 2.862, and 10.427/3.644 = 2.862. Along z the product is 3.245, and 11.485/3.539 = 3.245.

Over all directions the highest polar vibration reaches 199 cm⁻¹, against 194 without the field.

#### Error bars

The response was calculated again on the same structure on a mesh of 2×1×1, to see how much rests on the k-points. That run printed:

```
  ε∞ (high-frequency dielectric tensor):
        3.394166     0.000369     0.000862
        0.000369     3.470606     0.068801
        0.000862     0.068801     3.419791
  Born effective charges Z* (e; rows j = field, columns β = displacement):
    site 0:
         3.06976   -0.00938    0.01315
         0.01017    2.65756   -0.27980
        -0.01169   -0.28775    2.86685
    site 1:
         3.06976   -0.00938    0.01315
         0.01017    2.65756   -0.27980
        -0.01169   -0.28775    2.86685
    site 2:
        -1.72296    0.41204   -0.58980
         0.42806   -1.14473    0.41243
        -0.61520    0.41455   -1.44837
    site 3:
        -0.81701    0.00123   -0.00270
        -0.00026   -2.22649   -0.96926
         0.00020   -0.97370   -1.50744
    site 4:
        -1.72745   -0.40841    0.58390
        -0.42443   -1.14168    0.40612
         0.60838    0.40726   -1.44132
    site 5:
        -1.50620    0.42235   -0.66376
         0.46940   -1.21606    0.46172
        -0.70428    0.44499   -1.60888
    site 6:
        -0.69161    0.00416   -0.00894
        -0.00492   -3.04260   -1.63966
         0.00172   -1.63854   -1.83782
    site 7:
        -1.90361   -0.51717    0.67119
        -0.46515   -1.12403    0.27680
         0.63653    0.28787   -1.29921
    site 8:
        -1.72296    0.41204   -0.58980
         0.42806   -1.14473    0.41243
        -0.61520    0.41455   -1.44837
    site 9:
        -0.96258   -0.00884    0.01883
         0.01191   -1.72817   -0.49536
        -0.01729   -0.54917   -1.32770
    site 10:
        -1.95776   -0.61749    0.88390
        -0.59738   -1.15533    0.55038
         0.85688    0.55176   -1.56092
    site 11:
        -1.50573    0.47572   -0.62548
         0.49813   -1.27289    0.46660
        -0.68335    0.48159   -1.55215
    site 12:
        -0.96258   -0.00884    0.01883
         0.01191   -1.72817   -0.49536
        -0.01729   -0.54917   -1.32770
    site 13:
        -1.90361   -0.51717    0.67119
        -0.46515   -1.12403    0.27680
         0.63653    0.28787   -1.29921
    site 14:
        -1.95290    0.61324   -0.87956
         0.59252   -1.15618    0.54632
        -0.85075    0.54698   -1.55758
    site 15:
        -0.69161    0.00416   -0.00894
        -0.00492   -3.04260   -1.63966
         0.00172   -1.63854   -1.83782
    site 16:
        -1.95776   -0.61749    0.88390
        -0.59738   -1.15533    0.55038
         0.85688    0.55176   -1.56092
    site 17:
        -1.50573    0.47572   -0.62548
         0.49813   -1.27289    0.46660
        -0.68335    0.48159   -1.55215
    site 18:
        -0.81701    0.00123   -0.00270
        -0.00026   -2.22649   -0.96926
         0.00020   -0.97370   -1.50744
    site 19:
        -1.90396   -0.45494    0.71414
        -0.43955   -1.09545    0.27696
         0.65387    0.26557   -1.32754
    site 20:
        -1.95290    0.61324   -0.87956
         0.59252   -1.15618    0.54632
        -0.85075    0.54698   -1.55758
    site 21:
        -0.96205   -0.01561    0.01413
         0.01016   -1.71137   -0.55430
        -0.01844   -0.50199   -1.34352
    site 22:
        -1.72745   -0.40841    0.58390
        -0.42443   -1.14168    0.40612
         0.60838    0.40726   -1.44132
    site 23:
        -1.50620    0.42235   -0.66376
         0.46940   -1.21606    0.46172
        -0.70428    0.44499   -1.60888
    site 24:
        -0.96205   -0.01561    0.01413
         0.01016   -1.71137   -0.55430
        -0.01844   -0.50199   -1.34352
    site 25:
        -1.90396   -0.45494    0.71414
        -0.43955   -1.09545    0.27696
         0.65387    0.26557   -1.32754
    site 26:
         2.67668    0.21217   -0.26509
        -0.19262    2.64491   -0.04126
         0.27923   -0.02279    2.65651
    site 27:
         2.67787    0.17847   -0.28915
        -0.19504    2.63367   -0.02612
         0.27798   -0.03117    2.66609
    site 28:
         1.26226    0.02404   -0.02851
         0.03894    1.34303    0.06338
        -0.05470    0.01656    1.35177
    site 29:
         1.26278    0.01944   -0.03176
         0.03931    1.37657    0.00526
        -0.05455    0.05182    1.31827
    site 30:
         1.32061   -0.03714    0.05447
        -0.02026    1.33684    0.06642
         0.03025    0.06637    1.28682
    site 31:
         1.32061   -0.03714    0.05447
        -0.02026    1.33684    0.06642
         0.03025    0.06637    1.28682
    site 32:
         1.26278    0.01944   -0.03176
         0.03931    1.37657    0.00526
        -0.05455    0.05182    1.31827
    site 33:
         1.26226    0.02404   -0.02851
         0.03894    1.34303    0.06338
        -0.05470    0.01656    1.35177
    site 34:
         1.30618   -0.03847    0.05685
        -0.02168    1.34811    0.04450
         0.03254    0.04413    1.31508
    site 35:
         1.30618   -0.03847    0.05685
        -0.02168    1.34811    0.04450
         0.03254    0.04413    1.31508
    site 36:
         2.87077   -0.00170    0.00555
        -0.01515    3.25097    0.20867
         0.01722    0.21731    3.08907
    site 37:
         3.45341   -0.06755    0.10245
         0.07578    3.66304    0.14732
        -0.09845    0.13935    3.55947
    site 38:
         3.65231    0.01659   -0.01634
         0.00136    4.05009    0.28703
         0.00217    0.30133    3.81672
    site 39:
         3.45341   -0.06755    0.10245
         0.07578    3.66304    0.14732
        -0.09845    0.13935    3.55947
  Z* charge neutrality: 5.397e-4 e pre-enforcement
```

Its mean ε∞ is 3.4282, and its Born charges differ from the first run's by at most 0.053 e. Our DFT code warns that this run's mesh is coarse for a field.

The mean of ε∞ is 3.54 ± 0.12. Worked out again, it changes by 0.111 with the field's response from the other k-mesh.

The mean static permittivity is 11.49 ± 0.10. Worked out again, it changes by 0.023 with every frequency raised by 0.13%, as the tests moved the first frozen mode, with its noise added in quadrature; by 0.096 with the field's response from the other k-mesh. In quadrature those give 0.099.

By our DFT code's own warning the response is unsettled on its k-mesh, so the true error from the mesh may be several times these bars.

The error bars are numerical, and rounded up. They leave out the functional's own error, which is usually the larger, and all effects of temperature.

### Ordering F2-6 (P1)

#### The electrons' response

A steady field polarises the electrons while the nuclei stay where they are. Density-functional perturbation theory gives that response, local fields included, here in HSE06 in our DFT code, starting from a mesh of 3×2×2 k-points. The cell is the one that was relaxed for the vibrations, in r²SCAN+rVV10 with a Hubbard U of 2.55 eV on Mn, and the axes are its Cartesian ones. The gap in this run is 2.33 eV. Our DFT code warns that this mesh is coarse for a field, which can put ε∞ off by several percent.

It printed the following, with the sites numbered from 0 in the order Mn1, Mn2, Br1, Br2, Br3, Br4, Br5, Br6, Br7, Br8, Br9, Br10, Br11, Br12, Br13, Br14, Br15, Br16, Br17, Br18, Br19, Br20, Br21, Br22, Br23, Br24, Sr1, Sr2, Cs1, Cs2, Cs3, Cs4, Cs5, Cs6, Cs7, Cs8, Hg1, Pb1, Pb2, Pb3.

```
  ε∞ (high-frequency dielectric tensor):
        3.552114     0.000910     0.009487
        0.000911     3.517964    -0.032246
        0.009487    -0.032246     3.548648
  Born effective charges Z* (e; rows j = field, columns β = displacement):
    site 0:
         3.21952    0.09788   -0.34123
        -0.15027    2.98635   -0.27410
         0.33245   -0.10689    3.31985
    site 1:
         2.81813    0.14735   -0.14564
        -0.13670    3.06295    0.17561
         0.15935    0.18971    2.73170
    site 2:
        -1.98770   -0.57220    0.93092
        -0.72649   -1.20835    0.66462
         0.91541    0.52341   -1.61628
    site 3:
        -0.81507   -0.01060    0.01312
         0.00573   -2.30379   -1.06269
        -0.00412   -0.81783   -1.39894
    site 4:
        -1.96479    0.65912   -0.88406
         0.75818   -1.30627    0.66572
        -0.75429    0.50505   -1.48356
    site 5:
        -1.85413   -0.57214    0.84767
        -0.50718   -1.14590    0.34467
         0.67006    0.30510   -1.38657
    site 6:
        -0.81087    0.02107    0.04004
         0.00661   -2.13343   -0.95951
         0.00105   -1.00087   -1.54445
    site 7:
        -1.48166    0.29397   -0.45140
         0.34323   -1.16535    0.19861
        -0.47985    0.19043   -1.27259
    site 8:
        -1.99545   -0.70616    0.92092
        -0.73282   -1.30855    0.65469
         0.75232    0.50652   -1.50474
    site 9:
        -0.97726    0.01094    0.01481
        -0.00344   -1.87762   -0.55899
        -0.00457   -0.53680   -1.32223
    site 10:
        -1.95428    0.64288   -0.88618
         0.51172   -1.14130    0.46051
        -0.92594    0.59181   -1.65012
    site 11:
        -1.42305   -0.29868    0.42223
        -0.36701   -1.21785    0.26432
         0.48135    0.23960   -1.40543
    site 12:
        -0.97364   -0.04707   -0.00185
        -0.00255   -1.74858   -0.57282
        -0.03754   -0.54883   -1.40011
    site 13:
        -1.32696    0.25393   -0.37301
         0.25821   -1.19546    0.18630
        -0.40794    0.18954   -1.37250
    site 14:
        -1.99215   -0.68546    0.92320
        -0.53045   -1.14847    0.46300
         0.88598    0.57636   -1.66530
    site 15:
        -0.83349    0.01950    0.01104
         0.00517   -2.04613   -0.88628
        -0.02381   -1.07653   -1.56988
    site 16:
        -2.01126    0.58502   -0.96317
         0.54387   -1.08998    0.50415
        -1.10590    0.57076   -1.77554
    site 17:
        -1.34936   -0.26044    0.34582
        -0.25340   -1.19210    0.17010
         0.38908    0.19561   -1.39639
    site 18:
        -0.83440   -0.01360   -0.00688
        -0.00210   -2.14619   -0.90355
        -0.02571   -0.92279   -1.44247
    site 19:
        -1.54870    0.49804   -0.71558
         0.43705   -1.21341    0.42690
        -0.70810    0.46167   -1.61080
    site 20:
        -1.98985   -0.57491    0.93673
        -0.54478   -1.09369    0.48836
         1.05506    0.58361   -1.76828
    site 21:
        -0.88408   -0.04197   -0.00118
        -0.00943   -2.31068   -1.07576
        -0.05075   -1.04914   -1.65897
    site 22:
        -2.00707    0.58638   -0.96680
         0.74027   -1.19825    0.67053
        -0.95289    0.50025   -1.64687
    site 23:
        -1.87288   -0.54134    0.66254
        -0.43915   -1.08491    0.23949
         0.66386    0.29722   -1.31133
    site 24:
        -0.88953    0.02682    0.02905
         0.00461   -2.41703   -1.00975
        -0.00325   -0.99868   -1.52079
    site 25:
        -1.82511    0.50589   -0.77792
         0.55377   -1.19413    0.41360
        -0.74023    0.36778   -1.41934
    site 26:
         2.42299   -0.05590    0.10815
         0.07139    2.63893    0.09802
        -0.12120    0.04538    2.67084
    site 27:
         2.51894    0.10596   -0.18765
        -0.07733    2.78810    0.03033
         0.23138    0.16992    2.75629
    site 28:
         1.33282    0.00803    0.06384
         0.00727    1.32360    0.07017
         0.02770    0.05755    1.18440
    site 29:
         1.29912    0.01195    0.03093
         0.00531    1.39537    0.05533
         0.03910    0.05000    1.27470
    site 30:
         1.32278    0.03120    0.03229
         0.03523    1.29254    0.08039
         0.00989    0.06442    1.29769
    site 31:
         1.25005   -0.00124   -0.00935
         0.00587    1.27167    0.05567
        -0.02606    0.07060    1.45377
    site 32:
         1.23401   -0.02211   -0.00752
        -0.01930    1.35643    0.03127
        -0.01584    0.01957    1.44158
    site 33:
         1.27896   -0.04483    0.00655
        -0.01605    1.30713    0.06725
        -0.01954    0.05866    1.35858
    site 34:
         1.24622   -0.02277   -0.02804
         0.00061    1.37486   -0.00169
        -0.03035    0.01372    1.31800
    site 35:
         1.32426    0.02503    0.03040
         0.03445    1.42531    0.04585
         0.00537    0.02839    1.19847
    site 36:
         3.60844    0.08969   -0.09612
        -0.08665    3.30989   -0.23728
         0.14720   -0.15767    3.28154
    site 37:
         3.43373   -0.08487    0.15545
         0.04342    3.41811    0.19357
        -0.11069    0.11634    3.44532
    site 38:
         3.64696   -0.02409    0.16457
         0.13294    3.64150   -0.19601
        -0.09998   -0.15636    3.52574
    site 39:
         3.64584   -0.04024    0.15333
         0.10019    3.29466    0.01941
        -0.11803   -0.11660    3.88501
  Z* charge neutrality: 5.393e-4 e pre-enforcement
```

The principal values of the electronic permittivity ε∞ are 3.497, 3.550 and 3.572, with a mean of 3.540. Their square roots, 1.870, 1.884 and 1.890, are the refractive indices well below the gap and above the vibrations.

The log of the vibrations tells of the spins and the U.

With spin, this code has no perturbation theory for an electric field in r²SCAN, so that is in the hybrid HSE06, without a U, on the same structure and in the same spin order.

#### Born charges

A Born charge Z*(αβ) is the dipole along α that appears for each Å that the atom moves along β, which is also the force along β in a field along α. The charges have to sum to zero over the cell. Our DFT code's raw ones missed that by 0.00054 e, which it took off itself. The printed tensors come to the following in e, for one atom of each site:

| Site | Atoms | Mean | Principal values of the symmetric part |
| --- | --- | --- | --- |
| Mn1 | 1 | 3.175 | 2.90 3.22 3.41 |
| Mn2 | 1 | 2.871 | 2.65 2.82 3.14 |
| Br1 | 1 | -1.604 | -3.14 -0.89 -0.78 |
| Br2 | 1 | -1.506 | -2.89 -0.82 -0.81 |
| Br3 | 1 | -1.585 | -3.06 -0.89 -0.80 |
| Br4 | 1 | -1.462 | -2.67 -0.92 -0.79 |
| Br5 | 1 | -1.496 | -2.86 -0.82 -0.80 |
| Br6 | 1 | -1.307 | -2.02 -1.02 -0.88 |
| Br7 | 1 | -1.603 | -3.10 -0.89 -0.82 |
| Br8 | 1 | -1.392 | -2.21 -0.99 -0.98 |
| Br9 | 1 | -1.582 | -3.04 -0.89 -0.81 |
| Br10 | 1 | -1.349 | -2.07 -1.04 -0.93 |
| Br11 | 1 | -1.374 | -2.16 -0.99 -0.97 |
| Br12 | 1 | -1.298 | -1.88 -1.08 -0.94 |
| Br13 | 1 | -1.602 | -3.08 -0.91 -0.82 |
| Br14 | 1 | -1.483 | -2.82 -0.84 -0.79 |
| Br15 | 1 | -1.626 | -3.22 -0.86 -0.80 |
| Br16 | 1 | -1.313 | -1.88 -1.09 -0.97 |
| Br17 | 1 | -1.474 | -2.77 -0.84 -0.81 |
| Br18 | 1 | -1.458 | -2.59 -0.93 -0.85 |
| Br19 | 1 | -1.617 | -3.17 -0.88 -0.80 |
| Br20 | 1 | -1.618 | -3.10 -0.89 -0.87 |
| Br21 | 1 | -1.617 | -3.20 -0.86 -0.80 |
| Br22 | 1 | -1.423 | -2.53 -0.91 -0.83 |
| Br23 | 1 | -1.609 | -3.07 -0.89 -0.87 |
| Br24 | 1 | -1.480 | -2.70 -0.91 -0.83 |
| Sr1 | 1 | 2.578 | 2.42 2.58 2.73 |
| Sr2 | 1 | 2.688 | 2.52 2.67 2.88 |
| Cs1 | 1 | 1.280 | 1.15 1.32 1.37 |
| Cs2 | 1 | 1.323 | 1.24 1.31 1.42 |
| Cs3 | 1 | 1.304 | 1.22 1.30 1.39 |
| Cs4 | 1 | 1.325 | 1.24 1.26 1.47 |
| Cs5 | 1 | 1.344 | 1.23 1.35 1.45 |
| Cs6 | 1 | 1.315 | 1.25 1.29 1.40 |
| Cs7 | 1 | 1.313 | 1.24 1.33 1.38 |
| Cs8 | 1 | 1.316 | 1.19 1.32 1.44 |
| Hg1 | 1 | 3.400 | 3.10 3.49 3.61 |
| Pb1 | 1 | 3.432 | 3.27 3.44 3.59 |
| Pb2 | 1 | 3.605 | 3.39 3.65 3.77 |
| Pb3 | 1 | 3.609 | 3.29 3.65 3.89 |

The mean Born charges are +3.02 on Mn (nominally +2), -1.49 on Br (nominally -1), +2.63 on Sr (nominally +2), +1.32 on Cs (nominally +1), +3.40 on Hg (nominally +2) and +3.55 on Pb (nominally +2). A Born charge differs from the ion's own charge because electrons shift along the bonds as their lengths change. The nominal charges are only those assumed for the formula, and needn't be the ions' own.

#### The lattice's part

In a slow field the ions move too, along the modes that were calculated for the vibrations at Γ. A mode with the mass-weighted eigenvector e has the dipole p(α) = Σ Z*(αβ) e(β)/√m, summed over the atoms, and adds 4π(e²/4πε₀) p(α) p(β)/(V ω²) to the permittivity, where e²/4πε₀ = 14.400 eV Å.

For the mode that adds most, at 56 cm⁻¹ (A), |p|² is 0.24781 e²/amu, ω² is 0.01145 eV/Å²/amu and V is 1468.44 Å³. So it adds 4π × 14.400 × 0.24781/(1468.44 × 0.01145) = 2.667 to the trace, or 0.889 to the mean. All the real modes that carry a dipole follow.

| cm⁻¹ | Symmetry | Dipole p (e/√amu) | Δε xx | yy | zz | yz | xz | xy | Mean |
| --- | --- | --- | --- | --- | --- | --- | --- | --- | --- |
| 7.8 | A | 0.0034 -0.0055 -0.0130 | 0.006 | 0.016 | 0.092 | 0.039 | -0.024 | -0.010 | 0.038 |
| 16.2 | A | 0.0068 0.0057 -0.0032 | 0.006 | 0.004 | 0.001 | -0.002 | -0.003 | 0.005 | 0.004 |
| 17.6 | A | 0.0088 0.0086 0.0027 | 0.008 | 0.008 | 0.001 | 0.003 | 0.003 | 0.008 | 0.006 |
| 18.3 | A | 0.0132 -0.0054 0.0021 | 0.017 | 0.003 | 0.000 | -0.001 | 0.003 | -0.007 | 0.007 |
| 19.1 | A | 0.0226 0.0048 0.0068 | 0.047 | 0.002 | 0.004 | 0.003 | 0.014 | 0.010 | 0.018 |
| 21.6 | A | 0.0028 -0.0100 0.0174 | 0.001 | 0.007 | 0.022 | -0.012 | 0.003 | -0.002 | 0.010 |
| 22.1 | A | -0.0125 0.0212 -0.0256 | 0.011 | 0.031 | 0.045 | -0.037 | 0.022 | -0.018 | 0.029 |
| 22.7 | A | 0.0114 -0.0118 -0.0175 | 0.009 | 0.009 | 0.020 | 0.013 | -0.013 | -0.009 | 0.012 |
| 24.0 | A | 0.0164 0.0149 -0.0276 | 0.016 | 0.013 | 0.044 | -0.024 | -0.026 | 0.014 | 0.024 |
| 25.0 | A | -0.0066 0.0043 -0.0192 | 0.002 | 0.001 | 0.020 | -0.004 | 0.007 | -0.002 | 0.008 |
| 25.8 | A | 0.0043 0.0141 -0.0018 | 0.001 | 0.010 | 0.000 | -0.001 | 0.000 | 0.003 | 0.004 |
| 27.0 | A | -0.0082 -0.0012 0.0051 | 0.003 | 0.000 | 0.001 | 0.000 | -0.002 | 0.000 | 0.001 |
| 29.4 | A | -0.0023 -0.0290 0.0295 | 0.000 | 0.033 | 0.034 | -0.033 | -0.003 | 0.003 | 0.022 |
| 29.9 | A | 0.0042 0.0017 -0.0060 | 0.001 | 0.000 | 0.001 | 0.000 | -0.001 | 0.000 | 0.001 |
| 31.0 | A | -0.0064 0.0020 0.0150 | 0.001 | 0.000 | 0.008 | 0.001 | -0.003 | 0.000 | 0.003 |
| 33.2 | A | -0.0067 0.0245 0.0039 | 0.001 | 0.018 | 0.000 | 0.003 | -0.001 | -0.005 | 0.007 |
| 34.4 | A | -0.0011 0.0064 0.0149 | 0.000 | 0.001 | 0.006 | 0.003 | 0.000 | 0.000 | 0.002 |
| 34.6 | A | -0.0030 0.0208 -0.0233 | 0.000 | 0.012 | 0.015 | -0.014 | 0.002 | -0.002 | 0.009 |
| 35.1 | A | -0.0394 -0.0144 0.0388 | 0.042 | 0.006 | 0.041 | -0.015 | -0.042 | 0.015 | 0.030 |
| 35.5 | A | -0.0249 -0.0006 0.0226 | 0.017 | 0.000 | 0.014 | 0.000 | -0.015 | 0.000 | 0.010 |
| 36.0 | A | -0.0111 -0.0117 -0.0287 | 0.003 | 0.004 | 0.021 | 0.009 | 0.008 | 0.003 | 0.009 |
| 36.6 | A | 0.0227 -0.0212 0.0394 | 0.013 | 0.011 | 0.039 | -0.021 | 0.022 | -0.012 | 0.021 |
| 37.1 | A | -0.0387 -0.0096 -0.0124 | 0.036 | 0.002 | 0.004 | 0.003 | 0.012 | 0.009 | 0.014 |
| 37.8 | A | 0.0691 -0.0707 -0.0431 | 0.112 | 0.117 | 0.043 | 0.071 | -0.070 | -0.115 | 0.091 |
| 38.2 | A | -0.0264 0.0079 0.0167 | 0.016 | 0.001 | 0.006 | 0.003 | -0.010 | -0.005 | 0.008 |
| 39.2 | A | 0.0614 0.0806 0.0919 | 0.082 | 0.141 | 0.184 | 0.161 | 0.123 | 0.108 | 0.136 |
| 39.7 | A | -0.0107 -0.0579 -0.0344 | 0.002 | 0.071 | 0.025 | 0.042 | 0.008 | 0.013 | 0.033 |
| 40.6 | A | -0.0033 -0.0071 0.0029 | 0.000 | 0.001 | 0.000 | 0.000 | 0.000 | 0.000 | 0.000 |
| 41.5 | A | 0.0999 0.0350 -0.0212 | 0.194 | 0.024 | 0.009 | -0.014 | -0.041 | 0.068 | 0.076 |
| 41.9 | A | -0.0539 0.0363 -0.0459 | 0.055 | 0.025 | 0.040 | -0.032 | 0.047 | -0.037 | 0.040 |
| 42.0 | A | -0.0185 -0.0175 -0.0076 | 0.006 | 0.006 | 0.001 | 0.003 | 0.003 | 0.006 | 0.004 |
| 42.5 | A | -0.0303 -0.0631 0.0382 | 0.017 | 0.074 | 0.027 | -0.045 | -0.022 | 0.036 | 0.039 |
| 44.0 | A | -0.0633 0.1555 0.0483 | 0.069 | 0.418 | 0.040 | 0.130 | -0.053 | -0.170 | 0.176 |
| 45.8 | A | 0.0263 0.0022 -0.0165 | 0.011 | 0.000 | 0.004 | -0.001 | -0.007 | 0.001 | 0.005 |
| 46.1 | A | -0.0104 -0.0629 -0.1494 | 0.002 | 0.062 | 0.352 | 0.148 | 0.024 | 0.010 | 0.139 |
| 47.7 | A | 0.0159 0.0026 -0.0986 | 0.004 | 0.000 | 0.143 | -0.004 | -0.023 | 0.001 | 0.049 |
| 48.0 | A | 0.0354 -0.0426 0.0624 | 0.018 | 0.026 | 0.057 | -0.039 | 0.032 | -0.022 | 0.034 |
| 48.3 | A | -0.0217 -0.0455 0.1130 | 0.007 | 0.030 | 0.184 | -0.074 | -0.035 | 0.014 | 0.073 |
| 49.0 | A | -0.0331 0.0203 -0.0303 | 0.015 | 0.006 | 0.013 | -0.009 | 0.014 | -0.009 | 0.011 |
| 49.5 | A | -0.0763 0.0002 0.0195 | 0.080 | 0.000 | 0.005 | 0.000 | -0.020 | 0.000 | 0.028 |
| 50.4 | A | 0.0483 -0.0211 -0.0177 | 0.031 | 0.006 | 0.004 | 0.005 | -0.011 | -0.013 | 0.014 |
| 50.8 | A | 0.1808 0.0816 -0.0867 | 0.425 | 0.086 | 0.098 | -0.092 | -0.204 | 0.192 | 0.203 |
| 51.4 | A | 0.0221 -0.0551 0.0181 | 0.006 | 0.038 | 0.004 | -0.013 | 0.005 | -0.015 | 0.016 |
| 52.0 | A | -0.0218 0.1116 -0.1924 | 0.006 | 0.154 | 0.458 | -0.266 | 0.052 | -0.030 | 0.206 |
| 52.5 | A | -0.2990 -0.0768 0.0311 | 1.087 | 0.072 | 0.012 | -0.029 | -0.113 | 0.279 | 0.390 |
| 53.4 | A | 0.0350 0.0140 0.0392 | 0.014 | 0.002 | 0.018 | 0.006 | 0.016 | 0.006 | 0.012 |
| 54.2 | A | 0.3704 -0.1072 -0.0159 | 1.567 | 0.131 | 0.003 | 0.019 | -0.067 | -0.453 | 0.567 |
| 54.5 | A | 0.0527 -0.0238 -0.0336 | 0.031 | 0.006 | 0.013 | 0.009 | -0.020 | -0.014 | 0.017 |
| 55.8 | A | -0.0092 0.4086 -0.2843 | 0.001 | 1.796 | 0.870 | -1.250 | 0.028 | -0.041 | 0.889 |
| 56.2 | A | -0.0650 -0.1918 0.1522 | 0.045 | 0.390 | 0.246 | -0.309 | -0.105 | 0.132 | 0.227 |
| 57.8 | A | 0.1889 -0.1492 -0.1928 | 0.358 | 0.223 | 0.373 | 0.288 | -0.365 | -0.283 | 0.318 |
| 58.9 | A | 0.2532 -0.0494 0.1427 | 0.620 | 0.024 | 0.197 | -0.068 | 0.349 | -0.121 | 0.280 |
| 60.1 | A | -0.0358 0.0330 -0.0703 | 0.012 | 0.010 | 0.046 | -0.022 | 0.023 | -0.011 | 0.023 |
| 61.3 | A | 0.0277 -0.0294 -0.0071 | 0.007 | 0.008 | 0.000 | 0.002 | -0.002 | -0.007 | 0.005 |
| 61.8 | A | -0.1481 0.0611 -0.0054 | 0.192 | 0.033 | 0.000 | -0.003 | 0.007 | -0.079 | 0.075 |
| 62.4 | A | -0.0420 -0.0387 -0.1162 | 0.015 | 0.013 | 0.116 | 0.039 | 0.042 | 0.014 | 0.048 |
| 63.1 | A | 0.0513 0.0394 -0.0761 | 0.022 | 0.013 | 0.049 | -0.025 | -0.033 | 0.017 | 0.028 |
| 64.6 | A | -0.0199 -0.1674 -0.1576 | 0.003 | 0.225 | 0.200 | 0.212 | 0.025 | 0.027 | 0.143 |
| 64.9 | A | 0.0713 0.0275 0.0852 | 0.040 | 0.006 | 0.058 | 0.019 | 0.048 | 0.016 | 0.035 |
| 65.6 | A | -0.0137 0.0766 0.0582 | 0.001 | 0.046 | 0.026 | 0.035 | -0.006 | -0.008 | 0.025 |
| 65.9 | A | -0.1240 -0.2090 -0.0759 | 0.119 | 0.337 | 0.044 | 0.122 | 0.073 | 0.200 | 0.167 |
| 66.5 | A | 0.0845 0.1048 0.0480 | 0.054 | 0.083 | 0.017 | 0.038 | 0.031 | 0.067 | 0.052 |
| 66.8 | A | 0.0999 -0.0814 -0.1886 | 0.075 | 0.050 | 0.267 | 0.115 | -0.141 | -0.061 | 0.130 |
| 67.1 | A | 0.0299 0.1047 0.1266 | 0.007 | 0.081 | 0.119 | 0.099 | 0.028 | 0.023 | 0.069 |
| 67.3 | A | -0.0188 0.1730 0.2666 | 0.003 | 0.221 | 0.525 | 0.341 | -0.037 | -0.024 | 0.250 |
| 68.0 | A | -0.1401 -0.1601 -0.1574 | 0.142 | 0.186 | 0.180 | 0.183 | 0.160 | 0.163 | 0.169 |
| 69.2 | A | -0.0097 -0.0987 0.0588 | 0.001 | 0.068 | 0.024 | -0.041 | -0.004 | 0.007 | 0.031 |
| 70.5 | A | -0.0476 -0.0170 -0.0403 | 0.015 | 0.002 | 0.011 | 0.005 | 0.013 | 0.005 | 0.009 |
| 71.5 | A | -0.0199 -0.0922 -0.0691 | 0.003 | 0.056 | 0.031 | 0.042 | 0.009 | 0.012 | 0.030 |
| 73.0 | A | -0.0356 -0.2156 -0.2337 | 0.008 | 0.293 | 0.344 | 0.317 | 0.052 | 0.048 | 0.215 |
| 73.5 | A | -0.0265 -0.0034 0.0412 | 0.004 | 0.000 | 0.011 | -0.001 | -0.007 | 0.001 | 0.005 |
| 74.5 | A | -0.0215 0.0050 0.0279 | 0.003 | 0.000 | 0.005 | 0.001 | -0.004 | -0.001 | 0.003 |
| 75.0 | A | -0.0167 -0.0129 -0.0219 | 0.002 | 0.001 | 0.003 | 0.002 | 0.002 | 0.001 | 0.002 |
| 75.4 | A | 0.0323 0.0277 -0.0499 | 0.006 | 0.005 | 0.015 | -0.008 | -0.009 | 0.005 | 0.008 |
| 77.1 | A | -0.0038 -0.0369 0.0046 | 0.000 | 0.008 | 0.000 | -0.001 | 0.000 | 0.001 | 0.003 |
| 78.7 | A | -0.0280 0.0002 -0.0011 | 0.004 | 0.000 | 0.000 | 0.000 | 0.000 | 0.000 | 0.001 |
| 78.9 | A | -0.0292 0.1792 0.0442 | 0.005 | 0.173 | 0.010 | 0.043 | -0.007 | -0.028 | 0.063 |
| 79.5 | A | 0.0786 0.0884 0.0950 | 0.033 | 0.041 | 0.048 | 0.045 | 0.040 | 0.037 | 0.041 |
| 81.4 | A | -0.0028 0.0056 0.0005 | 0.000 | 0.000 | 0.000 | 0.000 | 0.000 | 0.000 | 0.000 |
| 82.5 | A | -0.0462 0.0745 0.0563 | 0.011 | 0.027 | 0.016 | 0.021 | -0.013 | -0.017 | 0.018 |
| 84.2 | A | -0.0231 -0.0558 0.0300 | 0.003 | 0.015 | 0.004 | -0.008 | -0.003 | 0.006 | 0.007 |
| 85.7 | A | 0.0008 -0.0976 -0.0730 | 0.000 | 0.043 | 0.024 | 0.032 | 0.000 | 0.000 | 0.023 |
| 86.4 | A | -0.0187 -0.0458 -0.0479 | 0.002 | 0.009 | 0.010 | 0.010 | 0.004 | 0.004 | 0.007 |
| 88.5 | A | 0.0358 -0.0550 -0.0121 | 0.005 | 0.013 | 0.001 | 0.003 | -0.002 | -0.008 | 0.006 |
| 91.9 | A | 0.0072 0.0495 0.0044 | 0.000 | 0.010 | 0.000 | 0.001 | 0.000 | 0.001 | 0.003 |
| 94.7 | A | 0.0044 0.1299 0.0470 | 0.000 | 0.063 | 0.008 | 0.023 | 0.001 | 0.002 | 0.024 |
| 101.3 | A | 0.2363 -0.0653 0.0890 | 0.182 | 0.014 | 0.026 | -0.019 | 0.069 | -0.050 | 0.074 |
| 104.8 | A | -0.0039 -0.1336 -0.1279 | 0.000 | 0.054 | 0.050 | 0.052 | 0.002 | 0.002 | 0.035 |
| 105.9 | A | 0.1141 0.0720 -0.1658 | 0.039 | 0.015 | 0.082 | -0.036 | -0.056 | 0.025 | 0.045 |
| 108.6 | A | 0.0177 -0.0563 -0.0385 | 0.001 | 0.009 | 0.004 | 0.006 | -0.002 | -0.003 | 0.005 |
| 110.4 | A | -0.1242 0.0542 -0.0583 | 0.042 | 0.008 | 0.009 | -0.009 | 0.020 | -0.018 | 0.020 |
| 121.3 | A | -0.2028 0.0954 0.0529 | 0.094 | 0.021 | 0.006 | 0.012 | -0.024 | -0.044 | 0.040 |
| 121.7 | A | -0.0561 0.1495 -0.1268 | 0.007 | 0.051 | 0.036 | -0.043 | 0.016 | -0.019 | 0.031 |
| 121.8 | A | -0.2569 -0.0023 -0.0444 | 0.149 | 0.000 | 0.004 | 0.000 | 0.026 | 0.001 | 0.051 |
| 123.4 | A | 0.0920 0.1387 -0.2980 | 0.019 | 0.042 | 0.195 | -0.091 | -0.060 | 0.028 | 0.085 |
| 124.5 | A | -0.1234 -0.3199 -0.1093 | 0.033 | 0.221 | 0.026 | 0.076 | 0.029 | 0.085 | 0.093 |
| 124.7 | A | -0.0036 0.1381 0.0771 | 0.000 | 0.041 | 0.013 | 0.023 | -0.001 | -0.001 | 0.018 |
| 130.7 | A | -0.1617 -0.0062 -0.0798 | 0.051 | 0.000 | 0.012 | 0.001 | 0.025 | 0.002 | 0.021 |
| 137.4 | A | 0.4393 0.1636 -0.2729 | 0.342 | 0.048 | 0.132 | -0.079 | -0.213 | 0.128 | 0.174 |
| 138.5 | A | 0.1816 0.1547 -0.1501 | 0.058 | 0.042 | 0.039 | -0.041 | -0.048 | 0.049 | 0.046 |
| 140.4 | A | -0.0037 0.4227 0.1996 | 0.000 | 0.304 | 0.068 | 0.143 | -0.001 | -0.003 | 0.124 |
| 145.0 | A | -0.4390 0.3978 -0.3557 | 0.307 | 0.252 | 0.202 | -0.226 | 0.249 | -0.278 | 0.254 |
| 146.3 | A | -0.0820 0.1757 0.3620 | 0.011 | 0.048 | 0.205 | 0.100 | -0.046 | -0.023 | 0.088 |
| 149.2 | A | -0.0163 -0.4139 -0.5160 | 0.000 | 0.258 | 0.401 | 0.322 | 0.013 | 0.010 | 0.220 |
| 150.6 | A | -0.1871 -0.2347 -0.0439 | 0.052 | 0.081 | 0.003 | 0.015 | 0.012 | 0.065 | 0.045 |
| 152.7 | A | -0.0731 -0.1897 0.1082 | 0.008 | 0.052 | 0.017 | -0.029 | -0.011 | 0.020 | 0.025 |
| 157.3 | A | -0.0680 -0.2954 0.3289 | 0.006 | 0.118 | 0.147 | -0.132 | -0.030 | 0.027 | 0.090 |
| 164.1 | A | -0.2136 0.0843 -0.1332 | 0.057 | 0.009 | 0.022 | -0.014 | 0.035 | -0.022 | 0.029 |
| 165.4 | A | -0.0266 -0.1157 -0.0780 | 0.001 | 0.016 | 0.007 | 0.011 | 0.003 | 0.004 | 0.008 |
| 166.1 | A | -0.5370 0.1343 -0.1478 | 0.350 | 0.022 | 0.027 | -0.024 | 0.096 | -0.088 | 0.133 |
| 168.5 | A | -0.2016 -0.0971 0.1146 | 0.048 | 0.011 | 0.016 | -0.013 | -0.027 | 0.023 | 0.025 |
| 171.2 | A | 0.0500 0.0861 0.0347 | 0.003 | 0.008 | 0.001 | 0.003 | 0.002 | 0.005 | 0.004 |
| 172.4 | A | 0.3178 0.1733 -0.1595 | 0.114 | 0.034 | 0.029 | -0.031 | -0.057 | 0.062 | 0.059 |
| 174.4 | A | 0.0170 -0.1072 -0.0337 | 0.000 | 0.013 | 0.001 | 0.004 | -0.001 | -0.002 | 0.005 |
| 180.4 | A | 0.0698 -0.1546 0.2391 | 0.005 | 0.025 | 0.059 | -0.038 | 0.017 | -0.011 | 0.029 |
| 188.8 | A | -0.1096 0.0218 0.0606 | 0.011 | 0.000 | 0.003 | 0.001 | -0.006 | -0.002 | 0.005 |
| 195.4 | A | 0.0702 0.1244 -0.2547 | 0.004 | 0.014 | 0.057 | -0.028 | -0.016 | 0.008 | 0.025 |

With ε∞, the static permittivity is:

```
11.466  -0.067  -0.190
-0.067  11.613   0.076
-0.190   0.076  11.525
```

Its principal values are 11.30, 11.54 and 11.76, with a mean of 11.53, of which the lattice gives 69%. It is the value at fixed cell shape, harmonic and at 0 K.

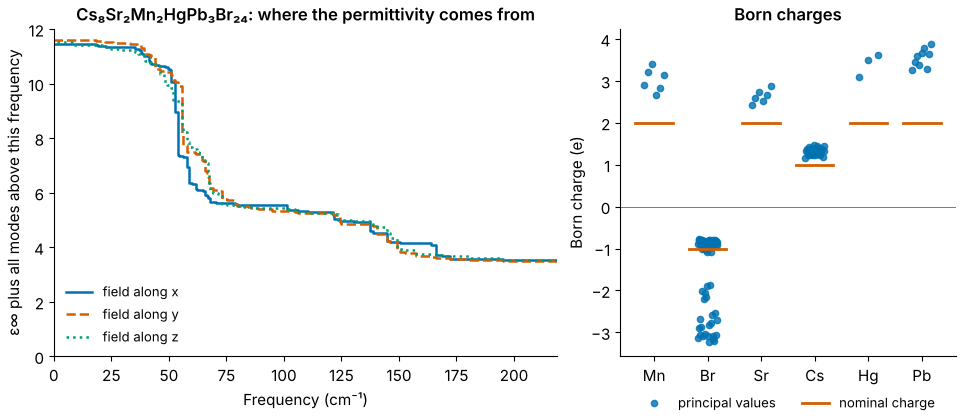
Left: the diagonal entries of the permittivity of ordering F2-6 (P1), as ε∞ plus what each real polar mode adds, summed from the highest mode down, so that they reach the static values at zero frequency. Right: the three principal values of the Born charge of each site, by element.

#### Longitudinal modes

A long longitudinal wave of polarisation carries its own field, which stiffens it. For a wave along the unit vector q, the dynamical matrix gains 4π(e²/4πε₀) (q·p)(q·p)′/(V q·ε∞·q) between any two polar modes. The table has the polar modes' frequencies in cm⁻¹, in order, without that field and for waves along each axis. A row needn't be one mode throughout, since the field mixes them.

| No field | q along x | q along y | q along z |
| --- | --- | --- | --- |
| 7.8 | 7.8 | 7.8 | 7.8 |
| 16.2 | 16.2 | 16.2 | 16.2 |
| 17.6 | 17.6 | 17.6 | 17.6 |
| 18.3 | 18.4 | 18.3 | 18.3 |
| 19.1 | 19.2 | 19.1 | 19.1 |
| 21.6 | 21.6 | 21.6 | 21.6 |
| 22.1 | 22.1 | 22.2 | 22.2 |
| 22.7 | 22.7 | 22.7 | 22.7 |
| 24.0 | 24.0 | 24.0 | 24.0 |
| 25.0 | 25.0 | 25.0 | 25.0 |
| 25.8 | 25.8 | 25.8 | 25.8 |
| 27.0 | 27.0 | 27.0 | 27.0 |
| 29.4 | 29.4 | 29.4 | 29.4 |
| 29.9 | 29.9 | 29.9 | 29.9 |
| 31.0 | 31.0 | 31.0 | 31.0 |
| 33.2 | 33.2 | 33.2 | 33.2 |
| 34.4 | 34.4 | 34.4 | 34.4 |
| 34.6 | 34.6 | 34.6 | 34.6 |
| 35.1 | 35.1 | 35.1 | 35.1 |
| 35.5 | 35.5 | 35.5 | 35.5 |
| 36.0 | 36.0 | 36.0 | 36.0 |
| 36.6 | 36.7 | 36.7 | 36.7 |
| 37.1 | 37.2 | 37.2 | 37.2 |
| 37.8 | 37.9 | 37.9 | 37.9 |
| 38.2 | 38.2 | 38.2 | 38.2 |
| 39.2 | 39.3 | 39.4 | 39.4 |
| 39.7 | 39.7 | 39.8 | 39.8 |
| 40.6 | 40.6 | 40.6 | 40.6 |
| 41.5 | 41.7 | 41.5 | 41.5 |
| 41.9 | 42.0 | 41.9 | 41.9 |
| 42.0 | 42.0 | 42.0 | 42.0 |
| 42.5 | 42.5 | 42.5 | 42.5 |
| 44.0 | 44.1 | 44.6 | 44.1 |
| 45.8 | 45.8 | 45.8 | 45.8 |
| 46.1 | 46.1 | 46.2 | 46.5 |
| 47.7 | 47.7 | 47.7 | 47.8 |
| 48.0 | 48.0 | 48.0 | 48.1 |
| 48.3 | 48.3 | 48.3 | 48.6 |
| 49.0 | 49.0 | 49.0 | 49.0 |
| 49.5 | 49.5 | 49.5 | 49.5 |
| 50.4 | 50.5 | 50.4 | 50.4 |
| 50.8 | 51.0 | 50.9 | 50.9 |
| 51.4 | 51.4 | 51.5 | 51.4 |
| 52.0 | 52.0 | 52.1 | 52.5 |
| 52.5 | 53.1 | 52.6 | 52.7 |
| 53.4 | 53.4 | 53.4 | 53.4 |
| 54.2 | 54.5 | 54.2 | 54.2 |
| 54.5 | 55.8 | 54.5 | 54.5 |
| 55.8 | 56.1 | 56.1 | 56.1 |
| 56.2 | 56.8 | 57.6 | 57.1 |
| 57.8 | 58.3 | 58.8 | 58.5 |
| 58.9 | 60.0 | 60.0 | 59.8 |
| 60.1 | 61.2 | 60.7 | 60.6 |
| 61.3 | 61.4 | 61.3 | 61.3 |
| 61.8 | 62.4 | 62.0 | 61.8 |
| 62.4 | 63.0 | 62.5 | 62.7 |
| 63.1 | 64.4 | 63.2 | 63.3 |
| 64.6 | 64.6 | 64.8 | 64.8 |
| 64.9 | 65.2 | 64.9 | 65.1 |
| 65.6 | 65.6 | 65.6 | 65.6 |
| 65.9 | 66.3 | 66.3 | 66.0 |
| 66.5 | 66.7 | 66.7 | 66.5 |
| 66.8 | 67.1 | 66.9 | 67.0 |
| 67.1 | 67.3 | 67.2 | 67.2 |
| 67.3 | 67.6 | 67.7 | 67.8 |
| 68.0 | 69.2 | 69.0 | 69.1 |
| 69.2 | 70.4 | 70.5 | 70.4 |
| 70.5 | 71.4 | 70.9 | 71.1 |
| 71.5 | 72.8 | 71.9 | 71.8 |
| 73.0 | 73.4 | 73.5 | 73.4 |
| 73.5 | 74.4 | 74.5 | 74.5 |
| 74.5 | 74.9 | 75.0 | 75.0 |
| 75.0 | 75.2 | 75.4 | 75.4 |
| 75.4 | 76.4 | 76.6 | 77.1 |
| 77.1 | 77.1 | 77.3 | 78.5 |
| 78.7 | 78.7 | 78.7 | 78.7 |
| 78.9 | 79.0 | 79.4 | 79.1 |
| 79.5 | 80.4 | 81.4 | 81.4 |
| 81.4 | 81.4 | 82.0 | 82.0 |
| 82.5 | 82.8 | 83.6 | 83.6 |
| 84.2 | 84.3 | 84.7 | 84.4 |
| 85.7 | 85.7 | 86.3 | 86.2 |
| 86.4 | 86.5 | 87.5 | 87.3 |
| 88.5 | 88.6 | 89.1 | 88.6 |
| 91.9 | 91.9 | 92.0 | 91.9 |
| 94.7 | 94.7 | 95.8 | 94.8 |
| 101.3 | 102.8 | 101.5 | 101.5 |
| 104.8 | 104.8 | 105.3 | 105.0 |
| 105.9 | 106.4 | 106.2 | 107.0 |
| 108.6 | 108.6 | 108.7 | 108.7 |
| 110.4 | 110.9 | 110.5 | 110.6 |
| 121.3 | 121.4 | 121.3 | 121.3 |
| 121.7 | 121.7 | 121.8 | 121.8 |
| 121.8 | 123.0 | 122.0 | 121.9 |
| 123.4 | 123.8 | 123.6 | 124.3 |
| 124.5 | 124.7 | 124.6 | 124.6 |
| 124.7 | 125.3 | 127.3 | 126.0 |
| 130.7 | 131.1 | 130.7 | 130.8 |
| 137.4 | 138.3 | 137.6 | 138.0 |
| 138.5 | 140.4 | 138.7 | 138.9 |
| 140.4 | 140.7 | 142.2 | 141.0 |
| 145.0 | 146.3 | 146.0 | 145.5 |
| 146.3 | 149.1 | 147.3 | 147.4 |
| 149.2 | 149.3 | 150.3 | 150.6 |
| 150.6 | 152.4 | 152.3 | 152.6 |
| 152.7 | 153.8 | 155.8 | 155.4 |
| 157.3 | 157.4 | 163.6 | 163.2 |
| 164.1 | 164.4 | 164.7 | 165.0 |
| 165.4 | 165.4 | 165.8 | 165.7 |
| 166.1 | 168.2 | 168.1 | 168.0 |
| 168.5 | 170.9 | 170.3 | 170.8 |
| 171.2 | 171.3 | 171.5 | 171.3 |
| 172.4 | 174.4 | 174.1 | 174.4 |
| 174.4 | 180.2 | 178.7 | 176.5 |
| 180.4 | 187.4 | 187.8 | 186.5 |
| 188.8 | 193.5 | 189.1 | 189.3 |
| 195.4 | 197.2 | 197.4 | 201.7 |

The Lyddane–Sachs–Teller relation checks the bookkeeping: the product of the squared frequencies with the field, over that without it, has to equal ε(0)/ε∞ along q. Along x the product is 3.228, and 11.466/3.552 = 3.228. Along y the product is 3.301, and 11.613/3.518 = 3.301. Along z the product is 3.248, and 11.525/3.549 = 3.248.

Over all directions the highest polar vibration reaches 203 cm⁻¹, against 195 without the field.

#### Error bars

The response was calculated again on the same structure on a mesh of 2×1×1, to see how much rests on the k-points. That run printed:

```
  ε∞ (high-frequency dielectric tensor):
        3.486534     0.000887     0.008176
        0.000887     3.399674    -0.041186
        0.008176    -0.041186     3.439255
  Born effective charges Z* (e; rows j = field, columns β = displacement):
    site 0:
         3.20781    0.09385   -0.33451
        -0.14666    2.94959   -0.27036
         0.32046   -0.11068    3.28086
    site 1:
         2.81765    0.14623   -0.14472
        -0.13263    3.05895    0.17557
         0.15701    0.19411    2.74577
    site 2:
        -1.97746   -0.56612    0.94052
        -0.70737   -1.19546    0.65016
         0.91457    0.52649   -1.61568
    site 3:
        -0.81373   -0.01076    0.01495
         0.00394   -2.31712   -1.06789
        -0.00374   -0.83675   -1.42187
    site 4:
        -1.98252    0.67210   -0.89733
         0.74362   -1.30639    0.67153
        -0.78761    0.53833   -1.52184
    site 5:
        -1.86225   -0.57480    0.84949
        -0.50293   -1.14619    0.34086
         0.67415    0.30590   -1.39497
    site 6:
        -0.81001    0.01959    0.04038
         0.00494   -2.15695   -0.97159
         0.00219   -1.02130   -1.56562
    site 7:
        -1.48249    0.29490   -0.45168
         0.34360   -1.16142    0.20130
        -0.47876    0.19039   -1.27288
    site 8:
        -2.01370   -0.71577    0.93089
        -0.72536   -1.30636    0.65901
         0.78255    0.53523   -1.53684
    site 9:
        -0.96579    0.01073    0.01585
        -0.00508   -1.87809   -0.55567
        -0.00301   -0.53388   -1.32704
    site 10:
        -1.97263    0.65889   -0.89749
         0.54437   -1.16181    0.49884
        -0.92201    0.60512   -1.66345
    site 11:
        -1.42409   -0.29764    0.41942
        -0.36603   -1.21223    0.26450
         0.47947    0.23889   -1.40271
    site 12:
        -0.96719   -0.04642   -0.00446
        -0.00186   -1.73528   -0.56214
        -0.03617   -0.53788   -1.39217
    site 13:
        -1.32697    0.25461   -0.37402
         0.25789   -1.19341    0.18636
        -0.40654    0.19093   -1.36774
    site 14:
        -2.01151   -0.70060    0.93341
        -0.55807   -1.16634    0.49654
         0.88715    0.58715   -1.67515
    site 15:
        -0.83882    0.01711    0.01093
         0.00578   -2.04709   -0.88791
        -0.02239   -1.06690   -1.56290
    site 16:
        -2.00997    0.59456   -0.96573
         0.55808   -1.08771    0.50480
        -1.09264    0.55640   -1.74358
    site 17:
        -1.34872   -0.25965    0.34463
        -0.25319   -1.18946    0.17157
         0.38776    0.19603   -1.39058
    site 18:
        -0.84037   -0.01316   -0.00651
        -0.00253   -2.14919   -0.90990
        -0.02468   -0.91881   -1.44285
    site 19:
        -1.54687    0.49851   -0.71745
         0.44179   -1.22102    0.43148
        -0.70628    0.46075   -1.60899
    site 20:
        -1.98263   -0.58306    0.94070
        -0.55420   -1.09416    0.50347
         1.03314    0.57303   -1.74910
    site 21:
        -0.89981   -0.04238    0.00337
        -0.01226   -2.30234   -1.06730
        -0.04464   -1.04521   -1.65328
    site 22:
        -2.00642    0.58065   -0.97629
         0.72331   -1.18033    0.63940
        -0.95959    0.50096   -1.63348
    site 23:
        -1.87816   -0.54096    0.66248
        -0.44358   -1.08994    0.24144
         0.65858    0.29386   -1.30909
    site 24:
        -0.88680    0.02593    0.03094
         0.00149   -2.48171   -1.05034
        -0.00035   -1.04211   -1.55623
    site 25:
        -1.82317    0.50625   -0.77595
         0.55131   -1.19643    0.41189
        -0.74672    0.36981   -1.43428
    site 26:
         2.41769   -0.05656    0.10852
         0.06910    2.63370    0.08955
        -0.11673    0.04122    2.66837
    site 27:
         2.52443    0.10439   -0.18370
        -0.07779    2.77810    0.02472
         0.22539    0.15542    2.74493
    site 28:
         1.33265    0.00842    0.06271
         0.00736    1.33030    0.07230
         0.02775    0.06005    1.19135
    site 29:
         1.29806    0.01165    0.03060
         0.00514    1.39232    0.05152
         0.03895    0.04634    1.27631
    site 30:
         1.32228    0.03169    0.03118
         0.03412    1.29598    0.07910
         0.00941    0.06891    1.30019
    site 31:
         1.25013    0.00007   -0.00860
         0.00589    1.27610    0.04950
        -0.02579    0.06946    1.44600
    site 32:
         1.23436   -0.02207   -0.00724
        -0.01982    1.35465    0.03362
        -0.01467    0.02281    1.43564
    site 33:
         1.28051   -0.04428    0.00566
        -0.01633    1.30619    0.07009
        -0.01836    0.06168    1.35505
    site 34:
         1.24628   -0.02227   -0.02793
         0.00100    1.37713    0.00360
        -0.02999    0.01241    1.31995
    site 35:
         1.32378    0.02389    0.02875
         0.03402    1.41935    0.04784
         0.00540    0.02732    1.20478
    site 36:
         3.61230    0.08655   -0.09356
        -0.08295    3.32704   -0.24925
         0.14410   -0.17330    3.31186
    site 37:
         3.44480   -0.08078    0.15050
         0.04510    3.47170    0.21244
        -0.10577    0.14505    3.47894
    site 38:
         3.68084   -0.02396    0.16143
         0.12687    3.66122   -0.18457
        -0.09445   -0.17417    3.57772
    site 39:
         3.67852   -0.03935    0.14985
         0.09993    3.34413   -0.00608
        -0.10714   -0.11306    3.90460
  Z* charge neutrality: 5.426e-4 e pre-enforcement
```

Its mean ε∞ is 3.4418, and its Born charges differ from the first run's by at most 0.065 e. Our DFT code warns that this run's mesh is coarse for a field.

The mean of ε∞ is 3.54 ± 0.10. Worked out again, it changes by 0.098 with the field's response from the other k-mesh.

The mean static permittivity is 11.53 ± 0.07. Worked out again, it changes by 0.013 with every frequency raised by 0.06%, as the tests moved the first frozen mode, with its noise added in quadrature; by 0.067 with the field's response from the other k-mesh. In quadrature those give 0.068.

By our DFT code's own warning the response is unsettled on its k-mesh, so the true error from the mesh may be several times these bars.

The error bars are numerical, and rounded up. They leave out the functional's own error, which is usually the larger, and all effects of temperature.

### Ordering F2-60 (P1)

#### The electrons' response

A steady field polarises the electrons while the nuclei stay where they are. Density-functional perturbation theory gives that response, local fields included, here in HSE06 in our DFT code, starting from a mesh of 3×2×2 k-points. The cell is the one that was relaxed for the vibrations, in r²SCAN+rVV10 with a Hubbard U of 2.91 eV on Mn, and the axes are its Cartesian ones. The gap in this run is 2.50 eV. Our DFT code warns that this mesh is coarse for a field, which can put ε∞ off by several percent.

It printed the following, with the sites numbered from 0 in the order Mn1, Mn2, Br1, Br2, Br3, Br4, Br5, Br6, Br7, Br8, Br9, Br10, Br11, Br12, Br13, Br14, Br15, Br16, Br17, Br18, Br19, Br20, Br21, Br22, Br23, Br24, Sr1, Sr2, Cs1, Cs2, Cs3, Cs4, Cs5, Cs6, Cs7, Cs8, Hg1, Pb1, Pb2, Pb3.

```
  ε∞ (high-frequency dielectric tensor):
        3.471639    -0.003790     0.010136
       -0.003790     3.524859     0.049111
        0.010136     0.049111     3.508421
  Born effective charges Z* (e; rows j = field, columns β = displacement):
    site 0:
         3.04963    0.22640   -0.19919
        -0.21448    2.94234   -0.09511
         0.24617   -0.04748    2.80719
    site 1:
         2.88406    0.06074   -0.24981
        -0.06968    3.14225    0.04771
         0.25464    0.31215    3.12542
    site 2:
        -2.03206    0.70862   -0.96977
         0.56295   -1.21877    0.45135
        -0.73012    0.44461   -1.46892
    site 3:
        -0.86177    0.03349    0.02870
         0.00916   -2.56493   -1.12192
         0.00602   -0.80462   -1.37687
    site 4:
        -1.49286   -0.34432    0.42173
        -0.42311   -1.24155    0.34807
         0.52186    0.34747   -1.46945
    site 5:
        -1.52915    0.49467   -0.70624
         0.50663   -1.26381    0.53250
        -0.71009    0.52066   -1.62170
    site 6:
        -0.84793   -0.05047   -0.01002
        -0.03246   -2.45444   -1.17119
        -0.04132   -0.93797   -1.53360
    site 7:
        -1.84254   -0.55292    0.81004
        -0.60394   -1.22686    0.49571
         0.68158    0.37367   -1.43896
    site 8:
        -1.44118    0.34387   -0.44035
         0.40616   -1.21890    0.33470
        -0.52336    0.34617   -1.40332
    site 9:
        -0.94297    0.01178    0.04063
         0.01610   -1.75124   -0.55248
         0.00500   -0.51619   -1.34077
    site 10:
        -1.40592   -0.23527    0.41617
        -0.31591   -1.15627    0.32402
         0.58225    0.33286   -1.56765
    site 11:
        -1.78405    0.49068   -0.75135
         0.66881   -1.23849    0.55333
        -0.74322    0.42214   -1.43840
    site 12:
        -0.83820    0.01129    0.04156
         0.01709   -2.15801   -0.97049
        -0.00457   -0.88448   -1.47273
    site 13:
        -1.84497   -0.55258    0.80835
        -0.48475   -1.12473    0.38682
         0.74925    0.40413   -1.54034
    site 14:
        -1.51067    0.28510   -0.49311
         0.33186   -1.12114    0.27192
        -0.56759    0.22797   -1.39551
    site 15:
        -0.84217   -0.01585   -0.00616
        -0.01054   -2.20128   -1.03935
        -0.04712   -1.27750   -1.77542
    site 16:
        -1.99180   -0.60091    0.96492
        -0.55526   -1.11457    0.42952
         0.87516    0.41997   -1.54183
    site 17:
        -1.78728    0.49710   -0.75436
         0.52053   -1.16066    0.43605
        -0.83083    0.46161   -1.51703
    site 18:
        -0.85353    0.03567    0.03362
         0.00322   -2.22046   -0.92612
         0.00760   -1.22915   -1.68910
    site 19:
        -1.88149   -0.53794    0.65043
        -0.43965   -1.06690    0.27343
         0.72728    0.36714   -1.42382
    site 20:
        -2.03668    0.60356   -1.00184
         0.57402   -1.13172    0.49437
        -0.95453    0.43921   -1.62376
    site 21:
        -0.84842    0.00181    0.00679
         0.01159   -2.05084   -0.87004
        -0.03741   -0.96185   -1.47417
    site 22:
        -2.06697   -0.77496    1.02193
        -0.56744   -1.20071    0.44371
         0.71630    0.43246   -1.48127
    site 23:
        -1.54187    0.49460   -0.72003
         0.42684   -1.19198    0.45792
        -0.78716    0.54591   -1.70897
    site 24:
        -0.97313   -0.01591   -0.00040
        -0.00328   -1.65441   -0.46855
        -0.03930   -0.50502   -1.32627
    site 25:
        -1.89121   -0.53727    0.64206
        -0.50554   -1.13762    0.32767
         0.66257    0.35349   -1.31561
    site 26:
         2.52477   -0.06682    0.13274
         0.09640    2.58556   -0.11648
        -0.12097   -0.18482    2.77645
    site 27:
         2.67368    0.16757   -0.31183
        -0.15988    2.68793   -0.13644
         0.33514   -0.03143    2.81011
    site 28:
         1.17826   -0.00029   -0.01716
         0.01004    1.37223   -0.01502
        -0.02915   -0.03527    1.49128
    site 29:
         1.26343    0.02263    0.01973
         0.03344    1.40837    0.01481
         0.01456    0.01994    1.33247
    site 30:
         1.29147   -0.05808   -0.01454
        -0.03276    1.37859    0.05266
        -0.01606    0.03918    1.29081
    site 31:
         1.30638   -0.03799    0.00511
        -0.01905    1.24455    0.08893
        -0.01459    0.12937    1.43317
    site 32:
         1.30019    0.02239    0.04039
         0.04578    1.33441    0.07417
         0.00525    0.05729    1.21751
    site 33:
         1.21523   -0.01184   -0.00865
         0.01363    1.29837    0.04367
        -0.03786    0.03751    1.37276
    site 34:
         1.35720    0.01831    0.06297
         0.01352    1.29000    0.10192
         0.04030    0.09430    1.24611
    site 35:
         1.36114    0.01949    0.06715
         0.00864    1.40888    0.08114
         0.03276    0.04625    1.14496
    site 36:
         3.20579    0.06740   -0.04804
        -0.08313    3.45315    0.18136
         0.11206    0.19778    3.13559
    site 37:
         3.71693   -0.03517    0.18643
         0.12687    3.33461    0.01561
        -0.09418   -0.03418    3.50456
    site 38:
         3.38066   -0.09911    0.15128
         0.07058    3.67496    0.09205
        -0.11035   -0.07686    3.43514
    site 39:
         3.38000   -0.08946    0.15013
         0.04698    3.31408    0.12805
        -0.13600    0.15358    3.82195
  Z* charge neutrality: 5.585e-4 e pre-enforcement
```

The principal values of the electronic permittivity ε∞ are 3.459, 3.480 and 3.567, with a mean of 3.502. Their square roots, 1.860, 1.865 and 1.889, are the refractive indices well below the gap and above the vibrations.

The log of the vibrations tells of the spins and the U.

With spin, this code has no perturbation theory for an electric field in r²SCAN, so that is in the hybrid HSE06, without a U, on the same structure and in the same spin order.

#### Born charges

A Born charge Z*(αβ) is the dipole along α that appears for each Å that the atom moves along β, which is also the force along β in a field along α. The charges have to sum to zero over the cell. Our DFT code's raw ones missed that by 0.00056 e, which it took off itself. The printed tensors come to the following in e, for one atom of each site:

| Site | Atoms | Mean | Principal values of the symmetric part |
| --- | --- | --- | --- |
| Mn1 | 1 | 2.933 | 2.77 2.97 3.05 |
| Mn2 | 1 | 3.051 | 2.88 2.95 3.31 |
| Br1 | 1 | -1.573 | -2.99 -0.88 -0.85 |
| Br2 | 1 | -1.601 | -3.10 -0.86 -0.84 |
| Br3 | 1 | -1.401 | -2.23 -1.02 -0.96 |
| Br4 | 1 | -1.472 | -2.66 -0.89 -0.86 |
| Br5 | 1 | -1.612 | -3.15 -0.85 -0.84 |
| Br6 | 1 | -1.503 | -2.76 -0.89 -0.87 |
| Br7 | 1 | -1.354 | -2.17 -0.96 -0.93 |
| Br8 | 1 | -1.345 | -2.12 -0.98 -0.94 |
| Br9 | 1 | -1.377 | -2.17 -0.98 -0.97 |
| Br10 | 1 | -1.487 | -2.76 -0.87 -0.83 |
| Br11 | 1 | -1.490 | -2.80 -0.84 -0.82 |
| Br12 | 1 | -1.503 | -2.75 -0.91 -0.85 |
| Br13 | 1 | -1.342 | -2.14 -0.97 -0.91 |
| Br14 | 1 | -1.606 | -3.17 -0.85 -0.81 |
| Br15 | 1 | -1.549 | -2.99 -0.85 -0.81 |
| Br16 | 1 | -1.488 | -2.75 -0.88 -0.84 |
| Br17 | 1 | -1.588 | -3.07 -0.85 -0.84 |
| Br18 | 1 | -1.457 | -2.60 -0.93 -0.84 |
| Br19 | 1 | -1.597 | -3.11 -0.85 -0.83 |
| Br20 | 1 | -1.458 | -2.72 -0.85 -0.80 |
| Br21 | 1 | -1.583 | -3.04 -0.89 -0.82 |
| Br22 | 1 | -1.481 | -2.69 -0.89 -0.86 |
| Br23 | 1 | -1.318 | -2.00 -0.99 -0.96 |
| Br24 | 1 | -1.448 | -2.58 -0.89 -0.87 |
| Sr1 | 1 | 2.629 | 2.49 2.53 2.86 |
| Sr2 | 1 | 2.724 | 2.64 2.68 2.85 |
| Cs1 | 1 | 1.347 | 1.18 1.37 1.50 |
| Cs2 | 1 | 1.335 | 1.26 1.33 1.42 |
| Cs3 | 1 | 1.320 | 1.27 1.28 1.42 |
| Cs4 | 1 | 1.328 | 1.19 1.31 1.48 |
| Cs5 | 1 | 1.284 | 1.19 1.28 1.38 |
| Cs6 | 1 | 1.295 | 1.21 1.28 1.39 |
| Cs7 | 1 | 1.298 | 1.16 1.32 1.41 |
| Cs8 | 1 | 1.305 | 1.12 1.36 1.43 |
| Hg1 | 1 | 3.265 | 3.04 3.21 3.54 |
| Pb1 | 1 | 3.519 | 3.33 3.50 3.73 |
| Pb2 | 1 | 3.497 | 3.37 3.44 3.68 |
| Pb3 | 1 | 3.505 | 3.27 3.38 3.86 |

The mean Born charges are +2.99 on Mn (nominally +2), -1.48 on Br (nominally -1), +2.68 on Sr (nominally +2), +1.31 on Cs (nominally +1), +3.26 on Hg (nominally +2) and +3.51 on Pb (nominally +2). A Born charge differs from the ion's own charge because electrons shift along the bonds as their lengths change. The nominal charges are only those assumed for the formula, and needn't be the ions' own.

#### The lattice's part

In a slow field the ions move too, along the modes that were calculated for the vibrations at Γ. A mode with the mass-weighted eigenvector e has the dipole p(α) = Σ Z*(αβ) e(β)/√m, summed over the atoms, and adds 4π(e²/4πε₀) p(α) p(β)/(V ω²) to the permittivity, where e²/4πε₀ = 14.400 eV Å.

For the mode that adds most, at 57 cm⁻¹ (A), |p|² is 0.23279 e²/amu, ω² is 0.01203 eV/Å²/amu and V is 1468.44 Å³. So it adds 4π × 14.400 × 0.23279/(1468.44 × 0.01203) = 2.384 to the trace, or 0.795 to the mean. All the real modes that carry a dipole follow.

| cm⁻¹ | Symmetry | Dipole p (e/√amu) | Δε xx | yy | zz | yz | xz | xy | Mean |
| --- | --- | --- | --- | --- | --- | --- | --- | --- | --- |
| 12.4 | A | -0.0015 -0.0085 0.0169 | 0.001 | 0.016 | 0.062 | -0.031 | -0.006 | 0.003 | 0.026 |
| 14.8 | A | 0.0075 0.0046 -0.0052 | 0.009 | 0.003 | 0.004 | -0.004 | -0.006 | 0.005 | 0.005 |
| 16.7 | A | -0.0086 -0.0135 -0.0169 | 0.009 | 0.022 | 0.034 | 0.028 | 0.018 | 0.014 | 0.022 |
| 17.7 | A | 0.0140 -0.0035 0.0075 | 0.021 | 0.001 | 0.006 | -0.003 | 0.011 | -0.005 | 0.009 |
| 21.1 | A | 0.0068 -0.0050 -0.0111 | 0.003 | 0.002 | 0.009 | 0.004 | -0.006 | -0.003 | 0.005 |
| 21.5 | A | 0.0080 -0.0036 -0.0046 | 0.005 | 0.001 | 0.002 | 0.001 | -0.003 | -0.002 | 0.002 |
| 21.8 | A | 0.0132 0.0175 -0.0288 | 0.012 | 0.022 | 0.058 | -0.035 | -0.027 | 0.016 | 0.031 |
| 23.1 | A | 0.0073 0.0064 -0.0245 | 0.003 | 0.003 | 0.038 | -0.010 | -0.011 | 0.003 | 0.015 |
| 23.8 | A | -0.0069 0.0133 -0.0126 | 0.003 | 0.010 | 0.009 | -0.010 | 0.005 | -0.005 | 0.008 |
| 25.7 | A | 0.0031 -0.0172 0.0193 | 0.000 | 0.015 | 0.019 | -0.017 | 0.003 | -0.003 | 0.011 |
| 26.0 | A | -0.0024 0.0158 -0.0398 | 0.000 | 0.012 | 0.079 | -0.031 | 0.005 | -0.002 | 0.030 |
| 27.9 | A | -0.0035 0.0029 -0.0047 | 0.001 | 0.000 | 0.001 | -0.001 | 0.001 | 0.000 | 0.001 |
| 29.0 | A | -0.0051 -0.0217 0.0373 | 0.001 | 0.019 | 0.055 | -0.032 | -0.008 | 0.004 | 0.025 |
| 30.9 | A | 0.0032 -0.0159 -0.0167 | 0.000 | 0.009 | 0.010 | 0.009 | -0.002 | -0.002 | 0.006 |
| 31.9 | A | -0.0095 -0.0046 0.0107 | 0.003 | 0.001 | 0.004 | -0.002 | -0.003 | 0.001 | 0.002 |
| 33.5 | A | -0.0045 -0.0115 0.0067 | 0.001 | 0.004 | 0.001 | -0.002 | -0.001 | 0.002 | 0.002 |
| 34.0 | A | 0.0103 0.0500 0.0464 | 0.003 | 0.073 | 0.062 | 0.067 | 0.014 | 0.015 | 0.046 |
| 34.6 | A | -0.0031 0.0056 0.0040 | 0.000 | 0.001 | 0.000 | 0.001 | 0.000 | 0.000 | 0.001 |
| 35.0 | A | 0.0228 -0.1164 -0.1266 | 0.014 | 0.371 | 0.439 | 0.403 | -0.079 | -0.073 | 0.274 |
| 36.3 | A | 0.0266 -0.0663 -0.0252 | 0.018 | 0.112 | 0.016 | 0.042 | -0.017 | -0.045 | 0.049 |
| 36.4 | A | -0.0276 -0.1457 -0.0824 | 0.019 | 0.537 | 0.172 | 0.304 | 0.058 | 0.102 | 0.243 |
| 36.6 | A | -0.0116 -0.0997 -0.0521 | 0.003 | 0.248 | 0.068 | 0.130 | 0.015 | 0.029 | 0.106 |
| 37.2 | A | -0.0808 0.0288 0.0106 | 0.158 | 0.020 | 0.003 | 0.007 | -0.021 | -0.056 | 0.060 |
| 38.2 | A | -0.0300 0.0013 0.0039 | 0.021 | 0.000 | 0.000 | 0.000 | -0.003 | -0.001 | 0.007 |
| 38.6 | A | -0.0183 -0.0125 0.0242 | 0.008 | 0.004 | 0.013 | -0.007 | -0.010 | 0.005 | 0.008 |
| 39.4 | A | -0.0679 -0.0066 -0.0484 | 0.100 | 0.001 | 0.051 | 0.007 | 0.071 | 0.010 | 0.050 |
| 40.4 | A | 0.0445 0.0003 -0.0213 | 0.041 | 0.000 | 0.009 | 0.000 | -0.019 | 0.000 | 0.017 |
| 41.2 | A | 0.0725 0.0037 -0.0020 | 0.104 | 0.000 | 0.000 | 0.000 | -0.003 | 0.005 | 0.035 |
| 41.5 | A | 0.0185 -0.0247 -0.0123 | 0.007 | 0.012 | 0.003 | 0.006 | -0.004 | -0.009 | 0.007 |
| 42.1 | A | 0.0077 0.0509 0.0299 | 0.001 | 0.049 | 0.017 | 0.029 | 0.004 | 0.007 | 0.022 |
| 42.4 | A | -0.0153 0.0834 -0.0402 | 0.004 | 0.130 | 0.030 | -0.062 | 0.011 | -0.024 | 0.055 |
| 42.9 | A | 0.0015 0.0194 -0.0543 | 0.000 | 0.007 | 0.054 | -0.019 | -0.001 | 0.001 | 0.020 |
| 45.6 | A | -0.0584 0.0341 -0.0314 | 0.055 | 0.019 | 0.016 | -0.017 | 0.030 | -0.032 | 0.030 |
| 46.4 | A | -0.0012 0.0511 -0.0608 | 0.000 | 0.041 | 0.058 | -0.048 | 0.001 | -0.001 | 0.033 |
| 47.2 | A | 0.0632 -0.0989 -0.1421 | 0.060 | 0.147 | 0.304 | 0.211 | -0.135 | -0.094 | 0.170 |
| 48.2 | A | 0.0122 -0.0335 0.0089 | 0.002 | 0.016 | 0.001 | -0.004 | 0.002 | -0.006 | 0.006 |
| 48.7 | A | -0.0121 0.0009 0.1083 | 0.002 | 0.000 | 0.166 | 0.001 | -0.019 | 0.000 | 0.056 |
| 49.1 | A | -0.0636 0.0281 0.0345 | 0.056 | 0.011 | 0.017 | 0.013 | -0.031 | -0.025 | 0.028 |
| 49.7 | A | -0.1501 -0.1283 0.1245 | 0.306 | 0.223 | 0.210 | -0.217 | -0.254 | 0.261 | 0.247 |
| 50.0 | A | -0.0199 -0.0604 0.0070 | 0.005 | 0.049 | 0.001 | -0.006 | -0.002 | 0.016 | 0.018 |
| 50.7 | A | 0.0591 0.0929 0.0134 | 0.046 | 0.113 | 0.002 | 0.016 | 0.010 | 0.072 | 0.054 |
| 52.0 | A | -0.0299 0.0148 0.0403 | 0.011 | 0.003 | 0.020 | 0.007 | -0.015 | -0.005 | 0.011 |
| 53.2 | A | 0.1475 -0.0307 -0.0838 | 0.257 | 0.011 | 0.083 | 0.030 | -0.146 | -0.054 | 0.117 |
| 53.2 | A | -0.1692 -0.0911 0.0746 | 0.339 | 0.098 | 0.066 | -0.080 | -0.149 | 0.182 | 0.168 |
| 53.9 | A | 0.1193 -0.0401 -0.1005 | 0.164 | 0.019 | 0.116 | 0.046 | -0.138 | -0.055 | 0.100 |
| 54.7 | A | 0.3922 -0.1616 0.0550 | 1.723 | 0.292 | 0.034 | -0.099 | 0.241 | -0.710 | 0.683 |
| 54.8 | A | 0.1942 -0.0756 0.1487 | 0.421 | 0.064 | 0.247 | -0.126 | 0.323 | -0.164 | 0.244 |
| 55.8 | A | 0.0057 0.0420 -0.0522 | 0.000 | 0.019 | 0.029 | -0.024 | -0.003 | 0.003 | 0.016 |
| 56.3 | A | 0.0989 0.0872 -0.0497 | 0.104 | 0.081 | 0.026 | -0.046 | -0.052 | 0.091 | 0.070 |
| 57.2 | A | -0.0899 -0.4239 0.2121 | 0.083 | 1.840 | 0.461 | -0.921 | -0.195 | 0.390 | 0.795 |
| 57.9 | A | 0.0681 -0.1202 -0.2278 | 0.046 | 0.144 | 0.518 | 0.273 | -0.155 | -0.082 | 0.236 |
| 59.2 | A | -0.2281 0.0608 0.0042 | 0.497 | 0.035 | 0.000 | 0.002 | -0.009 | -0.132 | 0.177 |
| 59.6 | A | -0.1106 0.0730 -0.1813 | 0.115 | 0.050 | 0.310 | -0.125 | 0.189 | -0.076 | 0.158 |
| 60.4 | A | 0.0833 -0.0203 0.1498 | 0.064 | 0.004 | 0.206 | -0.028 | 0.115 | -0.016 | 0.091 |
| 62.0 | A | -0.1562 0.1590 0.0551 | 0.213 | 0.220 | 0.026 | 0.076 | -0.075 | -0.216 | 0.153 |
| 63.3 | A | 0.0227 0.0409 0.1879 | 0.004 | 0.014 | 0.295 | 0.064 | 0.036 | 0.008 | 0.105 |
| 64.1 | A | 0.0347 0.0919 -0.0152 | 0.010 | 0.069 | 0.002 | -0.011 | -0.004 | 0.026 | 0.027 |
| 64.4 | A | -0.0623 -0.0895 -0.0504 | 0.031 | 0.065 | 0.021 | 0.037 | 0.025 | 0.045 | 0.039 |
| 65.8 | A | -0.0987 -0.0837 -0.1255 | 0.075 | 0.054 | 0.122 | 0.081 | 0.096 | 0.064 | 0.084 |
| 66.3 | A | -0.0564 0.0163 0.0684 | 0.024 | 0.002 | 0.036 | 0.009 | -0.029 | -0.007 | 0.021 |
| 66.8 | A | -0.0487 -0.1465 0.0107 | 0.018 | 0.161 | 0.001 | -0.012 | -0.004 | 0.054 | 0.060 |
| 67.3 | A | 0.1278 0.0819 -0.0764 | 0.121 | 0.050 | 0.043 | -0.046 | -0.072 | 0.077 | 0.071 |
| 67.9 | A | 0.1726 0.1878 0.0896 | 0.217 | 0.257 | 0.058 | 0.122 | 0.113 | 0.236 | 0.177 |
| 68.6 | A | -0.0058 -0.2212 -0.3440 | 0.000 | 0.348 | 0.842 | 0.541 | 0.014 | 0.009 | 0.397 |
| 69.3 | A | 0.0414 -0.0558 -0.1648 | 0.012 | 0.022 | 0.189 | 0.064 | -0.048 | -0.016 | 0.074 |
| 69.8 | A | -0.0343 -0.0212 -0.0772 | 0.008 | 0.003 | 0.041 | 0.011 | 0.018 | 0.005 | 0.017 |
| 69.9 | A | 0.0068 -0.0536 -0.0139 | 0.000 | 0.020 | 0.001 | 0.005 | -0.001 | -0.003 | 0.007 |
| 71.9 | A | 0.0363 0.0922 -0.0517 | 0.009 | 0.055 | 0.017 | -0.031 | -0.012 | 0.022 | 0.027 |
| 72.7 | A | -0.0118 0.0141 -0.0401 | 0.001 | 0.001 | 0.010 | -0.004 | 0.003 | -0.001 | 0.004 |
| 74.2 | A | -0.0476 -0.1625 -0.1641 | 0.014 | 0.160 | 0.164 | 0.162 | 0.048 | 0.047 | 0.113 |
| 75.0 | A | -0.0205 -0.1284 -0.1337 | 0.002 | 0.098 | 0.107 | 0.102 | 0.016 | 0.016 | 0.069 |
| 76.1 | A | 0.0033 -0.0923 -0.0906 | 0.000 | 0.049 | 0.047 | 0.048 | -0.002 | -0.002 | 0.032 |
| 76.6 | A | -0.0416 -0.0600 -0.1113 | 0.010 | 0.021 | 0.071 | 0.038 | 0.026 | 0.014 | 0.034 |
| 76.7 | A | 0.0365 -0.0036 0.0142 | 0.008 | 0.000 | 0.001 | 0.000 | 0.003 | -0.001 | 0.003 |
| 77.7 | A | -0.0061 0.1606 -0.0075 | 0.000 | 0.143 | 0.000 | -0.007 | 0.000 | -0.005 | 0.048 |
| 78.6 | A | 0.0246 -0.0712 0.0011 | 0.003 | 0.028 | 0.000 | 0.000 | 0.000 | -0.010 | 0.010 |
| 79.1 | A | 0.0370 -0.1200 -0.0551 | 0.007 | 0.077 | 0.016 | 0.035 | -0.011 | -0.024 | 0.034 |
| 79.9 | A | -0.0538 0.0110 -0.0463 | 0.015 | 0.001 | 0.011 | -0.003 | 0.013 | -0.003 | 0.009 |
| 81.8 | A | -0.0645 -0.0402 -0.0521 | 0.021 | 0.008 | 0.014 | 0.011 | 0.017 | 0.013 | 0.014 |
| 84.3 | A | 0.1029 0.0153 0.0099 | 0.050 | 0.001 | 0.000 | 0.001 | 0.005 | 0.007 | 0.017 |
| 85.0 | A | -0.1067 -0.0435 0.0176 | 0.053 | 0.009 | 0.001 | -0.004 | -0.009 | 0.022 | 0.021 |
| 85.8 | A | -0.0543 0.0272 -0.0191 | 0.013 | 0.003 | 0.002 | -0.002 | 0.005 | -0.007 | 0.006 |
| 86.2 | A | -0.0083 -0.0323 0.0067 | 0.000 | 0.005 | 0.000 | -0.001 | 0.000 | 0.001 | 0.002 |
| 89.2 | A | -0.0308 -0.0106 -0.0364 | 0.004 | 0.000 | 0.006 | 0.002 | 0.005 | 0.001 | 0.003 |
| 97.0 | A | -0.0016 -0.0245 -0.0681 | 0.000 | 0.002 | 0.017 | 0.006 | 0.000 | 0.000 | 0.006 |
| 101.1 | A | -0.0707 0.1395 -0.1457 | 0.016 | 0.064 | 0.070 | -0.067 | 0.034 | -0.032 | 0.050 |
| 101.2 | A | -0.2625 0.0191 -0.0893 | 0.225 | 0.001 | 0.026 | -0.006 | 0.077 | -0.016 | 0.084 |
| 102.8 | A | 0.0210 -0.0626 -0.0732 | 0.001 | 0.012 | 0.017 | 0.015 | -0.005 | -0.004 | 0.010 |
| 105.2 | A | -0.0113 0.1215 0.1374 | 0.000 | 0.045 | 0.057 | 0.051 | -0.005 | -0.004 | 0.034 |
| 108.2 | A | 0.1773 0.0781 -0.1538 | 0.090 | 0.017 | 0.068 | -0.034 | -0.078 | 0.040 | 0.058 |
| 110.8 | A | -0.0047 0.4323 0.2703 | 0.000 | 0.511 | 0.200 | 0.319 | -0.003 | -0.006 | 0.237 |
| 112.1 | A | -0.1788 0.0255 0.2468 | 0.085 | 0.002 | 0.162 | 0.017 | -0.118 | -0.012 | 0.083 |
| 113.1 | A | 0.1237 0.1238 -0.0838 | 0.040 | 0.040 | 0.018 | -0.027 | -0.027 | 0.040 | 0.033 |
| 117.3 | A | -0.1194 0.3940 0.0403 | 0.035 | 0.378 | 0.004 | 0.039 | -0.012 | -0.115 | 0.139 |
| 117.7 | A | -0.1825 -0.1664 -0.2335 | 0.080 | 0.067 | 0.132 | 0.094 | 0.103 | 0.073 | 0.093 |
| 120.6 | A | -0.1993 0.0661 -0.0318 | 0.091 | 0.010 | 0.002 | -0.005 | 0.015 | -0.030 | 0.035 |
| 122.6 | A | -0.1139 -0.1582 -0.1001 | 0.029 | 0.056 | 0.022 | 0.035 | 0.025 | 0.040 | 0.036 |
| 132.2 | A | -0.1199 -0.0612 0.0716 | 0.028 | 0.007 | 0.010 | -0.008 | -0.016 | 0.014 | 0.015 |
| 135.1 | A | -0.0051 -0.0198 0.0001 | 0.000 | 0.001 | 0.000 | 0.000 | 0.000 | 0.000 | 0.000 |
| 138.2 | A | 0.2076 0.1223 -0.1516 | 0.076 | 0.026 | 0.040 | -0.033 | -0.055 | 0.045 | 0.047 |
| 141.2 | A | 0.0923 -0.0563 -0.1493 | 0.014 | 0.005 | 0.037 | 0.014 | -0.023 | -0.009 | 0.019 |
| 144.6 | A | -0.0396 -0.0589 0.0886 | 0.003 | 0.006 | 0.013 | -0.008 | -0.006 | 0.004 | 0.007 |
| 148.7 | A | -0.0356 0.3241 -0.3292 | 0.002 | 0.159 | 0.164 | -0.162 | 0.018 | -0.017 | 0.108 |
| 151.8 | A | 0.3393 0.1647 -0.4741 | 0.168 | 0.039 | 0.327 | -0.114 | -0.234 | 0.081 | 0.178 |
| 152.5 | A | -0.1551 -0.2909 0.0662 | 0.035 | 0.122 | 0.006 | -0.028 | -0.015 | 0.065 | 0.054 |
| 156.8 | A | 0.5035 -0.3134 0.1780 | 0.345 | 0.134 | 0.043 | -0.076 | 0.122 | -0.215 | 0.174 |
| 157.3 | A | -0.1524 -0.3123 -0.3459 | 0.031 | 0.132 | 0.162 | 0.146 | 0.071 | 0.064 | 0.108 |
| 159.4 | A | 0.3264 0.0300 0.2710 | 0.141 | 0.001 | 0.097 | 0.011 | 0.117 | 0.013 | 0.080 |
| 164.5 | A | -0.1436 0.0569 -0.0984 | 0.026 | 0.004 | 0.012 | -0.007 | 0.017 | -0.010 | 0.014 |
| 167.3 | A | 0.1912 -0.1557 -0.0421 | 0.044 | 0.029 | 0.002 | 0.008 | -0.010 | -0.036 | 0.025 |
| 168.9 | A | -0.2160 0.1541 -0.2256 | 0.055 | 0.028 | 0.060 | -0.041 | 0.057 | -0.039 | 0.048 |
| 170.3 | A | -0.0013 0.0008 -0.0198 | 0.000 | 0.000 | 0.000 | 0.000 | 0.000 | 0.000 | 0.000 |
| 174.9 | A | 0.3905 0.0333 -0.1405 | 0.167 | 0.001 | 0.022 | -0.005 | -0.060 | 0.014 | 0.063 |
| 182.3 | A | -0.0951 -0.3480 -0.0962 | 0.009 | 0.122 | 0.009 | 0.034 | 0.009 | 0.033 | 0.047 |
| 183.2 | A | 0.0345 -0.1103 0.2439 | 0.001 | 0.012 | 0.059 | -0.027 | 0.008 | -0.004 | 0.024 |
| 190.4 | A | -0.1108 0.0651 0.0023 | 0.011 | 0.004 | 0.000 | 0.000 | 0.000 | -0.007 | 0.005 |
| 196.2 | A | 0.0826 0.1060 -0.2752 | 0.006 | 0.010 | 0.066 | -0.025 | -0.020 | 0.008 | 0.027 |

With ε∞, the static permittivity is:

```
11.199  -0.096  -0.233
-0.096  12.498   1.087
-0.233   1.087  11.798
```

Its principal values are 10.94, 11.25 and 13.31, with a mean of 11.83, of which the lattice gives 70%. It is the value at fixed cell shape, harmonic and at 0 K.

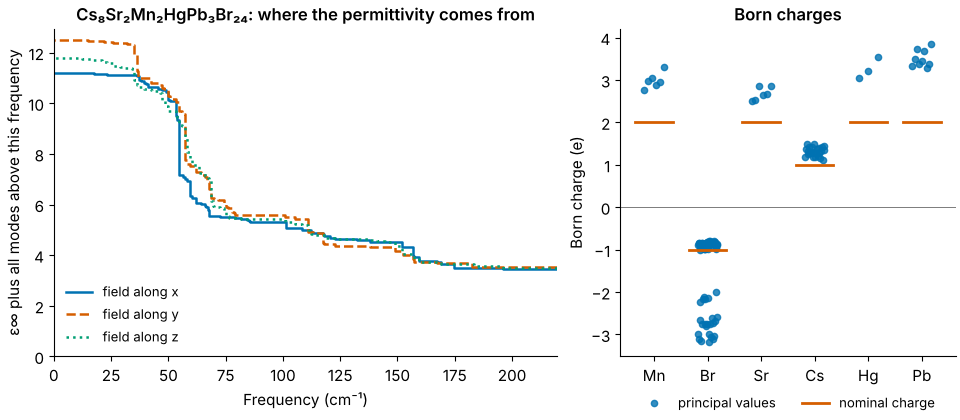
Left: the diagonal entries of the permittivity of ordering F2-60 (P1), as ε∞ plus what each real polar mode adds, summed from the highest mode down, so that they reach the static values at zero frequency. Right: the three principal values of the Born charge of each site, by element.

#### Longitudinal modes

A long longitudinal wave of polarisation carries its own field, which stiffens it. For a wave along the unit vector q, the dynamical matrix gains 4π(e²/4πε₀) (q·p)(q·p)′/(V q·ε∞·q) between any two polar modes. The table has the polar modes' frequencies in cm⁻¹, in order, without that field and for waves along each axis. A row needn't be one mode throughout, since the field mixes them.

| No field | q along x | q along y | q along z |
| --- | --- | --- | --- |
| 12.4 | 12.4 | 12.5 | 12.5 |
| 14.8 | 14.8 | 14.8 | 14.8 |
| 16.7 | 16.7 | 16.7 | 16.7 |
| 17.7 | 17.7 | 17.7 | 17.7 |
| 21.1 | 21.1 | 21.1 | 21.1 |
| 21.5 | 21.5 | 21.5 | 21.5 |
| 21.8 | 21.8 | 21.9 | 21.9 |
| 23.1 | 23.1 | 23.1 | 23.1 |
| 23.8 | 23.8 | 23.8 | 23.8 |
| 25.7 | 25.7 | 25.7 | 25.7 |
| 26.0 | 26.0 | 26.0 | 26.1 |
| 27.9 | 27.9 | 27.9 | 27.9 |
| 29.0 | 29.0 | 29.0 | 29.1 |
| 30.9 | 30.9 | 30.9 | 30.9 |
| 31.9 | 31.9 | 31.9 | 31.9 |
| 33.5 | 33.5 | 33.5 | 33.5 |
| 34.0 | 34.0 | 34.0 | 34.0 |
| 34.6 | 34.6 | 34.6 | 34.6 |
| 35.0 | 35.0 | 35.2 | 35.4 |
| 36.3 | 36.3 | 36.3 | 36.3 |
| 36.4 | 36.4 | 36.6 | 36.5 |
| 36.6 | 36.7 | 37.2 | 36.9 |
| 37.2 | 37.4 | 37.7 | 37.3 |
| 38.2 | 38.2 | 38.2 | 38.2 |
| 38.6 | 38.6 | 38.6 | 38.7 |
| 39.4 | 39.5 | 39.4 | 39.5 |
| 40.4 | 40.5 | 40.4 | 40.4 |
| 41.2 | 41.3 | 41.2 | 41.2 |
| 41.5 | 41.5 | 41.5 | 41.5 |
| 42.1 | 42.1 | 42.1 | 42.1 |
| 42.4 | 42.4 | 42.6 | 42.4 |
| 42.9 | 42.9 | 42.9 | 43.0 |
| 45.6 | 45.6 | 45.6 | 45.6 |
| 46.4 | 46.4 | 46.4 | 46.4 |
| 47.2 | 47.3 | 47.4 | 47.6 |
| 48.2 | 48.2 | 48.3 | 48.2 |
| 48.7 | 48.7 | 48.7 | 48.9 |
| 49.1 | 49.1 | 49.1 | 49.1 |
| 49.7 | 49.9 | 49.8 | 50.0 |
| 50.0 | 50.0 | 50.1 | 50.1 |
| 50.7 | 50.7 | 50.8 | 50.7 |
| 52.0 | 52.1 | 52.0 | 52.1 |
| 53.2 | 53.2 | 53.2 | 53.2 |
| 53.2 | 53.5 | 53.3 | 53.4 |
| 53.9 | 54.0 | 54.0 | 54.1 |
| 54.7 | 54.8 | 54.8 | 54.7 |
| 54.8 | 55.8 | 55.0 | 55.1 |
| 55.8 | 56.2 | 55.8 | 55.8 |
| 56.3 | 57.1 | 56.3 | 56.3 |
| 57.2 | 57.8 | 57.9 | 57.5 |
| 57.9 | 58.3 | 59.2 | 58.8 |
| 59.2 | 59.5 | 59.5 | 59.2 |
| 59.6 | 60.3 | 60.3 | 60.1 |
| 60.4 | 61.5 | 61.0 | 61.5 |
| 62.0 | 63.3 | 63.0 | 62.1 |
| 63.3 | 64.0 | 63.4 | 64.1 |
| 64.1 | 64.2 | 64.3 | 64.2 |
| 64.4 | 65.1 | 64.8 | 64.6 |
| 65.8 | 66.1 | 65.9 | 66.0 |
| 66.3 | 66.5 | 66.3 | 66.4 |
| 66.8 | 66.9 | 67.0 | 66.8 |
| 67.3 | 67.5 | 67.4 | 67.3 |
| 67.9 | 68.6 | 68.2 | 67.9 |
| 68.6 | 69.3 | 69.3 | 69.2 |
| 69.3 | 69.7 | 69.7 | 69.7 |
| 69.8 | 69.9 | 69.8 | 69.9 |
| 69.9 | 71.8 | 71.4 | 71.8 |
| 71.9 | 72.7 | 72.6 | 72.6 |
| 72.7 | 73.9 | 72.8 | 73.2 |
| 74.2 | 74.9 | 74.7 | 74.7 |
| 75.0 | 75.7 | 75.8 | 75.9 |
| 76.1 | 76.1 | 76.5 | 76.4 |
| 76.6 | 76.6 | 76.7 | 76.7 |
| 76.7 | 77.3 | 77.0 | 77.7 |
| 77.7 | 77.8 | 78.4 | 78.6 |
| 78.6 | 78.6 | 78.9 | 79.0 |
| 79.1 | 79.2 | 79.9 | 79.8 |
| 79.9 | 80.2 | 81.7 | 81.5 |
| 81.8 | 82.1 | 84.1 | 84.2 |
| 84.3 | 84.5 | 84.4 | 84.6 |
| 85.0 | 85.6 | 85.5 | 85.2 |
| 85.8 | 86.2 | 86.0 | 85.9 |
| 86.2 | 86.8 | 86.6 | 86.2 |
| 89.2 | 89.3 | 89.2 | 89.3 |
| 97.0 | 97.0 | 97.0 | 97.2 |
| 101.1 | 101.1 | 101.2 | 101.2 |
| 101.2 | 102.7 | 101.5 | 101.8 |
| 102.8 | 103.4 | 102.8 | 102.9 |
| 105.2 | 105.2 | 105.4 | 105.6 |
| 108.2 | 109.1 | 108.3 | 108.6 |
| 110.8 | 110.8 | 112.1 | 111.4 |
| 112.1 | 112.6 | 112.7 | 113.0 |
| 113.1 | 113.9 | 114.1 | 115.1 |
| 117.3 | 117.4 | 117.7 | 117.3 |
| 117.7 | 118.8 | 120.5 | 120.4 |
| 120.6 | 121.9 | 122.0 | 121.1 |
| 122.6 | 124.0 | 128.7 | 123.7 |
| 132.2 | 132.6 | 132.5 | 132.3 |
| 135.1 | 135.1 | 135.1 | 135.1 |
| 138.2 | 139.1 | 138.7 | 138.6 |
| 141.2 | 141.4 | 141.3 | 141.6 |
| 144.6 | 144.7 | 144.7 | 144.7 |
| 148.7 | 148.7 | 149.9 | 149.5 |
| 151.8 | 152.3 | 151.9 | 152.5 |
| 152.5 | 153.2 | 154.2 | 154.7 |
| 156.8 | 157.3 | 157.1 | 156.9 |
| 157.3 | 158.6 | 159.3 | 158.7 |
| 159.4 | 163.8 | 164.2 | 164.2 |
| 164.5 | 165.8 | 165.5 | 166.7 |
| 167.3 | 168.1 | 168.2 | 167.4 |
| 168.9 | 170.3 | 170.3 | 170.3 |
| 170.3 | 171.4 | 173.2 | 173.4 |
| 174.9 | 181.9 | 175.0 | 177.8 |
| 182.3 | 183.1 | 183.1 | 182.4 |
| 183.2 | 188.8 | 189.8 | 188.5 |
| 190.4 | 194.2 | 193.0 | 190.4 |
| 196.2 | 198.3 | 198.3 | 203.0 |

The Lyddane–Sachs–Teller relation checks the bookkeeping: the product of the squared frequencies with the field, over that without it, has to equal ε(0)/ε∞ along q. Along x the product is 3.226, and 11.199/3.472 = 3.226. Along y the product is 3.546, and 12.498/3.525 = 3.546. Along z the product is 3.363, and 11.798/3.508 = 3.363.

Over all directions the highest polar vibration reaches 204 cm⁻¹, against 196 without the field.

#### Error bars

The response was calculated again on the same structure on a mesh of 2×1×1, to see how much rests on the k-points. That run printed:

```
  ε∞ (high-frequency dielectric tensor):
        3.422742    -0.002913     0.008696
       -0.002913     3.403190     0.011795
        0.008696     0.011795     3.414395
  Born effective charges Z* (e; rows j = field, columns β = displacement):
    site 0:
         3.05101    0.22395   -0.19795
        -0.20937    2.93672   -0.09132
         0.24495   -0.05133    2.81995
    site 1:
         2.88468    0.05640   -0.24071
        -0.06846    3.10221    0.03553
         0.24276    0.28659    3.10380
    site 2:
        -2.02567    0.70820   -0.96481
         0.58537   -1.23108    0.47843
        -0.76553    0.47394   -1.50244
    site 3:
        -0.85778    0.03449    0.03205
         0.00675   -2.60331   -1.14555
         0.00656   -0.85813   -1.41756
    site 4:
        -1.49792   -0.34790    0.42456
        -0.41665   -1.23227    0.34690
         0.51125    0.34421   -1.45869
    site 5:
        -1.52712    0.49466   -0.70817
         0.50837   -1.26855    0.53375
        -0.71030    0.51816   -1.62194
    site 6:
        -0.85462   -0.04844   -0.00641
        -0.03143   -2.42861   -1.14867
        -0.03723   -0.94000   -1.53830
    site 7:
        -1.84836   -0.55552    0.80827
        -0.59297   -1.22108    0.48317
         0.68721    0.37552   -1.44846
    site 8:
        -1.45795    0.34847   -0.44548
         0.40003   -1.20932    0.33349
        -0.51483    0.34220   -1.39231
    site 9:
        -0.93932    0.01234    0.04071
         0.01519   -1.74504   -0.55027
         0.00440   -0.51299   -1.33977
    site 10:
        -1.41202   -0.23462    0.41616
        -0.31072   -1.14669    0.32065
         0.56989    0.32806   -1.54614
    site 11:
        -1.78299    0.49257   -0.74873
         0.65870   -1.23636    0.54438
        -0.75206    0.42639   -1.45383
    site 12:
        -0.83937    0.01236    0.04463
         0.01442   -2.18158   -0.98347
        -0.00483   -0.90394   -1.49919
    site 13:
        -1.85138   -0.55325    0.80960
        -0.48589   -1.12969    0.38568
         0.74922    0.40406   -1.54104
    site 14:
        -1.51259    0.28593   -0.49536
         0.32477   -1.11031    0.26654
        -0.55518    0.22593   -1.38165
    site 15:
        -0.84595   -0.01686   -0.00611
        -0.01188   -2.19924   -1.03311
        -0.04146   -1.24739   -1.76191
    site 16:
        -2.00256   -0.59534    0.95027
        -0.55900   -1.11392    0.44526
         0.87588    0.42937   -1.54853
    site 17:
        -1.78560    0.49614   -0.75306
         0.52471   -1.16695    0.43896
        -0.83235    0.46406   -1.52536
    site 18:
        -0.85238    0.03402    0.03379
         0.00063   -2.28359   -0.96540
         0.00833   -1.24445   -1.70408
    site 19:
        -1.88391   -0.53790    0.65014
        -0.44512   -1.07250    0.27586
         0.71827    0.36183   -1.41500
    site 20:
        -2.02272    0.60384   -1.00646
         0.58066   -1.12496    0.48984
        -0.96232    0.44212   -1.61411
    site 21:
        -0.85337   -0.00100    0.00716
         0.01181   -2.05972   -0.87343
        -0.03611   -0.95787   -1.47449
    site 22:
        -2.07521   -0.77945    1.02813
        -0.58856   -1.21035    0.46764
         0.74996    0.45914   -1.51101
    site 23:
        -1.53989    0.49580   -0.72224
         0.43340   -1.20090    0.46363
        -0.78198    0.54075   -1.70141
    site 24:
        -0.97291   -0.01504   -0.00273
        -0.00281   -1.64403   -0.46259
        -0.03915   -0.49987   -1.31737
    site 25:
        -1.89303   -0.53571    0.64287
        -0.50709   -1.13837    0.32646
         0.65998    0.34837   -1.31451
    site 26:
         2.53277   -0.06905    0.13700
         0.09189    2.58017   -0.11196
        -0.11022   -0.17573    2.76393
    site 27:
         2.67725    0.16457   -0.30529
        -0.16010    2.68383   -0.14257
         0.32784   -0.03691    2.79862
    site 28:
         1.17770   -0.00081   -0.01610
         0.01001    1.37329   -0.01561
        -0.02895   -0.02976    1.48337
    site 29:
         1.26263    0.02249    0.01931
         0.03254    1.40415    0.01842
         0.01380    0.02028    1.33140
    site 30:
         1.29179   -0.05882   -0.01500
        -0.03230    1.37385    0.05470
        -0.01561    0.04303    1.29332
    site 31:
         1.30639   -0.03701    0.00580
        -0.01900    1.24685    0.09014
        -0.01378    0.12533    1.42614
    site 32:
         1.30066    0.02151    0.03873
         0.04419    1.33560    0.07398
         0.00541    0.05692    1.22607
    site 33:
         1.21611   -0.01057   -0.00787
         0.01339    1.30457    0.03960
        -0.03696    0.03600    1.37186
    site 34:
         1.35728    0.01911    0.06184
         0.01356    1.29457    0.10154
         0.03982    0.09437    1.24762
    site 35:
         1.36123    0.01927    0.06595
         0.00874    1.40777    0.08117
         0.03267    0.04806    1.14974
    site 36:
         3.20310    0.06558   -0.04938
        -0.07953    3.45993    0.16931
         0.10992    0.18524    3.15447
    site 37:
         3.74281   -0.03143    0.18107
         0.12679    3.38403    0.00939
        -0.08927   -0.04162    3.55702
    site 38:
         3.38464   -0.09660    0.14631
         0.06742    3.70055    0.10668
        -0.10368   -0.04384    3.47371
    site 39:
         3.38456   -0.08637    0.14753
         0.04755    3.37034    0.14283
        -0.12634    0.16392    3.82808
  Z* charge neutrality: 5.633e-4 e pre-enforcement
```

Its mean ε∞ is 3.4134, and its Born charges differ from the first run's by at most 0.064 e. Our DFT code warns that this run's mesh is coarse for a field.

The mean of ε∞ is 3.50 ± 0.09. Worked out again, it changes by 0.088 with the field's response from the other k-mesh.

The mean static permittivity is 11.83 ± 0.07. Worked out again, it changes by 0.012 with every frequency raised by 0.06%, as the tests moved the first frozen mode, with its noise added in quadrature; by 0.064 with the field's response from the other k-mesh. In quadrature those give 0.065.

By our DFT code's own warning the response is unsettled on its k-mesh, so the true error from the mesh may be several times these bars.

The error bars are numerical, and rounded up. They leave out the functional's own error, which is usually the larger, and all effects of temperature.

Weighted over these orderings, which stand for 97% of the polymorph, the mean of ε∞ is 3.53 ± 0.11, with a spread among them of 0.01, and that of the static permittivity is 11.6 ± 0.1, with a spread among them of 0.1. They were run with different values of U, which the spread includes.

```
Our DFT code, HSE06 with spin, ε∞ and the Born charges: 40 atoms (P-1 at rest), 2×1×1 k-points, 500 eV, 83 s on one NVIDIA GB200 GPU
Our DFT code, HSE06 with spin, ε∞ and the Born charges on the finer mesh: 40 atoms (P-1 at rest), 3×2×2 k-points, 500 eV, 6.4 min on one NVIDIA GB200 GPU
Our DFT code, HSE06 with spin, ε∞ and the Born charges: 40 atoms (P1 at rest), 2×1×1 k-points, 500 eV, 90 s on one NVIDIA GB200 GPU
Our DFT code, HSE06 with spin, ε∞ and the Born charges on the finer mesh: 40 atoms (P1 at rest), 3×2×2 k-points, 500 eV, 6.3 min on one NVIDIA GB200 GPU
Our DFT code, HSE06 with spin, ε∞ and the Born charges: 40 atoms (P1 at rest), 2×1×1 k-points, 500 eV, 83 s on one NVIDIA GB200 GPU
Our DFT code, HSE06 with spin, ε∞ and the Born charges on the finer mesh: 40 atoms (P1 at rest), 3×2×2 k-points, 500 eV, 6.1 min on one NVIDIA GB200 GPU
```

### Limits

The static value is harmonic, at 0 K and fixed cell shape, and leaves out any conduction by ions or electrons.

## Piezoelectricity, polarisation and second harmonics: polymorph F2 of Cs8Sr2Mn2HgPb3Br24

Polymorph F2 of Cs8Sr2Mn2HgPb3Br24 has several orderings, and each that is calculated stands for those nearest to it. At 300 K, ordering F2-1 (P-1) stands for 65%, ordering F2-6 (P1) stands for 18% and ordering F2-60 (P1) stands for 15% of the polymorph. Orderings that stand for the other 3% weren't taken further.

### Ordering F2-6 (P1)

#### Strained cells

The point group 1 has no inversion centre, so a strain can polarise the crystal. The relaxed cell was strained in each of the six ways, in both senses, with the atoms held at their fractional places. Each cell gave its polarisation as a Berry phase, its stress and its forces, in r²SCAN+rVV10 with a Hubbard U of 2.55 eV on Mn in our DFT code, on a mesh of 4×3×3 k-points. Shears are engineering strains, and a positive stress is a tension. The phases are along the cell's three vectors, in cycles, and only their changes mean anything. For each cell our DFT code printed the axis, the mesh, and the electronic, ionic and total phases, and returned the stress in GPa, as xx, yy, zz, yz, xz and xy, and the forces in eV/Å:

```
strain xx +1%
b1 4×3×3 -0.48486347 173.50268891 173.01782544
b2 4×3×3 0.07717267 163.93628219 164.01345486
b3 4×3×3 -0.46442105 173.45478546 172.99036441
stress 0.4052 0.1535 0.1891 -0.0430 -0.0104 0.0115
Mn1 0.00005 -0.00113 -0.00077
Mn2 0.00112 0.00061 0.00084
Br1 -0.01037 -0.00481 0.00300
Br2 -0.00114 0.01392 0.00823
Br3 0.01654 -0.00156 0.00657
Br4 0.01551 0.00380 -0.00956
Br5 0.00200 -0.01379 -0.00875
Br6 -0.02807 -0.00035 -0.00066
Br7 0.00654 0.00614 -0.00555
Br8 0.00157 -0.02477 -0.01673
Br9 -0.01656 0.00209 -0.00680
Br10 -0.01414 -0.00364 0.00736
Br11 0.00075 0.01150 0.00425
Br12 0.04330 -0.00666 0.00930
Br13 -0.00553 -0.00555 0.00473
Br14 -0.00197 -0.00354 -0.00398
Br15 0.01996 0.00397 -0.01039
Br16 0.04224 0.00943 -0.00495
Br17 0.00205 0.00291 0.00326
Br18 -0.03580 0.00106 -0.00254
Br19 0.01129 0.00539 -0.00176
Br20 -0.00100 -0.00837 -0.00098
Br21 -0.02074 -0.00353 0.00993
Br22 -0.05120 -0.01230 0.00869
Br23 -0.00194 0.01837 0.01206
Br24 0.02783 0.00043 -0.00137
Sr1 -0.01776 0.00093 -0.00042
Sr2 -0.00423 0.00147 -0.00173
Cs1 0.00153 0.00083 0.00071
Cs2 -0.00207 -0.00076 -0.00051
Cs3 -0.00055 0.00174 0.00379
Cs4 0.00433 -0.00348 -0.00220
Cs5 0.00217 0.00023 -0.00094
Cs6 -0.00190 -0.00051 0.00026
Cs7 -0.00340 0.00307 0.00252
Cs8 -0.00030 -0.00103 -0.00441
Hg1 -0.00016 0.00222 0.00120
Pb1 0.02098 0.00612 -0.00315
Pb2 0.00416 -0.00598 -0.00311
Pb3 -0.00511 0.00554 0.00455

strain xx -1%
b1 4×3×3 -0.48398488 173.50268891 173.01870403
b2 4×3×3 0.07771631 163.93628219 164.01399850
b3 4×3×3 -0.46387220 173.45478546 172.99091325
stress -0.4377 -0.1642 -0.2006 0.0437 0.0086 -0.0105
Mn1 0.00053 0.00191 0.00092
Mn2 -0.00055 0.00056 0.00105
Br1 0.01158 0.00584 -0.00177
Br2 0.00144 -0.01514 -0.01141
Br3 -0.01636 0.00073 -0.00579
Br4 -0.01999 -0.00618 0.01260
Br5 -0.00213 0.01522 0.01149
Br6 0.03377 -0.00048 0.00231
Br7 -0.01070 -0.00842 0.00841
Br8 -0.00182 0.02212 0.01428
Br9 0.01671 -0.00141 0.00584
Br10 0.01840 0.00453 -0.00933
Br11 0.00191 -0.01466 -0.00860
Br12 -0.04933 0.00837 -0.01155
Br13 0.00948 0.00859 -0.00829
Br14 0.00337 0.00397 0.00367
Br15 -0.02291 -0.00449 0.01231
Br16 -0.04751 -0.01058 0.00886
Br17 -0.00311 -0.00434 -0.00446
Br18 0.04080 -0.00316 0.00494
Br19 -0.01242 -0.00714 0.00161
Br20 -0.00067 0.00546 0.00258
Br21 0.02225 0.00477 -0.01107
Br22 0.05638 0.01444 -0.01199
Br23 0.00234 -0.02459 -0.01644
Br24 -0.03263 -0.00119 -0.00127
Sr1 0.01769 0.00297 0.00123
Sr2 0.00455 -0.00116 0.00176
Cs1 -0.00222 -0.00022 -0.00096
Cs2 0.00220 -0.00021 0.00073
Cs3 0.00050 -0.00062 -0.00222
Cs4 -0.00433 0.00350 0.00178
Cs5 -0.00214 0.00016 0.00152
Cs6 0.00250 0.00046 -0.00153
Cs7 0.00341 -0.00326 -0.00253
Cs8 -0.00018 0.00042 0.00364
Hg1 -0.00015 0.00210 0.00193
Pb1 -0.02233 -0.00110 0.00595
Pb2 -0.00754 0.00793 0.00660
Pb3 0.00923 -0.00573 -0.00684

strain yy +1%
b1 4×3×3 -0.48451092 173.50268891 173.01817799
b2 4×3×3 0.07748393 163.93628219 164.01376612
b3 4×3×3 -0.46405440 173.45478546 172.99073106
stress 0.1555 0.4087 0.1967 0.0461 0.0049 -0.0012
Mn1 0.00016 -0.00045 -0.00067
Mn2 0.00072 0.00107 0.00065
Br1 0.00298 0.00274 -0.00624
Br2 -0.00201 -0.00710 -0.01853
Br3 0.00981 -0.01420 0.00910
Br4 -0.01017 -0.00930 0.01152
Br5 0.00193 0.00790 0.01842
Br6 -0.00255 0.01785 -0.00012
Br7 -0.00928 -0.00241 0.00874
Br8 0.00107 -0.00148 0.00081
Br9 -0.01050 0.01421 -0.00959
Br10 0.01189 0.01011 -0.01225
Br11 0.00578 0.01006 -0.00997
Br12 -0.01022 0.00270 -0.01020
Br13 0.00964 0.00237 -0.00938
Br14 0.00586 -0.00583 -0.00724
Br15 -0.00472 -0.01257 -0.00311
Br16 -0.00670 0.00713 0.00867
Br17 -0.00534 0.00560 0.00613
Br18 0.01188 -0.00453 0.01332
Br19 -0.00308 -0.00308 0.00721
Br20 -0.00506 -0.00935 0.01172
Br21 0.00385 0.01255 0.00384
Br22 0.00305 -0.00977 -0.00601
Br23 -0.00121 -0.00862 -0.00667
Br24 0.00007 -0.01814 -0.00252
Sr1 -0.00367 -0.00977 0.00582
Sr2 0.00034 0.00063 -0.00143
Cs1 0.00687 -0.00164 -0.00252
Cs2 -0.00616 -0.00016 0.00231
Cs3 -0.00925 -0.00699 -0.00398
Cs4 0.00871 0.00297 0.00351
Cs5 0.01010 0.00022 -0.00285
Cs6 -0.01014 0.00138 0.00261
Cs7 -0.00864 -0.00337 -0.00274
Cs8 0.00949 0.00798 0.00338
Hg1 0.00005 0.00370 0.00238
Pb1 0.00433 0.01817 -0.00500
Pb2 0.00032 -0.00590 -0.00382
Pb3 -0.00023 0.00532 0.00474

strain yy -1%
b1 4×3×3 -0.48436117 173.50268891 173.01832774
b2 4×3×3 0.07739305 163.93628219 164.01367524
b3 4×3×3 -0.46424772 173.45478546 172.99053774
stress -0.1622 -0.4419 -0.2096 -0.0612 -0.0080 0.0034
Mn1 0.00040 0.00128 0.00091
Mn2 -0.00015 0.00008 0.00133
Br1 -0.00466 -0.00266 0.00904
Br2 0.00221 0.00548 0.01645
Br3 -0.00730 0.01370 -0.00737
Br4 0.00994 0.00766 -0.01150
Br5 -0.00183 -0.00617 -0.01691
Br6 0.00279 -0.01962 -0.00008
Br7 0.00672 0.00060 -0.00718
Br8 -0.00100 -0.00112 -0.00388
Br9 0.00842 -0.01377 0.00772
Br10 -0.01158 -0.00991 0.01292
Br11 -0.00397 -0.01512 0.00568
Br12 0.01094 -0.00167 0.01115
Br13 -0.00723 0.00027 0.00707
Br14 -0.00557 0.00552 0.00685
Br15 0.00632 0.01280 0.00580
Br16 0.00784 -0.00781 -0.00735
Br17 0.00529 -0.00631 -0.00723
Br18 -0.01330 0.00286 -0.01385
Br19 0.00499 0.00237 -0.00899
Br20 0.00413 0.00813 -0.01036
Br21 -0.00685 -0.01206 -0.00583
Br22 -0.00519 0.01111 0.00565
Br23 0.00129 0.00288 0.00326
Br24 0.00076 0.01836 0.00175
Sr1 0.00183 0.01412 -0.00517
Sr2 -0.00031 -0.00019 0.00132
Cs1 -0.00843 0.00253 0.00253
Cs2 0.00703 -0.00089 -0.00231
Cs3 0.01050 0.00853 0.00589
Cs4 -0.00955 -0.00329 -0.00415
Cs5 -0.01126 0.00049 0.00376
Cs6 0.01197 -0.00186 -0.00427
Cs7 0.00956 0.00351 0.00300
Cs8 -0.01138 -0.00905 -0.00453
Hg1 -0.00043 0.00050 0.00070
Pb1 -0.00346 -0.01361 0.00775
Pb2 -0.00231 0.00858 0.00715
Pb3 0.00281 -0.00625 -0.00674

strain zz +1%
b1 4×3×3 -0.48410435 173.50268891 173.01858456
b2 4×3×3 0.07756333 163.93628219 164.01384552
b3 4×3×3 -0.46393198 173.45478546 172.99085348
stress 0.1897 0.1948 0.3917 0.0003 0.0114 -0.0027
Mn1 0.00052 0.00084 0.00059
Mn2 0.00146 0.00154 -0.00004
Br1 0.00006 0.00684 -0.01125
Br2 -0.00008 -0.00856 0.00200
Br3 0.00507 0.00466 0.00877
Br4 -0.00388 -0.01498 0.01787
Br5 0.00005 0.00876 -0.00235
Br6 0.00141 -0.01428 -0.00389
Br7 -0.00830 -0.00797 0.01060
Br8 -0.00045 -0.00805 -0.01460
Br9 -0.00448 -0.00495 -0.00913
Br10 0.00416 0.01349 -0.01628
Br11 0.00287 -0.00334 0.00859
Br12 -0.01140 0.02029 -0.01695
Br13 0.00804 0.00818 -0.01172
Br14 0.00185 -0.01259 -0.00851
Br15 -0.00518 0.00981 0.00633
Br16 -0.01483 -0.02096 0.02182
Br17 -0.00161 0.01200 0.00792
Br18 0.01347 -0.02271 0.02124
Br19 0.00090 -0.00694 0.01188
Br20 -0.00271 0.00187 -0.00943
Br21 0.00408 -0.01017 -0.00664
Br22 0.00693 0.01855 -0.01532
Br23 0.00102 -0.00378 0.00630
Br24 -0.00425 0.01652 0.00141
Sr1 0.00220 -0.00245 0.00381
Sr2 0.00144 0.00188 -0.00339
Cs1 -0.00979 -0.00673 0.00582
Cs2 0.00924 0.00663 -0.00621
Cs3 0.01216 0.00431 -0.00876
Cs4 -0.00709 -0.00127 0.00196
Cs5 -0.00976 0.00024 0.00265
Cs6 0.01052 0.00037 -0.00137
Cs7 0.00703 0.00029 -0.00119
Cs8 -0.01250 -0.00360 0.00787
Hg1 -0.00018 0.00375 0.00269
Pb1 0.00193 0.01232 -0.00357
Pb2 0.00122 -0.00385 -0.00145
Pb3 -0.00115 0.00401 0.00190

strain zz -1%
b1 4×3×3 -0.48476230 173.50268891 173.01792662
b2 4×3×3 0.07732832 163.93628219 164.01361052
b3 4×3×3 -0.46436887 173.45478546 172.99041659
stress -0.2000 -0.2115 -0.4126 -0.0048 -0.0148 0.0053
Mn1 -0.00002 -0.00010 -0.00038
Mn2 -0.00092 -0.00047 0.00199
Br1 -0.00277 -0.00847 0.01529
Br2 0.00056 0.00768 -0.00535
Br3 -0.00233 -0.00653 -0.00690
Br4 0.00347 0.01524 -0.01845
Br5 -0.00025 -0.00761 0.00523
Br6 -0.00148 0.01560 0.00372
Br7 0.00571 0.00709 -0.00922
Br8 0.00031 0.00533 0.01258
Br9 0.00203 0.00676 0.00707
Br10 -0.00376 -0.01505 0.01759
Br11 -0.00023 0.00096 -0.01370
Br12 0.01277 -0.02230 0.01826
Br13 -0.00556 -0.00650 0.00960
Br14 -0.00077 0.01419 0.00803
Br15 0.00740 -0.01169 -0.00433
Br16 0.01739 0.02435 -0.02166
Br17 0.00076 -0.01464 -0.00898
Br18 -0.01568 0.02421 -0.02231
Br19 0.00198 0.00792 -0.01487
Br20 0.00104 -0.00555 0.01182
Br21 -0.00765 0.01276 0.00537
Br22 -0.01039 -0.02119 0.01606
Br23 -0.00078 -0.00209 -0.01104
Br24 0.00549 -0.01960 -0.00215
Sr1 -0.00444 0.00583 -0.00404
Sr2 -0.00147 -0.00155 0.00337
Cs1 0.01035 0.00798 -0.00648
Cs2 -0.01034 -0.00823 0.00682
Cs3 -0.01349 -0.00374 0.01056
Cs4 0.00845 0.00130 -0.00232
Cs5 0.01117 0.00025 -0.00176
Cs6 -0.01130 -0.00064 -0.00032
Cs7 -0.00832 -0.00043 0.00115
Cs8 0.01324 0.00349 -0.00884
Hg1 -0.00016 0.00057 0.00044
Pb1 -0.00055 -0.00656 0.00726
Pb2 -0.00249 0.00596 0.00469
Pb3 0.00301 -0.00452 -0.00381

strain yz +2%
b1 4×3×3 -0.48446703 173.50268891 173.01822188
b2 4×3×3 0.07839820 163.93628219 164.01468039
b3 4×3×3 -0.46404243 173.45478546 172.99074303
stress -0.0931 0.0906 -0.0110 0.3333 -0.0127 0.0099
Mn1 0.00054 0.00147 0.00106
Mn2 -0.00100 0.00028 0.00173
Br1 0.02035 -0.00964 0.01945
Br2 -0.00048 -0.03715 -0.02603
Br3 0.01684 -0.01282 0.02548
Br4 -0.02342 0.01565 -0.02145
Br5 0.00083 0.03865 0.02584
Br6 -0.01087 0.01220 -0.03556
Br7 -0.02097 -0.00185 0.00094
Br8 -0.00124 0.02707 0.02109
Br9 -0.01513 0.01125 -0.02603
Br10 0.02133 -0.01392 0.02032
Br11 0.00084 -0.01739 -0.02025
Br12 0.00857 -0.02354 0.04367
Br13 0.01969 0.00064 -0.00115
Br14 0.00436 -0.00813 -0.02538
Br15 0.00921 -0.00531 0.02425
Br16 0.00328 0.01759 -0.04695
Br17 -0.00379 0.00685 0.02499
Br18 -0.00847 0.02487 -0.04363
Br19 -0.01968 0.00899 -0.01871
Br20 -0.00143 0.00940 0.01580
Br21 -0.00998 0.00603 -0.02508
Br22 -0.00109 -0.01431 0.04649
Br23 0.00176 -0.03748 -0.03041
Br24 0.01286 -0.01404 0.03996
Sr1 -0.00404 0.00402 -0.00330
Sr2 -0.00217 -0.00160 0.00204
Cs1 -0.00903 -0.00586 -0.01640
Cs2 0.00811 0.00543 0.01694
Cs3 0.00872 -0.00857 0.00665
Cs4 -0.00537 0.00853 0.00032
Cs5 -0.00644 -0.00756 -0.00214
Cs6 0.00677 0.00775 0.00246
Cs7 0.00590 -0.00829 -0.00150
Cs8 -0.00856 0.00868 -0.00667
Hg1 -0.00049 0.00509 0.00341
Pb1 0.00292 0.00487 0.00808
Pb2 -0.00058 0.00159 -0.01155
Pb3 0.00132 0.00051 0.01120

strain yz -2%
b1 4×3×3 -0.48440170 173.50268891 173.01828721
b2 4×3×3 0.07640583 163.93628219 164.01268803
b3 4×3×3 -0.46434333 173.45478546 172.99044213
stress 0.0803 -0.1241 -0.0208 -0.3454 0.0082 -0.0070
Mn1 -0.00002 -0.00093 -0.00091
Mn2 0.00148 0.00066 0.00040
Br1 -0.02135 0.00871 -0.01550
Br2 0.00060 0.04019 0.02517
Br3 -0.01460 0.01115 -0.02451
Br4 0.02325 -0.01391 0.01971
Br5 -0.00070 -0.04147 -0.02554
Br6 0.01089 -0.01064 0.03598
Br7 0.01824 0.00151 -0.00068
Br8 0.00153 -0.03419 -0.02498
Br9 0.01331 -0.00976 0.02494
Br10 -0.02110 0.01101 -0.01795
Br11 0.00089 0.01697 0.01648
Br12 -0.00591 0.02028 -0.04093
Br13 -0.01707 0.00055 0.00017
Br14 -0.00438 0.01123 0.02668
Br15 -0.00697 0.00351 -0.02212
Br16 -0.00032 -0.01447 0.04683
Br17 0.00402 -0.01104 -0.02772
Br18 0.00508 -0.02212 0.04112
Br19 0.02080 -0.00874 0.01586
Br20 0.00068 -0.01429 -0.01433
Br21 0.00629 -0.00334 0.02365
Br22 -0.00271 0.01190 -0.04568
Br23 -0.00196 0.03686 0.02819
Br24 -0.01151 0.01083 -0.04127
Sr1 0.00168 0.00063 0.00099
Sr2 0.00208 0.00203 -0.00205
Cs1 0.00981 0.00802 0.01595
Cs2 -0.00942 -0.00796 -0.01650
Cs3 -0.01004 0.00938 -0.00323
Cs4 0.00670 -0.00917 -0.00202
Cs5 0.00772 0.00842 0.00298
Cs6 -0.00742 -0.00835 -0.00419
Cs7 -0.00721 0.00888 0.00257
Cs8 0.00922 -0.00900 0.00447
Hg1 0.00009 -0.00101 -0.00041
Pb1 -0.00160 -0.00201 -0.00327
Pb2 -0.00162 0.00174 0.01490
Pb3 0.00154 -0.00205 -0.01327

strain xz +2%
b1 4×3×3 -0.48435972 173.50268891 173.01832919
b2 4×3×3 0.07715770 163.93628219 164.01343989
b3 4×3×3 -0.46414124 173.45478546 172.99064422
stress -0.0314 0.0051 0.0149 -0.0093 0.3070 -0.0801
Mn1 0.00060 0.00004 0.00072
Mn2 -0.00069 -0.00172 0.00361
Br1 0.02432 0.01401 0.02023
Br2 0.01097 -0.00024 0.00006
Br3 -0.02591 0.02475 -0.03202
Br4 -0.03003 -0.01241 -0.01047
Br5 -0.01111 0.00059 -0.00013
Br6 -0.00086 -0.01151 0.01928
Br7 -0.04773 -0.03346 0.02700
Br8 -0.00357 -0.00604 -0.00509
Br9 0.02524 -0.02307 0.03337
Br10 0.03499 0.01282 0.00577
Br11 0.00927 -0.00363 -0.00201
Br12 0.03017 0.01118 -0.03163
Br13 0.04613 0.03279 -0.02835
Br14 -0.00286 0.00249 0.00087
Br15 -0.00632 0.01190 -0.02574
Br16 -0.02340 0.00620 -0.03944
Br17 0.00370 -0.00294 -0.00167
Br18 -0.02761 -0.01360 0.03532
Br19 -0.02440 -0.01332 -0.01852
Br20 -0.00920 0.00098 0.00095
Br21 0.00376 -0.01159 0.02509
Br22 0.03488 -0.00077 0.03341
Br23 0.00221 0.00317 0.00334
Br24 0.00119 0.01054 -0.02226
Sr1 -0.00635 0.00266 0.01456
Sr2 -0.00440 -0.00042 0.00126
Cs1 0.00176 -0.00628 -0.01990
Cs2 -0.00043 0.00602 0.01916
Cs3 0.00358 0.00576 0.02442
Cs4 -0.00192 -0.00480 -0.01210
Cs5 -0.00330 -0.00421 -0.01759
Cs6 0.00195 0.00398 0.01712
Cs7 0.00238 0.00476 0.01232
Cs8 -0.00485 -0.00488 -0.02409
Hg1 0.00017 0.00147 0.00123
Pb1 -0.00465 -0.00206 -0.00908
Pb2 0.00512 0.00436 -0.01648
Pb3 -0.00282 -0.00351 0.01748

strain xz -2%
b1 4×3×3 -0.48451021 173.50268891 173.01817870
b2 4×3×3 0.07778560 163.93628219 164.01406779
b3 4×3×3 -0.46410338 173.45478546 172.99068208
stress 0.0066 -0.0207 -0.0374 0.0115 -0.3110 0.0824
Mn1 -0.00010 0.00094 -0.00057
Mn2 0.00123 0.00280 -0.00160
Br1 -0.02447 -0.01507 -0.01665
Br2 -0.01138 -0.00245 -0.00503
Br3 0.02837 -0.02821 0.03371
Br4 0.02592 0.01092 0.01180
Br5 0.01185 0.00229 0.00462
Br6 0.00272 0.01434 -0.01903
Br7 0.04181 0.02982 -0.02362
Br8 0.00413 0.00678 0.00549
Br9 -0.02752 0.02641 -0.03527
Br10 -0.03089 -0.01253 -0.00635
Br11 -0.00760 0.00010 -0.00356
Br12 -0.03314 -0.01243 0.03221
Br13 -0.04042 -0.02843 0.02423
Br14 0.00337 -0.00250 -0.00108
Br15 0.00684 -0.01501 0.02824
Br16 0.02186 -0.00332 0.04008
Br17 -0.00395 0.00196 0.00029
Br18 0.02942 0.01467 -0.03601
Br19 0.02467 0.01369 0.01594
Br20 0.00847 -0.00400 0.00153
Br21 -0.00549 0.01533 -0.02667
Br22 -0.03342 -0.00105 -0.03349
Br23 -0.00260 -0.01289 -0.01051
Br24 -0.00183 -0.01495 0.02103
Sr1 0.00431 -0.00071 -0.01208
Sr2 0.00461 0.00061 -0.00113
Cs1 -0.00138 0.00673 0.01855
Cs2 -0.00050 -0.00685 -0.01788
Cs3 -0.00480 -0.00460 -0.02330
Cs4 0.00317 0.00512 0.01317
Cs5 0.00468 0.00440 0.01812
Cs6 -0.00261 -0.00382 -0.01845
Cs7 -0.00354 -0.00532 -0.01388
Cs8 0.00546 0.00431 0.02399
Hg1 -0.00046 0.00297 0.00203
Pb1 0.00492 0.00903 0.01069
Pb2 -0.00683 -0.00068 0.01915
Pb3 0.00512 0.00159 -0.01872

strain xy +2%
b1 4×3×3 -0.48528057 173.50268891 173.01740834
b2 4×3×3 0.07727552 163.93628219 164.01355772
b3 4×3×3 -0.46423519 173.45478546 172.99055027
stress 0.0155 -0.0129 -0.0130 0.0072 -0.0826 0.2508
Mn1 0.00011 -0.00063 -0.00057
Mn2 -0.00008 0.00109 0.00015
Br1 -0.02028 0.00928 0.01451
Br2 0.01745 -0.00330 0.00053
Br3 0.01999 -0.02231 0.02260
Br4 0.02084 -0.01983 -0.01670
Br5 -0.01678 0.00330 -0.00083
Br6 0.00048 0.01213 -0.01340
Br7 0.03110 0.00825 -0.02723
Br8 -0.00591 0.00269 -0.00337
Br9 -0.01880 0.02023 -0.02123
Br10 -0.01960 0.01671 0.01482
Br11 0.02112 0.00361 -0.00295
Br12 -0.02249 -0.02515 0.01263
Br13 -0.03105 -0.00649 0.02669
Br14 -0.00179 0.00625 0.00041
Br15 0.00174 -0.01294 0.01739
Br16 0.02384 -0.01610 0.00833
Br17 0.00194 -0.00641 -0.00141
Br18 0.02010 0.02605 -0.01376
Br19 0.02127 -0.00994 -0.01243
Br20 -0.02130 -0.00456 0.00225
Br21 -0.00303 0.01358 -0.01720
Br22 -0.02687 0.01571 -0.00641
Br23 0.00454 -0.00593 0.00100
Br24 0.00172 -0.01610 0.01351
Sr1 -0.00344 -0.00177 -0.00253
Sr2 0.00240 -0.00003 0.00068
Cs1 0.00007 0.01274 -0.01113
Cs2 0.00094 -0.01133 0.00998
Cs3 0.00270 -0.01743 0.01184
Cs4 -0.00351 0.01695 -0.00750
Cs5 -0.00434 0.01879 -0.00899
Cs6 0.00200 -0.01872 0.00881
Cs7 0.00367 -0.01678 0.00735
Cs8 -0.00255 0.01819 -0.01056
Hg1 0.00025 0.00253 0.00071
Pb1 0.00575 0.00707 0.00350
Pb2 -0.01207 0.00184 0.00744
Pb3 0.00986 -0.00124 -0.00692

strain xy -2%
b1 4×3×3 -0.48356157 173.50268891 173.01912734
b2 4×3×3 0.07765560 163.93628219 164.01393780
b3 4×3×3 -0.46404248 173.45478546 172.99074298
stress -0.0287 -0.0037 0.0029 -0.0097 0.0796 -0.2482
Mn1 0.00056 0.00138 0.00083
Mn2 0.00066 -0.00001 0.00180
Br1 0.02135 -0.00927 -0.01244
Br2 -0.01640 0.00008 -0.00444
Br3 -0.01681 0.02195 -0.01977
Br4 -0.02333 0.01806 0.01819
Br5 0.01601 0.00017 0.00426
Br6 0.00078 -0.01447 0.01283
Br7 -0.03626 -0.01084 0.03113
Br8 0.00568 -0.00327 0.00149
Br9 0.01614 -0.02000 0.01836
Br10 0.02186 -0.01644 -0.01534
Br11 -0.01826 -0.00859 -0.00154
Br12 0.02100 0.02570 -0.01203
Br13 0.03599 0.00983 -0.03130
Br14 0.00301 -0.00553 -0.00125
Br15 -0.00091 0.01367 -0.01459
Br16 -0.02608 0.01534 -0.00616
Br17 -0.00290 0.00469 0.00072
Br18 -0.01948 -0.02704 0.01344
Br19 -0.02229 0.00924 0.01140
Br20 0.01942 0.00329 -0.00056
Br21 0.00065 -0.01362 0.01502
Br22 0.02823 -0.01416 0.00516
Br23 -0.00409 -0.00253 -0.00610
Br24 -0.00188 0.01696 -0.01394
Sr1 0.00338 0.00532 0.00274
Sr2 -0.00227 0.00045 -0.00077
Cs1 -0.00106 -0.01291 0.01121
Cs2 -0.00049 0.01124 -0.01015
Cs3 -0.00199 0.01884 -0.00996
Cs4 0.00347 -0.01664 0.00693
Cs5 0.00393 -0.01961 0.00990
Cs6 -0.00091 0.01979 -0.01038
Cs7 -0.00354 0.01636 -0.00720
Cs8 0.00115 -0.01934 0.00953
Hg1 -0.00067 0.00192 0.00247
Pb1 -0.00659 -0.00123 -0.00021
Pb2 0.00957 0.00115 -0.00572
Pb3 -0.00664 0.00005 0.00641
```

A change of one cycle is a polarisation of one electron's charge times that vector over the volume. For the strain yz the phases change by -0.00007, 0.00199, 0.00030 over 4%. Multiplying by the unstrained vectors, dividing by 1468.44 Å³ and by the strain, and taking 1 e/Å² as 16.022 C/m² gives 0.000, 0.008, 0.001 C/m² along x, y and z. Here and below a 3×6 matrix has the polarisation along x, y and z as rows and the strains xx, yy, zz, yz, xz and xy as columns. With the atoms held, and averaged over the symmetry, the piezoelectric tensor e in C/m² is:

```
-0.004  -0.001   0.003   0.000   0.000  -0.004
-0.006   0.001   0.003   0.008  -0.002  -0.002
-0.004   0.001   0.003   0.001   0.000  -0.001
```

Real atoms don't stay put. The strain's forces on them, Λ, shift them by Φ⁻¹Λ, where Φ is the force constants, and the Born charges turn those shifts into a polarisation. The shifts, in Å for a strain of 1, are the following for one atom of each site, along x, y and z:

| Site | xx | yy | zz | yz | xz | xy |
| --- | --- | --- | --- | --- | --- | --- |
| Mn1 | -0.22 0.09 0.12 | 0.00 0.14 0.14 | 0.07 0.06 0.05 | -0.01 0.12 -0.04 | -0.03 -0.03 0.02 | -0.04 -0.02 0.04 |
| Mn2 | 0.17 -0.05 -0.05 | 0.11 -0.02 -0.02 | -0.06 0.07 0.00 | 0.00 0.01 0.03 | 0.01 -0.04 0.01 | 0.03 -0.01 -0.02 |
| Br1 | -17.58 -0.99 -14.38 | -3.38 -5.79 -5.61 | 1.89 4.37 3.50 | 4.07 -5.02 0.89 | 0.10 2.09 1.60 | 0.34 0.29 0.44 |
| Br2 | -7.63 -0.86 1.05 | 0.62 0.15 -1.36 | -1.38 -0.91 1.09 | -0.09 0.69 -1.91 | 0.42 -0.89 1.09 | 1.85 -1.16 1.66 |
| Br3 | 0.10 1.46 0.80 | -2.90 -4.03 1.05 | 1.03 0.69 -0.30 | -1.33 0.67 3.17 | -0.05 0.52 -1.66 | 0.15 -2.24 -0.38 |
| Br4 | -6.58 -4.99 -8.88 | -2.35 -0.25 -1.05 | 3.85 -2.53 2.14 | -2.51 2.34 -0.48 | 0.04 -0.96 -0.57 | 1.12 -1.53 -0.40 |
| Br5 | 8.01 0.91 -1.28 | -0.46 -0.23 1.34 | 1.23 0.94 -0.96 | 0.22 -0.73 1.95 | -0.50 0.93 -1.16 | -1.77 1.16 -1.69 |
| Br6 | 3.48 -1.22 -7.20 | 1.50 1.59 -1.63 | -2.45 -1.93 2.43 | 1.21 -0.17 -2.59 | -0.29 0.59 0.91 | -0.51 1.35 1.56 |
| Br7 | -2.63 -3.61 0.37 | -4.17 2.92 0.03 | 1.46 -1.37 -0.08 | -1.81 2.68 -0.61 | -0.02 -2.36 0.09 | 0.53 0.13 -0.94 |
| Br8 | 2.87 1.53 -2.61 | -3.01 0.75 -0.17 | 1.30 0.47 -0.75 | 0.53 -0.64 2.57 | 0.15 0.62 -1.33 | -1.26 1.19 -1.73 |
| Br9 | 0.01 -1.66 -0.83 | 2.74 3.40 -1.29 | -1.04 -0.91 0.13 | 1.40 -0.78 -3.37 | 0.10 -0.28 1.81 | -0.29 2.01 0.32 |
| Br10 | 6.55 4.77 7.91 | 2.55 0.01 0.72 | -3.79 2.58 -1.69 | 2.40 -2.25 0.47 | -0.03 0.91 0.48 | -0.96 1.30 0.29 |
| Br11 | 2.79 5.20 -7.25 | 5.71 3.65 -5.33 | -3.56 -2.46 4.14 | 0.60 1.95 -3.09 | -0.37 -1.34 1.90 | 2.01 -0.73 1.07 |
| Br12 | 2.95 2.04 -2.40 | -0.02 -0.75 -1.81 | -0.44 0.72 0.66 | 0.08 1.93 1.64 | 0.74 -0.47 -1.35 | -0.60 -2.12 -0.40 |
| Br13 | 2.78 3.38 -0.34 | 4.05 -2.95 -0.11 | -1.39 1.19 -0.14 | 1.68 -2.60 0.54 | 0.11 2.15 -0.14 | -0.55 -0.04 1.01 |
| Br14 | 4.32 5.13 -7.80 | 7.26 3.31 -4.82 | -3.51 -2.30 3.17 | 0.21 3.23 -4.97 | -0.98 -1.65 2.69 | 0.35 -0.99 1.58 |
| Br15 | 14.68 10.23 -13.09 | 1.97 0.07 -3.03 | -1.76 -0.03 2.00 | -3.38 -0.36 4.24 | 0.52 -0.66 -0.72 | -0.79 -1.78 -0.29 |
| Br16 | 5.49 6.14 5.85 | 0.53 5.93 3.57 | -1.37 -3.85 -1.74 | 0.47 1.48 0.40 | -1.07 -1.27 -1.97 | 0.53 -1.08 -0.03 |
| Br17 | -4.05 -4.87 7.50 | -7.26 -2.92 4.31 | 3.48 2.21 -3.08 | -0.18 -3.23 4.97 | 1.18 1.67 -2.73 | -0.36 1.03 -1.64 |
| Br18 | -2.54 -1.99 2.50 | -0.24 0.69 1.97 | 0.08 -0.91 -0.39 | 0.07 -1.85 -1.57 | -0.79 0.48 1.48 | 0.71 2.20 0.38 |
| Br19 | 17.50 0.88 14.51 | 3.43 5.63 5.66 | -1.77 -4.35 -3.47 | -4.10 4.94 -1.08 | -0.15 -2.00 -1.48 | -0.29 -0.32 -0.28 |
| Br20 | -3.67 -5.22 7.34 | -5.97 -3.68 5.54 | 3.82 2.51 -4.19 | -0.68 -1.94 2.76 | 0.27 1.36 -1.85 | -2.22 0.75 -1.02 |
| Br21 | -15.19 -10.71 13.08 | -2.03 -0.04 3.19 | 1.93 0.14 -2.03 | 3.31 0.29 -4.38 | -0.61 0.55 0.72 | 0.72 1.75 0.33 |
| Br22 | -5.30 -5.98 -5.70 | -0.52 -5.65 -3.71 | 1.04 3.82 1.63 | -0.38 -1.48 -0.18 | 1.14 1.31 1.88 | -0.45 1.08 0.01 |
| Br23 | -2.73 -1.70 2.92 | 2.83 -0.96 0.39 | -1.10 -0.45 0.27 | -0.53 0.34 -2.31 | -0.17 -0.51 1.26 | 1.09 -1.05 1.58 |
| Br24 | -3.24 1.45 7.03 | -1.26 -1.44 1.46 | 2.32 2.05 -2.22 | -1.19 0.05 2.66 | 0.29 -0.56 -0.92 | 0.64 -1.24 -1.46 |
| Sr1 | 2.17 1.62 -3.74 | 0.70 0.53 -1.52 | -1.12 -0.59 1.52 | 0.52 0.64 -0.59 | -0.45 -0.06 0.15 | 0.02 -0.27 0.35 |
| Sr2 | 0.19 0.03 0.13 | 0.00 0.14 -0.10 | -0.11 0.04 -0.13 | 0.02 -0.05 0.10 | 0.01 0.01 -0.03 | 0.05 0.00 -0.01 |
| Cs1 | -0.99 -2.92 -5.37 | -0.50 -2.40 -2.59 | 0.18 -1.34 2.91 | -0.56 0.99 -1.97 | 0.96 0.18 0.56 | 0.26 -0.06 -0.06 |
| Cs2 | 1.13 2.79 5.36 | 0.64 1.83 2.60 | -0.12 1.07 -3.02 | 0.56 -0.82 2.00 | -0.79 -0.16 -0.59 | -0.10 -0.17 0.08 |
| Cs3 | 4.85 0.12 13.98 | 2.10 -0.92 4.57 | 0.07 -0.62 -4.09 | 0.03 0.03 0.31 | 0.00 0.30 0.08 | 0.81 -1.03 0.26 |
| Cs4 | 3.76 -1.01 3.82 | 1.99 0.45 2.19 | -1.20 -0.85 -1.01 | -0.34 2.51 -0.99 | -0.30 -0.32 -0.23 | -0.81 0.50 -0.29 |
| Cs5 | 4.52 6.67 9.72 | 1.23 2.37 2.37 | -1.62 -1.02 -1.91 | -0.01 -1.26 -0.33 | -0.43 -0.07 -1.13 | -0.12 0.42 -0.86 |
| Cs6 | -5.52 -6.90 -10.00 | -1.43 -2.27 -2.31 | 1.92 1.26 2.13 | 0.10 1.08 0.35 | 0.15 0.06 1.01 | -0.24 -0.45 0.79 |
| Cs7 | -3.46 0.89 -3.38 | -2.06 -0.72 -1.74 | 1.07 0.69 1.01 | 0.29 -2.47 0.94 | 0.31 0.34 0.26 | 0.86 -0.48 0.31 |
| Cs8 | -4.86 0.62 -14.15 | -1.88 1.24 -4.89 | -0.16 0.79 4.11 | -0.07 0.00 -0.36 | 0.03 -0.32 0.01 | -0.73 1.20 -0.19 |
| Hg1 | 0.04 0.17 0.15 | 0.00 0.29 0.17 | 0.02 0.02 -0.03 | -0.01 0.15 0.09 | 0.03 -0.05 -0.01 | -0.01 0.07 0.00 |
| Pb1 | -2.21 -1.36 4.29 | -0.57 0.02 1.84 | 1.24 0.76 -1.68 | -0.55 -0.48 0.81 | 0.47 -0.04 -0.12 | 0.02 0.37 -0.37 |
| Pb2 | -3.07 -3.58 5.84 | -1.21 -1.39 1.83 | 0.67 0.25 -1.16 | 0.20 0.52 -0.59 | 0.06 -0.07 -0.38 | 0.10 -0.03 -0.12 |
| Pb3 | 3.13 3.51 -5.85 | 1.27 1.30 -1.84 | -0.68 -0.25 1.16 | -0.23 -0.51 0.53 | -0.06 0.05 0.38 | -0.11 0.02 0.13 |

They add this to e, in C/m²:

```
-0.023   0.009   0.010  -0.005   0.000  -0.002
 0.024   0.039   0.026   0.030  -0.013   0.006
 0.057   0.041  -0.015   0.023  -0.001   0.000
```

So the whole tensor is:

```
-0.026   0.008   0.013  -0.005   0.000  -0.005
 0.018   0.040   0.029   0.038  -0.015   0.005
 0.053   0.042  -0.012   0.024  -0.001  -0.001
```

Its largest entry has a size of 0.05 ± 0.01 C/m². Worked out again, it changes by 0.002 with every frequency raised by 0.06%, as the tests moved the first frozen mode, with its noise added in quadrature; by 0.001 with the field's response from the other k-mesh. In quadrature those give 0.002.

The same shifts lower the elastic constants by ΛᵀΦ⁻¹Λ/V, from a mean of 41.6 GPa for C₁₁, C₂₂ and C₃₃ with the atoms held to 29.9. At zero field, in GPa, they are:

```
23.0  15.3  20.8  -0.1  -0.3   1.1
15.3  33.8  24.4   3.3   2.3  -0.8
20.8  24.4  33.0   3.2   0.5   0.1
-0.1   3.3   3.2   8.4   1.0   1.1
-0.3   2.3   0.5   1.0  10.6  -3.3
 1.1  -0.8   0.1   1.1  -3.3   8.2
```

The response to a stress is d = e C⁻¹, in pC/N:

```
-3.91   0.00   3.05  -1.83  -0.06   0.03
 1.03   1.13  -1.05   4.92  -2.41  -1.09
 7.33   3.00  -7.65   5.00  -1.18  -1.87
```

Over all directions, the largest longitudinal coefficient, the charge on two faces for a force across them, is 7.9 ± 0.5 pC/N, along (0.07, 0.10, -0.99). Worked out again, it changes by 0.39 with every frequency raised by 0.06%, as the tests moved the first frozen mode, with its noise added in quadrature; by 0.13 with the field's response from the other k-mesh. In quadrature those give 0.41. The strained cells' mesh, cutoff and step weren't tested, and aren't in these error bars. In Kelvin's form, which doubles the shear constants, the lowest eigenvalue of the elastic constants is 5.0 GPa.

The log of the vibrations tells of the spins and the U.

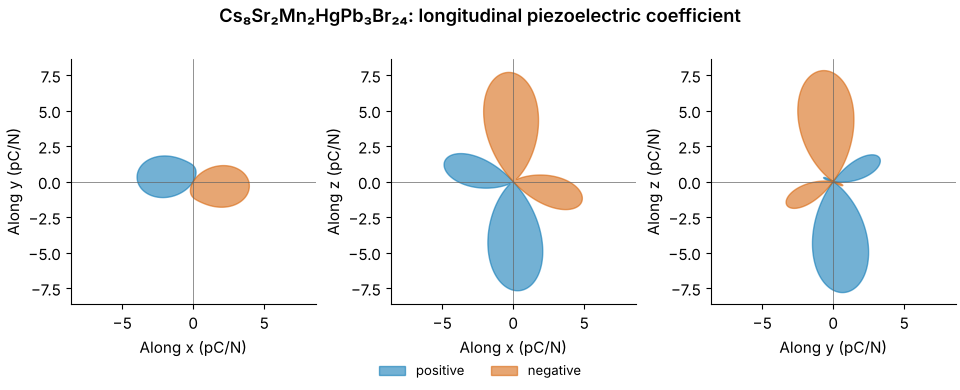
The longitudinal piezoelectric coefficient of ordering F2-6 (P1) in the three Cartesian planes. The distance from the centre is its size along that direction, and the colour its sign. A plane that looks empty has almost none.

#### Polarisation

The point group 1 is polar. A polarisation has a meaning only against a non-polar reference, and the nearest centrosymmetric arrangement that was found in this cell needs an atom to move by 3.94 Å, so none is given.

#### Second harmonics

The second-harmonic coefficients weren't calculated, since third-order perturbation theory was used only without spin.

### Ordering F2-60 (P1)

#### Strained cells

The point group 1 has no inversion centre, so a strain can polarise the crystal. The relaxed cell was strained in each of the six ways, in both senses, with the atoms held at their fractional places. Each cell gave its polarisation as a Berry phase, its stress and its forces, in r²SCAN+rVV10 with a Hubbard U of 2.91 eV on Mn in our DFT code, on a mesh of 4×2×2 k-points. Shears are engineering strains, and a positive stress is a tension. The phases are along the cell's three vectors, in cycles, and only their changes mean anything. For each cell our DFT code printed the axis, the mesh, and the electronic, ionic and total phases, and returned the stress in GPa, as xx, yy, zz, yz, xz and xy, and the forces in eV/Å:

```
strain xx +1%
b1 4×2×2 -0.36581470 193.35599479 192.99018009
b2 4×2×2 0.87701008 170.13158433 171.00859441
b3 4×2×2 -0.34357959 194.32630616 193.98272657
stress 0.4014 0.1535 0.1878 -0.0385 -0.0105 0.0110
Mn1 -0.00034 0.00026 -0.00145
Mn2 -0.00671 0.00187 -0.00147
Br1 0.01720 -0.00134 0.00574
Br2 -0.00139 0.02083 0.01368
Br3 -0.00511 -0.00227 0.00180
Br4 -0.03809 0.00006 -0.00303
Br5 -0.00132 -0.00685 -0.00173
Br6 0.01395 0.00403 -0.01093
Br7 -0.01847 0.00039 -0.00584
Br8 -0.00014 -0.01559 -0.01055
Br9 0.01303 0.00617 0.00198
Br10 0.02776 0.00091 0.00251
Br11 -0.00035 0.01475 0.01019
Br12 -0.01408 -0.00547 0.01134
Br13 0.03068 0.00054 -0.00578
Br14 0.00142 0.00628 0.00074
Br15 -0.01395 -0.00657 -0.00014
Br16 -0.02701 0.00064 -0.00141
Br17 0.00168 -0.02051 -0.01427
Br18 0.05045 0.01253 -0.00800
Br19 -0.01973 -0.00513 0.01228
Br20 0.00205 0.00415 0.00432
Br21 0.01088 0.00716 -0.00816
Br22 0.03693 -0.00189 0.00295
Br23 -0.00262 0.00068 -0.00105
Br24 -0.05170 -0.01118 0.00897
Sr1 -0.01121 0.00189 0.00462
Sr2 0.00148 -0.00036 -0.00040
Cs1 0.00330 -0.00314 -0.00248
Cs2 0.00032 -0.00096 0.00212
Cs3 -0.00090 0.00025 0.00139
Cs4 0.00211 -0.00099 -0.00071
Cs5 -0.00122 0.00017 -0.00323
Cs6 -0.00340 0.00346 0.00266
Cs7 -0.00104 0.00018 -0.00030
Cs8 0.00108 0.00000 -0.00086
Hg1 -0.00148 -0.00018 -0.00048
Pb1 0.00520 -0.00537 -0.00524
Pb2 0.02376 0.00378 -0.00365
Pb3 -0.02304 -0.00320 0.00387

strain xx -1%
b1 4×2×2 -0.36327824 193.35599479 192.99271655
b2 4×2×2 0.87808901 170.13158433 171.00967335
b3 4×2×2 -0.34411704 194.32630616 193.98218911
stress -0.4383 -0.1634 -0.2005 0.0440 0.0106 -0.0126
Mn1 0.00068 0.00109 -0.00030
Mn2 0.00680 -0.00078 0.00215
Br1 -0.02001 0.00323 -0.00847
Br2 0.00185 -0.02122 -0.01459
Br3 0.00464 0.00237 -0.00124
Br4 0.04375 -0.00247 0.00512
Br5 0.00164 0.00608 0.00059
Br6 -0.01659 -0.00505 0.01237
Br7 0.02383 -0.00292 0.00971
Br8 0.00026 0.01656 0.01113
Br9 -0.01465 -0.00586 0.00089
Br10 -0.03301 0.00046 -0.00343
Br11 0.00090 -0.01540 -0.01074
Br12 0.01521 0.00438 -0.01186
Br13 -0.03634 0.00088 0.00339
Br14 -0.00070 -0.00733 -0.00119
Br15 0.01618 0.00649 0.00016
Br16 0.03271 -0.00006 0.00277
Br17 -0.00123 0.02126 0.01474
Br18 -0.05736 -0.01612 0.00960
Br19 0.02467 0.00435 -0.01129
Br20 -0.00249 -0.00368 -0.00356
Br21 -0.01079 -0.00793 0.00914
Br22 -0.04183 0.00284 -0.00380
Br23 0.00244 -0.00025 -0.00027
Br24 0.05839 0.01422 -0.00912
Sr1 0.01299 -0.00207 -0.00311
Sr2 -0.00073 0.00023 0.00018
Cs1 -0.00304 0.00358 0.00295
Cs2 -0.00101 -0.00181 -0.00327
Cs3 0.00121 0.00004 -0.00031
Cs4 -0.00226 0.00110 0.00024
Cs5 0.00060 0.00049 0.00263
Cs6 0.00374 -0.00283 -0.00285
Cs7 0.00103 0.00184 0.00186
Cs8 -0.00187 -0.00223 -0.00157
Hg1 -0.00116 -0.00027 -0.00157
Pb1 -0.00747 0.00596 0.00374
Pb2 -0.02687 -0.00454 0.00502
Pb3 0.02589 0.00539 -0.00581

strain yy +1%
b1 4×2×2 -0.36461132 193.35599479 192.99138347
b2 4×2×2 0.87795005 170.13158433 171.00953438
b3 4×2×2 -0.34384516 194.32630616 193.98246100
stress 0.1531 0.4086 0.1963 0.0470 0.0070 -0.0030
Mn1 0.00046 0.00165 0.00006
Mn2 -0.00093 0.00105 -0.00131
Br1 0.01135 -0.01653 0.00993
Br2 -0.00235 -0.00359 -0.00363
Br3 0.00986 0.00117 -0.00926
Br4 0.01311 -0.00530 0.01443
Br5 -0.00480 -0.00526 0.01201
Br6 -0.00965 -0.00885 0.00963
Br7 -0.00994 0.01599 -0.00873
Br8 0.00271 0.00220 0.01301
Br9 -0.00698 -0.00334 0.01278
Br10 -0.00161 -0.01734 -0.00145
Br11 -0.00331 -0.00735 -0.01725
Br12 0.00893 0.00712 -0.00941
Br13 -0.00151 -0.01228 -0.00202
Br14 0.00543 0.00436 -0.01315
Br15 0.00260 -0.00033 -0.00774
Br16 0.00166 0.01904 0.00092
Br17 0.00262 0.00449 0.00405
Br18 -0.00347 0.01064 0.00506
Br19 0.00697 0.00962 0.00655
Br20 -0.00560 0.00470 0.00682
Br21 -0.00712 0.00029 0.00727
Br22 -0.01270 0.00399 -0.01299
Br23 0.00467 0.00339 -0.00311
Br24 0.00372 -0.00991 -0.00413
Sr1 -0.00128 0.00449 0.00565
Sr2 -0.00011 -0.00266 -0.00202
Cs1 0.00894 0.00432 0.00372
Cs2 -0.01162 -0.00987 -0.00477
Cs3 -0.01078 0.00059 0.00377
Cs4 0.01161 0.00012 -0.00255
Cs5 0.01060 0.00751 0.00403
Cs6 -0.00944 -0.00214 -0.00406
Cs7 -0.00861 0.00239 0.00211
Cs8 0.00771 -0.00158 -0.00420
Hg1 -0.00169 -0.00052 -0.00209
Pb1 0.00048 -0.00376 -0.00788
Pb2 0.00475 0.01350 -0.00761
Pb3 -0.00468 -0.01206 0.00759

strain yy -1%
b1 4×2×2 -0.36453551 193.35599479 192.99145928
b2 4×2×2 0.87710307 170.13158433 171.00868741
b3 4×2×2 -0.34383921 194.32630616 193.98246694
stress -0.1639 -0.4412 -0.2105 -0.0569 -0.0084 0.0029
Mn1 -0.00021 -0.00041 -0.00192
Mn2 0.00050 0.00028 0.00179
Br1 -0.01159 0.01880 -0.01169
Br2 0.00272 0.00351 0.00348
Br3 -0.01216 -0.00097 0.01097
Br4 -0.01428 0.00326 -0.01550
Br5 0.00573 0.00624 -0.01341
Br6 0.01083 0.00844 -0.01102
Br7 0.01241 -0.01893 0.01139
Br8 -0.00280 -0.00048 -0.01319
Br9 0.00887 0.00474 -0.01170
Br10 0.00183 0.01979 0.00250
Br11 0.00407 0.00640 0.01794
Br12 -0.01153 -0.00887 0.01172
Br13 0.00141 0.01410 0.00102
Br14 -0.00542 -0.00728 0.01299
Br15 -0.00396 -0.00077 0.00948
Br16 -0.00134 -0.01947 -0.00137
Br17 -0.00212 -0.00409 -0.00445
Br18 0.00382 -0.01339 -0.00623
Br19 -0.00701 -0.01106 -0.00654
Br20 0.00622 -0.00332 -0.00589
Br21 0.00914 -0.00077 -0.00780
Br22 0.01438 -0.00356 0.01512
Br23 -0.00586 -0.00446 0.00120
Br24 -0.00455 0.01220 0.00676
Sr1 0.00120 -0.00581 -0.00389
Sr2 0.00112 0.00288 0.00204
Cs1 -0.00971 -0.00432 -0.00348
Cs2 0.01276 0.00759 0.00392
Cs3 0.01256 -0.00068 -0.00305
Cs4 -0.01321 0.00024 0.00247
Cs5 -0.01298 -0.00722 -0.00494
Cs6 0.01082 0.00306 0.00410
Cs7 0.00984 -0.00062 -0.00073
Cs8 -0.00959 -0.00047 0.00200
Hg1 -0.00076 0.00019 0.00013
Pb1 -0.00102 0.00530 0.00632
Pb2 -0.00503 -0.01450 0.00906
Pb3 0.00488 0.01442 -0.00958

strain zz +1%
b1 4×2×2 -0.36342457 193.35599479 192.99257021
b2 4×2×2 0.87753398 170.13158433 171.00911832
b3 4×2×2 -0.34381090 194.32630616 193.98249525
stress 0.1870 0.1953 0.3945 0.0028 0.0147 -0.0040
Mn1 0.00011 0.00088 -0.00112
Mn2 0.00196 0.00200 -0.00277
Br1 0.00675 0.00537 0.01002
Br2 0.00012 -0.00129 0.00703
Br3 0.00571 0.00904 -0.00900
Br4 0.01359 -0.02350 0.02073
Br5 -0.00176 0.00394 -0.00957
Br6 -0.00359 -0.01341 0.01685
Br7 -0.00911 -0.00432 -0.01306
Br8 0.00115 0.00502 -0.00504
Br9 -0.00672 -0.01045 0.02168
Br10 -0.00537 0.01880 0.00364
Br11 0.00008 -0.00841 0.00294
Br12 0.00254 0.01241 -0.01547
Br13 -0.00420 0.01192 0.00452
Br14 0.00233 -0.00622 0.00855
Br15 -0.00212 0.00707 -0.01368
Br16 0.00555 -0.01724 -0.00261
Br17 -0.00097 0.00218 -0.00730
Br18 -0.00777 -0.01915 0.01469
Br19 0.00609 -0.01283 -0.00258
Br20 -0.00144 0.01333 0.00818
Br21 -0.00477 -0.00853 0.00878
Br22 -0.01344 0.02175 -0.02047
Br23 0.00070 -0.00756 -0.00542
Br24 0.00801 0.01935 -0.01480
Sr1 0.00612 0.00193 0.00028
Sr2 0.00045 -0.00097 -0.00043
Cs1 -0.00686 -0.00054 0.00279
Cs2 0.01245 0.00217 -0.01091
Cs3 0.00962 -0.00144 -0.00038
Cs4 -0.01045 -0.00020 0.00189
Cs5 -0.01299 -0.00394 0.00853
Cs6 0.00735 0.00221 -0.00146
Cs7 0.00997 0.00888 -0.00675
Cs8 -0.01075 -0.00837 0.00610
Hg1 0.00071 0.00062 -0.00095
Pb1 0.00073 -0.00150 -0.00364
Pb2 0.00277 0.00848 -0.00326
Pb3 -0.00255 -0.00750 0.00347

strain zz -1%
b1 4×2×2 -0.36574177 193.35599479 192.99025302
b2 4×2×2 0.87755693 170.13158433 171.00914126
b3 4×2×2 -0.34387956 194.32630616 193.98242660
stress -0.2013 -0.2115 -0.4173 -0.0024 -0.0166 0.0043
Mn1 0.00017 0.00045 -0.00068
Mn2 -0.00249 -0.00080 0.00317
Br1 -0.00686 -0.00466 -0.01152
Br2 0.00036 0.00125 -0.00822
Br3 -0.00766 -0.01005 0.01080
Br4 -0.01543 0.02466 -0.02216
Br5 0.00184 -0.00571 0.00927
Br6 0.00440 0.01467 -0.01880
Br7 0.01167 0.00292 0.01573
Br8 -0.00151 -0.00426 0.00576
Br9 0.00985 0.01405 -0.02192
Br10 0.00576 -0.01970 -0.00273
Br11 0.00081 0.00807 -0.00352
Br12 -0.00478 -0.01584 0.01820
Br13 0.00477 -0.01236 -0.00620
Br14 -0.00150 0.00623 -0.00987
Br15 -0.00036 -0.01035 0.01692
Br16 -0.00545 0.02013 0.00217
Br17 0.00140 -0.00177 0.00805
Br18 0.00958 0.02049 -0.01701
Br19 -0.00676 0.01364 0.00331
Br20 0.00122 -0.01409 -0.00716
Br21 0.00647 0.00914 -0.00932
Br22 0.01585 -0.02444 0.02305
Br23 -0.00102 0.00909 0.00380
Br24 -0.01026 -0.02115 0.01869
Sr1 -0.00732 -0.00259 0.00162
Sr2 0.00053 0.00093 0.00029
Cs1 0.00839 0.00092 -0.00230
Cs2 -0.01417 -0.00548 0.01007
Cs3 -0.01045 0.00170 0.00102
Cs4 0.01158 0.00048 -0.00196
Cs5 0.01343 0.00524 -0.00937
Cs6 -0.00832 -0.00168 0.00122
Cs7 -0.01107 -0.00762 0.00877
Cs8 0.01113 0.00680 -0.00909
Hg1 -0.00318 -0.00109 -0.00114
Pb1 -0.00031 0.00237 0.00185
Pb2 -0.00243 -0.00834 0.00558
Pb3 0.00209 0.00875 -0.00637

strain yz +2%
b1 4×2×2 -0.36556137 193.35599479 192.99043342
b2 4×2×2 0.87853791 170.13158433 171.01012225
b3 4×2×2 -0.34437205 194.32630616 193.98193411
stress -0.0909 0.0874 -0.0117 0.3365 -0.0127 0.0103
Mn1 -0.00049 0.00261 -0.00003
Mn2 -0.00301 0.00044 0.00107
Br1 0.01395 -0.01103 0.02690
Br2 0.00180 -0.03216 -0.02637
Br3 0.02128 0.00097 -0.00084
Br4 -0.01041 0.02796 -0.04581
Br5 -0.00008 0.01167 0.01894
Br6 -0.02067 0.01610 -0.02025
Br7 -0.01270 0.01220 -0.02678
Br8 0.00053 0.03547 0.02332
Br9 -0.01432 0.01379 -0.02285
Br10 0.01276 -0.01329 0.04169
Br11 -0.00070 -0.03742 -0.02520
Br12 0.02063 -0.01775 0.02097
Br13 0.01029 -0.00826 0.02633
Br14 0.00090 -0.01382 -0.02178
Br15 0.01887 -0.01218 0.02471
Br16 -0.01221 0.01246 -0.04034
Br17 -0.00133 0.03342 0.02682
Br18 -0.00109 0.01225 -0.04735
Br19 -0.00630 0.00638 -0.02509
Br20 -0.00390 0.00659 0.02585
Br21 -0.02074 -0.00032 0.00068
Br22 0.01022 -0.02607 0.04524
Br23 0.00198 -0.00041 -0.02206
Br24 0.00018 -0.01228 0.04852
Sr1 -0.00668 0.00096 0.01225
Sr2 0.00170 -0.00379 -0.00202
Cs1 -0.00590 0.00659 0.00119
Cs2 0.00860 -0.01041 0.00717
Cs3 0.00644 0.00722 -0.00051
Cs4 -0.00633 -0.00591 -0.00255
Cs5 -0.00933 0.01029 -0.00889
Cs6 0.00589 -0.00793 0.00083
Cs7 0.00930 0.00510 0.01851
Cs8 -0.01006 -0.00744 -0.01784
Hg1 -0.00170 -0.00170 -0.00076
Pb1 0.00281 -0.00119 -0.01380
Pb2 0.00141 -0.00106 0.00441
Pb3 -0.00162 0.00195 -0.00430

strain yz -2%
b1 4×2×2 -0.36362243 193.35599479 192.99237235
b2 4×2×2 0.87650396 170.13158433 171.00808829
b3 4×2×2 -0.34332454 194.32630616 193.98298162
stress 0.0741 -0.1203 -0.0218 -0.3433 0.0095 -0.0095
Mn1 0.00068 -0.00152 -0.00189
Mn2 0.00242 0.00069 -0.00070
Br1 -0.01499 0.01228 -0.02982
Br2 -0.00177 0.03682 0.02740
Br3 -0.02313 -0.00297 0.00373
Br4 0.00715 -0.02528 0.04272
Br5 0.00117 -0.01495 -0.02033
Br6 0.02185 -0.01324 0.01714
Br7 0.01588 -0.01382 0.03058
Br8 -0.00054 -0.03803 -0.02483
Br9 0.01582 -0.01120 0.02259
Br10 -0.01195 0.01197 -0.04089
Br11 0.00144 0.04123 0.02736
Br12 -0.02316 0.01295 -0.01692
Br13 -0.00932 0.00754 -0.02776
Br14 -0.00107 0.01544 0.02177
Br15 -0.01947 0.01000 -0.02182
Br16 0.01210 -0.00931 0.04022
Br17 0.00214 -0.03774 -0.02847
Br18 0.00294 -0.01154 0.04504
Br19 0.00531 -0.00531 0.02546
Br20 0.00483 -0.00880 -0.02650
Br21 0.02235 0.00171 -0.00239
Br22 -0.00654 0.02216 -0.04112
Br23 -0.00327 0.00270 0.02191
Br24 -0.00263 0.01087 -0.04478
Sr1 0.00610 -0.00258 -0.01054
Sr2 -0.00059 0.00417 0.00195
Cs1 0.00745 -0.00683 -0.00193
Cs2 -0.01030 0.00709 -0.00652
Cs3 -0.00722 -0.00706 0.00112
Cs4 0.00733 0.00618 0.00219
Cs5 0.00970 -0.00907 0.00646
Cs6 -0.00685 0.00920 0.00025
Cs7 -0.01063 -0.00480 -0.01642
Cs8 0.01077 0.00680 0.01538
Hg1 -0.00063 0.00123 -0.00107
Pb1 -0.00343 0.00275 0.01215
Pb2 -0.00131 -0.00141 -0.00074
Pb3 0.00140 0.00168 0.00006

strain xz +2%
b1 4×2×2 -0.36180163 193.35599479 192.99419316
b2 4×2×2 0.87710665 170.13158433 171.00869098
b3 4×2×2 -0.34363619 194.32630616 193.98266997
stress -0.0353 0.0081 0.0194 -0.0075 0.3063 -0.0781
Mn1 -0.00040 -0.00097 -0.00134
Mn2 -0.00480 0.00030 -0.00021
Br1 -0.01943 0.02113 -0.02975
Br2 0.00240 0.00860 0.00613
Br3 0.04228 0.02655 -0.02114
Br4 -0.02988 -0.01592 0.03630
Br5 -0.00708 0.00300 0.00117
Br6 -0.02610 -0.01094 -0.00966
Br7 0.01593 -0.02184 0.02901
Br8 -0.00929 0.00043 0.00003
Br9 -0.02292 -0.01242 -0.01751
Br10 0.00293 0.01144 -0.01865
Br11 0.01149 0.00119 0.00256
Br12 0.02557 0.01123 0.00921
Br13 -0.00814 0.01548 -0.03058
Br14 0.00707 -0.00402 -0.00094
Br15 0.02666 0.01427 0.01744
Br16 -0.00149 -0.01078 0.01930
Br17 -0.00286 -0.00904 -0.00837
Br18 -0.03369 -0.00052 -0.03612
Br19 0.00764 -0.01399 0.03021
Br20 0.00316 -0.00111 -0.00007
Br21 -0.04421 -0.03036 0.02678
Br22 0.02830 0.01425 -0.03588
Br23 -0.00205 0.00298 0.00050
Br24 0.03447 -0.00091 0.03792
Sr1 0.00191 -0.00392 0.02576
Sr2 0.00029 0.00097 -0.00054
Cs1 -0.00271 -0.00442 -0.01220
Cs2 0.00381 0.00417 0.02429
Cs3 0.00134 0.00375 0.01626
Cs4 -0.00219 -0.00423 -0.01668
Cs5 -0.00289 -0.00490 -0.02518
Cs6 0.00287 0.00473 0.01156
Cs7 -0.00258 0.00718 0.02194
Cs8 0.00125 -0.00785 -0.02265
Hg1 0.00124 0.00161 -0.00206
Pb1 0.00157 0.00394 -0.02677
Pb2 -0.00527 -0.00481 -0.01468
Pb3 0.00579 0.00571 0.01463

strain xz -2%
b1 4×2×2 -0.36731222 193.35599479 192.98868257
b2 4×2×2 0.87811550 170.13158433 171.00969984
b3 4×2×2 -0.34415982 194.32630616 193.98214634
stress 0.0068 -0.0228 -0.0432 0.0146 -0.3086 0.0782
Mn1 0.00081 0.00243 -0.00023
Mn2 0.00439 0.00082 0.00066
Br1 0.01893 -0.02181 0.02787
Br2 -0.00253 -0.01172 -0.00932
Br3 -0.04055 -0.02470 0.02067
Br4 0.03225 0.01666 -0.03727
Br5 0.00815 -0.00363 -0.00137
Br6 0.02351 0.01050 0.00937
Br7 -0.01246 0.02195 -0.02590
Br8 0.00985 0.00184 0.00224
Br9 0.02302 0.01510 0.01774
Br10 -0.00477 -0.01364 0.01886
Br11 -0.01139 -0.00337 -0.00500
Br12 -0.02444 -0.01294 -0.00816
Br13 0.00672 -0.01731 0.02953
Br14 -0.00720 0.00278 -0.00038
Br15 -0.02635 -0.01689 -0.01463
Br16 0.00363 0.01493 -0.01916
Br17 0.00382 0.01251 0.01112
Br18 0.03060 0.00106 0.03434
Br19 -0.00636 0.01584 -0.02978
Br20 -0.00278 0.00202 0.00085
Br21 0.04215 0.02793 -0.02472
Br22 -0.02989 -0.01647 0.03816
Br23 0.00118 -0.00284 -0.00190
Br24 -0.03180 -0.00020 -0.03466
Sr1 -0.00335 0.00263 -0.02325
Sr2 0.00061 -0.00121 0.00041
Cs1 0.00408 0.00502 0.01414
Cs2 -0.00523 -0.00688 -0.02528
Cs3 -0.00198 -0.00325 -0.01559
Cs4 0.00315 0.00419 0.01654
Cs5 0.00306 0.00555 0.02463
Cs6 -0.00371 -0.00442 -0.01345
Cs7 0.00177 -0.00497 -0.01917
Cs8 -0.00114 0.00548 0.01914
Hg1 -0.00382 -0.00227 0.00012
Pb1 -0.00123 -0.00131 0.02349
Pb2 0.00432 0.00605 0.01399
Pb3 -0.00506 -0.00545 -0.01467

strain xy +2%
b1 4×2×2 -0.36651254 193.35599479 192.98948225
b2 4×2×2 0.87737566 170.13158433 171.00895999
b3 4×2×2 -0.34400405 194.32630616 193.98230210
stress 0.0151 -0.0138 -0.0141 0.0111 -0.0787 0.2491
Mn1 0.00038 0.00103 -0.00215
Mn2 0.00218 0.00068 0.00203
Br1 0.01229 -0.01874 0.01519
Br2 0.00495 -0.00467 0.00266
Br3 -0.03129 -0.00227 0.02465
Br4 0.02085 0.02852 -0.01591
Br5 -0.01914 -0.00471 0.00140
Br6 0.01930 -0.01929 -0.01719
Br7 -0.01075 0.02051 -0.01701
Br8 -0.01616 0.00628 -0.00090
Br9 0.02286 -0.00781 -0.01078
Br10 0.00288 -0.01659 0.01457
Br11 0.01691 -0.00501 0.00286
Br12 -0.02108 0.01818 0.01908
Br13 0.00077 -0.01561 0.01727
Br14 0.01994 0.00346 -0.00263
Br15 -0.02230 0.00822 0.01222
Br16 -0.00139 0.01761 -0.01406
Br17 -0.00445 0.00536 -0.00326
Br18 0.02732 -0.01482 0.00542
Br19 -0.00167 0.01588 -0.01716
Br20 0.00074 -0.00509 0.00019
Br21 0.03495 0.00628 -0.02925
Br22 -0.02177 -0.02767 0.01550
Br23 -0.00167 0.00768 0.00037
Br24 -0.02595 0.01635 -0.00503
Sr1 0.00213 -0.00473 -0.00656
Sr2 0.00107 -0.00344 0.00078
Cs1 -0.00567 0.01800 -0.00751
Cs2 0.00117 -0.02327 0.01030
Cs3 0.00318 -0.01936 0.00916
Cs4 -0.00347 0.02106 -0.00967
Cs5 -0.00097 0.02160 -0.01147
Cs6 0.00392 -0.01827 0.00771
Cs7 -0.00008 -0.01474 0.01241
Cs8 0.00030 0.01297 -0.01317
Hg1 -0.00204 -0.00313 0.00194
Pb1 -0.00796 -0.00024 0.00865
Pb2 0.00462 0.00475 0.00357
Pb3 -0.00491 -0.00498 -0.00421

strain xy -2%
b1 4×2×2 -0.36257433 193.35599479 192.99342045
b2 4×2×2 0.87776743 170.13158433 171.00935176
b3 4×2×2 -0.34372794 194.32630616 193.98257821
stress -0.0321 -0.0019 0.0026 -0.0088 0.0774 -0.2487
Mn1 -0.00030 0.00049 0.00034
Mn2 -0.00257 0.00070 -0.00174
Br1 -0.01222 0.02136 -0.01616
Br2 -0.00426 0.00233 -0.00417
Br3 0.03169 0.00342 -0.02535
Br4 -0.02001 -0.02970 0.01496
Br5 0.01902 0.00545 -0.00231
Br6 -0.02002 0.01882 0.01708
Br7 0.01295 -0.02365 0.01862
Br8 0.01528 -0.00341 0.00201
Br9 -0.02447 0.00911 0.01300
Br10 -0.00361 0.01969 -0.01309
Br11 -0.01529 0.00223 -0.00409
Br12 0.02049 -0.01983 -0.01814
Br13 -0.00153 0.01798 -0.01789
Br14 -0.01884 -0.00607 0.00197
Br15 0.02415 -0.00933 -0.01121
Br16 0.00271 -0.01879 0.01327
Br17 0.00453 -0.00263 0.00429
Br18 -0.03076 0.01163 -0.00573
Br19 0.00237 -0.01779 0.01713
Br20 -0.00108 0.00541 0.00114
Br21 -0.03574 -0.00779 0.03139
Br22 0.02129 0.02736 -0.01363
Br23 0.00150 -0.00696 -0.00213
Br24 0.02874 -0.01384 0.00687
Sr1 -0.00156 0.00333 0.00941
Sr2 0.00015 0.00314 -0.00085
Cs1 0.00575 -0.01760 0.00800
Cs2 -0.00047 0.02127 -0.01124
Cs3 -0.00216 0.02076 -0.00836
Cs4 0.00266 -0.02187 0.00939
Cs5 -0.00093 -0.02148 0.01065
Cs6 -0.00346 0.01874 -0.00786
Cs7 0.00078 0.01736 -0.01105
Cs8 -0.00165 -0.01605 0.01104
Hg1 -0.00018 0.00260 -0.00372
Pb1 0.00684 0.00189 -0.01193
Pb2 -0.00696 -0.00460 -0.00198
Pb3 0.00717 0.00634 0.00206
```

A change of one cycle is a polarisation of one electron's charge times that vector over the volume. For the strain xz the phases change by 0.00551, -0.00101, 0.00052 over 4%. Multiplying by the unstrained vectors, dividing by 1468.44 Å³ and by the strain, and taking 1 e/Å² as 16.022 C/m² gives 0.012, -0.003, 0.002 C/m² along x, y and z. Here and below a 3×6 matrix has the polarisation along x, y and z as rows and the strains xx, yy, zz, yz, xz and xy as columns. With the atoms held, and averaged over the symmetry, the piezoelectric tensor e in C/m² is:

```
-0.011   0.000   0.010  -0.004   0.012  -0.008
-0.007   0.006   0.000   0.006  -0.003  -0.002
 0.004   0.000   0.001  -0.004   0.002  -0.001
```

Real atoms don't stay put. The strain's forces on them, Λ, shift them by Φ⁻¹Λ, where Φ is the force constants, and the Born charges turn those shifts into a polarisation. The shifts, in Å for a strain of 1, are the following for one atom of each site, along x, y and z:

| Site | xx | yy | zz | yz | xz | xy |
| --- | --- | --- | --- | --- | --- | --- |
| Mn1 | 0.02 -0.02 0.12 | -0.12 0.04 -0.01 | 0.02 -0.01 -0.07 | 0.04 0.00 0.13 | 0.15 -0.03 0.01 | -0.06 0.01 -0.06 |
| Mn2 | 0.36 -0.06 0.14 | 0.13 0.12 0.05 | -0.01 -0.07 -0.03 | -0.05 0.09 0.03 | -0.06 -0.05 -0.04 | 0.02 -0.01 0.02 |
| Br1 | 0.17 0.73 0.64 | -2.93 -3.92 1.87 | 0.64 0.52 0.27 | -1.07 0.38 2.77 | -0.14 0.46 -1.34 | 0.14 -1.69 -0.21 |
| Br2 | -1.20 0.02 0.92 | 2.94 -0.98 0.19 | -1.27 -0.88 0.55 | -0.93 -0.36 -1.53 | -0.20 -0.22 0.89 | 1.05 -1.15 1.54 |
| Br3 | 1.08 0.96 -0.17 | 5.52 -4.06 0.34 | -0.55 1.52 -0.12 | 1.93 -1.16 0.67 | -0.09 1.64 -0.08 | -0.28 0.04 0.73 |
| Br4 | -2.66 -1.63 1.47 | -0.31 0.79 1.73 | 0.17 -0.98 -0.15 | -0.22 -1.62 -1.10 | -0.78 0.18 1.34 | 0.63 2.03 0.34 |
| Br5 | -1.04 -2.13 3.18 | -4.40 -3.01 4.59 | 2.71 1.28 -2.56 | -0.88 -2.25 3.34 | -0.03 0.92 -1.15 | -2.19 0.47 -0.72 |
| Br6 | -1.43 -1.70 -2.54 | -1.03 -0.86 -0.33 | 2.52 -3.07 0.71 | -3.46 1.79 -1.65 | 0.03 -0.74 -0.64 | 0.99 -1.78 -0.54 |
| Br7 | -0.17 -0.84 -1.00 | 4.07 4.49 -2.06 | -0.81 -0.78 -0.19 | 1.25 -0.62 -3.21 | -0.56 -0.86 1.54 | 0.21 2.10 0.19 |
| Br8 | 2.69 -0.06 -0.24 | -0.04 -0.19 1.07 | 2.28 0.99 -0.99 | 1.33 -0.73 2.07 | 0.01 0.67 -0.74 | -1.34 1.31 -1.82 |
| Br9 | 6.84 0.19 4.91 | 2.54 4.46 3.67 | 0.78 -3.63 -0.69 | -1.53 4.47 0.58 | -0.10 -1.53 -0.72 | 0.27 -0.11 -0.09 |
| Br10 | 0.01 1.55 2.30 | -0.73 -0.84 0.79 | 1.55 2.17 -0.89 | -2.06 0.43 4.12 | 0.42 -0.30 -0.61 | 0.54 -1.12 -1.36 |
| Br11 | -2.87 0.20 0.24 | -0.39 0.17 -1.37 | -2.29 -0.84 0.68 | -1.35 0.46 -1.83 | 0.50 -0.71 0.90 | 1.24 -1.17 1.64 |
| Br12 | 1.65 1.75 2.91 | 0.81 1.10 0.55 | -2.52 3.12 -0.84 | 3.67 -1.95 1.86 | 0.14 0.73 0.50 | -1.07 1.88 0.59 |
| Br13 | 6.30 4.17 -5.40 | 1.34 0.20 -2.16 | 0.20 1.32 0.28 | -1.20 0.80 2.16 | 0.37 -0.23 -0.68 | -0.22 -1.41 -0.54 |
| Br14 | 1.46 1.92 -2.94 | 4.76 3.19 -4.64 | -2.82 -1.55 2.79 | 1.04 2.35 -3.28 | -0.31 -1.02 1.24 | 2.35 -0.40 0.57 |
| Br15 | -6.46 -0.60 -5.10 | -2.44 -4.46 -3.80 | -0.71 3.33 0.90 | 1.53 -4.35 -0.60 | 0.03 1.45 0.88 | -0.26 0.14 -0.04 |
| Br16 | 0.11 -1.33 -2.08 | 0.37 0.14 -1.10 | -1.56 -2.06 0.85 | 2.29 -0.56 -4.21 | 0.03 0.60 0.54 | -0.80 0.97 1.44 |
| Br17 | 1.15 0.25 -1.30 | -2.58 0.73 0.15 | 1.21 0.94 -0.56 | 1.12 0.33 1.57 | -0.20 0.28 -1.09 | -0.87 1.14 -1.51 |
| Br18 | 3.51 1.61 2.60 | -0.64 5.59 2.79 | -0.46 -2.44 -0.65 | 0.40 2.09 0.34 | -1.09 -0.86 -1.71 | 0.64 -0.74 0.40 |
| Br19 | -5.45 -3.82 5.19 | -1.03 0.15 2.40 | -0.16 -1.53 0.01 | 1.26 -0.52 -2.09 | -0.68 0.20 0.85 | 0.35 1.40 0.39 |
| Br20 | -1.20 -1.83 2.89 | -6.31 -2.45 3.50 | 2.17 1.18 -1.54 | -0.84 -3.12 4.77 | 0.90 1.22 -1.99 | -0.71 0.56 -0.96 |
| Br21 | -1.20 -0.50 -0.15 | -4.54 3.28 -0.28 | 0.63 -1.31 0.17 | -1.83 1.27 -0.64 | -0.11 -1.65 0.20 | 0.36 0.04 -0.78 |
| Br22 | 1.97 0.99 -1.40 | -0.65 -1.04 -1.19 | -0.02 1.12 0.04 | -0.22 1.51 1.34 | 0.88 -0.21 -1.50 | -0.68 -2.06 -0.25 |
| Br23 | 0.53 1.67 -2.63 | 5.89 2.68 -3.77 | -2.24 -1.01 1.47 | 0.44 3.23 -4.88 | -0.52 -0.98 1.78 | 0.49 -0.65 1.01 |
| Br24 | -3.74 -1.37 -2.74 | 0.18 -5.15 -3.01 | 0.54 2.42 0.58 | -0.56 -2.02 -0.64 | 1.13 1.00 1.62 | -0.50 0.61 -0.12 |
| Sr1 | 1.05 1.39 -2.20 | 1.14 1.53 -1.70 | 0.00 0.25 0.06 | 0.07 0.25 -0.18 | 0.19 0.02 0.40 | -0.19 0.06 -0.12 |
| Sr2 | -0.16 0.05 -0.15 | -0.20 0.09 -0.18 | 0.03 0.03 -0.01 | -0.07 0.09 -0.14 | 0.06 0.07 -0.01 | -0.04 -0.10 0.07 |
| Cs1 | 1.13 -0.67 1.48 | 1.79 -0.06 2.15 | -0.54 -0.56 -0.34 | -0.08 1.76 0.19 | -0.16 -0.08 -0.45 | -0.91 0.58 -0.42 |
| Cs2 | 1.20 -0.72 5.19 | 1.20 -2.81 3.77 | 0.87 -0.67 -1.71 | 0.11 0.06 2.49 | 0.39 0.47 0.31 | 0.68 -1.54 0.63 |
| Cs3 | -1.79 -2.04 -3.12 | -0.91 -2.07 -1.33 | 0.99 -0.04 0.40 | -0.28 0.28 -0.97 | -0.02 0.02 0.84 | -0.12 -0.75 0.48 |
| Cs4 | 2.25 2.30 3.44 | 1.09 2.60 1.56 | -1.29 -0.11 -0.37 | 0.52 -0.16 1.12 | -0.35 0.01 -0.80 | 0.34 0.69 -0.50 |
| Cs5 | -1.53 1.06 -5.51 | -1.42 1.66 -3.72 | -0.89 0.81 1.58 | -0.11 -0.06 -2.47 | 0.14 -0.17 -0.43 | -0.88 1.28 -0.58 |
| Cs6 | -1.55 0.12 -1.38 | -2.20 -0.05 -1.86 | 0.63 0.68 0.56 | -0.11 -1.98 0.03 | 0.33 0.09 0.35 | 0.61 -0.45 0.35 |
| Cs7 | 0.26 1.03 2.16 | -0.31 3.55 1.49 | 0.04 1.77 -1.90 | 0.84 -0.51 1.95 | -1.10 -0.61 -0.11 | -0.08 0.18 0.41 |
| Cs8 | -0.30 -1.06 -2.43 | 0.51 -2.82 -2.23 | -0.15 -1.86 2.05 | -0.79 0.33 -2.32 | 0.71 0.15 0.46 | 0.34 0.00 -0.39 |
| Hg1 | -0.03 0.04 0.07 | 0.12 -0.24 0.24 | 0.08 0.15 -0.10 | -0.06 0.01 0.02 | 0.01 0.10 -0.14 | -0.03 -0.14 0.08 |
| Pb1 | -1.08 -1.63 2.52 | -1.17 -1.47 1.69 | 0.22 -0.26 -0.21 | -0.23 -0.01 0.10 | 0.10 -0.06 -0.31 | -0.10 -0.13 0.10 |
| Pb2 | -0.77 -0.37 1.68 | -0.14 0.31 1.20 | 0.87 0.37 -0.90 | -0.70 -0.54 1.26 | 0.47 -0.06 -0.08 | -0.07 0.29 -0.31 |
| Pb3 | 0.88 0.38 -1.58 | 0.09 -0.37 -1.03 | -0.87 -0.31 0.86 | 0.77 0.54 -1.19 | -0.47 0.10 -0.02 | 0.12 -0.38 0.31 |

They add this to e, in C/m²:

```
-0.009  -0.030  -0.004  -0.013   0.035  -0.026
-0.022  -0.003   0.012   0.012   0.000  -0.019
 0.038   0.014  -0.020   0.005  -0.004   0.006
```

So the whole tensor is:

```
-0.020  -0.030   0.006  -0.017   0.047  -0.034
-0.029   0.004   0.012   0.019  -0.003  -0.021
 0.042   0.014  -0.020   0.002  -0.002   0.005
```

Its largest entry has a size of 0.05 ± 0.01 C/m². None of the tests changes it in these digits.

The same shifts lower the elastic constants by ΛᵀΦ⁻¹Λ/V, from a mean of 41.7 GPa for C₁₁, C₂₂ and C₃₃ with the atoms held to 31.8. At zero field, in GPa, they are:

```
28.8  15.7  19.2  -1.3  -0.8   0.7
15.7  33.1  23.9   2.6   2.2  -1.0
19.2  23.9  33.4   3.3   1.0   0.3
-1.3   2.6   3.3   8.4   0.8   1.1
-0.8   2.2   1.0   0.8  11.1  -3.2
 0.7  -1.0   0.3   1.1  -3.2   8.0
```

The response to a stress is d = e C⁻¹, in pC/N:

```
-1.11  -2.52   2.78  -2.56   3.84  -2.75
-1.64  -0.24   1.35   2.16  -1.60  -3.51
 3.09   1.36  -3.49   1.52   0.10   0.45
```

Over all directions, the largest longitudinal coefficient, the charge on two faces for a force across them, is 4.4 ± 0.1 pC/N, along (-0.74, -0.65, 0.16). Worked out again, it changes by 0.02 with every frequency raised by 0.06%, as the tests moved the first frozen mode, with its noise added in quadrature; by 0.03 with the field's response from the other k-mesh. In quadrature those give 0.04. The strained cells' mesh, cutoff and step weren't tested, and aren't in these error bars. In Kelvin's form, which doubles the shear constants, the lowest eigenvalue of the elastic constants is 8.0 GPa.

The log of the vibrations tells of the spins and the U.

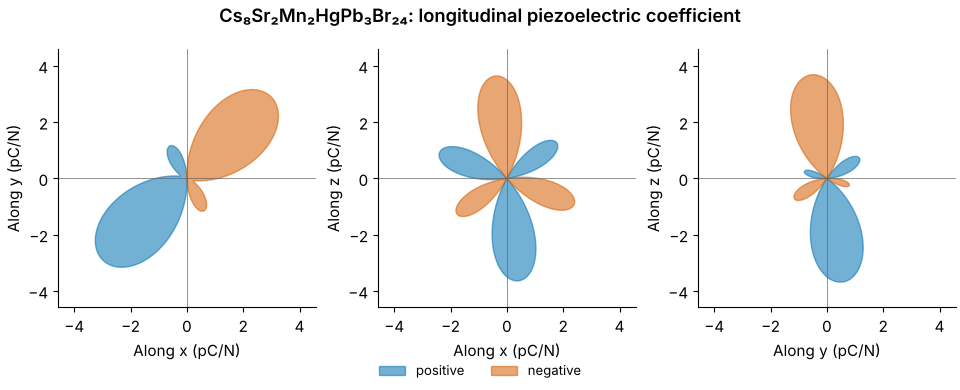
The longitudinal piezoelectric coefficient of ordering F2-60 (P1) in the three Cartesian planes. The distance from the centre is its size along that direction, and the colour its sign. A plane that looks empty has almost none.

#### Polarisation

The point group 1 is polar. A polarisation has a meaning only against a non-polar reference, and the nearest centrosymmetric arrangement that was found in this cell needs an atom to move by 3.86 Å, so none is given.

#### Second harmonics

The second-harmonic coefficients weren't calculated, since third-order perturbation theory was used only without spin.

These values belong to single orderings and aren't averaged. A disordered crystal that holds each ordering and its inverse equally has no net piezoelectricity, polarisation or second harmonic.

The error bars are numerical, and rounded up. They leave out the functional's own error, which is usually the larger, and all effects of temperature.

```
Our DFT code, r²SCAN+rVV10+U with spin, the stress and forces of a strained cell: 40 atoms (P1 at rest), 4×3×3 k-points, 500 eV, 50 s (median of 12 runs) on one NVIDIA GB200 GPU
Our DFT code, r²SCAN+rVV10+U with spin, the stress and forces of a strained cell: 40 atoms (P1 at rest), 4×2×2 k-points, 500 eV, 27 s (median of 12 runs) on one NVIDIA GB200 GPU
```

### Limits

All values are at 0 K, for a single domain.

## Infrared spectrum and reflectivity: polymorph F2 of Cs8Sr2Mn2HgPb3Br24

Polymorph F2 of Cs8Sr2Mn2HgPb3Br24 has several orderings, and each that is calculated stands for those nearest to it. At 300 K, ordering F2-1 (P-1) stands for 65%, ordering F2-6 (P1) stands for 18% and ordering F2-60 (P1) stands for 15% of the polymorph. Orderings that stand for the other 3% weren't taken further.

### Ordering F2-1 (P-1)

#### The lines

A vibration absorbs infrared light if it moves charge. Its dipole p is the sum over the atoms of the Born charge times the mass-weighted eigenvector over the root of the mass. The modes are from r²SCAN+rVV10 with a Hubbard U of 2.55 eV on Mn and the Born charges from HSE06, both in our DFT code. A line's strength, averaged over directions, is 974.88 |p|² in km/mol of cells, with p in e/√amu. For the strongest, at 127 cm⁻¹ (Au), that is 974.88 × 0.64844 = 632.2 km/mol, and the cell holds one formula unit.

The log of the vibrations tells of the spins and the U.

| cm⁻¹ | µm | Symmetry | Strength (km/mol per formula unit) | Share of all (%) | Share along x, y, z (%) | Kinetic energy and motion |
| --- | --- | --- | --- | --- | --- | --- |
| 24.1 | 415.7 | Au | 5.72 | 0.1 | 9 24 67 | Br 59%, Cs 29% |
| 24.7 | 404.9 | Au | 0.566 | 0.0 | 18 82 0 | Br 66%, Cs 28% |
| 25.2 | 396.4 | Au | 5.77 | 0.1 | 74 11 15 | Br 49%, Cs 25%, Pb 18% |
| 25.9 | 386.7 | Au | 3.42 | 0.1 | 63 11 25 | Br 50%, Cs 28% |
| 28.7 | 348.6 | Au | 0.0165 | 0.0 | 92 0 8 | Br 63%, Cs 34% |
| 29.9 | 334.2 | Au | 0.0452 | 0.0 | 17 81 3 | Cs 53%, Br 47% |
| 30.2 | 331.4 | Au | 0.472 | 0.0 | 80 6 14 | Cs 49%, Br 45% |
| 31.4 | 318.4 | Au | 0.333 | 0.0 | 2 89 9 | Br 55%, Cs 38% |
| 33.0 | 303.1 | Au | 0.0335 | 0.0 | 2 41 57 | Br 57%, Cs 42% |
| 34.3 | 291.7 | Au | 5.93 | 0.1 | 0 34 65 | Cs 36%, Hg 25%, Pb 17% |
| 34.6 | 288.7 | Au | 5.97 | 0.1 | 96 2 3 | Cs 36%, Hg 20%, Pb 19% |
| 36.2 | 276.3 | Au | 5.29 | 0.1 | 0 66 34 | Br 37%, Pb 28%, Cs 27% |
| 37.3 | 268.4 | Au | 1.77 | 0.0 | 0 67 33 | Cs 38%, Br 35%, Pb 18% |
| 38.6 | 259.0 | Au | 1.78 | 0.0 | 80 5 16 | Cs 39%, Br 27% |
| 39.6 | 252.5 | Au | 5.87 | 0.1 | 68 11 21 | Cs 46%, Br 25% |
| 39.7 | 251.8 | Au | 21.3 | 0.4 | 25 25 50 | Cs 46%, Br 45% |
| 43.6 | 229.5 | Au | 133 | 2.6 | 96 1 3 | Br 74%, Cs 15% |
| 44.0 | 227.2 | Au | 38.9 | 0.8 | 80 6 13 | Br 67%, Cs 29% |
| 47.2 | 211.9 | Au | 125 | 2.5 | 0 35 65 | Br 63%, Cs 24% |
| 47.6 | 210.1 | Au | 43.2 | 0.9 | 0 25 75 | Br 49%, Cs 45% |
| 48.2 | 207.6 | Au | 38.7 | 0.8 | 43 19 39 | Br 71%, Cs 18% |
| 49.2 | 203.4 | Au | 72.5 | 1.4 | 52 16 32 | Br 60%, Cs 22%, Hg 17% |
| 51.2 | 195.2 | Au | 31.6 | 0.6 | 96 1 3 | Br 64%, Cs 25% |
| 54.0 | 185.1 | Au | 72.5 | 1.4 | 23 25 52 | Br 55%, Cs 26% |
| 54.1 | 184.8 | Au | 92.6 | 1.8 | 72 10 18 | Br 56%, Cs 28% |
| 55.0 | 181.8 | Au | 3.81 | 0.1 | 0 48 52 | Br 41%, Cs 30%, Sr 15% |
| 55.5 | 180.3 | Au | 1.91 | 0.0 | 5 27 68 | Cs 47%, Br 43% |
| 58.2 | 171.9 | Au | 14.6 | 0.3 | 8 27 65 | Br 66%, Pb 19% |
| 59.0 | 169.6 | Au | 25.9 | 0.5 | 73 11 17 | Br 68% |
| 60.7 | 164.8 | Au | 4.07 | 0.1 | 60 7 33 | Br 92% |
| 60.7 | 164.7 | Au | 7.22 | 0.1 | 67 13 20 | Br 83% |
| 63.1 | 158.5 | Au | 135 | 2.7 | 2 31 67 | Br 65%, Pb 22% |
| 64.7 | 154.5 | Au | 116 | 2.3 | 0 69 31 | Br 70%, Cs 26% |
| 65.2 | 153.4 | Au | 9.37 | 0.2 | 2 76 22 | Br 57%, Cs 15% |
| 65.5 | 152.7 | Au | 120 | 2.4 | 97 2 1 | Br 49%, Pb 36% |
| 66.2 | 151.0 | Au | 3.99 | 0.1 | 2 64 34 | Br 55%, Cs 40% |
| 67.9 | 147.3 | Au | 30.2 | 0.6 | 0 65 34 | Br 37%, Hg 23%, Pb 19% |
| 73.1 | 136.8 | Au | 31.1 | 0.6 | 3 80 17 | Br 49%, Cs 31% |
| 73.2 | 136.6 | Au | 241 | 4.8 | 0 65 35 | Br 65%, Sr 17% |
| 75.3 | 132.8 | Au | 0.700 | 0.0 | 0 69 31 | Br 98% |
| 80.0 | 125.0 | Au | 4.24 | 0.1 | 5 27 68 | Br 90% |
| 80.7 | 123.8 | Au | 25.3 | 0.5 | 0 67 33 | Br 85% |
| 89.6 | 111.6 | Au | 0.459 | 0.0 | 17 32 51 | Br 54%, Sr 35% |
| 96.0 | 104.2 | Au | 18.2 | 0.4 | 0 66 34 | Pb 75% |
| 98.9 | 101.1 | Au | 78.7 | 1.6 | 100 0 0 | Br 87% |
| 100.3 | 99.7 | Au | 1.13 | 0.0 | 0 62 37 | Br 59%, Sr 37% |
| 107.5 | 93.1 | Au | 3.10 | 0.1 | 1 59 41 | Br 70%, Sr 28% |
| 108.0 | 92.6 | Au | 153 | 3.0 | 25 25 50 | Br 43%, Pb 43% |
| 108.1 | 92.5 | Au | 148 | 3.0 | 73 9 18 | Pb 43%, Br 43% |
| 118.4 | 84.5 | Au | 45.8 | 0.9 | 78 7 15 | Br 64%, Mn 16% |
| 118.7 | 84.3 | Au | 52.7 | 1.0 | 78 7 15 | Br 64%, Mn 15% |
| 123.4 | 81.0 | Au | 89.0 | 1.8 | 0 32 68 | Br 62%, Sr 30% |
| 126.8 | 78.9 | Au | 632 | 12.6 | 0 67 33 | Br 79% |
| 142.3 | 70.3 | Au | 78.9 | 1.6 | 0 67 33 | Sr 55%, Br 26%, Mn 18% |
| 156.5 | 63.9 | Au | 324 | 6.4 | 12 29 58 | Mn 60%, Br 31%; stretches Mn–Br |
| 156.6 | 63.8 | Au | 533 | 10.6 | 28 24 48 | Sr 59%, Br 37% |
| 156.9 | 63.8 | Au | 417 | 8.3 | 59 14 28 | Sr 62%, Br 37% |
| 158.8 | 63.0 | Au | 422 | 8.4 | 97 1 2 | Mn 70%, Br 28%; stretches Mn–Br |
| 160.6 | 62.3 | Au | 387 | 7.7 | 0 67 33 | Mn 59%, Br 41%; stretches Mn–Br |
| 167.1 | 59.8 | Au | 0.0172 | 0.0 | 46 15 39 | Br 51%, Sr 49% |
| 173.6 | 57.6 | Au | 6.87 | 0.1 | 2 30 68 | Br 78% |
| 177.1 | 56.5 | Au | 116 | 2.3 | 0 67 33 | Br 58%, Sr 31% |
| 194.3 | 51.5 | Au | 35.3 | 0.7 | 0 68 32 | Br 67%, Hg 19%; stretches Hg–Br |

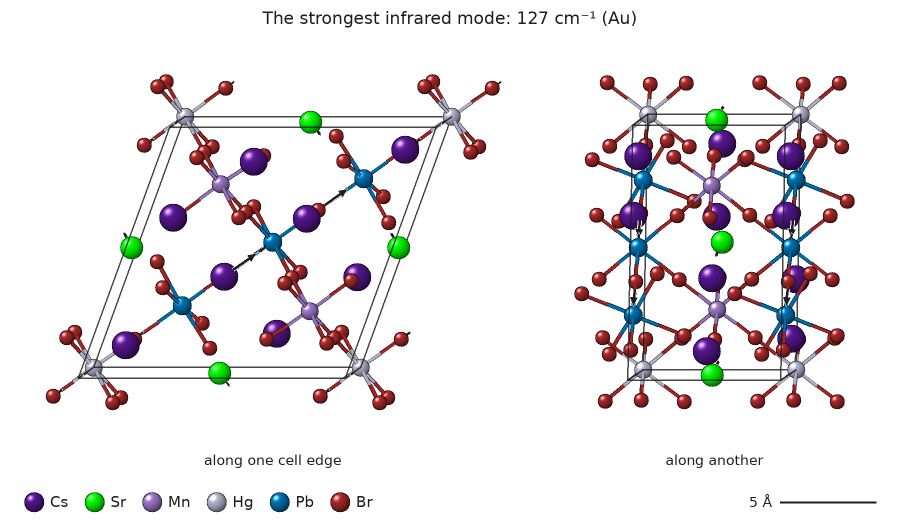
The strongest infrared mode of ordering F2-1 (P-1), at 127 cm⁻¹ (Au). Its kinetic energy and motion: Br 79%. The arrows give the atoms' displacements, much enlarged and seen along two edges of the cell. Those under 15% of the largest are left out.

#### The spectrum

A line's oscillator tensor is S(αβ) = 4π(e²/4πε₀) p(α) p(β)/V, with e²/4πε₀ = 14.400 eV Å and V = 1465.99 Å³, times 521.47² to put it in cm⁻². With ε∞, from the permittivity's run, in the last row:

| cm⁻¹ | S xx | yy | zz | yz | xz | xy |
| --- | --- | --- | --- | --- | --- | --- |
| 24.1 | 17 | 47 | 132 | -79 | -48 | 29 |
| 24.7 | 4 | 16 | 0 | 1 | 0 | 7 |
| 25.2 | 146 | 23 | 30 | -26 | 66 | -57 |
| 25.9 | 75 | 13 | 30 | -20 | -47 | 31 |
| 28.7 | 1 | 0 | 0 | 0 | 0 | 0 |
| 29.9 | 0 | 1 | 0 | 0 | 0 | 1 |
| 30.2 | 13 | 1 | 2 | -1 | 5 | -3 |
| 31.4 | 0 | 10 | 1 | 3 | 0 | -1 |
| 33.0 | 0 | 0 | 1 | 1 | 0 | 0 |
| 34.3 | 1 | 70 | 133 | -97 | 8 | -6 |
| 34.6 | 197 | 3 | 6 | -4 | -34 | 25 |
| 36.2 | 0 | 120 | 62 | 86 | -5 | -7 |
| 37.3 | 0 | 41 | 20 | 29 | 0 | 0 |
| 38.6 | 49 | 3 | 10 | -5 | 22 | -12 |
| 39.6 | 138 | 22 | 43 | -31 | 77 | -55 |
| 39.7 | 186 | 183 | 365 | -258 | -260 | 184 |
| 43.6 | 4368 | 67 | 138 | -96 | 776 | -542 |
| 44.0 | 1072 | 87 | 180 | -125 | -439 | 305 |
| 47.2 | 4 | 1522 | 2792 | -2061 | -103 | 76 |
| 47.6 | 1 | 375 | 1113 | -646 | -32 | 18 |
| 48.2 | 571 | 248 | 513 | -356 | 541 | -376 |
| 49.2 | 1301 | 390 | 807 | -561 | -1024 | 712 |
| 51.2 | 1045 | 16 | 28 | -21 | 172 | -128 |
| 54.0 | 583 | 611 | 1300 | -892 | -871 | 597 |
| 54.1 | 2281 | 320 | 586 | -433 | 1156 | -855 |
| 55.0 | 0 | 63 | 68 | 65 | 5 | 5 |
| 55.5 | 4 | 18 | 45 | 28 | -13 | -8 |
| 58.2 | 42 | 134 | 326 | -209 | -118 | 75 |
| 59.0 | 649 | 96 | 148 | -119 | 310 | -249 |
| 60.7 | 84 | 10 | 47 | -21 | -63 | 29 |
| 60.7 | 167 | 33 | 49 | -40 | -90 | 74 |
| 63.1 | 98 | 1444 | 3114 | -2121 | 553 | -376 |
| 64.7 | 8 | 2757 | 1235 | 1845 | -99 | -148 |
| 65.2 | 7 | 244 | 72 | 132 | 23 | 42 |
| 65.5 | 4013 | 72 | 60 | -66 | -491 | 536 |
| 66.2 | 2 | 88 | 47 | 65 | -10 | -14 |
| 67.9 | 1 | 680 | 357 | 493 | 22 | 31 |
| 73.1 | 29 | 857 | 185 | 398 | -73 | -158 |
| 73.2 | 9 | 5398 | 2897 | 3954 | 158 | 216 |
| 75.3 | 0 | 17 | 7 | 11 | 0 | 0 |
| 80.0 | 7 | 40 | 99 | -63 | 26 | -17 |
| 80.7 | 0 | 584 | 287 | 409 | 1 | 2 |
| 89.6 | 3 | 5 | 8 | -6 | -5 | 4 |
| 96.0 | 0 | 410 | 215 | 297 | -5 | -7 |
| 98.9 | 2708 | 0 | 0 | 0 | -8 | 8 |
| 100.3 | 0 | 24 | 15 | 19 | 1 | 2 |
| 107.5 | 1 | 63 | 43 | 52 | -5 | -6 |
| 108.0 | 1320 | 1328 | 2607 | -1861 | 1855 | -1324 |
| 108.1 | 3718 | 474 | 918 | -660 | -1847 | 1328 |
| 118.4 | 1235 | 104 | 236 | -157 | -540 | 359 |
| 118.7 | 1412 | 131 | 273 | -189 | 621 | -429 |
| 123.4 | 13 | 981 | 2072 | -1425 | -165 | 114 |
| 126.8 | 0 | 14643 | 7122 | 10212 | 4 | 6 |
| 142.3 | 0 | 1822 | 893 | 1276 | -12 | -17 |
| 156.5 | 1374 | 3281 | 6515 | -4624 | 2992 | -2123 |
| 156.6 | 5185 | 4317 | 8861 | -6185 | -6779 | 4731 |
| 156.9 | 8457 | 1944 | 3959 | -2774 | 5787 | -4054 |
| 158.8 | 14075 | 118 | 325 | -196 | -2138 | 1291 |
| 160.6 | 4 | 8898 | 4410 | 6264 | 135 | 192 |
| 167.1 | 0 | 0 | 0 | 0 | 0 | 0 |
| 173.6 | 4 | 71 | 162 | -107 | 25 | -17 |
| 177.1 | 0 | 2677 | 1309 | 1872 | 8 | 11 |
| 194.3 | 0 | 822 | 393 | 568 | -1 | -2 |
| ε∞ | 3.436 | 3.644 | 3.539 | 0.142 | 0.001 | 0.000 |

Each line is a damped oscillator, which adds S/(ω₀² − ω² − iγω) to ε∞. A harmonic calculation gives no γ, so for drawing and tabulating the curves it is set to 3 cm⁻¹ plus 2% of ω₀, which is a setting and not a result. The peaks' heights rest on that, and their areas don't. With the complex index N = √ε, the reflectivity at normal incidence is |(N − 1)/(N + 1)|² and the absorption coefficient is 4πω Im N, with ω in cm⁻¹. Where a line is strong enough for its longitudinal frequency to lie well above it compared with the damping, the real part of the permittivity along its polarisation is negative over much of the range between the two, so light of that polarisation is strongly reflected there (a reststrahlen band), with a peak reflectivity that depends on the assumed damping. The permittivity has off-diagonal entries, which mix the polarisations, so these curves from its diagonal are approximate.

| cm⁻¹ | ε xx (real, imaginary) | ε yy (real, imaginary) | ε zz (real, imaginary) | Reflectivity along x, y, z (%) | Mean absorption (cm⁻¹) |
| --- | --- | --- | --- | --- | --- |
| 4 | 12.62, 0.06 | 10.46, 0.03 | 11.53, 0.04 | 31.4 27.8 29.7 | 0.328 |
| 8 | 12.80, 0.12 | 10.55, 0.06 | 11.67, 0.10 | 31.7 28.0 29.9 | 1.38 |
| 12 | 13.13, 0.21 | 10.71, 0.11 | 11.92, 0.16 | 32.2 28.3 30.3 | 3.45 |
| 16 | 13.68, 0.34 | 10.98, 0.17 | 12.34, 0.27 | 33.0 28.8 31.0 | 7.44 |
| 20 | 14.60, 0.64 | 11.44, 0.34 | 13.09, 0.58 | 34.3 29.6 32.2 | 17.9 |
| 24 | 15.86, 2.35 | 11.72, 1.25 | 13.25, 2.37 | 36.2 30.2 32.9 | 80.5 |
| 28 | 14.85, 1.78 | 11.66, 0.71 | 13.00, 1.11 | 34.8 30.0 32.1 | 57.1 |
| 32 | 17.65, 2.13 | 12.83, 1.07 | 14.94, 1.51 | 38.1 31.9 34.8 | 80.1 |
| 36 | 20.20, 4.17 | 13.36, 2.41 | 16.06, 2.95 | 41.1 33.0 36.6 | 175 |
| 40 | 26.12, 10.72 | 13.78, 3.07 | 17.47, 5.51 | 47.4 33.9 39.1 | 350 |
| 44 | 9.43, 33.79 | 16.54, 5.03 | 22.16, 9.71 | 58.5 38.0 44.7 | 959 |
| 48 | 6.47, 16.63 | 9.74, 12.90 | 7.38, 26.07 | 46.0 40.9 54.4 | 1471 |
| 52 | 3.54, 16.00 | 9.49, 5.73 | 5.10, 10.73 | 46.7 30.7 37.7 | 1148 |
| 56 | -3.73, 11.01 | 9.23, 5.21 | 2.78, 8.82 | 52.1 29.6 35.3 | 1266 |
| 60 | 0.89, 7.58 | 13.80, 6.06 | 8.07, 8.32 | 35.3 35.8 33.5 | 996 |
| 64 | 4.79, 12.05 | 11.49, 16.75 | 1.16, 16.21 | 40.2 45.5 49.0 | 1842 |
| 68 | -6.52, 6.99 | 5.03, 10.15 | -0.47, 6.81 | 62.1 36.6 37.4 | 1857 |
| 72 | -2.19, 2.17 | 8.68, 17.17 | 3.22, 9.23 | 50.7 46.1 35.8 | 1729 |
| 76 | 0.26, 1.16 | -6.09, 8.66 | -2.96, 4.80 | 12.6 58.9 48.3 | 1797 |
| 80 | 1.92, 0.84 | -1.36, 4.02 | 0.00, 2.54 | 4.4 37.2 22.2 | 1037 |
| 84 | 3.23, 0.73 | 0.23, 1.83 | 1.26, 1.24 | 8.7 16.6 5.9 | 565 |
| 88 | 4.47, 0.80 | 2.32, 1.08 | 2.80, 0.83 | 13.3 6.5 7.4 | 288 |
| 92 | 5.92, 1.20 | 3.87, 1.02 | 4.03, 0.81 | 18.0 11.5 11.8 | 271 |
| 96 | 7.86, 3.09 | 4.66, 1.61 | 4.93, 1.19 | 24.6 15.0 15.2 | 473 |
| 100 | 4.31, 5.68 | 5.47, 1.16 | 6.00, 1.20 | 25.9 16.7 18.2 | 703 |
| 104 | 6.25, 4.01 | 7.03, 1.70 | 7.82, 2.42 | 23.4 21.3 23.8 | 659 |
| 108 | 3.64, 9.87 | 6.53, 4.13 | 5.67, 7.01 | 36.8 24.1 29.8 | 1774 |
| 112 | 0.56, 3.70 | 6.37, 2.06 | 3.83, 2.73 | 23.6 20.2 16.0 | 1092 |
| 116 | 3.21, 3.44 | 8.74, 2.22 | 6.28, 2.27 | 17.8 25.4 20.3 | 818 |
| 120 | 0.67, 3.91 | 11.58, 4.24 | 8.08, 3.82 | 24.0 31.7 26.0 | 1282 |
| 124 | 1.71, 1.40 | 14.27, 12.19 | 8.19, 8.59 | 6.8 41.7 34.0 | 1743 |
| 128 | 3.06, 0.86 | -3.56, 18.32 | -0.53, 9.85 | 8.4 56.3 43.1 | 3141 |
| 132 | 4.15, 0.76 | -3.67, 5.27 | 0.22, 3.12 | 12.1 51.9 22.9 | 2010 |
| 136 | 5.20, 0.83 | 0.17, 2.64 | 2.77, 1.80 | 15.6 21.2 10.5 | 1031 |
| 140 | 6.42, 1.06 | 2.72, 2.88 | 4.75, 2.04 | 19.2 15.2 16.1 | 853 |
| 144 | 8.03, 1.60 | 2.62, 3.14 | 5.65, 2.49 | 23.5 16.3 19.2 | 996 |
| 148 | 10.49, 2.92 | 4.76, 2.55 | 8.16, 3.07 | 29.0 17.4 25.2 | 956 |
| 152 | 14.52, 7.22 | 7.84, 4.66 | 12.01, 7.09 | 37.4 26.9 35.0 | 1722 |
| 156 | 12.66, 22.85 | 7.02, 12.85 | 7.54, 21.20 | 51.0 40.8 50.4 | 4759 |
| 160 | -10.54, 19.71 | -2.01, 13.55 | -7.50, 13.81 | 65.5 50.5 61.0 | 6880 |
| 164 | -9.55, 6.11 | -6.12, 5.81 | -7.32, 5.22 | 73.4 62.8 69.1 | 6035 |
| 168 | -5.86, 2.57 | -3.35, 2.45 | -4.29, 2.32 | 75.4 60.6 68.9 | 4611 |
| 172 | -3.70, 1.39 | -1.31, 1.87 | -2.32, 1.63 | 74.9 40.3 58.1 | 3530 |
| 176 | -2.36, 0.87 | -0.63, 2.84 | -1.46, 1.87 | 72.5 29.3 42.8 | 3152 |
| 180 | -1.45, 0.60 | -1.69, 1.81 | -1.54, 1.19 | 68.0 47.0 53.1 | 3010 |
| 184 | -0.79, 0.44 | -0.84, 0.85 | -0.79, 0.63 | 59.8 44.7 50.4 | 2219 |
| 188 | -0.29, 0.34 | -0.09, 0.61 | -0.18, 0.47 | 44.2 22.3 30.3 | 1402 |
| 192 | 0.11, 0.27 | 0.42, 0.76 | 0.27, 0.50 | 18.3 7.6 9.6 | 934 |
| 196 | 0.43, 0.22 | 0.26, 0.74 | 0.36, 0.46 | 4.7 10.6 7.2 | 831 |
| 200 | 0.69, 0.18 | 0.53, 0.36 | 0.62, 0.27 | 1.1 3.5 2.0 | 427 |
| 204 | 0.91, 0.15 | 0.85, 0.23 | 0.89, 0.19 | 0.2 0.6 0.3 | 260 |
| 208 | 1.10, 0.13 | 1.10, 0.18 | 1.11, 0.15 | 0.2 0.2 0.2 | 189 |
| 212 | 1.27, 0.11 | 1.30, 0.14 | 1.29, 0.13 | 0.4 0.5 0.5 | 149 |
| 216 | 1.41, 0.10 | 1.47, 0.12 | 1.45, 0.11 | 0.8 1.0 0.9 | 122 |
| 220 | 1.54, 0.09 | 1.62, 0.10 | 1.58, 0.09 | 1.2 1.5 1.3 | 104 |
| 224 | 1.65, 0.08 | 1.75, 0.09 | 1.70, 0.08 | 1.6 1.9 1.8 | 89.7 |
| 228 | 1.76, 0.07 | 1.86, 0.08 | 1.81, 0.07 | 2.0 2.4 2.2 | 78.8 |
| 232 | 1.85, 0.06 | 1.96, 0.07 | 1.91, 0.07 | 2.3 2.8 2.6 | 70.1 |
| 236 | 1.93, 0.06 | 2.05, 0.06 | 1.99, 0.06 | 2.7 3.2 2.9 | 62.9 |

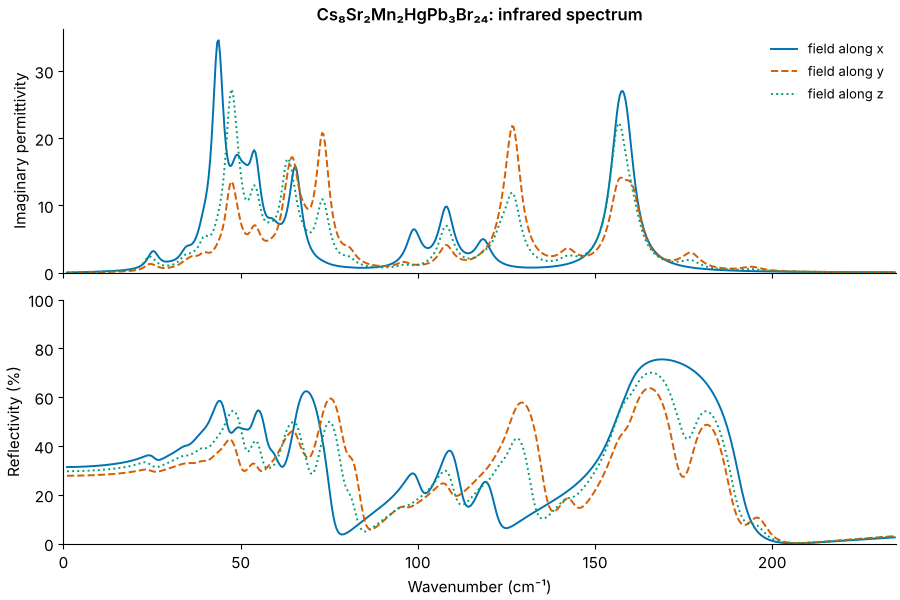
The imaginary permittivity (top) and the reflectivity at normal incidence (bottom) of ordering F2-1 (P-1), for light polarised along each Cartesian axis. Each line has an assumed width of 3 cm⁻¹ plus 2% of its frequency.

Without damping, the widest bands of negative permittivity are 159–191 cm⁻¹ along x; 161–173 cm⁻¹ along y; 161–175 cm⁻¹ along z.

#### Error bars

The whole strength is 5030 ± 14 km/mol per formula unit. Worked out again, it changes by 13.1 with the field's response from the other k-mesh.

The error bars are numerical, and rounded up. They leave out the functional's own error, which is usually the larger, and all effects of temperature.

### Ordering F2-6 (P1)

#### The lines

A vibration absorbs infrared light if it moves charge. Its dipole p is the sum over the atoms of the Born charge times the mass-weighted eigenvector over the root of the mass. The modes are from r²SCAN+rVV10 with a Hubbard U of 2.55 eV on Mn and the Born charges from HSE06, both in our DFT code. A line's strength, averaged over directions, is 974.88 |p|² in km/mol of cells, with p in e/√amu. For the strongest, at 145 cm⁻¹ (A), that is 974.88 × 0.47752 = 465.5 km/mol, and the cell holds one formula unit.

The log of the vibrations tells of the spins and the U.

| cm⁻¹ | µm | Symmetry | Strength (km/mol per formula unit) | Share of all (%) | Share along x, y, z (%) | Kinetic energy and motion |
| --- | --- | --- | --- | --- | --- | --- |
| 7.8 | 1279.5 | A | 0.205 | 0.0 | 6 14 80 | Br 61%, Cs 31% |
| 16.2 | 619.2 | A | 0.0864 | 0.0 | 52 36 12 | Br 64%, Cs 30% |
| 17.6 | 568.2 | A | 0.154 | 0.0 | 48 47 5 | Br 68%, Cs 29% |
| 18.3 | 545.3 | A | 0.202 | 0.0 | 84 14 2 | Br 87% |
| 19.1 | 522.6 | A | 0.567 | 0.0 | 88 4 8 | Br 61%, Cs 33% |
| 21.6 | 462.3 | A | 0.400 | 0.0 | 2 24 74 | Br 66%, Cs 28% |
| 22.1 | 451.8 | A | 1.23 | 0.0 | 12 36 52 | Br 59%, Cs 34% |
| 22.7 | 440.2 | A | 0.562 | 0.0 | 23 24 53 | Br 49%, Cs 37% |
| 24.0 | 417.4 | A | 1.22 | 0.0 | 22 18 61 | Br 52%, Cs 37% |
| 25.0 | 400.5 | A | 0.421 | 0.0 | 10 4 85 | Cs 51%, Br 44% |
| 25.8 | 387.9 | A | 0.214 | 0.0 | 8 90 2 | Cs 57%, Br 41% |
| 27.0 | 369.9 | A | 0.0922 | 0.0 | 70 2 28 | Br 62%, Cs 36% |
| 29.4 | 340.4 | A | 1.68 | 0.0 | 0 49 51 | Cs 55%, Br 43% |
| 29.9 | 334.0 | A | 0.0544 | 0.0 | 31 5 63 | Cs 61%, Br 37% |
| 31.0 | 322.3 | A | 0.263 | 0.0 | 15 2 83 | Cs 52%, Br 45% |
| 33.2 | 301.1 | A | 0.642 | 0.0 | 7 91 2 | Cs 51%, Br 44% |
| 34.4 | 290.4 | A | 0.258 | 0.0 | 0 15 84 | Cs 69%, Br 21% |
| 34.6 | 288.8 | A | 0.958 | 0.0 | 1 44 55 | Cs 59%, Br 29% |
| 35.1 | 285.0 | A | 3.19 | 0.1 | 48 6 46 | Br 55%, Cs 32% |
| 35.5 | 281.8 | A | 1.10 | 0.0 | 55 0 45 | Br 52%, Cs 37% |
| 36.0 | 277.9 | A | 1.06 | 0.0 | 11 13 76 | Cs 53%, Br 32% |
| 36.6 | 272.9 | A | 2.45 | 0.0 | 20 18 62 | Cs 34%, Br 32%, Pb 19% |
| 37.1 | 269.2 | A | 1.70 | 0.0 | 86 5 9 | Cs 43%, Br 42% |
| 37.8 | 264.5 | A | 11.3 | 0.2 | 41 43 16 | Br 55%, Cs 24% |
| 38.2 | 261.7 | A | 1.01 | 0.0 | 67 6 27 | Br 51%, Cs 35% |
| 39.2 | 254.8 | A | 18.2 | 0.4 | 20 35 45 | Br 43%, Cs 29% |
| 39.7 | 251.8 | A | 4.53 | 0.1 | 2 72 25 | Cs 48%, Br 31% |
| 40.6 | 246.1 | A | 0.0681 | 0.0 | 16 72 12 | Cs 82%, Br 18% |
| 41.5 | 240.9 | A | 11.4 | 0.2 | 86 11 4 | Cs 47%, Br 36% |
| 41.9 | 238.8 | A | 6.16 | 0.1 | 46 21 33 | Cs 44%, Br 38% |
| 42.0 | 238.0 | A | 0.687 | 0.0 | 48 43 8 | Br 65%, Cs 28% |
| 42.5 | 235.5 | A | 6.20 | 0.1 | 14 63 23 | Cs 51%, Br 34% |
| 44.0 | 227.1 | A | 29.8 | 0.6 | 13 79 8 | Cs 32%, Br 30%, Pb 28% |
| 45.8 | 218.5 | A | 0.945 | 0.0 | 72 1 28 | Br 76%, Cs 23% |
| 46.1 | 216.8 | A | 25.7 | 0.5 | 0 15 85 | Br 71%, Cs 17% |
| 47.7 | 209.7 | A | 9.74 | 0.2 | 3 0 97 | Br 66%, Cs 31% |
| 48.0 | 208.3 | A | 6.79 | 0.1 | 18 26 56 | Br 67%, Cs 29% |
| 48.3 | 207.2 | A | 14.9 | 0.3 | 3 14 83 | Br 70%, Cs 27% |
| 49.0 | 204.1 | A | 2.37 | 0.0 | 45 17 38 | Cs 56%, Br 42% |
| 49.5 | 202.1 | A | 6.04 | 0.1 | 94 0 6 | Br 73%, Cs 21% |
| 50.4 | 198.2 | A | 3.02 | 0.1 | 75 14 10 | Br 63%, Cs 34% |
| 50.8 | 196.9 | A | 45.7 | 0.9 | 70 14 16 | Br 70%, Cs 24% |
| 51.4 | 194.4 | A | 3.76 | 0.1 | 13 79 8 | Cs 49%, Br 47% |
| 52.0 | 192.3 | A | 48.7 | 0.9 | 1 25 74 | Br 76%, Cs 18% |
| 52.5 | 190.5 | A | 93.8 | 1.8 | 93 6 1 | Br 75%, Cs 18% |
| 53.4 | 187.2 | A | 2.88 | 0.1 | 41 7 52 | Br 72%, Cs 25% |
| 54.2 | 184.6 | A | 145 | 2.8 | 92 8 0 | Br 75% |
| 54.5 | 183.4 | A | 4.36 | 0.1 | 62 13 25 | Br 74%, Cs 20% |
| 55.8 | 179.2 | A | 242 | 4.7 | 0 67 33 | Br 66%, Cs 21% |
| 56.2 | 177.9 | A | 62.6 | 1.2 | 7 57 36 | Br 57%, Cs 37% |
| 57.8 | 173.0 | A | 92.7 | 1.8 | 38 23 39 | Br 82% |
| 58.9 | 169.8 | A | 84.7 | 1.6 | 74 3 23 | Br 76% |
| 60.1 | 166.5 | A | 7.13 | 0.1 | 17 15 68 | Br 70%, Cs 16% |
| 61.3 | 163.1 | A | 1.64 | 0.0 | 46 51 3 | Br 47%, Pb 38% |
| 61.8 | 161.7 | A | 25.1 | 0.5 | 85 15 0 | Br 69%, Cs 15% |
| 62.4 | 160.2 | A | 16.3 | 0.3 | 11 9 81 | Br 70% |
| 63.1 | 158.4 | A | 9.73 | 0.2 | 26 16 58 | Br 82% |
| 64.6 | 154.8 | A | 51.9 | 1.0 | 1 53 47 | Br 59%, Pb 26% |
| 64.9 | 154.1 | A | 12.8 | 0.2 | 39 6 55 | Br 73% |
| 65.6 | 152.6 | A | 9.20 | 0.2 | 2 62 36 | Br 74%, Cs 19% |
| 65.9 | 151.7 | A | 63.2 | 1.2 | 24 67 9 | Br 47%, Pb 27%, Cs 17% |
| 66.5 | 150.5 | A | 19.9 | 0.4 | 35 54 11 | Br 55%, Pb 33% |
| 66.8 | 149.6 | A | 50.9 | 1.0 | 19 13 68 | Br 66%, Cs 24% |
| 67.1 | 149.0 | A | 27.2 | 0.5 | 3 39 57 | Br 71% |
| 67.3 | 148.5 | A | 98.8 | 1.9 | 0 30 70 | Br 66%, Cs 27% |
| 68.0 | 147.2 | A | 68.3 | 1.3 | 28 37 35 | Br 65%, Cs 17% |
| 69.2 | 144.6 | A | 13.0 | 0.3 | 1 73 26 | Br 72%, Cs 16% |
| 70.5 | 141.8 | A | 4.08 | 0.1 | 54 7 39 | Br 54%, Cs 28% |
| 71.5 | 139.9 | A | 13.3 | 0.3 | 3 62 35 | Br 51%, Cs 35% |
| 73.0 | 137.1 | A | 99.8 | 1.9 | 1 45 53 | Br 58%, Cs 30% |
| 73.5 | 136.1 | A | 2.35 | 0.0 | 29 0 70 | Br 78% |
| 74.5 | 134.2 | A | 1.23 | 0.0 | 36 2 62 | Br 64%, Cs 25% |
| 75.0 | 133.3 | A | 0.901 | 0.0 | 30 18 52 | Br 81% |
| 75.4 | 132.6 | A | 4.19 | 0.1 | 24 18 58 | Br 81% |
| 77.1 | 129.7 | A | 1.36 | 0.0 | 1 97 1 | Br 89% |
| 78.7 | 127.1 | A | 0.768 | 0.0 | 100 0 0 | Br 85% |
| 78.9 | 126.7 | A | 34.1 | 0.7 | 2 92 6 | Br 49%, Hg 23% |
| 79.5 | 125.9 | A | 22.4 | 0.4 | 27 34 39 | Br 35%, Hg 35%, Pb 20% |
| 81.4 | 122.8 | A | 0.0387 | 0.0 | 20 80 1 | Br 90% |
| 82.5 | 121.2 | A | 10.6 | 0.2 | 20 51 29 | Br 79% |
| 84.2 | 118.8 | A | 4.43 | 0.1 | 12 68 20 | Hg 37%, Br 30%, Pb 21% |
| 85.7 | 116.7 | A | 14.5 | 0.3 | 0 64 36 | Br 72%, Pb 18% |
| 86.4 | 115.7 | A | 4.62 | 0.1 | 7 44 48 | Br 62%, Pb 29% |
| 88.5 | 112.9 | A | 4.34 | 0.1 | 29 68 3 | Br 70%, Pb 17% |
| 91.9 | 108.9 | A | 2.46 | 0.0 | 2 97 1 | Br 62%, Pb 22% |
| 94.7 | 105.6 | A | 18.6 | 0.4 | 0 88 12 | Br 62%, Sr 17% |
| 101.3 | 98.7 | A | 66.3 | 1.3 | 82 6 12 | Br 65%, Sr 17% |
| 104.8 | 95.5 | A | 33.3 | 0.6 | 0 52 48 | Br 39%, Sr 35% |
| 105.9 | 94.4 | A | 44.5 | 0.9 | 28 11 60 | Br 77% |
| 108.6 | 92.1 | A | 4.84 | 0.1 | 6 64 30 | Br 71%, Mn 17% |
| 110.4 | 90.6 | A | 21.2 | 0.4 | 71 13 16 | Br 76% |
| 121.3 | 82.5 | A | 51.7 | 1.0 | 78 17 5 | Br 59%, Mn 20%, Pb 19% |
| 121.7 | 82.2 | A | 40.5 | 0.8 | 8 54 39 | Br 88% |
| 121.8 | 82.1 | A | 66.3 | 1.3 | 97 0 3 | Br 60%, Mn 18% |
| 123.4 | 81.0 | A | 114 | 2.2 | 7 17 76 | Br 64%, Pb 18%, Mn 16% |
| 124.5 | 80.3 | A | 126 | 2.5 | 12 79 9 | Br 58%, Mn 21% |
| 124.7 | 80.2 | A | 24.4 | 0.5 | 0 76 24 | Br 90% |
| 130.7 | 76.5 | A | 31.7 | 0.6 | 80 0 20 | Br 91% |
| 137.4 | 72.8 | A | 287 | 5.6 | 66 9 25 | Br 78%; stretches Hg–Br |
| 138.5 | 72.2 | A | 77.4 | 1.5 | 42 30 28 | Br 51%, Sr 35% |
| 140.4 | 71.2 | A | 213 | 4.1 | 0 82 18 | Br 63%, Sr 31% |
| 145.0 | 69.0 | A | 466 | 9.0 | 40 33 26 | Br 60%, Mn 28%; stretches Hg–Br and Mn–Br |
| 146.3 | 68.3 | A | 164 | 3.2 | 4 18 78 | Mn 47%, Br 46%; stretches Mn–Br |
| 149.2 | 67.0 | A | 427 | 8.3 | 0 39 61 | Mn 49%, Br 28%, Sr 22%; stretches Mn–Br |
| 150.6 | 66.4 | A | 89.7 | 1.7 | 38 60 2 | Sr 51%, Br 27%, Mn 21% |
| 152.7 | 65.5 | A | 51.7 | 1.0 | 10 68 22 | Br 84% |
| 157.3 | 63.6 | A | 195 | 3.8 | 2 44 54 | Br 54%, Mn 24%, Sr 19%; stretches Mn–Br |
| 164.1 | 60.9 | A | 68.7 | 1.3 | 65 10 25 | Br 92% |
| 165.4 | 60.5 | A | 19.7 | 0.4 | 4 66 30 | Br 51%, Mn 32%, Sr 15%; stretches Mn–Br |
| 166.1 | 60.2 | A | 320 | 6.2 | 88 5 7 | Br 53%, Mn 30%, Sr 16%; stretches Mn–Br |
| 168.5 | 59.3 | A | 61.6 | 1.2 | 64 15 21 | Br 51%, Sr 38% |
| 171.2 | 58.4 | A | 10.8 | 0.2 | 22 67 11 | Br 93%; stretches Hg–Br |
| 172.4 | 58.0 | A | 153 | 3.0 | 65 19 16 | Mn 46%, Br 44%; stretches Mn–Br |
| 174.4 | 57.3 | A | 12.6 | 0.2 | 2 89 9 | Br 87% |
| 180.4 | 55.4 | A | 83.8 | 1.6 | 6 28 67 | Br 65%, Sr 29% |
| 188.8 | 53.0 | A | 15.8 | 0.3 | 74 3 23 | Br 51%, Mn 27%, Sr 21%; stretches Mn–Br |
| 195.4 | 51.2 | A | 83.1 | 1.6 | 6 18 76 | Br 52%, Mn 40%; stretches Mn–Br |

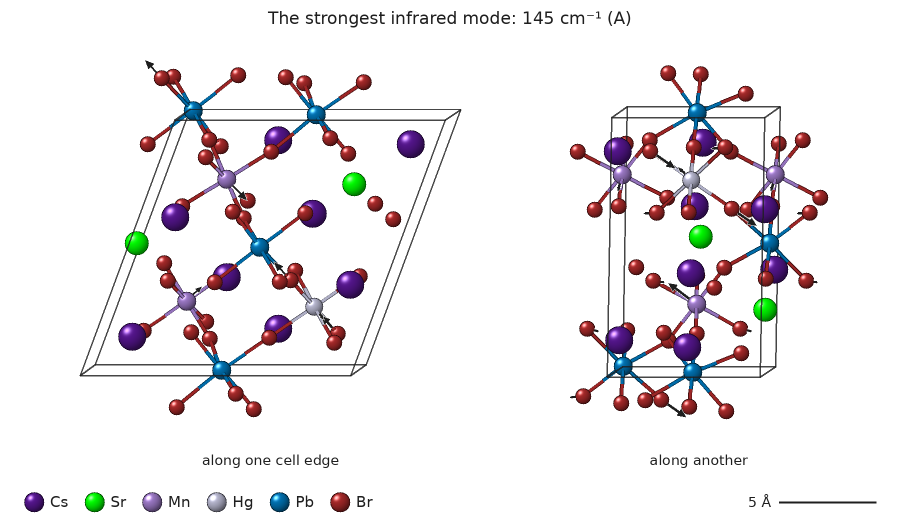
The strongest infrared mode of ordering F2-6 (P1), at 145 cm⁻¹ (A). Its kinetic energy and motion: Br 60%, Mn 28%; stretches Hg–Br and Mn–Br. The arrows give the atoms' displacements, much enlarged and seen along two edges of the cell. Those under 15% of the largest are left out.

#### The spectrum

A line's oscillator tensor is S(αβ) = 4π(e²/4πε₀) p(α) p(β)/V, with e²/4πε₀ = 14.400 eV Å and V = 1468.44 Å³, times 521.47² to put it in cm⁻². With ε∞, from the permittivity's run, in the last row:

| cm⁻¹ | S xx | yy | zz | yz | xz | xy |
| --- | --- | --- | --- | --- | --- | --- |
| 7.8 | 0 | 1 | 6 | 2 | -1 | -1 |
| 16.2 | 2 | 1 | 0 | -1 | -1 | 1 |
| 17.6 | 3 | 2 | 0 | 1 | 1 | 3 |
| 18.3 | 6 | 1 | 0 | 0 | 1 | -2 |
| 19.1 | 17 | 1 | 2 | 1 | 5 | 4 |
| 21.6 | 0 | 3 | 10 | -6 | 2 | -1 |
| 22.1 | 5 | 15 | 22 | -18 | 11 | -9 |
| 22.7 | 4 | 5 | 10 | 7 | -7 | -5 |
| 24.0 | 9 | 7 | 25 | -14 | -15 | 8 |
| 25.0 | 1 | 1 | 12 | -3 | 4 | -1 |
| 25.8 | 1 | 7 | 0 | -1 | 0 | 2 |
| 27.0 | 2 | 0 | 1 | 0 | -1 | 0 |
| 29.4 | 0 | 28 | 29 | -29 | -2 | 2 |
| 29.9 | 1 | 0 | 1 | 0 | -1 | 0 |
| 31.0 | 1 | 0 | 8 | 1 | -3 | 0 |
| 33.2 | 2 | 20 | 1 | 3 | -1 | -6 |
| 34.4 | 0 | 1 | 7 | 3 | -1 | 0 |
| 34.6 | 0 | 14 | 18 | -16 | 2 | -2 |
| 35.1 | 52 | 7 | 50 | -19 | -51 | 19 |
| 35.5 | 21 | 0 | 17 | 0 | -19 | 1 |
| 36.0 | 4 | 5 | 28 | 11 | 11 | 4 |
| 36.6 | 17 | 15 | 52 | -28 | 30 | -16 |
| 37.1 | 50 | 3 | 5 | 4 | 16 | 12 |
| 37.8 | 160 | 168 | 62 | 102 | -100 | -164 |
| 38.2 | 23 | 2 | 9 | 4 | -15 | -7 |
| 39.2 | 126 | 218 | 283 | 248 | 189 | 166 |
| 39.7 | 4 | 112 | 40 | 67 | 12 | 21 |
| 40.6 | 0 | 2 | 0 | -1 | 0 | 1 |
| 41.5 | 334 | 41 | 15 | -25 | -71 | 117 |
| 41.9 | 97 | 44 | 71 | -56 | 83 | -65 |
| 42.0 | 11 | 10 | 2 | 4 | 5 | 11 |
| 42.5 | 31 | 134 | 49 | -81 | -39 | 64 |
| 44.0 | 134 | 811 | 78 | 252 | -103 | -330 |
| 45.8 | 23 | 0 | 9 | -1 | -15 | 2 |
| 46.1 | 4 | 133 | 748 | 315 | 52 | 22 |
| 47.7 | 9 | 0 | 326 | -9 | -53 | 1 |
| 48.0 | 42 | 61 | 131 | -89 | 74 | -51 |
| 48.3 | 16 | 70 | 428 | -172 | -82 | 33 |
| 49.0 | 37 | 14 | 31 | -21 | 34 | -23 |
| 49.5 | 195 | 0 | 13 | 0 | -50 | 0 |
| 50.4 | 78 | 15 | 11 | 13 | -29 | -34 |
| 50.8 | 1095 | 223 | 252 | -237 | -525 | 494 |
| 51.4 | 16 | 102 | 11 | -33 | 13 | -41 |
| 52.0 | 16 | 418 | 1240 | -720 | 141 | -82 |
| 52.5 | 2996 | 197 | 32 | -80 | -312 | 769 |
| 53.4 | 41 | 7 | 51 | 18 | 46 | 16 |
| 54.2 | 4596 | 385 | 8 | 57 | -198 | -1330 |
| 54.5 | 93 | 19 | 38 | 27 | -59 | -42 |
| 55.8 | 3 | 5594 | 2708 | -3892 | 88 | -126 |
| 56.2 | 142 | 1233 | 776 | -978 | -331 | 418 |
| 57.8 | 1196 | 746 | 1246 | 964 | -1221 | -944 |
| 58.9 | 2149 | 82 | 682 | -236 | 1211 | -419 |
| 60.1 | 43 | 37 | 166 | -78 | 84 | -40 |
| 61.3 | 26 | 29 | 2 | 7 | -7 | -27 |
| 61.8 | 735 | 125 | 1 | -11 | 27 | -303 |
| 62.4 | 59 | 50 | 452 | 151 | 164 | 54 |
| 63.1 | 88 | 52 | 194 | -101 | -131 | 68 |
| 64.6 | 13 | 939 | 833 | 884 | 105 | 112 |
| 64.9 | 170 | 25 | 243 | 78 | 203 | 66 |
| 65.6 | 6 | 196 | 114 | 149 | -27 | -35 |
| 65.9 | 516 | 1463 | 193 | 532 | 316 | 869 |
| 66.5 | 239 | 368 | 77 | 168 | 136 | 297 |
| 66.8 | 335 | 222 | 1192 | 515 | -631 | -273 |
| 67.1 | 30 | 367 | 537 | 444 | 127 | 105 |
| 67.3 | 12 | 1003 | 2381 | 1545 | -168 | -109 |
| 68.0 | 658 | 859 | 831 | 845 | 739 | 752 |
| 69.2 | 3 | 327 | 116 | -195 | -19 | 32 |
| 70.5 | 76 | 10 | 55 | 23 | 64 | 27 |
| 71.5 | 13 | 285 | 160 | 214 | 46 | 62 |
| 73.0 | 43 | 1557 | 1830 | 1688 | 279 | 257 |
| 73.5 | 24 | 0 | 57 | -5 | -37 | 3 |
| 74.5 | 15 | 1 | 26 | 5 | -20 | -4 |
| 75.0 | 9 | 6 | 16 | 9 | 12 | 7 |
| 75.4 | 35 | 26 | 83 | -46 | -54 | 30 |
| 77.1 | 0 | 46 | 1 | -6 | -1 | 5 |
| 78.7 | 26 | 0 | 0 | 0 | 1 | 0 |
| 78.9 | 28 | 1077 | 65 | 265 | -43 | -175 |
| 79.5 | 207 | 262 | 302 | 281 | 250 | 233 |
| 81.4 | 0 | 1 | 0 | 0 | 0 | -1 |
| 82.5 | 72 | 186 | 106 | 141 | -87 | -115 |
| 84.2 | 18 | 104 | 30 | -56 | -23 | 43 |
| 85.7 | 0 | 319 | 179 | 239 | -2 | -3 |
| 86.4 | 12 | 70 | 77 | 74 | 30 | 29 |
| 88.5 | 43 | 101 | 5 | 22 | -15 | -66 |
| 91.9 | 2 | 82 | 1 | 7 | 1 | 12 |
| 94.7 | 1 | 565 | 74 | 204 | 7 | 19 |
| 101.3 | 1870 | 143 | 266 | -195 | 705 | -517 |
| 104.8 | 1 | 598 | 548 | 572 | 17 | 17 |
| 105.9 | 436 | 174 | 921 | -400 | -634 | 275 |
| 108.6 | 10 | 106 | 50 | 73 | -23 | -33 |
| 110.4 | 517 | 98 | 114 | -106 | 243 | -226 |
| 121.3 | 1378 | 305 | 94 | 169 | -360 | -648 |
| 121.7 | 105 | 749 | 539 | -635 | 238 | -281 |
| 121.8 | 2211 | 0 | 66 | 3 | 382 | 20 |
| 123.4 | 284 | 644 | 2976 | -1385 | -919 | 428 |
| 124.5 | 510 | 3429 | 400 | 1172 | 452 | 1323 |
| 124.7 | 0 | 639 | 199 | 357 | -9 | -17 |
| 130.7 | 876 | 1 | 213 | 16 | 432 | 33 |
| 137.4 | 6468 | 897 | 2496 | -1497 | -4018 | 2409 |
| 138.5 | 1105 | 802 | 755 | -778 | -914 | 941 |
| 140.4 | 0 | 5988 | 1334 | 2827 | -25 | -52 |
| 145.0 | 6459 | 5304 | 4239 | -4741 | 5232 | -5853 |
| 146.3 | 225 | 1034 | 4390 | 2131 | -994 | -483 |
| 149.2 | 9 | 5741 | 8924 | 7157 | 283 | 227 |
| 150.6 | 1173 | 1846 | 65 | 345 | 275 | 1472 |
| 152.7 | 179 | 1206 | 392 | -688 | -265 | 465 |
| 157.3 | 155 | 2924 | 3626 | -3256 | -750 | 673 |
| 164.1 | 1528 | 238 | 595 | -376 | 953 | -603 |
| 165.4 | 24 | 449 | 204 | 302 | 70 | 103 |
| 166.1 | 9661 | 604 | 732 | -665 | 2660 | -2416 |
| 168.5 | 1361 | 316 | 440 | -373 | -774 | 656 |
| 171.2 | 84 | 248 | 40 | 100 | 58 | 144 |
| 172.4 | 3385 | 1006 | 852 | -926 | -1699 | 1846 |
| 174.4 | 10 | 385 | 38 | 121 | -19 | -61 |
| 180.4 | 163 | 801 | 1915 | -1238 | 559 | -362 |
| 188.8 | 403 | 16 | 123 | 44 | -223 | -80 |
| 195.4 | 165 | 518 | 2173 | -1061 | -599 | 293 |
| ε∞ | 3.552 | 3.518 | 3.549 | -0.032 | 0.009 | 0.001 |

Each line is a damped oscillator, which adds S/(ω₀² − ω² − iγω) to ε∞. A harmonic calculation gives no γ, so for drawing and tabulating the curves it is set to 3 cm⁻¹ plus 2% of ω₀, which is a setting and not a result. The peaks' heights rest on that, and their areas don't. With the complex index N = √ε, the reflectivity at normal incidence is |(N − 1)/(N + 1)|² and the absorption coefficient is 4πω Im N, with ω in cm⁻¹. Where a line is strong enough for its longitudinal frequency to lie well above it compared with the damping, the real part of the permittivity along its polarisation is negative over much of the range between the two, so light of that polarisation is strongly reflected there (a reststrahlen band), with a peak reflectivity that depends on the assumed damping. The permittivity has off-diagonal entries, which mix the polarisations, so these curves from its diagonal are approximate.

| cm⁻¹ | ε xx (real, imaginary) | ε yy (real, imaginary) | ε zz (real, imaginary) | Reflectivity along x, y, z (%) | Mean absorption (cm⁻¹) |
| --- | --- | --- | --- | --- | --- |
| 4 | 11.51, 0.04 | 11.65, 0.04 | 11.59, 0.07 | 29.7 29.9 29.8 | 0.393 |
| 8 | 11.62, 0.10 | 11.75, 0.12 | 11.56, 0.30 | 29.9 30.1 29.8 | 2.59 |
| 12 | 11.86, 0.16 | 11.95, 0.14 | 11.75, 0.17 | 30.2 30.4 30.1 | 3.39 |
| 16 | 12.24, 0.34 | 12.28, 0.26 | 12.13, 0.25 | 30.9 30.9 30.7 | 8.13 |
| 20 | 12.33, 0.59 | 12.70, 0.43 | 12.70, 0.57 | 31.0 31.6 31.6 | 18.8 |
| 24 | 12.82, 0.60 | 12.99, 0.65 | 12.62, 1.05 | 31.8 32.0 31.5 | 32.4 |
| 28 | 13.70, 0.63 | 13.84, 0.78 | 13.40, 0.86 | 33.1 33.3 32.6 | 36.1 |
| 32 | 15.16, 1.09 | 14.95, 1.15 | 14.51, 1.21 | 35.0 34.8 34.2 | 60.0 |
| 36 | 16.80, 2.95 | 16.80, 2.53 | 15.73, 2.88 | 37.4 37.3 36.2 | 155 |
| 40 | 17.06, 4.77 | 16.53, 5.12 | 15.50, 4.29 | 38.3 38.0 36.5 | 291 |
| 44 | 17.79, 5.05 | 15.92, 7.99 | 18.37, 5.63 | 39.2 39.2 40.0 | 408 |
| 48 | 24.89, 9.09 | 17.85, 6.05 | 16.26, 10.69 | 46.1 39.7 41.5 | 576 |
| 52 | 22.75, 30.44 | 23.03, 13.33 | 16.30, 13.73 | 55.9 47.0 44.0 | 1238 |
| 56 | -3.24, 23.40 | 8.02, 34.55 | 10.90, 22.52 | 58.8 59.3 50.9 | 2352 |
| 60 | -7.42, 15.64 | -0.83, 11.27 | 3.00, 12.45 | 60.9 45.8 42.1 | 2059 |
| 64 | -3.86, 8.23 | 7.37, 13.33 | 8.60, 14.22 | 51.4 41.4 42.5 | 1751 |
| 68 | -4.57, 7.06 | -3.40, 15.88 | -4.14, 19.71 | 54.5 54.6 57.8 | 2611 |
| 72 | -2.35, 2.65 | -2.28, 9.27 | -3.63, 10.12 | 49.3 46.9 51.4 | 2060 |
| 76 | 0.03, 1.64 | -1.86, 5.11 | -4.37, 4.59 | 18.1 41.3 57.4 | 1630 |
| 80 | 1.22, 1.58 | -1.63, 5.08 | -1.52, 2.81 | 8.3 39.9 39.3 | 1349 |
| 84 | 2.22, 0.99 | -0.09, 2.89 | 0.27, 1.85 | 5.9 24.4 16.2 | 859 |
| 88 | 3.31, 0.80 | 0.84, 1.99 | 1.26, 1.25 | 9.2 12.7 5.9 | 567 |
| 92 | 4.36, 0.77 | 2.38, 1.68 | 2.66, 0.87 | 12.8 9.2 7.0 | 372 |
| 96 | 5.64, 1.17 | 2.51, 1.79 | 3.75, 0.94 | 17.2 9.9 11.0 | 410 |
| 100 | 6.51, 3.52 | 3.75, 1.32 | 4.95, 1.44 | 22.8 11.7 15.6 | 554 |
| 104 | 4.06, 2.79 | 4.45, 2.07 | 5.33, 2.83 | 16.6 15.5 19.2 | 754 |
| 108 | 4.79, 2.00 | 4.30, 1.59 | 3.81, 2.22 | 16.2 14.0 14.3 | 621 |
| 112 | 5.38, 1.81 | 5.37, 1.24 | 4.95, 1.31 | 17.3 16.5 15.4 | 442 |
| 116 | 7.16, 1.96 | 7.02, 1.57 | 6.55, 1.46 | 21.9 21.2 19.9 | 457 |
| 120 | 8.51, 5.33 | 8.98, 3.81 | 8.35, 3.39 | 28.9 27.4 25.9 | 1041 |
| 124 | 3.99, 5.22 | 6.17, 8.32 | 5.05, 6.45 | 24.5 32.8 28.2 | 1993 |
| 128 | 5.64, 3.14 | 3.46, 3.86 | 4.81, 2.89 | 20.5 19.6 18.3 | 1179 |
| 132 | 7.39, 4.12 | 6.53, 2.87 | 7.19, 2.78 | 25.4 21.8 22.9 | 990 |
| 136 | 8.82, 8.98 | 9.75, 5.45 | 9.49, 5.52 | 35.0 30.6 30.4 | 1753 |
| 140 | 2.25, 8.24 | 7.89, 11.73 | 8.06, 7.71 | 34.5 39.0 32.5 | 2806 |
| 144 | 3.09, 9.35 | 4.47, 12.20 | 9.22, 12.04 | 36.1 40.6 39.7 | 3394 |
| 148 | -1.16, 5.93 | 0.23, 12.72 | 1.09, 16.18 | 38.5 45.9 49.1 | 4431 |
| 152 | 0.18, 3.60 | -4.72, 8.98 | -5.31, 8.98 | 25.2 54.4 56.3 | 4356 |
| 156 | 2.36, 2.59 | -3.46, 5.82 | -2.82, 6.29 | 13.6 50.2 46.9 | 3412 |
| 160 | 4.94, 3.64 | -3.63, 3.53 | -3.52, 4.01 | 20.5 56.3 53.7 | 3326 |
| 164 | 5.93, 9.24 | -1.86, 2.65 | -1.78, 3.01 | 34.6 43.7 41.7 | 3304 |
| 168 | -2.62, 10.01 | -1.51, 2.38 | -1.50, 2.51 | 48.5 40.4 39.8 | 3872 |
| 172 | -3.71, 6.17 | -1.19, 2.32 | -0.90, 2.07 | 51.2 36.3 32.8 | 3579 |
| 176 | -3.76, 2.77 | -1.20, 1.52 | -0.29, 1.59 | 61.6 41.5 23.3 | 3157 |
| 180 | -2.22, 1.40 | -0.72, 1.30 | -0.08, 2.20 | 60.1 33.4 21.7 | 2768 |
| 184 | -1.19, 0.89 | -0.52, 0.74 | -0.42, 1.26 | 52.7 37.0 26.7 | 2263 |
| 188 | -0.52, 0.82 | 0.04, 0.47 | 0.34, 0.91 | 35.1 18.6 9.7 | 1491 |
| 192 | -0.21, 0.59 | 0.48, 0.48 | 0.94, 1.21 | 28.0 4.9 6.5 | 1209 |
| 196 | 0.15, 0.45 | 0.53, 0.58 | 0.22, 1.82 | 13.8 4.8 16.6 | 1363 |
| 200 | 0.47, 0.29 | 0.67, 0.31 | 0.03, 0.77 | 4.2 1.8 16.7 | 837 |
| 204 | 0.76, 0.21 | 0.93, 0.20 | 0.48, 0.38 | 0.8 0.3 4.4 | 410 |
| 208 | 1.01, 0.17 | 1.14, 0.15 | 0.82, 0.25 | 0.2 0.2 0.7 | 250 |
| 212 | 1.21, 0.14 | 1.32, 0.12 | 1.08, 0.18 | 0.3 0.5 0.2 | 180 |
| 216 | 1.38, 0.12 | 1.47, 0.10 | 1.28, 0.14 | 0.7 1.0 0.5 | 141 |
| 220 | 1.53, 0.10 | 1.60, 0.09 | 1.45, 0.12 | 1.1 1.4 0.9 | 116 |
| 224 | 1.66, 0.09 | 1.71, 0.08 | 1.59, 0.10 | 1.6 1.8 1.4 | 98.0 |
| 228 | 1.77, 0.08 | 1.82, 0.07 | 1.71, 0.09 | 2.0 2.2 1.8 | 84.8 |
| 232 | 1.87, 0.07 | 1.91, 0.06 | 1.82, 0.08 | 2.4 2.6 2.2 | 74.6 |
| 236 | 1.96, 0.06 | 1.99, 0.06 | 1.92, 0.07 | 2.8 2.9 2.6 | 66.4 |

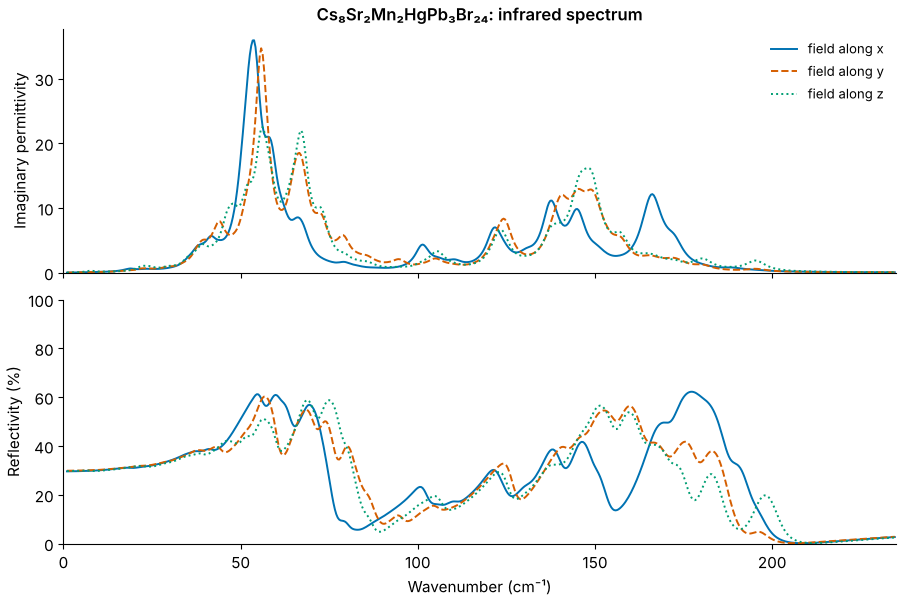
The imaginary permittivity (top) and the reflectivity at normal incidence (bottom) of ordering F2-6 (P1), for light polarised along each Cartesian axis. Each line has an assumed width of 3 cm⁻¹ plus 2% of its frequency.

Without damping, the widest bands of negative permittivity are 173–180 cm⁻¹ along x; 181–188 cm⁻¹ along y; 149–155 cm⁻¹ along z.

#### Error bars

The whole strength is 5147 ± 20 km/mol per formula unit. Worked out again, it changes by 19.4 with the field's response from the other k-mesh.

The error bars are numerical, and rounded up. They leave out the functional's own error, which is usually the larger, and all effects of temperature.

### Ordering F2-60 (P1)

#### The lines

A vibration absorbs infrared light if it moves charge. Its dipole p is the sum over the atoms of the Born charge times the mass-weighted eigenvector over the root of the mass. The modes are from r²SCAN+rVV10 with a Hubbard U of 2.91 eV on Mn and the Born charges from HSE06, both in our DFT code. A line's strength, averaged over directions, is 974.88 |p|² in km/mol of cells, with p in e/√amu. For the strongest, at 157 cm⁻¹ (A), that is 974.88 × 0.38349 = 373.9 km/mol, and the cell holds one formula unit.

The log of the vibrations tells of the spins and the U.

| cm⁻¹ | µm | Symmetry | Strength (km/mol per formula unit) | Share of all (%) | Share along x, y, z (%) | Kinetic energy and motion |
| --- | --- | --- | --- | --- | --- | --- |
| 12.4 | 803.4 | A | 0.350 | 0.0 | 1 20 79 | Br 59%, Cs 34% |
| 14.8 | 674.0 | A | 0.102 | 0.0 | 54 20 26 | Br 61%, Cs 30% |
| 16.7 | 599.7 | A | 0.528 | 0.0 | 14 34 53 | Br 58%, Cs 37% |
| 17.7 | 565.1 | A | 0.258 | 0.0 | 74 5 21 | Br 57%, Cs 38% |
| 21.1 | 473.7 | A | 0.189 | 0.0 | 24 13 63 | Br 52%, Cs 35% |
| 21.5 | 465.0 | A | 0.0953 | 0.0 | 65 13 22 | Br 83% |
| 21.8 | 457.9 | A | 1.28 | 0.0 | 13 23 63 | Br 49%, Cs 41% |
| 23.1 | 433.0 | A | 0.676 | 0.0 | 8 6 86 | Br 65%, Cs 29% |
| 23.8 | 420.4 | A | 0.373 | 0.0 | 12 46 41 | Br 69%, Cs 27% |
| 25.7 | 389.4 | A | 0.662 | 0.0 | 1 44 55 | Cs 59%, Br 39% |
| 26.0 | 384.2 | A | 1.80 | 0.0 | 0 14 86 | Br 46%, Cs 46% |
| 27.9 | 357.8 | A | 0.0421 | 0.0 | 29 20 51 | Br 50%, Cs 46% |
| 29.0 | 344.7 | A | 1.84 | 0.0 | 1 25 74 | Cs 55%, Br 42% |
| 30.9 | 323.8 | A | 0.526 | 0.0 | 2 47 51 | Cs 54%, Br 43% |
| 31.9 | 313.2 | A | 0.220 | 0.0 | 40 9 51 | Cs 58%, Br 38% |
| 33.5 | 298.5 | A | 0.192 | 0.0 | 10 67 23 | Br 46%, Cs 45% |
| 34.0 | 294.2 | A | 4.64 | 0.1 | 2 53 45 | Cs 60%, Br 27% |
| 34.6 | 288.7 | A | 0.0558 | 0.0 | 17 56 27 | Cs 61%, Br 30% |
| 35.0 | 285.8 | A | 29.3 | 0.6 | 2 45 53 | Cs 33%, Br 25%, Hg 21% |
| 36.3 | 275.3 | A | 5.60 | 0.1 | 12 77 11 | Cs 44%, Br 42% |
| 36.4 | 274.8 | A | 28.1 | 0.6 | 3 74 24 | Br 33%, Cs 26%, Pb 22% |
| 36.6 | 272.9 | A | 12.5 | 0.2 | 1 78 21 | Br 71%, Cs 20% |
| 37.2 | 268.5 | A | 7.29 | 0.1 | 87 11 2 | Cs 41%, Br 39% |
| 38.2 | 261.7 | A | 0.893 | 0.0 | 98 0 2 | Br 69%, Cs 25% |
| 38.6 | 258.9 | A | 1.05 | 0.0 | 31 15 54 | Br 42%, Cs 38% |
| 39.4 | 253.9 | A | 6.82 | 0.1 | 66 1 33 | Cs 43%, Br 39% |
| 40.4 | 247.5 | A | 2.38 | 0.0 | 81 0 19 | Cs 55%, Br 41% |
| 41.2 | 242.8 | A | 5.14 | 0.1 | 100 0 0 | Cs 55%, Br 21%, Pb 16% |
| 41.5 | 241.2 | A | 1.08 | 0.0 | 31 55 14 | Cs 66%, Br 25% |
| 42.1 | 237.5 | A | 3.45 | 0.1 | 2 73 25 | Cs 44%, Br 38% |
| 42.4 | 235.9 | A | 8.58 | 0.2 | 3 79 18 | Br 66%, Cs 23% |
| 42.9 | 233.0 | A | 3.25 | 0.1 | 0 11 89 | Cs 51%, Br 44% |
| 45.6 | 219.4 | A | 5.42 | 0.1 | 61 21 18 | Br 73%, Cs 23% |
| 46.4 | 215.7 | A | 6.15 | 0.1 | 0 41 59 | Br 69%, Cs 23% |
| 47.2 | 211.7 | A | 33.1 | 0.7 | 12 29 59 | Br 47%, Cs 23%, Pb 20% |
| 48.2 | 207.3 | A | 1.32 | 0.0 | 11 83 6 | Br 61%, Cs 34% |
| 48.7 | 205.5 | A | 11.6 | 0.2 | 1 0 99 | Br 69%, Cs 24% |
| 49.1 | 203.8 | A | 5.87 | 0.1 | 67 13 20 | Br 64%, Cs 32% |
| 49.7 | 201.3 | A | 53.1 | 1.1 | 41 30 28 | Br 72%, Cs 21% |
| 50.0 | 200.2 | A | 3.98 | 0.1 | 10 89 1 | Br 56%, Cs 40% |
| 50.7 | 197.4 | A | 12.0 | 0.2 | 28 70 1 | Br 77%, Cs 15% |
| 52.0 | 192.1 | A | 2.67 | 0.1 | 33 8 59 | Br 56%, Cs 41% |
| 53.2 | 187.9 | A | 29.0 | 0.6 | 73 3 24 | Br 62%, Cs 34% |
| 53.2 | 187.9 | A | 41.4 | 0.8 | 67 20 13 | Br 66%, Cs 27% |
| 53.9 | 185.4 | A | 25.3 | 0.5 | 55 6 39 | Br 74%, Cs 20% |
| 54.7 | 182.8 | A | 178 | 3.5 | 84 14 2 | Br 71%, Cs 15% |
| 54.8 | 182.5 | A | 63.9 | 1.3 | 58 9 34 | Br 72%, Cs 20% |
| 55.8 | 179.3 | A | 4.41 | 0.1 | 1 39 60 | Cs 47%, Br 41% |
| 56.3 | 177.8 | A | 19.4 | 0.4 | 49 38 12 | Br 70%, Cs 24% |
| 57.2 | 174.8 | A | 227 | 4.5 | 3 77 19 | Br 73% |
| 57.9 | 172.6 | A | 69.2 | 1.4 | 7 20 73 | Br 76% |
| 59.2 | 168.8 | A | 54.3 | 1.1 | 93 7 0 | Br 66%, Pb 17% |
| 59.6 | 167.8 | A | 49.1 | 1.0 | 24 11 65 | Br 63%, Pb 19%, Cs 17% |
| 60.4 | 165.7 | A | 29.0 | 0.6 | 23 1 75 | Br 50%, Pb 28%, Cs 20% |
| 62.0 | 161.3 | A | 51.4 | 1.0 | 46 48 6 | Br 69%, Cs 15% |
| 63.3 | 158.0 | A | 36.6 | 0.7 | 1 4 94 | Br 75% |
| 64.1 | 155.9 | A | 9.64 | 0.2 | 12 85 2 | Br 65%, Pb 18% |
| 64.4 | 155.3 | A | 14.1 | 0.3 | 27 55 18 | Br 64%, Cs 16%, Pb 15% |
| 65.8 | 151.9 | A | 31.7 | 0.6 | 30 22 48 | Br 79%, Cs 17% |
| 66.3 | 150.8 | A | 7.92 | 0.2 | 39 3 58 | Br 54%, Cs 28% |
| 66.8 | 149.7 | A | 23.3 | 0.5 | 10 90 0 | Br 59%, Pb 15% |
| 67.3 | 148.6 | A | 28.1 | 0.6 | 57 23 20 | Br 70%, Cs 17% |
| 67.9 | 147.4 | A | 71.3 | 1.4 | 41 48 11 | Br 58%, Cs 16% |
| 68.6 | 145.7 | A | 163 | 3.2 | 0 29 71 | Br 68%, Cs 28% |
| 69.3 | 144.3 | A | 31.2 | 0.6 | 5 10 85 | Br 71%, Cs 16% |
| 69.8 | 143.4 | A | 7.40 | 0.1 | 15 6 79 | Br 75% |
| 69.9 | 143.1 | A | 3.04 | 0.1 | 1 92 6 | Br 59%, Cs 29% |
| 71.9 | 139.2 | A | 12.2 | 0.2 | 11 68 21 | Br 58%, Cs 29% |
| 72.7 | 137.6 | A | 1.89 | 0.0 | 7 10 83 | Br 67%, Pb 22% |
| 74.2 | 134.7 | A | 54.2 | 1.1 | 4 47 48 | Br 66%, Cs 20% |
| 75.0 | 133.3 | A | 33.9 | 0.7 | 1 47 51 | Br 79%, Cs 16% |
| 76.1 | 131.3 | A | 16.3 | 0.3 | 0 51 49 | Br 66%, Cs 27% |
| 76.6 | 130.6 | A | 17.3 | 0.3 | 10 20 70 | Br 71% |
| 76.7 | 130.4 | A | 1.51 | 0.0 | 86 1 13 | Br 80%, Cs 15% |
| 77.7 | 128.6 | A | 25.2 | 0.5 | 0 100 0 | Br 57%, Cs 17% |
| 78.6 | 127.3 | A | 5.53 | 0.1 | 11 89 0 | Br 81% |
| 79.1 | 126.4 | A | 18.3 | 0.4 | 7 77 16 | Br 67% |
| 79.9 | 125.1 | A | 5.03 | 0.1 | 56 2 42 | Br 56%, Pb 18% |
| 81.8 | 122.3 | A | 8.28 | 0.2 | 49 19 32 | Br 71% |
| 84.3 | 118.7 | A | 10.6 | 0.2 | 97 2 1 | Br 59% |
| 85.0 | 117.7 | A | 13.2 | 0.3 | 84 14 2 | Br 70% |
| 85.8 | 116.5 | A | 3.96 | 0.1 | 73 18 9 | Br 78% |
| 86.2 | 116.0 | A | 1.13 | 0.0 | 6 90 4 | Br 79% |
| 89.2 | 112.1 | A | 2.32 | 0.0 | 40 5 56 | Br 69%, Pb 23% |
| 97.0 | 103.1 | A | 5.12 | 0.1 | 0 11 88 | Br 49%, Sr 26% |
| 101.1 | 98.9 | A | 44.5 | 0.9 | 11 43 46 | Br 53%, Sr 23%, Pb 16% |
| 101.2 | 98.8 | A | 75.3 | 1.5 | 89 0 10 | Br 61%, Sr 16%, Pb 16% |
| 102.8 | 97.3 | A | 9.48 | 0.2 | 5 40 55 | Br 84% |
| 105.2 | 95.1 | A | 32.9 | 0.7 | 0 44 56 | Br 59%, Sr 20% |
| 108.2 | 92.4 | A | 59.6 | 1.2 | 51 10 39 | Br 59%, Sr 20% |
| 110.8 | 90.3 | A | 253 | 5.0 | 0 72 28 | Br 87% |
| 112.1 | 89.2 | A | 91.2 | 1.8 | 34 1 65 | Br 71%, Pb 18% |
| 113.1 | 88.5 | A | 36.7 | 0.7 | 41 41 19 | Br 72% |
| 117.3 | 85.3 | A | 167 | 3.3 | 8 91 1 | Br 48%, Mn 36% |
| 117.7 | 84.9 | A | 113 | 2.2 | 29 24 47 | Br 51%, Mn 33% |
| 120.6 | 82.9 | A | 44.0 | 0.9 | 88 10 2 | Br 93% |
| 122.6 | 81.5 | A | 46.8 | 0.9 | 27 52 21 | Br 92% |
| 132.2 | 75.7 | A | 22.7 | 0.4 | 62 16 22 | Br 65%, Mn 17%; stretches Hg–Br |
| 135.1 | 74.0 | A | 0.407 | 0.0 | 6 94 0 | Br 95% |
| 138.2 | 72.4 | A | 79.0 | 1.6 | 53 18 28 | Br 44%, Sr 25%, Mn 19% |
| 141.2 | 70.8 | A | 33.1 | 0.7 | 25 9 66 | Br 60%, Mn 34%; stretches Mn–Br |
| 144.6 | 69.1 | A | 12.6 | 0.2 | 12 27 61 | Sr 39%, Br 34%, Mn 19% |
| 148.7 | 67.2 | A | 209 | 4.1 | 1 49 50 | Br 65%; stretches Hg–Br |
| 151.8 | 65.9 | A | 358 | 7.1 | 31 7 61 | Br 41%, Mn 38%, Sr 19%; stretches Mn–Br |
| 152.5 | 65.6 | A | 110 | 2.2 | 21 75 4 | Br 76% |
| 156.8 | 63.8 | A | 374 | 7.4 | 66 26 8 | Br 40%, Sr 39%, Mn 20% |
| 157.3 | 63.6 | A | 234 | 4.6 | 10 41 50 | Br 54%, Mn 30%; stretches Mn–Br |
| 159.4 | 62.8 | A | 176 | 3.5 | 59 0 41 | Br 58%, Sr 28% |
| 164.5 | 60.8 | A | 32.7 | 0.6 | 62 10 29 | Br 88% |
| 167.3 | 59.8 | A | 61.0 | 1.2 | 58 39 3 | Br 62%, Mn 20%, Sr 17%; stretches Mn–Br |
| 168.9 | 59.2 | A | 118 | 2.3 | 38 20 42 | Br 45%, Mn 34%, Sr 21%; stretches Mn–Br |
| 170.3 | 58.7 | A | 0.384 | 0.0 | 0 0 99 | Br 98% |
| 174.9 | 57.2 | A | 169 | 3.3 | 88 1 11 | Br 49%, Mn 41%; stretches Mn–Br |
| 182.3 | 54.9 | A | 136 | 2.7 | 6 87 7 | Br 62%, Sr 32% |
| 183.2 | 54.6 | A | 71.0 | 1.4 | 2 17 82 | Br 68%, Sr 28% |
| 190.4 | 52.5 | A | 16.1 | 0.3 | 74 26 0 | Br 51%, Mn 31%, Sr 16%; stretches Mn–Br |
| 196.2 | 51.0 | A | 91.5 | 1.8 | 7 12 81 | Br 49%, Mn 43%; stretches Mn–Br |

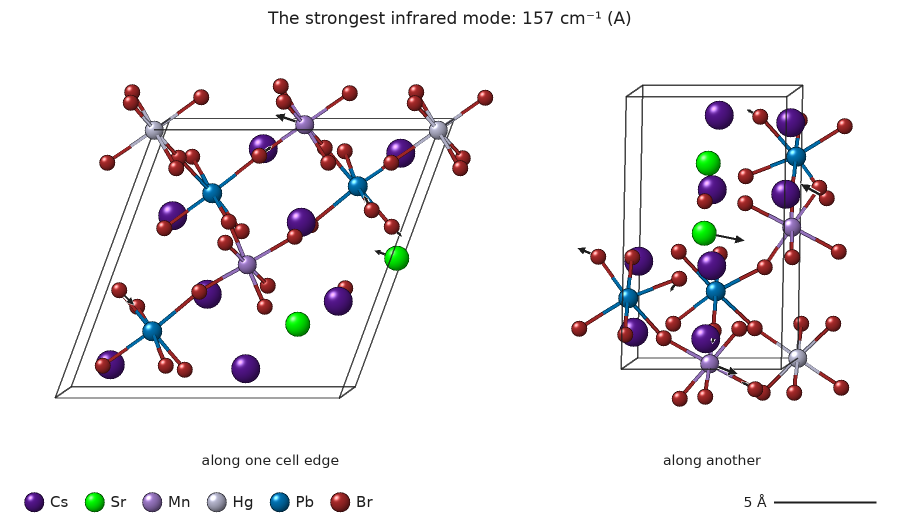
The strongest infrared mode of ordering F2-60 (P1), at 157 cm⁻¹ (A). Its kinetic energy and motion: Br 40%, Sr 39%, Mn 20%. The arrows give the atoms' displacements, much enlarged and seen along two edges of the cell. Those under 15% of the largest are left out.

#### The spectrum

A line's oscillator tensor is S(αβ) = 4π(e²/4πε₀) p(α) p(β)/V, with e²/4πε₀ = 14.400 eV Å and V = 1468.44 Å³, times 521.47² to put it in cm⁻². With ε∞, from the permittivity's run, in the last row:

| cm⁻¹ | S xx | yy | zz | yz | xz | xy |
| --- | --- | --- | --- | --- | --- | --- |
| 12.4 | 0 | 2 | 10 | -5 | -1 | 0 |
| 14.8 | 2 | 1 | 1 | -1 | -1 | 1 |
| 16.7 | 2 | 6 | 10 | 8 | 5 | 4 |
| 17.7 | 7 | 0 | 2 | -1 | 4 | -2 |
| 21.1 | 2 | 1 | 4 | 2 | -3 | -1 |
| 21.5 | 2 | 0 | 1 | 1 | -1 | -1 |
| 21.8 | 6 | 10 | 28 | -17 | -13 | 8 |
| 23.1 | 2 | 1 | 20 | -5 | -6 | 2 |
| 23.8 | 2 | 6 | 5 | -6 | 3 | -3 |
| 25.7 | 0 | 10 | 12 | -11 | 2 | -2 |
| 26.0 | 0 | 8 | 53 | -21 | 3 | -1 |
| 27.9 | 0 | 0 | 1 | 0 | 1 | 0 |
| 29.0 | 1 | 16 | 47 | -27 | -6 | 4 |
| 30.9 | 0 | 8 | 9 | 9 | -2 | -2 |
| 31.9 | 3 | 1 | 4 | -2 | -3 | 1 |
| 33.5 | 1 | 4 | 1 | -3 | -1 | 2 |
| 34.0 | 4 | 84 | 72 | 78 | 16 | 17 |
| 34.6 | 0 | 1 | 1 | 1 | 0 | -1 |
| 35.0 | 17 | 454 | 537 | 494 | -97 | -89 |
| 36.3 | 24 | 147 | 21 | 56 | -22 | -59 |
| 36.4 | 26 | 711 | 228 | 402 | 76 | 135 |
| 36.6 | 4 | 333 | 91 | 174 | 20 | 39 |
| 37.2 | 219 | 28 | 4 | 10 | -29 | -78 |
| 38.2 | 30 | 0 | 1 | 0 | -4 | -1 |
| 38.6 | 11 | 5 | 20 | -10 | -15 | 8 |
| 39.4 | 155 | 1 | 78 | 11 | 110 | 15 |
| 40.4 | 66 | 0 | 15 | 0 | -32 | 0 |
| 41.2 | 176 | 0 | 0 | 0 | -5 | 9 |
| 41.5 | 12 | 20 | 5 | 10 | -8 | -15 |
| 42.1 | 2 | 87 | 30 | 51 | 8 | 13 |
| 42.4 | 8 | 233 | 54 | -112 | 21 | -43 |
| 42.9 | 0 | 13 | 99 | -35 | -3 | 1 |
| 45.6 | 114 | 39 | 33 | -36 | 61 | -67 |
| 46.4 | 0 | 87 | 124 | -104 | 2 | -2 |
| 47.2 | 134 | 328 | 677 | 471 | -301 | -209 |
| 48.2 | 5 | 38 | 3 | -10 | 4 | -14 |
| 48.7 | 5 | 0 | 393 | 3 | -44 | 0 |
| 49.1 | 136 | 26 | 40 | 32 | -74 | -60 |
| 49.7 | 755 | 551 | 519 | -535 | -626 | 645 |
| 50.0 | 13 | 122 | 2 | -14 | -5 | 40 |
| 50.7 | 117 | 289 | 6 | 42 | 27 | 184 |
| 52.0 | 30 | 7 | 54 | 20 | -40 | -15 |
| 53.2 | 729 | 32 | 235 | 86 | -414 | -152 |
| 53.2 | 959 | 278 | 187 | -228 | -423 | 517 |
| 53.9 | 477 | 54 | 338 | 135 | -402 | -160 |
| 54.7 | 5155 | 875 | 101 | -298 | 723 | -2124 |
| 54.8 | 1264 | 192 | 741 | -377 | 968 | -492 |
| 55.8 | 1 | 59 | 91 | -73 | -10 | 8 |
| 56.3 | 328 | 255 | 83 | -145 | -165 | 289 |
| 57.2 | 271 | 6022 | 1508 | -3014 | -639 | 1277 |
| 57.9 | 155 | 484 | 1739 | 918 | -520 | -274 |
| 59.2 | 1743 | 124 | 1 | 9 | -32 | -465 |
| 59.6 | 410 | 179 | 1101 | -443 | 672 | -270 |
| 60.4 | 233 | 14 | 752 | -102 | 418 | -57 |
| 62.0 | 818 | 848 | 102 | 294 | -288 | -832 |
| 63.3 | 17 | 56 | 1184 | 257 | 143 | 31 |
| 64.1 | 40 | 283 | 8 | -47 | -18 | 107 |
| 64.4 | 130 | 269 | 85 | 151 | 105 | 187 |
| 65.8 | 326 | 235 | 528 | 352 | 415 | 277 |
| 66.3 | 107 | 9 | 157 | 37 | -129 | -31 |
| 66.8 | 80 | 719 | 4 | -52 | -17 | 239 |
| 67.3 | 547 | 225 | 195 | -210 | -327 | 351 |
| 67.9 | 999 | 1182 | 269 | 564 | 518 | 1087 |
| 68.6 | 1 | 1639 | 3965 | 2549 | 67 | 43 |
| 69.3 | 57 | 104 | 910 | 308 | -228 | -77 |
| 69.8 | 39 | 15 | 200 | 55 | 89 | 24 |
| 69.9 | 2 | 96 | 6 | 25 | -3 | -12 |
| 71.9 | 44 | 285 | 90 | -160 | -63 | 112 |
| 72.7 | 5 | 7 | 54 | -19 | 16 | -6 |
| 74.2 | 76 | 884 | 903 | 893 | 262 | 259 |
| 75.0 | 14 | 553 | 599 | 576 | 92 | 88 |
| 76.1 | 0 | 285 | 275 | 280 | -10 | -10 |
| 76.6 | 58 | 121 | 415 | 224 | 155 | 84 |
| 76.7 | 45 | 0 | 7 | -2 | 17 | -4 |
| 77.7 | 1 | 864 | 2 | -40 | 2 | -33 |
| 78.6 | 20 | 170 | 0 | -3 | 1 | -59 |
| 79.1 | 46 | 483 | 102 | 222 | -68 | -149 |
| 79.9 | 97 | 4 | 72 | -17 | 84 | -20 |
| 81.8 | 139 | 54 | 91 | 70 | 113 | 87 |
| 84.3 | 355 | 8 | 3 | 5 | 34 | 53 |
| 85.0 | 381 | 63 | 10 | -26 | -63 | 155 |
| 85.8 | 99 | 25 | 12 | -17 | 35 | -50 |
| 86.2 | 2 | 35 | 2 | -7 | -2 | 9 |
| 89.2 | 32 | 4 | 44 | 13 | 38 | 11 |
| 97.0 | 0 | 20 | 156 | 56 | 4 | 1 |
| 101.1 | 167 | 652 | 711 | -681 | 345 | -330 |
| 101.2 | 2309 | 12 | 267 | -57 | 786 | -168 |
| 102.8 | 15 | 131 | 180 | 154 | -52 | -44 |
| 105.2 | 4 | 494 | 633 | 559 | -52 | -46 |
| 108.2 | 1053 | 204 | 792 | -403 | -913 | 464 |
| 110.8 | 1 | 6262 | 2447 | 3915 | -43 | -68 |
| 112.1 | 1071 | 22 | 2041 | 211 | -1478 | -153 |
| 113.1 | 513 | 513 | 235 | -348 | -347 | 513 |
| 117.3 | 478 | 5202 | 54 | 532 | -161 | -1576 |
| 117.7 | 1116 | 927 | 1827 | 1302 | 1428 | 1017 |
| 120.6 | 1331 | 146 | 34 | -70 | 212 | -441 |
| 122.6 | 435 | 839 | 336 | 531 | 382 | 604 |
| 132.2 | 482 | 125 | 172 | -147 | -288 | 246 |
| 135.1 | 1 | 13 | 0 | 0 | 0 | 3 |
| 138.2 | 1444 | 501 | 770 | -621 | -1054 | 851 |
| 141.2 | 285 | 106 | 747 | 282 | -462 | -174 |
| 144.6 | 52 | 116 | 263 | -175 | -118 | 78 |
| 148.7 | 42 | 3520 | 3631 | -3575 | 393 | -386 |
| 151.8 | 3859 | 909 | 7530 | -2616 | -5390 | 1872 |
| 152.5 | 806 | 2835 | 147 | -645 | -344 | 1511 |
| 156.8 | 8497 | 3292 | 1062 | -1870 | 3004 | -5288 |
| 157.3 | 778 | 3267 | 4009 | 3619 | 1766 | 1594 |
| 159.4 | 3570 | 30 | 2461 | 273 | 2964 | 328 |
| 164.5 | 691 | 108 | 324 | -187 | 473 | -274 |
| 167.3 | 1226 | 813 | 59 | 220 | -270 | -998 |
| 168.9 | 1563 | 796 | 1706 | -1165 | 1633 | -1115 |
| 170.3 | 0 | 0 | 13 | -1 | 1 | 0 |
| 174.9 | 5109 | 37 | 662 | -157 | -1838 | 436 |
| 182.3 | 303 | 4057 | 310 | 1121 | 307 | 1109 |
| 183.2 | 40 | 408 | 1993 | -901 | 282 | -128 |
| 190.4 | 411 | 142 | 0 | 5 | -8 | -242 |
| 196.2 | 228 | 377 | 2538 | -978 | -761 | 293 |
| ε∞ | 3.472 | 3.525 | 3.508 | 0.049 | 0.010 | -0.004 |

Each line is a damped oscillator, which adds S/(ω₀² − ω² − iγω) to ε∞. A harmonic calculation gives no γ, so for drawing and tabulating the curves it is set to 3 cm⁻¹ plus 2% of ω₀, which is a setting and not a result. The peaks' heights rest on that, and their areas don't. With the complex index N = √ε, the reflectivity at normal incidence is |(N − 1)/(N + 1)|² and the absorption coefficient is 4πω Im N, with ω in cm⁻¹. Where a line is strong enough for its longitudinal frequency to lie well above it compared with the damping, the real part of the permittivity along its polarisation is negative over much of the range between the two, so light of that polarisation is strongly reflected there (a reststrahlen band), with a peak reflectivity that depends on the assumed damping. The permittivity has off-diagonal entries, which mix the polarisations, so these curves from its diagonal are approximate.

| cm⁻¹ | ε xx (real, imaginary) | ε yy (real, imaginary) | ε zz (real, imaginary) | Reflectivity along x, y, z (%) | Mean absorption (cm⁻¹) |
| --- | --- | --- | --- | --- | --- |
| 4 | 11.24, 0.04 | 12.55, 0.05 | 11.85, 0.05 | 29.2 31.3 30.2 | 0.347 |
| 8 | 11.35, 0.08 | 12.71, 0.11 | 12.03, 0.13 | 29.4 31.6 30.5 | 1.56 |
| 12 | 11.57, 0.15 | 12.98, 0.24 | 12.27, 0.41 | 29.8 32.0 30.9 | 5.75 |
| 16 | 11.84, 0.31 | 13.35, 0.38 | 12.54, 0.49 | 30.2 32.5 31.3 | 11.2 |
| 20 | 12.14, 0.37 | 13.93, 0.50 | 13.13, 0.71 | 30.7 33.4 32.2 | 18.4 |
| 24 | 12.59, 0.44 | 14.71, 0.84 | 13.41, 1.25 | 31.4 34.4 32.7 | 34.4 |
| 28 | 13.46, 0.57 | 16.08, 1.32 | 14.02, 1.55 | 32.7 36.2 33.6 | 52.6 |
| 32 | 14.80, 1.02 | 18.94, 3.34 | 15.94, 2.66 | 34.6 39.7 36.3 | 114 |
| 36 | 16.49, 3.01 | 15.13, 12.36 | 12.78, 6.83 | 37.1 42.3 35.4 | 419 |
| 40 | 15.81, 4.34 | 12.14, 4.50 | 13.23, 3.38 | 36.9 32.6 33.3 | 274 |
| 44 | 18.23, 3.86 | 14.91, 4.47 | 16.16, 4.28 | 39.1 35.9 37.2 | 286 |
| 48 | 23.46, 8.68 | 18.03, 7.66 | 16.03, 9.60 | 45.1 40.7 40.5 | 587 |
| 52 | 27.53, 21.77 | 19.78, 10.77 | 16.74, 9.34 | 52.7 43.8 40.8 | 919 |
| 56 | -4.95, 30.63 | 19.07, 27.96 | 15.93, 17.30 | 63.2 54.4 46.8 | 2089 |
| 60 | -6.59, 16.97 | -3.10, 15.98 | 3.99, 17.43 | 59.9 54.2 48.1 | 2330 |
| 64 | -4.01, 8.56 | 2.63, 11.25 | 5.30, 12.95 | 52.0 40.4 41.4 | 1821 |
| 68 | -4.32, 8.57 | 0.38, 15.83 | 4.25, 20.68 | 53.1 49.4 51.3 | 2370 |
| 72 | -2.64, 3.03 | -1.41, 8.18 | -4.86, 9.96 | 50.3 42.9 54.8 | 2066 |
| 76 | 0.08, 2.05 | -1.41, 8.39 | -4.50, 7.70 | 19.3 43.3 53.9 | 1850 |
| 80 | 1.76, 2.04 | -3.06, 4.92 | -2.68, 3.12 | 10.6 48.8 50.2 | 1551 |
| 84 | 2.40, 2.88 | -0.33, 2.07 | -0.21, 1.60 | 15.0 24.5 21.8 | 1013 |
| 88 | 2.16, 1.54 | 1.64, 1.32 | 1.72, 1.16 | 8.2 6.3 5.5 | 516 |
| 92 | 3.70, 1.07 | 3.45, 1.09 | 3.26, 1.06 | 11.0 10.3 9.5 | 330 |
| 96 | 5.40, 1.54 | 5.23, 1.36 | 4.87, 1.55 | 17.0 16.3 15.5 | 390 |
| 100 | 6.35, 4.70 | 6.96, 2.70 | 6.06, 3.11 | 25.0 22.4 21.2 | 836 |
| 104 | 3.22, 3.38 | 7.90, 3.80 | 5.83, 3.84 | 17.6 25.7 22.4 | 989 |
| 108 | 4.50, 3.75 | 10.30, 7.41 | 6.66, 5.90 | 20.2 33.7 27.9 | 1345 |
| 112 | 4.06, 4.38 | 2.50, 12.16 | 1.86, 8.82 | 21.8 42.1 36.5 | 2391 |
| 116 | 3.96, 4.04 | 2.51, 10.96 | 1.09, 4.86 | 20.6 40.0 26.4 | 2141 |
| 120 | 2.45, 4.46 | -3.94, 7.02 | 0.29, 3.20 | 22.1 51.9 22.8 | 2416 |
| 124 | 1.78, 2.34 | -2.35, 3.25 | 1.55, 1.72 | 12.4 46.7 8.8 | 1644 |
| 128 | 3.34, 1.36 | -0.19, 1.59 | 3.04, 1.14 | 10.5 21.5 9.0 | 876 |
| 132 | 4.45, 1.76 | 1.47, 1.34 | 4.33, 1.34 | 14.7 6.4 13.6 | 684 |
| 136 | 5.34, 2.26 | 2.80, 1.50 | 5.64, 1.92 | 18.0 9.4 18.2 | 747 |
| 140 | 4.84, 2.66 | 3.64, 1.85 | 6.18, 3.01 | 17.8 12.8 21.3 | 964 |
| 144 | 6.19, 2.21 | 5.32, 2.62 | 7.52, 3.83 | 20.0 18.7 25.1 | 1006 |
| 148 | 8.60, 3.78 | 5.97, 6.23 | 8.73, 8.46 | 26.8 28.1 34.1 | 1917 |
| 152 | 8.21, 8.81 | 3.09, 7.91 | 2.52, 12.25 | 34.4 32.7 42.3 | 3351 |
| 156 | 5.23, 12.95 | 0.74, 8.64 | 0.14, 9.46 | 41.4 38.1 40.9 | 4078 |
| 160 | -3.10, 9.67 | -3.24, 4.84 | -3.83, 7.01 | 49.6 50.0 51.4 | 4781 |
| 164 | -1.60, 5.03 | -1.26, 2.46 | -2.41, 3.32 | 39.7 36.9 47.0 | 3487 |
| 168 | -0.69, 4.94 | -0.58, 2.50 | -1.14, 3.04 | 34.3 28.2 34.8 | 3109 |
| 172 | -0.26, 4.54 | -0.21, 1.51 | -1.02, 2.07 | 30.9 21.8 34.6 | 2718 |
| 176 | -2.68, 4.99 | 0.99, 1.41 | -0.28, 1.67 | 46.3 7.8 23.2 | 2683 |
| 180 | -2.39, 2.06 | 1.79, 2.86 | 0.62, 1.75 | 54.2 15.3 12.4 | 2520 |
| 184 | -1.40, 1.20 | -0.94, 3.27 | -0.11, 2.27 | 50.3 33.0 22.3 | 2960 |
| 188 | -0.58, 0.86 | -0.75, 1.28 | 0.11, 1.16 | 36.3 34.5 15.0 | 2112 |
| 192 | -0.24, 0.73 | -0.08, 0.76 | 0.95, 1.21 | 26.6 20.2 6.4 | 1531 |
| 196 | 0.10, 0.55 | 0.30, 0.65 | 0.56, 2.16 | 15.1 9.3 15.5 | 1518 |
| 200 | 0.39, 0.34 | 0.51, 0.38 | -0.16, 1.06 | 6.1 3.8 21.0 | 1081 |
| 204 | 0.70, 0.23 | 0.83, 0.24 | 0.33, 0.48 | 1.2 0.6 7.9 | 530 |
| 208 | 0.96, 0.18 | 1.08, 0.17 | 0.72, 0.29 | 0.2 0.2 1.3 | 297 |
| 212 | 1.16, 0.15 | 1.28, 0.14 | 1.01, 0.20 | 0.3 0.5 0.3 | 203 |
| 216 | 1.34, 0.12 | 1.45, 0.11 | 1.23, 0.16 | 0.6 0.9 0.4 | 154 |
| 220 | 1.49, 0.10 | 1.59, 0.10 | 1.41, 0.13 | 1.0 1.4 0.8 | 124 |
| 224 | 1.62, 0.09 | 1.71, 0.08 | 1.56, 0.11 | 1.5 1.8 1.3 | 103 |
| 228 | 1.73, 0.08 | 1.82, 0.07 | 1.69, 0.09 | 1.9 2.2 1.7 | 88.5 |
| 232 | 1.83, 0.07 | 1.91, 0.07 | 1.80, 0.08 | 2.3 2.6 2.1 | 77.1 |
| 236 | 1.92, 0.06 | 2.00, 0.06 | 1.90, 0.07 | 2.6 2.9 2.5 | 68.1 |

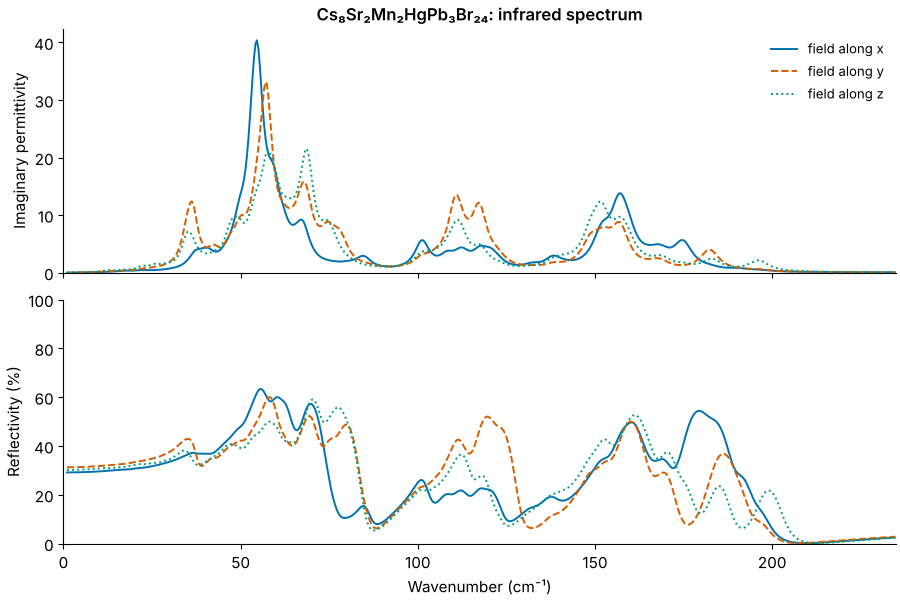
The imaginary permittivity (top) and the reflectivity at normal incidence (bottom) of ordering F2-60 (P1), for light polarised along each Cartesian axis. Each line has an assumed width of 3 cm⁻¹ plus 2% of its frequency.

Without damping, the widest bands of negative permittivity are 175–182 cm⁻¹ along x; 183–190 cm⁻¹ along y; 196–203 cm⁻¹ along z.

#### Error bars

The whole strength is 5048 ± 16 km/mol per formula unit. Worked out again, it changes by 15.3 with the field's response from the other k-mesh.

The error bars are numerical, and rounded up. They leave out the functional's own error, which is usually the larger, and all effects of temperature.

### The polymorph's average

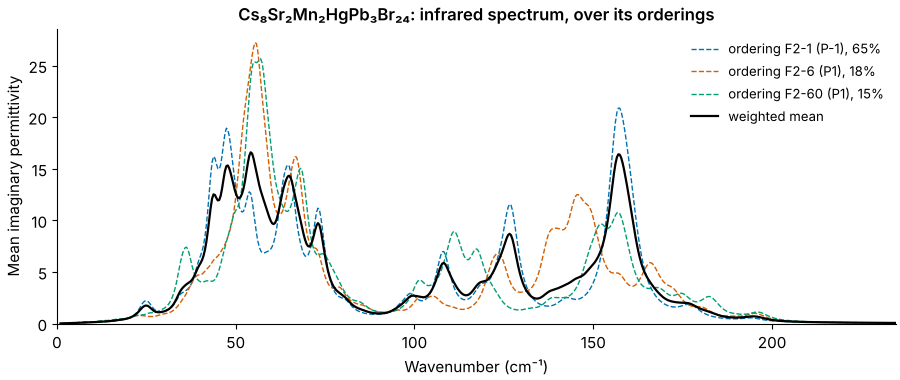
The infrared spectrum of each ordering that was calculated, with the share of the polymorph that it stands for at 300 K, and their mean, weighted by those shares alone. Real disorder would also widen the lines.

### Limits

Widths are assumed. Overtones, combinations, free carriers and the shifts that a powder's grains cause are left out.

## Phonon polaritons: polymorph F2 of Cs8Sr2Mn2HgPb3Br24

### Ordering F2-1 (P-1)

It stands for 65% of the polymorph at 300 K. Its modes are its own, so what follows isn't averaged with other orderings.

The modes are from r²SCAN+rVV10 with a Hubbard U of 2.55 eV on Mn, and the response to a field from HSE06, in our DFT code. The log of the vibrations tells of the spins and the U.

Light and a polar vibration of the same frequency mix into a phonon polariton. Its wave vector is k = 2πν√ε(ν), where ε(ν) is ε∞ plus each mode's S/(ν₀² − ν²). The strengths S follow from the Born charges and the modes, and are printed in the log of the infrared spectrum.

With ε∞ of 3.436, 3.644 and 3.539 along x, y and z, and without damping, these give the following. A dash marks a negative permittivity, at which no wave travels. Only the diagonal is used, which is approximate in a crystal of this low symmetry.

| cm⁻¹ | ε xx | ε yy | ε zz | k/2π along x, y, z's fields (cm⁻¹) |
| --- | --- | --- | --- | --- |
| 5.4 | 12.67 | 10.48 | 11.57 | 19 17 18 |
| 10.4 | 12.98 | 10.64 | 11.81 | 37 34 36 |
| 15.4 | 13.59 | 10.94 | 12.28 | 57 51 54 |
| 20.4 | 14.85 | 11.58 | 13.36 | 79 69 75 |
| 25.4 | 1.33 | 8.49 | 9.06 | 29 74 76 |
| 30.4 | 15.57 | 12.45 | 14.06 | 120 107 114 |
| 35.4 | 17.01 | 14.75 | 15.77 | 146 136 141 |
| 40.4 | 26.85 | 10.87 | 11.73 | 209 133 138 |
| 45.4 | -17.35 | 23.13 | 35.01 | – 218 269 |
| 50.4 | 6.68 | 3.62 | -6.65 | 130 96 – |
| 55.4 | -18.16 | 6.15 | -0.56 | – 137 – |
| 60.4 | 5.64 | 17.41 | 13.66 | 143 252 223 |
| 65.4 | 377.31 | -27.29 | -16.66 | 1270 – – |
| 70.4 | -4.79 | 13.11 | 4.48 | – 255 149 |
| 75.4 | -0.28 | -17.86 | -8.92 | – – – |
| 80.4 | 1.89 | 7.82 | 3.21 | 111 225 144 |
| 85.4 | 3.67 | 0.76 | 1.69 | 164 74 111 |
| 90.4 | 5.41 | 3.25 | 3.51 | 210 163 169 |
| 95.4 | 8.98 | 8.12 | 6.70 | 286 272 247 |
| 100.4 | -2.11 | 4.01 | 5.35 | – 201 232 |
| 105.4 | 11.17 | 9.22 | 11.53 | 352 320 358 |
| 110.4 | -5.71 | 3.83 | -0.52 | – 216 – |
| 115.4 | 4.10 | 8.68 | 6.21 | 234 340 288 |
| 120.4 | -3.56 | 13.54 | 9.39 | – 443 369 |
| 125.4 | 1.97 | 43.04 | 19.56 | 176 823 555 |
| 130.4 | 3.70 | -11.53 | -4.02 | 251 – – |
| 135.4 | 5.08 | -0.81 | 2.20 | 305 – 201 |
| 140.4 | 6.70 | 5.04 | 6.05 | 363 315 345 |
| 145.4 | 9.19 | 2.33 | 6.21 | 441 222 362 |
| 150.4 | 14.72 | 7.58 | 12.31 | 577 414 528 |
| 155.4 | 51.12 | 31.45 | 55.35 | 1111 872 1156 |
| 160.4 | -38.34 | 150.38 | 62.79 | – 1967 1271 |
| 165.4 | -9.90 | -7.20 | -7.78 | – – – |
| 170.4 | -4.87 | -2.16 | -3.17 | – – – |
| 175.4 | -2.70 | 2.76 | -0.10 | – 292 – |
| 180.4 | -1.45 | -2.83 | -2.11 | – – – |
| 185.4 | -0.64 | -0.69 | -0.65 | – – – |
| 190.4 | -0.07 | 0.45 | 0.19 | – 127 84 |
| 195.4 | 0.36 | -1.45 | -0.49 | 118 – – |
| 200.4 | 0.70 | 0.46 | 0.60 | 168 136 155 |
| 205.4 | 0.97 | 0.91 | 0.95 | 203 196 200 |
| 210.4 | 1.20 | 1.21 | 1.21 | 230 231 232 |
| 215.4 | 1.39 | 1.44 | 1.42 | 254 258 257 |
| 220.4 | 1.55 | 1.63 | 1.59 | 274 281 278 |
| 225.4 | 1.69 | 1.78 | 1.74 | 293 301 297 |
| 230.4 | 1.81 | 1.92 | 1.87 | 310 319 315 |
| 235.4 | 1.92 | 2.04 | 1.98 | 326 336 331 |
| 240.4 | 2.01 | 2.14 | 2.08 | 341 352 347 |
| 245.4 | 2.10 | 2.23 | 2.17 | 355 367 361 |

Where some of the whole tensor's principal values are negative and others positive the crystal is hyperbolic, and guides light on cones. These are the ranges over which the number of negative values stays the same, leaving out those narrower than 3 cm⁻¹:

| From (cm⁻¹) | To (cm⁻¹) | Signs |
| --- | --- | --- |
| 69 | 73 | two negative |
| 76 | 80 | one principal value negative |
| 81 | 86 | one principal value negative |
| 108 | 112 | two negative |
| 119 | 122 | one principal value negative |
| 123 | 127 | one principal value negative |
| 127 | 138 | one principal value negative |
| 142 | 147 | one principal value negative |
| 161 | 172 | all three negative |
| 174 | 177 | two negative |
| 177 | 188 | all three negative |
| 194 | 199 | one principal value negative |

A flat face binds a surface polariton near where ε rises through −1, and a small sphere resonates where it rises through −2. Taking each axis as if it were isotropic, and leaving out crossings that lie within 1 cm⁻¹ of a mode with strength along that axis:

| Axis | ε = −1 (cm⁻¹) | ε = −2 (cm⁻¹) |
| --- | --- | --- |
| x | 74, 101, 112, 122, 183 | 100, 112, 121, 178 |
| y | 83, 135, 144, 172, 184, 196 | 79, 83, 134, 144, 171, 182 |
| z | 69, 78, 82, 110, 132, 175, 184 | 78, 110, 131, 172, 181 |

With a break of under 0.5 cm⁻¹ taken as none, the widest band in which ε is under −1 is 158.8–183.0 cm⁻¹ along x, 160.6–172.0 cm⁻¹ along y and 160.6–173.0 cm⁻¹ along z. Such a band can end within 1 cm⁻¹ of a mode, and so at a crossing that the table leaves out.

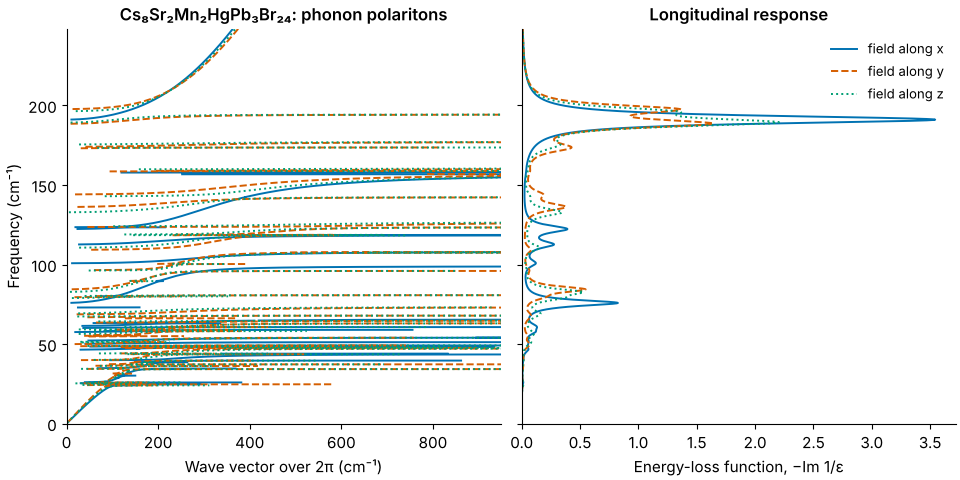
Left: the dispersion of light in ordering F2-1 (P-1), without damping, for a field along each Cartesian axis. No wave travels where a curve is missing. Right: the energy-loss function with the assumed widths, which peaks at the longitudinal frequencies.

The widest ranges over which it is hyperbolic without a break, on a grid with steps of 0.04 cm⁻¹, are 127–138, 172–177 and 81–86 cm⁻¹.

### Ordering F2-6 (P1)

It stands for 18% of the polymorph at 300 K. Its modes are its own, so what follows isn't averaged with other orderings.

The modes are from r²SCAN+rVV10 with a Hubbard U of 2.55 eV on Mn, and the response to a field from HSE06, in our DFT code. The log of the vibrations tells of the spins and the U.

Light and a polar vibration of the same frequency mix into a phonon polariton. Its wave vector is k = 2πν√ε(ν), where ε(ν) is ε∞ plus each mode's S/(ν₀² − ν²). The strengths S follow from the Born charges and the modes, and are printed in the log of the infrared spectrum.

With ε∞ of 3.552, 3.518 and 3.549 along x, y and z, and without damping, these give the following. A dash marks a negative permittivity, at which no wave travels. Only the diagonal is used, which is approximate in a crystal of this low symmetry.

| cm⁻¹ | ε xx | ε yy | ε zz | k/2π along x, y, z's fields (cm⁻¹) |
| --- | --- | --- | --- | --- |
| 5.4 | 11.55 | 11.70 | 11.68 | 18 18 18 |
| 10.4 | 11.75 | 11.85 | 11.59 | 36 36 35 |
| 15.4 | 12.28 | 12.29 | 12.09 | 54 54 54 |
| 20.4 | 12.18 | 12.91 | 13.08 | 71 73 74 |
| 25.4 | 12.96 | 13.46 | 11.94 | 91 93 88 |
| 30.4 | 14.60 | 14.10 | 13.78 | 116 114 113 |
| 35.4 | 18.70 | 16.74 | 17.25 | 153 145 147 |
| 40.4 | 19.35 | 14.44 | 13.47 | 178 154 148 |
| 45.4 | 20.26 | 12.49 | 30.30 | 204 160 250 |
| 50.4 | 80.12 | 34.40 | 29.02 | 451 296 272 |
| 55.4 | -28.11 | 146.48 | 80.86 | – 670 498 |
| 60.4 | -15.34 | -2.55 | -3.70 | – – – |
| 65.4 | 4.24 | 33.83 | 17.21 | 135 380 271 |
| 70.4 | 0.37 | -3.92 | -2.95 | 43 – – |
| 75.4 | 11.23 | 4.51 | 20.39 | 253 160 340 |
| 80.4 | 0.00 | -6.35 | -3.38 | – – – |
| 85.4 | 2.52 | 5.69 | 3.94 | 135 204 170 |
| 90.4 | 3.84 | 1.80 | 2.02 | 177 121 128 |
| 95.4 | 5.66 | -1.70 | 3.09 | 227 – 168 |
| 100.4 | 15.42 | 4.66 | 6.60 | 394 217 258 |
| 105.4 | 7.55 | 1.44 | 8.59 | 290 127 309 |
| 110.4 | 78.18 | 18.54 | 20.17 | 976 475 496 |
| 115.4 | 7.16 | 6.99 | 6.48 | 309 305 294 |
| 120.4 | 20.12 | 13.92 | 12.35 | 540 449 423 |
| 125.4 | 0.61 | -14.60 | -2.91 | 98 – – |
| 130.4 | 19.51 | 5.03 | 9.28 | 576 292 397 |
| 135.4 | 17.52 | 12.04 | 13.20 | 567 470 492 |
| 140.4 | -1.43 | 559.34 | 130.48 | – 3320 1604 |
| 145.4 | -51.58 | -35.82 | -9.81 | – – – |
| 150.4 | 21.89 | 19.21 | -25.87 | 704 659 – |
| 155.4 | 1.92 | -1.92 | 0.13 | 215 – 56 |
| 160.4 | 6.84 | -4.96 | -5.08 | 419 – – |
| 165.4 | 29.48 | -207.46 | -94.23 | 898 – – |
| 170.4 | -3.65 | 0.21 | -0.86 | – 79 – |
| 175.4 | -6.25 | -2.89 | -0.79 | – – – |
| 180.4 | 11.47 | 67.15 | 162.42 | 611 1478 2299 |
| 185.4 | -0.87 | -0.49 | -0.42 | – – – |
| 190.4 | -0.96 | 0.33 | 0.84 | – 110 175 |
| 195.4 | -488.49 | -1531.17 | -6421.05 | – – – |
| 200.4 | 0.44 | 0.59 | -0.31 | 134 154 – |
| 205.4 | 0.83 | 0.98 | 0.54 | 188 204 151 |
| 210.4 | 1.12 | 1.24 | 0.95 | 223 234 205 |
| 215.4 | 1.35 | 1.44 | 1.24 | 250 258 239 |
| 220.4 | 1.53 | 1.61 | 1.45 | 273 279 266 |
| 225.4 | 1.69 | 1.75 | 1.63 | 293 298 288 |
| 230.4 | 1.83 | 1.87 | 1.78 | 312 315 307 |
| 235.4 | 1.95 | 1.98 | 1.90 | 329 331 325 |
| 240.4 | 2.05 | 2.07 | 2.01 | 344 346 341 |
| 245.4 | 2.15 | 2.16 | 2.11 | 359 360 356 |
| 250.4 | 2.23 | 2.23 | 2.19 | 374 374 371 |

Where some of the whole tensor's principal values are negative and others positive the crystal is hyperbolic, and guides light on cones. These are the ranges over which the number of negative values stays the same, leaving out those narrower than 3 cm⁻¹:

| From (cm⁻¹) | To (cm⁻¹) | Signs |
| --- | --- | --- |
| 142 | 146 | one principal value negative |
| 154 | 157 | one principal value negative |
| 157 | 164 | two negative |
| 176 | 180 | two negative |
| 180 | 184 | all three negative |
| 184 | 188 | two negative |
| 189 | 195 | one principal value negative |
| 195 | 203 | one principal value negative |

A flat face binds a surface polariton near where ε rises through −1, and a small sphere resonates where it rises through −2. Taking each axis as if it were isotropic, and leaving out crossings that lie within 1 cm⁻¹ of a mode with strength along that axis:

| Axis | ε = −1 (cm⁻¹) | ε = −2 (cm⁻¹) |
| --- | --- | --- |
| x | 103, 140, 185, 190 | 102, 140, 182 |
| y | 127, 142, 156, 170, 177, 184 | 127, 142, 155, 163, 176, 182 |
| z | 82, 126, 147, 155, 163, 184, 199 | 81, 147, 155, 162, 170, 183, 198 |

With a break of under 0.5 cm⁻¹ taken as none, the widest band in which ε is under −1 is 172.4–185.0 cm⁻¹ along x, 149.2–155.6 cm⁻¹ along y and 149.2–155.1 cm⁻¹ along z. Such a band can end within 1 cm⁻¹ of a mode, and so at a crossing that the table leaves out.

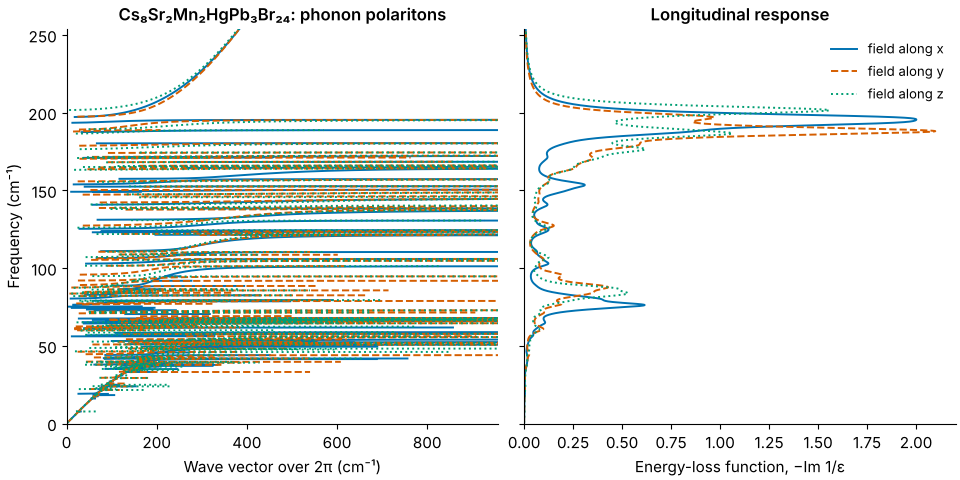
Left: the dispersion of light in ordering F2-6 (P1), without damping, for a field along each Cartesian axis. No wave travels where a curve is missing. Right: the energy-loss function with the assumed widths, which peaks at the longitudinal frequencies.

The widest ranges over which it is hyperbolic without a break, on a grid with steps of 0.04 cm⁻¹, are 154–168, 139–151 and 184–195 cm⁻¹.

### Ordering F2-60 (P1)

It stands for 15% of the polymorph at 300 K. Its modes are its own, so what follows isn't averaged with other orderings.

The modes are from r²SCAN+rVV10 with a Hubbard U of 2.91 eV on Mn, and the response to a field from HSE06, in our DFT code. The log of the vibrations tells of the spins and the U.

Light and a polar vibration of the same frequency mix into a phonon polariton. Its wave vector is k = 2πν√ε(ν), where ε(ν) is ε∞ plus each mode's S/(ν₀² − ν²). The strengths S follow from the Born charges and the modes, and are printed in the log of the infrared spectrum.

With ε∞ of 3.472, 3.525 and 3.508 along x, y and z, and without damping, these give the following. A dash marks a negative permittivity, at which no wave travels. Only the diagonal is used, which is approximate in a crystal of this low symmetry.

| cm⁻¹ | ε xx | ε yy | ε zz | k/2π along x, y, z's fields (cm⁻¹) |
| --- | --- | --- | --- | --- |
| 5.4 | 11.27 | 12.59 | 11.90 | 18 19 19 |
| 10.4 | 11.47 | 12.89 | 12.29 | 35 37 36 |
| 15.4 | 11.77 | 13.35 | 12.57 | 53 56 55 |
| 20.4 | 12.32 | 14.17 | 13.66 | 72 77 75 |
| 25.4 | 12.88 | 16.02 | 15.88 | 91 102 101 |
| 30.4 | 14.30 | 18.15 | 15.17 | 115 130 118 |
| 35.4 | 17.41 | 14.10 | -0.82 | 148 133 – |
| 40.4 | 135.99 | 13.06 | 40.38 | 471 146 257 |
| 45.4 | 28.07 | 20.86 | 23.20 | 241 207 219 |
| 50.4 | 24.09 | 20.71 | 7.94 | 247 229 142 |
| 55.4 | -78.77 | 28.50 | 12.81 | – 296 198 |
| 60.4 | -65.47 | -10.04 | -157.77 | – – – |
| 65.4 | 4.72 | 10.16 | 17.75 | 142 208 276 |
| 70.4 | -6.75 | -10.01 | -23.14 | – – – |
| 75.4 | -0.54 | -10.41 | -14.68 | – – – |
| 80.4 | 0.99 | -6.26 | -4.09 | 80 – – |
| 85.4 | -3.66 | -0.19 | 0.37 | – – 52 |
| 90.4 | 2.85 | 2.68 | 2.46 | 153 148 142 |
| 95.4 | 5.43 | 5.14 | 5.17 | 222 216 217 |
| 100.4 | 19.76 | 12.04 | 12.78 | 446 348 359 |
| 105.4 | 3.99 | -1.66 | -7.52 | 211 – – |
| 110.4 | 5.59 | 85.74 | 38.59 | 261 1022 686 |
| 115.4 | 4.79 | 9.60 | 0.93 | 253 357 111 |
| 120.4 | 26.77 | -4.13 | -0.27 | 623 – – |
| 125.4 | 1.63 | -2.63 | 1.68 | 160 – 163 |
| 130.4 | 4.90 | 0.98 | 4.16 | 289 129 266 |
| 135.4 | 5.99 | 2.76 | 6.05 | 331 225 333 |
| 140.4 | 4.79 | 3.97 | 9.08 | 307 280 423 |
| 145.4 | 7.19 | 7.40 | 9.43 | 390 396 447 |
| 150.4 | 18.88 | 4.10 | 16.32 | 654 304 608 |
| 155.4 | 21.96 | 8.88 | 4.59 | 728 463 333 |
| 160.4 | -16.30 | -6.26 | -13.21 | – – – |
| 165.4 | -1.83 | -0.20 | -2.65 | – – – |
| 170.4 | -2.91 | -2.27 | -4.37 | – – – |
| 175.4 | -29.05 | 0.78 | -3.91 | – 155 – |
| 180.4 | -2.67 | 6.31 | 2.02 | – 453 256 |
| 185.4 | -1.36 | -3.45 | -2.13 | – – – |
| 190.4 | -37.46 | -13.34 | 0.73 | – – 163 |
| 195.4 | 0.63 | 1.29 | 8.19 | 155 222 559 |
| 200.4 | 0.33 | 0.42 | -0.77 | 115 129 – |
| 205.4 | 0.77 | 0.89 | 0.38 | 180 194 127 |
| 210.4 | 1.07 | 1.19 | 0.87 | 218 229 196 |
| 215.4 | 1.30 | 1.41 | 1.18 | 246 256 234 |
| 220.4 | 1.49 | 1.59 | 1.41 | 269 278 262 |
| 225.4 | 1.65 | 1.74 | 1.60 | 290 298 285 |
| 230.4 | 1.79 | 1.87 | 1.75 | 308 315 305 |
| 235.4 | 1.91 | 1.98 | 1.88 | 325 332 323 |
| 240.4 | 2.01 | 2.08 | 1.99 | 341 347 339 |
| 245.4 | 2.10 | 2.17 | 2.09 | 356 361 355 |
| 250.4 | 2.19 | 2.25 | 2.17 | 370 375 369 |
| 255.4 | 2.26 | 2.32 | 2.25 | 384 389 383 |

Where some of the whole tensor's principal values are negative and others positive the crystal is hyperbolic, and guides light on cones. These are the ranges over which the number of negative values stays the same, leaving out those narrower than 3 cm⁻¹:

| From (cm⁻¹) | To (cm⁻¹) | Signs |
| --- | --- | --- |
| 124 | 132 | one principal value negative |
| 153 | 157 | one principal value negative |
| 159 | 163 | all three negative |
| 169 | 172 | two negative |
| 175 | 178 | two negative |
| 178 | 182 | one principal value negative |
| 183 | 187 | all three negative |
| 190 | 194 | two negative |
| 197 | 204 | one principal value negative |

A flat face binds a surface polariton near where ε rises through −1, and a small sphere resonates where it rises through −2. Taking each axis as if it were isotropic, and leaving out crossings that lie within 1 cm⁻¹ of a mode with strength along that axis:

| Axis | ε = −1 (cm⁻¹) | ε = −2 (cm⁻¹) |
| --- | --- | --- |
| x | 166, 171, 186, 192 | 122, 163, 171, 181 |
| y | 127, 150, 154, 172, 188 | 126, 150, 154, 163, 171, 187 |
| z | 115, 155, 166, 173, 177, 187, 200 | 115, 154, 166, 172, 176, 186, 199 |

With a break of under 0.5 cm⁻¹ taken as none, the widest band in which ε is under −1 is 65.8–73.6 cm⁻¹ along x, 156.8–163.9 cm⁻¹ along y and 74.3–83.4 cm⁻¹ along z. Such a band can end within 1 cm⁻¹ of a mode, and so at a crossing that the table leaves out.

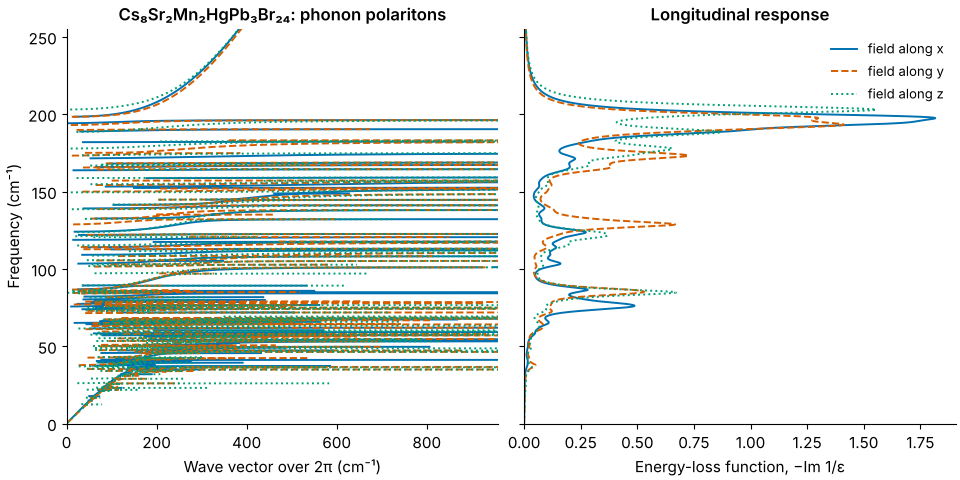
Left: the dispersion of light in ordering F2-60 (P1), without damping, for a field along each Cartesian axis. No wave travels where a curve is missing. Right: the energy-loss function with the assumed widths, which peaks at the longitudinal frequencies.

The widest ranges over which it is hyperbolic without a break, on a grid with steps of 0.04 cm⁻¹, are 165–183, 187–204 and 117–133 cm⁻¹.

